# Simulated properties of TaTi4NbVPS16Cl4, polymorph F1 (part 2 of 4)

The nominal charges in TaTi4NbVPS16Cl4 are Ta +5, Ti +4, Nb +5, V +5, P +5, S -2 and Cl -1. A structure search gave the polymorphs and their orderings their names. “The learned potential” is the interatomic potential of that search. Our DFT code, like VASP, is a plane-wave DFT code. These logs supplement a report on the compound, whose other calculations supply the inputs that aren't derived here.

F1-1, one ordering of polymorph F1, as relaxed in r²SCAN+rVV10 with no U, in fractional coordinates:
Cm; a 17.882, b 13.609, c 10.273, α 90.0, β 116.7, γ 90.0
Ta 2a 0.949 0.500 0.624
Ta 2a 0.447 0.500 0.628
Ti 4b 0.947 0.249 0.626
Ti 4b 0.045 0.375 0.369
Ti 4b 0.153 0.389 0.888
Ti 4b 0.655 0.610 0.891
Nb 4b 0.043 0.114 0.370
V 2a 0.831 0.500 0.105
V 2a 0.327 0.500 0.103
P 4b 0.871 0.249 0.128
S 4b 0.883 0.375 0.724
S 4b 0.105 0.249 0.269
S 4b 0.050 0.373 0.629
S 4b 0.945 0.251 0.365
S 4b 0.835 0.374 0.502
S 4b 0.156 0.248 0.490
S 2a 0.055 0.500 0.900
S 4b 0.931 0.373 0.093
S 4b 0.883 0.126 0.728
S 2a 0.103 0.500 0.266
S 4b 0.050 0.124 0.630
S 2a 0.940 0.500 0.363
S 4b 0.333 0.626 0.506
S 2a 0.155 0.500 0.489
S 2a 0.237 0.500 0.840
S 4b 0.931 0.121 0.095
S 2a 0.556 0.500 0.903
S 2a 0.615 0.500 0.271
S 2a 0.432 0.500 0.364
S 2a 0.665 0.500 0.491
S 2a 0.739 0.500 0.841
Cl 4b 0.062 0.249 0.908
Cl 4b 0.740 0.380 0.144
Cl 4b 0.226 0.250 0.837
Cl 4b 0.235 0.620 0.143
Ta has 8 S at 2.48–2.62 Å; Ti has 6 or 8 S/Cl at 2.34–2.69 Å; Nb has 8 S at 2.50–2.63 Å; V has 6 S/Cl at 2.45–2.53 Å; P has 3 S at 2.12–2.19 Å; S–S contacts of 2.03–2.05 Å; Ti–Ti contacts of 3.01 Å; Nb–Nb contacts of 3.10 Å.
By those neighbours, no two Ta share an anion; the Ti polyhedra share corners, edges and faces with one another and form chains; the Nb polyhedra share faces with one another and form isolated groups; no two V share an anion; no two P share an anion. All the bonds between cations and anions together form sheets.

F1-9, an ordering of polymorph F1, as partly relaxed in r²SCAN+rVV10 with no U, in fractional coordinates:
P1; a 10.302, b 11.236, c 11.253, α 74.7, β 68.9, γ 69.1
Ta 0.629 0.548 0.551
Ta 0.624 0.047 0.050
Ti 0.628 0.298 0.802
Ti 0.888 0.235 0.452
Ti 0.369 0.076 0.831
Ti 0.888 0.954 0.736
Ti 0.627 0.795 0.304
Ti 0.369 0.825 0.082
Ti 0.886 0.731 0.957
Ti 0.100 0.168 0.174
Nb 0.370 0.337 0.570
Nb 0.371 0.564 0.343
V 0.104 0.668 0.673
V 0.885 0.457 0.229
P 0.129 0.379 0.876
P 0.129 0.869 0.385
S 0.730 0.485 0.741
S 0.269 0.141 0.645
S 0.630 0.321 0.572
S 0.366 0.300 0.805
S 0.508 0.536 0.791
S 0.490 0.090 0.593
S 0.905 0.438 0.441
S 0.096 0.442 0.691
S 0.725 0.237 0.991
S 0.273 0.378 0.384
S 0.629 0.070 0.824
S 0.365 0.562 0.567
S 0.503 0.286 0.039
S 0.493 0.329 0.336
S 0.843 0.253 0.258
S 0.094 0.193 0.944
S 0.724 0.986 0.241
S 0.270 0.639 0.147
S 0.628 0.819 0.076
S 0.365 0.800 0.305
S 0.503 0.033 0.290
S 0.490 0.588 0.096
S 0.899 0.940 0.945
S 0.093 0.938 0.200
S 0.730 0.737 0.489
S 0.266 0.893 0.899
S 0.630 0.567 0.327
S 0.364 0.056 0.060
S 0.508 0.787 0.541
S 0.488 0.841 0.846
S 0.840 0.758 0.761
S 0.096 0.684 0.448
Cl 0.907 0.184 0.685
Cl 0.141 0.641 0.885
Cl 0.837 0.021 0.524
Cl 0.148 0.368 0.137
Cl 0.906 0.680 0.187
Cl 0.144 0.131 0.381
Cl 0.836 0.521 0.019
Cl 0.143 0.880 0.647
Ta has 8 S at 2.48–2.63 Å; Ti has 6 or 8 S/Cl at 2.32–2.68 Å; Nb has 8 S at 2.49–2.64 Å; V has 6 S/Cl at 2.40–2.53 Å; P has 3 S at 2.13–2.19 Å; S–S contacts of 2.03–2.04 Å; Ti–Ti contacts of 3.03 Å; Nb–Nb contacts of 3.10 Å.
By those neighbours, no two Ta share an anion; the Ti polyhedra share corners, edges and faces with one another and form chains; the Nb polyhedra share faces with one another and form isolated groups; no two V share an anion; no two P share an anion. All the bonds between cations and anions together form sheets.

A calculation below may use another cell or other axes, or relax the structure again.

## The vibrations under pressure: polymorph F1 of TaTi4NbVPS16Cl4

### Ordering F1-1 (P1)

It stands for 92% of the polymorph at 300 K. Its modes are its own, so what follows isn't averaged with other orderings.

The modes are from r²SCAN+rVV10 with a Hubbard U of 4.44 eV on Ti and 4.55 eV on V, in our DFT code. The log of the vibrations tells of the spins and the U.

Pressure shortens bonds and usually raises their frequencies, and a mode that falls instead may point to a coming distortion. The elastic constants and the atoms' shifts under strain, from strained cells, gave the cell and the atoms for a small pressure of each sign. Each of those cells then had its force constants calculated as the relaxed one had, by displacements of 0.015 Å in r²SCAN+rVV10 with a Hubbard U of 4.44 eV on Ti and 4.55 eV on V, in our DFT code.

### The squeezed cell

Its vectors, as rows in Å, are:

```
10.1056  -0.1782  -0.1357
 3.7743  10.6947  -0.1625
 3.7905   1.5304  10.5408
```

It returned this stress in GPa, positive in tension:

```
-0.3541   0.0000  -0.0009
 0.0000  -0.3522  -0.0017
-0.0009  -0.0017  -0.3543
```

So its pressure is +0.3504 GPa from the relaxed cell's 0.0031, at a volume -1.20% from it. The largest force left on an atom is 3.6 meV/Å. Its displaced cells returned these forces in eV/Å, with the shifts in Å:

```
at rest
P1 -0.00198 0.00041 0.00211
P2 0.00063 0.00054 -0.00070
S1 0.00189 0.00142 -0.00013
S2 -0.00256 -0.00089 0.00124
S3 -0.00075 0.00003 -0.00164
S4 0.00175 0.00023 0.00036
S5 -0.00087 0.00051 0.00104
S6 0.00160 -0.00038 -0.00059
S7 0.00095 0.00068 0.00003
S8 -0.00051 -0.00075 -0.00092
S9 0.00070 0.00011 -0.00009
S10 -0.00171 -0.00039 0.00062
S11 0.00013 -0.00104 -0.00037
S12 -0.00013 0.00027 0.00072
S13 0.00131 0.00115 0.00100
S14 -0.00039 -0.00089 -0.00141
S15 -0.00112 -0.00335 0.00031
S16 -0.00132 -0.00126 -0.00232
S17 0.00060 0.00030 0.00035
S18 -0.00170 0.00082 0.00125
S19 0.00038 -0.00068 -0.00122
S20 -0.00001 -0.00015 0.00013
S21 0.00081 0.00129 0.00005
S22 -0.00066 -0.00058 -0.00242
S23 0.00096 0.00078 -0.00179
S24 -0.00182 -0.00049 0.00059
S25 0.00122 0.00083 0.00004
S26 -0.00119 0.00000 0.00041
S27 -0.00017 0.00063 -0.00037
S28 -0.00005 0.00050 0.00040
S29 0.00029 0.00029 0.00142
S30 -0.00058 -0.00028 -0.00149
S31 -0.00032 -0.00105 -0.00114
S32 -0.00114 0.00050 -0.00005
Cl1 0.00067 -0.00001 -0.00106
Cl2 0.00111 0.00024 0.00076
Cl3 -0.00029 -0.00115 0.00155
Cl4 0.00200 -0.00024 0.00149
Cl5 0.00157 0.00019 0.00000
Cl6 0.00142 0.00161 0.00150
Cl7 -0.00116 -0.00096 0.00048
Cl8 0.00181 0.00069 0.00110
Ti1 -0.00116 0.00030 0.00101
Ti2 0.00063 -0.00074 -0.00053
Ti3 0.00011 0.00245 -0.00206
Ti4 0.00116 0.00296 0.00163
Ti5 0.00010 0.00042 0.00056
Ti6 -0.00327 0.00054 0.00074
Ti7 0.00155 -0.00048 -0.00132
Ti8 0.00068 0.00118 0.00049
V1 0.00100 -0.00125 -0.00068
V2 -0.00165 -0.00136 -0.00052
Nb1 -0.00236 -0.00153 -0.00144
Nb2 0.00085 -0.00147 -0.00002
Ta1 -0.00035 0.00025 -0.00017
Ta2 0.00138 -0.00079 0.00101

P1 moved by 0.01500 -0.00026 -0.00020
P1 -0.17030 0.00689 0.00974
P2 -0.00006 -0.00006 -0.00130
S1 0.00154 0.00194 -0.00076
S2 -0.00193 0.00127 0.00234
S3 -0.00027 0.00126 -0.00202
S4 0.07365 -0.04112 -0.03322
S5 -0.00026 0.00096 0.00131
S6 0.00318 -0.00077 -0.00102
S7 0.00188 0.00139 0.00032
S8 0.04002 0.04354 -0.00963
S9 0.00000 -0.00027 0.00042
S10 -0.00115 -0.00098 0.00017
S11 -0.00110 -0.00088 0.00185
S12 0.00274 0.00031 0.00109
S13 0.00191 0.00152 0.00140
S14 -0.00107 -0.00133 -0.00110
S15 -0.00064 -0.00289 0.00056
S16 0.03493 -0.00198 0.04283
S17 0.00072 0.00019 0.00039
S18 -0.00154 0.00074 0.00134
S19 0.00061 -0.00088 -0.00056
S20 0.00005 -0.00038 0.00041
S21 0.00082 0.00121 0.00037
S22 -0.00063 -0.00117 -0.00253
S23 0.00168 0.00107 -0.00091
S24 -0.00121 -0.00005 0.00065
S25 0.00138 0.00086 0.00003
S26 -0.00175 -0.00045 0.00022
S27 0.00028 0.00121 -0.00059
S28 0.00191 0.00050 0.00067
S29 0.00034 0.00053 0.00126
S30 -0.00060 -0.00053 0.00079
S31 0.00038 -0.00056 -0.00043
S32 -0.00064 0.00072 0.00048
Cl1 -0.00006 0.00019 -0.00111
Cl2 0.00649 -0.00043 0.00487
Cl3 -0.00022 -0.00119 0.00155
Cl4 0.00728 0.00445 0.00033
Cl5 0.00196 0.00044 0.00032
Cl6 0.00158 0.00190 0.00189
Cl7 0.01219 -0.00750 -0.00499
Cl8 0.00188 0.00122 0.00143
Ti1 0.00906 -0.00001 0.00159
Ti2 -0.00672 -0.00839 0.00566
Ti3 0.00019 0.00273 -0.00293
Ti4 0.00164 0.00159 0.00158
Ti5 -0.00017 0.00039 0.00037
Ti6 -0.00753 0.00116 -0.00202
Ti7 0.00144 -0.00018 -0.00083
Ti8 -0.00316 -0.00122 0.00143
V1 -0.00152 -0.00525 -0.00320
V2 -0.00381 -0.00381 -0.00380
Nb1 -0.00555 0.00317 -0.01693
Nb2 0.00032 -0.00048 -0.00013
Ta1 -0.00105 -0.00147 0.00120
Ta2 0.00093 0.00080 -0.00085

P1 moved by -0.01500 0.00026 0.00020
P1 0.17252 -0.00924 -0.00828
P2 0.00133 0.00115 -0.00011
S1 0.00223 0.00091 0.00049
S2 -0.00324 -0.00307 0.00011
S3 -0.00124 -0.00115 -0.00127
S4 -0.07652 0.04449 0.03660
S5 -0.00146 0.00005 0.00076
S6 0.00003 0.00006 -0.00016
S7 0.00003 -0.00004 -0.00026
S8 -0.04124 -0.04444 0.00739
S9 0.00139 0.00050 -0.00061
S10 -0.00226 0.00018 0.00105
S11 0.00133 -0.00121 -0.00251
S12 -0.00294 0.00018 0.00038
S13 0.00073 0.00077 0.00060
S14 0.00028 -0.00048 -0.00174
S15 -0.00163 -0.00380 0.00004
S16 -0.03771 -0.00081 -0.04685
S17 0.00049 0.00040 0.00030
S18 -0.00187 0.00087 0.00117
S19 0.00014 -0.00049 -0.00187
S20 -0.00008 0.00008 -0.00013
S21 0.00079 0.00138 -0.00026
S22 -0.00070 0.00001 -0.00231
S23 0.00026 0.00050 -0.00265
S24 -0.00242 -0.00094 0.00054
S25 0.00105 0.00081 0.00005
S26 -0.00063 0.00046 0.00064
S27 -0.00061 0.00006 -0.00017
S28 -0.00196 0.00052 0.00011
S29 0.00024 0.00005 0.00158
S30 -0.00054 -0.00003 -0.00381
S31 -0.00103 -0.00154 -0.00184
S32 -0.00165 0.00028 -0.00057
Cl1 0.00138 -0.00022 -0.00102
Cl2 -0.00426 0.00089 -0.00342
Cl3 -0.00037 -0.00111 0.00156
Cl4 -0.00327 -0.00503 0.00264
Cl5 0.00118 -0.00005 -0.00031
Cl6 0.00126 0.00131 0.00111
Cl7 -0.01422 0.00529 0.00571
Cl8 0.00174 0.00016 0.00079
Ti1 -0.01110 0.00067 0.00049
Ti2 0.00790 0.00708 -0.00652
Ti3 0.00003 0.00217 -0.00119
Ti4 0.00069 0.00431 0.00168
Ti5 0.00038 0.00044 0.00074
Ti6 0.00098 -0.00007 0.00346
Ti7 0.00172 -0.00076 -0.00175
Ti8 0.00449 0.00354 -0.00042
V1 0.00359 0.00273 0.00183
V2 0.00055 0.00112 0.00275
Nb1 0.00068 -0.00617 0.01402
Nb2 0.00141 -0.00244 0.00007
Ta1 0.00033 0.00195 -0.00150
Ta2 0.00183 -0.00234 0.00285

P1 moved by 0.00499 0.01414 -0.00021
P1 -0.05662 -0.19386 0.01592
P2 -0.00026 0.00052 -0.00325
S1 0.00562 0.00075 -0.00129
S2 -0.00321 0.00207 0.00194
S3 -0.00109 0.00199 -0.00212
S4 0.00077 0.01570 0.00896
S5 -0.00246 0.00016 0.00110
S6 0.00373 0.00326 -0.00078
S7 0.00076 -0.00135 -0.00035
S8 0.05896 0.13077 -0.02322
S9 0.00031 0.00043 0.00008
S10 -0.00223 0.00256 0.00280
S11 0.00049 -0.00193 -0.00202
S12 0.00370 -0.00131 0.00109
S13 0.00228 0.00137 0.00031
S14 0.00033 -0.00205 -0.00032
S15 0.00062 -0.00552 0.00179
S16 0.00390 0.02094 0.00808
S17 0.00075 0.00032 0.00046
S18 -0.00128 0.00040 0.00149
S19 0.00092 -0.00088 -0.00170
S20 0.00008 -0.00078 0.00048
S21 0.00087 0.00122 -0.00007
S22 -0.00138 -0.00093 -0.00147
S23 0.00192 0.00169 -0.00236
S24 -0.00136 -0.00051 0.00128
S25 0.00160 0.00072 0.00023
S26 -0.00151 0.00172 0.00196
S27 0.00064 -0.00077 -0.00072
S28 0.00011 0.00079 0.00155
S29 0.00034 -0.00005 0.00141
S30 -0.00113 -0.00108 -0.00041
S31 -0.00059 0.00191 -0.00122
S32 0.00002 -0.00005 0.00205
Cl1 0.00015 0.00000 -0.00182
Cl2 0.00258 0.00121 -0.00139
Cl3 -0.00021 -0.00136 0.00148
Cl4 0.01000 0.00651 -0.00030
Cl5 0.00181 -0.00062 -0.00085
Cl6 0.00146 0.00059 0.00237
Cl7 -0.00182 -0.00378 -0.00220
Cl8 0.00197 0.00164 0.00223
Ti1 -0.00375 0.00050 0.00161
Ti2 -0.01489 0.01109 0.00911
Ti3 0.00064 0.00509 -0.00211
Ti4 0.00137 0.00156 0.00256
Ti5 -0.00064 0.00152 0.00053
Ti6 -0.00521 -0.00098 0.00639
Ti7 0.00101 0.00239 -0.00389
Ti8 -0.00423 0.00972 0.00191
V1 -0.00385 -0.00636 -0.01196
V2 -0.00347 0.00274 -0.01049
Nb1 0.00064 -0.00978 -0.00633
Nb2 0.00077 0.00000 -0.00055
Ta1 -0.00086 0.00109 0.00015
Ta2 0.00097 -0.00103 0.00184

P1 moved by -0.00499 -0.01414 0.00021
P1 0.04906 0.18557 -0.00803
P2 0.00152 0.00058 0.00183
S1 -0.00182 0.00210 0.00101
S2 -0.00191 -0.00375 0.00056
S3 -0.00045 -0.00189 -0.00117
S4 0.00284 -0.01560 -0.00832
S5 0.00070 0.00087 0.00097
S6 -0.00048 -0.00393 -0.00037
S7 0.00111 0.00273 0.00039
S8 -0.05598 -0.12252 0.01794
S9 0.00106 -0.00021 -0.00028
S10 -0.00117 -0.00333 -0.00154
S11 -0.00029 -0.00017 0.00133
S12 -0.00385 0.00182 0.00032
S13 0.00035 0.00094 0.00170
S14 -0.00116 0.00035 -0.00256
S15 -0.00294 -0.00113 -0.00121
S16 -0.00683 -0.02348 -0.01315
S17 0.00045 0.00027 0.00024
S18 -0.00214 0.00122 0.00103
S19 -0.00017 -0.00048 -0.00074
S20 -0.00010 0.00046 -0.00018
S21 0.00073 0.00138 0.00019
S22 0.00006 -0.00025 -0.00336
S23 0.00002 -0.00013 -0.00118
S24 -0.00228 -0.00048 -0.00010
S25 0.00083 0.00095 -0.00015
S26 -0.00087 -0.00164 -0.00106
S27 -0.00098 0.00204 -0.00002
S28 -0.00018 0.00013 -0.00068
S29 0.00024 0.00063 0.00144
S30 -0.00002 0.00046 -0.00248
S31 -0.00004 -0.00399 -0.00097
S32 -0.00229 0.00103 -0.00211
Cl1 0.00115 -0.00002 -0.00032
Cl2 -0.00030 -0.00075 0.00306
Cl3 -0.00039 -0.00093 0.00163
Cl4 -0.00630 -0.00717 0.00333
Cl5 0.00131 0.00101 0.00088
Cl6 0.00139 0.00264 0.00061
Cl7 -0.00068 0.00188 0.00329
Cl8 0.00167 -0.00027 0.00000
Ti1 0.00162 0.00015 0.00046
Ti2 0.01599 -0.01254 -0.01000
Ti3 -0.00038 -0.00025 -0.00199
Ti4 0.00093 0.00433 0.00066
Ti5 0.00086 -0.00070 0.00057
Ti6 -0.00131 0.00208 -0.00500
Ti7 0.00211 -0.00334 0.00130
Ti8 0.00584 -0.00756 -0.00102
V1 0.00581 0.00383 0.01041
V2 0.00021 -0.00546 0.00966
Nb1 -0.00535 0.00643 0.00300
Nb2 0.00092 -0.00286 0.00039
Ta1 0.00017 -0.00061 -0.00045
Ta2 0.00180 -0.00050 0.00017

P1 moved by 0.00503 0.00203 0.01399
P1 -0.05420 -0.01747 -0.17648
P2 -0.00018 -0.00193 -0.00040
S1 0.00183 0.00166 0.00014
S2 -0.00305 0.00116 0.00289
S3 -0.00031 -0.00211 -0.00119
S4 0.00723 0.00941 0.01181
S5 -0.00005 -0.00027 0.00146
S6 0.00272 0.00000 0.00345
S7 0.00193 0.00053 0.00080
S8 0.00466 0.01122 0.02047
S9 0.00406 -0.00097 -0.00055
S10 -0.00267 -0.00063 0.00192
S11 -0.00021 -0.00139 0.00101
S12 0.00014 0.00128 0.00052
S13 0.00016 0.00100 0.00021
S14 -0.00057 0.00028 -0.00187
S15 -0.00086 -0.00235 0.00318
S16 0.04841 0.00352 0.11580
S17 0.00099 0.00047 0.00018
S18 -0.00101 0.00109 0.00049
S19 0.00124 -0.00118 -0.00226
S20 0.00004 0.00007 -0.00047
S21 0.00083 0.00121 -0.00030
S22 -0.00176 -0.00014 -0.00258
S23 0.00063 0.00025 -0.00409
S24 -0.00075 0.00144 -0.00009
S25 0.00143 0.00088 0.00007
S26 -0.00209 0.00494 0.00342
S27 0.00000 0.00008 -0.00042
S28 0.00272 0.00050 0.00072
S29 0.00031 0.00011 0.00157
S30 -0.00017 -0.00057 -0.00228
S31 0.00124 -0.00001 -0.00376
S32 -0.00051 0.00120 -0.00022
Cl1 0.00016 -0.00069 -0.00141
Cl2 0.00986 -0.00089 0.00739
Cl3 -0.00022 -0.00104 0.00119
Cl4 0.00312 -0.00187 0.00293
Cl5 0.00176 -0.00096 -0.00042
Cl6 0.00179 0.00275 0.00207
Cl7 -0.00170 -0.00341 -0.00146
Cl8 0.00178 0.00160 0.00020
Ti1 -0.00616 0.00095 0.00128
Ti2 0.00683 -0.00184 -0.00500
Ti3 -0.00032 0.00314 -0.00312
Ti4 0.00205 0.00293 0.00466
Ti5 -0.00056 0.00068 0.00166
Ti6 -0.00874 0.00368 0.00922
Ti7 0.00083 -0.00045 -0.00071
Ti8 -0.00122 0.00555 -0.00214
V1 -0.00124 -0.01103 0.00492
V2 -0.00603 -0.01262 -0.00373
Nb1 -0.01427 0.00211 0.00575
Nb2 0.00003 -0.00276 0.00237
Ta1 -0.00049 0.00119 -0.00115
Ta2 0.00062 -0.00033 0.00229

P1 moved by -0.00503 -0.00203 -0.01399
P1 0.04728 0.02038 0.17266
P2 0.00143 0.00301 -0.00098
S1 0.00192 0.00117 -0.00041
S2 -0.00211 -0.00287 -0.00033
S3 -0.00123 0.00218 -0.00211
S4 -0.00355 -0.00905 -0.01155
S5 -0.00169 0.00130 0.00063
S6 0.00053 -0.00065 -0.00459
S7 -0.00001 0.00084 -0.00076
S8 -0.00608 -0.01336 -0.02225
S9 -0.00264 0.00118 0.00036
S10 -0.00076 -0.00022 -0.00067
S11 0.00043 -0.00072 -0.00171
S12 -0.00039 -0.00073 0.00089
S13 0.00245 0.00130 0.00180
S14 -0.00026 -0.00204 -0.00100
S15 -0.00142 -0.00427 -0.00255
S16 -0.04777 -0.00748 -0.11173
S17 0.00022 0.00012 0.00052
S18 -0.00239 0.00054 0.00202
S19 -0.00051 -0.00017 -0.00017
S20 -0.00005 -0.00038 0.00077
S21 0.00077 0.00139 0.00041
S22 0.00044 -0.00103 -0.00228
S23 0.00126 0.00132 0.00056
S24 -0.00287 -0.00241 0.00125
S25 0.00099 0.00078 0.00000
S26 -0.00035 -0.00474 -0.00250
S27 -0.00034 0.00117 -0.00033
S28 -0.00272 0.00042 0.00019
S29 0.00027 0.00047 0.00128
S30 -0.00096 -0.00004 -0.00062
S31 -0.00195 -0.00211 0.00156
S32 -0.00176 -0.00021 0.00012
Cl1 0.00114 0.00065 -0.00072
Cl2 -0.00793 0.00142 -0.00603
Cl3 -0.00038 -0.00127 0.00193
Cl4 0.00092 0.00154 0.00001
Cl5 0.00136 0.00137 0.00042
Cl6 0.00106 0.00049 0.00094
Cl7 -0.00080 0.00159 0.00242
Cl8 0.00186 -0.00024 0.00203
Ti1 0.00399 -0.00030 0.00078
Ti2 -0.00541 0.00015 0.00385
Ti3 0.00054 0.00175 -0.00100
Ti4 0.00029 0.00301 -0.00147
Ti5 0.00079 0.00013 -0.00056
Ti6 0.00248 -0.00274 -0.00794
Ti7 0.00229 -0.00054 -0.00186
Ti8 0.00261 -0.00326 0.00315
V1 0.00330 0.00873 -0.00637
V2 0.00267 0.00976 0.00269
Nb1 0.00950 -0.00530 -0.00881
Nb2 0.00160 -0.00014 -0.00254
Ta1 -0.00020 -0.00069 0.00084
Ta2 0.00217 -0.00122 -0.00029

P2 moved by 0.01500 -0.00026 -0.00020
P1 -0.00267 -0.00026 0.00164
P2 -0.16571 0.01104 0.00395
S1 0.00206 0.00142 -0.00009
S2 -0.00247 -0.00081 0.00115
S3 -0.00033 -0.00022 -0.00123
S4 0.00182 0.00046 0.00004
S5 -0.00083 0.00039 0.00129
S6 0.00161 -0.00054 -0.00116
S7 0.00169 0.00074 0.00062
S8 0.00003 -0.00020 -0.00082
S9 0.00081 0.00015 -0.00021
S10 -0.00116 -0.00086 0.00010
S11 0.00036 -0.00053 -0.00071
S12 0.00286 0.00064 0.00057
S13 0.00131 0.00143 0.00087
S14 -0.00106 -0.00063 -0.00182
S15 -0.00100 -0.00316 0.00091
S16 -0.00069 -0.00113 -0.00190
S17 -0.00012 0.00071 -0.00012
S18 -0.00110 0.00235 0.00329
S19 -0.00073 0.00136 -0.00131
S20 0.07251 -0.04095 -0.03599
S21 0.00138 0.00174 0.00041
S22 0.00094 -0.00120 -0.00275
S23 0.00166 0.00164 -0.00160
S24 0.03275 0.04310 -0.00655
S25 0.00088 0.00030 0.00058
S26 -0.00182 -0.00036 0.00007
S27 0.00036 0.00052 0.00093
S28 0.00198 0.00077 0.00026
S29 0.00086 0.00065 0.00184
S30 -0.00056 0.00197 -0.00212
S31 0.00015 -0.00040 -0.00065
S32 0.03865 -0.00128 0.04538
Cl1 0.00099 0.00027 -0.00102
Cl2 0.00115 0.00068 0.00120
Cl3 0.01166 -0.00880 -0.00464
Cl4 0.00220 0.00011 0.00164
Cl5 0.00082 0.00016 0.00022
Cl6 0.00672 0.00149 0.00696
Cl7 -0.00110 -0.00107 0.00056
Cl8 0.00684 0.00472 0.00003
Ti1 -0.00138 0.00012 0.00105
Ti2 0.00046 -0.00033 -0.00018
Ti3 -0.00300 0.00311 -0.00440
Ti4 -0.00217 0.00115 0.00238
Ti5 0.01024 0.00090 0.00002
Ti6 -0.00274 0.00031 -0.00059
Ti7 -0.00575 0.00470 -0.00936
Ti8 0.00072 0.00067 0.00047
V1 -0.00145 -0.00455 -0.00404
V2 -0.00374 -0.00483 -0.00231
Nb1 -0.00302 -0.00156 -0.00036
Nb2 -0.00178 -0.01501 0.00673
Ta1 -0.00103 0.00118 -0.00204
Ta2 0.00100 -0.00229 0.00275

P2 moved by -0.01500 0.00026 0.00020
P1 -0.00127 0.00107 0.00259
P2 0.17333 -0.01310 -0.00806
S1 0.00173 0.00142 -0.00017
S2 -0.00266 -0.00098 0.00129
S3 -0.00115 0.00026 -0.00205
S4 0.00166 0.00002 0.00067
S5 -0.00090 0.00063 0.00080
S6 0.00157 -0.00021 -0.00003
S7 0.00024 0.00061 -0.00058
S8 -0.00107 -0.00129 -0.00101
S9 0.00059 0.00008 0.00000
S10 -0.00226 0.00001 0.00110
S11 -0.00010 -0.00154 -0.00005
S12 -0.00305 -0.00007 0.00084
S13 0.00131 0.00088 0.00113
S14 0.00024 -0.00120 -0.00103
S15 -0.00128 -0.00352 -0.00030
S16 -0.00195 -0.00138 -0.00274
S17 0.00130 -0.00012 0.00082
S18 -0.00236 -0.00075 -0.00080
S19 0.00147 -0.00264 -0.00115
S20 -0.07893 0.04373 0.03874
S21 0.00026 0.00086 -0.00031
S22 -0.00226 0.00004 -0.00205
S23 0.00028 -0.00007 -0.00198
S24 -0.03660 -0.04361 0.00739
S25 0.00154 0.00137 -0.00051
S26 -0.00056 0.00040 0.00076
S27 -0.00069 0.00072 -0.00164
S28 -0.00203 0.00021 0.00056
S29 -0.00025 -0.00008 0.00102
S30 -0.00058 -0.00258 -0.00084
S31 -0.00081 -0.00169 -0.00164
S32 -0.04119 0.00199 -0.04485
Cl1 0.00034 -0.00029 -0.00111
Cl2 0.00106 -0.00019 0.00031
Cl3 -0.01202 0.00620 0.00748
Cl4 0.00178 -0.00058 0.00137
Cl5 0.00230 0.00022 -0.00023
Cl6 -0.00385 0.00169 -0.00403
Cl7 -0.00123 -0.00086 0.00041
Cl8 -0.00321 -0.00341 0.00218
Ti1 -0.00093 0.00048 0.00097
Ti2 0.00086 -0.00105 -0.00088
Ti3 0.00321 0.00179 0.00025
Ti4 0.00449 0.00474 0.00088
Ti5 -0.00975 0.00000 0.00114
Ti6 -0.00377 0.00076 0.00206
Ti7 0.00879 -0.00544 0.00695
Ti8 0.00066 0.00168 0.00053
V1 0.00351 0.00203 0.00267
V2 0.00047 0.00211 0.00129
Nb1 -0.00169 -0.00151 -0.00251
Nb2 0.00334 0.01210 -0.00670
Ta1 0.00031 -0.00066 0.00167
Ta2 0.00176 0.00070 -0.00070

P2 moved by 0.00499 0.01414 -0.00021
P1 -0.00280 0.00036 -0.00038
P2 -0.04903 -0.17991 0.00812
S1 0.00207 0.00144 -0.00009
S2 -0.00199 -0.00158 0.00168
S3 -0.00060 -0.00033 -0.00236
S4 0.00181 -0.00041 0.00074
S5 -0.00087 0.00054 0.00084
S6 0.00066 -0.00055 -0.00018
S7 0.00175 0.00121 -0.00067
S8 0.00010 -0.00083 -0.00020
S9 0.00107 -0.00004 0.00011
S10 -0.00268 0.00071 0.00017
S11 0.00098 -0.00209 -0.00071
S12 0.00012 0.00027 0.00170
S13 0.00136 0.00078 0.00098
S14 -0.00059 -0.00124 -0.00018
S15 -0.00162 -0.00096 0.00106
S16 -0.00023 -0.00158 -0.00029
S17 0.00396 -0.00041 -0.00063
S18 -0.00194 0.00273 0.00286
S19 -0.00009 0.00080 -0.00169
S20 0.00498 0.01270 0.00715
S21 -0.00035 0.00057 0.00000
S22 0.00006 0.00347 -0.00286
S23 0.00062 -0.00144 -0.00197
S24 0.04656 0.11799 -0.01295
S25 0.00103 0.00118 0.00020
S26 -0.00221 0.00345 0.00431
S27 -0.00005 0.00074 -0.00243
S28 0.00275 0.00057 0.00052
S29 0.00113 0.00057 0.00058
S30 -0.00037 -0.00117 -0.00144
S31 0.00118 -0.00340 0.00020
S32 0.00366 0.02397 0.00849
Cl1 0.00087 -0.00069 -0.00211
Cl2 0.00109 -0.00050 0.00178
Cl3 -0.00169 -0.00328 -0.00059
Cl4 0.00227 0.00048 0.00254
Cl5 0.00112 -0.00009 -0.00053
Cl6 0.00249 0.00290 -0.00029
Cl7 -0.00105 -0.00135 0.00074
Cl8 0.01005 0.00637 -0.00094
Ti1 -0.00179 0.00150 0.00098
Ti2 -0.00012 0.00008 -0.00069
Ti3 -0.00053 0.00156 0.00384
Ti4 -0.00402 0.01125 0.00332
Ti5 -0.00477 0.00081 0.00133
Ti6 -0.00249 0.00327 0.00026
Ti7 0.00790 -0.00520 -0.00155
Ti8 0.00062 0.00023 0.00054
V1 -0.00115 0.00286 -0.01095
V2 -0.00608 -0.00628 -0.01070
Nb1 -0.00292 0.00094 -0.00323
Nb2 -0.01045 0.00681 0.00322
Ta1 -0.00044 -0.00033 0.00107
Ta2 0.00070 0.00051 0.00129

P2 moved by -0.00499 -0.01414 0.00021
P1 -0.00113 0.00045 0.00460
P2 0.04739 0.17319 -0.00623
S1 0.00171 0.00140 -0.00018
S2 -0.00314 -0.00022 0.00074
S3 -0.00084 0.00037 -0.00089
S4 0.00168 0.00094 -0.00005
S5 -0.00087 0.00050 0.00125
S6 0.00251 -0.00023 -0.00105
S7 0.00016 0.00015 0.00077
S8 -0.00118 -0.00065 -0.00161
S9 0.00035 0.00026 -0.00031
S10 -0.00077 -0.00165 0.00089
S11 -0.00075 0.00003 -0.00002
S12 -0.00036 0.00028 -0.00019
S13 0.00126 0.00153 0.00104
S14 -0.00037 -0.00068 -0.00270
S15 -0.00063 -0.00576 -0.00033
S16 -0.00240 -0.00095 -0.00433
S17 -0.00273 0.00100 0.00132
S18 -0.00152 -0.00107 -0.00029
S19 0.00081 -0.00211 -0.00077
S20 -0.00482 -0.01344 -0.00687
S21 0.00196 0.00205 0.00011
S22 -0.00136 -0.00462 -0.00191
S23 0.00128 0.00305 -0.00161
S24 -0.04696 -0.11053 0.01134
S25 0.00137 0.00049 -0.00013
S26 -0.00023 -0.00335 -0.00335
S27 -0.00024 0.00053 0.00169
S28 -0.00274 0.00051 0.00018
S29 -0.00052 0.00002 0.00228
S30 -0.00078 0.00067 -0.00159
S31 -0.00183 0.00137 -0.00251
S32 -0.00641 -0.02293 -0.00920
Cl1 0.00047 0.00066 0.00001
Cl2 0.00115 0.00098 -0.00030
Cl3 0.00098 0.00100 0.00383
Cl4 0.00177 -0.00097 0.00044
Cl5 0.00198 0.00049 0.00052
Cl6 0.00039 0.00030 0.00341
Cl7 -0.00129 -0.00053 0.00025
Cl8 -0.00670 -0.00514 0.00321
Ti1 -0.00054 -0.00090 0.00102
Ti2 0.00149 -0.00127 -0.00045
Ti3 0.00079 0.00338 -0.00808
Ti4 0.00655 -0.00552 -0.00015
Ti5 0.00511 0.00008 -0.00017
Ti6 -0.00408 -0.00225 0.00124
Ti7 -0.00454 0.00410 -0.00100
Ti8 0.00067 0.00210 0.00041
V1 0.00321 -0.00543 0.00977
V2 0.00274 0.00352 0.00949
Nb1 -0.00185 -0.00406 0.00041
Nb2 0.01213 -0.00989 -0.00330
Ta1 -0.00030 0.00084 -0.00141
Ta2 0.00207 -0.00213 0.00076

P2 moved by 0.00503 0.00203 0.01399
P1 -0.00289 -0.00210 0.00245
P2 -0.05382 -0.01810 -0.19852
S1 0.00224 0.00160 -0.00028
S2 -0.00223 -0.00065 0.00086
S3 -0.00003 -0.00059 -0.00318
S4 0.00186 0.00042 -0.00029
S5 -0.00083 0.00039 0.00074
S6 0.00105 0.00042 -0.00113
S7 0.00064 -0.00016 -0.00249
S8 0.00068 0.00123 -0.00179
S9 0.00081 0.00023 -0.00009
S10 -0.00225 0.00224 0.00336
S11 0.00064 -0.00153 -0.00053
S12 0.00378 0.00036 -0.00098
S13 0.00142 0.00103 0.00096
S14 0.00043 -0.00001 -0.00250
S15 -0.00021 -0.00292 -0.00195
S16 -0.00084 -0.00058 -0.00240
S17 0.00016 0.00055 0.00059
S18 -0.00213 0.00204 0.00381
S19 0.00052 -0.00225 -0.00180
S20 -0.00140 0.01106 0.01355
S21 0.00175 0.00061 0.00031
S22 0.00114 -0.00020 0.00106
S23 0.00199 0.00054 -0.00093
S24 0.00346 0.01413 0.02142
S25 0.00494 -0.00045 -0.00048
S26 -0.00165 0.00153 0.00139
S27 -0.00054 0.00047 0.00174
S28 0.00015 0.00154 0.00061
S29 -0.00135 0.00026 0.00104
S30 -0.00125 0.00063 -0.00222
S31 -0.00057 -0.00047 0.00158
S32 0.05871 -0.00130 0.13575
Cl1 0.00077 -0.00082 -0.00174
Cl2 0.00129 0.00150 0.00148
Cl3 -0.00120 -0.00404 -0.00101
Cl4 0.00193 0.00057 0.00043
Cl5 0.00106 -0.00056 0.00002
Cl6 0.00922 0.00121 0.00841
Cl7 -0.00102 -0.00108 0.00029
Cl8 0.00318 -0.00137 0.00241
Ti1 -0.00178 0.00044 0.00199
Ti2 0.00003 -0.00289 0.00266
Ti3 -0.00346 0.00621 0.00782
Ti4 -0.00078 0.00786 -0.00041
Ti5 -0.00213 0.00109 0.00089
Ti6 -0.00307 0.00111 -0.00078
Ti7 -0.01406 0.01103 0.00895
Ti8 0.00125 0.00141 0.00300
V1 -0.00380 -0.01308 -0.00403
V2 -0.00364 -0.01055 0.00501
Nb1 -0.00226 -0.00174 0.00012
Nb2 0.00407 -0.00717 -0.00671
Ta1 -0.00089 0.00089 0.00071
Ta2 0.00098 -0.00001 0.00079

P2 moved by -0.00503 -0.00203 -0.01399
P1 -0.00106 0.00290 0.00179
P2 0.05145 0.02140 0.18738
S1 0.00154 0.00124 0.00001
S2 -0.00289 -0.00113 0.00159
S3 -0.00150 0.00066 -0.00009
S4 0.00164 0.00007 0.00098
S5 -0.00092 0.00063 0.00135
S6 0.00215 -0.00117 -0.00007
S7 0.00124 0.00153 0.00257
S8 -0.00170 -0.00269 -0.00007
S9 0.00060 0.00000 -0.00011
S10 -0.00116 -0.00303 -0.00212
S11 -0.00038 -0.00054 -0.00021
S12 -0.00393 0.00014 0.00240
S13 0.00120 0.00127 0.00104
S14 -0.00127 -0.00182 -0.00023
S15 -0.00209 -0.00377 0.00261
S16 -0.00181 -0.00195 -0.00224
S17 0.00101 0.00004 0.00010
S18 -0.00127 -0.00037 -0.00122
S19 0.00017 0.00094 -0.00067
S20 0.00149 -0.01147 -0.01364
S21 -0.00013 0.00199 -0.00019
S22 -0.00243 -0.00091 -0.00583
S23 -0.00006 0.00106 -0.00265
S24 -0.00738 -0.01551 -0.02019
S25 -0.00250 0.00210 0.00057
S26 -0.00073 -0.00145 -0.00053
S27 0.00017 0.00078 -0.00246
S28 -0.00022 -0.00049 0.00010
S29 0.00191 0.00030 0.00181
S30 0.00008 -0.00111 -0.00081
S31 -0.00009 -0.00154 -0.00385
S32 -0.05696 0.00038 -0.12551
Cl1 0.00054 0.00082 -0.00039
Cl2 0.00095 -0.00099 0.00003
Cl3 0.00044 0.00189 0.00414
Cl4 0.00206 -0.00106 0.00260
Cl5 0.00205 0.00093 0.00000
Cl6 -0.00669 0.00202 -0.00561
Cl7 -0.00130 -0.00086 0.00068
Cl8 0.00049 0.00290 -0.00024
Ti1 -0.00053 0.00014 0.00003
Ti2 0.00127 0.00146 -0.00371
Ti3 0.00391 -0.00148 -0.01212
Ti4 0.00312 -0.00203 0.00369
Ti5 0.00253 -0.00019 0.00025
Ti6 -0.00346 -0.00007 0.00223
Ti7 0.01703 -0.01181 -0.01155
Ti8 0.00014 0.00096 -0.00206
V1 0.00575 0.01039 0.00267
V2 0.00038 0.00804 -0.00609
Nb1 -0.00246 -0.00141 -0.00291
Nb2 -0.00235 0.00377 0.00650
Ta1 0.00021 -0.00037 -0.00108
Ta2 0.00179 -0.00157 0.00129

S1 moved by 0.01500 -0.00026 -0.00020
P1 -0.00226 0.00440 0.00159
P2 0.00080 0.00067 -0.00041
S1 -0.28662 0.03412 0.03340
S2 -0.00260 -0.00087 0.00118
S3 0.00382 0.00003 -0.00188
S4 0.00242 -0.00025 0.00248
S5 0.19673 -0.06679 -0.04743
S6 0.00150 -0.00046 -0.00028
S7 -0.00209 -0.00685 0.00023
S8 -0.00022 -0.00255 -0.00018
S9 -0.00324 -0.00095 -0.00127
S10 -0.00185 -0.00062 0.00041
S11 -0.00019 -0.00125 0.00184
S12 0.00008 0.00276 0.00035
S13 0.00344 -0.00001 0.00070
S14 -0.00060 -0.00079 -0.00179
S15 -0.00147 -0.00383 -0.00001
S16 -0.00129 -0.00173 -0.00157
S17 0.00061 0.00012 0.00066
S18 -0.00089 0.00097 0.00064
S19 0.00010 -0.00100 -0.00117
S20 -0.00015 0.00006 0.00018
S21 0.00081 0.00111 0.00050
S22 -0.00129 0.00027 -0.00199
S23 0.00112 0.00117 -0.00148
S24 -0.00185 -0.00047 0.00056
S25 -0.00310 -0.00122 0.00135
S26 -0.00076 -0.00024 0.00064
S27 -0.00312 0.00593 0.00070
S28 -0.00014 0.00028 0.00084
S29 0.00190 -0.00314 0.00119
S30 -0.00069 -0.00055 -0.00127
S31 0.00196 -0.00033 0.00141
S32 -0.00117 0.00063 -0.00038
Cl1 0.00002 -0.00113 -0.00549
Cl2 0.00178 -0.00053 0.00026
Cl3 -0.00052 -0.00130 0.00152
Cl4 0.00218 -0.00074 0.00122
Cl5 0.00160 0.00025 0.00000
Cl6 0.00156 0.00153 0.00145
Cl7 0.00013 0.00103 0.00066
Cl8 0.00194 0.00048 0.00065
Ti1 0.03192 -0.00231 0.02694
Ti2 0.00240 -0.00237 -0.00175
Ti3 0.00021 0.00250 -0.00174
Ti4 0.00197 0.00227 0.00183
Ti5 0.00067 0.00128 0.00140
Ti6 -0.00429 0.00033 0.00067
Ti7 0.00075 -0.00254 0.00008
Ti8 0.00182 0.00119 0.00001
V1 0.00107 -0.00093 0.00058
V2 -0.00161 -0.00101 -0.00050
Nb1 -0.00281 -0.00091 -0.00375
Nb2 0.00109 -0.00179 -0.00083
Ta1 0.05675 0.04519 -0.01313
Ta2 0.00171 0.00083 0.00016

S1 moved by -0.01500 0.00026 0.00020
P1 -0.00170 -0.00376 0.00268
P2 0.00046 0.00040 -0.00100
S1 0.27553 -0.02795 -0.02999
S2 -0.00252 -0.00090 0.00130
S3 -0.00520 0.00001 -0.00140
S4 0.00117 0.00075 -0.00180
S5 -0.18576 0.06307 0.04553
S6 0.00170 -0.00030 -0.00092
S7 0.00404 0.00813 -0.00013
S8 -0.00065 0.00108 -0.00177
S9 0.00464 0.00114 0.00108
S10 -0.00157 -0.00017 0.00082
S11 0.00047 -0.00083 -0.00256
S12 -0.00035 -0.00222 0.00111
S13 -0.00080 0.00228 0.00129
S14 -0.00020 -0.00102 -0.00104
S15 -0.00077 -0.00289 0.00066
S16 -0.00135 -0.00077 -0.00308
S17 0.00060 0.00047 0.00004
S18 -0.00251 0.00066 0.00186
S19 0.00066 -0.00036 -0.00128
S20 0.00013 -0.00035 0.00009
S21 0.00081 0.00148 -0.00039
S22 -0.00004 -0.00140 -0.00284
S23 0.00081 0.00038 -0.00209
S24 -0.00178 -0.00050 0.00063
S25 0.00553 0.00283 -0.00119
S26 -0.00162 0.00024 0.00019
S27 0.00277 -0.00456 -0.00142
S28 0.00005 0.00072 -0.00004
S29 -0.00131 0.00363 0.00166
S30 -0.00049 0.00000 -0.00169
S31 -0.00261 -0.00178 -0.00374
S32 -0.00112 0.00036 0.00030
Cl1 0.00134 0.00112 0.00334
Cl2 0.00049 0.00100 0.00124
Cl3 -0.00006 -0.00101 0.00159
Cl4 0.00182 0.00028 0.00175
Cl5 0.00154 0.00013 0.00000
Cl6 0.00129 0.00168 0.00155
Cl7 -0.00250 -0.00300 0.00031
Cl8 0.00169 0.00091 0.00157
Ti1 -0.03371 0.00268 -0.02393
Ti2 -0.00122 0.00100 0.00078
Ti3 -0.00002 0.00239 -0.00242
Ti4 0.00033 0.00365 0.00142
Ti5 -0.00047 -0.00043 -0.00027
Ti6 -0.00225 0.00076 0.00084
Ti7 0.00236 0.00160 -0.00269
Ti8 -0.00047 0.00117 0.00095
V1 0.00093 -0.00160 -0.00199
V2 -0.00168 -0.00171 -0.00054
Nb1 -0.00192 -0.00216 0.00090
Nb2 0.00061 -0.00115 0.00078
Ta1 -0.05612 -0.04283 0.01208
Ta2 0.00103 -0.00240 0.00184

S1 moved by 0.00499 0.01414 -0.00021
P1 -0.00160 0.00096 0.00211
P2 0.00070 0.00060 -0.00042
S1 -0.06499 -0.07693 0.01241
S2 -0.00246 -0.00107 0.00138
S3 0.00712 0.00007 0.00495
S4 0.00187 0.00052 0.00067
S5 0.00060 -0.00938 0.00052
S6 0.00157 -0.00069 -0.00053
S7 -0.00397 0.00742 0.00252
S8 -0.00262 -0.00024 -0.00015
S9 -0.00186 0.00059 -0.00446
S10 -0.00149 -0.00036 0.00048
S11 -0.00054 -0.00207 -0.00118
S12 0.00259 0.00141 0.00061
S13 0.00144 0.00332 -0.00006
S14 -0.00028 -0.00104 -0.00180
S15 -0.00165 -0.00370 0.00049
S16 -0.00123 -0.00147 -0.00208
S17 0.00048 0.00078 -0.00003
S18 -0.00098 0.00120 0.00091
S19 0.00009 -0.00022 -0.00177
S20 0.00014 0.00003 0.00004
S21 0.00097 0.00166 -0.00061
S22 -0.00108 -0.00103 -0.00282
S23 0.00106 0.00094 -0.00172
S24 -0.00179 -0.00040 0.00051
S25 0.00077 0.00851 -0.00900
S26 -0.00136 0.00016 0.00052
S27 -0.00193 0.01250 0.00026
S28 -0.00022 0.00039 0.00030
S29 -0.00041 -0.00165 0.00147
S30 -0.00053 -0.00055 -0.00190
S31 0.00114 -0.00090 0.00038
S32 -0.00100 0.00053 -0.00036
Cl1 0.00052 -0.00098 -0.00081
Cl2 -0.00020 0.00046 0.00118
Cl3 -0.00060 -0.00142 0.00148
Cl4 0.00177 -0.00012 0.00141
Cl5 0.00150 0.00061 0.00011
Cl6 0.00149 0.00148 0.00135
Cl7 0.00115 0.00294 0.00056
Cl8 0.00214 0.00037 0.00076
Ti1 0.00908 0.00828 0.00751
Ti2 -0.00044 0.00042 -0.00133
Ti3 0.00148 0.00330 -0.00157
Ti4 0.00115 0.00327 0.00246
Ti5 -0.00034 -0.00021 0.00159
Ti6 -0.00325 -0.00039 0.00057
Ti7 -0.00035 -0.00163 -0.00004
Ti8 0.00196 0.00152 -0.00026
V1 0.00068 -0.00043 -0.00006
V2 -0.00151 -0.00142 -0.00055
Nb1 -0.00209 -0.00090 -0.00209
Nb2 0.00079 -0.00173 0.00048
Ta1 0.05483 0.04761 -0.01785
Ta2 0.00172 -0.00098 0.00338

S1 moved by -0.00499 -0.01414 0.00021
P1 -0.00237 -0.00009 0.00208
P2 0.00059 0.00046 -0.00099
S1 0.06690 0.07584 -0.01153
S2 -0.00268 -0.00073 0.00107
S3 -0.00840 0.00003 -0.00785
S4 0.00160 -0.00006 0.00005
S5 -0.00383 0.01081 0.00192
S6 0.00164 -0.00009 -0.00068
S7 0.00569 -0.00626 -0.00249
S8 0.00154 -0.00133 -0.00164
S9 0.00332 -0.00041 0.00437
S10 -0.00195 -0.00050 0.00068
S11 0.00078 0.00002 0.00038
S12 -0.00278 -0.00088 0.00085
S13 0.00115 -0.00094 0.00203
S14 -0.00058 -0.00079 -0.00109
S15 -0.00069 -0.00304 0.00011
S16 -0.00140 -0.00104 -0.00254
S17 0.00070 -0.00027 0.00075
S18 -0.00246 0.00039 0.00160
S19 0.00067 -0.00116 -0.00065
S20 -0.00018 -0.00032 0.00025
S21 0.00067 0.00102 0.00071
S22 -0.00023 -0.00019 -0.00204
S23 0.00089 0.00061 -0.00187
S24 -0.00183 -0.00058 0.00068
S25 0.00165 -0.00668 0.00880
S26 -0.00104 -0.00015 0.00031
S27 0.00167 -0.01091 -0.00104
S28 0.00014 0.00061 0.00051
S29 0.00099 0.00223 0.00140
S30 -0.00063 -0.00002 -0.00107
S31 -0.00180 -0.00120 -0.00266
S32 -0.00131 0.00051 0.00026
Cl1 0.00081 0.00092 -0.00137
Cl2 0.00242 0.00002 0.00032
Cl3 0.00000 -0.00088 0.00160
Cl4 0.00223 -0.00037 0.00156
Cl5 0.00164 -0.00022 -0.00012
Cl6 0.00136 0.00172 0.00164
Cl7 -0.00362 -0.00502 0.00042
Cl8 0.00147 0.00102 0.00145
Ti1 -0.01152 -0.00769 -0.00557
Ti2 0.00174 -0.00174 0.00023
Ti3 -0.00115 0.00158 -0.00243
Ti4 0.00116 0.00265 0.00083
Ti5 0.00051 0.00105 -0.00047
Ti6 -0.00329 0.00149 0.00091
Ti7 0.00352 0.00066 -0.00239
Ti8 -0.00047 0.00095 0.00120
V1 0.00131 -0.00209 -0.00130
V2 -0.00181 -0.00130 -0.00049
Nb1 -0.00263 -0.00216 -0.00080
Nb2 0.00091 -0.00117 -0.00052
Ta1 -0.05205 -0.04371 0.01596
Ta2 0.00106 -0.00064 -0.00136

S1 moved by 0.00503 0.00203 0.01399
P1 -0.00259 0.00074 0.00258
P2 0.00073 0.00061 -0.00074
S1 -0.05987 -0.00032 -0.07487
S2 -0.00255 -0.00088 0.00130
S3 0.00746 0.00224 0.00086
S4 0.00209 0.00027 0.00146
S5 -0.00225 -0.00072 0.00005
S6 0.00165 -0.00046 -0.00059
S7 0.00002 0.00361 -0.00071
S8 -0.00135 -0.00025 -0.00038
S9 -0.00156 -0.00221 0.00072
S10 -0.00184 -0.00043 0.00027
S11 -0.00003 -0.00105 0.00227
S12 -0.00050 0.00111 0.00042
S13 0.00324 0.00114 0.00251
S14 -0.00045 -0.00110 -0.00160
S15 -0.00156 -0.00374 0.00018
S16 -0.00121 -0.00134 -0.00238
S17 0.00087 -0.00020 0.00115
S18 -0.00169 0.00078 0.00138
S19 0.00020 -0.00161 -0.00040
S20 -0.00026 -0.00010 0.00024
S21 0.00058 0.00092 0.00143
S22 -0.00076 -0.00065 -0.00246
S23 0.00100 0.00109 -0.00148
S24 -0.00178 -0.00061 0.00059
S25 -0.00229 -0.01148 0.01023
S26 -0.00095 -0.00011 0.00068
S27 -0.00056 0.00049 0.00100
S28 0.00005 0.00031 0.00059
S29 0.00301 0.00141 -0.00161
S30 -0.00089 -0.00067 -0.00201
S31 0.00258 -0.00023 0.00273
S32 -0.00120 0.00050 -0.00017
Cl1 -0.00049 0.00175 0.00381
Cl2 -0.00024 0.00071 0.00103
Cl3 -0.00047 -0.00121 0.00148
Cl4 0.00219 -0.00035 0.00131
Cl5 0.00164 -0.00027 -0.00020
Cl6 0.00148 0.00146 0.00142
Cl7 -0.00065 -0.00028 0.00036
Cl8 0.00180 0.00063 0.00107
Ti1 0.04148 -0.00611 0.04845
Ti2 -0.00004 -0.00028 0.00037
Ti3 0.00097 0.00327 -0.00142
Ti4 0.00174 0.00244 0.00150
Ti5 0.00205 0.00143 0.00057
Ti6 -0.00292 0.00064 0.00035
Ti7 0.00220 -0.00037 -0.00105
Ti8 0.00097 0.00186 0.00147
V1 0.00180 -0.00120 -0.00063
V2 -0.00163 -0.00120 -0.00063
Nb1 -0.00291 -0.00111 -0.00229
Nb2 0.00067 -0.00110 -0.00037
Ta1 0.01192 0.01097 0.00267
Ta2 0.00118 0.00125 -0.00251

S1 moved by -0.00503 -0.00203 -0.01399
P1 -0.00136 0.00011 0.00164
P2 0.00054 0.00046 -0.00067
S1 0.06323 0.00360 0.07122
S2 -0.00258 -0.00091 0.00116
S3 -0.00877 -0.00203 -0.00401
S4 0.00144 0.00019 -0.00077
S5 -0.00125 0.00231 0.00240
S6 0.00155 -0.00030 -0.00060
S7 0.00192 -0.00228 0.00074
S8 0.00025 -0.00122 -0.00142
S9 0.00289 0.00231 -0.00091
S10 -0.00159 -0.00042 0.00091
S11 0.00030 -0.00102 -0.00291
S12 0.00019 -0.00054 0.00103
S13 -0.00061 0.00107 -0.00048
S14 -0.00039 -0.00072 -0.00127
S15 -0.00071 -0.00299 0.00046
S16 -0.00143 -0.00118 -0.00225
S17 0.00034 0.00077 -0.00045
S18 -0.00173 0.00083 0.00113
S19 0.00057 0.00025 -0.00203
S20 0.00025 -0.00019 0.00004
S21 0.00103 0.00170 -0.00133
S22 -0.00056 -0.00053 -0.00239
S23 0.00094 0.00049 -0.00209
S24 -0.00186 -0.00037 0.00060
S25 0.00481 0.01330 -0.01029
S26 -0.00143 0.00012 0.00013
S27 0.00029 0.00071 -0.00177
S28 -0.00014 0.00070 0.00022
S29 -0.00250 -0.00084 0.00449
S30 -0.00027 0.00012 -0.00098
S31 -0.00332 -0.00189 -0.00514
S32 -0.00110 0.00051 0.00009
Cl1 0.00173 -0.00174 -0.00592
Cl2 0.00247 -0.00023 0.00048
Cl3 -0.00012 -0.00110 0.00163
Cl4 0.00183 -0.00014 0.00165
Cl5 0.00149 0.00066 0.00020
Cl6 0.00136 0.00175 0.00157
Cl7 -0.00169 -0.00164 0.00062
Cl8 0.00184 0.00075 0.00113
Ti1 -0.04112 0.00585 -0.04328
Ti2 0.00135 -0.00109 -0.00145
Ti3 -0.00069 0.00169 -0.00271
Ti4 0.00058 0.00346 0.00179
Ti5 -0.00185 -0.00055 0.00052
Ti6 -0.00364 0.00043 0.00112
Ti7 0.00097 -0.00057 -0.00145
Ti8 0.00036 0.00051 -0.00048
V1 0.00020 -0.00132 -0.00074
V2 -0.00166 -0.00151 -0.00042
Nb1 -0.00184 -0.00195 -0.00059
Nb2 0.00103 -0.00183 0.00034
Ta1 -0.01310 -0.01076 -0.00303
Ta2 0.00159 -0.00278 0.00448

S2 moved by 0.01500 -0.00026 -0.00020
P1 -0.00138 -0.00051 0.00151
P2 0.00074 0.00111 -0.00047
S1 0.00185 0.00154 -0.00012
S2 -0.29489 0.01955 0.04387
S3 0.00008 0.00034 0.00107
S4 0.00615 0.00136 0.00095
S5 -0.00106 0.00046 0.00126
S6 0.19702 -0.05820 -0.05070
S7 0.00112 0.00015 0.00076
S8 -0.00106 -0.00147 -0.00748
S9 0.00036 0.00022 -0.00013
S10 -0.00485 0.00091 -0.00045
S11 -0.00003 0.00188 -0.00051
S12 -0.00036 0.00045 0.00403
S13 0.00115 0.00133 0.00080
S14 0.00257 -0.00183 -0.00253
S15 -0.00101 -0.00410 0.00037
S16 -0.00401 -0.00984 -0.00196
S17 0.00139 0.00058 -0.00003
S18 -0.00203 0.00074 0.00165
S19 0.00029 -0.00027 -0.00138
S20 0.00023 -0.00107 0.00011
S21 0.00044 0.00208 -0.00009
S22 -0.00036 -0.00062 -0.00205
S23 0.00105 0.00125 -0.00222
S24 -0.00191 -0.00083 0.00048
S25 0.00202 0.00058 0.00054
S26 -0.00510 -0.00247 0.00175
S27 -0.00040 0.00053 0.00008
S28 -0.00163 0.00366 0.00090
S29 -0.00009 0.00007 0.00188
S30 0.00124 -0.00246 -0.00184
S31 -0.00036 -0.00092 -0.00176
S32 -0.00111 0.00025 -0.00006
Cl1 0.00367 -0.00144 -0.00273
Cl2 0.00089 -0.00002 0.00038
Cl3 0.00264 -0.00212 0.00114
Cl4 0.00166 -0.00064 0.00126
Cl5 0.00153 0.00017 0.00013
Cl6 0.00339 0.00347 0.00123
Cl7 -0.00081 -0.00145 0.00013
Cl8 0.00474 0.00086 0.00404
Ti1 0.00027 -0.00122 0.00018
Ti2 0.02993 -0.00405 0.02224
Ti3 -0.00013 0.00513 -0.00307
Ti4 0.00158 0.00242 0.00486
Ti5 0.00014 0.00013 0.00012
Ti6 -0.00337 0.00059 0.00113
Ti7 0.00196 0.00093 -0.00269
Ti8 0.00068 0.00184 0.00030
V1 0.00175 -0.00204 -0.00057
V2 -0.00081 -0.00068 -0.00122
Nb1 0.05367 0.04509 -0.01475
Nb2 0.00161 0.00020 -0.00018
Ta1 -0.00153 0.00073 -0.00217
Ta2 0.00050 -0.00235 0.00196

S2 moved by -0.01500 0.00026 0.00020
P1 -0.00253 0.00142 0.00279
P2 0.00053 -0.00005 -0.00093
S1 0.00192 0.00130 -0.00015
S2 0.30469 -0.02451 -0.04507
S3 -0.00163 -0.00028 -0.00433
S4 -0.00277 -0.00090 -0.00026
S5 -0.00068 0.00056 0.00082
S6 -0.20719 0.06205 0.05367
S7 0.00080 0.00119 -0.00071
S8 0.00000 -0.00005 0.00570
S9 0.00105 0.00000 -0.00007
S10 0.00143 -0.00175 0.00163
S11 0.00029 -0.00397 -0.00024
S12 0.00010 0.00008 -0.00267
S13 0.00147 0.00098 0.00121
S14 -0.00342 0.00006 -0.00030
S15 -0.00124 -0.00258 0.00025
S16 0.00134 0.00735 -0.00273
S17 -0.00019 0.00002 0.00073
S18 -0.00138 0.00086 0.00085
S19 0.00047 -0.00110 -0.00106
S20 -0.00025 0.00076 0.00017
S21 0.00118 0.00048 0.00020
S22 -0.00097 -0.00055 -0.00280
S23 0.00089 0.00034 -0.00136
S24 -0.00172 -0.00014 0.00071
S25 0.00040 0.00109 -0.00047
S26 0.00269 0.00249 -0.00096
S27 0.00009 0.00072 -0.00084
S28 0.00157 -0.00275 -0.00011
S29 0.00069 0.00050 0.00095
S30 -0.00239 0.00197 -0.00112
S31 -0.00027 -0.00118 -0.00053
S32 -0.00120 0.00077 -0.00003
Cl1 -0.00227 0.00138 0.00055
Cl2 0.00134 0.00049 0.00114
Cl3 -0.00328 -0.00016 0.00200
Cl4 0.00233 0.00017 0.00173
Cl5 0.00160 0.00021 -0.00012
Cl6 -0.00048 -0.00019 0.00177
Cl7 -0.00153 -0.00046 0.00086
Cl8 -0.00102 0.00053 -0.00175
Ti1 -0.00254 0.00179 0.00179
Ti2 -0.02928 0.00287 -0.02453
Ti3 0.00033 -0.00015 -0.00105
Ti4 0.00074 0.00353 -0.00151
Ti5 0.00007 0.00071 0.00100
Ti6 -0.00317 0.00048 0.00036
Ti7 0.00120 -0.00191 0.00020
Ti8 0.00067 0.00052 0.00070
V1 0.00025 -0.00048 -0.00081
V2 -0.00251 -0.00204 0.00017
Nb1 -0.05936 -0.04990 0.01255
Nb2 0.00009 -0.00312 0.00013
Ta1 0.00084 -0.00023 0.00182
Ta2 0.00226 0.00075 0.00007

S2 moved by 0.00499 0.01414 -0.00021
P1 0.00024 0.00227 0.00277
P2 0.00073 0.00002 -0.00031
S1 0.00189 0.00128 -0.00009
S2 -0.08257 -0.07244 0.00965
S3 -0.00177 -0.00030 -0.00043
S4 0.01041 0.00472 0.00849
S5 -0.00091 0.00019 0.00102
S6 0.01616 -0.01233 -0.00212
S7 0.00064 0.00068 0.00016
S8 -0.00145 -0.00306 0.00103
S9 0.00094 0.00025 0.00012
S10 -0.00451 0.00400 -0.00602
S11 0.00203 -0.00027 -0.00069
S12 -0.00053 0.00063 -0.00163
S13 0.00175 0.00112 0.00066
S14 0.00142 -0.00123 -0.00040
S15 -0.00126 -0.00315 0.00036
S16 -0.00663 0.00385 0.00056
S17 0.00101 0.00073 0.00007
S18 -0.00142 0.00203 0.00012
S19 0.00061 -0.00043 -0.00159
S20 -0.00029 0.00089 -0.00139
S21 0.00073 0.00080 -0.00019
S22 -0.00094 -0.00014 -0.00247
S23 0.00128 0.00062 -0.00198
S24 -0.00199 -0.00017 0.00061
S25 0.00094 0.00105 0.00007
S26 -0.00102 0.00687 -0.00574
S27 -0.00109 0.00061 -0.00031
S28 -0.00136 0.01063 -0.00016
S29 0.00009 0.00013 0.00112
S30 -0.00073 -0.00263 -0.00227
S31 -0.00004 -0.00133 -0.00125
S32 -0.00072 0.00028 -0.00039
Cl1 -0.00122 -0.00012 -0.00092
Cl2 0.00100 0.00005 0.00060
Cl3 -0.00255 -0.00157 0.00188
Cl4 0.00177 0.00001 0.00167
Cl5 0.00156 0.00023 -0.00010
Cl6 0.00403 0.00549 0.00126
Cl7 -0.00141 -0.00071 0.00078
Cl8 0.00351 0.00039 0.00264
Ti1 -0.00194 0.00150 0.00030
Ti2 0.01327 0.00875 0.00580
Ti3 0.00136 0.00228 -0.00189
Ti4 0.00058 0.00414 0.00252
Ti5 0.00023 0.00014 0.00109
Ti6 -0.00345 0.00081 0.00094
Ti7 0.00257 -0.00171 -0.00069
Ti8 0.00092 0.00081 0.00037
V1 0.00109 -0.00097 -0.00054
V2 -0.00085 -0.00088 -0.00098
Nb1 0.04668 0.03893 -0.01717
Nb2 0.00107 -0.00297 0.00336
Ta1 0.00051 0.00057 -0.00016
Ta2 -0.00034 -0.00137 0.00182

S2 moved by -0.00499 -0.01414 0.00021
P1 -0.00433 -0.00146 0.00128
P2 0.00053 0.00105 -0.00111
S1 0.00190 0.00157 -0.00018
S2 0.07913 0.07417 -0.00795
S3 0.00032 0.00037 -0.00283
S4 -0.00714 -0.00439 -0.00818
S5 -0.00083 0.00083 0.00106
S6 -0.01137 0.01134 0.00042
S7 0.00126 0.00069 -0.00008
S8 0.00041 0.00164 -0.00270
S9 0.00046 -0.00003 -0.00031
S10 0.00097 -0.00476 0.00707
S11 -0.00184 -0.00176 -0.00005
S12 0.00026 -0.00004 0.00316
S13 0.00084 0.00118 0.00135
S14 -0.00216 -0.00065 -0.00247
S15 -0.00097 -0.00355 0.00030
S16 0.00414 -0.00609 -0.00513
S17 0.00020 -0.00013 0.00062
S18 -0.00201 -0.00043 0.00241
S19 0.00014 -0.00093 -0.00084
S20 0.00028 -0.00120 0.00170
S21 0.00087 0.00182 0.00030
S22 -0.00037 -0.00106 -0.00237
S23 0.00065 0.00095 -0.00158
S24 -0.00165 -0.00081 0.00057
S25 0.00151 0.00062 0.00001
S26 -0.00143 -0.00704 0.00676
S27 0.00079 0.00066 -0.00043
S28 0.00125 -0.00989 0.00095
S29 0.00050 0.00045 0.00173
S30 -0.00037 0.00210 -0.00063
S31 -0.00056 -0.00075 -0.00101
S32 -0.00159 0.00073 0.00032
Cl1 0.00260 0.00013 -0.00121
Cl2 0.00124 0.00042 0.00092
Cl3 0.00195 -0.00071 0.00124
Cl4 0.00227 -0.00049 0.00130
Cl5 0.00157 0.00016 0.00011
Cl6 -0.00104 -0.00214 0.00172
Cl7 -0.00092 -0.00121 0.00020
Cl8 0.00011 0.00098 -0.00045
Ti1 -0.00036 -0.00093 0.00173
Ti2 -0.01201 -0.01009 -0.00702
Ti3 -0.00109 0.00260 -0.00226
Ti4 0.00171 0.00176 0.00069
Ti5 -0.00003 0.00069 0.00002
Ti6 -0.00310 0.00026 0.00053
Ti7 0.00058 0.00078 -0.00188
Ti8 0.00040 0.00154 0.00058
V1 0.00092 -0.00155 -0.00085
V2 -0.00250 -0.00192 -0.00002
Nb1 -0.05452 -0.04532 0.01588
Nb2 0.00063 0.00007 -0.00347
Ta1 -0.00128 -0.00008 -0.00018
Ta2 0.00311 -0.00021 0.00019

S2 moved by 0.00503 0.00203 0.01399
P1 -0.00045 0.00066 0.00320
P2 0.00061 0.00109 -0.00102
S1 0.00182 0.00159 -0.00005
S2 -0.05945 -0.01227 -0.04965
S3 -0.00085 0.00042 -0.00118
S4 0.00976 0.00636 0.00481
S5 -0.00067 0.00049 0.00117
S6 0.01046 -0.00237 -0.01071
S7 0.00098 0.00066 -0.00012
S8 -0.00264 0.00278 0.00309
S9 0.00031 0.00014 -0.00024
S10 -0.00186 -0.00132 0.00585
S11 -0.00133 0.00016 -0.00051
S12 -0.00042 0.00004 0.00604
S13 0.00142 0.00094 0.00062
S14 0.00205 0.00014 -0.00167
S15 -0.00077 -0.00347 0.00012
S16 -0.00197 0.00296 -0.00360
S17 0.00051 0.00025 0.00053
S18 -0.00188 0.00023 0.00270
S19 0.00004 -0.00057 -0.00112
S20 0.00033 -0.00119 0.00127
S21 0.00076 0.00133 -0.00006
S22 -0.00020 -0.00029 -0.00211
S23 0.00079 0.00078 -0.00183
S24 -0.00167 -0.00095 0.00034
S25 0.00166 0.00075 0.00057
S26 -0.00464 -0.00841 0.00732
S27 -0.00034 0.00051 -0.00005
S28 -0.00004 -0.00137 0.00313
S29 0.00010 -0.00017 0.00047
S30 0.00139 0.00039 -0.00341
S31 -0.00040 -0.00103 -0.00101
S32 -0.00081 -0.00005 0.00023
Cl1 -0.00121 0.00041 -0.00111
Cl2 0.00099 0.00024 0.00089
Cl3 -0.00204 -0.00074 0.00045
Cl4 0.00139 -0.00057 0.00149
Cl5 0.00155 0.00000 0.00014
Cl6 0.00208 0.00254 0.00116
Cl7 -0.00107 -0.00117 0.00053
Cl8 0.00588 0.00130 0.00590
Ti1 -0.00136 0.00011 0.00168
Ti2 0.02690 -0.00534 0.02795
Ti3 0.00000 0.00279 -0.00092
Ti4 0.00238 0.00268 0.00200
Ti5 0.00020 0.00069 0.00019
Ti6 -0.00313 0.00078 0.00045
Ti7 0.00075 0.00198 -0.00654
Ti8 0.00076 0.00144 0.00026
V1 0.00164 -0.00166 0.00003
V2 -0.00156 -0.00075 -0.00010
Nb1 0.01176 0.00500 0.00425
Nb2 0.00134 0.00033 -0.00265
Ta1 -0.00180 0.00048 -0.00035
Ta2 0.00200 0.00021 0.00117

S2 moved by -0.00503 -0.00203 -0.01399
P1 -0.00359 -0.00001 0.00100
P2 0.00067 -0.00004 -0.00041
S1 0.00196 0.00122 -0.00021
S2 0.05458 0.01022 0.05494
S3 -0.00067 -0.00038 -0.00199
S4 -0.00647 -0.00611 -0.00428
S5 -0.00105 0.00054 0.00091
S6 -0.00551 0.00109 0.00919
S7 0.00095 0.00070 0.00016
S8 0.00182 -0.00425 -0.00463
S9 0.00109 0.00008 0.00002
S10 -0.00148 0.00060 -0.00480
S11 0.00163 -0.00224 -0.00025
S12 0.00015 0.00055 -0.00481
S13 0.00120 0.00138 0.00141
S14 -0.00297 -0.00186 -0.00133
S15 -0.00152 -0.00322 0.00048
S16 -0.00075 -0.00545 -0.00095
S17 0.00069 0.00029 0.00017
S18 -0.00157 0.00133 -0.00018
S19 0.00072 -0.00079 -0.00130
S20 -0.00036 0.00088 -0.00093
S21 0.00088 0.00132 0.00017
S22 -0.00112 -0.00092 -0.00275
S23 0.00115 0.00080 -0.00175
S24 -0.00196 -0.00002 0.00086
S25 0.00074 0.00094 -0.00054
S26 0.00213 0.00827 -0.00636
S27 0.00008 0.00076 -0.00075
S28 -0.00007 0.00245 -0.00231
S29 0.00050 0.00073 0.00243
S30 -0.00244 -0.00094 0.00041
S31 -0.00027 -0.00106 -0.00125
S32 -0.00153 0.00112 -0.00031
Cl1 0.00259 -0.00046 -0.00097
Cl2 0.00122 0.00026 0.00063
Cl3 0.00142 -0.00154 0.00269
Cl4 0.00261 0.00011 0.00151
Cl5 0.00159 0.00039 -0.00015
Cl6 0.00078 0.00069 0.00186
Cl7 -0.00124 -0.00075 0.00043
Cl8 -0.00208 0.00010 -0.00351
Ti1 -0.00097 0.00049 0.00033
Ti2 -0.02816 0.00464 -0.03178
Ti3 0.00020 0.00210 -0.00320
Ti4 -0.00003 0.00325 0.00123
Ti5 -0.00003 0.00014 0.00092
Ti6 -0.00339 0.00028 0.00104
Ti7 0.00247 -0.00305 0.00428
Ti8 0.00062 0.00091 0.00077
V1 0.00030 -0.00082 -0.00148
V2 -0.00176 -0.00201 -0.00095
Nb1 -0.01596 -0.00767 -0.00716
Nb2 0.00038 -0.00325 0.00260
Ta1 0.00113 0.00000 -0.00001
Ta2 0.00076 -0.00184 0.00081

S3 moved by 0.01500 -0.00026 -0.00020
P1 -0.00145 -0.00012 0.00255
P2 0.00108 0.00054 -0.00002
S1 0.00651 0.00790 0.00580
S2 -0.00178 -0.00231 0.00107
S3 -0.16417 0.01485 -0.00533
S4 0.01036 -0.00795 0.00023
S5 0.00015 -0.00027 -0.00102
S6 0.00572 -0.00126 0.00453
S7 0.01496 -0.00755 0.01064
S8 -0.00059 -0.00353 -0.00181
S9 0.00063 0.00004 -0.00076
S10 -0.00149 -0.00177 -0.00292
S11 -0.00105 -0.00187 -0.00016
S12 0.00789 0.00027 -0.01381
S13 0.00055 0.00291 0.00040
S14 0.00329 0.00084 -0.00329
S15 -0.00310 -0.00616 0.00170
S16 -0.00041 -0.00143 -0.00145
S17 0.00044 -0.00001 0.00022
S18 -0.00200 0.00062 0.00046
S19 -0.00005 -0.00084 -0.00122
S20 -0.00038 -0.00011 0.00028
S21 0.00054 0.00154 0.00020
S22 -0.00096 -0.00092 -0.00263
S23 0.00094 0.00109 -0.00195
S24 -0.00169 -0.00065 0.00039
S25 -0.00185 0.00140 -0.00093
S26 -0.00147 -0.00007 0.00074
S27 -0.00118 0.00004 -0.00099
S28 -0.00007 -0.00032 0.00074
S29 -0.00026 0.00125 0.00895
S30 -0.00047 -0.00086 -0.00125
S31 0.00005 -0.00110 -0.00134
S32 -0.00124 0.00071 -0.00026
Cl1 0.01146 0.00360 -0.00905
Cl2 0.00115 -0.00002 0.00058
Cl3 -0.00186 -0.00063 0.00040
Cl4 0.00297 -0.00067 0.00122
Cl5 0.00150 -0.00019 0.00040
Cl6 0.00578 -0.00336 -0.00130
Cl7 -0.00116 -0.00141 0.00059
Cl8 0.00205 0.00042 0.00053
Ti1 0.01012 0.01161 0.00254
Ti2 0.02539 0.00696 -0.00197
Ti3 0.03897 -0.01273 -0.01721
Ti4 0.00208 0.00253 0.00392
Ti5 0.00049 0.00146 0.00053
Ti6 -0.00348 0.00084 0.00072
Ti7 0.00406 -0.00165 0.00398
Ti8 0.00115 0.00337 -0.00098
V1 0.00103 -0.00097 -0.00069
V2 -0.00176 -0.00028 -0.00047
Nb1 -0.00142 0.00029 -0.00391
Nb2 0.00116 -0.00076 0.00059
Ta1 0.03049 -0.00330 0.01962
Ta2 0.00236 -0.00010 0.00215

S3 moved by -0.01500 0.00026 0.00020
P1 -0.00241 0.00091 0.00163
P2 0.00021 0.00051 -0.00141
S1 -0.00292 -0.00524 -0.00614
S2 -0.00334 0.00049 0.00147
S3 0.16097 -0.01614 0.00136
S4 -0.00689 0.00830 0.00051
S5 -0.00181 0.00145 0.00320
S6 -0.00249 0.00047 -0.00556
S7 -0.01321 0.00898 -0.01081
S8 -0.00039 0.00193 -0.00003
S9 0.00078 0.00021 0.00048
S10 -0.00183 0.00102 0.00380
S11 0.00131 -0.00018 -0.00061
S12 -0.00808 0.00038 0.01511
S13 0.00209 -0.00060 0.00165
S14 -0.00418 -0.00245 0.00024
S15 0.00084 -0.00055 -0.00110
S16 -0.00222 -0.00108 -0.00317
S17 0.00074 0.00054 0.00049
S18 -0.00146 0.00091 0.00206
S19 0.00081 -0.00054 -0.00118
S20 0.00034 -0.00021 0.00009
S21 0.00112 0.00112 -0.00007
S22 -0.00038 -0.00033 -0.00221
S23 0.00099 0.00048 -0.00163
S24 -0.00194 -0.00034 0.00081
S25 0.00434 0.00026 0.00107
S26 -0.00092 0.00008 0.00010
S27 0.00094 0.00116 0.00023
S28 -0.00003 0.00131 0.00008
S29 0.00092 -0.00071 -0.00615
S30 -0.00068 0.00028 -0.00172
S31 -0.00078 -0.00100 -0.00095
S32 -0.00116 0.00039 0.00019
Cl1 -0.01037 -0.00373 0.00707
Cl2 0.00105 0.00053 0.00094
Cl3 0.00129 -0.00165 0.00267
Cl4 0.00101 0.00021 0.00183
Cl5 0.00166 0.00054 -0.00041
Cl6 -0.00295 0.00661 0.00434
Cl7 -0.00117 -0.00055 0.00035
Cl8 0.00156 0.00098 0.00170
Ti1 -0.01239 -0.01131 -0.00045
Ti2 -0.02093 -0.00840 0.00054
Ti3 -0.04057 0.01930 0.01443
Ti4 0.00028 0.00339 -0.00065
Ti5 -0.00031 -0.00063 0.00055
Ti6 -0.00300 0.00025 0.00076
Ti7 -0.00069 0.00066 -0.00613
Ti8 0.00026 -0.00097 0.00202
V1 0.00098 -0.00157 -0.00068
V2 -0.00159 -0.00246 -0.00057
Nb1 -0.00328 -0.00335 0.00104
Nb2 0.00055 -0.00210 -0.00067
Ta1 -0.03107 0.00393 -0.02043
Ta2 0.00045 -0.00151 -0.00015

S3 moved by 0.00499 0.01414 -0.00021
P1 -0.00067 0.00175 -0.00053
P2 0.00053 0.00028 -0.00096
S1 0.00344 0.00359 0.00395
S2 -0.00203 -0.00179 0.00156
S3 -0.04223 -0.11199 -0.02448
S4 -0.00762 0.00620 0.00286
S5 0.00119 0.00536 0.00639
S6 0.00346 -0.00180 0.00259
S7 -0.00087 -0.00081 -0.00045
S8 0.00088 -0.00321 -0.00164
S9 0.00248 0.00189 -0.00262
S10 0.00034 0.00085 -0.00045
S11 0.00000 0.00151 -0.00366
S12 0.00165 -0.00280 -0.00093
S13 0.00014 0.00314 0.00088
S14 0.00897 0.00238 -0.00247
S15 -0.00352 0.00130 0.00111
S16 -0.00165 -0.00097 -0.00255
S17 0.00015 0.00086 -0.00076
S18 -0.00136 0.00098 0.00088
S19 0.00004 0.00003 -0.00248
S20 0.00010 0.00008 0.00004
S21 0.00097 0.00145 -0.00072
S22 -0.00100 -0.00038 -0.00236
S23 0.00095 0.00067 -0.00204
S24 -0.00173 -0.00019 0.00059
S25 0.00192 0.00184 0.00134
S26 -0.00129 -0.00019 0.00028
S27 -0.00156 0.00693 -0.01300
S28 -0.00023 0.00060 0.00037
S29 0.00075 0.00065 0.00265
S30 -0.00067 -0.00011 -0.00155
S31 -0.00007 -0.00125 -0.00110
S32 -0.00112 0.00044 -0.00009
Cl1 0.00791 0.00068 -0.00545
Cl2 0.00088 0.00024 0.00077
Cl3 -0.00100 -0.00138 0.00483
Cl4 0.00154 -0.00005 0.00148
Cl5 0.00136 0.00058 -0.00037
Cl6 -0.00055 0.00099 0.00246
Cl7 -0.00133 -0.00023 0.00060
Cl8 0.00202 0.00045 0.00089
Ti1 0.01480 0.04557 -0.00324
Ti2 0.00714 0.01368 -0.00028
Ti3 -0.00547 0.01789 0.00385
Ti4 0.00150 0.00414 0.00244
Ti5 0.00157 0.00269 0.00240
Ti6 -0.00330 0.00011 0.00095
Ti7 0.00028 -0.00065 0.00020
Ti8 0.00194 0.00029 0.00062
V1 0.00079 -0.00090 -0.00056
V2 -0.00123 -0.00208 -0.00085
Nb1 -0.00249 0.00071 -0.00088
Nb2 0.00117 -0.00251 0.00049
Ta1 0.00973 0.00533 0.02332
Ta2 0.00246 -0.00287 0.00564

S3 moved by -0.00499 -0.01414 0.00021
P1 -0.00327 -0.00095 0.00479
P2 0.00073 0.00080 -0.00044
S1 0.00021 -0.00076 -0.00429
S2 -0.00309 0.00002 0.00094
S3 0.04131 0.11543 0.02014
S4 0.01119 -0.00586 -0.00216
S5 -0.00288 -0.00443 -0.00443
S6 -0.00027 0.00102 -0.00375
S7 0.00290 0.00208 0.00053
S8 -0.00185 0.00170 -0.00022
S9 -0.00114 -0.00174 0.00250
S10 -0.00368 -0.00151 0.00167
S11 0.00028 -0.00358 0.00295
S12 -0.00202 0.00335 0.00249
S13 0.00251 -0.00091 0.00114
S14 -0.00942 -0.00396 -0.00033
S15 0.00116 -0.00789 -0.00044
S16 -0.00097 -0.00154 -0.00208
S17 0.00104 -0.00032 0.00149
S18 -0.00206 0.00066 0.00164
S19 0.00073 -0.00140 0.00006
S20 -0.00014 -0.00038 0.00024
S21 0.00066 0.00118 0.00084
S22 -0.00030 -0.00078 -0.00248
S23 0.00099 0.00089 -0.00154
S24 -0.00189 -0.00080 0.00060
S25 0.00052 -0.00016 -0.00124
S26 -0.00110 0.00021 0.00056
S27 0.00119 -0.00552 0.01198
S28 0.00017 0.00041 0.00044
S29 -0.00013 -0.00010 0.00028
S30 -0.00048 -0.00046 -0.00142
S31 -0.00064 -0.00085 -0.00119
S32 -0.00113 0.00055 -0.00001
Cl1 -0.00672 -0.00074 0.00340
Cl2 0.00132 0.00027 0.00076
Cl3 0.00041 -0.00091 -0.00174
Cl4 0.00243 -0.00042 0.00154
Cl5 0.00178 -0.00021 0.00036
Cl6 0.00341 0.00219 0.00053
Cl7 -0.00099 -0.00173 0.00035
Cl8 0.00158 0.00095 0.00134
Ti1 -0.01836 -0.04856 0.00573
Ti2 -0.00563 -0.01524 -0.00070
Ti3 0.00559 -0.01311 -0.00786
Ti4 0.00084 0.00177 0.00082
Ti5 -0.00137 -0.00184 -0.00129
Ti6 -0.00319 0.00098 0.00053
Ti7 0.00282 -0.00027 -0.00293
Ti8 -0.00053 0.00210 0.00035
V1 0.00120 -0.00163 -0.00080
V2 -0.00210 -0.00062 -0.00019
Nb1 -0.00225 -0.00381 -0.00202
Nb2 0.00052 -0.00040 -0.00057
Ta1 -0.01016 -0.00451 -0.02316
Ta2 0.00028 0.00128 -0.00373

S3 moved by 0.00503 0.00203 0.01399
P1 -0.00195 0.00012 0.00244
P2 0.00111 -0.00040 -0.00210
S1 0.00333 0.00992 0.00371
S2 0.00032 -0.00114 0.00068
S3 -0.05821 -0.03505 -0.16796
S4 0.00357 -0.00061 -0.00054
S5 0.00506 0.01029 0.00620
S6 0.01045 -0.00226 0.00615
S7 0.00921 -0.00294 -0.00093
S8 -0.00014 -0.00217 -0.00197
S9 0.00035 0.00014 -0.00119
S10 -0.00154 -0.00060 -0.00071
S11 -0.00110 -0.00660 0.00314
S12 -0.01220 0.00190 0.01322
S13 0.00123 0.00139 0.00030
S14 0.00259 -0.00049 -0.00294
S15 -0.00411 -0.00101 -0.00132
S16 -0.00130 -0.00117 -0.00214
S17 0.00058 -0.00045 0.00117
S18 -0.00191 0.00063 0.00100
S19 0.00014 -0.00186 -0.00034
S20 -0.00073 0.00021 0.00060
S21 0.00072 0.00094 0.00080
S22 -0.00090 -0.00025 -0.00220
S23 0.00097 0.00065 -0.00152
S24 -0.00186 -0.00062 0.00088
S25 0.00521 -0.00062 0.01058
S26 -0.00080 0.00021 0.00071
S27 -0.00105 -0.00681 0.00677
S28 -0.00017 0.00017 0.00087
S29 0.00236 -0.00069 0.00798
S30 -0.00076 -0.00081 -0.00093
S31 0.00000 -0.00107 -0.00049
S32 -0.00130 0.00016 0.00042
Cl1 0.00093 -0.00077 -0.00146
Cl2 0.00094 0.00025 0.00071
Cl3 -0.00339 0.00147 0.01202
Cl4 0.00221 -0.00041 0.00111
Cl5 0.00180 -0.00015 -0.00046
Cl6 0.00026 0.00146 0.00173
Cl7 -0.00103 -0.00091 0.00011
Cl8 0.00150 0.00091 0.00150
Ti1 0.00546 0.01009 0.01155
Ti2 0.00530 0.00665 0.01090
Ti3 0.00178 0.00770 0.00317
Ti4 0.00176 0.00373 0.00049
Ti5 0.00042 0.00194 -0.00087
Ti6 -0.00325 0.00079 0.00055
Ti7 0.00351 0.00023 0.00084
Ti8 0.00102 0.00154 0.00273
V1 0.00155 -0.00235 -0.00058
V2 -0.00114 -0.00127 -0.00076
Nb1 -0.00309 0.00067 -0.00287
Nb2 0.00083 -0.00120 -0.00066
Ta1 0.02277 0.00778 0.07991
Ta2 0.00272 0.00270 -0.00004

S3 moved by -0.00503 -0.00203 -0.01399
P1 -0.00192 0.00071 0.00173
P2 0.00020 0.00141 0.00068
S1 0.00035 -0.00734 -0.00406
S2 -0.00536 -0.00065 0.00182
S3 0.05874 0.03533 0.17280
S4 -0.00025 0.00118 0.00127
S5 -0.00688 -0.00952 -0.00420
S6 -0.00697 0.00149 -0.00710
S7 -0.00775 0.00476 0.00101
S8 -0.00088 0.00063 0.00014
S9 0.00107 0.00010 0.00093
S10 -0.00184 -0.00018 0.00193
S11 0.00136 0.00444 -0.00384
S12 0.01205 -0.00136 -0.01193
S13 0.00140 0.00096 0.00173
S14 -0.00341 -0.00130 0.00010
S15 0.00186 -0.00613 0.00217
S16 -0.00135 -0.00134 -0.00252
S17 0.00059 0.00096 -0.00045
S18 -0.00151 0.00101 0.00152
S19 0.00064 0.00048 -0.00216
S20 0.00065 -0.00046 -0.00032
S21 0.00094 0.00174 -0.00071
S22 -0.00040 -0.00091 -0.00266
S23 0.00097 0.00087 -0.00206
S24 -0.00179 -0.00035 0.00031
S25 -0.00290 0.00234 -0.01078
S26 -0.00158 -0.00019 0.00012
S27 0.00082 0.00843 -0.00751
S28 0.00009 0.00083 -0.00012
S29 -0.00175 0.00125 -0.00529
S30 -0.00041 0.00026 -0.00204
S31 -0.00046 -0.00102 -0.00168
S32 -0.00098 0.00084 -0.00053
Cl1 0.00071 0.00074 -0.00070
Cl2 0.00125 0.00021 0.00078
Cl3 0.00280 -0.00377 -0.00849
Cl4 0.00199 -0.00009 0.00160
Cl5 0.00132 0.00065 0.00039
Cl6 0.00252 0.00163 0.00111
Cl7 -0.00134 -0.00085 0.00098
Cl8 0.00214 0.00045 0.00068
Ti1 -0.00788 -0.00944 -0.00964
Ti2 -0.00371 -0.00807 -0.01191
Ti3 -0.00086 -0.00290 -0.00791
Ti4 0.00043 0.00226 0.00285
Ti5 -0.00031 -0.00114 0.00205
Ti6 -0.00341 0.00035 0.00090
Ti7 -0.00042 -0.00116 -0.00344
Ti8 -0.00004 0.00063 -0.00198
V1 0.00049 -0.00019 -0.00082
V2 -0.00207 -0.00148 -0.00029
Nb1 -0.00165 -0.00373 0.00008
Nb2 0.00088 -0.00176 0.00063
Ta1 -0.02618 -0.00730 -0.08729
Ta2 0.00005 -0.00434 0.00207

S4 moved by 0.01500 -0.00026 -0.00020
P1 0.07669 -0.02937 -0.01667
P2 0.00071 0.00058 -0.00063
S1 0.00249 0.00134 -0.00005
S2 0.00211 0.00679 0.00704
S3 0.00780 -0.01301 -0.00073
S4 -0.17881 0.02011 0.00185
S5 0.00329 -0.00116 0.00494
S6 0.00346 -0.00218 -0.00265
S7 0.00131 0.00042 0.00027
S8 0.01347 0.01347 -0.01447
S9 0.00159 0.00036 -0.00021
S10 -0.00258 -0.00065 0.00089
S11 0.00835 -0.00225 -0.01535
S12 -0.00103 0.00069 -0.00050
S13 0.00568 0.00475 -0.00129
S14 -0.00044 0.00095 -0.00195
S15 -0.00107 -0.00374 0.00058
S16 0.01555 -0.01283 0.01182
S17 0.00052 0.00060 0.00009
S18 -0.00139 0.00101 0.00080
S19 0.00030 -0.00024 -0.00200
S20 -0.00013 0.00012 -0.00015
S21 0.00071 0.00149 -0.00042
S22 -0.00134 -0.00044 -0.00218
S23 0.00171 0.00107 -0.00213
S24 -0.00194 -0.00054 0.00060
S25 0.00107 0.00069 0.00029
S26 -0.00305 0.00176 -0.00076
S27 -0.00046 0.00012 0.00000
S28 -0.00076 -0.00037 0.00026
S29 0.00014 -0.00012 0.00174
S30 -0.00044 -0.00083 0.00354
S31 -0.00041 -0.00078 -0.00200
S32 -0.00119 0.00041 -0.00014
Cl1 0.00073 -0.00051 -0.00150
Cl2 0.00009 0.00045 0.00092
Cl3 -0.00050 -0.00102 0.00148
Cl4 0.00096 -0.00006 0.00171
Cl5 0.00154 0.00007 -0.00016
Cl6 0.00178 0.00159 0.00122
Cl7 0.00154 -0.00482 -0.00301
Cl8 0.00212 0.00047 0.00126
Ti1 -0.00020 0.00336 0.00334
Ti2 0.01546 0.01292 -0.00314
Ti3 -0.00048 0.00273 -0.00124
Ti4 0.00046 0.00407 0.00229
Ti5 0.00030 0.00056 0.00096
Ti6 -0.00242 0.00006 0.00243
Ti7 0.00136 -0.00064 -0.00078
Ti8 0.00151 0.00253 -0.00005
V1 0.00167 -0.00081 -0.00022
V2 -0.00093 -0.00102 -0.00024
Nb1 0.02161 -0.00635 0.02128
Nb2 0.00072 -0.00193 0.00153
Ta1 -0.00029 0.00330 -0.00293
Ta2 0.00111 -0.00320 0.00440

S4 moved by -0.01500 0.00026 0.00020
P1 -0.07447 0.02756 0.01858
P2 0.00054 0.00049 -0.00079
S1 0.00127 0.00150 -0.00027
S2 -0.00718 -0.00830 -0.00446
S3 -0.00932 0.01325 -0.00259
S4 0.17809 -0.01667 0.00148
S5 -0.00502 0.00222 -0.00294
S6 -0.00013 0.00137 0.00137
S7 0.00059 0.00094 -0.00020
S8 -0.01422 -0.01519 0.01228
S9 -0.00022 -0.00018 0.00002
S10 -0.00083 -0.00023 0.00031
S11 -0.00818 0.00018 0.01485
S12 0.00083 -0.00007 0.00194
S13 -0.00306 -0.00252 0.00334
S14 -0.00038 -0.00278 -0.00091
S15 -0.00120 -0.00297 0.00004
S16 -0.01774 0.00985 -0.01653
S17 0.00068 -0.00005 0.00062
S18 -0.00204 0.00061 0.00173
S19 0.00045 -0.00112 -0.00041
S20 0.00011 -0.00044 0.00049
S21 0.00092 0.00113 0.00054
S22 0.00004 -0.00077 -0.00267
S23 0.00022 0.00049 -0.00143
S24 -0.00168 -0.00044 0.00059
S25 0.00136 0.00099 -0.00025
S26 0.00063 -0.00168 0.00151
S27 0.00015 0.00117 -0.00075
S28 0.00073 0.00127 0.00071
S29 0.00045 0.00070 0.00113
S30 -0.00064 0.00025 -0.00646
S31 -0.00022 -0.00132 -0.00024
S32 -0.00109 0.00061 0.00006
Cl1 0.00058 0.00050 -0.00062
Cl2 0.00217 0.00003 0.00058
Cl3 -0.00008 -0.00128 0.00162
Cl4 0.00309 -0.00042 0.00126
Cl5 0.00159 0.00033 0.00017
Cl6 0.00107 0.00163 0.00177
Cl7 -0.00397 0.00301 0.00409
Cl8 0.00151 0.00092 0.00096
Ti1 -0.00331 -0.00264 -0.00117
Ti2 -0.01470 -0.01423 0.00221
Ti3 0.00070 0.00217 -0.00287
Ti4 0.00185 0.00184 0.00094
Ti5 -0.00011 0.00027 0.00014
Ti6 -0.00415 0.00103 -0.00103
Ti7 0.00177 -0.00034 -0.00179
Ti8 -0.00020 -0.00023 0.00104
V1 0.00031 -0.00171 -0.00123
V2 -0.00241 -0.00174 -0.00078
Nb1 -0.02723 0.00316 -0.02450
Nb2 0.00090 -0.00096 -0.00171
Ta1 -0.00046 -0.00285 0.00259
Ta2 0.00165 0.00165 -0.00241

S4 moved by 0.00499 0.01414 -0.00021
P1 -0.01657 0.02115 0.01548
P2 0.00088 -0.00021 -0.00045
S1 0.00160 0.00184 0.00003
S2 0.00030 0.00581 0.00850
S3 -0.00550 0.00441 -0.00079
S4 -0.04279 -0.10315 -0.02811
S5 0.00207 -0.00068 0.00289
S6 0.00562 0.00363 0.00338
S7 0.00144 0.00108 -0.00004
S8 0.01593 0.00122 -0.01021
S9 0.00232 0.00053 -0.00072
S10 -0.00054 0.00127 -0.00196
S11 0.00040 -0.00235 0.00000
S12 -0.00032 0.00382 -0.00355
S13 0.00772 0.00505 -0.00011
S14 -0.00202 0.00039 -0.00309
S15 -0.00160 -0.00280 0.00017
S16 -0.00259 -0.00578 -0.00427
S17 0.00093 0.00050 0.00017
S18 -0.00185 0.00197 -0.00030
S19 0.00101 -0.00083 -0.00101
S20 -0.00036 0.00137 -0.00202
S21 0.00055 0.00144 -0.00001
S22 -0.00047 -0.00014 -0.00376
S23 0.00093 0.00045 -0.00167
S24 -0.00188 -0.00022 0.00107
S25 0.00119 0.00079 -0.00003
S26 -0.00100 0.00244 0.00013
S27 -0.00028 0.00090 -0.00035
S28 -0.00194 0.00714 -0.01164
S29 0.00018 0.00029 0.00166
S30 -0.00053 -0.00039 -0.00097
S31 -0.00024 -0.00159 -0.00077
S32 -0.00145 0.00080 -0.00045
Cl1 0.00076 -0.00036 -0.00109
Cl2 0.00162 0.00011 0.00064
Cl3 -0.00056 -0.00111 0.00163
Cl4 0.00177 0.00037 0.00190
Cl5 0.00163 0.00048 -0.00001
Cl6 0.00162 0.00190 0.00152
Cl7 -0.00427 0.00349 0.00407
Cl8 0.00215 0.00058 0.00115
Ti1 0.00418 0.00183 0.00443
Ti2 0.02073 0.04346 -0.00509
Ti3 -0.00012 0.00253 -0.00213
Ti4 0.00113 0.00335 0.00139
Ti5 0.00010 -0.00016 0.00099
Ti6 -0.00408 0.00113 -0.00096
Ti7 0.00258 -0.00299 0.00471
Ti8 0.00009 -0.00074 0.00116
V1 0.00087 -0.00088 -0.00077
V2 -0.00140 -0.00272 -0.00049
Nb1 0.00731 0.00284 0.02196
Nb2 0.00254 -0.00384 0.00698
Ta1 -0.00021 0.00101 -0.00094
Ta2 0.00046 -0.00045 0.00171

S4 moved by -0.00499 -0.01414 0.00021
P1 0.01207 -0.01966 -0.01107
P2 0.00039 0.00126 -0.00096
S1 0.00214 0.00096 -0.00029
S2 -0.00520 -0.00751 -0.00583
S3 0.00390 -0.00430 -0.00247
S4 0.04569 0.09875 0.02945
S5 -0.00374 0.00173 -0.00079
S6 -0.00246 -0.00443 -0.00446
S7 0.00050 0.00029 0.00007
S8 -0.01661 -0.00250 0.00826
S9 -0.00097 -0.00035 0.00053
S10 -0.00287 -0.00194 0.00307
S11 -0.00011 0.00025 -0.00072
S12 0.00004 -0.00321 0.00487
S13 -0.00525 -0.00283 0.00214
S14 0.00118 -0.00198 0.00016
S15 -0.00073 -0.00386 0.00040
S16 -0.00021 0.00328 -0.00042
S17 0.00025 0.00004 0.00055
S18 -0.00158 -0.00036 0.00281
S19 -0.00024 -0.00053 -0.00142
S20 0.00031 -0.00166 0.00230
S21 0.00110 0.00121 0.00011
S22 -0.00084 -0.00103 -0.00110
S23 0.00100 0.00109 -0.00192
S24 -0.00174 -0.00075 0.00012
S25 0.00121 0.00089 0.00004
S26 -0.00141 -0.00249 0.00056
S27 -0.00003 0.00039 -0.00044
S28 0.00189 -0.00620 0.01259
S29 0.00043 0.00028 0.00123
S30 -0.00066 -0.00006 -0.00208
S31 -0.00045 -0.00053 -0.00151
S32 -0.00084 0.00024 0.00035
Cl1 0.00056 0.00032 -0.00103
Cl2 0.00058 0.00037 0.00087
Cl3 -0.00004 -0.00119 0.00148
Cl4 0.00225 -0.00089 0.00109
Cl5 0.00152 -0.00010 -0.00001
Cl6 0.00123 0.00131 0.00150
Cl7 0.00191 -0.00536 -0.00307
Cl8 0.00146 0.00081 0.00107
Ti1 -0.00643 -0.00098 -0.00238
Ti2 -0.01815 -0.04116 0.00338
Ti3 0.00032 0.00237 -0.00198
Ti4 0.00121 0.00257 0.00186
Ti5 0.00010 0.00098 0.00014
Ti6 -0.00244 -0.00004 0.00243
Ti7 0.00059 0.00197 -0.00712
Ti8 0.00133 0.00305 -0.00012
V1 0.00110 -0.00163 -0.00059
V2 -0.00192 -0.00004 -0.00054
Nb1 -0.01234 -0.00610 -0.02505
Nb2 -0.00084 0.00089 -0.00704
Ta1 -0.00045 -0.00052 0.00058
Ta2 0.00232 -0.00116 0.00033

S4 moved by 0.00503 0.00203 0.01399
P1 -0.01490 0.01580 0.01968
P2 0.00039 0.00093 -0.00125
S1 0.00401 0.00108 0.00036
S2 -0.00001 0.01049 0.00713
S3 0.00094 -0.00059 -0.00248
S4 -0.05892 -0.03987 -0.15288
S5 0.00565 -0.00070 0.00515
S6 0.00870 0.00763 0.00219
S7 0.00087 0.00069 -0.00010
S8 -0.00128 -0.00400 -0.00341
S9 0.00089 0.00043 -0.00006
S10 -0.00233 -0.00073 0.00163
S11 -0.00700 0.00064 0.00333
S12 -0.00094 -0.00512 0.00440
S13 0.00435 0.00275 -0.00090
S14 0.00000 -0.00106 -0.00093
S15 -0.00104 -0.00337 -0.00038
S16 0.01645 -0.01033 0.00152
S17 0.00042 0.00027 0.00032
S18 -0.00262 0.00024 0.00268
S19 -0.00042 -0.00041 -0.00116
S20 0.00026 -0.00119 0.00165
S21 0.00075 0.00175 -0.00012
S22 0.00073 -0.00193 -0.00181
S23 0.00142 0.00076 -0.00137
S24 -0.00175 -0.00076 0.00060
S25 0.00137 0.00075 0.00025
S26 -0.00021 -0.00148 0.01002
S27 -0.00020 0.00068 -0.00013
S28 0.00000 -0.00721 0.00815
S29 0.00017 0.00029 0.00213
S30 0.00164 -0.00293 0.00723
S31 -0.00038 -0.00116 -0.00057
S32 -0.00103 0.00056 0.00040
Cl1 0.00080 -0.00009 -0.00158
Cl2 0.00043 0.00046 0.00021
Cl3 -0.00056 -0.00116 0.00136
Cl4 0.00197 -0.00033 0.00135
Cl5 0.00160 0.00032 0.00038
Cl6 0.00184 0.00159 0.00125
Cl7 -0.00446 0.00368 0.00487
Cl8 0.00218 0.00067 0.00131
Ti1 0.00375 0.00393 0.00411
Ti2 0.00613 0.01409 0.00736
Ti3 0.00001 0.00250 -0.00105
Ti4 0.00060 0.00295 0.00167
Ti5 0.00031 0.00057 0.00010
Ti6 -0.00398 0.00083 -0.00166
Ti7 0.00191 0.00146 -0.00367
Ti8 0.00030 -0.00047 0.00096
V1 0.00100 -0.00135 -0.00205
V2 -0.00193 -0.00129 0.00029
Nb1 0.03044 0.00573 0.07633
Nb2 0.00038 0.00259 -0.00433
Ta1 -0.00084 0.00194 -0.00151
Ta2 0.00216 -0.00153 0.00299

S4 moved by -0.00503 -0.00203 -0.01399
P1 0.01040 -0.01451 -0.01494
P2 0.00086 0.00015 -0.00017
S1 -0.00026 0.00178 -0.00067
S2 -0.00499 -0.01196 -0.00454
S3 -0.00236 0.00060 -0.00081
S4 0.06093 0.03975 0.14565
S5 -0.00757 0.00172 -0.00318
S6 -0.00539 -0.00818 -0.00340
S7 0.00103 0.00068 0.00015
S8 0.00019 0.00228 0.00165
S9 0.00050 -0.00020 -0.00015
S10 -0.00111 -0.00014 -0.00043
S11 0.00710 -0.00272 -0.00394
S12 0.00071 0.00584 -0.00304
S13 -0.00169 -0.00043 0.00292
S14 -0.00082 -0.00078 -0.00189
S15 -0.00120 -0.00334 0.00100
S16 -0.01876 0.00764 -0.00588
S17 0.00078 0.00032 0.00037
S18 -0.00080 0.00138 -0.00017
S19 0.00118 -0.00095 -0.00127
S20 -0.00028 0.00088 -0.00135
S21 0.00086 0.00085 0.00023
S22 -0.00203 0.00074 -0.00303
S23 0.00052 0.00081 -0.00218
S24 -0.00188 -0.00022 0.00060
S25 0.00106 0.00092 -0.00017
S26 -0.00218 0.00152 -0.00902
S27 -0.00010 0.00059 -0.00062
S28 -0.00011 0.00806 -0.00722
S29 0.00041 0.00027 0.00073
S30 -0.00278 0.00235 -0.00992
S31 -0.00023 -0.00094 -0.00167
S32 -0.00127 0.00045 -0.00047
Cl1 0.00053 0.00007 -0.00055
Cl2 0.00187 -0.00002 0.00125
Cl3 -0.00003 -0.00115 0.00175
Cl4 0.00206 -0.00016 0.00160
Cl5 0.00153 0.00007 -0.00037
Cl6 0.00102 0.00162 0.00174
Cl7 0.00204 -0.00546 -0.00378
Cl8 0.00147 0.00071 0.00090
Ti1 -0.00620 -0.00330 -0.00185
Ti2 -0.00509 -0.01552 -0.00845
Ti3 0.00021 0.00240 -0.00307
Ti4 0.00169 0.00297 0.00158
Ti5 -0.00010 0.00026 0.00101
Ti6 -0.00259 0.00026 0.00305
Ti7 0.00120 -0.00246 0.00107
Ti8 0.00101 0.00276 0.00004
V1 0.00100 -0.00116 0.00064
V2 -0.00138 -0.00142 -0.00131
Nb1 -0.03294 -0.00882 -0.07290
Nb2 0.00130 -0.00548 0.00423
Ta1 0.00011 -0.00141 0.00114
Ta2 0.00062 -0.00002 -0.00096

S5 moved by 0.01500 -0.00026 -0.00020
P1 -0.00140 -0.00146 0.00309
P2 0.00067 0.00053 -0.00067
S1 0.18666 -0.06172 -0.05761
S2 -0.00275 -0.00086 0.00149
S3 0.00038 0.00168 0.00378
S4 0.00604 0.00192 0.00570
S5 -0.22145 0.07456 0.05799
S6 0.00193 -0.00024 -0.00099
S7 0.00024 -0.00089 -0.00029
S8 0.00316 -0.00150 -0.00277
S9 0.00282 0.00142 -0.00101
S10 -0.00168 -0.00013 0.00062
S11 -0.00046 -0.00097 -0.00118
S12 0.00489 0.00990 0.00022
S13 -0.00017 0.00281 0.00137
S14 0.00004 -0.00132 -0.00130
S15 -0.00135 -0.00329 0.00044
S16 -0.00112 -0.00137 -0.00275
S17 0.00061 0.00049 0.00005
S18 -0.00210 0.00079 0.00119
S19 0.00027 -0.00048 -0.00129
S20 -0.00018 -0.00022 0.00005
S21 0.00080 0.00149 -0.00005
S22 -0.00013 0.00026 -0.00271
S23 0.00082 0.00068 -0.00185
S24 -0.00178 -0.00055 0.00056
S25 0.00293 0.00299 -0.00148
S26 -0.00190 0.00006 0.00023
S27 -0.00061 0.00290 -0.00003
S28 -0.00014 0.00055 0.00009
S29 -0.00193 0.00174 0.00216
S30 -0.00001 0.00041 0.00002
S31 -0.00153 -0.00129 -0.00180
S32 -0.00120 0.00029 -0.00010
Cl1 0.00089 -0.00101 -0.00240
Cl2 0.00424 -0.00059 -0.00004
Cl3 -0.00038 -0.00121 0.00153
Cl4 0.00186 -0.00012 0.00141
Cl5 0.00145 0.00037 0.00004
Cl6 0.00135 0.00152 0.00142
Cl7 -0.00209 -0.00157 0.00047
Cl8 0.00173 0.00057 0.00122
Ti1 0.00604 -0.00177 -0.00298
Ti2 -0.00156 0.00118 0.00046
Ti3 0.00156 0.00287 -0.00180
Ti4 0.00152 0.00325 0.00282
Ti5 -0.00027 -0.00006 0.00053
Ti6 -0.00105 0.00011 0.00056
Ti7 0.00254 -0.00022 -0.00096
Ti8 0.00150 0.00204 0.00001
V1 0.00157 -0.00075 -0.00155
V2 -0.00157 -0.00145 -0.00045
Nb1 -0.00136 -0.00171 -0.00125
Nb2 0.00119 -0.00119 0.00128
Ta1 0.00898 -0.02784 -0.00357
Ta2 0.00153 -0.00167 0.00203

S5 moved by -0.01500 0.00026 0.00020
P1 -0.00254 0.00227 0.00119
P2 0.00060 0.00054 -0.00075
S1 -0.19545 0.06984 0.06170
S2 -0.00237 -0.00092 0.00096
S3 -0.00189 -0.00167 -0.00719
S4 -0.00242 -0.00142 -0.00487
S5 0.23163 -0.07848 -0.06018
S6 0.00126 -0.00053 -0.00023
S7 0.00165 0.00222 0.00036
S8 -0.00417 0.00003 0.00093
S9 -0.00147 -0.00126 0.00083
S10 -0.00176 -0.00074 0.00056
S11 0.00074 -0.00109 0.00047
S12 -0.00506 -0.00924 0.00124
S13 0.00283 -0.00059 0.00064
S14 -0.00090 -0.00051 -0.00158
S15 -0.00090 -0.00346 0.00019
S16 -0.00151 -0.00115 -0.00190
S17 0.00059 0.00007 0.00066
S18 -0.00132 0.00082 0.00132
S19 0.00048 -0.00089 -0.00114
S20 0.00015 -0.00009 0.00024
S21 0.00081 0.00112 0.00017
S22 -0.00120 -0.00146 -0.00215
S23 0.00112 0.00090 -0.00169
S24 -0.00185 -0.00043 0.00064
S25 -0.00053 -0.00140 0.00160
S26 -0.00049 -0.00006 0.00060
S27 0.00028 -0.00174 -0.00072
S28 0.00005 0.00044 0.00071
S29 0.00254 -0.00121 0.00073
S30 -0.00113 -0.00098 -0.00299
S31 0.00095 -0.00081 -0.00041
S32 -0.00110 0.00073 0.00002
Cl1 0.00044 0.00101 0.00030
Cl2 -0.00192 0.00103 0.00151
Cl3 -0.00020 -0.00110 0.00158
Cl4 0.00216 -0.00037 0.00154
Cl5 0.00168 0.00003 -0.00003
Cl6 0.00150 0.00169 0.00157
Cl7 -0.00023 -0.00032 0.00051
Cl8 0.00191 0.00080 0.00099
Ti1 -0.00830 0.00239 0.00478
Ti2 0.00290 -0.00252 -0.00150
Ti3 -0.00133 0.00203 -0.00233
Ti4 0.00076 0.00266 0.00037
Ti5 0.00049 0.00092 0.00057
Ti6 -0.00546 0.00093 0.00087
Ti7 0.00065 -0.00073 -0.00153
Ti8 -0.00019 0.00031 0.00099
V1 0.00046 -0.00173 0.00017
V2 -0.00173 -0.00127 -0.00060
Nb1 -0.00336 -0.00135 -0.00161
Nb2 0.00051 -0.00171 -0.00132
Ta1 -0.00949 0.02832 0.00327
Ta2 0.00122 0.00011 -0.00009

S5 moved by 0.00499 0.01414 -0.00021
P1 -0.00137 -0.00073 0.00153
P2 0.00053 0.00059 -0.00078
S1 0.00546 -0.00921 -0.00158
S2 -0.00269 -0.00118 0.00137
S3 -0.00093 0.00589 0.00989
S4 0.00148 0.00010 0.00152
S5 -0.00691 -0.09564 -0.00500
S6 0.00169 -0.00037 -0.00073
S7 -0.00089 0.00391 0.00246
S8 0.00168 -0.00202 -0.00161
S9 0.00081 0.00207 -0.00128
S10 -0.00135 -0.00026 0.00057
S11 -0.00012 -0.00161 -0.00024
S12 0.00728 0.00462 -0.00015
S13 0.00134 0.00070 -0.00404
S14 -0.00026 -0.00133 -0.00152
S15 -0.00100 -0.00251 0.00103
S16 -0.00154 -0.00100 -0.00244
S17 0.00041 0.00073 -0.00018
S18 -0.00146 -0.00039 0.00095
S19 0.00050 -0.00065 -0.00163
S20 0.00010 0.00048 0.00012
S21 0.00101 0.00154 -0.00029
S22 0.00033 0.00480 -0.00125
S23 0.00101 0.00054 -0.00199
S24 -0.00181 -0.00042 0.00062
S25 0.00101 -0.00098 -0.00010
S26 -0.00102 -0.00009 -0.00018
S27 0.00735 0.00503 -0.00223
S28 -0.00012 0.00094 0.00043
S29 0.00040 0.00740 -0.00769
S30 -0.00039 0.00107 0.00049
S31 -0.00077 -0.00117 -0.00160
S32 -0.00125 0.00039 0.00005
Cl1 0.00073 -0.00060 -0.00048
Cl2 0.00197 -0.00035 0.00039
Cl3 -0.00021 -0.00127 0.00218
Cl4 0.00176 0.00007 0.00169
Cl5 0.00148 0.00052 -0.00031
Cl6 0.00087 0.00193 0.00190
Cl7 -0.00140 -0.00069 0.00051
Cl8 0.00167 0.00078 0.00129
Ti1 -0.00066 0.01150 0.00645
Ti2 -0.00131 0.00081 0.00021
Ti3 0.00121 0.00276 -0.00419
Ti4 0.00128 0.00363 0.00151
Ti5 0.00040 -0.00041 0.00112
Ti6 -0.00319 0.00052 0.00113
Ti7 0.00204 0.00029 -0.00123
Ti8 0.00059 -0.00061 0.00051
V1 0.00124 -0.00132 -0.00095
V2 -0.00142 -0.00187 -0.00076
Nb1 -0.00217 -0.00125 -0.00088
Nb2 0.00147 -0.00275 -0.00016
Ta1 -0.01720 0.06801 0.00261
Ta2 0.00237 -0.00098 0.00287

S5 moved by -0.00499 -0.01414 0.00021
P1 -0.00257 0.00152 0.00266
P2 0.00074 0.00046 -0.00065
S1 -0.00028 0.01149 0.00088
S2 -0.00246 -0.00061 0.00109
S3 -0.00049 -0.00570 -0.01273
S4 0.00197 0.00034 -0.00085
S5 0.00470 0.09257 0.00767
S6 0.00152 -0.00040 -0.00047
S7 0.00275 -0.00256 -0.00237
S8 -0.00271 0.00052 -0.00021
S9 0.00060 -0.00182 0.00095
S10 -0.00205 -0.00058 0.00061
S11 0.00039 -0.00044 -0.00057
S12 -0.00749 -0.00420 0.00156
S13 0.00129 0.00162 0.00626
S14 -0.00060 -0.00048 -0.00135
S15 -0.00133 -0.00418 -0.00042
S16 -0.00110 -0.00149 -0.00220
S17 0.00077 -0.00020 0.00088
S18 -0.00198 0.00201 0.00159
S19 0.00028 -0.00073 -0.00080
S20 -0.00014 -0.00078 0.00017
S21 0.00064 0.00113 0.00040
S22 -0.00168 -0.00622 -0.00367
S23 0.00094 0.00101 -0.00161
S24 -0.00182 -0.00055 0.00058
S25 0.00142 0.00266 0.00005
S26 -0.00137 0.00010 0.00101
S27 -0.00753 -0.00353 0.00141
S28 0.00004 0.00007 0.00038
S29 0.00019 -0.00668 0.01042
S30 -0.00077 -0.00162 -0.00346
S31 0.00008 -0.00093 -0.00069
S32 -0.00105 0.00064 -0.00014
Cl1 0.00060 0.00056 -0.00164
Cl2 0.00029 0.00080 0.00110
Cl3 -0.00038 -0.00104 0.00093
Cl4 0.00222 -0.00053 0.00130
Cl5 0.00166 -0.00013 0.00028
Cl6 0.00196 0.00129 0.00111
Cl7 -0.00091 -0.00121 0.00046
Cl8 0.00193 0.00062 0.00094
Ti1 -0.00163 -0.01097 -0.00450
Ti2 0.00262 -0.00216 -0.00121
Ti3 -0.00094 0.00214 0.00005
Ti4 0.00105 0.00229 0.00177
Ti5 -0.00023 0.00125 0.00001
Ti6 -0.00336 0.00059 0.00037
Ti7 0.00109 -0.00109 -0.00131
Ti8 0.00081 0.00293 0.00050
V1 0.00075 -0.00124 -0.00044
V2 -0.00189 -0.00086 -0.00029
Nb1 -0.00256 -0.00182 -0.00198
Nb2 0.00020 -0.00021 0.00011
Ta1 0.01542 -0.06303 -0.00316
Ta2 0.00045 -0.00066 -0.00084

S5 moved by 0.00503 0.00203 0.01399
P1 -0.00143 -0.00034 0.00261
P2 0.00085 0.00025 -0.00105
S1 0.01454 -0.00447 -0.00540
S2 -0.00243 -0.00101 0.00140
S3 -0.00223 0.00756 0.00672
S4 0.00670 0.00125 0.00479
S5 -0.01325 -0.01804 -0.07906
S6 0.00151 -0.00033 -0.00085
S7 0.00112 0.00124 -0.00121
S8 0.00068 -0.00104 -0.00185
S9 0.00055 0.00080 0.00248
S10 -0.00188 -0.00002 0.00066
S11 0.00138 -0.00153 0.00074
S12 0.00142 0.00280 -0.00043
S13 0.00237 -0.00286 0.00091
S14 0.00026 -0.00108 -0.00122
S15 -0.00139 -0.00326 0.00013
S16 -0.00142 -0.00122 -0.00245
S17 0.00109 -0.00046 0.00167
S18 -0.00206 0.00048 0.00119
S19 0.00045 -0.00139 -0.00063
S20 -0.00045 -0.00004 0.00019
S21 0.00072 0.00104 0.00086
S22 -0.00016 0.00104 -0.00223
S23 0.00094 0.00072 -0.00157
S24 -0.00189 -0.00058 0.00074
S25 -0.00123 0.00380 -0.00159
S26 -0.00076 -0.00029 -0.00048
S27 0.00031 0.00035 0.00004
S28 -0.00011 0.00114 0.00064
S29 0.00080 -0.01313 0.01026
S30 0.00061 0.00240 0.00383
S31 -0.00077 -0.00102 -0.00126
S32 -0.00118 0.00043 0.00007
Cl1 0.00084 0.00041 0.00002
Cl2 0.00178 -0.00011 0.00036
Cl3 -0.00025 -0.00099 0.00184
Cl4 0.00207 -0.00025 0.00141
Cl5 0.00169 0.00010 -0.00022
Cl6 0.00104 0.00178 0.00158
Cl7 -0.00137 -0.00113 0.00060
Cl8 0.00174 0.00085 0.00126
Ti1 -0.01073 0.01289 0.05057
Ti2 -0.00100 0.00007 0.00031
Ti3 0.00192 0.00178 -0.00189
Ti4 0.00114 0.00303 0.00097
Ti5 -0.00071 0.00206 0.00107
Ti6 -0.00327 0.00084 0.00100
Ti7 0.00214 -0.00011 -0.00090
Ti8 0.00053 0.00160 0.00071
V1 0.00078 -0.00157 -0.00116
V2 -0.00150 -0.00139 -0.00058
Nb1 -0.00219 -0.00214 -0.00187
Nb2 0.00148 -0.00221 0.00059
Ta1 -0.00019 0.01035 0.00822
Ta2 0.00044 0.00090 -0.00258

S5 moved by -0.00503 -0.00203 -0.01399
P1 -0.00247 0.00112 0.00159
P2 0.00041 0.00082 -0.00036
S1 -0.00915 0.00678 0.00463
S2 -0.00269 -0.00077 0.00106
S3 0.00078 -0.00731 -0.00978
S4 -0.00312 -0.00079 -0.00411
S5 0.01054 0.01959 0.07841
S6 0.00169 -0.00044 -0.00035
S7 0.00081 0.00012 0.00125
S8 -0.00171 -0.00046 0.00001
S9 0.00084 -0.00063 -0.00265
S10 -0.00154 -0.00081 0.00055
S11 -0.00108 -0.00053 -0.00144
S12 -0.00173 -0.00226 0.00188
S13 0.00025 0.00505 0.00105
S14 -0.00109 -0.00073 -0.00163
S15 -0.00087 -0.00347 0.00052
S16 -0.00123 -0.00129 -0.00218
S17 0.00011 0.00103 -0.00097
S18 -0.00136 0.00114 0.00132
S19 0.00033 0.00002 -0.00181
S20 0.00042 -0.00025 0.00009
S21 0.00090 0.00158 -0.00076
S22 -0.00116 -0.00223 -0.00262
S23 0.00100 0.00084 -0.00201
S24 -0.00175 -0.00040 0.00045
S25 0.00372 -0.00218 0.00164
S26 -0.00162 0.00029 0.00131
S27 -0.00068 0.00094 -0.00078
S28 0.00002 -0.00015 0.00014
S29 -0.00023 0.01391 -0.00749
S30 -0.00186 -0.00307 -0.00703
S31 0.00018 -0.00105 -0.00099
S32 -0.00111 0.00058 -0.00016
Cl1 0.00049 -0.00044 -0.00217
Cl2 0.00049 0.00056 0.00112
Cl3 -0.00033 -0.00132 0.00127
Cl4 0.00195 -0.00024 0.00155
Cl5 0.00144 0.00029 0.00022
Cl6 0.00180 0.00143 0.00141
Cl7 -0.00097 -0.00077 0.00039
Cl8 0.00188 0.00053 0.00095
Ti1 0.00762 -0.01193 -0.04503
Ti2 0.00229 -0.00141 -0.00136
Ti3 -0.00164 0.00312 -0.00224
Ti4 0.00117 0.00288 0.00229
Ti5 0.00091 -0.00119 0.00002
Ti6 -0.00332 0.00025 0.00050
Ti7 0.00101 -0.00083 -0.00164
Ti8 0.00079 0.00078 0.00026
V1 0.00122 -0.00097 -0.00022
V2 -0.00180 -0.00133 -0.00046
Nb1 -0.00254 -0.00094 -0.00090
Nb2 0.00019 -0.00070 -0.00068
Ta1 -0.00049 -0.01036 -0.00869
Ta2 0.00232 -0.00245 0.00458

S6 moved by 0.01500 -0.00026 -0.00020
P1 -0.00034 0.00209 0.00244
P2 0.00066 -0.00044 -0.00113
S1 0.00178 0.00141 -0.00004
S2 0.20630 -0.06079 -0.05670
S3 0.00335 0.00061 0.00602
S4 0.00375 0.00382 0.00655
S5 -0.00052 0.00048 0.00083
S6 -0.24468 0.08003 0.05795
S7 0.00053 0.00086 -0.00086
S8 -0.00048 -0.00390 -0.00419
S9 0.00093 0.00012 0.00001
S10 0.00097 0.00004 0.00149
S11 0.00368 0.00808 -0.00130
S12 -0.00050 0.00032 0.00023
S13 0.00177 0.00083 0.00085
S14 -0.00206 0.00038 -0.00055
S15 -0.00145 -0.00280 -0.00023
S16 -0.00118 -0.00413 -0.00345
S17 0.00022 0.00029 0.00040
S18 -0.00138 0.00120 0.00076
S19 0.00032 -0.00106 -0.00133
S20 -0.00056 0.00127 0.00013
S21 0.00133 0.00183 0.00008
S22 -0.00101 -0.00016 -0.00258
S23 0.00070 -0.00005 -0.00156
S24 -0.00170 -0.00009 0.00063
S25 0.00053 0.00099 -0.00027
S26 0.00117 0.00260 -0.00112
S27 -0.00048 0.00049 -0.00068
S28 -0.00024 0.00352 0.00051
S29 0.00087 0.00061 0.00223
S30 -0.00281 0.00084 -0.00101
S31 -0.00039 -0.00181 -0.00048
S32 -0.00073 0.00043 -0.00007
Cl1 0.00186 -0.00075 -0.00166
Cl2 0.00101 0.00021 0.00083
Cl3 0.00564 -0.00391 -0.00130
Cl4 0.00185 -0.00020 0.00159
Cl5 0.00161 0.00000 -0.00022
Cl6 0.00009 0.00149 0.00173
Cl7 -0.00158 -0.00049 0.00101
Cl8 0.00078 0.00089 0.00073
Ti1 -0.00251 0.00195 0.00171
Ti2 0.00724 -0.00052 -0.01149
Ti3 0.00298 0.00070 0.00164
Ti4 0.00303 0.00524 -0.00052
Ti5 0.00035 0.00098 0.00122
Ti6 -0.00313 0.00122 0.00048
Ti7 0.00111 -0.00111 -0.00170
Ti8 0.00080 0.00084 0.00092
V1 0.00126 -0.00108 0.00020
V2 -0.00111 -0.00060 -0.00073
Nb1 0.00662 -0.04075 -0.00179
Nb2 0.00030 -0.00287 0.00122
Ta1 0.00134 0.00005 0.00145
Ta2 0.00215 0.00083 0.00105

S6 moved by -0.01500 0.00026 0.00020
P1 -0.00358 -0.00111 0.00187
P2 0.00066 0.00155 -0.00021
S1 0.00199 0.00142 -0.00023
S2 -0.19791 0.05389 0.05457
S3 -0.00501 -0.00057 -0.00938
S4 -0.00023 -0.00329 -0.00571
S5 -0.00121 0.00054 0.00125
S6 0.23500 -0.07587 -0.05455
S7 0.00139 0.00051 0.00097
S8 -0.00048 0.00220 0.00240
S9 0.00049 0.00010 -0.00020
S10 -0.00433 -0.00081 -0.00031
S11 -0.00353 -0.01027 0.00056
S12 0.00022 0.00026 0.00111
S13 0.00086 0.00148 0.00116
S14 0.00119 -0.00210 -0.00237
S15 -0.00079 -0.00392 0.00092
S16 -0.00145 0.00161 -0.00129
S17 0.00099 0.00027 0.00029
S18 -0.00203 0.00041 0.00173
S19 0.00044 -0.00030 -0.00109
S20 0.00054 -0.00161 0.00012
S21 0.00028 0.00080 0.00004
S22 -0.00032 -0.00103 -0.00229
S23 0.00125 0.00164 -0.00201
S24 -0.00194 -0.00091 0.00056
S25 0.00189 0.00069 0.00031
S26 -0.00354 -0.00248 0.00192
S27 0.00019 0.00079 -0.00009
S28 0.00017 -0.00246 0.00031
S29 -0.00029 -0.00003 0.00063
S30 0.00166 -0.00141 -0.00196
S31 -0.00020 -0.00025 -0.00182
S32 -0.00158 0.00059 -0.00006
Cl1 -0.00046 0.00072 -0.00046
Cl2 0.00123 0.00026 0.00068
Cl3 -0.00630 0.00170 0.00456
Cl4 0.00218 -0.00028 0.00137
Cl5 0.00152 0.00039 0.00022
Cl6 0.00273 0.00171 0.00128
Cl7 -0.00078 -0.00138 0.00000
Cl8 0.00282 0.00049 0.00144
Ti1 0.00017 -0.00131 0.00031
Ti2 -0.00596 -0.00079 0.01049
Ti3 -0.00285 0.00420 -0.00601
Ti4 -0.00080 0.00052 0.00378
Ti5 -0.00017 -0.00015 -0.00009
Ti6 -0.00345 -0.00016 0.00099
Ti7 0.00203 0.00008 -0.00068
Ti8 0.00049 0.00149 0.00004
V1 0.00073 -0.00142 -0.00155
V2 -0.00220 -0.00212 -0.00032
Nb1 -0.01160 0.03767 -0.00110
Nb2 0.00139 0.00000 -0.00126
Ta1 -0.00204 0.00043 -0.00178
Ta2 0.00058 -0.00242 0.00094

S6 moved by 0.00499 0.01414 -0.00021
P1 -0.00178 0.00463 0.00206
P2 0.00049 0.00010 0.00002
S1 0.00177 0.00115 -0.00011
S2 0.00779 -0.01154 0.00025
S3 -0.00023 -0.00091 -0.00051
S4 0.00090 0.00599 0.01007
S5 -0.00061 0.00046 0.00099
S6 -0.00704 -0.09197 -0.00863
S7 0.00069 0.00110 -0.00010
S8 -0.00016 -0.00399 -0.00193
S9 0.00117 -0.00008 -0.00024
S10 -0.00199 -0.00011 0.00269
S11 0.00737 0.00271 -0.00120
S12 -0.00061 -0.00019 -0.00022
S13 0.00126 0.00076 0.00087
S14 0.00040 0.00209 -0.00911
S15 -0.00121 -0.00282 0.00046
S16 -0.00336 0.00155 -0.00059
S17 0.00091 -0.00041 0.00030
S18 -0.00128 0.00120 0.00099
S19 0.00043 -0.00077 -0.00087
S20 -0.00003 0.00075 -0.00118
S21 0.00202 0.00603 0.00032
S22 -0.00078 0.00048 -0.00345
S23 0.00056 0.00053 -0.00150
S24 -0.00168 0.00001 0.00043
S25 0.00152 0.00065 -0.00062
S26 -0.00198 -0.00060 -0.00013
S27 -0.00051 0.00092 -0.00028
S28 0.00484 0.00395 -0.00130
S29 0.00042 0.00091 0.00383
S30 -0.00062 0.00554 -0.00800
S31 -0.00049 -0.00143 -0.00080
S32 -0.00055 0.00014 -0.00065
Cl1 0.00230 -0.00058 -0.00109
Cl2 0.00117 0.00027 0.00121
Cl3 0.00195 -0.00150 0.00112
Cl4 0.00196 0.00016 0.00184
Cl5 0.00153 0.00031 0.00003
Cl6 0.00105 0.00199 0.00167
Cl7 -0.00190 -0.00006 0.00127
Cl8 0.00144 0.00068 0.00068
Ti1 -0.00230 0.00156 0.00160
Ti2 0.00075 0.01230 0.00623
Ti3 0.00023 0.00122 -0.00243
Ti4 0.00159 0.00289 0.00073
Ti5 0.00014 -0.00026 0.00092
Ti6 -0.00305 0.00069 0.00014
Ti7 0.00059 -0.00044 -0.00006
Ti8 0.00093 0.00016 0.00027
V1 0.00080 -0.00088 -0.00051
V2 -0.00167 -0.00261 -0.00017
Nb1 -0.01818 0.05898 0.00121
Nb2 0.00116 -0.00361 0.00228
Ta1 0.00029 0.00086 0.00084
Ta2 0.00167 0.00098 0.00032

S6 moved by -0.00499 -0.01414 0.00021
P1 -0.00221 -0.00389 0.00215
P2 0.00077 0.00097 -0.00144
S1 0.00201 0.00169 -0.00016
S2 -0.01443 0.01026 0.00258
S3 -0.00119 0.00100 -0.00266
S4 0.00252 -0.00569 -0.00975
S5 -0.00113 0.00056 0.00109
S6 0.01068 0.09473 0.00696
S7 0.00125 0.00023 0.00010
S8 -0.00087 0.00257 0.00013
S9 0.00021 0.00031 0.00005
S10 -0.00152 -0.00072 -0.00144
S11 -0.00713 -0.00465 0.00048
S12 0.00040 0.00077 0.00170
S13 0.00137 0.00155 0.00116
S14 -0.00117 -0.00386 0.00607
S15 -0.00106 -0.00383 0.00011
S16 0.00078 -0.00400 -0.00406
S17 0.00030 0.00101 0.00038
S18 -0.00214 0.00040 0.00153
S19 0.00033 -0.00057 -0.00157
S20 0.00000 -0.00105 0.00149
S21 -0.00035 -0.00321 -0.00019
S22 -0.00054 -0.00167 -0.00138
S23 0.00138 0.00104 -0.00209
S24 -0.00193 -0.00100 0.00076
S25 0.00090 0.00102 0.00070
S26 -0.00041 0.00061 0.00102
S27 0.00021 0.00030 -0.00049
S28 -0.00501 -0.00311 0.00213
S29 0.00018 -0.00035 -0.00097
S30 -0.00050 -0.00629 0.00518
S31 -0.00019 -0.00067 -0.00151
S32 -0.00173 0.00087 0.00056
Cl1 -0.00098 0.00056 -0.00105
Cl2 0.00105 0.00022 0.00032
Cl3 -0.00266 -0.00070 0.00199
Cl4 0.00199 -0.00063 0.00119
Cl5 0.00161 0.00005 -0.00003
Cl6 0.00179 0.00121 0.00135
Cl7 -0.00040 -0.00191 -0.00034
Cl8 0.00219 0.00071 0.00153
Ti1 0.00001 -0.00100 0.00037
Ti2 0.00063 -0.01369 -0.00750
Ti3 -0.00004 0.00369 -0.00158
Ti4 0.00072 0.00310 0.00256
Ti5 0.00008 0.00110 0.00019
Ti6 -0.00346 0.00038 0.00137
Ti7 0.00255 -0.00048 -0.00253
Ti8 0.00048 0.00222 0.00075
V1 0.00120 -0.00165 -0.00087
V2 -0.00167 -0.00011 -0.00088
Nb1 0.01456 -0.06607 -0.00368
Nb2 0.00054 0.00071 -0.00234
Ta1 -0.00098 -0.00037 -0.00123
Ta2 0.00108 -0.00273 0.00171

S6 moved by 0.00503 0.00203 0.01399
P1 -0.00184 0.00147 0.00632
P2 0.00008 0.00078 -0.00118
S1 0.00213 0.00134 -0.00019
S2 0.00742 -0.00267 -0.00948
S3 0.00530 0.00157 0.00552
S4 0.00040 0.00657 0.00628
S5 -0.00108 0.00049 0.00085
S6 -0.01626 -0.01932 -0.05648
S7 0.00036 0.00086 -0.00029
S8 -0.00077 0.00050 0.00038
S9 0.00057 0.00020 -0.00020
S10 -0.00208 0.00135 0.00159
S11 0.00171 0.00123 -0.00190
S12 0.00174 -0.00075 0.00153
S13 0.00167 0.00090 0.00095
S14 0.00115 -0.00294 0.00247
S15 -0.00107 -0.00312 -0.00003
S16 -0.00079 -0.00272 -0.00535
S17 0.00047 -0.00009 0.00042
S18 -0.00170 0.00123 0.00153
S19 -0.00003 -0.00061 -0.00141
S20 -0.00014 -0.00094 0.00093
S21 0.00109 0.00281 -0.00002
S22 -0.00033 -0.00147 -0.00138
S23 0.00075 0.00065 -0.00142
S24 -0.00162 -0.00050 0.00058
S25 0.00185 0.00055 -0.00074
S26 -0.00269 0.00251 -0.00102
S27 -0.00049 0.00102 -0.00028
S28 -0.00001 -0.00082 0.00175
S29 0.00147 0.00188 0.00710
S30 0.00028 -0.01085 0.00383
S31 -0.00039 -0.00091 -0.00066
S32 -0.00061 0.00021 0.00039
Cl1 0.00209 -0.00028 -0.00154
Cl2 0.00108 0.00048 0.00103
Cl3 0.00138 -0.00171 0.00185
Cl4 0.00171 -0.00017 0.00125
Cl5 0.00151 0.00019 0.00011
Cl6 0.00118 0.00163 0.00154
Cl7 -0.00156 -0.00053 0.00102
Cl8 0.00146 0.00091 0.00145
Ti1 -0.00179 0.00126 0.00150
Ti2 -0.00320 0.00587 0.02706
Ti3 0.00105 0.00116 -0.00160
Ti4 0.00107 0.00277 0.00046
Ti5 0.00025 0.00063 0.00015
Ti6 -0.00301 0.00037 -0.00020
Ti7 0.00069 0.00108 -0.00572
Ti8 0.00104 0.00067 0.00052
V1 0.00108 -0.00113 -0.00161
V2 -0.00164 -0.00083 -0.00014
Nb1 -0.00380 0.00691 0.01078
Nb2 0.00043 0.00064 -0.00111
Ta1 0.00043 -0.00060 0.00084
Ta2 0.00205 0.00026 0.00195

S6 moved by -0.00503 -0.00203 -0.01399
P1 -0.00214 -0.00066 -0.00217
P2 0.00119 0.00027 -0.00024
S1 0.00163 0.00149 -0.00006
S2 -0.01418 0.00142 0.01241
S3 -0.00694 -0.00151 -0.00865
S4 0.00303 -0.00637 -0.00574
S5 -0.00063 0.00055 0.00123
S6 0.02075 0.01787 0.05737
S7 0.00157 0.00049 0.00035
S8 -0.00017 -0.00201 -0.00211
S9 0.00083 0.00003 -0.00002
S10 -0.00132 -0.00206 -0.00047
S11 -0.00137 -0.00332 0.00115
S12 -0.00208 0.00134 -0.00025
S13 0.00096 0.00142 0.00107
S14 -0.00197 0.00131 -0.00535
S15 -0.00123 -0.00358 0.00063
S16 -0.00191 0.00021 0.00080
S17 0.00072 0.00065 0.00029
S18 -0.00174 0.00039 0.00098
S19 0.00079 -0.00076 -0.00103
S20 0.00009 0.00065 -0.00061
S21 0.00055 -0.00015 0.00012
S22 -0.00098 0.00028 -0.00346
S23 0.00119 0.00091 -0.00216
S24 -0.00200 -0.00048 0.00061
S25 0.00058 0.00113 0.00077
S26 0.00023 -0.00243 0.00186
S27 0.00018 0.00025 -0.00049
S28 -0.00002 0.00180 -0.00095
S29 -0.00080 -0.00124 -0.00396
S30 -0.00138 0.01010 -0.00671
S31 -0.00028 -0.00119 -0.00161
S32 -0.00170 0.00082 -0.00048
Cl1 -0.00074 0.00023 -0.00059
Cl2 0.00113 0.00001 0.00049
Cl3 -0.00212 -0.00055 0.00132
Cl4 0.00228 -0.00029 0.00175
Cl5 0.00163 0.00019 -0.00013
Cl6 0.00168 0.00158 0.00147
Cl7 -0.00076 -0.00140 -0.00006
Cl8 0.00213 0.00048 0.00074
Ti1 -0.00053 -0.00072 0.00051
Ti2 0.00516 -0.00770 -0.03093
Ti3 -0.00085 0.00377 -0.00244
Ti4 0.00126 0.00321 0.00280
Ti5 -0.00005 0.00021 0.00096
Ti6 -0.00351 0.00071 0.00169
Ti7 0.00248 -0.00212 0.00326
Ti8 0.00035 0.00170 0.00049
V1 0.00090 -0.00139 0.00024
V2 -0.00167 -0.00191 -0.00091
Nb1 -0.00103 -0.00927 -0.01358
Nb2 0.00126 -0.00359 0.00105
Ta1 -0.00112 0.00109 -0.00134
Ta2 0.00072 -0.00191 0.00004

S7 moved by 0.01500 -0.00026 -0.00020
P1 -0.00108 -0.00007 0.00287
P2 0.00135 0.00110 -0.00134
S1 -0.00114 -0.00277 0.00049
S2 -0.00242 -0.00129 0.00122
S3 0.01345 -0.00689 0.00365
S4 0.00211 0.00063 0.00008
S5 -0.00155 -0.00128 0.00176
S6 0.00115 -0.00053 -0.00107
S7 -0.11162 -0.00382 -0.01246
S8 0.00014 0.00078 -0.00160
S9 0.00086 0.00012 -0.00008
S10 -0.00247 -0.00244 -0.00137
S11 0.00017 -0.00108 -0.00037
S12 0.00217 0.00115 0.00113
S13 0.00110 0.00114 0.00111
S14 0.00125 -0.00077 -0.00121
S15 0.00264 0.00041 0.00279
S16 -0.00126 -0.00148 -0.00259
S17 0.00076 0.00033 0.00028
S18 -0.00178 0.00077 0.00094
S19 0.00035 -0.00067 -0.00113
S20 0.00046 -0.00033 0.00059
S21 0.00063 0.00139 0.00013
S22 -0.00093 -0.00105 -0.00252
S23 0.00082 0.00078 -0.00173
S24 -0.00164 -0.00073 0.00046
S25 -0.00205 0.00086 -0.00507
S26 -0.00119 -0.00003 0.00040
S27 0.01514 0.00658 -0.00777
S28 0.00006 0.00042 0.00035
S29 -0.00058 0.00084 0.00032
S30 -0.00056 -0.00037 -0.00156
S31 -0.00068 -0.00128 -0.00118
S32 -0.00050 0.00012 0.00137
Cl1 -0.00150 0.00011 -0.00215
Cl2 0.00099 0.00025 0.00084
Cl3 -0.00033 -0.00196 0.00349
Cl4 0.00212 -0.00366 0.00017
Cl5 0.00033 -0.00128 0.00077
Cl6 0.00162 0.00011 -0.00128
Cl7 -0.00167 0.00169 0.00084
Cl8 0.00162 0.00078 0.00113
Ti1 -0.00054 0.00057 0.00108
Ti2 -0.00210 -0.00078 0.00043
Ti3 0.02180 0.00721 0.03152
Ti4 0.00235 0.00341 0.00196
Ti5 0.00063 0.00040 0.00051
Ti6 -0.00238 0.00124 0.00091
Ti7 -0.00105 0.00023 -0.00160
Ti8 0.01976 0.02226 -0.00121
V1 0.00082 -0.00121 -0.00071
V2 -0.00095 -0.00125 -0.00042
Nb1 -0.00230 -0.00100 -0.00121
Nb2 0.00088 -0.00124 0.00030
Ta1 0.04550 -0.01564 -0.01317
Ta2 0.00127 -0.00085 0.00085

S7 moved by -0.01500 0.00026 0.00020
P1 -0.00290 0.00088 0.00133
P2 -0.00009 -0.00006 -0.00007
S1 0.00483 0.00566 -0.00074
S2 -0.00271 -0.00050 0.00124
S3 -0.01474 0.00680 -0.00670
S4 0.00137 -0.00016 0.00063
S5 -0.00015 0.00225 0.00037
S6 0.00204 -0.00022 -0.00011
S7 0.11150 0.00635 0.01319
S8 -0.00120 -0.00229 -0.00021
S9 0.00053 0.00010 -0.00013
S10 -0.00090 0.00164 0.00260
S11 0.00009 -0.00100 -0.00039
S12 -0.00247 -0.00061 0.00031
S13 0.00153 0.00116 0.00090
S14 -0.00222 -0.00103 -0.00166
S15 -0.00507 -0.00699 -0.00200
S16 -0.00137 -0.00103 -0.00203
S17 0.00043 0.00023 0.00041
S18 -0.00164 0.00084 0.00157
S19 0.00041 -0.00070 -0.00130
S20 -0.00049 0.00004 -0.00030
S21 0.00099 0.00123 -0.00002
S22 -0.00039 -0.00012 -0.00233
S23 0.00111 0.00076 -0.00185
S24 -0.00200 -0.00024 0.00074
S25 0.00438 0.00085 0.00520
S26 -0.00120 0.00005 0.00043
S27 -0.01525 -0.00525 0.00680
S28 -0.00016 0.00058 0.00045
S29 0.00118 -0.00025 0.00248
S30 -0.00059 -0.00019 -0.00143
S31 -0.00004 -0.00083 -0.00109
S32 -0.00182 0.00090 -0.00150
Cl1 0.00293 -0.00013 -0.00006
Cl2 0.00122 0.00026 0.00070
Cl3 -0.00013 -0.00034 -0.00044
Cl4 0.00186 0.00323 0.00293
Cl5 0.00284 0.00162 -0.00077
Cl6 0.00120 0.00305 0.00420
Cl7 -0.00063 -0.00369 0.00013
Cl8 0.00199 0.00062 0.00110
Ti1 -0.00179 -0.00003 0.00095
Ti2 0.00350 -0.00063 -0.00148
Ti3 -0.02185 -0.00225 -0.03514
Ti4 -0.00001 0.00260 0.00126
Ti5 -0.00042 0.00044 0.00057
Ti6 -0.00411 -0.00016 0.00057
Ti7 0.00428 -0.00118 -0.00095
Ti8 -0.01847 -0.01976 0.00212
V1 0.00117 -0.00130 -0.00066
V2 -0.00234 -0.00142 -0.00056
Nb1 -0.00243 -0.00208 -0.00167
Nb2 0.00083 -0.00171 -0.00035
Ta1 -0.04414 0.01469 0.01155
Ta2 0.00153 -0.00072 0.00117

S7 moved by 0.00499 0.01414 -0.00021
P1 -0.00102 -0.00202 0.00226
P2 0.00095 0.00124 -0.00188
S1 -0.00590 0.00924 0.00413
S2 -0.00303 -0.00085 0.00140
S3 -0.00403 -0.00078 -0.00076
S4 0.00158 0.00083 0.00032
S5 -0.00246 0.00361 0.00181
S6 0.00168 -0.00006 -0.00066
S7 -0.04428 -0.12004 -0.01574
S8 0.00072 0.00206 -0.00201
S9 0.00092 0.00022 -0.00024
S10 -0.00151 -0.00043 0.00104
S11 -0.00006 -0.00070 -0.00060
S12 -0.00391 -0.00153 0.00064
S13 0.00123 0.00140 0.00090
S14 -0.00114 -0.00072 -0.00139
S15 0.00268 0.00025 0.00845
S16 -0.00138 -0.00086 -0.00262
S17 0.00088 0.00030 0.00047
S18 -0.00129 0.00066 0.00115
S19 0.00060 -0.00090 -0.00139
S20 0.00028 -0.00034 0.00006
S21 0.00083 0.00119 0.00005
S22 -0.00137 -0.00063 -0.00225
S23 0.00096 0.00137 -0.00262
S24 -0.00213 -0.00068 0.00102
S25 -0.00053 0.00100 0.00297
S26 -0.00107 0.00000 0.00025
S27 0.01166 -0.00148 -0.00554
S28 -0.00022 0.00091 0.00042
S29 -0.00006 -0.00045 0.00347
S30 -0.00072 -0.00018 -0.00154
S31 -0.00038 -0.00030 -0.00195
S32 -0.00102 -0.00002 0.00094
Cl1 -0.00052 0.00340 -0.00708
Cl2 0.00058 0.00094 0.00095
Cl3 -0.00082 -0.00264 0.00156
Cl4 -0.00108 0.00296 0.00413
Cl5 0.00208 0.00376 -0.00638
Cl6 0.00125 0.00096 0.00315
Cl7 0.00133 0.00591 -0.00234
Cl8 0.00172 0.00056 0.00085
Ti1 -0.00044 -0.00143 0.00185
Ti2 0.00079 -0.00011 -0.00028
Ti3 0.01249 0.01472 0.01053
Ti4 0.00206 0.00259 0.00457
Ti5 0.00002 0.00250 0.00089
Ti6 -0.00297 -0.00169 0.00328
Ti7 -0.00048 0.00148 -0.00196
Ti8 0.02885 0.05852 -0.00218
V1 0.00101 -0.00183 -0.00109
V2 -0.00058 -0.00211 -0.00153
Nb1 -0.00221 -0.00232 -0.00126
Nb2 0.00108 -0.00181 0.00029
Ta1 0.00721 0.02567 -0.00013
Ta2 0.00123 -0.00135 0.00155

S7 moved by -0.00499 -0.01414 0.00021
P1 -0.00288 0.00284 0.00193
P2 0.00036 -0.00022 0.00042
S1 0.00987 -0.00661 -0.00452
S2 -0.00212 -0.00094 0.00110
S3 0.00248 0.00100 -0.00205
S4 0.00185 -0.00039 0.00044
S5 0.00083 -0.00267 0.00027
S6 0.00155 -0.00070 -0.00050
S7 0.04399 0.11793 0.01693
S8 -0.00179 -0.00366 0.00019
S9 0.00047 0.00000 -0.00001
S10 -0.00187 -0.00034 0.00014
S11 0.00033 -0.00137 -0.00017
S12 0.00354 0.00209 0.00085
S13 0.00142 0.00094 0.00115
S14 0.00034 -0.00108 -0.00150
S15 -0.00499 -0.00752 -0.00744
S16 -0.00126 -0.00164 -0.00203
S17 0.00029 0.00018 0.00027
S18 -0.00213 0.00096 0.00136
S19 0.00019 -0.00050 -0.00114
S20 -0.00037 0.00009 0.00021
S21 0.00085 0.00152 0.00005
S22 0.00006 -0.00054 -0.00261
S23 0.00099 0.00012 -0.00097
S24 -0.00157 -0.00029 0.00018
S25 0.00298 0.00076 -0.00289
S26 -0.00131 0.00000 0.00056
S27 -0.01179 0.00304 0.00486
S28 0.00012 0.00007 0.00034
S29 0.00073 0.00101 -0.00058
S30 -0.00045 -0.00037 -0.00142
S31 0.00004 -0.00174 -0.00016
S32 -0.00129 0.00104 -0.00103
Cl1 0.00223 -0.00341 0.00527
Cl2 0.00159 -0.00049 0.00052
Cl3 0.00024 0.00003 0.00155
Cl4 0.00534 -0.00346 -0.00150
Cl5 0.00102 -0.00317 0.00611
Cl6 0.00145 0.00217 -0.00028
Cl7 -0.00364 -0.00747 0.00342
Cl8 0.00192 0.00078 0.00133
Ti1 -0.00196 0.00203 0.00005
Ti2 0.00039 -0.00128 -0.00073
Ti3 -0.01159 -0.01005 -0.01563
Ti4 0.00002 0.00334 -0.00118
Ti5 0.00004 -0.00166 0.00028
Ti6 -0.00375 0.00282 -0.00179
Ti7 0.00360 -0.00243 -0.00053
Ti8 -0.02618 -0.05192 0.00241
V1 0.00104 -0.00074 -0.00030
V2 -0.00255 -0.00063 0.00049
Nb1 -0.00251 -0.00073 -0.00163
Nb2 0.00065 -0.00112 -0.00032
Ta1 -0.00831 -0.02534 -0.00026
Ta2 0.00153 -0.00033 0.00045

S7 moved by 0.00503 0.00203 0.01399
P1 -0.00131 -0.00050 0.00314
P2 0.00138 -0.00013 -0.00365
S1 0.00004 0.00381 -0.00045
S2 -0.00189 -0.00112 0.00091
S3 0.01273 -0.00618 -0.00400
S4 0.00204 0.00026 0.00008
S5 -0.00158 0.00298 -0.00017
S6 0.00062 -0.00017 -0.00078
S7 -0.05294 -0.03154 -0.14806
S8 -0.00044 0.00019 -0.00171
S9 0.00116 0.00027 0.00000
S10 -0.00234 0.00002 0.00055
S11 0.00047 -0.00131 -0.00067
S12 -0.00396 -0.00036 -0.00114
S13 0.00120 0.00119 0.00077
S14 -0.00083 -0.00087 -0.00111
S15 0.00601 0.00452 0.00143
S16 -0.00153 -0.00106 -0.00273
S17 0.00094 0.00027 0.00059
S18 -0.00213 0.00090 0.00125
S19 0.00025 -0.00087 -0.00091
S20 -0.00017 0.00002 0.00075
S21 0.00071 0.00109 0.00035
S22 -0.00070 -0.00055 -0.00205
S23 0.00095 -0.00013 -0.00097
S24 -0.00184 -0.00061 0.00093
S25 -0.00670 0.00643 0.00757
S26 -0.00098 -0.00021 0.00036
S27 -0.00387 0.00004 -0.00102
S28 -0.00005 0.00051 0.00079
S29 -0.00127 0.00137 0.00500
S30 -0.00085 -0.00033 -0.00139
S31 -0.00058 -0.00203 0.00005
S32 -0.00006 0.00001 0.00313
Cl1 0.00101 -0.00611 0.00346
Cl2 0.00084 0.00003 0.00079
Cl3 0.00429 -0.00445 0.01168
Cl4 0.00304 0.00048 -0.00152
Cl5 -0.00042 -0.00556 0.00383
Cl6 -0.00275 0.00593 0.00656
Cl7 -0.00127 -0.00084 0.00003
Cl8 0.00122 0.00105 0.00188
Ti1 -0.00146 0.00138 0.00346
Ti2 -0.00220 -0.00116 0.00201
Ti3 0.03552 0.01134 0.07930
Ti4 0.00189 0.00603 -0.00173
Ti5 0.00071 0.00146 -0.00129
Ti6 -0.00181 0.00288 -0.00008
Ti7 0.00236 -0.00038 -0.00098
Ti8 0.00615 0.01670 0.01482
V1 0.00098 -0.00180 -0.00139
V2 -0.00076 -0.00364 -0.00151
Nb1 -0.00220 -0.00100 -0.00169
Nb2 0.00094 -0.00141 -0.00088
Ta1 0.01040 0.00332 0.02587
Ta2 0.00107 -0.00022 0.00051

S7 moved by -0.00503 -0.00203 -0.01399
P1 -0.00264 0.00133 0.00112
P2 -0.00014 0.00117 0.00219
S1 0.00375 -0.00094 0.00021
S2 -0.00323 -0.00068 0.00155
S3 -0.01409 0.00614 0.00070
S4 0.00144 0.00020 0.00062
S5 -0.00014 -0.00193 0.00223
S6 0.00256 -0.00058 -0.00041
S7 0.05228 0.03322 0.14212
S8 -0.00058 -0.00167 -0.00013
S9 0.00024 -0.00005 -0.00020
S10 -0.00111 -0.00086 0.00064
S11 -0.00020 -0.00076 -0.00009
S12 0.00368 0.00092 0.00259
S13 0.00142 0.00112 0.00123
S14 0.00001 -0.00093 -0.00172
S15 -0.00825 -0.01101 -0.00066
S16 -0.00111 -0.00144 -0.00192
S17 0.00026 0.00031 0.00011
S18 -0.00128 0.00071 0.00126
S19 0.00053 -0.00051 -0.00152
S20 0.00013 -0.00030 -0.00046
S21 0.00091 0.00151 -0.00024
S22 -0.00061 -0.00062 -0.00280
S23 0.00100 0.00169 -0.00261
S24 -0.00179 -0.00037 0.00028
S25 0.00928 -0.00492 -0.00770
S26 -0.00141 0.00021 0.00047
S27 0.00342 0.00119 0.00034
S28 -0.00004 0.00051 0.00002
S29 0.00195 -0.00085 -0.00219
S30 -0.00031 -0.00023 -0.00159
S31 -0.00011 -0.00008 -0.00232
S32 -0.00227 0.00101 -0.00326
Cl1 0.00031 0.00596 -0.00556
Cl2 0.00136 0.00048 0.00074
Cl3 -0.00476 0.00208 -0.00834
Cl4 0.00104 -0.00101 0.00448
Cl5 0.00361 0.00612 -0.00397
Cl6 0.00549 -0.00262 -0.00343
Cl7 -0.00108 -0.00131 0.00095
Cl8 0.00238 0.00035 0.00036
Ti1 -0.00086 -0.00078 -0.00139
Ti2 0.00348 -0.00025 -0.00305
Ti3 -0.03286 -0.00617 -0.07732
Ti4 0.00047 -0.00004 0.00493
Ti5 -0.00052 -0.00060 0.00237
Ti6 -0.00477 -0.00186 0.00153
Ti7 0.00083 -0.00058 -0.00157
Ti8 -0.00508 -0.01457 -0.01384
V1 0.00101 -0.00072 0.00000
V2 -0.00251 0.00089 0.00053
Nb1 -0.00252 -0.00206 -0.00116
Nb2 0.00077 -0.00153 0.00082
Ta1 -0.01100 -0.00298 -0.02646
Ta2 0.00169 -0.00136 0.00152

S8 moved by 0.01500 -0.00026 -0.00020
P1 0.03883 0.04432 -0.01348
P2 0.00118 0.00101 0.00026
S1 0.00206 -0.00093 -0.00073
S2 -0.00297 -0.00175 -0.00100
S3 -0.00079 0.00153 -0.00139
S4 0.01549 0.01241 -0.00694
S5 0.00295 0.00154 0.00084
S6 0.00172 0.00001 -0.00100
S7 0.00166 0.00172 -0.00034
S8 -0.10179 -0.04304 0.01328
S9 0.00050 0.00019 0.00011
S10 -0.00402 0.00140 0.00306
S11 0.00078 -0.00179 -0.00061
S12 0.01192 -0.00543 0.00532
S13 0.00152 0.00078 0.00069
S14 0.00181 0.00121 0.00009
S15 -0.00088 -0.00333 0.00024
S16 -0.00281 -0.00523 -0.00308
S17 0.00049 0.00031 0.00049
S18 -0.00167 0.00117 0.00161
S19 0.00060 -0.00075 -0.00138
S20 -0.00007 0.00001 -0.00018
S21 0.00089 0.00118 -0.00007
S22 -0.00022 -0.00013 -0.00203
S23 0.00088 0.00040 -0.00190
S24 -0.00211 -0.00035 0.00027
S25 0.00120 0.00084 0.00018
S26 -0.00050 -0.00076 0.00120
S27 -0.00016 0.00056 -0.00041
S28 -0.00044 0.00073 0.00016
S29 0.00024 0.00024 0.00134
S30 -0.00092 0.00018 -0.00173
S31 -0.00058 -0.00195 -0.00350
S32 -0.00181 0.00042 -0.00154
Cl1 0.00278 0.00038 0.00094
Cl2 0.00183 0.00076 0.00132
Cl3 -0.00016 -0.00086 0.00146
Cl4 0.00166 -0.00040 0.00128
Cl5 0.00154 -0.00003 0.00001
Cl6 0.00120 0.00153 0.00135
Cl7 -0.00302 0.00002 0.00233
Cl8 0.00045 0.00081 0.00178
Ti1 -0.00326 0.00153 -0.00053
Ti2 0.02039 -0.01074 -0.00680
Ti3 -0.00029 0.00164 -0.00156
Ti4 0.00144 0.00296 0.00164
Ti5 0.00012 0.00046 0.00045
Ti6 -0.00314 0.00180 0.00071
Ti7 0.00173 -0.00058 -0.00529
Ti8 0.00081 0.00118 0.00044
V1 0.01511 0.00030 0.01326
V2 -0.00139 -0.00070 0.00018
Nb1 -0.00177 -0.00192 -0.00253
Nb2 0.00110 -0.00182 -0.00053
Ta1 -0.00114 -0.00252 0.00085
Ta2 0.00106 -0.00052 0.00133

S8 moved by -0.01500 0.00026 0.00020
P1 -0.04224 -0.04419 0.01813
P2 0.00010 0.00005 -0.00168
S1 0.00170 0.00368 0.00047
S2 -0.00205 -0.00008 0.00342
S3 -0.00077 -0.00147 -0.00186
S4 -0.01230 -0.01225 0.00799
S5 -0.00450 -0.00051 0.00121
S6 0.00148 -0.00082 -0.00014
S7 0.00028 -0.00035 0.00037
S8 0.10189 0.04158 -0.01611
S9 0.00089 0.00004 -0.00032
S10 0.00066 -0.00229 -0.00204
S11 -0.00050 -0.00027 -0.00014
S12 -0.01234 0.00621 -0.00410
S13 0.00112 0.00153 0.00133
S14 -0.00266 -0.00284 -0.00312
S15 -0.00143 -0.00333 0.00036
S16 0.00012 0.00272 -0.00164
S17 0.00070 0.00023 0.00022
S18 -0.00177 0.00040 0.00091
S19 0.00017 -0.00062 -0.00104
S20 0.00004 -0.00030 0.00051
S21 0.00075 0.00147 0.00019
S22 -0.00110 -0.00109 -0.00282
S23 0.00106 0.00116 -0.00168
S24 -0.00152 -0.00062 0.00092
S25 0.00121 0.00084 -0.00016
S26 -0.00190 0.00077 -0.00040
S27 -0.00010 0.00072 -0.00039
S28 0.00036 0.00027 0.00065
S29 0.00037 0.00034 0.00154
S30 -0.00022 -0.00076 -0.00124
S31 -0.00010 -0.00016 0.00123
S32 -0.00055 0.00064 0.00146
Cl1 -0.00140 -0.00041 -0.00300
Cl2 0.00037 -0.00028 0.00018
Cl3 -0.00044 -0.00143 0.00166
Cl4 0.00234 0.00002 0.00172
Cl5 0.00160 0.00041 -0.00002
Cl6 0.00165 0.00169 0.00166
Cl7 0.00069 -0.00200 -0.00138
Cl8 0.00318 0.00058 0.00045
Ti1 0.00089 -0.00090 0.00252
Ti2 -0.02061 0.01011 0.00664
Ti3 0.00051 0.00323 -0.00255
Ti4 0.00088 0.00297 0.00159
Ti5 0.00007 0.00037 0.00066
Ti6 -0.00336 -0.00072 0.00077
Ti7 0.00147 -0.00039 0.00293
Ti8 0.00063 0.00115 0.00056
V1 -0.01298 -0.00280 -0.01492
V2 -0.00193 -0.00205 -0.00120
Nb1 -0.00306 -0.00109 -0.00026
Nb2 0.00059 -0.00108 0.00046
Ta1 0.00040 0.00297 -0.00118
Ta2 0.00171 -0.00107 0.00066

S8 moved by 0.00499 0.01414 -0.00021
P1 0.05319 0.12234 -0.02094
P2 0.00135 0.00046 0.00146
S1 0.00027 0.00182 0.00059
S2 -0.00330 -0.00331 0.00456
S3 -0.00339 -0.00101 -0.00183
S4 0.01970 0.00128 -0.00964
S5 -0.00038 -0.00016 0.00110
S6 -0.00124 -0.00246 0.00190
S7 0.00271 0.00341 -0.00002
S8 -0.07488 -0.16701 0.03430
S9 0.00150 -0.00020 -0.00002
S10 -0.00745 0.00651 0.00277
S11 0.00178 -0.00104 -0.00158
S12 -0.00483 -0.00050 0.00037
S13 0.00088 0.00125 0.00099
S14 -0.00164 0.00238 -0.00231
S15 -0.00223 -0.00210 0.00024
S16 -0.00265 0.00066 -0.01756
S17 0.00065 0.00042 0.00018
S18 -0.00180 0.00115 0.00102
S19 0.00027 -0.00033 -0.00145
S20 -0.00013 0.00039 -0.00039
S21 0.00070 0.00143 -0.00010
S22 -0.00046 -0.00007 -0.00303
S23 0.00071 0.00042 -0.00188
S24 -0.00172 0.00083 -0.00060
S25 0.00089 0.00078 -0.00009
S26 -0.00136 -0.00098 -0.00004
S27 -0.00031 0.00093 -0.00043
S28 0.00056 0.00096 -0.00084
S29 0.00019 0.00042 0.00144
S30 -0.00033 0.00019 -0.00268
S31 -0.00002 -0.00209 -0.00075
S32 -0.00282 0.00162 -0.00511
Cl1 0.00157 -0.00032 0.00014
Cl2 0.00174 0.00121 0.00355
Cl3 -0.00041 -0.00114 0.00166
Cl4 0.00324 0.00713 0.00157
Cl5 0.00143 0.00051 0.00014
Cl6 0.00129 0.00235 0.00135
Cl7 -0.00196 -0.00043 0.00166
Cl8 0.00166 -0.00090 0.00104
Ti1 -0.00521 0.00221 -0.00059
Ti2 0.01287 0.01082 -0.00790
Ti3 0.00013 0.00091 -0.00275
Ti4 0.00047 0.00444 0.00122
Ti5 0.00048 -0.00024 0.00088
Ti6 -0.00223 0.00084 -0.00025
Ti7 0.00193 -0.00194 0.00097
Ti8 0.00334 -0.00191 -0.00028
V1 0.00775 0.01013 0.00845
V2 -0.00188 -0.00392 0.00049
Nb1 -0.00275 0.00531 0.00579
Nb2 0.00127 -0.00278 0.00143
Ta1 -0.00014 0.00127 0.00034
Ta2 0.00102 -0.00199 0.00142

S8 moved by -0.00499 -0.01414 0.00021
P1 -0.06098 -0.13108 0.02892
P2 -0.00008 0.00065 -0.00288
S1 0.00353 0.00104 -0.00086
S2 -0.00181 0.00148 -0.00210
S3 0.00186 0.00106 -0.00145
S4 -0.01671 -0.00104 0.01059
S5 -0.00140 0.00117 0.00098
S6 0.00443 0.00173 -0.00304
S7 -0.00074 -0.00201 0.00006
S8 0.07827 0.17475 -0.04028
S9 -0.00011 0.00043 -0.00017
S10 0.00392 -0.00709 -0.00150
S11 -0.00156 -0.00104 0.00088
S12 0.00477 0.00094 0.00110
S13 0.00175 0.00105 0.00102
S14 0.00078 -0.00406 -0.00056
S15 -0.00002 -0.00460 0.00040
S16 -0.00008 -0.00331 0.01304
S17 0.00056 0.00016 0.00052
S18 -0.00162 0.00045 0.00150
S19 0.00049 -0.00104 -0.00098
S20 0.00011 -0.00070 0.00069
S21 0.00092 0.00117 0.00021
S22 -0.00087 -0.00111 -0.00181
S23 0.00123 0.00116 -0.00168
S24 -0.00192 -0.00181 0.00178
S25 0.00154 0.00089 0.00016
S26 -0.00102 0.00102 0.00089
S27 0.00001 0.00032 -0.00034
S28 -0.00064 0.00001 0.00166
S29 0.00039 0.00015 0.00141
S30 -0.00082 -0.00076 -0.00026
S31 -0.00062 0.00003 -0.00148
S32 0.00051 -0.00061 0.00498
Cl1 -0.00025 0.00028 -0.00227
Cl2 0.00046 -0.00077 -0.00205
Cl3 -0.00018 -0.00116 0.00145
Cl4 0.00076 -0.00764 0.00138
Cl5 0.00170 -0.00012 -0.00014
Cl6 0.00155 0.00086 0.00164
Cl7 -0.00041 -0.00153 -0.00067
Cl8 0.00197 0.00229 0.00119
Ti1 0.00300 -0.00161 0.00267
Ti2 -0.01170 -0.01176 0.00697
Ti3 0.00010 0.00400 -0.00136
Ti4 0.00185 0.00146 0.00201
Ti5 -0.00028 0.00108 0.00023
Ti6 -0.00431 0.00020 0.00172
Ti7 0.00122 0.00103 -0.00355
Ti8 -0.00200 0.00427 0.00127
V1 -0.00570 -0.01260 -0.00997
V2 -0.00142 0.00121 -0.00151
Nb1 -0.00196 -0.00845 -0.00881
Nb2 0.00042 -0.00012 -0.00154
Ta1 -0.00058 -0.00079 -0.00064
Ta2 0.00174 0.00043 0.00058

S8 moved by 0.00503 0.00203 0.01399
P1 0.01029 0.01506 0.02064
P2 0.00099 0.00131 -0.00111
S1 0.00244 0.00131 -0.00003
S2 -0.00893 0.00260 0.00662
S3 -0.00201 -0.00010 -0.00232
S4 -0.00410 -0.00076 -0.00067
S5 -0.00147 0.00062 0.00070
S6 -0.00194 -0.00047 0.00205
S7 0.00073 0.00052 -0.00050
S8 -0.02754 -0.00763 -0.09200
S9 0.00036 0.00023 -0.00016
S10 -0.00178 -0.00007 -0.00071
S11 0.00006 -0.00066 0.00006
S12 0.00890 -0.00400 0.00261
S13 0.00122 0.00128 0.00123
S14 -0.00172 -0.00184 -0.00232
S15 -0.00132 -0.00351 -0.00029
S16 -0.00645 -0.01939 0.00413
S17 0.00060 0.00023 0.00035
S18 -0.00194 0.00040 0.00132
S19 0.00019 -0.00052 -0.00086
S20 -0.00010 0.00000 0.00030
S21 0.00073 0.00134 0.00019
S22 -0.00062 -0.00074 -0.00257
S23 0.00087 0.00108 -0.00145
S24 -0.00215 -0.00142 0.00084
S25 0.00135 0.00075 0.00008
S26 -0.00139 -0.00208 0.00026
S27 0.00008 0.00020 -0.00047
S28 -0.00092 0.00096 -0.00047
S29 0.00007 0.00029 0.00130
S30 -0.00068 0.00056 -0.00165
S31 -0.00135 0.00029 0.00123
S32 -0.00147 -0.00092 0.00086
Cl1 0.00333 0.00027 0.00188
Cl2 0.00202 0.00310 0.00159
Cl3 -0.00078 -0.00112 0.00161
Cl4 0.00269 0.00198 0.00128
Cl5 0.00152 0.00047 0.00001
Cl6 0.00128 0.00131 0.00131
Cl7 -0.00095 -0.00128 0.00036
Cl8 0.00172 0.00072 0.00360
Ti1 -0.00078 0.00012 0.00141
Ti2 0.00551 0.00198 0.01634
Ti3 0.00027 0.00193 -0.00160
Ti4 0.00153 0.00268 -0.00109
Ti5 0.00018 0.00043 0.00027
Ti6 -0.00244 -0.00108 0.00024
Ti7 0.00311 0.00006 0.00055
Ti8 0.00125 0.00097 0.00112
V1 0.01826 0.00389 0.03153
V2 -0.00058 0.00012 0.00142
Nb1 -0.00019 0.00097 -0.00067
Nb2 0.00150 -0.00116 0.00002
Ta1 -0.00115 -0.00041 0.00103
Ta2 0.00173 -0.00094 0.00057

S8 moved by -0.00503 -0.00203 -0.01399
P1 -0.01401 -0.01351 -0.01664
P2 0.00026 -0.00025 -0.00032
S1 0.00130 0.00154 -0.00027
S2 0.00365 -0.00433 -0.00402
S3 0.00047 0.00016 -0.00098
S4 0.00774 0.00125 0.00129
S5 -0.00027 0.00039 0.00139
S6 0.00500 -0.00026 -0.00309
S7 0.00120 0.00083 0.00053
S8 0.02758 0.00556 0.09286
S9 0.00105 -0.00001 -0.00003
S10 -0.00164 -0.00076 0.00185
S11 0.00021 -0.00142 -0.00080
S12 -0.00922 0.00459 -0.00124
S13 0.00141 0.00101 0.00077
S14 0.00089 0.00008 -0.00057
S15 -0.00096 -0.00312 0.00089
S16 0.00381 0.01666 -0.00870
S17 0.00060 0.00036 0.00034
S18 -0.00148 0.00120 0.00120
S19 0.00058 -0.00084 -0.00157
S20 0.00009 -0.00031 0.00000
S21 0.00089 0.00126 -0.00008
S22 -0.00070 -0.00044 -0.00228
S23 0.00106 0.00049 -0.00213
S24 -0.00149 0.00044 0.00035
S25 0.00108 0.00092 -0.00001
S26 -0.00100 0.00207 0.00059
S27 -0.00037 0.00104 -0.00031
S28 0.00083 0.00003 0.00126
S29 0.00051 0.00029 0.00155
S30 -0.00047 -0.00111 -0.00131
S31 0.00070 -0.00239 -0.00352
S32 -0.00083 0.00193 -0.00090
Cl1 -0.00189 -0.00029 -0.00391
Cl2 0.00017 -0.00265 -0.00011
Cl3 0.00017 -0.00117 0.00150
Cl4 0.00130 -0.00240 0.00173
Cl5 0.00162 -0.00010 -0.00001
Cl6 0.00157 0.00190 0.00171
Cl7 -0.00139 -0.00065 0.00062
Cl8 0.00189 0.00067 -0.00142
Ti1 -0.00155 0.00050 0.00060
Ti2 -0.00420 -0.00342 -0.01731
Ti3 -0.00007 0.00296 -0.00249
Ti4 0.00080 0.00325 0.00432
Ti5 0.00003 0.00039 0.00084
Ti6 -0.00408 0.00215 0.00123
Ti7 0.00006 -0.00102 -0.00304
Ti8 0.00016 0.00135 -0.00010
V1 -0.01741 -0.00656 -0.03570
V2 -0.00274 -0.00286 -0.00244
Nb1 -0.00452 -0.00397 -0.00218
Nb2 0.00020 -0.00175 -0.00008
Ta1 0.00044 0.00089 -0.00135
Ta2 0.00103 -0.00065 0.00144

S9 moved by 0.01500 -0.00026 -0.00020
P1 -0.00261 0.00030 0.00591
P2 0.00075 0.00087 -0.00068
S1 -0.00205 0.00008 -0.00089
S2 -0.00291 -0.00052 0.00088
S3 -0.00078 0.00196 -0.00226
S4 0.00270 0.00162 0.00004
S5 0.00125 -0.00014 0.00015
S6 0.00182 0.00004 -0.00088
S7 0.00113 0.00088 0.00042
S8 -0.00071 0.00017 -0.00134
S9 -0.28926 0.04332 0.02357
S10 -0.00118 -0.00086 0.00009
S11 0.00370 -0.00153 -0.00110
S12 -0.00020 0.00062 0.00078
S13 0.19789 -0.05831 -0.05971
S14 -0.00126 -0.00071 -0.00169
S15 0.00144 -0.00049 0.00093
S16 -0.00028 -0.00100 -0.00403
S17 -0.00327 0.00148 -0.00166
S18 -0.00090 0.00038 0.00145
S19 -0.00189 0.00145 0.00393
S20 -0.00010 -0.00030 0.00058
S21 0.00233 0.00006 -0.00334
S22 -0.00105 -0.00057 -0.00192
S23 -0.00219 -0.00058 -0.00988
S24 -0.00186 -0.00084 0.00068
S25 0.00122 0.00109 -0.00011
S26 -0.00123 0.00005 0.00071
S27 -0.00032 0.00071 -0.00075
S28 0.00006 0.00043 0.00226
S29 0.00031 0.00073 0.00118
S30 -0.00049 -0.00067 -0.00131
S31 -0.00039 -0.00157 -0.00127
S32 -0.00128 0.00055 0.00006
Cl1 0.00013 -0.00477 -0.00193
Cl2 0.00124 -0.00001 0.00025
Cl3 -0.00049 -0.00129 0.00159
Cl4 0.00305 -0.00099 0.00063
Cl5 0.00159 0.00016 0.00004
Cl6 0.00148 0.00133 0.00141
Cl7 0.00003 -0.00044 0.00236
Cl8 0.00212 0.00051 0.00075
Ti1 0.03007 0.02450 -0.00509
Ti2 0.00097 -0.00182 0.00044
Ti3 0.00096 0.00250 -0.00284
Ti4 0.00084 0.00355 0.00209
Ti5 0.00078 0.00119 0.00132
Ti6 -0.00193 0.00029 0.00079
Ti7 0.00190 -0.00113 -0.00109
Ti8 -0.00054 0.00126 0.00017
V1 0.00109 -0.00121 -0.00044
V2 -0.00164 -0.00015 -0.00042
Nb1 -0.00056 -0.00321 -0.00328
Nb2 -0.00011 -0.00025 -0.00167
Ta1 -0.00020 -0.00022 0.00137
Ta2 0.06087 -0.00858 0.05269

S9 moved by -0.01500 0.00026 0.00020
P1 -0.00132 0.00052 -0.00182
P2 0.00051 0.00019 -0.00073
S1 0.00583 0.00277 0.00060
S2 -0.00222 -0.00125 0.00157
S3 -0.00069 -0.00189 -0.00101
S4 0.00087 -0.00119 0.00071
S5 -0.00298 0.00114 0.00190
S6 0.00138 -0.00081 -0.00032
S7 0.00079 0.00047 -0.00038
S8 -0.00034 -0.00166 -0.00046
S9 0.27623 -0.03880 -0.02117
S10 -0.00224 0.00000 0.00109
S11 -0.00334 -0.00056 0.00032
S12 -0.00006 -0.00006 0.00068
S13 -0.18290 0.05592 0.05757
S14 0.00041 -0.00110 -0.00117
S15 -0.00374 -0.00626 -0.00032
S16 -0.00227 -0.00161 -0.00058
S17 0.00451 -0.00082 0.00230
S18 -0.00250 0.00122 0.00105
S19 0.00263 -0.00277 -0.00628
S20 0.00009 0.00000 -0.00029
S21 -0.00071 0.00252 0.00336
S22 -0.00029 -0.00060 -0.00291
S23 0.00417 0.00215 0.00620
S24 -0.00177 -0.00013 0.00051
S25 0.00121 0.00058 0.00018
S26 -0.00114 -0.00003 0.00012
S27 0.00002 0.00054 -0.00002
S28 -0.00016 0.00059 -0.00148
S29 0.00028 -0.00017 0.00167
S30 -0.00068 0.00011 -0.00168
S31 -0.00024 -0.00052 -0.00102
S32 -0.00102 0.00047 -0.00015
Cl1 0.00122 0.00472 -0.00018
Cl2 0.00098 0.00050 0.00128
Cl3 -0.00010 -0.00101 0.00153
Cl4 0.00099 0.00050 0.00235
Cl5 0.00154 0.00022 -0.00005
Cl6 0.00137 0.00189 0.00160
Cl7 -0.00240 -0.00150 -0.00144
Cl8 0.00151 0.00088 0.00146
Ti1 -0.03192 -0.02295 0.00673
Ti2 0.00033 0.00046 -0.00151
Ti3 -0.00075 0.00240 -0.00128
Ti4 0.00143 0.00238 0.00116
Ti5 -0.00057 -0.00034 -0.00019
Ti6 -0.00458 0.00077 0.00071
Ti7 0.00125 0.00016 -0.00143
Ti8 0.00190 0.00111 0.00083
V1 0.00091 -0.00131 -0.00094
V2 -0.00168 -0.00261 -0.00063
Nb1 -0.00419 0.00022 0.00049
Nb2 0.00181 -0.00267 0.00165
Ta1 -0.00052 0.00071 -0.00170
Ta2 -0.05680 0.00650 -0.04851

S9 moved by 0.00499 0.01414 -0.00021
P1 -0.00256 0.00079 0.00239
P2 0.00071 0.00048 -0.00057
S1 -0.00045 0.00183 -0.00251
S2 -0.00258 -0.00068 0.00108
S3 -0.00078 0.00258 -0.00208
S4 0.00232 0.00106 0.00040
S5 0.00115 0.00181 0.00072
S6 0.00167 -0.00044 -0.00059
S7 0.00103 0.00086 0.00030
S8 -0.00052 -0.00077 -0.00090
S9 -0.05626 -0.07010 0.00843
S10 -0.00147 -0.00033 0.00041
S11 0.00742 0.00131 0.00122
S12 -0.00001 0.00049 0.00057
S13 -0.00170 -0.00122 0.00163
S14 -0.00081 -0.00172 -0.00165
S15 0.00183 0.00057 0.00056
S16 -0.00169 -0.00120 -0.00203
S17 -0.00264 0.00883 -0.01377
S18 -0.00175 0.00094 0.00118
S19 0.00009 0.00067 -0.00230
S20 -0.00028 -0.00016 0.00022
S21 0.00338 -0.00165 0.00143
S22 -0.00078 -0.00061 -0.00243
S23 0.00008 0.00030 0.00122
S24 -0.00187 -0.00058 0.00063
S25 0.00147 0.00154 -0.00056
S26 -0.00140 -0.00013 0.00065
S27 -0.00033 0.00136 -0.00161
S28 -0.00047 0.00057 0.00097
S29 0.00007 0.00169 0.00080
S30 -0.00038 -0.00053 -0.00150
S31 -0.00073 -0.00120 -0.00140
S32 -0.00109 0.00049 -0.00019
Cl1 -0.00067 0.00563 0.00004
Cl2 0.00128 0.00005 0.00064
Cl3 -0.00046 -0.00127 0.00161
Cl4 0.00064 0.00006 0.00182
Cl5 0.00162 -0.00013 -0.00051
Cl6 0.00129 0.00170 0.00156
Cl7 -0.00073 -0.00104 0.00099
Cl8 0.00189 0.00059 0.00094
Ti1 0.03844 0.04417 -0.01297
Ti2 0.00020 -0.00102 -0.00012
Ti3 0.00059 0.00285 -0.00257
Ti4 0.00203 0.00362 0.00235
Ti5 0.00239 0.00043 0.00225
Ti6 -0.00294 0.00167 0.00148
Ti7 0.00152 -0.00074 -0.00095
Ti8 0.00107 0.00091 0.00078
V1 0.00104 -0.00133 -0.00052
V2 -0.00082 -0.00136 -0.00058
Nb1 -0.00275 -0.00049 -0.00107
Nb2 0.00153 -0.00133 0.00004
Ta1 -0.00054 -0.00300 0.00243
Ta2 0.01276 0.00313 0.01162

S9 moved by -0.00499 -0.01414 0.00021
P1 -0.00138 0.00000 0.00186
P2 0.00057 0.00058 -0.00084
S1 0.00416 0.00099 0.00213
S2 -0.00256 -0.00112 0.00135
S3 -0.00066 -0.00244 -0.00120
S4 0.00118 -0.00059 0.00029
S5 -0.00288 -0.00078 0.00128
S6 0.00151 -0.00033 -0.00063
S7 0.00089 0.00050 -0.00024
S8 -0.00054 -0.00069 -0.00090
S9 0.05742 0.06708 -0.00766
S10 -0.00197 -0.00058 0.00072
S11 -0.00698 -0.00325 -0.00185
S12 -0.00023 0.00010 0.00091
S13 0.00260 0.00406 0.00092
S14 -0.00008 -0.00015 -0.00124
S15 -0.00423 -0.00741 0.00006
S16 -0.00099 -0.00127 -0.00259
S17 0.00394 -0.00836 0.01466
S18 -0.00168 0.00064 0.00132
S19 0.00070 -0.00207 -0.00021
S20 0.00026 -0.00014 0.00008
S21 -0.00184 0.00431 -0.00132
S22 -0.00056 -0.00059 -0.00243
S23 0.00191 0.00121 -0.00482
S24 -0.00176 -0.00040 0.00056
S25 0.00096 0.00014 0.00061
S26 -0.00100 0.00013 0.00018
S27 0.00005 -0.00009 0.00083
S28 0.00036 0.00043 -0.00014
S29 0.00052 -0.00111 0.00206
S30 -0.00078 -0.00004 -0.00147
S31 0.00008 -0.00091 -0.00089
S32 -0.00124 0.00055 0.00011
Cl1 0.00190 -0.00564 -0.00215
Cl2 0.00094 0.00043 0.00087
Cl3 -0.00014 -0.00103 0.00149
Cl4 0.00336 -0.00054 0.00118
Cl5 0.00152 0.00052 0.00051
Cl6 0.00156 0.00151 0.00146
Cl7 -0.00161 -0.00089 -0.00003
Cl8 0.00174 0.00079 0.00125
Ti1 -0.03821 -0.04074 0.01368
Ti2 0.00113 -0.00026 -0.00097
Ti3 -0.00034 0.00210 -0.00158
Ti4 0.00033 0.00233 0.00098
Ti5 -0.00221 0.00038 -0.00109
Ti6 -0.00359 -0.00058 0.00003
Ti7 0.00166 -0.00022 -0.00147
Ti8 0.00027 0.00144 0.00019
V1 0.00097 -0.00120 -0.00086
V2 -0.00251 -0.00136 -0.00047
Nb1 -0.00199 -0.00256 -0.00177
Nb2 0.00020 -0.00156 -0.00007
Ta1 -0.00016 0.00345 -0.00272
Ta2 -0.01054 -0.00479 -0.00999

S9 moved by 0.00503 0.00203 0.01399
P1 -0.00180 0.00043 0.00265
P2 0.00059 0.00087 -0.00066
S1 -0.00068 -0.00281 0.00108
S2 -0.00269 -0.00053 0.00097
S3 -0.00142 -0.00143 -0.00235
S4 0.00196 0.00017 0.00043
S5 -0.00083 -0.00026 0.00380
S6 0.00179 -0.00045 -0.00077
S7 0.00103 0.00067 0.00030
S8 -0.00035 -0.00049 -0.00118
S9 -0.06987 0.00163 -0.08356
S10 -0.00192 -0.00024 0.00069
S11 0.00738 0.00535 -0.00148
S12 -0.00043 0.00017 0.00066
S13 0.00239 -0.00018 -0.00911
S14 -0.00035 -0.00133 -0.00152
S15 0.00059 -0.00154 0.00053
S16 -0.00292 -0.00064 -0.00217
S17 0.00059 -0.00729 0.00956
S18 -0.00118 0.00056 0.00169
S19 -0.00041 0.00191 0.01048
S20 0.00029 -0.00032 0.00041
S21 0.00015 0.00046 -0.00186
S22 -0.00079 -0.00095 -0.00293
S23 -0.00454 0.00436 0.00483
S24 -0.00166 -0.00079 0.00058
S25 0.00105 0.00053 0.00063
S26 -0.00098 0.00004 0.00070
S27 -0.00049 0.00017 0.00029
S28 0.00250 0.00064 0.00101
S29 0.00051 -0.00040 0.00192
S30 -0.00036 -0.00060 -0.00176
S31 -0.00081 -0.00102 -0.00123
S32 -0.00114 0.00042 0.00010
Cl1 0.00033 0.00032 -0.00250
Cl2 0.00081 0.00026 0.00078
Cl3 -0.00059 -0.00131 0.00131
Cl4 0.00079 0.00013 0.00148
Cl5 0.00150 0.00036 0.00039
Cl6 0.00176 0.00132 0.00120
Cl7 0.00101 -0.00035 0.00403
Cl8 0.00201 0.00046 0.00075
Ti1 0.00966 0.00912 0.00685
Ti2 0.00118 -0.00123 0.00033
Ti3 0.00020 0.00301 -0.00193
Ti4 0.00255 0.00323 0.00250
Ti5 -0.00044 0.00124 -0.00060
Ti6 -0.00155 -0.00002 0.00114
Ti7 0.00172 -0.00015 -0.00168
Ti8 0.00061 0.00101 -0.00064
V1 0.00124 -0.00127 -0.00073
V2 -0.00201 -0.00060 0.00020
Nb1 -0.00325 -0.00206 0.00019
Nb2 -0.00111 -0.00039 -0.00084
Ta1 -0.00014 0.00275 -0.00110
Ta2 0.05857 -0.01301 0.05610

S9 moved by -0.00503 -0.00203 -0.01399
P1 -0.00218 0.00037 0.00162
P2 0.00069 0.00020 -0.00074
S1 0.00452 0.00574 -0.00139
S2 -0.00245 -0.00125 0.00151
S3 -0.00011 0.00143 -0.00086
S4 0.00150 0.00028 0.00028
S5 -0.00093 0.00125 -0.00166
S6 0.00143 -0.00032 -0.00042
S7 0.00087 0.00070 -0.00023
S8 -0.00065 -0.00100 -0.00066
S9 0.06911 -0.00075 0.07904
S10 -0.00151 -0.00056 0.00052
S11 -0.00692 -0.00708 0.00073
S12 0.00017 0.00036 0.00077
S13 -0.00124 0.00294 0.01155
S14 -0.00047 -0.00047 -0.00133
S15 -0.00289 -0.00516 0.00009
S16 0.00026 -0.00186 -0.00252
S17 0.00061 0.00761 -0.00866
S18 -0.00225 0.00106 0.00081
S19 0.00121 -0.00325 -0.01265
S20 -0.00032 0.00003 -0.00014
S21 0.00144 0.00217 0.00198
S22 -0.00052 -0.00022 -0.00194
S23 0.00628 -0.00286 -0.00863
S24 -0.00197 -0.00020 0.00062
S25 0.00135 0.00116 -0.00063
S26 -0.00142 -0.00003 0.00014
S27 0.00017 0.00114 -0.00107
S28 -0.00250 0.00036 -0.00024
S29 0.00011 0.00095 0.00100
S30 -0.00076 0.00002 -0.00122
S31 0.00009 -0.00111 -0.00103
S32 -0.00114 0.00059 -0.00021
Cl1 0.00099 -0.00044 0.00037
Cl2 0.00139 0.00024 0.00072
Cl3 -0.00001 -0.00102 0.00181
Cl4 0.00322 -0.00060 0.00149
Cl5 0.00164 0.00005 -0.00043
Cl6 0.00109 0.00188 0.00180
Cl7 -0.00347 -0.00158 -0.00324
Cl8 0.00161 0.00092 0.00146
Ti1 -0.01209 -0.00854 -0.00490
Ti2 0.00012 -0.00019 -0.00140
Ti3 0.00003 0.00188 -0.00221
Ti4 -0.00015 0.00280 0.00072
Ti5 0.00061 -0.00042 0.00172
Ti6 -0.00483 0.00108 0.00047
Ti7 0.00143 -0.00081 -0.00085
Ti8 0.00077 0.00134 0.00166
V1 0.00075 -0.00123 -0.00063
V2 -0.00131 -0.00210 -0.00124
Nb1 -0.00151 -0.00102 -0.00307
Nb2 0.00279 -0.00254 0.00077
Ta1 -0.00056 -0.00224 0.00073
Ta2 -0.05206 0.01023 -0.05023

S10 moved by 0.01500 -0.00026 -0.00020
P1 -0.00145 -0.00044 0.00099
P2 0.00115 -0.00070 -0.00138
S1 0.00175 0.00170 -0.00026
S2 -0.00571 -0.00263 0.00239
S3 -0.00055 0.00208 -0.00184
S4 0.00090 0.00171 -0.00021
S5 -0.00083 0.00086 0.00079
S6 0.00420 -0.00157 -0.00176
S7 0.00015 0.00116 -0.00043
S8 -0.00296 -0.00600 0.00066
S9 0.00123 0.00018 -0.00053
S10 -0.27450 0.03234 0.02925
S11 0.00004 -0.00069 -0.00035
S12 0.00341 0.00047 0.00081
S13 0.00078 0.00202 0.00151
S14 0.18406 -0.06060 -0.05266
S15 0.00215 -0.00576 -0.00087
S16 -0.00109 -0.00127 -0.00227
S17 0.00116 -0.00010 0.00049
S18 -0.00482 0.00158 -0.00053
S19 0.00030 -0.00061 -0.00089
S20 -0.00087 -0.00043 0.00156
S21 0.00025 0.00195 0.00081
S22 0.00190 -0.00195 -0.00339
S23 0.00098 0.00097 -0.00163
S24 -0.00160 -0.00044 0.00057
S25 0.00109 0.00076 0.00031
S26 -0.00134 0.00021 0.00061
S27 0.00022 0.00053 0.00145
S28 -0.00011 0.00012 0.00010
S29 0.00031 0.00007 0.00180
S30 -0.00030 -0.00023 -0.00143
S31 -0.00017 -0.00102 -0.00112
S32 -0.00359 0.00128 -0.00550
Cl1 0.00065 0.00057 -0.00150
Cl2 0.00112 0.00003 0.00071
Cl3 -0.00060 -0.00078 0.00100
Cl4 0.00552 0.00199 0.00140
Cl5 0.00162 -0.00019 0.00069
Cl6 0.00516 0.00162 0.00346
Cl7 -0.00138 -0.00130 0.00085
Cl8 0.00182 0.00061 0.00090
Ti1 -0.00134 -0.00125 0.00218
Ti2 0.04101 0.03245 -0.00892
Ti3 0.00024 0.00244 0.00193
Ti4 0.00107 0.00264 0.00197
Ti5 -0.00010 0.00129 -0.00118
Ti6 -0.00335 0.00083 0.00039
Ti7 0.04150 -0.00366 0.03235
Ti8 0.00002 0.00414 -0.00071
V1 0.00080 -0.00101 -0.00046
V2 -0.00240 -0.00032 0.00046
Nb1 -0.00204 -0.00101 -0.00099
Nb2 0.00114 -0.00094 0.00031
Ta1 0.00169 -0.00218 -0.00232
Ta2 0.00175 -0.00158 0.00038

S10 moved by -0.01500 0.00026 0.00020
P1 -0.00251 0.00126 0.00322
P2 0.00011 0.00176 -0.00002
S1 0.00203 0.00113 -0.00001
S2 0.00061 0.00087 0.00006
S3 -0.00104 -0.00198 -0.00146
S4 0.00261 -0.00130 0.00093
S5 -0.00090 0.00017 0.00129
S6 -0.00102 0.00085 0.00061
S7 0.00160 0.00029 0.00050
S8 0.00194 0.00459 -0.00251
S9 0.00017 0.00005 0.00033
S10 0.28591 -0.03720 -0.03150
S11 0.00022 -0.00138 -0.00040
S12 -0.00372 0.00006 0.00063
S13 0.00185 0.00026 0.00049
S14 -0.19763 0.06374 0.05406
S15 -0.00445 -0.00094 0.00150
S16 -0.00155 -0.00124 -0.00236
S17 0.00004 0.00069 0.00021
S18 0.00143 0.00003 0.00307
S19 0.00046 -0.00076 -0.00155
S20 0.00087 0.00012 -0.00134
S21 0.00137 0.00063 -0.00073
S22 -0.00325 0.00083 -0.00142
S23 0.00097 0.00059 -0.00195
S24 -0.00203 -0.00053 0.00062
S25 0.00133 0.00091 -0.00025
S26 -0.00105 -0.00020 0.00023
S27 -0.00063 0.00071 -0.00218
S28 0.00002 0.00088 0.00071
S29 0.00028 0.00051 0.00106
S30 -0.00085 -0.00033 -0.00154
S31 -0.00045 -0.00108 -0.00116
S32 0.00131 -0.00027 0.00549
Cl1 0.00068 -0.00059 -0.00065
Cl2 0.00110 0.00044 0.00080
Cl3 0.00000 -0.00151 0.00209
Cl4 -0.00145 -0.00238 0.00160
Cl5 0.00151 0.00055 -0.00067
Cl6 -0.00223 0.00160 -0.00037
Cl7 -0.00095 -0.00063 0.00013
Cl8 0.00180 0.00077 0.00130
Ti1 -0.00097 0.00185 -0.00017
Ti2 -0.04067 -0.03542 0.00848
Ti3 0.00001 0.00245 -0.00591
Ti4 0.00123 0.00327 0.00130
Ti5 0.00032 -0.00046 0.00230
Ti6 -0.00321 0.00026 0.00109
Ti7 -0.03933 0.00309 -0.03655
Ti8 0.00134 -0.00170 0.00168
V1 0.00122 -0.00151 -0.00090
V2 -0.00093 -0.00238 -0.00149
Nb1 -0.00270 -0.00207 -0.00193
Nb2 0.00056 -0.00203 -0.00036
Ta1 -0.00234 0.00260 0.00191
Ta2 0.00100 0.00001 0.00165

S10 moved by 0.00499 0.01414 -0.00021
P1 -0.00237 0.00334 0.00129
P2 0.00044 0.00146 0.00160
S1 0.00158 0.00163 -0.00010
S2 -0.00220 0.00246 -0.00018
S3 -0.00220 0.00243 -0.00166
S4 0.00125 0.00213 -0.00022
S5 -0.00053 0.00067 0.00125
S6 0.00295 -0.00063 0.00083
S7 -0.00108 0.00146 0.00081
S8 0.00080 0.00353 -0.00177
S9 0.00045 0.00041 0.00000
S10 -0.06327 -0.05911 0.00919
S11 -0.00003 -0.00098 -0.00047
S12 0.00650 0.00108 0.00207
S13 0.00115 0.00034 0.00059
S14 0.01122 -0.00150 -0.00114
S15 -0.00293 -0.00314 0.00079
S16 -0.00097 -0.00134 -0.00156
S17 0.00029 0.00039 0.00046
S18 -0.00358 0.00634 -0.00578
S19 0.00013 -0.00078 -0.00127
S20 -0.00013 0.00062 -0.00169
S21 0.00078 0.00120 -0.00031
S22 0.00110 -0.00004 -0.00121
S23 0.00101 0.00079 -0.00191
S24 -0.00198 -0.00089 0.00039
S25 0.00098 0.00070 0.00006
S26 -0.00125 0.00051 -0.00007
S27 -0.00338 0.00068 0.00038
S28 0.00002 0.00165 -0.00106
S29 0.00036 0.00023 0.00155
S30 -0.00049 -0.00002 -0.00142
S31 -0.00018 -0.00112 -0.00151
S32 0.00063 -0.00121 0.00066
Cl1 0.00071 0.00003 -0.00119
Cl2 0.00115 -0.00002 0.00062
Cl3 -0.00024 -0.00102 0.00147
Cl4 0.00525 0.00402 0.00140
Cl5 0.00132 0.00007 0.00002
Cl6 0.00215 0.00143 0.00288
Cl7 -0.00121 -0.00110 0.00043
Cl8 0.00174 0.00072 0.00073
Ti1 -0.00071 0.00003 0.00107
Ti2 0.03384 0.02424 -0.00433
Ti3 -0.00003 0.00256 -0.00147
Ti4 0.00118 0.00280 0.00201
Ti5 0.00063 0.00059 0.00122
Ti6 -0.00332 0.00066 0.00092
Ti7 0.00961 0.00872 -0.00565
Ti8 0.00256 0.00082 0.00020
V1 0.00120 -0.00108 0.00035
V2 -0.00124 -0.00100 -0.00021
Nb1 -0.00275 -0.00340 -0.00062
Nb2 0.00163 -0.00350 0.00103
Ta1 0.00008 0.00169 -0.00124
Ta2 0.00143 -0.00060 0.00174

S10 moved by -0.00499 -0.01414 0.00021
P1 -0.00169 -0.00235 0.00306
P2 0.00085 -0.00040 -0.00306
S1 0.00214 0.00116 -0.00015
S2 -0.00277 -0.00433 0.00309
S3 0.00025 -0.00221 -0.00160
S4 0.00217 -0.00217 0.00109
S5 -0.00115 0.00038 0.00084
S6 0.00028 -0.00015 -0.00166
S7 0.00305 -0.00002 -0.00079
S8 -0.00129 -0.00519 -0.00041
S9 0.00090 -0.00017 -0.00023
S10 0.06064 0.06196 -0.00887
S11 0.00029 -0.00109 -0.00028
S12 -0.00695 -0.00042 -0.00113
S13 0.00148 0.00200 0.00145
S14 -0.01011 0.00015 -0.00257
S15 0.00065 -0.00352 -0.00023
S16 -0.00165 -0.00119 -0.00308
S17 0.00089 0.00008 0.00028
S18 0.00003 -0.00473 0.00827
S19 0.00066 -0.00060 -0.00112
S20 0.00007 -0.00096 0.00218
S21 0.00089 0.00152 0.00045
S22 -0.00230 -0.00129 -0.00353
S23 0.00094 0.00075 -0.00165
S24 -0.00165 -0.00010 0.00082
S25 0.00143 0.00101 -0.00011
S26 -0.00115 -0.00056 0.00094
S27 0.00324 0.00065 -0.00123
S28 -0.00009 -0.00071 0.00195
S29 0.00025 0.00037 0.00139
S30 -0.00065 -0.00057 -0.00150
S31 -0.00049 -0.00100 -0.00076
S32 -0.00302 0.00240 -0.00066
Cl1 0.00063 -0.00009 -0.00093
Cl2 0.00104 0.00050 0.00090
Cl3 -0.00038 -0.00126 0.00167
Cl4 -0.00119 -0.00435 0.00156
Cl5 0.00181 0.00030 -0.00003
Cl6 0.00068 0.00182 0.00016
Cl7 -0.00109 -0.00084 0.00052
Cl8 0.00188 0.00067 0.00150
Ti1 -0.00154 0.00064 0.00094
Ti2 -0.03553 -0.02951 0.00465
Ti3 0.00032 0.00218 -0.00272
Ti4 0.00112 0.00312 0.00123
Ti5 -0.00051 0.00021 -0.00012
Ti6 -0.00321 0.00047 0.00055
Ti7 -0.00644 -0.00985 0.00332
Ti8 -0.00109 0.00150 0.00079
V1 0.00078 -0.00149 -0.00174
V2 -0.00207 -0.00170 -0.00080
Nb1 -0.00201 0.00053 -0.00255
Nb2 0.00006 0.00070 -0.00126
Ta1 -0.00073 -0.00129 0.00097
Ta2 0.00137 -0.00100 0.00020

S10 moved by 0.00503 0.00203 0.01399
P1 -0.00219 0.00282 0.00273
P2 0.00022 0.00024 0.00249
S1 0.00161 0.00146 -0.00038
S2 -0.00448 -0.00696 0.00789
S3 -0.00389 0.00097 -0.00185
S4 0.00167 -0.00143 0.00136
S5 -0.00078 0.00059 0.00107
S6 0.00349 0.00103 -0.00036
S7 -0.00133 0.00198 0.00050
S8 0.00121 -0.00028 -0.00274
S9 0.00036 0.00018 0.00001
S10 -0.06321 -0.00145 -0.05756
S11 -0.00012 -0.00110 -0.00046
S12 0.00649 0.00176 0.00118
S13 0.00140 0.00095 0.00093
S14 0.01142 -0.00090 -0.00168
S15 -0.00301 -0.00241 -0.00005
S16 -0.00151 -0.00151 -0.00273
S17 0.00042 0.00036 0.00073
S18 -0.00133 -0.00007 0.00464
S19 0.00024 -0.00079 -0.00115
S20 -0.00058 -0.00026 0.00194
S21 0.00041 0.00073 -0.00094
S22 0.00060 0.00093 -0.00294
S23 0.00102 0.00067 -0.00176
S24 -0.00146 0.00022 0.00038
S25 0.00100 0.00103 0.00019
S26 -0.00128 -0.00034 0.00102
S27 -0.00164 0.00114 0.00177
S28 0.00003 -0.00071 0.00172
S29 0.00064 0.00036 0.00164
S30 -0.00043 -0.00012 -0.00129
S31 -0.00012 -0.00140 -0.00115
S32 0.00015 0.00039 0.00447
Cl1 0.00045 0.00003 -0.00120
Cl2 0.00107 -0.00011 0.00085
Cl3 -0.00038 -0.00109 0.00142
Cl4 0.00253 0.00113 0.00114
Cl5 0.00164 0.00005 0.00003
Cl6 0.00505 0.00212 0.00557
Cl7 -0.00110 -0.00110 0.00053
Cl8 0.00185 0.00048 0.00083
Ti1 -0.00054 0.00093 0.00104
Ti2 0.00864 -0.00344 0.00922
Ti3 0.00171 0.00152 -0.00151
Ti4 0.00107 0.00309 0.00177
Ti5 0.00026 0.00046 0.00028
Ti6 -0.00331 0.00088 0.00055
Ti7 0.03461 -0.00049 0.02253
Ti8 0.00112 0.00129 0.00141
V1 0.00120 -0.00023 -0.00068
V2 -0.00123 -0.00089 -0.00027
Nb1 -0.00162 -0.00097 -0.00364
Nb2 0.00042 -0.00110 -0.00197
Ta1 0.00015 -0.00073 0.00142
Ta2 0.00142 0.00004 0.00102

S10 moved by -0.00503 -0.00203 -0.01399
P1 -0.00173 -0.00204 0.00149
P2 0.00094 0.00099 -0.00375
S1 0.00217 0.00132 0.00015
S2 -0.00076 0.00516 -0.00540
S3 0.00254 -0.00097 -0.00133
S4 0.00179 0.00208 -0.00071
S5 -0.00095 0.00047 0.00104
S6 -0.00016 -0.00172 -0.00097
S7 0.00327 -0.00060 -0.00032
S8 -0.00233 -0.00111 0.00105
S9 0.00104 0.00005 -0.00026
S10 0.06052 0.00037 0.06237
S11 0.00041 -0.00094 -0.00031
S12 -0.00696 -0.00170 0.00042
S13 0.00125 0.00140 0.00111
S14 -0.01031 -0.00163 -0.00056
S15 0.00077 -0.00434 0.00075
S16 -0.00113 -0.00099 -0.00192
S17 0.00071 0.00014 0.00002
S18 -0.00194 0.00210 -0.00227
S19 0.00052 -0.00058 -0.00127
S20 0.00048 0.00003 -0.00216
S21 0.00124 0.00199 0.00109
S22 -0.00188 -0.00176 -0.00198
S23 0.00094 0.00090 -0.00183
S24 -0.00217 -0.00122 0.00079
S25 0.00136 0.00068 -0.00023
S26 -0.00112 0.00038 -0.00024
S27 0.00088 0.00019 -0.00238
S28 -0.00011 0.00178 -0.00100
S29 0.00002 0.00023 0.00129
S30 -0.00071 -0.00040 -0.00171
S31 -0.00050 -0.00070 -0.00112
S32 -0.00191 0.00026 -0.00467
Cl1 0.00089 -0.00007 -0.00094
Cl2 0.00115 0.00060 0.00065
Cl3 -0.00019 -0.00123 0.00167
Cl4 0.00147 -0.00161 0.00185
Cl5 0.00148 0.00035 -0.00006
Cl6 -0.00213 0.00107 -0.00242
Cl7 -0.00125 -0.00076 0.00048
Cl8 0.00175 0.00089 0.00136
Ti1 -0.00185 -0.00034 0.00095
Ti2 -0.00732 0.00215 -0.01047
Ti3 -0.00137 0.00336 -0.00272
Ti4 0.00122 0.00282 0.00154
Ti5 -0.00003 0.00035 0.00090
Ti6 -0.00326 0.00019 0.00093
Ti7 -0.03437 0.00028 -0.02904
Ti8 0.00024 0.00096 -0.00054
V1 0.00078 -0.00233 -0.00073
V2 -0.00206 -0.00180 -0.00076
Nb1 -0.00313 -0.00225 0.00089
Nb2 0.00126 -0.00207 0.00213
Ta1 -0.00080 0.00125 -0.00186
Ta2 0.00137 -0.00171 0.00100

S11 moved by 0.01500 -0.00026 -0.00020
P1 -0.00317 0.00130 0.00206
P2 0.00088 0.00139 -0.00036
S1 0.00154 0.00086 -0.00013
S2 -0.00275 0.00123 -0.00067
S3 -0.00191 0.00026 -0.00249
S4 0.01008 -0.00257 -0.00994
S5 -0.00144 0.00048 0.00257
S6 0.00520 0.00609 -0.00117
S7 0.00101 0.00046 0.00041
S8 0.00016 0.00081 -0.00147
S9 0.00434 0.00640 0.00515
S10 -0.00182 -0.00059 0.00033
S11 -0.19027 -0.00015 0.01077
S12 -0.00020 0.00024 0.00046
S13 0.00277 -0.00030 0.00092
S14 -0.00059 -0.00086 -0.00159
S15 -0.00080 -0.00360 0.00032
S16 0.00116 -0.00572 -0.00647
S17 -0.00182 0.00005 0.00092
S18 -0.00180 0.00046 0.00161
S19 -0.00057 -0.00155 -0.00167
S20 -0.00007 -0.00099 0.00102
S21 0.00055 0.00823 -0.00065
S22 -0.00071 -0.00100 -0.00229
S23 0.01519 0.00760 -0.01136
S24 -0.00123 -0.00083 0.00049
S25 0.00094 0.00071 -0.00014
S26 -0.00087 -0.00137 0.00204
S27 -0.00058 0.00055 -0.00058
S28 0.00730 -0.01516 0.00439
S29 0.00021 0.00041 0.00156
S30 0.00626 -0.00113 0.00561
S31 -0.00201 0.00028 -0.00441
S32 -0.00095 0.00020 -0.00019
Cl1 0.01219 -0.00684 0.00414
Cl2 0.00167 -0.00024 0.00006
Cl3 -0.00125 -0.00193 0.00196
Cl4 0.00208 -0.00044 0.00124
Cl5 0.00147 0.00054 -0.00049
Cl6 0.00152 0.00111 0.00145
Cl7 -0.00093 -0.00106 -0.00033
Cl8 0.00525 -0.00288 -0.00078
Ti1 0.00969 0.00213 0.01108
Ti2 0.00226 -0.00188 0.00036
Ti3 0.00087 0.00428 -0.00304
Ti4 0.03407 -0.01174 -0.01189
Ti5 0.00074 0.00060 0.00143
Ti6 -0.00298 -0.00079 0.00295
Ti7 0.00175 -0.00033 -0.00115
Ti8 0.00044 0.00129 0.00076
V1 0.00109 -0.00081 0.00056
V2 -0.00149 -0.00082 -0.00015
Nb1 0.05762 -0.00307 0.00260
Nb2 0.00105 0.00077 -0.00292
Ta1 0.00049 0.00129 0.00037
Ta2 0.02841 0.01860 -0.00330

S11 moved by -0.01500 0.00026 0.00020
P1 -0.00070 -0.00048 0.00215
P2 0.00039 -0.00033 -0.00106
S1 0.00227 0.00193 -0.00011
S2 -0.00235 -0.00294 0.00299
S3 0.00046 -0.00024 -0.00074
S4 -0.00652 0.00303 0.01050
S5 -0.00029 0.00057 -0.00049
S6 -0.00192 -0.00664 -0.00003
S7 0.00090 0.00090 -0.00034
S8 -0.00121 -0.00227 -0.00034
S9 -0.00310 -0.00627 -0.00548
S10 -0.00163 -0.00035 0.00077
S11 0.18698 -0.00262 -0.01257
S12 -0.00006 0.00034 0.00102
S13 -0.00008 0.00273 0.00124
S14 -0.00034 -0.00103 -0.00133
S15 -0.00144 -0.00313 0.00034
S16 -0.00375 0.00316 0.00171
S17 0.00313 0.00069 -0.00030
S18 -0.00162 0.00110 0.00090
S19 0.00133 0.00030 -0.00086
S20 0.00004 0.00067 -0.00067
S21 0.00113 -0.00574 0.00075
S22 -0.00063 -0.00022 -0.00255
S23 -0.01349 -0.00613 0.00790
S24 -0.00239 -0.00014 0.00070
S25 0.00149 0.00096 0.00021
S26 -0.00146 0.00129 -0.00111
S27 0.00030 0.00072 -0.00019
S28 -0.00729 0.01594 -0.00345
S29 0.00038 0.00017 0.00129
S30 -0.00726 0.00060 -0.00830
S31 0.00146 -0.00237 0.00205
S32 -0.00139 0.00084 0.00011
Cl1 -0.01111 0.00695 -0.00640
Cl2 0.00059 0.00070 0.00145
Cl3 0.00069 -0.00045 0.00115
Cl4 0.00195 -0.00004 0.00171
Cl5 0.00167 -0.00014 0.00047
Cl6 0.00133 0.00211 0.00155
Cl7 -0.00140 -0.00084 0.00129
Cl8 -0.00163 0.00430 0.00300
Ti1 -0.01200 -0.00148 -0.00936
Ti2 -0.00087 0.00064 -0.00145
Ti3 -0.00064 0.00067 -0.00112
Ti4 -0.03347 0.01897 0.01646
Ti5 -0.00053 0.00022 -0.00031
Ti6 -0.00361 0.00185 -0.00138
Ti7 0.00147 -0.00064 -0.00122
Ti8 0.00085 0.00107 0.00023
V1 0.00092 -0.00171 -0.00195
V2 -0.00180 -0.00190 -0.00091
Nb1 -0.05750 -0.00028 -0.00565
Nb2 0.00071 -0.00363 0.00281
Ta1 -0.00121 -0.00078 -0.00071
Ta2 -0.02566 -0.02066 0.00556

S11 moved by 0.00499 0.01414 -0.00021
P1 -0.00224 -0.00022 0.00183
P2 0.00116 -0.00041 -0.00107
S1 0.00153 0.00027 0.00006
S2 0.00021 -0.00040 0.00089
S3 -0.00200 0.00294 -0.00771
S4 0.00343 -0.00164 -0.00081
S5 -0.00100 -0.00010 0.00112
S6 0.01170 0.00243 -0.00166
S7 0.00091 0.00097 -0.00012
S8 -0.00096 0.00001 -0.00052
S9 0.00156 0.00465 0.00764
S10 -0.00140 -0.00044 0.00040
S11 -0.06377 -0.16772 -0.01054
S12 -0.00028 0.00035 0.00064
S13 0.00719 0.00727 0.00958
S14 -0.00085 -0.00053 -0.00120
S15 -0.00095 -0.00306 0.00036
S16 0.00010 -0.00432 -0.00413
S17 0.00483 0.01002 -0.00349
S18 -0.00180 0.00087 0.00104
S19 -0.00048 0.00491 -0.00955
S20 -0.00069 -0.00009 0.00074
S21 0.00321 0.00654 -0.00211
S22 -0.00086 -0.00080 -0.00196
S23 0.01031 -0.00138 -0.00596
S24 -0.00201 -0.00036 0.00035
S25 0.00113 0.00147 -0.00065
S26 -0.00042 -0.00032 0.00054
S27 -0.00034 0.00138 -0.00171
S28 -0.01047 0.01142 0.00063
S29 0.00024 0.00080 0.00098
S30 0.00243 -0.00289 0.00058
S31 -0.00230 -0.00263 0.00390
S32 -0.00121 0.00080 -0.00030
Cl1 0.00015 -0.00005 -0.00220
Cl2 0.00068 0.00020 0.00053
Cl3 -0.00296 0.00639 0.00229
Cl4 0.00187 -0.00032 0.00144
Cl5 0.00174 -0.00038 -0.00045
Cl6 0.00103 0.00189 0.00165
Cl7 -0.00082 -0.00168 0.00053
Cl8 0.00063 -0.00031 0.00093
Ti1 0.00427 0.01112 0.00726
Ti2 0.00082 -0.00147 0.00049
Ti3 0.00086 0.00147 -0.00152
Ti4 -0.00099 0.01530 0.00632
Ti5 0.00067 -0.00033 0.00216
Ti6 -0.00236 0.00386 0.00078
Ti7 0.00160 -0.00077 -0.00110
Ti8 0.00075 0.00128 0.00070
V1 0.00159 -0.00186 -0.00061
V2 -0.00123 -0.00096 -0.00147
Nb1 0.01345 0.02044 0.00259
Nb2 0.00150 0.00037 -0.00002
Ta1 0.00078 -0.00020 0.00328
Ta2 0.02012 0.07619 -0.00140

S11 moved by -0.00499 -0.01414 0.00021
P1 -0.00164 0.00102 0.00240
P2 0.00010 0.00149 -0.00034
S1 0.00226 0.00256 -0.00030
S2 -0.00521 -0.00136 0.00156
S3 0.00050 -0.00284 0.00443
S4 -0.00010 0.00211 0.00166
S5 -0.00073 0.00114 0.00099
S6 -0.00812 -0.00305 0.00050
S7 0.00094 0.00043 0.00027
S8 -0.00005 -0.00154 -0.00132
S9 -0.00024 -0.00454 -0.00807
S10 -0.00200 -0.00031 0.00087
S11 0.06611 0.17308 0.00880
S12 -0.00002 0.00016 0.00079
S13 -0.00468 -0.00511 -0.00782
S14 0.00009 -0.00125 -0.00159
S15 -0.00127 -0.00376 0.00037
S16 -0.00276 0.00181 -0.00051
S17 -0.00377 -0.00966 0.00425
S18 -0.00161 0.00078 0.00148
S19 0.00127 -0.00633 0.00723
S20 0.00065 -0.00019 -0.00048
S21 -0.00163 -0.00407 0.00224
S22 -0.00044 -0.00035 -0.00289
S23 -0.00857 0.00297 0.00242
S24 -0.00163 -0.00062 0.00083
S25 0.00129 0.00020 0.00072
S26 -0.00193 0.00030 0.00028
S27 0.00002 -0.00004 0.00100
S28 0.01047 -0.01067 0.00024
S29 0.00036 -0.00023 0.00187
S30 -0.00363 0.00231 -0.00356
S31 0.00175 0.00058 -0.00615
S32 -0.00106 0.00018 0.00020
Cl1 0.00133 -0.00009 0.00008
Cl2 0.00155 0.00025 0.00097
Cl3 0.00234 -0.00852 0.00088
Cl4 0.00220 -0.00017 0.00143
Cl5 0.00138 0.00081 0.00043
Cl6 0.00179 0.00133 0.00131
Cl7 -0.00152 -0.00017 0.00048
Cl8 0.00304 0.00166 0.00126
Ti1 -0.00666 -0.01059 -0.00519
Ti2 0.00040 0.00001 -0.00155
Ti3 -0.00056 0.00344 -0.00271
Ti4 0.00318 -0.00963 -0.00295
Ti5 -0.00049 0.00116 -0.00105
Ti6 -0.00423 -0.00278 0.00076
Ti7 0.00148 -0.00018 -0.00156
Ti8 0.00048 0.00105 0.00022
V1 0.00042 -0.00064 -0.00074
V2 -0.00203 -0.00178 0.00042
Nb1 -0.01795 -0.02340 -0.00548
Nb2 0.00018 -0.00331 -0.00005
Ta1 -0.00154 0.00071 -0.00362
Ta2 -0.01948 -0.08437 0.00423

S11 moved by 0.00503 0.00203 0.01399
P1 -0.00036 -0.00178 0.00303
P2 0.00047 0.00040 -0.00067
S1 0.00377 -0.00033 0.00192
S2 -0.00234 -0.00050 0.00062
S3 -0.00106 -0.00276 0.00116
S4 -0.00954 0.00454 0.00510
S5 -0.00180 0.00083 0.00276
S6 0.00320 0.00129 -0.00206
S7 0.00097 0.00045 -0.00015
S8 -0.00062 -0.00131 -0.00034
S9 0.00120 0.00432 0.00149
S10 -0.00167 -0.00055 0.00045
S11 -0.05397 -0.04077 -0.10393
S12 -0.00032 0.00047 0.00084
S13 0.00413 0.00712 0.00537
S14 -0.00058 -0.00064 -0.00132
S15 -0.00093 -0.00339 0.00013
S16 0.00036 -0.00322 -0.00519
S17 0.00183 0.00204 0.00084
S18 -0.00134 0.00068 0.00150
S19 -0.00081 -0.01136 0.00648
S20 0.00038 -0.00026 0.00003
S21 0.00125 0.00236 0.00025
S22 -0.00101 -0.00051 -0.00242
S23 0.00066 -0.00019 -0.00391
S24 -0.00182 -0.00059 0.00058
S25 0.00080 0.00000 0.00066
S26 0.00136 -0.00062 0.00076
S27 -0.00044 -0.00048 0.00050
S28 0.00184 -0.00126 -0.00232
S29 0.00046 -0.00043 0.00156
S30 0.00959 -0.00102 0.00183
S31 -0.00309 0.00068 0.00634
S32 -0.00110 0.00057 0.00027
Cl1 0.00705 -0.00341 -0.00018
Cl2 0.00036 0.00040 0.00083
Cl3 -0.00087 0.00110 0.00116
Cl4 0.00184 -0.00019 0.00148
Cl5 0.00140 -0.00017 0.00031
Cl6 0.00149 0.00143 0.00138
Cl7 -0.00140 -0.00082 0.00122
Cl8 0.00030 0.00092 0.00154
Ti1 0.01233 0.00178 0.04342
Ti2 0.00024 -0.00064 0.00029
Ti3 0.00041 0.00294 -0.00121
Ti4 -0.00266 0.01165 0.00899
Ti5 0.00144 0.00207 0.00233
Ti6 -0.00157 0.00141 0.00016
Ti7 0.00192 -0.00046 -0.00192
Ti8 0.00069 0.00136 0.00017
V1 0.00177 -0.00201 -0.00110
V2 -0.00189 -0.00107 -0.00024
Nb1 0.01746 0.00288 0.01886
Nb2 -0.00073 -0.00051 0.00003
Ta1 0.00049 0.00421 -0.00248
Ta2 0.01049 0.02331 0.00273

S11 moved by -0.00503 -0.00203 -0.01399
P1 -0.00359 0.00262 0.00116
P2 0.00080 0.00066 -0.00074
S1 -0.00004 0.00323 -0.00227
S2 -0.00277 -0.00129 0.00184
S3 -0.00041 0.00285 -0.00442
S4 0.01313 -0.00411 -0.00449
S5 0.00006 0.00018 -0.00074
S6 -0.00001 -0.00209 0.00084
S7 0.00094 0.00091 0.00021
S8 -0.00042 -0.00016 -0.00148
S9 0.00011 -0.00415 -0.00166
S10 -0.00175 -0.00028 0.00075
S11 0.05468 0.03830 0.10645
S12 0.00005 0.00009 0.00061
S13 -0.00147 -0.00495 -0.00344
S14 -0.00025 -0.00117 -0.00154
S15 -0.00133 -0.00331 0.00049
S16 -0.00302 0.00072 0.00057
S17 -0.00061 -0.00140 -0.00018
S18 -0.00208 0.00094 0.00101
S19 0.00156 0.00982 -0.00879
S20 -0.00041 -0.00002 0.00024
S21 0.00040 0.00029 -0.00017
S22 -0.00031 -0.00065 -0.00243
S23 0.00139 0.00177 0.00025
S24 -0.00181 -0.00038 0.00061
S25 0.00162 0.00170 -0.00062
S26 -0.00366 0.00059 0.00012
S27 0.00013 0.00176 -0.00127
S28 -0.00201 0.00237 0.00308
S29 0.00013 0.00101 0.00129
S30 -0.01042 0.00050 -0.00467
S31 0.00234 -0.00261 -0.00847
S32 -0.00119 0.00045 -0.00036
Cl1 -0.00585 0.00343 -0.00198
Cl2 0.00187 0.00006 0.00068
Cl3 0.00029 -0.00341 0.00193
Cl4 0.00216 -0.00028 0.00151
Cl5 0.00174 0.00057 -0.00033
Cl6 0.00135 0.00178 0.00163
Cl7 -0.00092 -0.00109 -0.00027
Cl8 0.00332 0.00046 0.00071
Ti1 -0.01576 -0.00118 -0.04485
Ti2 0.00106 -0.00076 -0.00139
Ti3 -0.00019 0.00197 -0.00291
Ti4 0.00508 -0.00582 -0.00592
Ti5 -0.00124 -0.00124 -0.00120
Ti6 -0.00501 -0.00038 0.00140
Ti7 0.00122 -0.00051 -0.00060
Ti8 0.00067 0.00098 0.00083
V1 0.00023 -0.00051 -0.00025
V2 -0.00141 -0.00165 -0.00082
Nb1 -0.02204 -0.00589 -0.02178
Nb2 0.00244 -0.00247 -0.00003
Ta1 -0.00123 -0.00380 0.00216
Ta2 -0.00757 -0.02448 -0.00035

S12 moved by 0.01500 -0.00026 -0.00020
P1 0.00090 0.00337 0.00093
P2 0.00363 -0.00021 0.00247
S1 0.00208 0.00411 -0.00096
S2 -0.00287 -0.00118 0.00097
S3 0.00714 -0.00098 -0.01745
S4 0.00082 0.00037 -0.00017
S5 0.00398 0.00644 0.00005
S6 0.00125 -0.00075 0.00167
S7 0.00309 -0.00398 -0.00414
S8 0.01170 -0.01007 0.00590
S9 0.00063 0.00025 -0.00040
S10 0.00209 0.00551 0.00565
S11 0.00006 -0.00115 -0.00053
S12 -0.18012 0.01326 0.01145
S13 0.00123 0.00132 0.00106
S14 0.00045 -0.00204 -0.00242
S15 -0.00125 -0.00360 -0.00006
S16 -0.00178 -0.00186 -0.00135
S17 0.00052 0.00005 0.00049
S18 -0.00203 0.00043 0.00105
S19 0.00031 -0.00083 -0.00133
S20 -0.00097 -0.00068 0.00043
S21 0.00074 0.00139 0.00022
S22 -0.00099 0.00158 -0.00320
S23 0.00098 0.00064 -0.00190
S24 -0.00227 0.00039 -0.00016
S25 0.00142 0.00051 0.00271
S26 -0.00110 -0.00012 0.00032
S27 0.00860 -0.01476 0.00063
S28 -0.00024 0.00044 0.00038
S29 0.00554 0.00022 0.00745
S30 -0.00101 -0.00031 -0.00152
S31 -0.00004 -0.00291 -0.00269
S32 0.01121 0.00594 -0.01047
Cl1 0.00105 0.00020 -0.00157
Cl2 0.00017 0.00011 0.00115
Cl3 -0.00042 -0.00098 0.00078
Cl4 0.00258 -0.00065 0.00126
Cl5 0.00205 -0.00027 0.00029
Cl6 0.00208 0.00111 0.00100
Cl7 -0.00119 -0.00156 0.00073
Cl8 0.00086 0.00105 0.00093
Ti1 -0.00088 -0.00052 0.00192
Ti2 0.01684 0.00208 0.01001
Ti3 -0.00022 0.00375 -0.00009
Ti4 0.00123 0.00297 0.00313
Ti5 0.00044 0.00109 -0.00036
Ti6 -0.00324 0.00202 0.00050
Ti7 0.01766 0.01020 -0.00004
Ti8 0.00013 0.00182 0.00136
V1 0.03432 -0.01722 -0.01429
V2 -0.00170 -0.00101 -0.00024
Nb1 -0.00207 -0.00122 -0.00111
Nb2 0.00112 -0.00103 0.00022
Ta1 0.05399 -0.00228 -0.00205
Ta2 0.00155 -0.00052 0.00130

S12 moved by -0.01500 0.00026 0.00020
P1 -0.00483 -0.00260 0.00332
P2 -0.00235 0.00131 -0.00392
S1 0.00165 -0.00136 0.00075
S2 -0.00229 -0.00059 0.00145
S3 -0.00875 0.00105 0.01440
S4 0.00268 0.00010 0.00086
S5 -0.00583 -0.00560 0.00200
S6 0.00193 -0.00002 -0.00278
S7 -0.00126 0.00542 0.00425
S8 -0.01250 0.00840 -0.00762
S9 0.00078 -0.00003 0.00021
S10 -0.00537 -0.00616 -0.00429
S11 0.00020 -0.00093 -0.00021
S12 0.18400 -0.01209 -0.00950
S13 0.00139 0.00098 0.00094
S14 -0.00129 0.00019 -0.00046
S15 -0.00101 -0.00311 0.00070
S16 -0.00087 -0.00066 -0.00329
S17 0.00069 0.00055 0.00020
S18 -0.00142 0.00115 0.00148
S19 0.00044 -0.00053 -0.00111
S20 0.00096 0.00035 -0.00015
S21 0.00087 0.00120 -0.00011
S22 -0.00035 -0.00266 -0.00166
S23 0.00096 0.00093 -0.00167
S24 -0.00137 -0.00137 0.00134
S25 0.00096 0.00121 -0.00274
S26 -0.00130 0.00013 0.00051
S27 -0.00904 0.01624 -0.00141
S28 0.00015 0.00056 0.00041
S29 -0.00507 0.00030 -0.00477
S30 -0.00013 -0.00025 -0.00146
S31 -0.00062 0.00080 0.00040
S32 -0.01326 -0.00485 0.01018
Cl1 0.00029 -0.00023 -0.00054
Cl2 0.00204 0.00043 0.00038
Cl3 -0.00017 -0.00133 0.00232
Cl4 0.00143 0.00018 0.00172
Cl5 0.00108 0.00067 -0.00030
Cl6 0.00076 0.00210 0.00200
Cl7 -0.00114 -0.00036 0.00024
Cl8 0.00274 0.00036 0.00134
Ti1 -0.00145 0.00111 0.00009
Ti2 -0.01563 -0.00358 -0.01100
Ti3 0.00046 0.00113 -0.00404
Ti4 0.00109 0.00294 0.00011
Ti5 -0.00024 -0.00026 0.00146
Ti6 -0.00328 -0.00096 0.00097
Ti7 -0.01461 -0.01110 -0.00263
Ti8 0.00120 0.00052 -0.00037
V1 -0.03085 0.01355 0.01194
V2 -0.00159 -0.00170 -0.00080
Nb1 -0.00267 -0.00183 -0.00176
Nb2 0.00057 -0.00190 -0.00025
Ta1 -0.05990 0.00324 0.00213
Ta2 0.00120 -0.00106 0.00072

S12 moved by 0.00499 0.01414 -0.00021
P1 -0.00099 -0.00017 0.00297
P2 0.00200 0.00015 0.00040
S1 0.00428 0.00263 -0.00045
S2 -0.00253 -0.00065 0.00074
S3 0.00199 -0.00338 -0.00507
S4 0.00177 0.00357 -0.00595
S5 0.00972 0.00369 -0.00015
S6 0.00152 -0.00099 -0.00085
S7 0.00243 -0.00298 -0.00196
S8 -0.00209 -0.00260 -0.00129
S9 0.00099 0.00025 -0.00044
S10 -0.00013 0.00226 0.00403
S11 0.00007 -0.00094 -0.00024
S12 -0.05188 -0.12342 -0.02020
S13 0.00101 0.00144 0.00112
S14 0.00101 0.00343 0.00233
S15 -0.00166 -0.00380 0.00042
S16 -0.00137 -0.00171 -0.00255
S17 0.00062 0.00008 0.00025
S18 0.00127 0.00495 -0.00287
S19 0.00008 -0.00047 -0.00123
S20 -0.00142 0.00297 -0.00358
S21 0.00074 0.00169 0.00057
S22 -0.00103 0.00095 -0.00366
S23 0.00085 0.00106 -0.00171
S24 -0.00187 -0.00023 0.00061
S25 0.00122 0.00049 0.00103
S26 -0.00144 0.00122 -0.00111
S27 -0.01079 0.01257 0.00022
S28 -0.00024 0.00186 -0.00119
S29 0.00289 -0.00071 0.00319
S30 -0.00055 -0.00007 -0.00241
S31 -0.00176 -0.00135 -0.00060
S32 0.00663 0.00233 -0.00537
Cl1 0.00061 -0.00006 -0.00107
Cl2 -0.00122 0.00504 0.00241
Cl3 -0.00035 -0.00141 0.00121
Cl4 0.00200 0.00007 0.00154
Cl5 0.00144 0.00069 -0.00008
Cl6 0.00220 0.00126 0.00122
Cl7 -0.00192 -0.00028 0.00072
Cl8 0.00097 0.00137 0.00296
Ti1 -0.00179 -0.00092 0.00250
Ti2 0.01028 0.01353 0.01098
Ti3 -0.00049 0.00394 -0.00094
Ti4 0.00168 0.00259 0.00125
Ti5 0.00065 0.00145 0.00041
Ti6 -0.00196 -0.00063 0.00018
Ti7 0.01381 0.04845 0.00545
Ti8 0.00179 0.00156 -0.00098
V1 -0.00318 0.00984 0.00612
V2 -0.00167 -0.00179 -0.00036
Nb1 -0.00197 -0.00378 0.00327
Nb2 0.00207 -0.00411 0.00554
Ta1 0.01406 0.02059 0.00112
Ta2 0.00167 -0.00155 0.00147

S12 moved by -0.00499 -0.01414 0.00021
P1 -0.00297 0.00094 0.00126
P2 -0.00070 0.00092 -0.00179
S1 -0.00063 0.00017 0.00023
S2 -0.00265 -0.00107 0.00168
S3 -0.00339 0.00342 0.00164
S4 0.00170 -0.00319 0.00682
S5 -0.01174 -0.00279 0.00222
S6 0.00171 0.00024 -0.00035
S7 -0.00051 0.00433 0.00201
S8 0.00094 0.00118 -0.00057
S9 0.00041 -0.00002 0.00020
S10 -0.00314 -0.00304 -0.00261
S11 0.00020 -0.00111 -0.00052
S12 0.05058 0.11926 0.02236
S13 0.00163 0.00088 0.00090
S14 -0.00182 -0.00512 -0.00492
S15 -0.00065 -0.00291 0.00020
S16 -0.00127 -0.00080 -0.00210
S17 0.00056 0.00043 0.00047
S18 -0.00466 -0.00317 0.00531
S19 0.00068 -0.00090 -0.00120
S20 0.00134 -0.00325 0.00375
S21 0.00090 0.00098 -0.00046
S22 -0.00021 -0.00204 -0.00123
S23 0.00108 0.00050 -0.00188
S24 -0.00176 -0.00075 0.00058
S25 0.00116 0.00121 -0.00102
S26 -0.00097 -0.00121 0.00195
S27 0.01035 -0.01109 -0.00105
S28 0.00016 -0.00086 0.00201
S29 -0.00225 0.00129 -0.00026
S30 -0.00059 -0.00049 -0.00055
S31 0.00107 -0.00073 -0.00166
S32 -0.00873 -0.00131 0.00512
Cl1 0.00073 0.00001 -0.00106
Cl2 0.00347 -0.00465 -0.00094
Cl3 -0.00023 -0.00089 0.00188
Cl4 0.00199 -0.00053 0.00145
Cl5 0.00170 -0.00030 0.00006
Cl6 0.00066 0.00194 0.00179
Cl7 -0.00040 -0.00163 0.00025
Cl8 0.00264 0.00003 -0.00072
Ti1 -0.00055 0.00150 -0.00047
Ti2 -0.00893 -0.01500 -0.01227
Ti3 0.00069 0.00099 -0.00316
Ti4 0.00066 0.00331 0.00200
Ti5 -0.00046 -0.00060 0.00069
Ti6 -0.00458 0.00170 0.00131
Ti7 -0.00944 -0.04517 -0.00832
Ti8 -0.00041 0.00080 0.00198
V1 0.00531 -0.01221 -0.00759
V2 -0.00164 -0.00094 -0.00069
Nb1 -0.00280 0.00070 -0.00622
Nb2 -0.00035 0.00120 -0.00560
Ta1 -0.01498 -0.02014 -0.00148
Ta2 0.00114 -0.00007 0.00053

S12 moved by 0.00503 0.00203 0.01399
P1 -0.00065 0.00145 0.00157
P2 0.00156 0.00123 -0.00143
S1 0.00195 0.00239 -0.00060
S2 0.00053 -0.00438 0.00602
S3 -0.01146 0.00248 0.01035
S4 0.00031 -0.00300 0.00397
S5 0.00164 0.00206 -0.00029
S6 0.00112 -0.00139 0.00120
S7 0.00212 -0.00150 -0.00340
S8 0.00722 -0.00564 0.00160
S9 0.00077 -0.00001 -0.00028
S10 -0.00021 0.00341 0.00256
S11 -0.00016 -0.00102 -0.00018
S12 -0.05254 -0.03986 -0.11880
S13 0.00113 0.00161 0.00122
S14 0.00102 0.00371 0.00229
S15 -0.00181 -0.00330 -0.00023
S16 -0.00138 -0.00116 -0.00204
S17 0.00088 -0.00002 0.00052
S18 -0.00164 0.00031 0.00151
S19 0.00031 -0.00054 -0.00116
S20 0.00003 -0.00595 0.00434
S21 0.00051 0.00146 0.00037
S22 -0.00084 -0.00096 -0.00303
S23 0.00086 0.00090 -0.00153
S24 -0.00185 -0.00069 0.00021
S25 0.00364 0.00073 0.00145
S26 -0.00143 -0.00133 0.00178
S27 0.00251 -0.00298 -0.00318
S28 -0.00027 -0.00094 0.00205
S29 0.01103 -0.00042 0.00471
S30 -0.00059 -0.00119 -0.00109
S31 -0.00171 -0.00057 -0.00155
S32 -0.00264 -0.00005 -0.00182
Cl1 0.00055 -0.00005 -0.00053
Cl2 0.00027 0.00213 0.00109
Cl3 -0.00095 -0.00094 0.00196
Cl4 0.00266 -0.00043 0.00130
Cl5 0.00153 0.00022 -0.00008
Cl6 0.00150 0.00176 0.00167
Cl7 -0.00117 -0.00123 0.00019
Cl8 -0.00050 0.00316 0.00564
Ti1 -0.00073 0.00030 0.00210
Ti2 0.01329 0.01313 0.04712
Ti3 0.00134 0.00092 -0.00121
Ti4 0.00242 0.00219 0.00056
Ti5 -0.00046 0.00168 -0.00080
Ti6 -0.00276 0.00012 0.00051
Ti7 0.01134 0.01338 0.01121
Ti8 0.00017 0.00181 0.00185
V1 -0.00314 0.00717 0.00920
V2 -0.00165 -0.00120 -0.00095
Nb1 -0.00108 0.00370 -0.00490
Nb2 0.00131 0.00301 -0.00283
Ta1 0.01450 0.00472 0.01948
Ta2 0.00164 -0.00044 0.00028

S12 moved by -0.00503 -0.00203 -0.01399
P1 -0.00326 -0.00062 0.00265
P2 -0.00030 -0.00016 -0.00004
S1 0.00180 0.00044 0.00035
S2 -0.00562 0.00256 -0.00338
S3 0.00983 -0.00245 -0.01342
S4 0.00313 0.00337 -0.00323
S5 -0.00335 -0.00100 0.00238
S6 0.00217 0.00059 -0.00231
S7 -0.00019 0.00287 0.00342
S8 -0.00807 0.00401 -0.00340
S9 0.00063 0.00024 0.00006
S10 -0.00308 -0.00403 -0.00144
S11 0.00042 -0.00105 -0.00056
S12 0.05120 0.04043 0.11543
S13 0.00150 0.00070 0.00080
S14 -0.00188 -0.00524 -0.00514
S15 -0.00049 -0.00338 0.00081
S16 -0.00127 -0.00135 -0.00260
S17 0.00031 0.00055 0.00018
S18 -0.00184 0.00123 0.00108
S19 0.00045 -0.00083 -0.00125
S20 -0.00006 0.00578 -0.00412
S21 0.00112 0.00119 -0.00025
S22 -0.00047 -0.00025 -0.00180
S23 0.00108 0.00066 -0.00204
S24 -0.00178 -0.00030 0.00099
S25 -0.00134 0.00099 -0.00144
S26 -0.00097 0.00135 -0.00095
S27 -0.00267 0.00408 0.00240
S28 0.00018 0.00195 -0.00126
S29 -0.01072 0.00095 -0.00195
S30 -0.00055 0.00064 -0.00189
S31 0.00104 -0.00151 -0.00071
S32 0.00017 0.00107 0.00182
Cl1 0.00078 0.00001 -0.00160
Cl2 0.00194 -0.00162 0.00044
Cl3 0.00035 -0.00136 0.00115
Cl4 0.00134 -0.00004 0.00170
Cl5 0.00162 0.00016 0.00007
Cl6 0.00136 0.00145 0.00135
Cl7 -0.00115 -0.00070 0.00077
Cl8 0.00418 -0.00184 -0.00353
Ti1 -0.00158 0.00029 -0.00006
Ti2 -0.01072 -0.01420 -0.04394
Ti3 -0.00113 0.00397 -0.00290
Ti4 -0.00011 0.00373 0.00268
Ti5 0.00062 -0.00083 0.00189
Ti6 -0.00375 0.00096 0.00096
Ti7 -0.00808 -0.01457 -0.01365
Ti8 0.00119 0.00055 -0.00079
V1 0.00528 -0.00976 -0.01039
V2 -0.00167 -0.00152 -0.00010
Nb1 -0.00364 -0.00676 0.00203
Nb2 0.00037 -0.00598 0.00277
Ta1 -0.01540 -0.00427 -0.01984
Ta2 0.00115 -0.00116 0.00170

S13 moved by 0.01500 -0.00026 -0.00020
P1 -0.00140 0.00123 0.00058
P2 0.00063 0.00060 -0.00059
S1 0.00401 0.00084 0.00119
S2 -0.00271 -0.00035 0.00134
S3 -0.00154 -0.00095 -0.00129
S4 0.00625 0.00555 0.00124
S5 -0.00236 0.00115 0.00266
S6 0.00206 -0.00059 -0.00035
S7 0.00073 0.00066 0.00001
S8 -0.00032 -0.00128 -0.00101
S9 0.18476 -0.06753 -0.05385
S10 -0.00226 -0.00037 0.00088
S11 0.00168 0.00439 0.00107
S12 -0.00023 -0.00003 0.00060
S13 -0.21655 0.06798 0.06602
S14 0.00041 0.00064 -0.00117
S15 -0.00247 -0.00395 0.00007
S16 0.00148 -0.00318 -0.00283
S17 0.00225 -0.00080 0.00258
S18 -0.00210 0.00093 0.00132
S19 0.00008 -0.00012 0.00134
S20 -0.00010 -0.00017 -0.00015
S21 -0.00141 0.00247 0.00129
S22 -0.00008 -0.00045 -0.00132
S23 0.00032 0.00017 -0.00323
S24 -0.00185 -0.00058 0.00034
S25 0.00121 0.00059 0.00025
S26 -0.00150 0.00019 0.00082
S27 -0.00044 0.00057 -0.00012
S28 0.00437 0.00226 0.00902
S29 0.00030 0.00020 0.00164
S30 0.00028 0.00001 -0.00169
S31 -0.00053 -0.00105 -0.00090
S32 -0.00103 0.00036 -0.00018
Cl1 0.00074 -0.00150 -0.00201
Cl2 0.00094 0.00019 0.00088
Cl3 -0.00042 -0.00121 0.00147
Cl4 0.00456 -0.00087 0.00093
Cl5 0.00141 0.00025 0.00022
Cl6 0.00135 0.00171 0.00132
Cl7 -0.00207 -0.00108 -0.00009
Cl8 0.00186 0.00055 0.00088
Ti1 0.00600 -0.00213 -0.00146
Ti2 0.00138 -0.00070 -0.00019
Ti3 0.00042 0.00330 -0.00192
Ti4 0.00258 0.00318 0.00187
Ti5 -0.00021 0.00035 0.00034
Ti6 -0.00219 0.00028 0.00167
Ti7 0.00154 0.00036 -0.00120
Ti8 0.00309 0.00071 0.00001
V1 0.00110 -0.00119 -0.00078
V2 -0.00110 -0.00202 0.00029
Nb1 -0.00460 -0.00126 -0.00052
Nb2 0.00183 -0.00131 0.00058
Ta1 -0.00018 0.00107 -0.00119
Ta2 0.01010 -0.00808 -0.02671

S13 moved by -0.01500 0.00026 0.00020
P1 -0.00253 -0.00037 0.00365
P2 0.00064 0.00046 -0.00082
S1 -0.00028 0.00201 -0.00153
S2 -0.00242 -0.00143 0.00110
S3 0.00011 0.00104 -0.00196
S4 -0.00264 -0.00497 -0.00051
S5 0.00064 -0.00013 -0.00067
S6 0.00114 -0.00018 -0.00087
S7 0.00116 0.00074 0.00010
S8 -0.00075 -0.00021 -0.00079
S9 -0.19562 0.07292 0.05829
S10 -0.00116 -0.00053 0.00026
S11 -0.00146 -0.00662 -0.00185
S12 -0.00005 0.00060 0.00086
S13 0.23084 -0.07068 -0.06838
S14 -0.00129 -0.00251 -0.00173
S15 0.00027 -0.00275 0.00062
S16 -0.00410 0.00064 -0.00180
S17 -0.00107 0.00143 -0.00198
S18 -0.00133 0.00068 0.00120
S19 0.00064 -0.00126 -0.00390
S20 0.00007 -0.00013 0.00045
S21 0.00304 0.00016 -0.00121
S22 -0.00123 -0.00075 -0.00355
S23 0.00160 0.00139 -0.00037
S24 -0.00179 -0.00039 0.00085
S25 0.00123 0.00108 -0.00019
S26 -0.00090 -0.00019 0.00001
S27 0.00015 0.00074 -0.00063
S28 -0.00439 -0.00122 -0.00815
S29 0.00029 0.00038 0.00120
S30 -0.00143 -0.00056 -0.00128
S31 -0.00004 -0.00106 -0.00136
S32 -0.00130 0.00068 0.00010
Cl1 0.00060 0.00150 -0.00008
Cl2 0.00130 0.00026 0.00062
Cl3 -0.00016 -0.00111 0.00165
Cl4 -0.00043 0.00035 0.00197
Cl5 0.00172 0.00015 -0.00022
Cl6 0.00149 0.00152 0.00166
Cl7 -0.00025 -0.00080 0.00112
Cl8 0.00180 0.00082 0.00131
Ti1 -0.00829 0.00249 0.00354
Ti2 -0.00004 -0.00059 -0.00089
Ti3 -0.00015 0.00157 -0.00227
Ti4 -0.00035 0.00277 0.00137
Ti5 0.00041 0.00047 0.00079
Ti6 -0.00438 0.00082 -0.00021
Ti7 0.00164 -0.00134 -0.00122
Ti8 -0.00177 0.00158 0.00090
V1 0.00091 -0.00133 -0.00059
V2 -0.00216 -0.00070 -0.00130
Nb1 -0.00010 -0.00178 -0.00234
Nb2 -0.00008 -0.00160 -0.00062
Ta1 -0.00057 -0.00063 0.00090
Ta2 -0.00712 0.00652 0.02869

S13 moved by 0.00499 0.01414 -0.00021
P1 -0.00141 0.00076 0.00130
P2 0.00088 0.00009 -0.00081
S1 0.00156 0.00374 0.00033
S2 -0.00244 -0.00082 0.00101
S3 0.00069 0.00117 -0.00213
S4 0.00678 0.00471 0.00061
S5 0.00017 -0.00030 -0.00290
S6 0.00143 -0.00074 -0.00062
S7 0.00088 0.00090 0.00003
S8 -0.00079 -0.00070 -0.00072
S9 0.01169 -0.00724 -0.00375
S10 -0.00110 -0.00150 0.00034
S11 -0.00057 0.00757 0.00577
S12 0.00001 0.00040 0.00105
S13 -0.01070 -0.07649 -0.00669
S14 0.00062 0.00553 -0.00051
S15 -0.00158 -0.00344 0.00045
S16 -0.00059 -0.00198 -0.00232
S17 -0.00204 -0.00089 0.00326
S18 -0.00183 0.00082 0.00098
S19 0.00062 -0.00035 -0.00184
S20 -0.00047 -0.00010 0.00009
S21 0.00114 0.00777 -0.01395
S22 -0.00030 -0.00034 -0.00104
S23 0.00150 -0.00050 -0.00109
S24 -0.00193 -0.00033 0.00055
S25 0.00164 0.00193 -0.00081
S26 -0.00148 -0.00015 0.00045
S27 -0.00018 0.00120 -0.00121
S28 0.00127 -0.00038 0.00346
S29 0.00018 0.00102 0.00108
S30 -0.00010 -0.00010 -0.00139
S31 -0.00051 -0.00135 -0.00077
S32 -0.00117 0.00059 -0.00023
Cl1 0.00069 0.00106 -0.00066
Cl2 0.00116 0.00019 0.00075
Cl3 -0.00028 -0.00098 0.00168
Cl4 0.00271 -0.00055 0.00133
Cl5 0.00165 0.00007 -0.00005
Cl6 0.00135 0.00173 0.00160
Cl7 -0.00133 -0.00087 0.00031
Cl8 0.00156 0.00078 0.00125
Ti1 -0.00986 0.04824 0.00478
Ti2 0.00119 -0.00026 -0.00075
Ti3 0.00018 0.00193 -0.00208
Ti4 0.00261 0.00300 0.00041
Ti5 -0.00053 0.00101 0.00241
Ti6 -0.00336 0.00098 0.00128
Ti7 0.00162 -0.00032 -0.00114
Ti8 0.00068 0.00144 0.00065
V1 0.00104 -0.00133 -0.00068
V2 -0.00187 -0.00194 -0.00076
Nb1 -0.00376 -0.00058 -0.00077
Nb2 0.00140 -0.00063 0.00052
Ta1 -0.00102 -0.00292 0.00194
Ta2 0.00233 0.00943 0.00999

S13 moved by -0.00499 -0.01414 0.00021
P1 -0.00249 0.00003 0.00289
P2 0.00038 0.00098 -0.00059
S1 0.00220 -0.00088 -0.00064
S2 -0.00266 -0.00099 0.00146
S3 -0.00215 -0.00105 -0.00114
S4 -0.00322 -0.00427 0.00008
S5 -0.00190 0.00127 0.00487
S6 0.00175 -0.00002 -0.00056
S7 0.00103 0.00046 0.00004
S8 -0.00023 -0.00081 -0.00111
S9 -0.00869 0.00688 0.00309
S10 -0.00234 0.00071 0.00089
S11 0.00087 -0.00943 -0.00635
S12 -0.00027 0.00014 0.00040
S13 0.01229 0.07648 0.00971
S14 -0.00149 -0.00760 -0.00237
S15 -0.00065 -0.00325 0.00019
S16 -0.00205 -0.00053 -0.00231
S17 0.00332 0.00146 -0.00262
S18 -0.00158 0.00081 0.00153
S19 0.00010 -0.00101 -0.00059
S20 0.00045 -0.00019 0.00017
S21 0.00046 -0.00521 0.01428
S22 -0.00102 -0.00082 -0.00382
S23 0.00048 0.00202 -0.00249
S24 -0.00170 -0.00064 0.00064
S25 0.00078 -0.00026 0.00087
S26 -0.00091 0.00015 0.00038
S27 -0.00013 0.00007 0.00046
S28 -0.00139 0.00138 -0.00265
S29 0.00040 -0.00046 0.00177
S30 -0.00105 -0.00046 -0.00159
S31 -0.00013 -0.00075 -0.00150
S32 -0.00111 0.00041 0.00013
Cl1 0.00062 -0.00112 -0.00146
Cl2 0.00107 0.00030 0.00076
Cl3 -0.00031 -0.00133 0.00143
Cl4 0.00135 0.00003 0.00162
Cl5 0.00148 0.00032 0.00004
Cl6 0.00149 0.00148 0.00140
Cl7 -0.00100 -0.00105 0.00066
Cl8 0.00206 0.00060 0.00096
Ti1 0.00679 -0.04431 -0.00296
Ti2 0.00006 -0.00112 -0.00035
Ti3 0.00006 0.00297 -0.00206
Ti4 -0.00028 0.00295 0.00284
Ti5 0.00074 -0.00019 -0.00125
Ti6 -0.00316 0.00010 0.00023
Ti7 0.00149 -0.00065 -0.00145
Ti8 0.00062 0.00093 0.00034
V1 0.00096 -0.00119 -0.00068
V2 -0.00144 -0.00079 -0.00031
Nb1 -0.00096 -0.00245 -0.00200
Nb2 0.00030 -0.00230 -0.00053
Ta1 0.00031 0.00341 -0.00224
Ta2 0.00045 -0.01123 -0.00854

S13 moved by 0.00503 0.00203 0.01399
P1 -0.00137 -0.00016 0.00073
P2 0.00055 0.00049 -0.00069
S1 0.00216 0.00061 0.00210
S2 -0.00280 -0.00101 0.00094
S3 -0.00137 -0.00003 -0.00210
S4 0.00154 0.00202 -0.00044
S5 -0.00085 -0.00453 0.00149
S6 0.00156 -0.00059 -0.00053
S7 0.00098 0.00053 -0.00023
S8 -0.00079 -0.00080 -0.00058
S9 0.00265 -0.00156 -0.01054
S10 -0.00131 -0.00116 0.00046
S11 0.00057 0.01069 0.00417
S12 -0.00006 0.00030 0.00091
S13 -0.00356 -0.02185 -0.09551
S14 -0.00043 0.00204 -0.00103
S15 -0.00165 -0.00381 0.00013
S16 0.00025 -0.00203 -0.00314
S17 -0.00009 -0.00055 -0.00147
S18 -0.00106 0.00061 0.00051
S19 0.00686 -0.00170 0.00274
S20 0.00012 0.00028 -0.00001
S21 0.00122 -0.00590 0.00799
S22 0.00017 0.00094 0.00248
S23 -0.00096 0.00399 0.00146
S24 -0.00194 -0.00044 0.00055
S25 0.00101 0.00044 0.00048
S26 -0.00077 -0.00027 0.00016
S27 -0.00003 0.00017 -0.00015
S28 0.00777 0.00108 0.00587
S29 0.00048 -0.00008 0.00172
S30 -0.00069 -0.00015 -0.00177
S31 -0.00021 -0.00033 -0.00033
S32 -0.00122 0.00055 0.00007
Cl1 0.00047 0.00057 -0.00175
Cl2 0.00085 0.00048 0.00108
Cl3 -0.00031 -0.00074 0.00129
Cl4 0.00284 -0.00055 0.00121
Cl5 0.00148 -0.00005 0.00042
Cl6 0.00133 0.00171 0.00153
Cl7 -0.00134 -0.00089 0.00078
Cl8 0.00135 0.00105 0.00130
Ti1 -0.00111 0.00850 0.01041
Ti2 0.00117 -0.00043 -0.00061
Ti3 0.00022 0.00245 -0.00133
Ti4 0.00231 0.00126 0.00187
Ti5 0.00023 0.00085 -0.00040
Ti6 -0.00353 0.00039 -0.00107
Ti7 0.00172 -0.00040 -0.00159
Ti8 0.00084 0.00146 0.00052
V1 0.00123 -0.00164 -0.00118
V2 -0.00138 -0.00168 -0.00049
Nb1 -0.00386 -0.00084 0.00072
Nb2 0.00113 -0.00215 0.00113
Ta1 0.00062 0.00211 -0.00073
Ta2 -0.01296 0.01071 0.07042

S13 moved by -0.00503 -0.00203 -0.01399
P1 -0.00257 0.00093 0.00346
P2 0.00072 0.00056 -0.00073
S1 0.00162 0.00211 -0.00232
S2 -0.00234 -0.00078 0.00153
S3 -0.00014 0.00003 -0.00111
S4 0.00189 -0.00161 0.00113
S5 -0.00087 0.00575 0.00058
S6 0.00165 -0.00018 -0.00066
S7 0.00093 0.00084 0.00029
S8 -0.00023 -0.00070 -0.00123
S9 0.00016 0.00124 0.00979
S10 -0.00211 0.00034 0.00074
S11 -0.00022 -0.01235 -0.00483
S12 -0.00019 0.00025 0.00052
S13 0.00566 0.02415 0.09342
S14 -0.00040 -0.00383 -0.00180
S15 -0.00068 -0.00290 0.00048
S16 -0.00289 -0.00048 -0.00149
S17 0.00129 0.00099 0.00218
S18 -0.00239 0.00100 0.00200
S19 -0.00598 0.00032 -0.00498
S20 -0.00016 -0.00056 0.00027
S21 0.00040 0.00844 -0.00770
S22 -0.00153 -0.00218 -0.00756
S23 0.00284 -0.00241 -0.00508
S24 -0.00170 -0.00053 0.00065
S25 0.00139 0.00124 -0.00048
S26 -0.00160 0.00027 0.00066
S27 -0.00028 0.00112 -0.00063
S28 -0.00778 -0.00013 -0.00513
S29 0.00014 0.00065 0.00119
S30 -0.00049 -0.00042 -0.00122
S31 -0.00049 -0.00176 -0.00192
S32 -0.00106 0.00047 -0.00017
Cl1 0.00086 -0.00062 -0.00037
Cl2 0.00134 0.00004 0.00045
Cl3 -0.00028 -0.00156 0.00181
Cl4 0.00122 0.00005 0.00174
Cl5 0.00166 0.00044 -0.00044
Cl6 0.00152 0.00151 0.00148
Cl7 -0.00098 -0.00102 0.00019
Cl8 0.00224 0.00035 0.00094
Ti1 -0.00117 -0.00791 -0.00851
Ti2 0.00013 -0.00096 -0.00048
Ti3 0.00001 0.00245 -0.00279
Ti4 0.00006 0.00465 0.00139
Ti5 -0.00006 -0.00002 0.00154
Ti6 -0.00296 0.00070 0.00254
Ti7 0.00142 -0.00057 -0.00094
Ti8 0.00052 0.00091 0.00051
V1 0.00076 -0.00089 -0.00020
V2 -0.00193 -0.00107 -0.00060
Nb1 -0.00087 -0.00212 -0.00357
Nb2 0.00057 -0.00076 -0.00105
Ta1 -0.00129 -0.00160 0.00034
Ta2 0.01467 -0.01189 -0.06387

S14 moved by 0.01500 -0.00026 -0.00020
P1 -0.00264 0.00148 0.00199
P2 -0.00005 0.00065 0.00048
S1 0.00167 0.00163 -0.00010
S2 0.00057 -0.00004 0.00274
S3 0.00297 0.00834 -0.00101
S4 0.00167 -0.00148 0.00109
S5 -0.00038 0.00051 0.00160
S6 0.00000 0.00112 0.00154
S7 0.00270 -0.00073 -0.00088
S8 0.00170 -0.00290 -0.00278
S9 -0.00015 0.00003 0.00027
S10 0.19564 -0.05971 -0.05026
S11 -0.00002 -0.00153 -0.00046
S12 0.00081 0.00129 0.00164
S13 0.00211 0.00185 0.00055
S14 -0.22253 0.07561 0.06461
S15 -0.00156 -0.00207 0.00001
S16 -0.00144 -0.00114 -0.00182
S17 -0.00016 0.00055 0.00022
S18 0.00144 0.00244 0.00173
S19 0.00025 -0.00086 -0.00167
S20 -0.00007 0.00035 -0.00181
S21 0.00138 0.00086 0.00062
S22 -0.00233 0.00190 -0.00132
S23 0.00102 0.00051 -0.00203
S24 -0.00189 -0.00001 0.00062
S25 0.00106 0.00097 0.00022
S26 -0.00113 -0.00023 0.00019
S27 0.00377 0.00263 0.00779
S28 -0.00009 0.00084 0.00064
S29 0.00077 0.00065 0.00140
S30 -0.00092 -0.00003 -0.00132
S31 -0.00030 -0.00126 -0.00136
S32 0.00108 -0.00165 -0.00183
Cl1 0.00055 -0.00062 -0.00105
Cl2 0.00112 0.00020 0.00070
Cl3 -0.00018 -0.00170 0.00185
Cl4 -0.00107 -0.00051 0.00138
Cl5 0.00135 0.00016 -0.00075
Cl6 -0.00146 0.00139 0.00109
Cl7 -0.00104 -0.00086 -0.00030
Cl8 0.00181 0.00062 0.00105
Ti1 0.00006 0.00123 0.00077
Ti2 0.00343 -0.03150 0.00424
Ti3 0.00211 0.00363 -0.00364
Ti4 0.00126 0.00346 0.00170
Ti5 0.00121 0.00044 0.00162
Ti6 -0.00318 0.00067 0.00130
Ti7 0.00460 -0.00063 -0.03330
Ti8 0.00407 -0.00029 0.00416
V1 0.00139 -0.00088 -0.00035
V2 0.00068 -0.00225 -0.00149
Nb1 -0.00257 -0.00223 -0.00257
Nb2 0.00067 -0.00276 -0.00032
Ta1 -0.00112 0.00111 0.00055
Ta2 0.00139 0.00071 0.00208

S14 moved by -0.01500 0.00026 0.00020
P1 -0.00135 -0.00054 0.00224
P2 0.00128 0.00045 -0.00175
S1 0.00209 0.00119 -0.00016
S2 -0.00557 -0.00169 -0.00019
S3 -0.00481 -0.00833 -0.00227
S4 0.00181 0.00182 -0.00032
S5 -0.00136 0.00052 0.00049
S6 0.00315 -0.00185 -0.00259
S7 -0.00078 0.00214 0.00096
S8 -0.00251 0.00134 0.00082
S9 0.00152 0.00019 -0.00047
S10 -0.18624 0.05402 0.04728
S11 0.00027 -0.00056 -0.00029
S12 -0.00108 -0.00070 -0.00015
S13 0.00052 0.00044 0.00146
S14 0.21014 -0.07164 -0.06247
S15 -0.00052 -0.00471 0.00059
S16 -0.00118 -0.00141 -0.00280
S17 0.00134 0.00002 0.00047
S18 -0.00474 -0.00074 0.00082
S19 0.00050 -0.00051 -0.00077
S20 0.00004 -0.00062 0.00196
S21 0.00022 0.00175 -0.00054
S22 0.00096 -0.00293 -0.00353
S23 0.00091 0.00105 -0.00155
S24 -0.00173 -0.00097 0.00054
S25 0.00136 0.00070 -0.00018
S26 -0.00127 0.00023 0.00063
S27 -0.00445 -0.00140 -0.00862
S28 0.00003 0.00015 0.00016
S29 -0.00018 -0.00007 0.00147
S30 -0.00024 -0.00054 -0.00166
S31 -0.00037 -0.00085 -0.00093
S32 -0.00314 0.00253 0.00170
Cl1 0.00077 0.00061 -0.00109
Cl2 0.00111 0.00029 0.00083
Cl3 -0.00043 -0.00059 0.00122
Cl4 0.00502 -0.00002 0.00165
Cl5 0.00179 0.00022 0.00078
Cl6 0.00427 0.00184 0.00189
Cl7 -0.00128 -0.00113 0.00128
Cl8 0.00182 0.00078 0.00117
Ti1 -0.00235 -0.00059 0.00120
Ti2 -0.00264 0.02919 -0.00499
Ti3 -0.00190 0.00106 -0.00049
Ti4 0.00107 0.00245 0.00157
Ti5 -0.00098 0.00036 -0.00046
Ti6 -0.00334 0.00042 0.00018
Ti7 -0.00196 -0.00015 0.02979
Ti8 -0.00274 0.00260 -0.00346
V1 0.00061 -0.00164 -0.00102
V2 -0.00407 -0.00033 0.00058
Nb1 -0.00218 -0.00077 -0.00038
Nb2 0.00101 -0.00023 0.00035
Ta1 0.00042 -0.00063 -0.00091
Ta2 0.00140 -0.00227 -0.00004

S14 moved by 0.00499 0.01414 -0.00021
P1 -0.00264 -0.00018 0.00355
P2 0.00070 0.00017 0.00048
S1 0.00189 0.00131 -0.00030
S2 -0.00231 -0.00063 0.00328
S3 0.00191 0.00552 -0.00191
S4 0.00345 0.00000 -0.00017
S5 -0.00106 0.00021 0.00124
S6 0.00229 0.00271 -0.00266
S7 0.00172 0.00033 -0.00042
S8 0.00238 0.00094 -0.00373
S9 0.00055 -0.00076 -0.00037
S10 0.00319 0.00131 0.00277
S11 0.00015 -0.00089 -0.00023
S12 -0.00075 0.00527 0.00484
S13 0.00323 0.00755 0.00242
S14 -0.00472 -0.07445 -0.01013
S15 0.00093 -0.00281 0.00007
S16 -0.00156 -0.00130 -0.00284
S17 0.00018 0.00022 0.00010
S18 -0.00192 0.00163 0.00279
S19 0.00023 -0.00057 -0.00108
S20 -0.00031 0.00060 -0.00176
S21 0.00144 0.00183 0.00185
S22 -0.00019 0.00342 -0.01002
S23 0.00091 0.00077 -0.00185
S24 -0.00153 -0.00036 0.00054
S25 0.00085 0.00087 -0.00020
S26 -0.00122 0.00009 0.00037
S27 -0.00005 0.00044 0.00244
S28 -0.00011 0.00115 -0.00022
S29 0.00053 0.00047 0.00130
S30 -0.00045 0.00031 -0.00213
S31 -0.00051 -0.00107 -0.00103
S32 0.00116 -0.00166 -0.00138
Cl1 0.00023 -0.00014 -0.00095
Cl2 0.00103 0.00041 0.00098
Cl3 -0.00017 -0.00133 0.00164
Cl4 0.00080 0.00006 0.00171
Cl5 0.00144 0.00029 0.00002
Cl6 0.00070 0.00193 0.00118
Cl7 -0.00097 -0.00119 0.00054
Cl8 0.00173 0.00060 0.00102
Ti1 -0.00017 0.00164 0.00069
Ti2 -0.01279 0.03541 0.00836
Ti3 0.00116 0.00095 -0.00290
Ti4 0.00139 0.00319 0.00151
Ti5 0.00071 0.00034 0.00132
Ti6 -0.00301 0.00017 0.00057
Ti7 -0.00109 0.01246 -0.00365
Ti8 0.00105 -0.00017 -0.00049
V1 0.00151 -0.00053 -0.00067
V2 -0.00123 -0.00100 0.00009
Nb1 -0.00266 -0.00366 -0.00045
Nb2 0.00019 -0.00231 0.00142
Ta1 -0.00019 0.00116 0.00154
Ta2 0.00203 -0.00077 0.00086

S14 moved by -0.00499 -0.01414 0.00021
P1 -0.00136 0.00121 0.00069
P2 0.00062 0.00087 -0.00197
S1 0.00184 0.00150 0.00007
S2 -0.00266 -0.00121 -0.00047
S3 -0.00382 -0.00528 -0.00127
S4 -0.00006 0.00005 0.00104
S5 -0.00061 0.00085 0.00087
S6 0.00092 -0.00352 0.00183
S7 0.00020 0.00108 0.00042
S8 -0.00295 -0.00265 0.00159
S9 0.00079 0.00101 0.00013
S10 -0.00810 -0.00057 -0.00140
S11 0.00009 -0.00117 -0.00053
S12 0.00042 -0.00469 -0.00390
S13 -0.00050 -0.00501 -0.00033
S14 0.00508 0.07566 0.00622
S15 -0.00331 -0.00376 0.00049
S16 -0.00106 -0.00122 -0.00177
S17 0.00099 0.00026 0.00064
S18 -0.00161 -0.00010 -0.00015
S19 0.00056 -0.00082 -0.00132
S20 0.00026 -0.00092 0.00223
S21 0.00023 0.00086 -0.00173
S22 -0.00104 -0.00467 0.00515
S23 0.00103 0.00078 -0.00171
S24 -0.00211 -0.00064 0.00067
S25 0.00156 0.00084 0.00016
S26 -0.00118 -0.00012 0.00052
S27 -0.00008 0.00088 -0.00326
S28 0.00002 -0.00021 0.00112
S29 0.00008 0.00012 0.00166
S30 -0.00070 -0.00091 -0.00080
S31 -0.00016 -0.00104 -0.00125
S32 -0.00359 0.00283 0.00134
Cl1 0.00110 0.00009 -0.00120
Cl2 0.00116 0.00006 0.00053
Cl3 -0.00046 -0.00094 0.00148
Cl4 0.00311 -0.00059 0.00128
Cl5 0.00171 0.00006 -0.00004
Cl6 0.00217 0.00129 0.00187
Cl7 -0.00132 -0.00078 0.00040
Cl8 0.00190 0.00079 0.00120
Ti1 -0.00209 -0.00105 0.00133
Ti2 0.01433 -0.04130 -0.00895
Ti3 -0.00094 0.00392 -0.00119
Ti4 0.00092 0.00272 0.00175
Ti5 -0.00058 0.00048 -0.00023
Ti6 -0.00352 0.00097 0.00091
Ti7 0.00430 -0.01357 0.00137
Ti8 0.00036 0.00257 0.00159
V1 0.00049 -0.00204 -0.00068
V2 -0.00209 -0.00172 -0.00116
Nb1 -0.00206 0.00078 -0.00273
Nb2 0.00148 -0.00051 -0.00167
Ta1 -0.00051 -0.00078 -0.00200
Ta2 0.00079 -0.00080 0.00111

S14 moved by 0.00503 0.00203 0.01399
P1 -0.00190 0.00149 0.00157
P2 0.00002 0.00191 -0.00125
S1 0.00147 0.00121 -0.00014
S2 -0.00274 0.00083 0.00184
S3 -0.00076 0.00271 -0.00231
S4 0.00149 -0.00152 0.00129
S5 -0.00063 0.00034 0.00142
S6 0.00208 -0.00725 0.00440
S7 0.00182 0.00019 -0.00009
S8 0.00183 -0.00242 -0.00289
S9 0.00020 -0.00016 -0.00005
S10 0.00337 0.00212 0.00238
S11 -0.00001 -0.00093 -0.00028
S12 -0.00079 0.00489 0.00518
S13 0.00210 0.00315 0.00126
S14 -0.00443 -0.02125 -0.07424
S15 0.00121 -0.00366 0.00142
S16 -0.00107 -0.00129 -0.00216
S17 0.00063 -0.00027 -0.00047
S18 -0.00130 0.00296 0.00106
S19 0.00046 -0.00050 -0.00113
S20 0.00174 -0.00072 -0.00007
S21 0.00237 0.00366 0.00586
S22 -0.00013 -0.00176 0.00070
S23 0.00092 0.00071 -0.00183
S24 -0.00203 -0.00099 0.00061
S25 0.00125 0.00074 -0.00006
S26 -0.00121 -0.00004 0.00047
S27 0.00252 0.00155 0.00544
S28 -0.00011 0.00007 0.00101
S29 0.00014 0.00018 0.00117
S30 -0.00048 -0.00073 -0.00090
S31 -0.00051 -0.00093 -0.00121
S32 0.00203 -0.00226 0.00194
Cl1 0.00050 0.00000 -0.00096
Cl2 0.00105 0.00018 0.00068
Cl3 -0.00013 -0.00111 0.00153
Cl4 0.00133 -0.00060 0.00171
Cl5 0.00109 0.00036 -0.00020
Cl6 0.00003 0.00186 0.00179
Cl7 -0.00093 -0.00117 0.00028
Cl8 0.00173 0.00092 0.00121
Ti1 -0.00042 0.00097 0.00068
Ti2 -0.00252 -0.00092 0.01281
Ti3 0.00033 0.00149 -0.00324
Ti4 0.00145 0.00275 0.00136
Ti5 0.00081 0.00062 0.00220
Ti6 -0.00309 0.00035 0.00102
Ti7 -0.01201 0.01424 0.03329
Ti8 0.00152 -0.00021 -0.00112
V1 0.00149 -0.00109 0.00004
V2 -0.00114 -0.00082 -0.00027
Nb1 -0.00302 -0.00044 -0.00226
Nb2 0.00059 -0.00089 -0.00194
Ta1 -0.00015 0.00210 0.00050
Ta2 0.00200 -0.00066 0.00092

S14 moved by -0.00503 -0.00203 -0.01399
P1 -0.00200 -0.00076 0.00263
P2 0.00119 -0.00077 0.00010
S1 0.00231 0.00159 -0.00010
S2 -0.00249 -0.00249 0.00055
S3 -0.00059 -0.00267 -0.00088
S4 0.00198 0.00215 -0.00062
S5 -0.00110 0.00073 0.00069
S6 0.00122 0.00647 -0.00564
S7 0.00006 0.00118 0.00018
S8 -0.00297 0.00099 0.00118
S9 0.00119 0.00040 -0.00019
S10 -0.00827 -0.00244 0.00046
S11 0.00029 -0.00114 -0.00049
S12 0.00043 -0.00489 -0.00364
S13 0.00055 -0.00082 0.00076
S14 0.00495 0.01894 0.07475
S15 -0.00358 -0.00297 -0.00074
S16 -0.00158 -0.00121 -0.00249
S17 0.00051 0.00077 0.00120
S18 -0.00195 -0.00097 0.00133
S19 0.00029 -0.00087 -0.00131
S20 -0.00187 0.00052 -0.00012
S21 -0.00068 -0.00091 -0.00560
S22 -0.00119 0.00099 -0.00566
S23 0.00101 0.00086 -0.00177
S24 -0.00159 0.00003 0.00056
S25 0.00111 0.00097 0.00005
S26 -0.00120 0.00009 0.00031
S27 -0.00331 -0.00020 -0.00601
S28 0.00002 0.00102 -0.00029
S29 0.00053 0.00040 0.00177
S30 -0.00067 0.00021 -0.00211
S31 -0.00016 -0.00117 -0.00108
S32 -0.00380 0.00289 -0.00222
Cl1 0.00084 -0.00004 -0.00119
Cl2 0.00118 0.00032 0.00085
Cl3 -0.00046 -0.00122 0.00153
Cl4 0.00265 0.00015 0.00132
Cl5 0.00206 0.00001 0.00017
Cl6 0.00277 0.00131 0.00118
Cl7 -0.00141 -0.00074 0.00070
Cl8 0.00188 0.00046 0.00098
Ti1 -0.00195 -0.00039 0.00132
Ti2 0.00385 -0.00045 -0.01405
Ti3 -0.00011 0.00344 -0.00084
Ti4 0.00087 0.00317 0.00195
Ti5 -0.00056 0.00025 -0.00105
Ti6 -0.00345 0.00072 0.00048
Ti7 0.01531 -0.01538 -0.04067
Ti8 -0.00011 0.00257 0.00212
V1 0.00051 -0.00141 -0.00144
V2 -0.00216 -0.00192 -0.00077
Nb1 -0.00175 -0.00282 -0.00050
Nb2 0.00112 -0.00233 0.00213
Ta1 -0.00053 -0.00172 -0.00095
Ta2 0.00082 -0.00091 0.00112

S15 moved by 0.01500 -0.00026 -0.00020
P1 -0.00151 0.00214 0.00187
P2 0.00077 -0.00011 0.00041
S1 0.00150 0.00101 -0.00040
S2 -0.00242 -0.00108 0.00166
S3 -0.00285 -0.00187 -0.00371
S4 0.00179 -0.00032 0.00052
S5 -0.00107 0.00076 0.00081
S6 0.00129 -0.00035 -0.00036
S7 0.00479 0.00358 0.00567
S8 -0.00021 -0.00205 -0.00103
S9 0.00325 0.00237 0.00045
S10 0.00167 -0.00349 -0.00217
S11 0.00046 -0.00098 -0.00030
S12 -0.00026 -0.00022 0.00008
S13 -0.00001 0.00114 0.00100
S14 -0.00081 0.00161 0.00100
S15 -0.11826 -0.01847 -0.02703
S16 -0.00154 -0.00232 -0.00196
S17 0.00284 0.00115 0.00232
S18 -0.00165 0.00131 0.00106
S19 0.00064 -0.00058 -0.00112
S20 -0.00022 0.00015 -0.00025
S21 -0.00030 0.00126 -0.00009
S22 -0.00071 -0.00028 -0.00250
S23 0.00076 0.00059 -0.00190
S24 -0.00210 -0.00002 -0.00056
S25 0.00107 0.00043 -0.00052
S26 -0.00100 0.00003 0.00046
S27 -0.00293 0.00014 -0.00142
S28 0.00049 -0.00109 -0.00115
S29 0.00010 0.00018 0.00163
S30 -0.00068 -0.00054 -0.00177
S31 -0.00060 -0.00121 -0.00095
S32 -0.00078 0.00028 -0.00106
Cl1 -0.00084 0.00193 -0.00106
Cl2 0.00086 0.00015 0.00092
Cl3 -0.00158 -0.00226 0.00254
Cl4 0.01255 -0.00632 0.00226
Cl5 0.00159 0.00017 0.00291
Cl6 0.00872 0.00524 -0.00303
Cl7 -0.00271 -0.00123 0.00132
Cl8 0.00166 0.00081 0.00111
Ti1 -0.00041 0.00027 0.00127
Ti2 0.00025 0.00060 -0.00076
Ti3 0.02760 0.03341 -0.00725
Ti4 0.00215 0.00376 0.00167
Ti5 0.00050 0.00045 0.00049
Ti6 -0.00229 0.00056 0.00034
Ti7 0.00148 -0.00088 -0.00002
Ti8 0.03090 0.00246 0.04237
V1 0.00095 -0.00102 -0.00066
V2 0.03746 -0.01867 -0.01261
Nb1 -0.00235 -0.00023 -0.00151
Nb2 0.00086 -0.00167 0.00096
Ta1 0.00196 0.00058 -0.00052
Ta2 -0.00078 -0.00130 0.00053

S15 moved by -0.01500 0.00026 0.00020
P1 -0.00246 -0.00129 0.00228
P2 0.00050 0.00112 -0.00179
S1 0.00225 0.00177 0.00013
S2 -0.00269 -0.00071 0.00091
S3 0.00128 0.00204 0.00078
S4 0.00165 0.00069 0.00025
S5 -0.00063 0.00029 0.00129
S6 0.00195 -0.00040 -0.00074
S7 -0.00308 -0.00184 -0.00568
S8 -0.00070 0.00047 -0.00087
S9 -0.00188 -0.00212 -0.00070
S10 -0.00485 0.00278 0.00342
S11 -0.00020 -0.00111 -0.00050
S12 -0.00009 0.00073 0.00133
S13 0.00266 0.00119 0.00104
S14 0.00013 -0.00322 -0.00370
S15 0.11691 0.01096 0.02755
S16 -0.00106 -0.00022 -0.00266
S17 -0.00171 -0.00070 -0.00155
S18 -0.00174 0.00039 0.00143
S19 0.00013 -0.00085 -0.00139
S20 0.00015 -0.00041 0.00043
S21 0.00196 0.00148 0.00017
S22 -0.00059 -0.00082 -0.00234
S23 0.00114 0.00087 -0.00175
S24 -0.00152 -0.00096 0.00173
S25 0.00131 0.00130 0.00047
S26 -0.00139 -0.00003 0.00036
S27 0.00255 0.00140 0.00069
S28 -0.00055 0.00210 0.00194
S29 0.00056 0.00038 0.00132
S30 -0.00047 -0.00002 -0.00121
S31 -0.00014 -0.00087 -0.00124
S32 -0.00142 0.00067 0.00091
Cl1 0.00238 -0.00191 -0.00097
Cl2 0.00126 0.00042 0.00061
Cl3 0.00096 -0.00025 0.00049
Cl4 -0.00859 0.00604 0.00068
Cl5 0.00157 0.00031 -0.00305
Cl6 -0.00608 -0.00214 0.00609
Cl7 0.00037 -0.00073 -0.00049
Cl8 0.00191 0.00063 0.00119
Ti1 -0.00190 0.00034 0.00066
Ti2 0.00083 -0.00227 -0.00021
Ti3 -0.02669 -0.02962 0.00314
Ti4 0.00025 0.00215 0.00168
Ti5 -0.00036 0.00034 0.00066
Ti6 -0.00423 0.00060 0.00119
Ti7 0.00156 -0.00005 -0.00278
Ti8 -0.02903 -0.00028 -0.04278
V1 0.00100 -0.00149 -0.00067
V2 -0.04245 0.01734 0.01285
Nb1 -0.00240 -0.00282 -0.00141
Nb2 0.00085 -0.00130 -0.00099
Ta1 -0.00278 -0.00009 0.00027
Ta2 0.00365 -0.00031 0.00147

S15 moved by 0.00499 0.01414 -0.00021
P1 -0.00138 -0.00142 0.00317
P2 0.00089 0.00262 -0.00034
S1 0.00134 0.00112 -0.00043
S2 -0.00325 -0.00053 0.00135
S3 -0.00381 0.00491 0.00033
S4 0.00141 0.00079 0.00042
S5 -0.00083 0.00138 0.00093
S6 0.00201 -0.00006 -0.00057
S7 0.00581 0.00403 0.00821
S8 -0.00048 0.00009 -0.00127
S9 0.00442 0.00395 0.00048
S10 -0.00287 -0.00062 0.00118
S11 0.00002 -0.00059 -0.00038
S12 -0.00045 -0.00016 0.00078
S13 0.00027 0.00126 0.00072
S14 0.00051 -0.00022 -0.00158
S15 -0.05492 -0.11258 -0.00893
S16 -0.00349 0.00129 -0.00195
S17 0.00200 0.00054 0.00155
S18 -0.00175 0.00067 0.00131
S19 0.00042 -0.00078 -0.00105
S20 0.00015 -0.00073 0.00013
S21 0.00036 0.00114 0.00015
S22 -0.00112 -0.00068 -0.00201
S23 0.00079 0.00170 -0.00272
S24 -0.00257 -0.00099 0.00178
S25 0.00067 0.00083 -0.00003
S26 -0.00111 0.00001 0.00030
S27 -0.00064 -0.00099 0.00064
S28 -0.00145 0.00024 0.00097
S29 0.00029 0.00006 0.00222
S30 -0.00058 -0.00037 -0.00131
S31 -0.00053 0.00009 -0.00245
S32 -0.00116 0.00002 0.00015
Cl1 0.00161 0.00672 -0.00347
Cl2 0.00106 0.00047 0.00072
Cl3 -0.00144 0.00368 -0.00502
Cl4 -0.00124 -0.00176 0.00147
Cl5 0.00109 -0.00037 -0.00115
Cl6 0.00787 -0.00084 -0.00163
Cl7 -0.00256 0.00238 -0.00740
Cl8 0.00169 0.00070 0.00083
Ti1 -0.00002 -0.00216 0.00213
Ti2 0.00287 -0.00168 -0.00068
Ti3 0.03622 0.06568 -0.00818
Ti4 0.00175 0.00034 0.00457
Ti5 0.00013 0.00177 -0.00014
Ti6 -0.00232 -0.00050 0.00382
Ti7 0.00192 0.00014 -0.00175
Ti8 0.01416 0.01620 0.01711
V1 0.00110 -0.00153 -0.00050
V2 -0.00503 0.00938 0.00213
Nb1 -0.00132 -0.00241 -0.00182
Nb2 0.00114 -0.00098 -0.00027
Ta1 0.00224 -0.00064 -0.00310
Ta2 0.00017 -0.00067 0.00052

S15 moved by -0.00499 -0.01414 0.00021
P1 -0.00254 0.00222 0.00106
P2 0.00039 -0.00160 -0.00109
S1 0.00244 0.00174 0.00014
S2 -0.00188 -0.00128 0.00104
S3 0.00248 -0.00493 -0.00364
S4 0.00210 -0.00029 0.00028
S5 -0.00088 -0.00036 0.00112
S6 0.00115 -0.00071 -0.00067
S7 -0.00403 -0.00278 -0.00802
S8 -0.00062 -0.00155 -0.00051
S9 -0.00287 -0.00361 -0.00066
S10 -0.00057 -0.00036 -0.00015
S11 0.00026 -0.00148 -0.00037
S12 0.00016 0.00081 0.00071
S13 0.00233 0.00104 0.00128
S14 -0.00154 -0.00174 -0.00140
S15 0.05472 0.11026 0.00838
S16 0.00079 -0.00376 -0.00266
S17 -0.00080 0.00002 -0.00086
S18 -0.00170 0.00087 0.00120
S19 0.00035 -0.00060 -0.00138
S20 -0.00019 0.00043 0.00023
S21 0.00126 0.00147 -0.00003
S22 -0.00022 -0.00055 -0.00285
S23 0.00114 -0.00017 -0.00084
S24 -0.00106 0.00001 -0.00061
S25 0.00178 0.00084 0.00010
S26 -0.00127 -0.00003 0.00053
S27 0.00053 0.00259 -0.00136
S28 0.00135 0.00075 -0.00019
S29 0.00030 0.00051 0.00062
S30 -0.00059 -0.00019 -0.00167
S31 -0.00016 -0.00222 0.00021
S32 -0.00122 0.00106 -0.00022
Cl1 -0.00024 -0.00694 0.00142
Cl2 0.00113 0.00004 0.00081
Cl3 0.00094 -0.00605 0.00829
Cl4 0.00553 0.00131 0.00133
Cl5 0.00213 0.00091 0.00127
Cl6 -0.00509 0.00412 0.00461
Cl7 0.00006 -0.00428 0.00816
Cl8 0.00194 0.00070 0.00139
Ti1 -0.00235 0.00278 -0.00006
Ti2 -0.00147 0.00055 -0.00042
Ti3 -0.03860 -0.06551 0.00481
Ti4 0.00055 0.00565 -0.00143
Ti5 0.00004 -0.00098 0.00124
Ti6 -0.00414 0.00164 -0.00244
Ti7 0.00130 -0.00110 -0.00047
Ti8 -0.01243 -0.01383 -0.01584
V1 0.00092 -0.00099 -0.00088
V2 0.00179 -0.01218 -0.00309
Nb1 -0.00337 -0.00059 -0.00101
Nb2 0.00057 -0.00191 0.00023
Ta1 -0.00310 0.00110 0.00283
Ta2 0.00258 -0.00087 0.00147

S15 moved by 0.00503 0.00203 0.01399
P1 -0.00144 0.00210 0.00476
P2 0.00126 0.00104 -0.00286
S1 0.00135 0.00157 -0.00032
S2 -0.00255 -0.00088 0.00117
S3 -0.00060 0.00051 -0.00431
S4 0.00195 -0.00011 -0.00034
S5 -0.00075 0.00141 0.00062
S6 0.00100 0.00006 -0.00072
S7 0.00502 0.00888 0.00231
S8 -0.00047 -0.00106 -0.00156
S9 0.00255 0.00136 0.00012
S10 -0.00206 -0.00033 -0.00021
S11 0.00022 -0.00097 -0.00055
S12 -0.00050 0.00031 0.00006
S13 0.00055 0.00140 0.00086
S14 -0.00056 -0.00017 0.00046
S15 -0.06828 -0.02609 -0.13191
S16 -0.00219 -0.00009 -0.00318
S17 0.00411 0.00125 0.00383
S18 -0.00254 0.00122 0.00169
S19 0.00018 -0.00066 -0.00077
S20 -0.00062 0.00022 0.00074
S21 -0.00030 0.00107 0.00020
S22 0.00010 -0.00036 -0.00217
S23 0.00076 -0.00015 -0.00060
S24 -0.00446 0.00050 0.00329
S25 0.00088 0.00052 -0.00014
S26 -0.00116 -0.00015 0.00048
S27 -0.00385 0.00638 0.00732
S28 -0.00185 0.00126 0.00000
S29 0.00056 0.00056 0.00243
S30 -0.00054 0.00001 -0.00157
S31 -0.00039 -0.00231 0.00066
S32 -0.00100 0.00024 0.00086
Cl1 0.00082 -0.00170 -0.00182
Cl2 0.00086 -0.00015 0.00083
Cl3 -0.00070 -0.00819 0.00762
Cl4 0.01222 -0.00656 -0.00420
Cl5 0.00282 -0.00045 0.00885
Cl6 -0.00312 0.00092 -0.00015
Cl7 -0.00206 -0.00691 0.00784
Cl8 0.00176 0.00068 0.00142
Ti1 -0.00106 -0.00013 0.00280
Ti2 0.00062 -0.00097 0.00035
Ti3 0.01134 0.02428 0.00953
Ti4 0.00225 0.00667 -0.00063
Ti5 0.00076 0.00132 -0.00263
Ti6 -0.00265 0.00294 -0.00333
Ti7 0.00459 -0.00101 -0.00223
Ti8 0.04590 0.00101 0.08743
V1 0.00113 -0.00100 -0.00111
V2 0.00028 -0.00034 0.01013
Nb1 -0.00203 -0.00167 -0.00083
Nb2 0.00197 -0.00225 -0.00137
Ta1 0.00003 -0.00403 0.00006
Ta2 -0.00006 -0.00103 0.00077

S15 moved by -0.00503 -0.00203 -0.01399
P1 -0.00246 -0.00127 -0.00060
P2 0.00005 -0.00010 0.00142
S1 0.00243 0.00124 0.00007
S2 -0.00257 -0.00092 0.00131
S3 -0.00092 -0.00032 0.00128
S4 0.00150 0.00054 0.00108
S5 -0.00093 -0.00037 0.00151
S6 0.00219 -0.00081 -0.00044
S7 -0.00331 -0.00768 -0.00206
S8 -0.00053 -0.00048 -0.00026
S9 -0.00119 -0.00115 -0.00041
S10 -0.00137 -0.00040 0.00143
S11 0.00006 -0.00113 -0.00026
S12 0.00020 0.00028 0.00142
S13 0.00211 0.00096 0.00120
S14 -0.00018 -0.00168 -0.00337
S15 0.06936 0.01764 0.13985
S16 -0.00042 -0.00247 -0.00146
S17 -0.00286 -0.00080 -0.00295
S18 -0.00087 0.00039 0.00082
S19 0.00062 -0.00077 -0.00179
S20 0.00051 -0.00045 -0.00044
S21 0.00198 0.00170 -0.00012
S22 -0.00142 -0.00081 -0.00269
S23 0.00113 0.00159 -0.00306
S24 0.00077 -0.00143 -0.00209
S25 0.00155 0.00120 0.00007
S26 -0.00122 0.00014 0.00035
S27 0.00374 -0.00469 -0.00802
S28 0.00181 -0.00028 0.00072
S29 0.00012 0.00000 0.00052
S30 -0.00063 -0.00056 -0.00142
S31 -0.00018 0.00023 -0.00277
S32 -0.00130 0.00079 -0.00097
Cl1 0.00074 0.00175 -0.00025
Cl2 0.00125 0.00068 0.00069
Cl3 0.00018 0.00543 -0.00412
Cl4 -0.00786 0.00612 0.00680
Cl5 0.00027 0.00105 -0.00920
Cl6 0.00581 0.00235 0.00304
Cl7 -0.00027 0.00522 -0.00682
Cl8 0.00181 0.00074 0.00086
Ti1 -0.00128 0.00072 -0.00086
Ti2 0.00062 -0.00048 -0.00135
Ti3 -0.01016 -0.01848 -0.01413
Ti4 0.00016 -0.00060 0.00399
Ti5 -0.00074 -0.00049 0.00384
Ti6 -0.00397 -0.00184 0.00482
Ti7 -0.00151 0.00005 -0.00033
Ti8 -0.04880 0.00168 -0.09358
V1 0.00087 -0.00154 -0.00028
V2 -0.00357 -0.00240 -0.01115
Nb1 -0.00272 -0.00133 -0.00202
Nb2 -0.00024 -0.00069 0.00135
Ta1 -0.00115 0.00452 -0.00047
Ta2 0.00289 -0.00065 0.00127

S16 moved by 0.01500 -0.00026 -0.00020
P1 0.03440 -0.00654 0.03963
P2 0.00127 0.00145 -0.00056
S1 0.00193 0.00150 -0.00004
S2 -0.00510 -0.00582 0.00215
S3 0.00014 -0.00064 -0.00184
S4 0.01823 -0.00641 0.01421
S5 -0.00067 0.00020 0.00091
S6 0.00176 -0.00267 0.00030
S7 0.00102 0.00058 -0.00022
S8 -0.00200 -0.00152 -0.00551
S9 0.00169 -0.00065 -0.00209
S10 -0.00149 -0.00017 0.00028
S11 0.00275 -0.00035 0.00048
S12 -0.00058 0.00039 0.00082
S13 0.00422 0.00093 0.00172
S14 -0.00056 -0.00112 -0.00109
S15 -0.00140 -0.00558 -0.00023
S16 -0.12157 0.01680 -0.02784
S17 0.00058 0.00048 0.00026
S18 -0.00182 0.00101 0.00108
S19 0.00094 -0.00090 -0.00158
S20 -0.00015 -0.00002 0.00009
S21 0.00077 0.00118 -0.00003
S22 -0.00051 -0.00047 -0.00238
S23 0.00193 0.00053 -0.00108
S24 -0.00304 -0.00187 0.00128
S25 0.00119 0.00089 0.00007
S26 -0.00533 0.00171 -0.00329
S27 0.00001 0.00053 -0.00037
S28 0.01129 0.00664 -0.00562
S29 0.00031 0.00021 0.00141
S30 -0.00176 0.00063 -0.00191
S31 -0.00037 -0.00118 -0.00119
S32 -0.00144 0.00026 0.00021
Cl1 0.00339 0.00250 -0.00089
Cl2 0.00102 -0.00003 0.00054
Cl3 -0.00021 -0.00109 0.00175
Cl4 0.00260 0.00031 0.00176
Cl5 0.00158 0.00018 -0.00019
Cl6 0.00030 0.00225 0.00135
Cl7 -0.00310 0.00126 0.00180
Cl8 0.00174 0.00060 0.00106
Ti1 -0.00411 -0.00070 0.00236
Ti2 0.00096 -0.00089 -0.00123
Ti3 -0.00003 0.00222 -0.00177
Ti4 0.00080 0.00332 0.00111
Ti5 0.00012 0.00029 0.00072
Ti6 -0.00348 0.00083 0.00068
Ti7 0.00183 -0.00079 -0.00145
Ti8 0.00073 0.00118 0.00161
V1 0.00123 -0.00064 -0.00015
V2 0.01207 0.01163 -0.00157
Nb1 0.04389 -0.02088 -0.01401
Nb2 0.00243 -0.00184 0.00005
Ta1 -0.00059 0.00067 -0.00056
Ta2 0.00026 -0.00045 -0.00106

S16 moved by -0.01500 0.00026 0.00020
P1 -0.03782 0.00755 -0.03601
P2 0.00000 -0.00037 -0.00087
S1 0.00186 0.00134 -0.00023
S2 0.00009 0.00399 0.00025
S3 -0.00158 0.00070 -0.00144
S4 -0.01521 0.00730 -0.01375
S5 -0.00106 0.00082 0.00116
S6 0.00141 0.00196 -0.00162
S7 0.00092 0.00076 0.00024
S8 0.00087 -0.00003 0.00377
S9 -0.00026 0.00085 0.00182
S10 -0.00196 -0.00079 0.00081
S11 -0.00246 -0.00171 -0.00122
S12 0.00034 0.00019 0.00067
S13 -0.00145 0.00135 0.00029
S14 -0.00038 -0.00078 -0.00185
S15 -0.00088 -0.00110 0.00083
S16 0.12099 -0.02095 0.02267
S17 0.00063 0.00010 0.00042
S18 -0.00161 0.00056 0.00143
S19 -0.00019 -0.00045 -0.00084
S20 0.00013 -0.00028 0.00023
S21 0.00084 0.00143 0.00015
S22 -0.00083 -0.00075 -0.00247
S23 0.00004 0.00103 -0.00250
S24 -0.00060 0.00088 -0.00010
S25 0.00124 0.00079 0.00000
S26 0.00301 -0.00176 0.00404
S27 -0.00027 0.00072 -0.00041
S28 -0.01154 -0.00577 0.00659
S29 0.00027 0.00036 0.00143
S30 0.00060 -0.00125 -0.00099
S31 -0.00027 -0.00092 -0.00108
S32 -0.00090 0.00079 -0.00027
Cl1 -0.00199 -0.00245 -0.00125
Cl2 0.00123 0.00052 0.00107
Cl3 -0.00038 -0.00120 0.00137
Cl4 0.00139 -0.00080 0.00124
Cl5 0.00155 0.00020 0.00019
Cl6 0.00256 0.00098 0.00167
Cl7 0.00075 -0.00317 -0.00086
Cl8 0.00189 0.00077 0.00115
Ti1 0.00176 0.00130 -0.00032
Ti2 0.00033 -0.00027 0.00013
Ti3 0.00024 0.00270 -0.00234
Ti4 0.00150 0.00261 0.00214
Ti5 0.00008 0.00055 0.00039
Ti6 -0.00303 0.00022 0.00078
Ti7 0.00139 -0.00017 -0.00088
Ti8 0.00064 0.00116 -0.00060
V1 0.00076 -0.00187 -0.00127
V2 -0.01523 -0.01460 0.00057
Nb1 -0.05096 0.01930 0.01237
Nb2 -0.00073 -0.00105 -0.00006
Ta1 -0.00012 -0.00018 0.00023
Ta2 0.00245 -0.00114 0.00307

S16 moved by 0.00499 0.01414 -0.00021
P1 0.00959 0.02049 0.01640
P2 0.00096 0.00045 0.00005
S1 0.00145 0.00140 -0.00001
S2 -0.01149 0.00541 0.00762
S3 -0.00059 0.00015 -0.00160
S4 -0.00362 -0.00279 -0.00008
S5 -0.00090 0.00069 0.00102
S6 -0.00107 0.00263 -0.00134
S7 0.00076 0.00112 0.00017
S8 -0.00495 0.00232 -0.02001
S9 0.00132 -0.00023 -0.00022
S10 -0.00166 -0.00044 0.00023
S11 -0.00319 -0.00240 -0.00032
S12 -0.00085 0.00008 0.00111
S13 0.00045 0.00101 0.00113
S14 -0.00037 -0.00108 -0.00141
S15 -0.00214 -0.00124 0.00130
S16 -0.02472 -0.09627 -0.00145
S17 0.00062 0.00027 0.00034
S18 -0.00191 0.00057 0.00137
S19 0.00043 -0.00074 -0.00153
S20 -0.00004 -0.00016 0.00065
S21 0.00056 0.00130 0.00010
S22 -0.00053 -0.00057 -0.00253
S23 0.00035 0.00032 -0.00176
S24 -0.00177 0.00004 -0.00090
S25 0.00117 0.00085 0.00001
S26 -0.00124 -0.00167 0.00224
S27 -0.00027 0.00092 -0.00025
S28 0.00915 -0.00072 -0.00233
S29 0.00027 0.00041 0.00143
S30 -0.00063 -0.00038 -0.00128
S31 -0.00032 -0.00164 -0.00101
S32 -0.00156 0.00063 -0.00087
Cl1 0.00391 0.00318 -0.00115
Cl2 0.00168 0.00034 0.00302
Cl3 -0.00091 -0.00104 0.00153
Cl4 0.00291 0.00102 0.00388
Cl5 0.00149 0.00026 0.00023
Cl6 0.00160 0.00410 0.00103
Cl7 -0.00099 -0.00107 0.00001
Cl8 0.00160 0.00046 0.00088
Ti1 -0.00027 0.00051 0.00117
Ti2 0.00164 -0.00099 -0.00046
Ti3 0.00035 0.00054 -0.00168
Ti4 0.00134 0.00312 0.00072
Ti5 0.00025 0.00021 0.00055
Ti6 -0.00257 0.00090 0.00029
Ti7 0.00182 -0.00080 -0.00122
Ti8 0.00138 0.00041 -0.00091
V1 0.00219 0.00100 0.00054
V2 0.01465 0.02927 -0.00112
Nb1 0.00236 0.02886 -0.00235
Nb2 0.00149 -0.00132 -0.00103
Ta1 -0.00008 -0.00018 -0.00012
Ta2 0.00094 0.00046 -0.00012

S16 moved by -0.00499 -0.01414 0.00021
P1 -0.01330 -0.01975 -0.01153
P2 0.00029 0.00060 -0.00147
S1 0.00234 0.00145 -0.00026
S2 0.00614 -0.00705 -0.00502
S3 -0.00086 -0.00010 -0.00166
S4 0.00723 0.00323 0.00087
S5 -0.00084 0.00033 0.00105
S6 0.00414 -0.00322 0.00011
S7 0.00114 0.00025 -0.00009
S8 0.00392 -0.00376 0.01799
S9 0.00004 0.00042 0.00005
S10 -0.00177 -0.00042 0.00095
S11 0.00348 0.00031 -0.00042
S12 0.00061 0.00048 0.00037
S13 0.00218 0.00132 0.00087
S14 -0.00049 -0.00076 -0.00146
S15 -0.00010 -0.00548 -0.00065
S16 0.02309 0.09621 -0.00409
S17 0.00059 0.00031 0.00036
S18 -0.00151 0.00103 0.00114
S19 0.00034 -0.00061 -0.00092
S20 0.00002 -0.00015 -0.00035
S21 0.00105 0.00130 0.00001
S22 -0.00079 -0.00061 -0.00232
S23 0.00160 0.00126 -0.00180
S24 -0.00185 -0.00098 0.00207
S25 0.00126 0.00082 0.00006
S26 -0.00116 0.00164 -0.00145
S27 -0.00002 0.00035 -0.00050
S28 -0.00929 0.00166 0.00320
S29 0.00032 0.00016 0.00142
S30 -0.00052 -0.00016 -0.00169
S31 -0.00029 -0.00046 -0.00125
S32 -0.00074 0.00040 0.00078
Cl1 -0.00241 -0.00309 -0.00098
Cl2 0.00055 0.00014 -0.00146
Cl3 0.00031 -0.00127 0.00158
Cl4 0.00108 -0.00154 -0.00095
Cl5 0.00164 0.00013 -0.00023
Cl6 0.00123 -0.00092 0.00198
Cl7 -0.00138 -0.00082 0.00099
Cl8 0.00203 0.00091 0.00132
Ti1 -0.00207 0.00010 0.00087
Ti2 -0.00036 -0.00035 -0.00059
Ti3 -0.00010 0.00436 -0.00246
Ti4 0.00095 0.00282 0.00253
Ti5 -0.00006 0.00062 0.00056
Ti6 -0.00397 0.00018 0.00115
Ti7 0.00134 -0.00016 -0.00128
Ti8 -0.00007 0.00192 0.00188
V1 -0.00018 -0.00352 -0.00194
V2 -0.01903 -0.03471 0.00032
Nb1 -0.00704 -0.03189 -0.00054
Nb2 0.00022 -0.00159 0.00096
Ta1 -0.00066 0.00067 -0.00022
Ta2 0.00177 -0.00204 0.00212

S16 moved by 0.00503 0.00203 0.01399
P1 0.05181 -0.00092 0.11005
P2 0.00128 0.00264 -0.00104
S1 0.00254 0.00142 -0.00041
S2 -0.00425 0.00127 0.00054
S3 0.00032 -0.00065 -0.00171
S4 0.01869 -0.00864 0.00401
S5 -0.00122 0.00047 0.00101
S6 0.00022 0.00146 -0.00344
S7 0.00067 0.00052 -0.00029
S8 -0.00248 -0.01527 0.00376
S9 -0.00051 0.00069 -0.00005
S10 -0.00159 0.00038 -0.00006
S11 -0.00348 -0.00152 -0.00158
S12 0.00053 -0.00027 0.00084
S13 0.00148 0.00122 0.00056
S14 0.00001 -0.00168 -0.00120
S15 -0.00106 -0.00344 -0.00070
S16 -0.06342 -0.00330 -0.16515
S17 0.00027 0.00019 0.00037
S18 -0.00211 0.00056 0.00168
S19 0.00025 -0.00077 -0.00109
S20 -0.00008 -0.00031 0.00035
S21 0.00071 0.00132 0.00020
S22 -0.00018 -0.00067 -0.00203
S23 0.00277 0.00110 0.00079
S24 -0.00355 -0.00519 0.00247
S25 0.00121 0.00076 0.00015
S26 -0.00757 0.00210 0.00714
S27 -0.00022 0.00044 -0.00009
S28 -0.00344 0.00023 -0.00157
S29 0.00023 0.00017 0.00148
S30 -0.00294 0.00028 0.00054
S31 -0.00139 -0.00089 0.00004
S32 -0.00111 -0.00057 0.00146
Cl1 0.00166 0.00122 -0.00143
Cl2 0.00217 0.00135 0.00786
Cl3 -0.00039 -0.00117 0.00155
Cl4 0.00250 0.00247 0.00159
Cl5 0.00144 0.00040 0.00013
Cl6 0.00114 0.00123 -0.00003
Cl7 -0.00215 -0.00004 0.00012
Cl8 0.00170 0.00056 0.00173
Ti1 -0.00437 -0.00079 0.00309
Ti2 -0.00281 0.00299 0.00321
Ti3 -0.00011 0.00224 -0.00091
Ti4 0.00105 0.00216 0.00014
Ti5 0.00041 0.00058 -0.00001
Ti6 -0.00057 -0.00076 -0.00194
Ti7 0.00195 0.00010 -0.00206
Ti8 0.00177 0.00065 0.00114
V1 0.00075 -0.00065 -0.00332
V2 0.00469 0.00878 0.00871
Nb1 0.00345 0.00504 0.02384
Nb2 0.00203 0.00003 -0.00121
Ta1 -0.00064 0.00057 -0.00096
Ta2 0.00195 -0.00010 0.00168

S16 moved by -0.00503 -0.00203 -0.01399
P1 -0.05905 0.00365 -0.11446
P2 -0.00002 -0.00156 -0.00034
S1 0.00125 0.00142 0.00013
S2 -0.00092 -0.00310 0.00186
S3 -0.00184 0.00073 -0.00156
S4 -0.01563 0.00929 -0.00372
S5 -0.00052 0.00055 0.00107
S6 0.00295 -0.00218 0.00228
S7 0.00123 0.00085 0.00036
S8 0.00132 0.01384 -0.00576
S9 0.00193 -0.00048 -0.00014
S10 -0.00182 -0.00121 0.00129
S11 0.00376 -0.00058 0.00081
S12 -0.00079 0.00080 0.00060
S13 0.00111 0.00108 0.00145
S14 -0.00082 -0.00011 -0.00163
S15 -0.00122 -0.00324 0.00137
S16 0.06455 -0.00142 0.16906
S17 0.00094 0.00041 0.00032
S18 -0.00129 0.00107 0.00082
S19 0.00052 -0.00060 -0.00136
S20 0.00007 0.00002 -0.00008
S21 0.00089 0.00128 -0.00009
S22 -0.00114 -0.00048 -0.00282
S23 -0.00076 0.00046 -0.00432
S24 -0.00011 0.00416 -0.00128
S25 0.00122 0.00091 -0.00008
S26 0.00493 -0.00196 -0.00617
S27 -0.00010 0.00083 -0.00066
S28 0.00349 0.00083 0.00231
S29 0.00035 0.00041 0.00136
S30 0.00169 -0.00075 -0.00341
S31 0.00076 -0.00121 -0.00232
S32 -0.00118 0.00156 -0.00155
Cl1 -0.00033 -0.00126 -0.00071
Cl2 0.00004 -0.00090 -0.00636
Cl3 -0.00020 -0.00113 0.00156
Cl4 0.00148 -0.00296 0.00135
Cl5 0.00169 -0.00001 -0.00013
Cl6 0.00170 0.00201 0.00303
Cl7 -0.00021 -0.00188 0.00083
Cl8 0.00193 0.00081 0.00047
Ti1 0.00211 0.00144 -0.00108
Ti2 0.00414 -0.00448 -0.00428
Ti3 0.00036 0.00265 -0.00324
Ti4 0.00124 0.00377 0.00312
Ti5 -0.00020 0.00024 0.00113
Ti6 -0.00597 0.00184 0.00342
Ti7 0.00119 -0.00107 -0.00052
Ti8 -0.00044 0.00168 -0.00019
V1 0.00127 -0.00183 0.00192
V2 -0.00793 -0.01161 -0.00973
Nb1 -0.00798 -0.00810 -0.02611
Nb2 -0.00031 -0.00297 0.00116
Ta1 -0.00008 -0.00008 0.00064
Ta2 0.00080 -0.00147 0.00031

S17 moved by 0.01500 -0.00026 -0.00020
P1 -0.00185 0.00052 0.00246
P2 -0.00002 0.00427 -0.00146
S1 0.00190 0.00131 0.00016
S2 -0.00177 -0.00076 0.00081
S3 -0.00087 -0.00039 -0.00153
S4 0.00167 0.00063 0.00013
S5 -0.00086 0.00031 0.00158
S6 0.00121 0.00010 -0.00066
S7 0.00114 0.00093 0.00028
S8 -0.00064 -0.00065 -0.00088
S9 -0.00318 -0.00195 0.00165
S10 -0.00116 -0.00098 0.00029
S11 -0.00224 0.00430 0.00100
S12 -0.00020 0.00036 0.00107
S13 0.00289 -0.00232 0.00022
S14 -0.00119 -0.00109 -0.00105
S15 0.00115 -0.00263 0.00302
S16 -0.00135 -0.00124 -0.00266
S17 -0.28672 0.03096 0.04055
S18 -0.00205 0.00057 0.00165
S19 0.00400 -0.00138 -0.00152
S20 0.00087 -0.00025 0.00161
S21 0.19588 -0.06707 -0.05098
S22 -0.00042 -0.00078 -0.00197
S23 -0.00218 -0.00747 -0.00181
S24 -0.00074 -0.00217 0.00115
S25 -0.00305 -0.00001 -0.00134
S26 -0.00125 0.00029 0.00039
S27 -0.00028 0.00035 0.00181
S28 0.00000 0.00237 0.00003
S29 0.00255 -0.00085 0.00095
S30 -0.00050 -0.00015 -0.00190
S31 -0.00043 -0.00129 -0.00161
S32 -0.00132 0.00018 0.00095
Cl1 0.00069 0.00003 -0.00112
Cl2 0.00142 -0.00013 0.00065
Cl3 0.00073 0.00049 0.00186
Cl4 0.00213 -0.00044 0.00106
Cl5 0.00098 -0.00122 -0.00418
Cl6 0.00222 0.00091 0.00100
Cl7 -0.00138 -0.00099 0.00046
Cl8 0.00195 0.00017 0.00093
Ti1 -0.00041 0.00119 0.00160
Ti2 0.00095 -0.00071 -0.00119
Ti3 -0.00084 0.00235 -0.00224
Ti4 0.00252 0.00293 0.00141
Ti5 0.03213 -0.00161 0.02571
Ti6 -0.00356 0.00100 0.00113
Ti7 0.00186 0.00031 -0.00266
Ti8 0.00141 0.00053 0.00061
V1 0.00109 -0.00098 -0.00068
V2 -0.00170 -0.00106 0.00062
Nb1 -0.00328 -0.00295 0.00002
Nb2 0.00266 -0.00363 -0.00144
Ta1 -0.00012 0.00176 -0.00105
Ta2 0.05961 0.04798 -0.01498

S17 moved by -0.01500 0.00026 0.00020
P1 -0.00209 0.00028 0.00175
P2 0.00130 -0.00333 0.00009
S1 0.00189 0.00153 -0.00042
S2 -0.00335 -0.00104 0.00164
S3 -0.00059 0.00044 -0.00174
S4 0.00182 -0.00014 0.00058
S5 -0.00088 0.00070 0.00049
S6 0.00197 -0.00083 -0.00054
S7 0.00077 0.00042 -0.00022
S8 -0.00042 -0.00082 -0.00093
S9 0.00462 0.00213 -0.00176
S10 -0.00226 0.00010 0.00087
S11 0.00250 -0.00629 -0.00171
S12 -0.00006 0.00021 0.00040
S13 -0.00026 0.00454 0.00178
S14 0.00031 -0.00075 -0.00180
S15 -0.00343 -0.00409 -0.00245
S16 -0.00129 -0.00128 -0.00196
S17 0.27352 -0.02715 -0.03594
S18 -0.00136 0.00104 0.00087
S19 -0.00314 -0.00001 -0.00092
S20 -0.00081 -0.00001 -0.00137
S21 -0.18198 0.06491 0.04699
S22 -0.00091 -0.00040 -0.00289
S23 0.00417 0.00894 -0.00174
S24 -0.00280 0.00119 -0.00007
S25 0.00547 0.00165 0.00142
S26 -0.00113 -0.00027 0.00044
S27 0.00000 0.00092 -0.00254
S28 -0.00009 -0.00138 0.00079
S29 -0.00195 0.00139 0.00188
S30 -0.00068 -0.00042 -0.00107
S31 -0.00018 -0.00081 -0.00065
S32 -0.00099 0.00085 -0.00105
Cl1 0.00064 -0.00007 -0.00101
Cl2 0.00081 0.00061 0.00087
Cl3 -0.00136 -0.00285 0.00124
Cl4 0.00188 -0.00003 0.00193
Cl5 0.00218 0.00162 0.00414
Cl6 0.00066 0.00229 0.00199
Cl7 -0.00094 -0.00092 0.00051
Cl8 0.00168 0.00122 0.00127
Ti1 -0.00191 -0.00057 0.00042
Ti2 0.00037 -0.00063 0.00010
Ti3 0.00108 0.00258 -0.00188
Ti4 -0.00021 0.00301 0.00183
Ti5 -0.03140 0.00221 -0.02356
Ti6 -0.00302 0.00009 0.00035
Ti7 0.00130 -0.00127 0.00018
Ti8 -0.00008 0.00182 0.00036
V1 0.00092 -0.00154 -0.00069
V2 -0.00160 -0.00168 -0.00170
Nb1 -0.00145 -0.00009 -0.00289
Nb2 -0.00097 0.00079 0.00145
Ta1 -0.00061 -0.00126 0.00069
Ta2 -0.05559 -0.04757 0.01616

S17 moved by 0.00499 0.01414 -0.00021
P1 -0.00202 0.00051 0.00243
P2 0.00078 0.00100 -0.00073
S1 0.00171 0.00196 -0.00056
S2 -0.00203 -0.00051 0.00093
S3 -0.00106 0.00057 -0.00230
S4 0.00203 0.00048 0.00014
S5 -0.00066 0.00084 0.00031
S6 0.00150 -0.00095 -0.00088
S7 0.00105 0.00085 0.00007
S8 -0.00051 -0.00061 -0.00101
S9 0.00054 0.00778 -0.00893
S10 -0.00190 -0.00029 0.00071
S11 -0.00077 0.01087 0.00041
S12 -0.00040 0.00020 0.00062
S13 0.00073 -0.00082 0.00048
S14 -0.00040 -0.00107 -0.00189
S15 0.00050 -0.00315 0.00195
S16 -0.00116 -0.00133 -0.00260
S17 -0.06804 -0.08087 0.01575
S18 -0.00184 0.00059 0.00166
S19 0.00774 -0.00061 0.00499
S20 0.00015 -0.00008 0.00011
S21 0.00173 -0.00869 0.00039
S22 -0.00047 -0.00078 -0.00248
S23 -0.00455 0.00811 0.00074
S24 -0.00346 -0.00020 0.00114
S25 -0.00161 0.00162 -0.00489
S26 -0.00099 0.00030 0.00040
S27 -0.00063 -0.00040 -0.00156
S28 0.00242 0.00118 0.00042
S29 0.00047 0.00271 0.00033
S30 -0.00035 -0.00058 -0.00177
S31 -0.00076 -0.00115 -0.00106
S32 -0.00103 0.00030 0.00026
Cl1 0.00062 0.00036 -0.00095
Cl2 0.00128 -0.00014 0.00056
Cl3 0.00155 0.00208 0.00163
Cl4 0.00238 -0.00061 0.00112
Cl5 0.00130 -0.00104 0.00056
Cl6 0.00028 0.00179 0.00185
Cl7 -0.00144 -0.00118 0.00042
Cl8 0.00152 0.00075 0.00112
Ti1 -0.00162 -0.00072 0.00203
Ti2 0.00078 -0.00104 -0.00017
Ti3 0.00010 0.00145 -0.00209
Ti4 0.00284 0.00320 0.00107
Ti5 0.01089 0.00791 0.00788
Ti6 -0.00195 0.00131 0.00089
Ti7 0.00215 0.00026 -0.00181
Ti8 0.00051 0.00158 0.00129
V1 0.00123 -0.00133 -0.00070
V2 -0.00204 -0.00049 0.00006
Nb1 -0.00429 -0.00215 -0.00021
Nb2 -0.00007 0.00006 -0.00080
Ta1 -0.00008 -0.00016 0.00247
Ta2 0.05742 0.05029 -0.01987

S17 moved by -0.00499 -0.01414 0.00021
P1 -0.00192 0.00029 0.00179
P2 0.00047 0.00013 -0.00070
S1 0.00205 0.00085 0.00029
S2 -0.00311 -0.00128 0.00153
S3 -0.00043 -0.00052 -0.00094
S4 0.00145 0.00000 0.00059
S5 -0.00106 0.00020 0.00175
S6 0.00172 0.00017 -0.00032
S7 0.00086 0.00053 -0.00002
S8 -0.00052 -0.00088 -0.00082
S9 0.00088 -0.00741 0.00849
S10 -0.00154 -0.00056 0.00046
S11 0.00107 -0.01267 -0.00117
S12 0.00015 0.00035 0.00082
S13 0.00186 0.00314 0.00151
S14 -0.00045 -0.00075 -0.00099
S15 -0.00280 -0.00355 -0.00133
S16 -0.00147 -0.00118 -0.00205
S17 0.06716 0.07733 -0.01371
S18 -0.00160 0.00102 0.00085
S19 -0.00678 -0.00069 -0.00709
S20 -0.00020 -0.00023 0.00017
S21 -0.00157 0.01181 0.00009
S22 -0.00084 -0.00040 -0.00238
S23 0.00629 -0.00678 -0.00433
S24 -0.00021 -0.00083 0.00007
S25 0.00410 0.00003 0.00503
S26 -0.00141 -0.00028 0.00044
S27 0.00031 0.00172 0.00073
S28 -0.00242 -0.00020 0.00039
S29 0.00009 -0.00209 0.00252
S30 -0.00078 0.00001 -0.00122
S31 0.00007 -0.00095 -0.00125
S32 -0.00126 0.00072 -0.00035
Cl1 0.00073 -0.00041 -0.00115
Cl2 0.00094 0.00061 0.00093
Cl3 -0.00226 -0.00454 0.00147
Cl4 0.00162 0.00013 0.00186
Cl5 0.00182 0.00141 -0.00063
Cl6 0.00258 0.00141 0.00115
Cl7 -0.00090 -0.00072 0.00053
Cl8 0.00210 0.00062 0.00109
Ti1 -0.00071 0.00132 -0.00002
Ti2 0.00054 -0.00030 -0.00092
Ti3 0.00012 0.00345 -0.00204
Ti4 -0.00039 0.00284 0.00213
Ti5 -0.01083 -0.00714 -0.00678
Ti6 -0.00451 -0.00024 0.00071
Ti7 0.00104 -0.00123 -0.00067
Ti8 0.00086 0.00077 -0.00025
V1 0.00076 -0.00118 -0.00066
V2 -0.00128 -0.00223 -0.00109
Nb1 -0.00047 -0.00093 -0.00266
Nb2 0.00175 -0.00298 0.00074
Ta1 -0.00063 0.00062 -0.00278
Ta2 -0.05102 -0.04833 0.02010

S17 moved by 0.00503 0.00203 0.01399
P1 -0.00191 0.00055 0.00205
P2 0.00002 0.00090 -0.00041
S1 0.00216 0.00097 0.00066
S2 -0.00262 -0.00094 0.00140
S3 -0.00097 -0.00107 -0.00069
S4 0.00152 0.00028 0.00034
S5 -0.00111 0.00011 0.00257
S6 0.00152 -0.00039 -0.00060
S7 0.00097 0.00091 0.00034
S8 -0.00042 -0.00090 -0.00093
S9 -0.00232 -0.01254 0.01079
S10 -0.00144 -0.00051 0.00083
S11 -0.00015 -0.00184 0.00103
S12 -0.00006 0.00012 0.00095
S13 0.00377 0.00200 -0.00217
S14 -0.00076 -0.00121 -0.00215
S15 0.00157 -0.00255 0.00393
S16 -0.00138 -0.00125 -0.00240
S17 -0.05491 -0.00184 -0.07074
S18 -0.00172 0.00075 0.00149
S19 0.00768 0.00123 0.00088
S20 0.00051 0.00001 0.00097
S21 -0.00373 0.00198 -0.00162
S22 -0.00056 -0.00057 -0.00248
S23 -0.00001 0.00377 -0.00264
S24 -0.00220 -0.00014 0.00075
S25 -0.00108 -0.00146 0.00094
S26 -0.00137 0.00021 0.00024
S27 -0.00024 0.00070 0.00228
S28 -0.00046 0.00106 0.00034
S29 0.00238 0.00023 0.00280
S30 -0.00038 -0.00032 -0.00174
S31 -0.00075 -0.00133 -0.00122
S32 -0.00108 0.00048 -0.00007
Cl1 0.00073 -0.00052 -0.00130
Cl2 0.00117 0.00007 0.00068
Cl3 0.00008 -0.00067 0.00145
Cl4 0.00191 -0.00024 0.00150
Cl5 0.00028 0.00219 0.00503
Cl6 0.00010 0.00208 0.00172
Cl7 -0.00131 -0.00096 0.00045
Cl8 0.00200 0.00055 0.00093
Ti1 0.00112 0.00211 0.00068
Ti2 0.00057 -0.00058 -0.00080
Ti3 0.00048 0.00242 -0.00257
Ti4 0.00153 0.00371 0.00260
Ti5 0.04055 -0.00647 0.04628
Ti6 -0.00243 0.00127 0.00113
Ti7 0.00107 -0.00009 -0.00186
Ti8 0.00131 0.00059 0.00059
V1 0.00103 -0.00109 -0.00077
V2 -0.00089 -0.00134 -0.00052
Nb1 -0.00167 -0.00148 -0.00128
Nb2 0.00045 -0.00100 0.00089
Ta1 -0.00056 0.00223 -0.00389
Ta2 0.01204 0.00981 0.00330

S17 moved by -0.00503 -0.00203 -0.01399
P1 -0.00204 0.00027 0.00216
P2 0.00124 0.00021 -0.00100
S1 0.00162 0.00186 -0.00092
S2 -0.00251 -0.00085 0.00107
S3 -0.00053 0.00113 -0.00258
S4 0.00197 0.00018 0.00038
S5 -0.00063 0.00091 -0.00049
S6 0.00168 -0.00037 -0.00059
S7 0.00095 0.00046 -0.00030
S8 -0.00060 -0.00059 -0.00090
S9 0.00382 0.01295 -0.01113
S10 -0.00198 -0.00032 0.00037
S11 0.00045 -0.00031 -0.00180
S12 -0.00020 0.00042 0.00050
S13 -0.00124 0.00029 0.00422
S14 -0.00006 -0.00060 -0.00071
S15 -0.00397 -0.00415 -0.00344
S16 -0.00126 -0.00127 -0.00223
S17 0.05579 0.00288 0.06804
S18 -0.00169 0.00087 0.00101
S19 -0.00676 -0.00245 -0.00320
S20 -0.00051 -0.00033 -0.00072
S21 0.00364 0.00122 0.00220
S22 -0.00077 -0.00060 -0.00237
S23 0.00200 -0.00225 -0.00099
S24 -0.00148 -0.00082 0.00047
S25 0.00343 0.00302 -0.00088
S26 -0.00103 -0.00021 0.00058
S27 -0.00007 0.00057 -0.00295
S28 0.00035 -0.00004 0.00046
S29 -0.00179 0.00026 0.00008
S30 -0.00078 -0.00024 -0.00124
S31 0.00008 -0.00078 -0.00107
S32 -0.00120 0.00053 -0.00001
Cl1 0.00059 0.00049 -0.00082
Cl2 0.00105 0.00041 0.00083
Cl3 -0.00068 -0.00165 0.00165
Cl4 0.00207 -0.00023 0.00149
Cl5 0.00276 -0.00178 -0.00502
Cl6 0.00275 0.00113 0.00128
Cl7 -0.00102 -0.00097 0.00051
Cl8 0.00163 0.00084 0.00128
Ti1 -0.00345 -0.00146 0.00131
Ti2 0.00072 -0.00083 -0.00027
Ti3 -0.00028 0.00246 -0.00155
Ti4 0.00079 0.00224 0.00067
Ti5 -0.03775 0.00645 -0.04218
Ti6 -0.00405 -0.00012 0.00037
Ti7 0.00205 -0.00087 -0.00069
Ti8 0.00010 0.00173 0.00044
V1 0.00097 -0.00141 -0.00060
V2 -0.00244 -0.00138 -0.00052
Nb1 -0.00303 -0.00156 -0.00159
Nb2 0.00124 -0.00191 -0.00093
Ta1 -0.00013 -0.00170 0.00351
Ta2 -0.00980 -0.01178 -0.00127

S18 moved by 0.01500 -0.00026 -0.00020
P1 -0.00179 0.00081 0.00272
P2 0.00120 0.00009 -0.00131
S1 0.00270 0.00190 -0.00047
S2 -0.00288 -0.00048 0.00112
S3 -0.00101 0.00048 -0.00183
S4 0.00206 -0.00004 -0.00070
S5 -0.00125 0.00093 0.00075
S6 0.00193 -0.00005 -0.00074
S7 0.00090 0.00113 -0.00049
S8 -0.00048 -0.00087 -0.00115
S9 0.00150 -0.00020 0.00022
S10 -0.00482 -0.00120 0.00214
S11 0.00004 -0.00110 0.00006
S12 -0.00037 0.00343 0.00044
S13 0.00094 0.00117 0.00185
S14 0.00262 -0.00215 -0.00200
S15 -0.00110 -0.00337 -0.00061
S16 -0.00144 -0.00143 -0.00269
S17 0.00025 0.00028 0.00046
S18 -0.29240 0.04606 0.01336
S19 0.00029 -0.00034 0.00169
S20 0.00445 0.00063 0.00122
S21 0.00063 0.00112 0.00020
S22 0.19180 -0.05848 -0.05146
S23 0.00106 0.00046 -0.00125
S24 -0.00444 -0.00170 -0.00807
S25 0.00117 0.00088 0.00015
S26 -0.00507 0.00096 -0.00212
S27 0.00055 0.00363 -0.00038
S28 -0.00159 0.00162 0.00324
S29 0.00014 0.00047 0.00137
S30 0.00130 -0.00098 -0.00365
S31 -0.00035 -0.00162 -0.00090
S32 -0.00158 -0.00624 0.00008
Cl1 0.00061 0.00011 -0.00108
Cl2 0.00380 0.00293 0.00049
Cl3 -0.00013 -0.00143 0.00115
Cl4 0.00415 -0.00023 0.00359
Cl5 0.00488 -0.00160 -0.00122
Cl6 0.00114 0.00130 0.00118
Cl7 0.00201 -0.00204 -0.00031
Cl8 0.00162 0.00033 0.00091
Ti1 -0.00112 -0.00023 0.00079
Ti2 0.00094 -0.00189 0.00104
Ti3 0.00018 0.00226 -0.00133
Ti4 0.00103 0.00326 0.00163
Ti5 0.00140 -0.00054 -0.00076
Ti6 -0.00302 0.00343 -0.00045
Ti7 0.03119 0.02189 -0.00852
Ti8 0.00105 0.00084 0.00348
V1 0.00171 -0.00126 -0.00145
V2 -0.00079 -0.00192 0.00026
Nb1 -0.00164 -0.00157 0.00050
Nb2 0.05717 -0.00771 0.04885
Ta1 -0.00164 -0.00160 0.00063
Ta2 0.00050 -0.00017 -0.00068

S18 moved by -0.01500 0.00026 0.00020
P1 -0.00215 0.00000 0.00149
P2 0.00009 0.00107 -0.00001
S1 0.00107 0.00094 0.00020
S2 -0.00224 -0.00131 0.00135
S3 -0.00049 -0.00043 -0.00145
S4 0.00144 0.00050 0.00141
S5 -0.00048 0.00007 0.00132
S6 0.00126 -0.00071 -0.00044
S7 0.00102 0.00023 0.00053
S8 -0.00055 -0.00063 -0.00068
S9 -0.00010 0.00043 -0.00041
S10 0.00141 0.00038 -0.00090
S11 0.00022 -0.00098 -0.00080
S12 0.00010 -0.00299 0.00099
S13 0.00169 0.00112 0.00013
S14 -0.00343 0.00039 -0.00078
S15 -0.00116 -0.00330 0.00122
S16 -0.00120 -0.00108 -0.00194
S17 0.00095 0.00031 0.00023
S18 0.30374 -0.04850 -0.01338
S19 0.00047 -0.00104 -0.00415
S20 -0.00457 -0.00095 -0.00098
S21 0.00099 0.00148 -0.00009
S22 -0.20633 0.06212 0.05050
S23 0.00087 0.00110 -0.00231
S24 0.00077 0.00068 0.00929
S25 0.00125 0.00079 -0.00009
S26 0.00266 -0.00099 0.00296
S27 -0.00094 -0.00235 -0.00038
S28 0.00153 -0.00065 -0.00252
S29 0.00045 0.00011 0.00148
S30 -0.00245 0.00044 0.00074
S31 -0.00029 -0.00049 -0.00138
S32 -0.00072 0.00727 -0.00022
Cl1 0.00071 -0.00014 -0.00106
Cl2 -0.00150 -0.00236 0.00102
Cl3 -0.00048 -0.00086 0.00198
Cl4 -0.00010 -0.00024 -0.00051
Cl5 -0.00165 0.00194 0.00118
Cl6 0.00171 0.00190 0.00183
Cl7 -0.00438 0.00014 0.00130
Cl8 0.00201 0.00105 0.00129
Ti1 -0.00120 0.00084 0.00122
Ti2 0.00035 0.00048 -0.00212
Ti3 0.00002 0.00264 -0.00278
Ti4 0.00128 0.00266 0.00163
Ti5 -0.00114 0.00133 0.00185
Ti6 -0.00351 -0.00226 0.00194
Ti7 -0.02871 -0.02402 0.00631
Ti8 0.00034 0.00151 -0.00241
V1 0.00028 -0.00125 0.00008
V2 -0.00253 -0.00079 -0.00130
Nb1 -0.00309 -0.00150 -0.00338
Nb2 -0.05644 0.00518 -0.05075
Ta1 0.00095 0.00209 -0.00096
Ta2 0.00226 -0.00141 0.00268

S18 moved by 0.00499 0.01414 -0.00021
P1 -0.00197 0.00013 0.00266
P2 0.00223 0.00173 -0.00053
S1 0.00230 0.00192 -0.00036
S2 -0.00274 0.00050 0.00044
S3 -0.00094 0.00037 -0.00185
S4 0.00205 0.00128 -0.00084
S5 -0.00103 -0.00054 0.00080
S6 0.00211 -0.00001 -0.00040
S7 0.00093 0.00069 -0.00002
S8 -0.00018 -0.00055 -0.00151
S9 0.00058 0.00029 -0.00016
S10 -0.00192 0.00462 -0.00109
S11 -0.00020 -0.00091 -0.00028
S12 -0.00049 0.00543 -0.00034
S13 0.00129 0.00113 0.00108
S14 0.00207 -0.00100 -0.00023
S15 -0.00068 -0.00359 0.00031
S16 -0.00117 -0.00161 -0.00273
S17 0.00026 0.00012 0.00043
S18 -0.05739 -0.05128 -0.00203
S19 -0.00103 -0.00067 -0.00005
S20 0.00799 0.00543 0.00550
S21 0.00083 0.00083 -0.00024
S22 0.00768 -0.01082 -0.00272
S23 0.00080 0.00075 -0.00181
S24 -0.00239 -0.00120 0.00471
S25 0.00118 0.00101 0.00018
S26 -0.00454 0.00556 -0.00889
S27 -0.00014 0.00128 -0.00003
S28 -0.00004 0.00289 -0.00207
S29 0.00051 0.00032 0.00142
S30 0.00138 -0.00210 -0.00055
S31 -0.00035 -0.00088 -0.00115
S32 -0.00327 0.00487 0.00285
Cl1 0.00063 0.00010 -0.00127
Cl2 0.00483 0.00472 0.00060
Cl3 -0.00027 -0.00108 0.00135
Cl4 0.00284 -0.00047 0.00259
Cl5 -0.00013 0.00012 0.00028
Cl6 0.00084 0.00149 0.00119
Cl7 -0.00313 -0.00177 0.00114
Cl8 0.00170 0.00082 0.00107
Ti1 -0.00100 -0.00004 0.00135
Ti2 -0.00028 -0.00558 0.00277
Ti3 0.00020 0.00230 -0.00163
Ti4 0.00127 0.00265 0.00196
Ti5 -0.00031 0.00115 0.00030
Ti6 -0.00214 0.00080 0.00052
Ti7 0.02820 0.02735 -0.01049
Ti8 0.00038 0.00202 0.00083
V1 0.00164 -0.00061 -0.00120
V2 -0.00151 -0.00083 0.00005
Nb1 -0.00192 -0.00400 0.00078
Nb2 0.01427 0.00521 0.00523
Ta1 -0.00179 0.00006 0.00013
Ta2 0.00202 -0.00042 0.00193

S18 moved by -0.00499 -0.01414 0.00021
P1 -0.00197 0.00067 0.00155
P2 -0.00106 -0.00070 -0.00104
S1 0.00146 0.00090 0.00011
S2 -0.00242 -0.00229 0.00200
S3 -0.00053 -0.00034 -0.00140
S4 0.00143 -0.00078 0.00153
S5 -0.00070 0.00159 0.00128
S6 0.00111 -0.00077 -0.00081
S7 0.00099 0.00068 0.00009
S8 -0.00088 -0.00093 -0.00028
S9 0.00083 -0.00007 -0.00005
S10 -0.00141 -0.00552 0.00242
S11 0.00047 -0.00115 -0.00046
S12 0.00022 -0.00509 0.00183
S13 0.00134 0.00118 0.00095
S14 -0.00296 -0.00088 -0.00252
S15 -0.00162 -0.00311 0.00032
S16 -0.00146 -0.00090 -0.00191
S17 0.00093 0.00042 0.00028
S18 0.05427 0.05570 0.00381
S19 0.00184 -0.00071 -0.00240
S20 -0.00820 -0.00594 -0.00540
S21 0.00080 0.00183 0.00036
S22 -0.00729 0.00923 -0.00258
S23 0.00115 0.00081 -0.00176
S24 -0.00132 0.00030 -0.00351
S25 0.00124 0.00068 -0.00017
S26 0.00203 -0.00544 0.00956
S27 -0.00019 0.00010 -0.00076
S28 -0.00007 -0.00185 0.00294
S29 0.00010 0.00025 0.00147
S30 -0.00242 0.00151 -0.00240
S31 -0.00031 -0.00121 -0.00112
S32 0.00119 -0.00358 -0.00297
Cl1 0.00071 -0.00014 -0.00086
Cl2 -0.00246 -0.00406 0.00090
Cl3 -0.00031 -0.00122 0.00177
Cl4 0.00116 0.00000 0.00042
Cl5 0.00331 0.00030 -0.00031
Cl6 0.00202 0.00173 0.00183
Cl7 0.00079 -0.00010 -0.00016
Cl8 0.00192 0.00057 0.00116
Ti1 -0.00133 0.00064 0.00066
Ti2 0.00162 0.00436 -0.00397
Ti3 0.00003 0.00261 -0.00252
Ti4 0.00105 0.00327 0.00128
Ti5 0.00050 -0.00033 0.00082
Ti6 -0.00437 0.00027 0.00097
Ti7 -0.02765 -0.03093 0.00906
Ti8 0.00098 0.00031 0.00016
V1 0.00030 -0.00199 -0.00012
V2 -0.00181 -0.00190 -0.00113
Nb1 -0.00280 0.00092 -0.00366
Nb2 -0.01203 -0.00812 -0.00489
Ta1 0.00112 0.00041 -0.00047
Ta2 0.00074 -0.00121 0.00005

S18 moved by 0.00503 0.00203 0.01399
P1 -0.00186 0.00067 0.00155
P2 0.00292 0.00140 0.00086
S1 0.00162 0.00150 0.00008
S2 -0.00231 -0.00181 0.00257
S3 -0.00161 0.00010 -0.00168
S4 0.00144 -0.00105 0.00165
S5 -0.00107 0.00018 0.00093
S6 0.00132 -0.00033 -0.00016
S7 0.00063 0.00082 -0.00002
S8 -0.00012 -0.00110 -0.00108
S9 0.00110 -0.00008 0.00038
S10 -0.00443 -0.00624 0.00587
S11 0.00038 -0.00137 -0.00006
S12 -0.00050 -0.00195 0.00139
S13 0.00124 0.00086 0.00055
S14 0.00134 0.00002 -0.00190
S15 -0.00123 -0.00327 0.00053
S16 -0.00148 -0.00118 -0.00203
S17 0.00082 0.00053 0.00046
S18 -0.08302 -0.00185 -0.07158
S19 0.00229 -0.00084 -0.00036
S20 0.00851 0.00879 0.00330
S21 0.00125 0.00096 0.00005
S22 0.01394 -0.00401 -0.01417
S23 0.00129 0.00056 -0.00192
S24 -0.00712 0.00316 0.00502
S25 0.00120 0.00084 -0.00012
S26 -0.00100 -0.00486 0.00798
S27 -0.00120 0.00193 -0.00094
S28 -0.00134 0.00158 0.01048
S29 0.00026 0.00022 0.00114
S30 -0.00076 -0.00157 -0.00363
S31 -0.00005 -0.00123 -0.00139
S32 -0.00212 0.00201 -0.00240
Cl1 0.00069 -0.00012 -0.00103
Cl2 0.00266 0.00155 0.00028
Cl3 -0.00043 -0.00092 0.00176
Cl4 0.00510 0.00015 0.00569
Cl5 -0.00025 0.00031 -0.00019
Cl6 0.00116 0.00182 0.00168
Cl7 -0.00340 -0.00047 -0.00006
Cl8 0.00169 0.00050 0.00096
Ti1 -0.00104 0.00076 0.00067
Ti2 0.00167 -0.00022 -0.00184
Ti3 0.00033 0.00233 -0.00235
Ti4 0.00099 0.00324 0.00186
Ti5 -0.00062 -0.00010 0.00186
Ti6 -0.00380 0.00167 0.00176
Ti7 0.01454 0.00719 0.00718
Ti8 0.00184 0.00108 0.00059
V1 0.00111 -0.00105 -0.00047
V2 -0.00076 -0.00179 0.00008
Nb1 -0.00210 0.00157 -0.00355
Nb2 0.05023 -0.01117 0.04334
Ta1 0.00044 0.00033 0.00010
Ta2 -0.00035 -0.00010 0.00031

S18 moved by -0.00503 -0.00203 -0.01399
P1 -0.00210 0.00014 0.00268
P2 -0.00180 -0.00049 -0.00224
S1 0.00218 0.00135 -0.00035
S2 -0.00283 0.00004 -0.00012
S3 0.00011 -0.00003 -0.00158
S4 0.00205 0.00153 -0.00097
S5 -0.00067 0.00085 0.00115
S6 0.00189 -0.00042 -0.00104
S7 0.00126 0.00054 0.00009
S8 -0.00090 -0.00038 -0.00075
S9 0.00031 0.00031 -0.00057
S10 0.00089 0.00532 -0.00453
S11 -0.00013 -0.00070 -0.00069
S12 0.00025 0.00257 0.00010
S13 0.00137 0.00145 0.00148
S14 -0.00203 -0.00183 -0.00096
S15 -0.00103 -0.00343 0.00012
S16 -0.00115 -0.00134 -0.00261
S17 0.00038 0.00006 0.00023
S18 0.08134 0.00325 0.07768
S19 -0.00160 -0.00051 -0.00203
S20 -0.00875 -0.00950 -0.00312
S21 0.00034 0.00165 0.00006
S22 -0.01368 0.00232 0.00916
S23 0.00063 0.00101 -0.00166
S24 0.00365 -0.00404 -0.00358
S25 0.00124 0.00082 0.00020
S26 -0.00145 0.00503 -0.00735
S27 0.00091 -0.00066 0.00020
S28 0.00124 -0.00061 -0.00994
S29 0.00032 0.00035 0.00172
S30 -0.00033 0.00108 0.00067
S31 -0.00058 -0.00085 -0.00088
S32 -0.00014 -0.00086 0.00234
Cl1 0.00065 0.00009 -0.00110
Cl2 -0.00045 -0.00107 0.00123
Cl3 -0.00014 -0.00140 0.00134
Cl4 -0.00095 -0.00062 -0.00255
Cl5 0.00340 0.00008 0.00023
Cl6 0.00169 0.00140 0.00133
Cl7 0.00107 -0.00143 0.00107
Cl8 0.00194 0.00090 0.00125
Ti1 -0.00129 -0.00017 0.00135
Ti2 -0.00039 -0.00128 0.00082
Ti3 -0.00009 0.00255 -0.00178
Ti4 0.00132 0.00267 0.00139
Ti5 0.00086 0.00095 -0.00078
Ti6 -0.00274 -0.00062 -0.00029
Ti7 -0.01145 -0.00828 -0.00973
Ti8 -0.00048 0.00127 0.00036
V1 0.00089 -0.00149 -0.00091
V2 -0.00260 -0.00090 -0.00121
Nb1 -0.00264 -0.00469 0.00071
Nb2 -0.05166 0.00931 -0.04695
Ta1 -0.00119 0.00016 -0.00044
Ta2 0.00313 -0.00148 0.00171

S19 moved by 0.01500 -0.00026 -0.00020
P1 -0.00173 0.00092 0.00291
P2 -0.00047 0.00045 -0.00004
S1 0.00160 0.00120 -0.00019
S2 -0.00265 -0.00061 0.00087
S3 -0.00121 -0.00018 -0.00170
S4 0.00166 0.00091 -0.00059
S5 -0.00097 0.00067 0.00112
S6 0.00155 -0.00030 -0.00102
S7 0.00092 0.00091 -0.00014
S8 -0.00027 -0.00095 -0.00120
S9 -0.00161 0.00058 -0.00033
S10 -0.00180 -0.00060 0.00058
S11 -0.00082 -0.00167 -0.00107
S12 -0.00020 -0.00004 0.00070
S13 0.00113 0.00159 0.00781
S14 -0.00048 -0.00100 -0.00124
S15 -0.00088 -0.00341 -0.00001
S16 -0.00074 -0.00141 -0.00264
S17 0.00428 0.00658 0.00571
S18 -0.00181 -0.00067 0.00364
S19 -0.19045 0.01050 -0.00159
S20 0.00829 -0.01035 -0.00127
S21 0.00233 0.00099 -0.00142
S22 0.00321 -0.00017 0.00415
S23 0.01534 -0.00743 0.00619
S24 0.00062 -0.00521 -0.00310
S25 0.00083 0.00068 -0.00049
S26 -0.00078 0.00146 -0.00130
S27 -0.00142 -0.00017 0.00006
S28 0.00718 0.00189 -0.01548
S29 -0.00024 0.00180 0.00113
S30 0.00623 0.00657 -0.00360
S31 -0.00203 -0.00393 0.00056
S32 -0.00044 0.00019 0.00166
Cl1 0.00060 -0.00042 -0.00064
Cl2 0.00448 -0.00221 -0.00247
Cl3 -0.00012 -0.00187 0.00159
Cl4 0.00211 -0.00049 0.00083
Cl5 0.01318 0.00423 -0.00814
Cl6 0.00149 0.00142 0.00132
Cl7 -0.00224 -0.00069 -0.00035
Cl8 0.00235 -0.00006 0.00076
Ti1 -0.00052 0.00111 0.00104
Ti2 0.00076 -0.00069 -0.00036
Ti3 0.00003 0.00267 -0.00201
Ti4 0.00145 0.00490 0.00003
Ti5 0.01059 0.01066 0.00086
Ti6 0.02925 -0.01560 -0.01106
Ti7 0.00315 0.00026 -0.00274
Ti8 0.00164 0.00057 0.00274
V1 0.00106 0.00005 -0.00043
V2 -0.00147 -0.00084 -0.00008
Nb1 -0.00212 -0.00389 0.00126
Nb2 0.06206 0.00201 -0.00210
Ta1 0.00046 0.00098 0.00076
Ta2 0.02771 -0.00195 0.02043

S19 moved by -0.01500 0.00026 0.00020
P1 -0.00221 -0.00011 0.00132
P2 0.00179 0.00062 -0.00135
S1 0.00218 0.00163 -0.00007
S2 -0.00248 -0.00117 0.00157
S3 -0.00027 0.00023 -0.00155
S4 0.00182 -0.00040 0.00127
S5 -0.00077 0.00034 0.00096
S6 0.00165 -0.00045 -0.00020
S7 0.00097 0.00046 0.00023
S8 -0.00076 -0.00053 -0.00063
S9 0.00313 -0.00041 0.00030
S10 -0.00163 -0.00026 0.00060
S11 0.00108 -0.00047 0.00044
S12 -0.00007 0.00059 0.00075
S13 0.00156 0.00068 -0.00592
S14 -0.00037 -0.00082 -0.00162
S15 -0.00136 -0.00333 0.00068
S16 -0.00189 -0.00110 -0.00200
S17 -0.00325 -0.00614 -0.00509
S18 -0.00157 0.00219 -0.00103
S19 0.18751 -0.01304 -0.00132
S20 -0.00824 0.00990 0.00152
S21 -0.00064 0.00178 0.00162
S22 -0.00442 -0.00095 -0.00880
S23 -0.01364 0.00908 -0.00989
S24 -0.00420 0.00411 0.00426
S25 0.00162 0.00101 0.00052
S26 -0.00154 -0.00136 0.00203
S27 0.00111 0.00149 -0.00083
S28 -0.00716 -0.00079 0.01604
S29 0.00083 -0.00122 0.00175
S30 -0.00723 -0.00685 0.00060
S31 0.00150 0.00176 -0.00280
S32 -0.00184 0.00081 -0.00173
Cl1 0.00075 0.00036 -0.00147
Cl2 -0.00229 0.00269 0.00400
Cl3 -0.00045 -0.00046 0.00154
Cl4 0.00193 0.00000 0.00211
Cl5 -0.01032 -0.00394 0.00830
Cl6 0.00135 0.00180 0.00167
Cl7 -0.00007 -0.00121 0.00129
Cl8 0.00130 0.00143 0.00143
Ti1 -0.00179 -0.00051 0.00095
Ti2 0.00056 -0.00068 -0.00071
Ti3 0.00023 0.00225 -0.00216
Ti4 0.00080 0.00109 0.00319
Ti5 -0.01035 -0.01009 0.00035
Ti6 -0.03741 0.01821 0.01358
Ti7 0.00003 -0.00120 0.00022
Ti8 -0.00037 0.00177 -0.00175
V1 0.00094 -0.00258 -0.00094
V2 -0.00180 -0.00188 -0.00098
Nb1 -0.00257 0.00077 -0.00408
Nb2 -0.05547 -0.00518 0.00178
Ta1 -0.00118 -0.00048 -0.00108
Ta2 -0.02498 0.00053 -0.01893

S19 moved by 0.00499 0.01414 -0.00021
P1 -0.00210 0.00044 0.00196
P2 0.00213 0.00127 -0.00287
S1 0.00148 0.00191 -0.00107
S2 -0.00219 -0.00068 0.00108
S3 -0.00107 0.00073 -0.00292
S4 0.00214 0.00014 0.00023
S5 -0.00071 0.00053 0.00028
S6 0.00124 -0.00033 -0.00052
S7 0.00097 0.00055 -0.00021
S8 -0.00047 -0.00044 -0.00090
S9 0.00190 0.00098 0.00151
S10 -0.00167 -0.00055 0.00051
S11 -0.00111 0.00472 -0.01210
S12 -0.00029 0.00043 0.00087
S13 0.00176 0.00144 0.00204
S14 -0.00056 -0.00073 -0.00113
S15 -0.00096 -0.00346 0.00020
S16 -0.00134 -0.00129 -0.00243
S17 0.00119 0.00264 0.00415
S18 -0.00143 0.00024 0.00176
S19 -0.05343 -0.10955 -0.02384
S20 -0.01117 0.00491 0.00376
S21 0.00365 0.00646 0.00515
S22 0.00099 -0.00181 -0.00057
S23 0.00070 -0.00131 -0.00259
S24 -0.00008 -0.00370 -0.00090
S25 0.00311 0.00247 -0.00206
S26 0.00141 0.00028 -0.00023
S27 -0.00050 0.00276 -0.00344
S28 0.00173 -0.00247 -0.00081
S29 -0.00066 0.00201 0.00147
S30 0.00969 0.00270 -0.00285
S31 -0.00304 0.00628 -0.00131
S32 -0.00122 0.00094 -0.00080
Cl1 0.00047 0.00024 -0.00155
Cl2 -0.00042 0.00063 0.00091
Cl3 -0.00052 -0.00042 0.00147
Cl4 0.00203 -0.00039 0.00136
Cl5 0.00805 0.00048 -0.00362
Cl6 0.00129 0.00158 0.00155
Cl7 -0.00185 -0.00086 0.00284
Cl8 0.00102 0.00086 0.00127
Ti1 0.00014 0.00243 0.00236
Ti2 0.00101 -0.00142 -0.00041
Ti3 0.00008 0.00212 -0.00169
Ti4 0.00311 0.00238 0.00279
Ti5 0.01327 0.04300 -0.00445
Ti6 -0.00741 0.00946 0.00890
Ti7 0.00115 0.00036 -0.00143
Ti8 0.00104 0.00188 0.00098
V1 0.00178 -0.00182 -0.00138
V2 -0.00190 -0.00104 -0.00028
Nb1 -0.00397 -0.00136 -0.00046
Nb2 0.02093 0.01992 0.00116
Ta1 0.00053 -0.00135 0.00412
Ta2 0.01015 0.00477 0.02408

S19 moved by -0.00499 -0.01414 0.00021
P1 -0.00184 0.00036 0.00225
P2 -0.00086 -0.00022 0.00150
S1 0.00230 0.00091 0.00083
S2 -0.00293 -0.00110 0.00140
S3 -0.00042 -0.00067 -0.00032
S4 0.00134 0.00032 0.00051
S5 -0.00101 0.00049 0.00180
S6 0.00198 -0.00043 -0.00066
S7 0.00093 0.00083 0.00031
S8 -0.00055 -0.00105 -0.00093
S9 -0.00048 -0.00079 -0.00164
S10 -0.00175 -0.00025 0.00072
S11 0.00137 -0.00668 0.01117
S12 0.00002 0.00011 0.00058
S13 0.00090 0.00085 0.00001
S14 -0.00025 -0.00106 -0.00170
S15 -0.00131 -0.00328 0.00046
S16 -0.00130 -0.00121 -0.00220
S17 -0.00009 -0.00205 -0.00351
S18 -0.00196 0.00139 0.00074
S19 0.05465 0.11133 0.02045
S20 0.01125 -0.00531 -0.00352
S21 -0.00198 -0.00394 -0.00516
S22 -0.00231 0.00062 -0.00432
S23 0.00134 0.00273 -0.00093
S24 -0.00356 0.00273 0.00210
S25 -0.00073 -0.00087 0.00218
S26 -0.00371 -0.00023 0.00101
S27 0.00019 -0.00145 0.00272
S28 -0.00189 0.00345 0.00172
S29 0.00126 -0.00150 0.00140
S30 -0.01051 -0.00312 -0.00010
S31 0.00233 -0.00824 -0.00074
S32 -0.00106 0.00007 0.00070
Cl1 0.00088 -0.00030 -0.00055
Cl2 0.00258 -0.00007 0.00059
Cl3 -0.00005 -0.00192 0.00167
Cl4 0.00199 -0.00009 0.00160
Cl5 -0.00505 -0.00012 0.00364
Cl6 0.00154 0.00163 0.00144
Cl7 -0.00044 -0.00105 -0.00182
Cl8 0.00263 0.00050 0.00090
Ti1 -0.00247 -0.00181 -0.00036
Ti2 0.00026 -0.00001 -0.00067
Ti3 0.00017 0.00277 -0.00249
Ti4 -0.00091 0.00363 0.00037
Ti5 -0.01415 -0.04559 0.00611
Ti6 0.00099 -0.00846 -0.00749
Ti7 0.00197 -0.00134 -0.00115
Ti8 0.00027 0.00049 -0.00001
V1 0.00022 -0.00068 0.00001
V2 -0.00139 -0.00169 -0.00078
Nb1 -0.00075 -0.00167 -0.00248
Nb2 -0.01907 -0.02288 -0.00115
Ta1 -0.00128 0.00185 -0.00454
Ta2 -0.00723 -0.00595 -0.02172

S19 moved by 0.00503 0.00203 0.01399
P1 -0.00132 -0.00013 0.00116
P2 0.00048 0.00018 -0.00133
S1 0.00180 0.00087 0.00059
S2 -0.00269 -0.00109 0.00132
S3 -0.00094 -0.00115 -0.00068
S4 0.00104 0.00086 0.00033
S5 -0.00093 0.00019 0.00163
S6 0.00143 0.00003 -0.00090
S7 0.00096 0.00064 0.00033
S8 -0.00058 -0.00095 -0.00056
S9 0.00501 -0.00222 0.01019
S10 -0.00141 -0.00063 0.00059
S11 -0.00070 -0.00837 0.00663
S12 -0.00030 0.00022 0.00081
S13 0.00378 -0.00011 0.00626
S14 -0.00084 -0.00061 -0.00112
S15 -0.00091 -0.00337 0.00075
S16 -0.00150 -0.00148 -0.00214
S17 0.00156 0.00839 0.00367
S18 0.00109 0.00052 0.00183
S19 -0.06340 -0.03719 -0.16144
S20 0.00138 -0.00150 -0.00142
S21 0.00654 0.01069 0.00450
S22 0.00978 -0.00120 0.00062
S23 0.01012 -0.00342 -0.00325
S24 -0.00038 -0.00285 -0.00213
S25 0.00086 0.00085 -0.00116
S26 -0.00038 0.00017 0.00006
S27 -0.00131 -0.00469 0.00328
S28 -0.01056 0.00256 0.01122
S29 0.00018 0.00031 0.00086
S30 0.00245 0.00122 -0.00445
S31 -0.00269 0.00342 -0.00389
S32 -0.00158 0.00102 0.00059
Cl1 0.00090 -0.00053 -0.00156
Cl2 0.00015 0.00002 -0.00009
Cl3 -0.00007 -0.00121 0.00089
Cl4 0.00170 -0.00007 0.00163
Cl5 0.00085 -0.00086 0.00041
Cl6 0.00127 0.00161 0.00142
Cl7 -0.00401 0.00132 0.00762
Cl8 0.00140 0.00048 0.00109
Ti1 -0.00057 0.00172 -0.00003
Ti2 0.00069 -0.00062 -0.00082
Ti3 0.00033 0.00265 -0.00207
Ti4 0.00216 0.00368 0.00476
Ti5 0.00538 0.00822 0.01000
Ti6 -0.00449 0.00654 0.01187
Ti7 0.00172 0.00046 -0.00214
Ti8 0.00091 0.00122 -0.00065
V1 0.00157 -0.00111 -0.00125
V2 -0.00120 -0.00226 -0.00002
Nb1 -0.00171 -0.00126 0.00043
Nb2 0.01694 0.00618 0.02113
Ta1 0.00078 0.00341 -0.00108
Ta2 0.01932 0.00921 0.07566

S19 moved by -0.00503 -0.00203 -0.01399
P1 -0.00258 0.00093 0.00308
P2 0.00086 0.00089 -0.00009
S1 0.00198 0.00195 -0.00086
S2 -0.00245 -0.00068 0.00118
S3 -0.00050 0.00123 -0.00242
S4 0.00241 -0.00041 0.00041
S5 -0.00078 0.00085 0.00046
S6 0.00181 -0.00078 -0.00027
S7 0.00077 0.00085 -0.00002
S8 -0.00041 -0.00057 -0.00130
S9 -0.00375 0.00245 -0.01065
S10 -0.00199 -0.00013 0.00066
S11 0.00099 0.00647 -0.00748
S12 -0.00001 0.00031 0.00061
S13 -0.00118 0.00245 -0.00436
S14 0.00006 -0.00115 -0.00171
S15 -0.00129 -0.00367 0.00014
S16 -0.00113 -0.00102 -0.00251
S17 -0.00046 -0.00814 -0.00303
S18 -0.00439 0.00110 0.00071
S19 0.06616 0.03597 0.16616
S20 -0.00157 0.00134 0.00168
S21 -0.00501 -0.00826 -0.00453
S22 -0.01071 0.00009 -0.00535
S23 -0.00838 0.00484 -0.00021
S24 -0.00329 0.00186 0.00333
S25 0.00159 0.00086 0.00116
S26 -0.00197 -0.00018 0.00074
S27 0.00103 0.00608 -0.00389
S28 0.01058 -0.00151 -0.01072
S29 0.00044 0.00026 0.00206
S30 -0.00365 -0.00178 0.00148
S31 0.00241 -0.00554 0.00198
S32 -0.00070 -0.00002 -0.00073
Cl1 0.00057 0.00044 -0.00049
Cl2 0.00200 0.00045 0.00149
Cl3 -0.00044 -0.00122 0.00227
Cl4 0.00251 -0.00045 0.00106
Cl5 0.00229 0.00128 -0.00060
Cl6 0.00148 0.00163 0.00147
Cl7 0.00165 -0.00290 -0.00629
Cl8 0.00229 0.00086 0.00107
Ti1 -0.00180 -0.00110 0.00203
Ti2 0.00051 -0.00085 -0.00022
Ti3 0.00018 0.00223 -0.00237
Ti4 -0.00006 0.00237 -0.00158
Ti5 -0.00531 -0.00732 -0.00893
Ti6 -0.00233 -0.00520 -0.01069
Ti7 0.00135 -0.00144 -0.00042
Ti8 0.00008 0.00115 0.00143
V1 0.00045 -0.00145 -0.00013
V2 -0.00199 -0.00047 -0.00108
Nb1 -0.00303 -0.00184 -0.00331
Nb2 -0.01499 -0.00911 -0.02108
Ta1 -0.00163 -0.00292 0.00079
Ta2 -0.01863 -0.01111 -0.08018

S20 moved by 0.01500 -0.00026 -0.00020
P1 -0.00191 0.00048 0.00213
P2 0.07997 -0.02328 -0.02795
S1 0.00175 0.00163 -0.00039
S2 -0.00231 -0.00127 0.00156
S3 -0.00109 0.00028 -0.00227
S4 0.00162 -0.00004 0.00072
S5 -0.00103 0.00069 0.00061
S6 0.00105 -0.00019 -0.00056
S7 0.00141 0.00086 -0.00032
S8 -0.00058 -0.00085 -0.00098
S9 0.00060 -0.00013 0.00028
S10 -0.00259 -0.00022 0.00026
S11 0.00007 -0.00172 0.00017
S12 -0.00108 -0.00084 0.00137
S13 0.00122 0.00070 0.00125
S14 -0.00043 -0.00118 0.00055
S15 -0.00131 -0.00313 -0.00024
S16 -0.00146 -0.00124 -0.00235
S17 0.00140 0.00019 0.00057
S18 0.00301 0.00773 0.00774
S19 0.00855 -0.01547 -0.00037
S20 -0.18178 0.00489 0.01842
S21 0.00536 -0.00040 0.00394
S22 0.00111 -0.00289 -0.00391
S23 0.00175 0.00055 -0.00150
S24 0.01552 0.01238 -0.01325
S25 0.00154 0.00090 -0.00016
S26 -0.00300 -0.00102 0.00220
S27 0.00754 -0.00073 -0.01325
S28 -0.00086 0.00000 -0.00026
S29 0.00434 0.00371 -0.00076
S30 -0.00054 0.00450 -0.00284
S31 -0.00031 -0.00176 -0.00078
S32 0.01336 -0.01068 0.01717
Cl1 0.00065 -0.00019 -0.00113
Cl2 0.00139 0.00033 0.00052
Cl3 0.00142 -0.00440 -0.00154
Cl4 0.00223 -0.00047 0.00160
Cl5 0.00163 -0.00021 -0.00038
Cl6 0.00049 0.00181 0.00161
Cl7 -0.00135 -0.00093 0.00055
Cl8 0.00084 0.00079 0.00125
Ti1 -0.00095 0.00074 0.00108
Ti2 0.00041 -0.00018 -0.00085
Ti3 0.00124 0.00191 -0.00029
Ti4 0.00178 0.00427 0.00101
Ti5 0.00222 0.00324 0.00345
Ti6 -0.00400 0.00137 0.00172
Ti7 0.01673 -0.00134 0.01243
Ti8 0.00050 0.00201 0.00096
V1 0.00168 -0.00061 -0.00034
V2 -0.00096 -0.00097 -0.00019
Nb1 -0.00239 0.00001 -0.00218
Nb2 0.02463 0.01981 -0.00781
Ta1 -0.00019 -0.00172 0.00348
Ta2 0.00112 0.00227 -0.00180

S20 moved by -0.01500 0.00026 0.00020
P1 -0.00205 0.00031 0.00209
P2 -0.07248 0.02165 0.02430
S1 0.00203 0.00120 0.00013
S2 -0.00282 -0.00050 0.00089
S3 -0.00038 -0.00022 -0.00098
S4 0.00186 0.00056 -0.00004
S5 -0.00070 0.00035 0.00147
S6 0.00217 -0.00057 -0.00067
S7 0.00050 0.00051 0.00037
S8 -0.00046 -0.00061 -0.00084
S9 0.00080 0.00036 -0.00051
S10 -0.00082 -0.00064 0.00087
S11 0.00018 -0.00034 -0.00092
S12 0.00088 0.00139 0.00015
S13 0.00140 0.00161 0.00077
S14 -0.00041 -0.00066 -0.00343
S15 -0.00095 -0.00360 0.00088
S16 -0.00117 -0.00127 -0.00228
S17 -0.00024 0.00038 0.00008
S18 -0.00637 -0.00595 -0.00498
S19 -0.00788 0.01436 -0.00209
S20 0.17751 -0.00211 -0.01560
S21 -0.00375 0.00305 -0.00392
S22 -0.00231 0.00163 -0.00098
S23 0.00018 0.00102 -0.00207
S24 -0.01870 -0.01350 0.01399
S25 0.00086 0.00073 0.00024
S26 0.00058 0.00095 -0.00129
S27 -0.00787 0.00199 0.01268
S28 0.00083 0.00116 0.00093
S29 -0.00375 -0.00321 0.00368
S30 -0.00054 -0.00501 -0.00017
S31 -0.00033 -0.00032 -0.00150
S32 -0.01537 0.01130 -0.01743
Cl1 0.00069 0.00017 -0.00100
Cl2 0.00083 0.00016 0.00099
Cl3 -0.00208 0.00219 0.00473
Cl4 0.00179 -0.00001 0.00139
Cl5 0.00148 0.00061 0.00039
Cl6 0.00239 0.00139 0.00139
Cl7 -0.00098 -0.00099 0.00043
Cl8 0.00283 0.00058 0.00096
Ti1 -0.00138 -0.00016 0.00094
Ti2 0.00088 -0.00122 -0.00025
Ti3 -0.00104 0.00300 -0.00391
Ti4 0.00050 0.00159 0.00226
Ti5 -0.00329 -0.00223 -0.00222
Ti6 -0.00254 -0.00030 -0.00026
Ti7 -0.01411 0.00053 -0.01487
Ti8 0.00083 0.00036 0.00002
V1 0.00030 -0.00199 -0.00102
V2 -0.00237 -0.00173 -0.00090
Nb1 -0.00242 -0.00318 -0.00064
Nb2 -0.02381 -0.02313 0.00770
Ta1 -0.00056 0.00218 -0.00386
Ta2 0.00164 -0.00388 0.00384

S20 moved by 0.00499 0.01414 -0.00021
P1 -0.00218 -0.00011 0.00251
P2 -0.01332 0.02054 0.01223
S1 0.00203 0.00161 -0.00026
S2 -0.00333 0.00034 0.00041
S3 -0.00082 0.00034 -0.00155
S4 0.00198 0.00156 -0.00090
S5 -0.00097 0.00121 0.00092
S6 0.00278 0.00011 -0.00194
S7 0.00093 0.00060 0.00017
S8 -0.00037 -0.00028 -0.00092
S9 0.00052 0.00007 -0.00010
S10 -0.00227 0.00059 0.00028
S11 -0.00068 -0.00095 -0.00008
S12 -0.00096 0.00311 -0.00529
S13 0.00127 0.00106 0.00150
S14 0.00008 -0.00035 -0.00167
S15 -0.00090 -0.00396 0.00048
S16 -0.00125 -0.00131 -0.00253
S17 0.00075 0.00039 0.00062
S18 0.00086 0.00864 0.01166
S19 -0.00640 0.00287 -0.00021
S20 -0.06040 -0.15616 -0.01556
S21 0.00385 -0.00043 0.00188
S22 0.00650 0.00332 0.00496
S23 0.00144 0.00115 -0.00186
S24 0.01591 0.00238 -0.00906
S25 0.00326 0.00118 -0.00032
S26 -0.00034 0.00903 -0.00237
S27 0.00145 -0.00026 -0.00075
S28 -0.00004 0.00725 -0.00873
S29 0.00673 0.00410 -0.00049
S30 0.00165 0.00803 -0.00561
S31 -0.00040 -0.00055 -0.00128
S32 -0.00181 -0.00268 -0.00302
Cl1 0.00071 0.00035 -0.00102
Cl2 0.00144 0.00044 0.00068
Cl3 -0.00254 0.00307 0.00523
Cl4 0.00246 -0.00051 0.00146
Cl5 0.00168 -0.00028 0.00002
Cl6 0.00128 0.00146 0.00137
Cl7 -0.00138 -0.00108 0.00049
Cl8 0.00121 0.00028 0.00139
Ti1 -0.00095 -0.00015 0.00126
Ti2 0.00100 -0.00290 0.00186
Ti3 -0.00065 0.00263 -0.00404
Ti4 0.00061 0.00085 0.00219
Ti5 0.00557 0.00414 0.00372
Ti6 -0.00382 0.00062 0.00080
Ti7 0.00660 0.00963 0.01167
Ti8 0.00047 0.00209 0.00047
V1 0.00102 -0.00262 -0.00053
V2 -0.00188 -0.00053 -0.00063
Nb1 -0.00298 -0.00512 0.00321
Nb2 0.03339 0.07487 -0.00445
Ta1 -0.00091 -0.00085 0.00180
Ta2 0.00216 0.00113 -0.00013

S20 moved by -0.00499 -0.01414 0.00021
P1 -0.00177 0.00092 0.00172
P2 0.01400 -0.01886 -0.01322
S1 0.00175 0.00124 -0.00001
S2 -0.00179 -0.00212 0.00207
S3 -0.00067 -0.00027 -0.00171
S4 0.00151 -0.00108 0.00160
S5 -0.00077 -0.00019 0.00115
S6 0.00043 -0.00086 0.00074
S7 0.00097 0.00076 -0.00009
S8 -0.00065 -0.00120 -0.00092
S9 0.00088 0.00015 -0.00010
S10 -0.00116 -0.00139 0.00092
S11 0.00093 -0.00113 -0.00067
S12 0.00074 -0.00264 0.00693
S13 0.00136 0.00124 0.00050
S14 -0.00087 -0.00142 -0.00119
S15 -0.00134 -0.00277 0.00017
S16 -0.00139 -0.00121 -0.00211
S17 0.00044 0.00020 0.00007
S18 -0.00415 -0.00682 -0.00886
S19 0.00701 -0.00409 -0.00225
S20 0.05894 0.14798 0.01643
S21 -0.00219 0.00304 -0.00176
S22 -0.00770 -0.00445 -0.00960
S23 0.00050 0.00043 -0.00172
S24 -0.01922 -0.00310 0.01004
S25 -0.00087 0.00045 0.00042
S26 -0.00205 -0.00886 0.00320
S27 -0.00171 0.00151 -0.00003
S28 -0.00007 -0.00614 0.00935
S29 -0.00631 -0.00363 0.00336
S30 -0.00279 -0.00831 0.00258
S31 -0.00022 -0.00152 -0.00100
S32 -0.00053 0.00371 0.00267
Cl1 0.00063 -0.00038 -0.00110
Cl2 0.00079 0.00004 0.00084
Cl3 0.00189 -0.00527 -0.00202
Cl4 0.00156 0.00003 0.00151
Cl5 0.00145 0.00066 -0.00002
Cl6 0.00157 0.00173 0.00162
Cl7 -0.00095 -0.00084 0.00050
Cl8 0.00249 0.00105 0.00078
Ti1 -0.00137 0.00075 0.00075
Ti2 0.00024 0.00139 -0.00296
Ti3 0.00086 0.00228 -0.00016
Ti4 0.00167 0.00500 0.00109
Ti5 -0.00547 -0.00305 -0.00261
Ti6 -0.00273 0.00045 0.00067
Ti7 -0.00375 -0.01061 -0.01431
Ti8 0.00085 0.00028 0.00050
V1 0.00097 0.00007 -0.00083
V2 -0.00143 -0.00217 -0.00041
Nb1 -0.00177 0.00201 -0.00605
Nb2 -0.02951 -0.07167 0.00343
Ta1 0.00018 0.00131 -0.00210
Ta2 0.00062 -0.00270 0.00217

S20 moved by 0.00503 0.00203 0.01399
P1 -0.00174 0.00060 0.00143
P2 -0.01430 0.01671 0.01728
S1 0.00191 0.00138 -0.00013
S2 -0.00264 -0.00232 0.00254
S3 -0.00077 0.00001 -0.00134
S4 0.00142 -0.00167 0.00220
S5 -0.00101 0.00069 0.00098
S6 0.00161 -0.00157 0.00018
S7 0.00150 0.00054 0.00044
S8 -0.00082 -0.00113 -0.00062
S9 0.00105 -0.00003 0.00014
S10 -0.00067 -0.00263 0.00251
S11 0.00079 -0.00088 -0.00060
S12 -0.00027 -0.00334 0.00473
S13 0.00102 0.00106 0.00110
S14 -0.00212 -0.00230 0.00014
S15 -0.00151 -0.00330 0.00083
S16 -0.00139 -0.00075 -0.00220
S17 0.00223 -0.00025 0.00086
S18 0.00126 0.00907 0.00672
S19 0.00050 -0.00037 -0.00253
S20 -0.04628 -0.04432 -0.09695
S21 0.00753 0.00080 0.00419
S22 0.00334 0.00378 0.00068
S23 0.00093 0.00079 -0.00211
S24 -0.00268 -0.00273 -0.00364
S25 0.00080 0.00100 0.00039
S26 -0.00090 0.00032 0.00263
S27 -0.00456 0.00182 0.00344
S28 -0.00200 -0.01088 0.00924
S29 0.00314 0.00193 -0.00003
S30 -0.00058 0.00013 -0.00156
S31 -0.00028 -0.00086 -0.00165
S32 0.01530 -0.00827 0.00373
Cl1 0.00075 0.00001 -0.00084
Cl2 0.00141 0.00027 0.00070
Cl3 -0.00242 0.00233 0.00519
Cl4 0.00221 -0.00016 0.00177
Cl5 0.00166 0.00014 -0.00028
Cl6 0.00116 0.00218 0.00186
Cl7 -0.00148 -0.00075 0.00062
Cl8 0.00229 0.00052 0.00102
Ti1 -0.00121 0.00064 0.00044
Ti2 0.00174 0.00481 -0.00382
Ti3 -0.00093 0.00292 -0.00425
Ti4 0.00048 0.00171 0.00240
Ti5 0.00592 0.00402 0.00152
Ti6 -0.00322 0.00039 0.00108
Ti7 0.02184 0.00175 0.04353
Ti8 0.00030 0.00128 0.00045
V1 0.00089 -0.00127 -0.00034
V2 -0.00137 -0.00161 -0.00183
Nb1 -0.00049 0.00519 -0.00493
Nb2 0.01047 0.02290 0.00078
Ta1 -0.00021 -0.00027 0.00056
Ta2 0.00045 -0.00004 0.00132

S20 moved by -0.00503 -0.00203 -0.01399
P1 -0.00220 0.00021 0.00278
P2 0.01496 -0.01527 -0.01803
S1 0.00186 0.00144 -0.00013
S2 -0.00249 0.00054 -0.00007
S3 -0.00073 0.00003 -0.00190
S4 0.00205 0.00214 -0.00148
S5 -0.00071 0.00034 0.00110
S6 0.00161 0.00080 -0.00136
S7 0.00044 0.00082 -0.00039
S8 -0.00021 -0.00036 -0.00119
S9 0.00034 0.00026 -0.00036
S10 -0.00275 0.00175 -0.00117
S11 -0.00052 -0.00119 -0.00014
S12 -0.00001 0.00377 -0.00322
S13 0.00162 0.00124 0.00092
S14 0.00128 0.00046 -0.00278
S15 -0.00080 -0.00338 -0.00023
S16 -0.00125 -0.00176 -0.00243
S17 -0.00108 0.00081 -0.00020
S18 -0.00445 -0.00724 -0.00414
S19 0.00028 -0.00097 0.00006
S20 0.04569 0.04381 0.09234
S21 -0.00607 0.00184 -0.00417
S22 -0.00470 -0.00486 -0.00558
S23 0.00100 0.00076 -0.00147
S24 -0.00110 0.00167 0.00483
S25 0.00158 0.00068 -0.00039
S26 -0.00150 -0.00044 -0.00183
S27 0.00417 -0.00054 -0.00416
S28 0.00195 0.01203 -0.00852
S29 -0.00249 -0.00134 0.00294
S30 -0.00061 -0.00074 -0.00130
S31 -0.00040 -0.00125 -0.00064
S32 -0.01726 0.00920 -0.00360
Cl1 0.00059 -0.00005 -0.00129
Cl2 0.00080 0.00023 0.00082
Cl3 0.00179 -0.00458 -0.00203
Cl4 0.00176 -0.00030 0.00124
Cl5 0.00148 0.00025 0.00026
Cl6 0.00175 0.00100 0.00110
Cl7 -0.00083 -0.00117 0.00034
Cl8 0.00133 0.00086 0.00119
Ti1 -0.00110 -0.00002 0.00157
Ti2 -0.00043 -0.00612 0.00267
Ti3 0.00113 0.00197 0.00008
Ti4 0.00184 0.00419 0.00087
Ti5 -0.00565 -0.00312 -0.00016
Ti6 -0.00330 0.00069 0.00040
Ti7 -0.01740 -0.00277 -0.04229
Ti8 0.00109 0.00107 0.00058
V1 0.00109 -0.00125 -0.00101
V2 -0.00195 -0.00110 0.00075
Nb1 -0.00425 -0.00827 0.00203
Nb2 -0.00908 -0.02603 -0.00103
Ta1 -0.00045 0.00075 -0.00089
Ta2 0.00233 -0.00151 0.00067

S21 moved by 0.01500 -0.00026 -0.00020
P1 -0.00196 0.00047 0.00213
P2 0.00117 -0.00084 0.00034
S1 0.00189 0.00157 -0.00040
S2 -0.00295 -0.00082 0.00129
S3 -0.00103 0.00030 -0.00168
S4 0.00164 -0.00001 0.00036
S5 -0.00087 0.00071 0.00091
S6 0.00213 0.00059 -0.00068
S7 0.00077 0.00074 0.00000
S8 -0.00045 -0.00088 -0.00100
S9 0.00230 0.00228 -0.00162
S10 -0.00230 -0.00028 0.00036
S11 -0.00024 0.00152 -0.00020
S12 -0.00020 0.00020 0.00044
S13 -0.00091 0.00238 0.00210
S14 0.00018 -0.00051 -0.00020
S15 -0.00226 -0.00345 -0.00043
S16 -0.00135 -0.00151 -0.00237
S17 0.18326 -0.06268 -0.05971
S18 -0.00188 0.00090 0.00180
S19 0.00198 0.00161 0.00374
S20 0.00469 0.00153 0.00553
S21 -0.21573 0.07563 0.05695
S22 -0.00022 -0.00047 -0.00266
S23 0.00035 -0.00078 -0.00216
S24 0.00112 -0.00144 -0.00124
S25 0.00347 0.00205 -0.00064
S26 -0.00150 0.00046 0.00057
S27 -0.00083 0.00072 -0.00157
S28 0.00436 0.00925 0.00074
S29 -0.00119 0.00196 0.00180
S30 0.00030 -0.00044 -0.00117
S31 -0.00049 -0.00081 -0.00118
S32 -0.00107 0.00042 -0.00052
Cl1 0.00057 0.00016 -0.00104
Cl2 0.00113 0.00000 0.00062
Cl3 -0.00118 -0.00156 0.00143
Cl4 0.00191 -0.00036 0.00165
Cl5 0.00155 -0.00089 -0.00138
Cl6 0.00381 0.00099 0.00106
Cl7 -0.00127 -0.00095 0.00038
Cl8 0.00165 0.00083 0.00106
Ti1 -0.00155 0.00009 0.00103
Ti2 0.00074 -0.00019 0.00022
Ti3 0.00215 0.00164 -0.00232
Ti4 0.00219 0.00375 0.00113
Ti5 0.00716 -0.00241 -0.00127
Ti6 -0.00195 0.00077 0.00107
Ti7 0.00245 -0.00016 -0.00084
Ti8 0.00109 0.00140 0.00164
V1 0.00109 -0.00138 -0.00060
V2 -0.00112 -0.00068 -0.00132
Nb1 -0.00138 -0.00093 -0.00135
Nb2 -0.00139 -0.00046 0.00006
Ta1 -0.00027 -0.00061 0.00077
Ta2 0.01046 -0.02948 -0.00172

S21 moved by -0.01500 0.00026 0.00020
P1 -0.00198 0.00033 0.00208
P2 0.00010 0.00192 -0.00171
S1 0.00190 0.00126 0.00014
S2 -0.00219 -0.00097 0.00114
S3 -0.00042 -0.00025 -0.00158
S4 0.00185 0.00051 0.00033
S5 -0.00087 0.00031 0.00118
S6 0.00106 -0.00137 -0.00055
S7 0.00115 0.00063 0.00008
S8 -0.00061 -0.00059 -0.00080
S9 -0.00091 -0.00215 0.00148
S10 -0.00114 -0.00064 0.00078
S11 0.00046 -0.00371 -0.00055
S12 -0.00005 0.00038 0.00105
S13 0.00354 -0.00010 -0.00007
S14 -0.00106 -0.00137 -0.00270
S15 0.00003 -0.00325 0.00112
S16 -0.00129 -0.00101 -0.00227
S17 -0.19424 0.06856 0.06489
S18 -0.00154 0.00068 0.00071
S19 -0.00126 -0.00303 -0.00632
S20 -0.00458 -0.00179 -0.00513
S21 0.22891 -0.07804 -0.06122
S22 -0.00111 -0.00073 -0.00219
S23 0.00156 0.00232 -0.00142
S24 -0.00472 0.00045 0.00240
S25 -0.00111 -0.00044 0.00071
S26 -0.00091 -0.00045 0.00026
S27 0.00057 0.00054 0.00084
S28 -0.00436 -0.00816 0.00009
S29 0.00181 -0.00148 0.00106
S30 -0.00145 -0.00012 -0.00180
S31 -0.00013 -0.00129 -0.00112
S32 -0.00125 0.00061 0.00042
Cl1 0.00076 -0.00019 -0.00109
Cl2 0.00111 0.00048 0.00089
Cl3 0.00060 -0.00072 0.00168
Cl4 0.00210 -0.00013 0.00134
Cl5 0.00157 0.00131 0.00141
Cl6 -0.00088 0.00220 0.00193
Cl7 -0.00106 -0.00096 0.00060
Cl8 0.00199 0.00055 0.00113
Ti1 -0.00076 0.00052 0.00098
Ti2 0.00061 -0.00109 -0.00132
Ti3 -0.00189 0.00323 -0.00187
Ti4 0.00011 0.00217 0.00214
Ti5 -0.00693 0.00328 0.00213
Ti6 -0.00464 0.00029 0.00043
Ti7 0.00074 -0.00079 -0.00159
Ti8 0.00023 0.00095 -0.00071
V1 0.00091 -0.00115 -0.00078
V2 -0.00218 -0.00201 0.00027
Nb1 -0.00330 -0.00212 -0.00150
Nb2 0.00312 -0.00244 -0.00008
Ta1 -0.00045 0.00113 -0.00118
Ta2 -0.00746 0.02786 0.00377

S21 moved by 0.00499 0.01414 -0.00021
P1 -0.00206 0.00037 0.00206
P2 0.00122 -0.00084 -0.00110
S1 0.00171 0.00185 -0.00064
S2 -0.00197 -0.00165 0.00111
S3 -0.00064 0.00018 -0.00215
S4 0.00188 0.00020 0.00075
S5 -0.00068 0.00073 0.00064
S6 0.00231 0.00429 0.00001
S7 0.00098 0.00049 -0.00021
S8 -0.00062 -0.00060 -0.00088
S9 0.00007 -0.00178 -0.00071
S10 -0.00130 -0.00075 -0.00029
S11 0.00674 0.00290 -0.00212
S12 -0.00005 0.00057 0.00068
S13 0.00164 0.00782 -0.00736
S14 -0.00063 -0.00011 0.00129
S15 -0.00166 -0.00353 -0.00024
S16 -0.00144 -0.00130 -0.00227
S17 0.00246 -0.01014 0.00026
S18 -0.00197 0.00040 0.00120
S19 0.00082 0.00554 0.00954
S20 -0.00019 -0.00077 0.00210
S21 -0.00361 -0.09749 -0.00729
S22 -0.00073 -0.00064 -0.00264
S23 -0.00094 0.00449 0.00083
S24 -0.00021 -0.00154 0.00000
S25 0.00154 0.00298 -0.00110
S26 -0.00075 -0.00028 0.00022
S27 -0.00073 0.00012 -0.00066
S28 0.00780 0.00590 0.00011
S29 0.00026 0.00009 -0.00356
S30 -0.00068 -0.00056 -0.00130
S31 -0.00015 -0.00013 -0.00055
S32 -0.00151 0.00090 -0.00012
Cl1 0.00056 0.00035 -0.00141
Cl2 0.00064 0.00048 0.00106
Cl3 -0.00047 -0.00085 0.00148
Cl4 0.00186 -0.00015 0.00168
Cl5 0.00137 -0.00035 0.00070
Cl6 0.00227 0.00119 0.00125
Cl7 -0.00115 -0.00105 0.00093
Cl8 0.00154 0.00105 0.00129
Ti1 -0.00103 -0.00057 0.00165
Ti2 0.00090 -0.00089 -0.00039
Ti3 0.00027 0.00250 -0.00166
Ti4 0.00092 0.00107 0.00173
Ti5 0.00028 0.01070 0.00732
Ti6 -0.00220 0.00050 -0.00087
Ti7 0.00217 -0.00048 -0.00060
Ti8 0.00082 0.00182 0.00046
V1 0.00124 -0.00184 -0.00096
V2 -0.00140 -0.00139 -0.00083
Nb1 -0.00213 -0.00053 -0.00224
Nb2 -0.00061 0.00094 0.00026
Ta1 0.00059 -0.00006 0.00187
Ta2 -0.01332 0.06981 0.00163

S21 moved by -0.00499 -0.01414 0.00021
P1 -0.00189 0.00042 0.00214
P2 0.00006 0.00187 -0.00034
S1 0.00206 0.00098 0.00036
S2 -0.00319 -0.00014 0.00136
S3 -0.00084 -0.00014 -0.00111
S4 0.00159 0.00026 -0.00003
S5 -0.00103 0.00029 0.00145
S6 0.00085 -0.00527 -0.00124
S7 0.00094 0.00088 0.00024
S8 -0.00042 -0.00089 -0.00093
S9 0.00135 0.00198 0.00042
S10 -0.00212 -0.00010 0.00145
S11 -0.00635 -0.00477 0.00132
S12 -0.00021 -0.00001 0.00076
S13 0.00097 -0.00535 0.00923
S14 -0.00024 -0.00169 -0.00416
S15 -0.00066 -0.00316 0.00082
S16 -0.00121 -0.00120 -0.00235
S17 0.00014 0.01004 0.00000
S18 -0.00146 0.00121 0.00130
S19 0.00003 -0.00675 -0.01159
S20 0.00011 0.00045 -0.00186
S21 0.00473 0.09606 0.00802
S22 -0.00059 -0.00053 -0.00223
S23 0.00283 -0.00297 -0.00438
S24 -0.00342 0.00056 0.00119
S25 0.00088 -0.00128 0.00096
S26 -0.00162 0.00027 0.00060
S27 0.00043 0.00119 -0.00017
S28 -0.00782 -0.00497 0.00064
S29 0.00035 0.00048 0.00670
S30 -0.00050 -0.00001 -0.00168
S31 -0.00054 -0.00195 -0.00172
S32 -0.00079 0.00013 0.00002
Cl1 0.00078 -0.00039 -0.00071
Cl2 0.00155 0.00002 0.00046
Cl3 -0.00011 -0.00144 0.00163
Cl4 0.00212 -0.00031 0.00133
Cl5 0.00175 0.00074 -0.00072
Cl6 0.00064 0.00197 0.00173
Cl7 -0.00118 -0.00086 0.00004
Cl8 0.00206 0.00034 0.00094
Ti1 -0.00129 0.00119 0.00036
Ti2 0.00042 -0.00046 -0.00070
Ti3 -0.00008 0.00241 -0.00243
Ti4 0.00143 0.00483 0.00153
Ti5 -0.00009 -0.00998 -0.00620
Ti6 -0.00429 0.00059 0.00235
Ti7 0.00100 -0.00049 -0.00185
Ti8 0.00058 0.00053 0.00057
V1 0.00076 -0.00068 -0.00041
V2 -0.00192 -0.00138 -0.00023
Nb1 -0.00260 -0.00241 -0.00065
Nb2 0.00232 -0.00382 -0.00020
Ta1 -0.00124 0.00050 -0.00217
Ta2 0.01502 -0.06682 0.00007

S21 moved by 0.00503 0.00203 0.01399
P1 -0.00169 0.00018 0.00168
P2 0.00123 -0.00024 -0.00032
S1 0.00228 0.00075 0.00107
S2 -0.00273 -0.00119 0.00119
S3 -0.00068 -0.00068 -0.00089
S4 0.00129 0.00026 0.00039
S5 -0.00094 0.00029 0.00183
S6 0.00188 0.00084 -0.00064
S7 0.00099 0.00065 0.00024
S8 -0.00064 -0.00086 -0.00073
S9 -0.00202 0.00289 -0.00178
S10 -0.00113 -0.00108 -0.00076
S11 0.00030 -0.00162 0.00016
S12 0.00003 0.00075 0.00083
S13 0.00176 -0.01168 0.00962
S14 0.00034 0.00090 0.00451
S15 -0.00165 -0.00326 0.00021
S16 -0.00142 -0.00126 -0.00216
S17 0.01002 -0.00385 -0.00565
S18 -0.00166 0.00043 0.00139
S19 -0.00034 0.00664 0.00605
S20 0.00508 0.00075 0.00473
S21 -0.01015 -0.01877 -0.07580
S22 -0.00086 -0.00080 -0.00278
S23 0.00155 0.00125 -0.00316
S24 -0.00106 -0.00069 -0.00014
S25 0.00083 0.00183 0.00219
S26 -0.00148 0.00001 0.00029
S27 0.00143 0.00036 0.00070
S28 0.00130 0.00338 -0.00092
S29 0.00142 -0.00351 0.00133
S30 -0.00010 -0.00020 -0.00132
S31 -0.00052 -0.00080 -0.00152
S32 -0.00161 0.00084 0.00002
Cl1 0.00078 -0.00007 -0.00121
Cl2 0.00086 0.00036 0.00079
Cl3 -0.00044 -0.00131 0.00169
Cl4 0.00193 -0.00010 0.00163
Cl5 0.00167 0.00068 0.00093
Cl6 0.00217 0.00141 0.00143
Cl7 -0.00117 -0.00079 0.00062
Cl8 0.00185 0.00070 0.00109
Ti1 -0.00188 0.00211 0.00136
Ti2 0.00088 -0.00008 -0.00046
Ti3 0.00007 0.00269 -0.00205
Ti4 0.00109 0.00353 0.00194
Ti5 -0.00836 0.01119 0.04707
Ti6 -0.00186 -0.00057 0.00109
Ti7 0.00229 -0.00063 0.00000
Ti8 0.00078 0.00119 -0.00001
V1 0.00106 -0.00130 -0.00076
V2 -0.00188 -0.00172 -0.00105
Nb1 -0.00180 -0.00086 -0.00071
Nb2 -0.00050 -0.00049 0.00078
Ta1 -0.00104 0.00169 -0.00365
Ta2 0.00251 0.00980 0.00958

S21 moved by -0.00503 -0.00203 -0.01399
P1 -0.00226 0.00063 0.00253
P2 0.00007 0.00128 -0.00109
S1 0.00149 0.00208 -0.00134
S2 -0.00240 -0.00060 0.00128
S3 -0.00081 0.00073 -0.00238
S4 0.00221 0.00020 0.00033
S5 -0.00080 0.00073 0.00024
S6 0.00133 -0.00162 -0.00055
S7 0.00094 0.00071 -0.00021
S8 -0.00039 -0.00062 -0.00110
S9 0.00349 -0.00272 0.00157
S10 -0.00230 0.00027 0.00201
S11 -0.00009 -0.00045 -0.00090
S12 -0.00029 -0.00022 0.00062
S13 0.00083 0.01419 -0.00769
S14 -0.00120 -0.00279 -0.00759
S15 -0.00060 -0.00340 0.00042
S16 -0.00122 -0.00125 -0.00247
S17 -0.00721 0.00388 0.00579
S18 -0.00174 0.00119 0.00110
S19 0.00115 -0.00780 -0.00831
S20 -0.00501 -0.00107 -0.00449
S21 0.01069 0.02201 0.07348
S22 -0.00048 -0.00035 -0.00208
S23 0.00043 0.00030 -0.00047
S24 -0.00257 -0.00028 0.00133
S25 0.00157 -0.00022 -0.00211
S26 -0.00091 -0.00001 0.00053
S27 -0.00173 0.00090 -0.00139
S28 -0.00143 -0.00237 0.00171
S29 -0.00084 0.00395 0.00149
S30 -0.00105 -0.00037 -0.00166
S31 -0.00014 -0.00130 -0.00077
S32 -0.00066 0.00015 -0.00013
Cl1 0.00054 0.00004 -0.00091
Cl2 0.00137 0.00012 0.00073
Cl3 -0.00016 -0.00099 0.00142
Cl4 0.00205 -0.00038 0.00137
Cl5 0.00145 -0.00029 -0.00096
Cl6 0.00075 0.00177 0.00154
Cl7 -0.00115 -0.00113 0.00034
Cl8 0.00178 0.00069 0.00112
Ti1 -0.00043 -0.00146 0.00063
Ti2 0.00039 -0.00137 -0.00061
Ti3 0.00010 0.00222 -0.00204
Ti4 0.00124 0.00241 0.00132
Ti5 0.00785 -0.01002 -0.04261
Ti6 -0.00464 0.00165 0.00041
Ti7 0.00081 -0.00035 -0.00254
Ti8 0.00062 0.00115 0.00100
V1 0.00094 -0.00121 -0.00060
V2 -0.00144 -0.00102 0.00000
Nb1 -0.00293 -0.00218 -0.00217
Nb2 0.00221 -0.00233 -0.00081
Ta1 0.00035 -0.00115 0.00329
Ta2 0.00028 -0.01198 -0.00767

S22 moved by 0.01500 -0.00026 -0.00020
P1 -0.00195 -0.00033 0.00104
P2 0.00226 0.00072 0.00064
S1 0.00123 0.00120 0.00002
S2 -0.00224 -0.00130 0.00173
S3 -0.00111 -0.00024 -0.00177
S4 0.00109 0.00062 0.00202
S5 -0.00034 0.00126 0.00124
S6 0.00127 -0.00039 -0.00008
S7 0.00070 0.00004 0.00014
S8 -0.00004 -0.00072 -0.00106
S9 0.00031 0.00013 -0.00010
S10 0.00096 0.00059 0.00095
S11 0.00009 -0.00126 -0.00071
S12 -0.00051 -0.00014 0.00068
S13 0.00188 0.00132 0.00159
S14 -0.00199 0.00028 -0.00035
S15 -0.00121 -0.00373 0.00115
S16 -0.00117 -0.00117 -0.00188
S17 0.00085 0.00040 0.00035
S18 0.20407 -0.06467 -0.04834
S19 0.00416 -0.00016 0.00819
S20 0.00193 0.00664 0.00264
S21 0.00124 0.00106 -0.00026
S22 -0.24297 0.06892 0.06698
S23 0.00067 0.00083 -0.00269
S24 -0.00175 -0.00170 -0.00200
S25 0.00113 0.00093 0.00002
S26 0.00119 -0.00111 0.00313
S27 0.00383 0.00846 -0.00110
S28 -0.00028 0.00098 0.00358
S29 0.00060 0.00006 0.00143
S30 -0.00290 0.00026 -0.00027
S31 -0.00047 -0.00051 -0.00205
S32 -0.00110 -0.00311 -0.00241
Cl1 0.00071 -0.00024 -0.00126
Cl2 0.00012 -0.00007 0.00101
Cl3 -0.00053 -0.00074 0.00187
Cl4 0.00063 -0.00004 0.00122
Cl5 0.00249 -0.00049 -0.00047
Cl6 0.00123 0.00171 0.00147
Cl7 0.00434 -0.00347 -0.00177
Cl8 0.00168 0.00073 0.00108
Ti1 -0.00086 0.00108 0.00143
Ti2 0.00017 -0.00151 -0.00096
Ti3 0.00012 0.00290 -0.00232
Ti4 0.00140 0.00291 0.00234
Ti5 -0.00123 0.00135 0.00206
Ti6 -0.00115 -0.00117 0.00368
Ti7 0.00809 -0.01163 0.00084
Ti8 0.00269 0.00345 -0.00160
V1 0.00128 -0.00034 -0.00064
V2 -0.00107 -0.00149 0.00022
Nb1 -0.00291 -0.00048 -0.00343
Nb2 0.00991 -0.00797 -0.03930
Ta1 0.00132 0.00172 -0.00058
Ta2 0.00216 -0.00040 0.00260

S22 moved by -0.01500 0.00026 0.00020
P1 -0.00197 0.00124 0.00322
P2 -0.00098 0.00047 -0.00187
S1 0.00254 0.00162 -0.00029
S2 -0.00285 -0.00050 0.00080
S3 -0.00046 0.00030 -0.00151
S4 0.00242 -0.00027 -0.00133
S5 -0.00142 -0.00024 0.00085
S6 0.00194 -0.00038 -0.00107
S7 0.00121 0.00134 -0.00009
S8 -0.00094 -0.00084 -0.00082
S9 0.00110 0.00009 -0.00011
S10 -0.00429 -0.00123 0.00045
S11 0.00017 -0.00081 -0.00004
S12 0.00019 0.00053 0.00075
S13 0.00074 0.00098 0.00042
S14 0.00128 -0.00201 -0.00232
S15 -0.00107 -0.00290 -0.00057
S16 -0.00149 -0.00135 -0.00277
S17 0.00036 0.00020 0.00034
S18 -0.19407 0.06101 0.04652
S19 -0.00353 -0.00122 -0.01077
S20 -0.00191 -0.00679 -0.00238
S21 0.00038 0.00152 0.00037
S22 0.22884 -0.06473 -0.06768
S23 0.00126 0.00073 -0.00086
S24 -0.00188 0.00063 0.00319
S25 0.00129 0.00073 0.00005
S26 -0.00356 0.00110 -0.00220
S27 -0.00439 -0.00729 0.00034
S28 0.00020 0.00006 -0.00273
S29 -0.00002 0.00051 0.00142
S30 0.00176 -0.00081 -0.00273
S31 -0.00018 -0.00162 -0.00019
S32 -0.00106 0.00407 0.00209
Cl1 0.00061 0.00022 -0.00086
Cl2 0.00207 0.00053 0.00052
Cl3 -0.00007 -0.00155 0.00125
Cl4 0.00331 -0.00042 0.00178
Cl5 0.00071 0.00089 0.00047
Cl6 0.00163 0.00150 0.00154
Cl7 -0.00672 0.00161 0.00280
Cl8 0.00197 0.00066 0.00112
Ti1 -0.00145 -0.00047 0.00057
Ti2 0.00100 -0.00003 -0.00014
Ti3 0.00008 0.00195 -0.00180
Ti4 0.00092 0.00302 0.00088
Ti5 0.00144 -0.00051 -0.00091
Ti6 -0.00542 0.00223 -0.00237
Ti7 -0.00505 0.01079 -0.00359
Ti8 -0.00133 -0.00128 0.00259
V1 0.00070 -0.00212 -0.00069
V2 -0.00225 -0.00120 -0.00124
Nb1 -0.00183 -0.00257 0.00059
Nb2 -0.00847 0.00498 0.03927
Ta1 -0.00197 -0.00121 0.00024
Ta2 0.00059 -0.00118 -0.00057

S22 moved by 0.00499 0.01414 -0.00021
P1 -0.00252 -0.00003 0.00240
P2 0.00063 0.00480 -0.00039
S1 0.00245 0.00064 -0.00032
S2 -0.00250 -0.00056 0.00165
S3 -0.00112 0.00024 -0.00129
S4 0.00165 0.00080 -0.00057
S5 0.00027 0.00609 0.00169
S6 0.00191 0.00055 -0.00161
S7 0.00048 0.00056 0.00020
S8 0.00007 -0.00035 -0.00129
S9 0.00057 0.00010 -0.00048
S10 -0.00212 0.00096 0.00234
S11 -0.00026 -0.00122 -0.00027
S12 0.00174 0.00088 -0.00046
S13 0.00165 0.00141 0.00267
S14 0.00131 0.00280 -0.00383
S15 -0.00092 -0.00360 0.00070
S16 -0.00115 -0.00125 -0.00231
S17 0.00050 0.00018 0.00046
S18 0.00742 -0.00982 0.00140
S19 0.00195 -0.00186 0.00135
S20 -0.00138 0.00657 0.00528
S21 0.00107 0.00115 -0.00029
S22 -0.01767 -0.05786 -0.01244
S23 0.00073 0.00111 -0.00196
S24 -0.00124 -0.00361 -0.00028
S25 0.00147 0.00080 -0.00004
S26 -0.00274 -0.00109 0.00304
S27 0.00556 0.00782 -0.00016
S28 -0.00013 0.00178 -0.00126
S29 0.00007 0.00003 0.00145
S30 0.00023 0.00333 -0.01276
S31 -0.00045 -0.00060 -0.00106
S32 -0.00132 0.00191 0.00109
Cl1 0.00059 0.00010 -0.00110
Cl2 0.00075 0.00063 0.00090
Cl3 -0.00051 -0.00064 0.00190
Cl4 0.00174 -0.00021 0.00148
Cl5 0.00287 -0.00027 -0.00003
Cl6 0.00103 0.00135 0.00153
Cl7 0.00061 -0.00062 -0.00008
Cl8 0.00176 0.00098 0.00129
Ti1 -0.00095 -0.00005 0.00124
Ti2 -0.00041 -0.00517 0.00175
Ti3 0.00027 0.00239 -0.00246
Ti4 0.00144 0.00207 0.00160
Ti5 -0.00054 0.00107 0.00149
Ti6 -0.00333 -0.00062 0.00057
Ti7 -0.00183 0.02716 0.00066
Ti8 0.00147 0.00113 -0.00079
V1 0.00108 -0.00210 -0.00042
V2 -0.00161 -0.00095 -0.00008
Nb1 -0.00284 -0.00224 0.00093
Nb2 -0.00032 0.01178 0.00619
Ta1 0.00050 0.00112 -0.00115
Ta2 0.00208 0.00040 0.00188

S22 moved by -0.00499 -0.01414 0.00021
P1 -0.00142 0.00081 0.00179
P2 0.00061 -0.00379 -0.00101
S1 0.00134 0.00219 0.00005
S2 -0.00265 -0.00124 0.00080
S3 -0.00036 -0.00018 -0.00199
S4 0.00181 -0.00028 0.00128
S5 -0.00194 -0.00481 0.00041
S6 0.00129 -0.00131 0.00039
S7 0.00149 0.00079 -0.00020
S8 -0.00112 -0.00112 -0.00051
S9 0.00083 0.00012 0.00026
S10 -0.00129 -0.00189 -0.00109
S11 0.00052 -0.00085 -0.00047
S12 -0.00207 -0.00045 0.00198
S13 0.00098 0.00090 -0.00063
S14 -0.00219 -0.00463 0.00109
S15 -0.00140 -0.00305 -0.00015
S16 -0.00148 -0.00127 -0.00232
S17 0.00070 0.00037 0.00025
S18 -0.01246 0.01196 0.00156
S19 -0.00111 0.00050 -0.00378
S20 0.00132 -0.00710 -0.00521
S21 0.00055 0.00150 0.00042
S22 0.01760 0.05854 0.00659
S23 0.00121 0.00045 -0.00162
S24 -0.00245 0.00270 0.00147
S25 0.00094 0.00089 0.00008
S26 0.00028 0.00113 -0.00214
S27 -0.00598 -0.00642 -0.00062
S28 0.00010 -0.00078 0.00205
S29 0.00054 0.00055 0.00144
S30 -0.00133 -0.00384 0.00958
S31 -0.00025 -0.00150 -0.00123
S32 -0.00092 -0.00077 -0.00121
Cl1 0.00072 -0.00013 -0.00103
Cl2 0.00144 -0.00015 0.00062
Cl3 -0.00009 -0.00165 0.00120
Cl4 0.00223 -0.00026 0.00156
Cl5 0.00030 0.00064 0.00002
Cl6 0.00185 0.00186 0.00150
Cl7 -0.00306 -0.00122 0.00105
Cl8 0.00185 0.00042 0.00093
Ti1 -0.00136 0.00065 0.00079
Ti2 0.00176 0.00390 -0.00293
Ti3 -0.00008 0.00251 -0.00161
Ti4 0.00091 0.00384 0.00166
Ti5 0.00074 -0.00025 -0.00044
Ti6 -0.00318 0.00172 0.00097
Ti7 0.00567 -0.03094 -0.00307
Ti8 -0.00006 0.00128 0.00185
V1 0.00089 -0.00042 -0.00094
V2 -0.00172 -0.00178 -0.00098
Nb1 -0.00191 -0.00084 -0.00383
Nb2 0.00191 -0.01450 -0.00555
Ta1 -0.00119 -0.00080 0.00083
Ta2 0.00069 -0.00200 0.00008

S22 moved by 0.00503 0.00203 0.01399
P1 -0.00214 0.00107 0.00158
P2 0.00080 0.00089 0.00329
S1 0.00217 0.00072 -0.00021
S2 -0.00212 -0.00112 0.00162
S3 -0.00107 0.00011 -0.00136
S4 0.00175 -0.00092 0.00142
S5 -0.00078 0.00284 0.00128
S6 0.00141 -0.00120 0.00061
S7 0.00075 0.00068 0.00043
S8 0.00005 -0.00140 -0.00117
S9 0.00103 -0.00005 -0.00079
S10 -0.00197 0.00151 0.00056
S11 0.00019 -0.00072 -0.00055
S12 -0.00066 -0.00065 0.00035
S13 0.00268 0.00233 0.00603
S14 0.00034 -0.00797 0.00253
S15 -0.00120 -0.00304 0.00081
S16 -0.00120 -0.00134 -0.00180
S17 0.00107 0.00010 0.00019
S18 0.00840 -0.00181 -0.00918
S19 0.00778 -0.00096 0.00280
S20 -0.00090 0.01029 0.00406
S21 0.00075 0.00110 -0.00033
S22 -0.00936 -0.02287 -0.09297
S23 0.00055 0.00101 -0.00206
S24 -0.00379 0.00184 0.00322
S25 0.00110 0.00083 -0.00024
S26 -0.00207 -0.00084 -0.00022
S27 0.00026 0.00140 -0.00151
S28 0.00483 -0.00063 0.00418
S29 0.00053 0.00022 0.00138
S30 -0.00067 -0.00572 0.00535
S31 -0.00050 -0.00082 -0.00154
S32 -0.00081 -0.00079 -0.00291
Cl1 0.00063 0.00002 -0.00098
Cl2 0.00074 -0.00014 0.00082
Cl3 -0.00076 -0.00044 0.00232
Cl4 0.00151 0.00003 0.00187
Cl5 0.00317 0.00012 -0.00040
Cl6 0.00133 0.00201 0.00181
Cl7 0.00109 -0.00166 0.00041
Cl8 0.00183 0.00104 0.00107
Ti1 -0.00109 0.00060 0.00028
Ti2 -0.00033 0.00067 -0.00061
Ti3 0.00016 0.00211 -0.00304
Ti4 0.00140 0.00252 0.00182
Ti5 -0.00106 0.00118 0.00178
Ti6 -0.00278 -0.00037 0.00080
Ti7 0.00173 0.00856 0.01081
Ti8 0.00088 0.00059 -0.00081
V1 0.00080 -0.00101 -0.00036
V2 -0.00166 -0.00123 -0.00173
Nb1 -0.00200 0.00048 -0.00401
Nb2 -0.01483 0.01051 0.05999
Ta1 0.00037 0.00140 0.00031
Ta2 0.00171 -0.00112 0.00293

S22 moved by -0.00503 -0.00203 -0.01399
P1 -0.00181 -0.00028 0.00263
P2 0.00043 0.00018 -0.00474
S1 0.00160 0.00213 -0.00006
S2 -0.00301 -0.00065 0.00083
S3 -0.00043 -0.00005 -0.00193
S4 0.00172 0.00142 -0.00072
S5 -0.00095 -0.00181 0.00078
S6 0.00179 0.00045 -0.00182
S7 0.00118 0.00067 -0.00040
S8 -0.00107 -0.00008 -0.00067
S9 0.00039 0.00027 0.00060
S10 -0.00153 -0.00226 0.00067
S11 0.00007 -0.00137 -0.00018
S12 0.00043 0.00121 0.00113
S13 0.00001 0.00004 -0.00379
S14 -0.00109 0.00600 -0.00528
S15 -0.00105 -0.00364 -0.00020
S16 -0.00144 -0.00118 -0.00284
S17 0.00011 0.00049 0.00051
S18 -0.01332 0.00390 0.01213
S19 -0.00704 -0.00037 -0.00511
S20 0.00082 -0.01100 -0.00389
S21 0.00087 0.00153 0.00044
S22 0.00846 0.02174 0.09167
S23 0.00139 0.00054 -0.00151
S24 0.00023 -0.00283 -0.00197
S25 0.00132 0.00085 0.00030
S26 -0.00032 0.00092 0.00105
S27 -0.00052 -0.00002 0.00077
S28 -0.00501 0.00163 -0.00355
S29 0.00005 0.00035 0.00148
S30 -0.00046 0.00528 -0.00854
S31 -0.00015 -0.00129 -0.00074
S32 -0.00147 0.00183 0.00287
Cl1 0.00070 -0.00005 -0.00116
Cl2 0.00149 0.00063 0.00070
Cl3 0.00017 -0.00188 0.00077
Cl4 0.00246 -0.00050 0.00112
Cl5 -0.00001 0.00026 0.00040
Cl6 0.00152 0.00119 0.00120
Cl7 -0.00352 -0.00023 0.00064
Cl8 0.00180 0.00035 0.00114
Ti1 -0.00122 0.00000 0.00174
Ti2 0.00160 -0.00216 -0.00042
Ti3 0.00004 0.00279 -0.00105
Ti4 0.00092 0.00342 0.00143
Ti5 0.00129 -0.00040 -0.00070
Ti6 -0.00377 0.00149 0.00075
Ti7 0.00148 -0.00971 -0.01336
Ti8 0.00049 0.00182 0.00181
V1 0.00121 -0.00152 -0.00102
V2 -0.00166 -0.00148 0.00069
Nb1 -0.00273 -0.00356 0.00115
Nb2 0.01763 -0.01366 -0.06412
Ta1 -0.00108 -0.00095 -0.00065
Ta2 0.00103 -0.00047 -0.00107

S23 moved by 0.01500 -0.00026 -0.00020
P1 -0.00130 0.00116 0.00146
P2 0.00129 0.00001 0.00024
S1 0.00203 0.00146 -0.00018
S2 -0.00247 -0.00058 0.00099
S3 -0.00081 0.00003 -0.00163
S4 0.00249 -0.00008 0.00062
S5 -0.00102 0.00061 0.00104
S6 0.00133 -0.00071 -0.00068
S7 0.00083 0.00070 0.00003
S8 -0.00056 -0.00098 -0.00099
S9 -0.00246 0.00015 -0.00491
S10 -0.00170 -0.00031 0.00070
S11 0.01461 0.00395 -0.00669
S12 -0.00013 0.00012 0.00060
S13 0.00071 0.00191 -0.00106
S14 -0.00029 -0.00095 -0.00146
S15 -0.00132 -0.00342 0.00018
S16 -0.00038 -0.00222 -0.00067
S17 -0.00255 -0.00449 0.00104
S18 -0.00160 0.00061 0.00161
S19 0.01503 -0.00609 0.00441
S20 0.00078 0.00006 -0.00023
S21 0.00022 -0.00062 0.00116
S22 -0.00095 -0.00072 -0.00274
S23 -0.11287 -0.00235 -0.00394
S24 -0.00074 0.00117 -0.00066
S25 0.00136 0.00083 0.00008
S26 -0.00402 -0.00112 -0.00059
S27 -0.00022 0.00064 -0.00039
S28 0.00162 0.00106 0.00085
S29 0.00015 0.00029 0.00153
S30 0.00220 0.00061 -0.00072
S31 0.00329 0.00351 0.00261
S32 -0.00119 0.00038 -0.00030
Cl1 -0.00055 -0.00123 -0.00058
Cl2 0.00087 -0.00135 -0.00264
Cl3 -0.00045 0.00173 0.00171
Cl4 0.00184 -0.00016 0.00152
Cl5 0.00034 0.00031 -0.00115
Cl6 0.00128 0.00164 0.00157
Cl7 -0.00130 -0.00025 0.00340
Cl8 0.00160 -0.00262 0.00013
Ti1 -0.00075 0.00021 0.00105
Ti2 0.00059 -0.00070 -0.00022
Ti3 0.00079 0.00292 -0.00163
Ti4 0.02135 0.02381 -0.00119
Ti5 0.00048 0.00046 0.00045
Ti6 0.01747 0.00144 0.02199
Ti7 0.00152 -0.00015 -0.00132
Ti8 0.00139 0.00162 0.00096
V1 0.00211 -0.00094 -0.00041
V2 -0.00180 -0.00140 -0.00058
Nb1 -0.00473 -0.00027 -0.00351
Nb2 -0.00153 -0.00332 0.00159
Ta1 -0.00047 0.00012 -0.00027
Ta2 0.04866 -0.01654 -0.01221

S23 moved by -0.01500 0.00026 0.00020
P1 -0.00267 -0.00035 0.00277
P2 -0.00005 0.00106 -0.00164
S1 0.00175 0.00139 -0.00010
S2 -0.00265 -0.00121 0.00147
S3 -0.00069 0.00003 -0.00165
S4 0.00101 0.00055 0.00010
S5 -0.00072 0.00041 0.00104
S6 0.00186 -0.00005 -0.00052
S7 0.00109 0.00064 0.00002
S8 -0.00046 -0.00050 -0.00085
S9 0.00379 0.00010 0.00479
S10 -0.00173 -0.00050 0.00053
S11 -0.01409 -0.00593 0.00576
S12 -0.00014 0.00041 0.00084
S13 0.00194 0.00042 0.00299
S14 -0.00052 -0.00085 -0.00138
S15 -0.00093 -0.00325 0.00044
S16 -0.00229 -0.00028 -0.00399
S17 0.00368 0.00516 -0.00035
S18 -0.00181 0.00101 0.00089
S19 -0.01401 0.00456 -0.00672
S20 -0.00079 -0.00036 0.00050
S21 0.00141 0.00314 -0.00101
S22 -0.00038 -0.00045 -0.00210
S23 0.11283 0.00512 0.00135
S24 -0.00293 -0.00217 0.00186
S25 0.00107 0.00083 0.00001
S26 0.00174 0.00113 0.00143
S27 -0.00010 0.00060 -0.00037
S28 -0.00174 -0.00008 -0.00007
S29 0.00043 0.00028 0.00131
S30 -0.00353 -0.00116 -0.00226
S31 -0.00394 -0.00555 -0.00485
S32 -0.00109 0.00062 0.00021
Cl1 0.00188 0.00117 -0.00152
Cl2 0.00139 0.00183 0.00419
Cl3 -0.00014 -0.00406 0.00142
Cl4 0.00216 -0.00032 0.00147
Cl5 0.00280 0.00010 0.00111
Cl6 0.00158 0.00156 0.00144
Cl7 -0.00101 -0.00166 -0.00247
Cl8 0.00206 0.00403 0.00208
Ti1 -0.00156 0.00039 0.00094
Ti2 0.00070 -0.00074 -0.00084
Ti3 -0.00059 0.00199 -0.00249
Ti4 -0.01932 -0.01755 0.00435
Ti5 -0.00026 0.00035 0.00066
Ti6 -0.02426 -0.00040 -0.02010
Ti7 0.00162 -0.00081 -0.00127
Ti8 -0.00003 0.00073 0.00004
V1 -0.00011 -0.00156 -0.00094
V2 -0.00150 -0.00131 -0.00046
Nb1 0.00007 -0.00277 0.00063
Nb2 0.00331 0.00039 -0.00160
Ta1 -0.00023 0.00038 -0.00007
Ta2 -0.04383 0.01345 0.01294

S23 moved by 0.00499 0.01414 -0.00021
P1 -0.00149 0.00146 0.00115
P2 0.00161 -0.00217 -0.00058
S1 0.00231 0.00146 0.00002
S2 -0.00211 -0.00110 0.00104
S3 -0.00048 -0.00019 -0.00180
S4 0.00225 -0.00029 0.00039
S5 -0.00102 0.00035 0.00105
S6 0.00072 -0.00046 -0.00047
S7 0.00091 0.00134 -0.00100
S8 -0.00089 -0.00106 -0.00048
S9 -0.00149 0.00012 0.00233
S10 -0.00152 -0.00043 0.00045
S11 0.01142 -0.00382 -0.00513
S12 -0.00027 0.00055 0.00080
S13 0.00058 0.00037 0.00389
S14 -0.00063 -0.00084 -0.00144
S15 -0.00134 -0.00239 -0.00068
S16 -0.00125 -0.00196 -0.00131
S17 -0.00791 0.00878 0.00483
S18 -0.00199 0.00083 0.00124
S19 -0.00277 -0.00173 -0.00106
S20 0.00002 0.00037 0.00005
S21 -0.00072 0.00486 0.00078
S22 -0.00068 -0.00031 -0.00236
S23 -0.04363 -0.13476 -0.01173
S24 -0.00068 0.00254 -0.00046
S25 0.00165 0.00107 -0.00004
S26 -0.00136 -0.00004 0.00071
S27 -0.00030 0.00095 -0.00064
S28 -0.00354 -0.00125 0.00027
S29 0.00014 0.00049 0.00124
S30 -0.00180 0.00001 -0.00104
S31 0.00650 0.00379 0.00632
S32 -0.00133 0.00094 -0.00034
Cl1 0.00121 0.00364 -0.00819
Cl2 0.00240 -0.00238 0.00156
Cl3 0.00231 0.00637 -0.00229
Cl4 0.00175 -0.00022 0.00142
Cl5 -0.00044 0.00260 -0.00626
Cl6 0.00089 0.00222 0.00166
Cl7 -0.00085 -0.00139 -0.00034
Cl8 -0.00178 0.00448 0.00431
Ti1 -0.00142 0.00258 0.00143
Ti2 0.00079 -0.00086 -0.00015
Ti3 0.00087 0.00028 0.00122
Ti4 0.03232 0.06955 -0.00122
Ti5 0.00048 -0.00108 0.00215
Ti6 0.00109 0.01516 0.01312
Ti7 0.00175 -0.00112 -0.00098
Ti8 0.00179 0.00062 0.00233
V1 0.00219 -0.00214 -0.00233
V2 -0.00172 -0.00201 -0.00093
Nb1 -0.00371 0.00051 -0.00237
Nb2 0.00087 -0.00042 -0.00013
Ta1 -0.00059 -0.00015 0.00032
Ta2 0.01092 0.02630 -0.00034

S23 moved by -0.00499 -0.01414 0.00021
P1 -0.00246 -0.00069 0.00304
P2 -0.00035 0.00324 -0.00082
S1 0.00147 0.00136 -0.00027
S2 -0.00303 -0.00068 0.00145
S3 -0.00099 0.00025 -0.00139
S4 0.00120 0.00076 0.00036
S5 -0.00070 0.00068 0.00104
S6 0.00251 -0.00029 -0.00071
S7 0.00093 0.00008 0.00116
S8 -0.00012 -0.00044 -0.00136
S9 0.00292 0.00013 -0.00252
S10 -0.00189 -0.00038 0.00076
S11 -0.01113 0.00184 0.00435
S12 -0.00002 -0.00001 0.00064
S13 0.00207 0.00195 -0.00187
S14 -0.00019 -0.00095 -0.00141
S15 -0.00091 -0.00446 0.00143
S16 -0.00139 -0.00054 -0.00330
S17 0.00925 -0.00844 -0.00423
S18 -0.00143 0.00081 0.00126
S19 0.00341 0.00027 -0.00170
S20 -0.00006 -0.00065 0.00022
S21 0.00246 -0.00230 -0.00071
S22 -0.00064 -0.00084 -0.00250
S23 0.04348 0.13103 0.00950
S24 -0.00303 -0.00358 0.00167
S25 0.00077 0.00063 0.00006
S26 -0.00103 0.00007 0.00011
S27 0.00001 0.00042 -0.00009
S28 0.00347 0.00226 0.00051
S29 0.00047 0.00009 0.00165
S30 0.00065 -0.00057 -0.00190
S31 -0.00686 -0.00602 -0.00778
S32 -0.00096 0.00008 0.00023
Cl1 0.00013 -0.00369 0.00601
Cl2 -0.00041 0.00315 -0.00006
Cl3 -0.00277 -0.00863 0.00546
Cl4 0.00234 -0.00027 0.00145
Cl5 0.00359 -0.00232 0.00627
Cl6 0.00192 0.00099 0.00129
Cl7 -0.00140 -0.00054 0.00130
Cl8 0.00550 -0.00316 -0.00225
Ti1 -0.00094 -0.00194 0.00056
Ti2 0.00048 -0.00055 -0.00093
Ti3 -0.00052 0.00459 -0.00548
Ti4 -0.02842 -0.05831 0.00365
Ti5 -0.00027 0.00190 -0.00100
Ti6 -0.00773 -0.01353 -0.01215
Ti7 0.00137 0.00015 -0.00155
Ti8 -0.00060 0.00180 -0.00143
V1 -0.00018 -0.00039 0.00097
V2 -0.00155 -0.00072 -0.00014
Nb1 -0.00098 -0.00360 -0.00053
Nb2 0.00084 -0.00254 0.00007
Ta1 -0.00019 0.00063 -0.00065
Ta2 -0.00807 -0.02816 0.00221

S23 moved by 0.00503 0.00203 0.01399
P1 -0.00094 -0.00011 -0.00071
P2 0.00116 -0.00027 0.00042
S1 0.00227 0.00140 0.00008
S2 -0.00288 -0.00089 0.00124
S3 -0.00087 -0.00020 -0.00129
S4 0.00171 0.00031 0.00093
S5 -0.00100 0.00036 0.00131
S6 0.00161 -0.00027 -0.00034
S7 0.00096 -0.00002 0.00082
S8 -0.00069 -0.00093 -0.00048
S9 -0.00777 0.00577 0.00737
S10 -0.00153 -0.00059 0.00059
S11 -0.00318 -0.00111 -0.00154
S12 -0.00026 0.00040 0.00097
S13 -0.00020 0.00242 0.00438
S14 -0.00066 -0.00091 -0.00140
S15 -0.00129 -0.00413 0.00153
S16 -0.00038 -0.00182 0.00062
S17 -0.00157 0.00270 0.00005
S18 -0.00124 0.00055 0.00108
S19 0.01153 -0.00587 -0.00320
S20 0.00046 -0.00018 -0.00037
S21 0.00010 0.00400 -0.00115
S22 -0.00159 -0.00046 -0.00250
S23 -0.04321 -0.03080 -0.13189
S24 -0.00173 0.00045 -0.00027
S25 0.00162 0.00102 0.00004
S26 -0.00136 0.00032 0.00038
S27 0.00015 0.00046 -0.00060
S28 -0.00355 0.00010 -0.00127
S29 0.00016 0.00027 0.00128
S30 -0.00173 0.00020 -0.00130
S31 0.00618 0.00718 0.00167
S32 -0.00151 0.00087 -0.00042
Cl1 -0.00123 -0.00593 0.00256
Cl2 -0.00257 0.00423 0.00423
Cl3 0.00007 -0.00218 0.00147
Cl4 0.00149 0.00005 0.00209
Cl5 0.00228 -0.00607 0.00502
Cl6 0.00118 0.00154 0.00154
Cl7 0.00169 -0.00325 0.00887
Cl8 0.00307 0.00078 -0.00174
Ti1 -0.00069 0.00162 -0.00067
Ti2 0.00085 -0.00054 -0.00118
Ti3 0.00108 0.00411 -0.00299
Ti4 0.00528 0.01694 0.01449
Ti5 -0.00013 0.00125 0.00259
Ti6 0.02819 0.00933 0.06470
Ti7 0.00173 -0.00010 -0.00141
Ti8 0.00098 0.00356 -0.00225
V1 0.00211 -0.00299 -0.00133
V2 -0.00169 -0.00185 -0.00109
Nb1 -0.00232 -0.00148 -0.00056
Nb2 -0.00047 -0.00208 0.00213
Ta1 -0.00054 0.00064 -0.00061
Ta2 0.01090 0.00218 0.02803

S23 moved by -0.00503 -0.00203 -0.01399
P1 -0.00300 0.00093 0.00493
P2 0.00009 0.00132 -0.00183
S1 0.00151 0.00143 -0.00036
S2 -0.00225 -0.00091 0.00122
S3 -0.00059 0.00026 -0.00195
S4 0.00178 0.00016 -0.00021
S5 -0.00073 0.00066 0.00077
S6 0.00158 -0.00049 -0.00085
S7 0.00093 0.00140 -0.00071
S8 -0.00034 -0.00057 -0.00134
S9 0.00933 -0.00570 -0.00774
S10 -0.00189 -0.00025 0.00060
S11 0.00333 -0.00116 0.00082
S12 -0.00002 0.00015 0.00048
S13 0.00291 -0.00017 -0.00246
S14 -0.00018 -0.00090 -0.00145
S15 -0.00094 -0.00262 -0.00085
S16 -0.00233 -0.00068 -0.00532
S17 0.00279 -0.00209 0.00068
S18 -0.00218 0.00107 0.00143
S19 -0.01074 0.00448 0.00080
S20 -0.00050 -0.00011 0.00065
S21 0.00154 -0.00139 0.00126
S22 0.00027 -0.00071 -0.00235
S23 0.04302 0.03272 0.12312
S24 -0.00191 -0.00140 0.00147
S25 0.00081 0.00066 0.00003
S26 -0.00104 -0.00032 0.00046
S27 -0.00044 0.00084 -0.00015
S28 0.00346 0.00089 0.00207
S29 0.00044 0.00029 0.00156
S30 0.00058 -0.00073 -0.00168
S31 -0.00668 -0.00876 -0.00406
S32 -0.00079 0.00014 0.00033
Cl1 0.00263 0.00598 -0.00482
Cl2 0.00483 -0.00384 -0.00272
Cl3 -0.00063 -0.00029 0.00156
Cl4 0.00255 -0.00053 0.00083
Cl5 0.00081 0.00640 -0.00500
Cl6 0.00165 0.00169 0.00145
Cl7 -0.00394 0.00139 -0.00777
Cl8 0.00047 0.00064 0.00414
Ti1 -0.00162 -0.00101 0.00266
Ti2 0.00044 -0.00084 0.00011
Ti3 -0.00085 0.00079 -0.00116
Ti4 -0.00309 -0.01143 -0.01085
Ti5 0.00031 -0.00044 -0.00145
Ti6 -0.03291 -0.00801 -0.05802
Ti7 0.00141 -0.00087 -0.00111
Ti8 0.00030 -0.00120 0.00319
V1 -0.00008 0.00049 -0.00002
V2 -0.00160 -0.00088 0.00003
Nb1 -0.00240 -0.00159 -0.00234
Nb2 0.00222 -0.00086 -0.00219
Ta1 -0.00021 -0.00015 0.00028
Ta2 -0.00806 -0.00391 -0.02623

S24 moved by 0.01500 -0.00026 -0.00020
P1 -0.00136 0.00067 0.00297
P2 0.03537 0.03551 -0.01283
S1 0.00186 0.00146 -0.00008
S2 -0.00264 -0.00105 0.00145
S3 -0.00061 0.00006 -0.00172
S4 0.00162 0.00021 0.00049
S5 -0.00084 0.00049 0.00096
S6 0.00170 -0.00029 -0.00045
S7 0.00114 0.00033 -0.00002
S8 -0.00081 -0.00054 -0.00118
S9 0.00067 0.00006 0.00010
S10 -0.00151 -0.00066 0.00091
S11 0.00070 -0.00144 -0.00052
S12 -0.00059 0.00038 0.00085
S13 0.00128 0.00104 0.00089
S14 -0.00051 -0.00059 -0.00168
S15 -0.00148 -0.00407 -0.00235
S16 -0.00255 -0.00080 -0.00372
S17 0.00162 -0.00182 -0.00011
S18 -0.00417 0.00100 -0.00379
S19 0.00295 0.00035 -0.00065
S20 0.01693 0.01229 -0.00839
S21 0.00386 0.00197 -0.00031
S22 -0.00057 0.00001 -0.00475
S23 0.00206 0.00160 -0.00220
S24 -0.12041 -0.02218 0.02325
S25 0.00123 0.00092 0.00010
S26 -0.00532 -0.00327 0.00273
S27 0.00062 0.00029 -0.00107
S28 0.01155 -0.00439 0.00738
S29 0.00048 0.00013 0.00113
S30 -0.00173 -0.00059 -0.00047
S31 -0.00037 -0.00115 -0.00125
S32 -0.00245 -0.00419 -0.00008
Cl1 0.00062 -0.00015 -0.00107
Cl2 0.00105 0.00017 0.00068
Cl3 -0.00178 0.00048 0.00354
Cl4 0.00061 -0.00010 0.00220
Cl5 0.00371 0.00062 0.00192
Cl6 0.00207 0.00199 0.00203
Cl7 -0.00110 -0.00075 0.00045
Cl8 0.00172 0.00030 0.00086
Ti1 -0.00115 0.00044 0.00086
Ti2 0.00094 -0.00097 -0.00083
Ti3 -0.00017 0.00351 -0.00216
Ti4 0.00090 0.00302 0.00195
Ti5 -0.00289 0.00158 -0.00062
Ti6 -0.00360 0.00018 0.00115
Ti7 0.00180 -0.00125 -0.00144
Ti8 0.00095 0.00140 0.00068
V1 0.00123 -0.00057 -0.00019
V2 0.01191 -0.00044 0.01153
Nb1 -0.00076 -0.00153 -0.00190
Nb2 0.04663 -0.01682 -0.01718
Ta1 -0.00054 -0.00004 0.00026
Ta2 0.00020 -0.00283 0.00171

S24 moved by -0.01500 0.00026 0.00020
P1 -0.00259 0.00013 0.00127
P2 -0.03357 -0.03493 0.01173
S1 0.00192 0.00139 -0.00019
S2 -0.00248 -0.00074 0.00100
S3 -0.00088 0.00000 -0.00155
S4 0.00187 0.00027 0.00022
S5 -0.00090 0.00052 0.00112
S6 0.00148 -0.00047 -0.00076
S7 0.00078 0.00102 0.00007
S8 -0.00022 -0.00093 -0.00065
S9 0.00074 0.00016 -0.00029
S10 -0.00192 -0.00018 0.00028
S11 -0.00045 -0.00063 -0.00022
S12 0.00033 0.00018 0.00060
S13 0.00135 0.00126 0.00110
S14 -0.00032 -0.00124 -0.00117
S15 -0.00079 -0.00262 0.00297
S16 -0.00011 -0.00173 -0.00091
S17 -0.00040 0.00236 0.00080
S18 0.00089 0.00059 0.00626
S19 -0.00217 -0.00171 -0.00179
S20 -0.01742 -0.01275 0.00909
S21 -0.00209 0.00063 0.00039
S22 -0.00077 -0.00126 -0.00002
S23 -0.00011 -0.00002 -0.00137
S24 0.11885 0.02038 -0.02356
S25 0.00120 0.00074 -0.00002
S26 0.00301 0.00319 -0.00194
S27 -0.00093 0.00095 0.00033
S28 -0.01182 0.00554 -0.00673
S29 0.00011 0.00044 0.00172
S30 0.00057 0.00009 -0.00257
S31 -0.00028 -0.00094 -0.00103
S32 0.00010 0.00523 -0.00010
Cl1 0.00071 0.00013 -0.00106
Cl2 0.00118 0.00032 0.00084
Cl3 0.00117 -0.00281 -0.00041
Cl4 0.00339 -0.00037 0.00082
Cl5 -0.00052 -0.00023 -0.00185
Cl6 0.00078 0.00122 0.00097
Cl7 -0.00122 -0.00118 0.00052
Cl8 0.00193 0.00118 0.00134
Ti1 -0.00117 0.00016 0.00116
Ti2 0.00037 -0.00042 -0.00023
Ti3 0.00040 0.00139 -0.00197
Ti4 0.00145 0.00289 0.00128
Ti5 0.00308 -0.00073 0.00173
Ti6 -0.00294 0.00089 0.00036
Ti7 0.00126 0.00031 -0.00106
Ti8 0.00042 0.00095 0.00029
V1 0.00076 -0.00198 -0.00116
V2 -0.01508 -0.00225 -0.01283
Nb1 -0.00397 -0.00148 -0.00097
Nb2 -0.04727 0.01528 0.01840
Ta1 -0.00018 0.00055 -0.00061
Ta2 0.00251 0.00125 0.00031

S24 moved by 0.00499 0.01414 -0.00021
P1 -0.00132 0.00036 0.00422
P2 0.05330 0.10789 -0.01822
S1 0.00190 0.00152 -0.00026
S2 -0.00292 -0.00052 0.00089
S3 -0.00083 0.00039 -0.00180
S4 0.00166 0.00050 0.00010
S5 -0.00092 0.00058 0.00093
S6 0.00202 0.00001 -0.00075
S7 0.00079 0.00045 -0.00001
S8 -0.00048 0.00060 -0.00219
S9 0.00036 0.00012 -0.00021
S10 -0.00160 -0.00091 0.00145
S11 0.00001 -0.00093 -0.00045
S12 0.00055 0.00026 0.00027
S13 0.00121 0.00130 0.00101
S14 -0.00002 -0.00083 -0.00219
S15 -0.00080 -0.00425 0.00034
S16 -0.00310 -0.00017 -0.00724
S17 -0.00062 0.00048 0.00097
S18 -0.00357 0.00044 0.00359
S19 -0.00318 -0.00202 -0.00157
S20 0.01778 0.00224 -0.00903
S21 0.00089 0.00079 0.00017
S22 -0.00173 -0.00310 -0.00007
S23 0.00302 0.00357 -0.00194
S24 -0.06280 -0.16203 0.02505
S25 0.00188 0.00055 0.00009
S26 -0.00748 0.00712 0.00162
S27 0.00091 0.00041 -0.00119
S28 -0.00346 -0.00129 0.00032
S29 -0.00006 0.00027 0.00137
S30 -0.00273 0.00179 -0.00125
S31 -0.00136 0.00018 -0.00118
S32 -0.00312 0.00274 -0.01546
Cl1 0.00052 0.00019 -0.00088
Cl2 0.00101 0.00083 0.00052
Cl3 -0.00116 -0.00103 0.00271
Cl4 0.00174 -0.00171 0.00137
Cl5 0.00233 0.00000 0.00100
Cl6 0.00201 0.00219 0.00418
Cl7 -0.00127 -0.00089 0.00040
Cl8 0.00276 0.00744 0.00109
Ti1 -0.00084 -0.00026 0.00129
Ti2 0.00104 -0.00140 0.00013
Ti3 0.00077 0.00260 -0.00300
Ti4 0.00369 0.00003 0.00083
Ti5 -0.00324 0.00233 -0.00085
Ti6 -0.00337 -0.00097 0.00018
Ti7 -0.00181 0.00375 0.00160
Ti8 0.00028 0.00224 0.00050
V1 0.00070 -0.00386 0.00026
V2 0.00454 0.00947 0.00735
Nb1 -0.00131 -0.00271 0.00031
Nb2 0.00619 0.02366 0.00169
Ta1 -0.00064 -0.00053 0.00029
Ta2 0.00193 0.00007 0.00159

S24 moved by -0.00499 -0.01414 0.00021
P1 -0.00262 0.00048 0.00000
P2 -0.05527 -0.11511 0.02004
S1 0.00189 0.00132 -0.00001
S2 -0.00221 -0.00127 0.00158
S3 -0.00066 -0.00034 -0.00148
S4 0.00183 -0.00002 0.00062
S5 -0.00082 0.00043 0.00115
S6 0.00117 -0.00077 -0.00043
S7 0.00113 0.00091 0.00006
S8 -0.00056 -0.00208 0.00035
S9 0.00105 0.00011 0.00002
S10 -0.00182 0.00008 -0.00027
S11 0.00026 -0.00116 -0.00030
S12 -0.00082 0.00027 0.00117
S13 0.00141 0.00100 0.00098
S14 -0.00082 -0.00099 -0.00064
S15 -0.00148 -0.00241 0.00032
S16 0.00042 -0.00236 0.00256
S17 0.00185 0.00012 -0.00029
S18 0.00012 0.00110 -0.00112
S19 0.00395 0.00063 -0.00089
S20 -0.01825 -0.00292 0.00955
S21 0.00069 0.00181 -0.00006
S22 0.00037 0.00196 -0.00476
S23 -0.00100 -0.00196 -0.00165
S24 0.06289 0.16917 -0.02738
S25 0.00055 0.00111 0.00000
S26 0.00484 -0.00695 -0.00070
S27 -0.00124 0.00085 0.00046
S28 0.00351 0.00222 0.00055
S29 0.00065 0.00031 0.00146
S30 0.00148 -0.00224 -0.00167
S31 0.00073 -0.00228 -0.00110
S32 0.00068 -0.00188 0.01547
Cl1 0.00082 -0.00022 -0.00125
Cl2 0.00122 -0.00035 0.00098
Cl3 0.00054 -0.00129 0.00040
Cl4 0.00226 0.00123 0.00164
Cl5 0.00079 0.00038 -0.00100
Cl6 0.00080 0.00098 -0.00118
Cl7 -0.00107 -0.00102 0.00058
Cl8 0.00085 -0.00608 0.00109
Ti1 -0.00147 0.00087 0.00072
Ti2 0.00026 0.00002 -0.00122
Ti3 -0.00053 0.00229 -0.00113
Ti4 -0.00137 0.00590 0.00243
Ti5 0.00352 -0.00150 0.00200
Ti6 -0.00317 0.00205 0.00132
Ti7 0.00500 -0.00473 -0.00418
Ti8 0.00107 0.00009 0.00047
V1 0.00132 0.00134 -0.00160
V2 -0.00780 -0.01217 -0.00852
Nb1 -0.00339 -0.00033 -0.00319
Nb2 -0.00429 -0.02596 -0.00178
Ta1 -0.00007 0.00105 -0.00063
Ta2 0.00082 -0.00167 0.00044

S24 moved by 0.00503 0.00203 0.01399
P1 -0.00165 0.00112 0.00187
P2 0.01230 0.01809 0.01746
S1 0.00185 0.00138 -0.00012
S2 -0.00275 -0.00083 0.00101
S3 -0.00090 0.00016 -0.00133
S4 0.00171 0.00074 0.00028
S5 -0.00090 0.00055 0.00116
S6 0.00172 -0.00047 -0.00058
S7 0.00085 0.00101 0.00034
S8 -0.00092 -0.00154 -0.00066
S9 0.00073 0.00010 -0.00011
S10 -0.00166 -0.00078 0.00064
S11 0.00018 -0.00134 -0.00037
S12 -0.00086 0.00057 0.00052
S13 0.00105 0.00118 0.00100
S14 -0.00036 -0.00089 -0.00160
S15 -0.00216 -0.00213 0.00245
S16 -0.00128 -0.00265 -0.00153
S17 0.00126 0.00006 0.00018
S18 -0.01076 0.00789 0.00639
S19 -0.00288 -0.00087 -0.00257
S20 -0.00521 -0.00109 -0.00269
S21 -0.00003 0.00142 -0.00015
S22 -0.00324 -0.00076 0.00080
S23 0.00038 0.00079 -0.00227
S24 -0.02399 -0.01438 -0.09053
S25 0.00077 0.00097 0.00000
S26 -0.00120 0.00168 -0.00132
S27 -0.00001 0.00062 -0.00025
S28 0.00931 -0.00244 -0.00041
S29 0.00028 0.00030 0.00160
S30 -0.00057 -0.00012 -0.00172
S31 -0.00033 -0.00102 -0.00172
S32 -0.00556 -0.01810 0.00571
Cl1 0.00063 0.00019 -0.00103
Cl2 0.00092 -0.00003 0.00056
Cl3 -0.00028 -0.00153 0.00156
Cl4 0.00190 -0.00017 0.00389
Cl5 0.00400 0.00051 0.00275
Cl6 0.00240 0.00418 0.00263
Cl7 -0.00180 -0.00086 0.00058
Cl8 0.00237 0.00291 0.00085
Ti1 -0.00102 0.00027 0.00079
Ti2 0.00087 -0.00073 -0.00088
Ti3 0.00086 0.00132 -0.00273
Ti4 0.00184 0.00252 0.00201
Ti5 0.00093 0.00062 0.00063
Ti6 -0.00311 -0.00027 0.00104
Ti7 0.00261 -0.00037 -0.00169
Ti8 0.00098 0.00101 -0.00198
V1 0.00219 0.00033 0.00138
V2 0.01403 0.00270 0.02749
Nb1 -0.00176 -0.00251 -0.00117
Nb2 0.00537 0.00222 0.03001
Ta1 -0.00002 0.00015 -0.00057
Ta2 0.00097 -0.00172 0.00237

S24 moved by -0.00503 -0.00203 -0.01399
P1 -0.00231 -0.00032 0.00233
P2 -0.01081 -0.01640 -0.01903
S1 0.00194 0.00147 -0.00015
S2 -0.00237 -0.00096 0.00145
S3 -0.00059 -0.00010 -0.00193
S4 0.00179 -0.00027 0.00043
S5 -0.00084 0.00047 0.00092
S6 0.00148 -0.00029 -0.00061
S7 0.00105 0.00036 -0.00026
S8 -0.00011 0.00006 -0.00116
S9 0.00069 0.00013 -0.00008
S10 -0.00176 -0.00004 0.00057
S11 0.00009 -0.00075 -0.00037
S12 0.00060 -0.00002 0.00092
S13 0.00157 0.00112 0.00100
S14 -0.00046 -0.00092 -0.00124
S15 -0.00008 -0.00459 -0.00178
S16 -0.00135 0.00012 -0.00306
S17 -0.00010 0.00055 0.00048
S18 0.00713 -0.00609 -0.00377
S19 0.00367 -0.00049 0.00012
S20 0.00532 0.00088 0.00290
S21 0.00165 0.00117 0.00027
S22 0.00180 -0.00041 -0.00548
S23 0.00156 0.00078 -0.00129
S24 0.02136 0.01288 0.09416
S25 0.00167 0.00070 0.00008
S26 -0.00121 -0.00172 0.00212
S27 -0.00029 0.00064 -0.00049
S28 -0.00946 0.00351 0.00114
S29 0.00030 0.00027 0.00124
S30 -0.00058 -0.00043 -0.00124
S31 -0.00029 -0.00106 -0.00055
S32 0.00329 0.01891 -0.00574
Cl1 0.00071 -0.00021 -0.00110
Cl2 0.00131 0.00050 0.00095
Cl3 -0.00033 -0.00077 0.00158
Cl4 0.00212 -0.00030 -0.00096
Cl5 -0.00075 -0.00012 -0.00265
Cl6 0.00041 -0.00100 0.00033
Cl7 -0.00054 -0.00104 0.00040
Cl8 0.00127 -0.00149 0.00135
Ti1 -0.00131 0.00033 0.00122
Ti2 0.00041 -0.00070 -0.00018
Ti3 -0.00062 0.00357 -0.00144
Ti4 0.00046 0.00337 0.00125
Ti5 -0.00074 0.00023 0.00048
Ti6 -0.00343 0.00135 0.00044
Ti7 0.00048 -0.00055 -0.00088
Ti8 0.00033 0.00136 0.00293
V1 -0.00017 -0.00287 -0.00274
V2 -0.01837 -0.00558 -0.03111
Nb1 -0.00297 -0.00057 -0.00169
Nb2 -0.00362 -0.00519 -0.03001
Ta1 -0.00071 0.00035 0.00024
Ta2 0.00175 0.00013 -0.00035

S25 moved by 0.01500 -0.00026 -0.00020
P1 -0.00180 0.00075 0.00223
P2 0.00035 0.00053 0.00334
S1 -0.00242 0.00248 -0.00250
S2 -0.00175 -0.00148 0.00150
S3 -0.00375 0.00188 0.00344
S4 0.00161 0.00028 0.00056
S5 0.00079 -0.00031 -0.00217
S6 0.00093 0.00021 0.00026
S7 -0.00228 -0.00018 -0.00751
S8 -0.00053 -0.00107 -0.00072
S9 0.00071 0.00037 -0.00029
S10 -0.00184 -0.00062 0.00048
S11 -0.00014 -0.00102 -0.00071
S12 0.00011 0.00026 0.00329
S13 0.00131 0.00159 0.00072
S14 -0.00057 -0.00123 -0.00124
S15 -0.00122 -0.00388 0.00008
S16 -0.00135 -0.00130 -0.00231
S17 -0.00366 -0.00119 -0.00031
S18 -0.00174 0.00079 0.00126
S19 0.00004 0.00149 -0.00176
S20 0.00041 0.00188 -0.00070
S21 0.00307 0.00082 -0.00115
S22 -0.00074 -0.00028 -0.00255
S23 0.00113 0.00120 -0.00146
S24 -0.00179 0.00019 0.00001
S25 -0.28535 0.04001 0.02877
S26 -0.00077 0.00017 0.00013
S27 0.00437 0.00038 -0.00036
S28 -0.00014 0.00090 0.00012
S29 0.19707 -0.05926 -0.05681
S30 -0.00068 -0.00013 -0.00179
S31 0.00196 0.00162 -0.00088
S32 -0.00067 0.00089 -0.00213
Cl1 0.00071 0.00000 -0.00106
Cl2 0.00123 -0.00026 0.00063
Cl3 0.00046 -0.00076 0.00287
Cl4 0.00223 -0.00034 0.00119
Cl5 0.00092 -0.00401 -0.00052
Cl6 0.00166 0.00134 0.00103
Cl7 -0.00142 -0.00092 0.00044
Cl8 0.00244 0.00007 0.00045
Ti1 -0.00054 0.00123 0.00169
Ti2 -0.00008 0.00028 -0.00285
Ti3 0.00140 0.00201 -0.00216
Ti4 0.00018 0.00284 0.00142
Ti5 0.03420 0.02607 -0.00601
Ti6 -0.00250 0.00052 0.00007
Ti7 0.00325 -0.00193 -0.00275
Ti8 0.00032 0.00163 0.00094
V1 0.00108 0.00007 -0.00055
V2 -0.00159 -0.00127 -0.00024
Nb1 -0.00212 -0.00237 -0.00161
Nb2 0.00041 -0.00360 0.00096
Ta1 0.05540 -0.00597 0.04443
Ta2 0.00172 -0.00142 0.00276

S25 moved by -0.01500 0.00026 0.00020
P1 -0.00215 0.00005 0.00199
P2 0.00090 0.00058 -0.00492
S1 0.00620 0.00044 0.00215
S2 -0.00336 -0.00032 0.00095
S3 0.00223 -0.00178 -0.00663
S4 0.00189 0.00019 0.00015
S5 -0.00252 0.00132 0.00417
S6 0.00225 -0.00095 -0.00142
S7 0.00424 0.00154 0.00745
S8 -0.00049 -0.00041 -0.00111
S9 0.00069 -0.00014 0.00009
S10 -0.00159 -0.00020 0.00075
S11 0.00041 -0.00105 -0.00005
S12 -0.00035 0.00030 -0.00184
S13 0.00132 0.00071 0.00127
S14 -0.00024 -0.00057 -0.00161
S15 -0.00104 -0.00279 0.00052
S16 -0.00129 -0.00121 -0.00233
S17 0.00485 0.00177 0.00097
S18 -0.00166 0.00084 0.00125
S19 0.00074 -0.00283 -0.00067
S20 -0.00032 -0.00222 0.00100
S21 -0.00143 0.00176 0.00123
S22 -0.00059 -0.00089 -0.00229
S23 0.00079 0.00037 -0.00212
S24 -0.00182 -0.00119 0.00120
S25 0.27289 -0.03410 -0.02604
S26 -0.00160 -0.00016 0.00069
S27 -0.00458 0.00085 -0.00042
S28 0.00006 0.00011 0.00069
S29 -0.18382 0.05507 0.05568
S30 -0.00050 -0.00041 -0.00118
S31 -0.00264 -0.00378 -0.00140
S32 -0.00146 0.00000 0.00208
Cl1 0.00061 -0.00004 -0.00109
Cl2 0.00098 0.00076 0.00090
Cl3 -0.00109 -0.00155 0.00019
Cl4 0.00175 -0.00012 0.00182
Cl5 0.00223 0.00436 0.00054
Cl6 0.00118 0.00188 0.00199
Cl7 -0.00089 -0.00101 0.00053
Cl8 0.00122 0.00131 0.00175
Ti1 -0.00177 -0.00062 0.00034
Ti2 0.00137 -0.00173 0.00180
Ti3 -0.00118 0.00288 -0.00192
Ti4 0.00214 0.00311 0.00184
Ti5 -0.03343 -0.02427 0.00675
Ti6 -0.00402 0.00055 0.00142
Ti7 -0.00021 0.00108 0.00025
Ti8 0.00101 0.00073 0.00006
V1 0.00091 -0.00264 -0.00084
V2 -0.00173 -0.00145 -0.00081
Nb1 -0.00261 -0.00070 -0.00127
Nb2 0.00129 0.00070 -0.00102
Ta1 -0.05474 0.00602 -0.04285
Ta2 0.00103 -0.00018 -0.00072

S25 moved by 0.00499 0.01414 -0.00021
P1 -0.00189 0.00040 0.00221
P2 0.00001 0.00104 -0.00049
S1 -0.00147 0.00992 -0.01401
S2 -0.00254 -0.00078 0.00128
S3 -0.00120 0.00140 -0.00191
S4 0.00155 0.00024 0.00039
S5 0.00173 -0.00225 0.00265
S6 0.00152 -0.00042 -0.00061
S7 0.00002 0.00049 0.00317
S8 -0.00051 -0.00091 -0.00094
S9 0.00095 0.00081 -0.00069
S10 -0.00182 -0.00058 0.00080
S11 -0.00007 -0.00036 -0.00141
S12 -0.00043 0.00000 0.00159
S13 0.00109 0.00248 0.00043
S14 -0.00032 -0.00102 -0.00150
S15 -0.00158 -0.00343 0.00005
S16 -0.00128 -0.00128 -0.00241
S17 -0.00165 0.00088 -0.00209
S18 -0.00168 0.00096 0.00123
S19 0.00015 0.00183 -0.00161
S20 0.00022 0.00086 -0.00008
S21 0.00280 0.00288 -0.00006
S22 -0.00058 -0.00055 -0.00250
S23 0.00103 0.00115 -0.00154
S24 -0.00173 -0.00056 0.00055
S25 -0.05857 -0.07427 0.01122
S26 -0.00099 0.00020 0.00025
S27 0.00765 0.00354 0.00132
S28 0.00004 0.00066 0.00020
S29 -0.00267 -0.00010 0.00092
S30 -0.00084 -0.00085 -0.00175
S31 0.00256 0.00289 -0.00098
S32 -0.00188 0.00105 0.00033
Cl1 0.00077 -0.00029 -0.00150
Cl2 0.00110 0.00013 0.00066
Cl3 -0.00004 -0.00122 0.00195
Cl4 0.00203 -0.00030 0.00131
Cl5 0.00056 0.00484 0.00085
Cl6 0.00162 0.00145 0.00137
Cl7 -0.00131 -0.00091 0.00039
Cl8 0.00049 0.00106 0.00151
Ti1 0.00082 0.00057 0.00211
Ti2 0.00119 -0.00072 -0.00043
Ti3 0.00051 0.00325 -0.00136
Ti4 0.00147 0.00255 0.00185
Ti5 0.04381 0.04682 -0.01345
Ti6 -0.00280 0.00037 0.00034
Ti7 0.00079 0.00046 -0.00122
Ti8 0.00158 0.00156 0.00121
V1 0.00180 -0.00119 -0.00061
V2 -0.00158 -0.00142 -0.00038
Nb1 -0.00252 -0.00180 -0.00111
Nb2 0.00036 -0.00221 0.00051
Ta1 0.01059 0.00459 0.00856
Ta2 0.00119 -0.00395 0.00342

S25 moved by -0.00499 -0.01414 0.00021
P1 -0.00206 0.00041 0.00201
P2 0.00124 0.00004 -0.00087
S1 0.00534 -0.00719 0.01393
S2 -0.00258 -0.00100 0.00120
S3 -0.00029 -0.00136 -0.00143
S4 0.00194 0.00021 0.00033
S5 -0.00355 0.00331 -0.00058
S6 0.00169 -0.00034 -0.00057
S7 0.00193 0.00082 -0.00313
S8 -0.00049 -0.00059 -0.00091
S9 0.00045 -0.00058 0.00049
S10 -0.00160 -0.00019 0.00045
S11 0.00034 -0.00170 0.00066
S12 0.00014 0.00052 -0.00014
S13 0.00154 -0.00017 0.00157
S14 -0.00045 -0.00075 -0.00131
S15 -0.00071 -0.00329 0.00057
S16 -0.00136 -0.00123 -0.00223
S17 0.00276 -0.00032 0.00266
S18 -0.00173 0.00068 0.00128
S19 0.00063 -0.00310 -0.00083
S20 -0.00020 -0.00118 0.00032
S21 -0.00116 -0.00026 0.00007
S22 -0.00073 -0.00059 -0.00235
S23 0.00090 0.00042 -0.00204
S24 -0.00190 -0.00041 0.00064
S25 0.06049 0.07255 -0.01020
S26 -0.00139 -0.00020 0.00058
S27 -0.00783 -0.00212 -0.00194
S28 -0.00012 0.00036 0.00061
S29 0.00150 0.00116 0.00244
S30 -0.00032 0.00028 -0.00122
S31 -0.00333 -0.00512 -0.00130
S32 -0.00043 -0.00003 -0.00042
Cl1 0.00057 0.00025 -0.00062
Cl2 0.00111 0.00035 0.00085
Cl3 -0.00056 -0.00110 0.00113
Cl4 0.00197 -0.00017 0.00166
Cl5 0.00248 -0.00443 -0.00083
Cl6 0.00123 0.00176 0.00162
Cl7 -0.00103 -0.00101 0.00058
Cl8 0.00313 0.00032 0.00071
Ti1 -0.00314 0.00001 -0.00004
Ti2 0.00009 -0.00076 -0.00060
Ti3 -0.00027 0.00165 -0.00274
Ti4 0.00084 0.00336 0.00139
Ti5 -0.04085 -0.04297 0.01325
Ti6 -0.00371 0.00075 0.00112
Ti7 0.00231 -0.00142 -0.00142
Ti8 -0.00018 0.00080 -0.00016
V1 0.00019 -0.00132 -0.00076
V2 -0.00172 -0.00130 -0.00066
Nb1 -0.00222 -0.00126 -0.00178
Nb2 0.00132 -0.00074 -0.00055
Ta1 -0.01173 -0.00415 -0.00916
Ta2 0.00158 0.00232 -0.00135

S25 moved by 0.00503 0.00203 0.01399
P1 -0.00191 0.00071 0.00216
P2 0.00095 0.00058 -0.00015
S1 0.00132 -0.00622 0.00844
S2 -0.00185 -0.00117 0.00174
S3 -0.00245 0.00250 0.01070
S4 0.00192 0.00010 0.00057
S5 -0.00147 0.00028 -0.00079
S6 0.00115 -0.00080 -0.00093
S7 -0.00487 0.00508 0.00694
S8 -0.00033 -0.00107 -0.00086
S9 0.00059 -0.00021 0.00050
S10 -0.00149 -0.00045 0.00074
S11 -0.00014 -0.00152 0.00016
S12 0.00249 0.00034 0.00206
S13 0.00149 0.00057 0.00140
S14 -0.00021 -0.00124 -0.00145
S15 -0.00169 -0.00345 0.00030
S16 -0.00130 -0.00130 -0.00222
S17 -0.00224 -0.00444 0.00182
S18 -0.00159 0.00097 0.00104
S19 -0.00027 -0.00166 -0.00213
S20 -0.00008 0.00030 0.00035
S21 0.00110 0.00064 0.00224
S22 -0.00067 -0.00054 -0.00273
S23 0.00107 0.00087 -0.00164
S24 -0.00174 -0.00028 0.00036
S25 -0.06370 0.00147 -0.07575
S26 -0.00136 0.00011 0.00055
S27 0.00773 0.00700 -0.00098
S28 -0.00025 0.00040 0.00030
S29 0.00244 -0.00206 -0.00850
S30 -0.00051 -0.00072 -0.00168
S31 0.00114 0.00055 -0.00124
S32 -0.00323 0.00132 0.00026
Cl1 0.00075 0.00014 -0.00071
Cl2 0.00142 -0.00015 0.00049
Cl3 0.00122 -0.00052 0.00490
Cl4 0.00218 -0.00040 0.00119
Cl5 0.00138 0.00054 -0.00101
Cl6 0.00118 0.00170 0.00156
Cl7 -0.00146 -0.00099 0.00028
Cl8 0.00051 0.00118 0.00130
Ti1 -0.00152 0.00127 0.00014
Ti2 -0.00138 0.00022 -0.00204
Ti3 0.00245 0.00105 -0.00282
Ti4 0.00116 0.00267 0.00072
Ti5 0.01075 0.00820 0.00731
Ti6 -0.00331 0.00131 0.00093
Ti7 0.00045 -0.00109 -0.00019
Ti8 0.00174 0.00117 0.00120
V1 0.00068 -0.00053 0.00003
V2 -0.00145 -0.00135 -0.00059
Nb1 -0.00239 -0.00111 -0.00177
Nb2 0.00113 -0.00199 0.00070
Ta1 0.05282 -0.00960 0.04630
Ta2 0.00168 0.00160 0.00046

S25 moved by -0.00503 -0.00203 -0.01399
P1 -0.00203 0.00010 0.00205
P2 0.00029 0.00048 -0.00118
S1 0.00245 0.00885 -0.00853
S2 -0.00329 -0.00062 0.00074
S3 0.00096 -0.00239 -0.01364
S4 0.00155 0.00035 0.00016
S5 -0.00029 0.00073 0.00288
S6 0.00208 0.00002 -0.00028
S7 0.00657 -0.00373 -0.00708
S8 -0.00067 -0.00044 -0.00097
S9 0.00080 0.00044 -0.00073
S10 -0.00193 -0.00034 0.00048
S11 0.00041 -0.00054 -0.00092
S12 -0.00269 0.00019 -0.00066
S13 0.00115 0.00173 0.00064
S14 -0.00059 -0.00055 -0.00139
S15 -0.00065 -0.00331 0.00033
S16 -0.00134 -0.00121 -0.00241
S17 0.00349 0.00509 -0.00118
S18 -0.00183 0.00066 0.00147
S19 0.00102 0.00025 -0.00028
S20 0.00004 -0.00058 -0.00010
S21 0.00049 0.00198 -0.00207
S22 -0.00063 -0.00062 -0.00213
S23 0.00088 0.00067 -0.00194
S24 -0.00189 -0.00069 0.00083
S25 0.06439 0.00074 0.07189
S26 -0.00104 -0.00010 0.00028
S27 -0.00785 -0.00535 0.00023
S28 0.00017 0.00061 0.00050
S29 -0.00335 0.00304 0.01168
S30 -0.00064 0.00016 -0.00130
S31 -0.00181 -0.00265 -0.00102
S32 0.00092 -0.00031 -0.00046
Cl1 0.00061 -0.00018 -0.00141
Cl2 0.00078 0.00065 0.00102
Cl3 -0.00193 -0.00180 -0.00196
Cl4 0.00183 -0.00008 0.00178
Cl5 0.00173 -0.00019 0.00099
Cl6 0.00167 0.00149 0.00141
Cl7 -0.00088 -0.00092 0.00070
Cl8 0.00312 0.00020 0.00091
Ti1 -0.00080 -0.00066 0.00188
Ti2 0.00265 -0.00163 0.00097
Ti3 -0.00206 0.00378 -0.00118
Ti4 0.00115 0.00325 0.00255
Ti5 -0.01070 -0.00747 -0.00618
Ti6 -0.00322 -0.00019 0.00054
Ti7 0.00266 0.00012 -0.00236
Ti8 -0.00032 0.00126 -0.00023
V1 0.00131 -0.00197 -0.00139
V2 -0.00186 -0.00136 -0.00045
Nb1 -0.00234 -0.00195 -0.00111
Nb2 0.00058 -0.00096 -0.00074
Ta1 -0.05016 0.00908 -0.04316
Ta2 0.00110 -0.00318 0.00153

S26 moved by 0.01500 -0.00026 -0.00020
P1 -0.00252 0.00017 0.00128
P2 0.00001 -0.00041 -0.00090
S1 0.00232 0.00110 0.00001
S2 -0.00646 0.00058 -0.00118
S3 -0.00100 0.00003 -0.00113
S4 -0.00006 0.00107 0.00182
S5 -0.00155 0.00095 0.00169
S6 0.00387 -0.00201 -0.00275
S7 0.00097 0.00081 0.00026
S8 0.00016 -0.00114 -0.00125
S9 0.00065 -0.00008 0.00017
S10 -0.00187 -0.00045 0.00054
S11 0.00044 -0.00035 0.00210
S12 -0.00005 -0.00001 0.00050
S13 0.00101 0.00097 0.00160
S14 -0.00037 -0.00097 -0.00146
S15 -0.00092 -0.00335 0.00029
S16 -0.00554 0.00011 -0.00782
S17 0.00053 0.00052 0.00015
S18 -0.00558 -0.00128 0.00314
S19 0.00077 0.00189 -0.00092
S20 -0.00176 0.00124 0.00085
S21 0.00051 0.00188 -0.00023
S22 0.00163 -0.00302 -0.00379
S23 -0.00197 0.00166 -0.00102
S24 -0.00603 -0.00563 0.00285
S25 0.00162 0.00089 -0.00029
S26 -0.27498 0.01972 0.01831
S27 -0.00045 0.00115 -0.00045
S28 0.00478 -0.00002 -0.00008
S29 -0.00036 0.00095 0.00172
S30 0.16533 -0.05393 -0.04740
S31 0.00350 -0.00283 -0.00257
S32 -0.00050 0.00009 -0.00031
Cl1 0.00073 -0.00048 -0.00007
Cl2 0.00432 0.00024 0.00254
Cl3 -0.00064 -0.00152 0.00221
Cl4 0.00214 -0.00033 0.00120
Cl5 0.00159 0.00105 -0.00063
Cl6 0.00151 0.00141 0.00145
Cl7 -0.00165 -0.00035 0.00013
Cl8 0.00497 0.00239 0.00082
Ti1 -0.00109 0.00104 -0.00075
Ti2 0.00122 -0.00037 0.00001
Ti3 0.00000 0.00288 -0.00278
Ti4 0.00123 0.00673 -0.00050
Ti5 0.00017 -0.00119 0.00157
Ti6 -0.00322 -0.00085 0.00475
Ti7 0.00219 0.00004 -0.00106
Ti8 0.00061 0.00065 0.00111
V1 0.00040 0.00028 0.00061
V2 -0.00225 -0.00144 -0.00058
Nb1 0.05218 -0.00832 0.04282
Nb2 0.05565 0.04209 -0.01413
Ta1 0.00001 -0.00018 -0.00054
Ta2 0.00386 -0.00410 -0.00190

S26 moved by -0.01500 0.00026 0.00020
P1 -0.00140 0.00059 0.00295
P2 0.00128 0.00148 -0.00055
S1 0.00146 0.00174 -0.00028
S2 0.00131 -0.00243 0.00364
S3 -0.00050 0.00003 -0.00214
S4 0.00358 -0.00065 -0.00114
S5 -0.00018 0.00006 0.00037
S6 -0.00067 0.00129 0.00161
S7 0.00095 0.00055 -0.00020
S8 -0.00117 -0.00035 -0.00057
S9 0.00074 0.00030 -0.00038
S10 -0.00156 -0.00036 0.00068
S11 -0.00025 -0.00179 -0.00284
S12 -0.00023 0.00054 0.00094
S13 0.00161 0.00134 0.00043
S14 -0.00044 -0.00082 -0.00136
S15 -0.00134 -0.00335 0.00033
S16 0.00288 -0.00261 0.00322
S17 0.00066 0.00005 0.00054
S18 0.00214 0.00288 -0.00069
S19 -0.00008 -0.00326 -0.00158
S20 0.00176 -0.00158 -0.00062
S21 0.00110 0.00074 0.00033
S22 -0.00295 0.00191 -0.00103
S23 0.00368 0.00000 -0.00247
S24 0.00238 0.00469 -0.00166
S25 0.00080 0.00077 0.00036
S26 0.28710 -0.02323 -0.02050
S27 0.00012 0.00011 -0.00031
S28 -0.00499 0.00102 0.00088
S29 0.00094 -0.00040 0.00112
S30 -0.17865 0.05782 0.04823
S31 -0.00425 0.00073 0.00029
S32 -0.00177 0.00092 0.00022
Cl1 0.00061 0.00044 -0.00203
Cl2 -0.00201 0.00026 -0.00095
Cl3 0.00004 -0.00081 0.00089
Cl4 0.00186 -0.00015 0.00178
Cl5 0.00155 -0.00064 0.00061
Cl6 0.00133 0.00180 0.00156
Cl7 -0.00068 -0.00157 0.00082
Cl8 -0.00127 -0.00093 0.00139
Ti1 -0.00121 -0.00043 0.00275
Ti2 0.00006 -0.00106 -0.00105
Ti3 0.00022 0.00203 -0.00134
Ti4 0.00110 -0.00064 0.00373
Ti5 0.00005 0.00201 -0.00044
Ti6 -0.00329 0.00194 -0.00310
Ti7 0.00094 -0.00097 -0.00152
Ti8 0.00073 0.00170 -0.00011
V1 0.00159 -0.00277 -0.00197
V2 -0.00103 -0.00125 -0.00045
Nb1 -0.05794 0.00574 -0.04733
Nb2 -0.05495 -0.04657 0.01484
Ta1 -0.00072 0.00068 0.00020
Ta2 -0.00099 0.00240 0.00382

S26 moved by 0.00499 0.01414 -0.00021
P1 -0.00254 0.00231 0.00660
P2 0.00007 0.00372 0.00046
S1 0.00182 0.00155 -0.00016
S2 -0.00627 0.00742 -0.00854
S3 -0.00089 -0.00014 -0.00121
S4 0.00278 0.00241 -0.00165
S5 -0.00105 0.00055 0.00098
S6 0.00484 -0.00239 0.00054
S7 0.00092 0.00074 -0.00010
S8 -0.00104 -0.00169 -0.00273
S9 0.00073 -0.00010 0.00003
S10 -0.00158 0.00003 0.00005
S11 -0.00103 -0.00067 0.00028
S12 -0.00021 0.00145 -0.00086
S13 0.00137 0.00088 0.00090
S14 -0.00061 -0.00076 -0.00148
S15 -0.00104 -0.00333 0.00014
S16 -0.00107 -0.00305 -0.00236
S17 0.00085 0.00057 0.00037
S18 -0.00205 0.00526 -0.00424
S19 0.00184 -0.00001 -0.00138
S20 -0.00137 0.00944 -0.00031
S21 0.00112 0.00107 -0.00011
S22 -0.00095 -0.00219 -0.00323
S23 -0.00099 0.00139 -0.00089
S24 -0.00603 0.00599 0.00287
S25 0.00152 0.00100 -0.00005
S26 -0.07523 -0.07058 0.01003
S27 -0.00006 0.00105 -0.00066
S28 0.00824 0.00228 0.00676
S29 -0.00009 -0.00031 0.00115
S30 0.00801 -0.00916 -0.00229
S31 -0.00339 -0.00105 -0.00045
S32 -0.00029 -0.00022 -0.00074
Cl1 0.00042 0.00005 -0.00106
Cl2 0.00278 0.00039 0.00311
Cl3 -0.00097 -0.00024 0.00226
Cl4 0.00205 -0.00004 0.00133
Cl5 0.00162 0.00008 -0.00001
Cl6 0.00135 0.00162 0.00155
Cl7 -0.00173 -0.00041 0.00117
Cl8 0.00534 0.00548 0.00085
Ti1 -0.00071 0.00049 0.00124
Ti2 0.00401 -0.00253 0.00190
Ti3 0.00011 0.00236 -0.00221
Ti4 0.00320 0.00219 0.00193
Ti5 -0.00074 0.00035 0.00107
Ti6 -0.00308 0.00208 0.00060
Ti7 0.00166 -0.00150 0.00039
Ti8 0.00064 0.00098 0.00068
V1 0.00140 -0.00171 -0.00049
V2 -0.00143 -0.00099 -0.00003
Nb1 0.00639 0.00322 0.00236
Nb2 0.05029 0.03372 -0.01482
Ta1 -0.00003 -0.00036 0.00011
Ta2 0.00116 0.00131 0.00031

S26 moved by -0.00499 -0.01414 0.00021
P1 -0.00149 -0.00127 -0.00232
P2 0.00107 -0.00264 -0.00162
S1 0.00199 0.00129 -0.00011
S2 0.00101 -0.00909 0.01073
S3 -0.00056 0.00019 -0.00205
S4 0.00071 -0.00187 0.00233
S5 -0.00070 0.00048 0.00111
S6 -0.00153 0.00157 -0.00176
S7 0.00099 0.00062 0.00016
S8 0.00002 0.00010 0.00096
S9 0.00069 0.00032 -0.00023
S10 -0.00187 -0.00095 0.00108
S11 0.00130 -0.00141 -0.00101
S12 -0.00003 -0.00087 0.00234
S13 0.00124 0.00143 0.00111
S14 -0.00027 -0.00113 -0.00143
S15 -0.00121 -0.00337 0.00050
S16 -0.00161 0.00054 -0.00213
S17 0.00035 0.00001 0.00032
S18 -0.00141 -0.00377 0.00692
S19 -0.00114 -0.00129 -0.00105
S20 0.00139 -0.01011 0.00063
S21 0.00048 0.00154 0.00023
S22 -0.00029 0.00097 -0.00155
S23 0.00298 0.00021 -0.00268
S24 0.00261 -0.00682 -0.00188
S25 0.00092 0.00067 0.00012
S26 0.07425 0.07386 -0.01041
S27 -0.00022 0.00020 -0.00010
S28 -0.00852 -0.00145 -0.00625
S29 0.00067 0.00091 0.00170
S30 -0.00785 0.00838 -0.00108
S31 0.00278 -0.00102 -0.00182
S32 -0.00204 0.00125 0.00056
Cl1 0.00090 -0.00007 -0.00107
Cl2 -0.00053 0.00008 -0.00157
Cl3 0.00037 -0.00207 0.00086
Cl4 0.00199 -0.00041 0.00164
Cl5 0.00151 0.00031 0.00002
Cl6 0.00151 0.00159 0.00147
Cl7 -0.00064 -0.00146 -0.00016
Cl8 -0.00151 -0.00386 0.00133
Ti1 -0.00165 0.00010 0.00078
Ti2 -0.00272 0.00128 -0.00305
Ti3 0.00012 0.00254 -0.00195
Ti4 -0.00085 0.00369 0.00130
Ti5 0.00093 0.00048 0.00002
Ti6 -0.00346 -0.00104 0.00082
Ti7 0.00147 0.00055 -0.00283
Ti8 0.00070 0.00136 0.00030
V1 0.00061 -0.00081 -0.00088
V2 -0.00191 -0.00175 -0.00104
Nb1 -0.01067 -0.00646 -0.00482
Nb2 -0.05178 -0.03952 0.01620
Ta1 -0.00070 0.00085 -0.00046
Ta2 0.00164 -0.00292 0.00169

S26 moved by 0.00503 0.00203 0.01399
P1 -0.00240 0.00231 0.00530
P2 0.00009 0.00467 -0.00002
S1 0.00222 0.00137 0.00010
S2 -0.00299 -0.00572 0.00640
S3 -0.00051 -0.00025 -0.00121
S4 0.00047 0.00107 0.01016
S5 -0.00129 0.00012 0.00048
S6 0.00130 -0.00121 -0.00201
S7 0.00097 0.00058 0.00001
S8 0.00029 -0.00175 -0.00158
S9 0.00097 0.00016 0.00015
S10 -0.00158 -0.00101 0.00108
S11 0.00151 -0.00116 0.00031
S12 -0.00018 -0.00106 0.00208
S13 0.00160 0.00096 0.00079
S14 -0.00071 -0.00098 -0.00135
S15 -0.00105 -0.00344 0.00029
S16 -0.00566 0.00189 0.00360
S17 0.00060 0.00037 0.00013
S18 -0.00534 -0.00744 0.01081
S19 -0.00083 0.00009 -0.00091
S20 0.00089 -0.00161 0.00248
S21 0.00090 0.00120 -0.00018
S22 0.00250 0.00011 -0.00475
S23 -0.00103 0.00174 -0.00123
S24 -0.00151 -0.00059 -0.00097
S25 0.00112 0.00081 0.00016
S26 -0.07478 -0.00205 -0.06996
S27 -0.00036 0.00108 -0.00060
S28 0.00820 0.00678 0.00157
S29 0.00013 0.00022 0.00147
S30 0.00791 -0.00290 -0.00996
S31 -0.00330 -0.00047 -0.00118
S32 -0.00171 -0.00119 -0.00030
Cl1 0.00072 -0.00007 -0.00122
Cl2 0.00473 0.00082 0.00570
Cl3 -0.00058 -0.00069 0.00192
Cl4 0.00199 -0.00006 0.00148
Cl5 0.00133 0.00023 0.00006
Cl6 0.00141 0.00151 0.00157
Cl7 -0.00215 0.00007 0.00156
Cl8 0.00336 0.00277 0.00088
Ti1 -0.00205 0.00081 0.00091
Ti2 0.00077 0.00104 -0.00171
Ti3 -0.00008 0.00267 -0.00206
Ti4 0.00131 0.00333 0.00303
Ti5 0.00062 0.00063 0.00068
Ti6 -0.00125 0.00069 -0.00026
Ti7 0.00505 0.00148 -0.00321
Ti8 0.00076 0.00083 0.00045
V1 0.00140 -0.00102 -0.00127
V2 -0.00144 -0.00091 -0.00017
Nb1 0.04700 -0.00969 0.03377
Nb2 0.00955 0.00343 0.00448
Ta1 -0.00005 0.00047 -0.00088
Ta2 0.00120 -0.00111 0.00308

S26 moved by -0.00503 -0.00203 -0.01399
P1 -0.00166 -0.00126 -0.00113
P2 0.00109 -0.00353 -0.00119
S1 0.00157 0.00146 -0.00037
S2 -0.00218 0.00406 -0.00409
S3 -0.00094 0.00030 -0.00207
S4 0.00306 -0.00062 -0.00983
S5 -0.00046 0.00092 0.00163
S6 0.00195 0.00049 0.00076
S7 0.00097 0.00078 0.00003
S8 -0.00136 0.00018 -0.00021
S9 0.00043 0.00006 -0.00036
S10 -0.00187 0.00007 0.00002
S11 -0.00129 -0.00089 -0.00099
S12 -0.00003 0.00166 -0.00058
S13 0.00101 0.00136 0.00123
S14 -0.00020 -0.00092 -0.00158
S15 -0.00123 -0.00324 0.00031
S16 0.00323 -0.00457 -0.00806
S17 0.00061 0.00019 0.00056
S18 0.00178 0.00881 -0.00814
S19 0.00161 -0.00145 -0.00152
S20 -0.00090 0.00129 -0.00211
S21 0.00070 0.00142 0.00030
S22 -0.00371 -0.00132 -0.00015
S23 0.00304 -0.00017 -0.00231
S24 -0.00215 -0.00025 0.00215
S25 0.00133 0.00086 -0.00010
S26 0.07378 0.00138 0.07417
S27 0.00009 0.00018 -0.00017
S28 -0.00846 -0.00607 -0.00090
S29 0.00046 0.00037 0.00140
S30 -0.00776 0.00191 0.00683
S31 0.00266 -0.00163 -0.00108
S32 -0.00058 0.00224 0.00010
Cl1 0.00060 0.00005 -0.00092
Cl2 -0.00232 -0.00031 -0.00394
Cl3 -0.00004 -0.00157 0.00123
Cl4 0.00200 -0.00039 0.00151
Cl5 0.00179 0.00016 -0.00006
Cl6 0.00146 0.00171 0.00146
Cl7 -0.00018 -0.00198 -0.00059
Cl8 0.00027 -0.00137 0.00132
Ti1 -0.00028 -0.00022 0.00112
Ti2 0.00052 -0.00230 0.00061
Ti3 0.00028 0.00223 -0.00208
Ti4 0.00100 0.00253 0.00020
Ti5 -0.00045 0.00021 0.00042
Ti6 -0.00523 0.00036 0.00170
Ti7 -0.00190 -0.00250 0.00086
Ti8 0.00061 0.00151 0.00056
V1 0.00060 -0.00150 -0.00012
V2 -0.00192 -0.00184 -0.00089
Nb1 -0.05490 0.00758 -0.03964
Nb2 -0.00740 -0.00595 -0.00478
Ta1 -0.00067 0.00001 0.00053
Ta2 0.00161 -0.00049 -0.00109

S27 moved by 0.01500 -0.00026 -0.00020
P1 -0.00153 0.00116 0.00206
P2 0.00120 0.00047 -0.00129
S1 -0.00113 0.00043 0.00062
S2 -0.00284 -0.00179 0.00125
S3 -0.00184 -0.00097 -0.00209
S4 0.00142 0.00018 0.00042
S5 -0.00119 0.00842 0.00054
S6 0.00127 -0.00066 -0.00081
S7 0.01599 0.00768 -0.01026
S8 -0.00051 -0.00093 -0.00067
S9 0.00051 -0.00002 -0.00039
S10 -0.00129 -0.00411 -0.00023
S11 -0.00030 -0.00105 -0.00051
S12 0.00876 -0.01430 0.00256
S13 0.00105 0.00123 0.00125
S14 0.00362 -0.00231 0.00058
S15 -0.00391 -0.00305 -0.00304
S16 -0.00116 -0.00146 -0.00242
S17 0.00041 -0.00016 0.00036
S18 -0.00103 0.00061 -0.00012
S19 -0.00085 -0.00061 -0.00195
S20 0.00776 -0.00132 -0.00731
S21 0.00018 0.00101 0.00201
S22 0.00342 0.00402 -0.00415
S23 0.00094 0.00065 -0.00144
S24 -0.00100 0.00036 0.00033
S25 0.00578 0.00737 0.00555
S26 -0.00151 0.00020 0.00024
S27 -0.16074 0.00008 0.01307
S28 -0.00008 0.00071 -0.00031
S29 0.00123 -0.00176 0.00081
S30 -0.00048 -0.00014 -0.00203
S31 -0.00003 -0.00135 -0.00113
S32 -0.00111 -0.00075 -0.00267
Cl1 0.00059 0.00025 -0.00149
Cl2 0.00131 -0.00047 0.00056
Cl3 -0.00046 -0.00117 0.00097
Cl4 0.00600 -0.00356 -0.00070
Cl5 0.01367 -0.00784 0.00577
Cl6 0.00231 0.00153 0.00114
Cl7 -0.00265 -0.00136 0.00102
Cl8 0.00186 0.00049 0.00091
Ti1 -0.00081 0.00050 0.00206
Ti2 0.00320 0.00428 -0.00253
Ti3 0.00146 0.00150 0.00047
Ti4 0.00095 0.00301 0.00193
Ti5 0.01158 0.00255 0.01101
Ti6 -0.00209 0.00319 -0.00042
Ti7 0.02728 -0.00113 0.00721
Ti8 0.03509 -0.01262 -0.01396
V1 0.00097 -0.00112 -0.00033
V2 -0.00171 -0.00113 0.00068
Nb1 -0.00200 -0.00066 -0.00088
Nb2 0.00177 -0.00329 0.00205
Ta1 0.02833 0.01886 -0.00577
Ta2 0.00234 0.00031 0.00145

S27 moved by -0.01500 0.00026 0.00020
P1 -0.00243 -0.00038 0.00215
P2 0.00015 0.00058 -0.00012
S1 0.00499 0.00252 -0.00092
S2 -0.00231 0.00000 0.00120
S3 0.00033 0.00108 -0.00125
S4 0.00204 0.00031 0.00028
S5 -0.00047 -0.00752 0.00153
S6 0.00193 -0.00010 -0.00040
S7 -0.01427 -0.00645 0.01039
S8 -0.00054 -0.00055 -0.00113
S9 0.00087 0.00026 0.00015
S10 -0.00202 0.00314 0.00160
S11 0.00056 -0.00102 -0.00026
S12 -0.00894 0.01473 -0.00105
S13 0.00160 0.00109 0.00078
S14 -0.00439 0.00047 -0.00317
S15 0.00154 -0.00356 0.00352
S16 -0.00147 -0.00105 -0.00222
S17 0.00077 0.00063 0.00038
S18 -0.00237 0.00110 0.00258
S19 0.00161 -0.00078 -0.00045
S20 -0.00779 0.00102 0.00746
S21 0.00147 0.00169 -0.00190
S22 -0.00470 -0.00504 -0.00075
S23 0.00099 0.00091 -0.00216
S24 -0.00261 -0.00134 0.00087
S25 -0.00355 -0.00577 -0.00569
S26 -0.00088 -0.00018 0.00060
S27 0.15837 0.00036 -0.01502
S28 0.00000 0.00032 0.00111
S29 -0.00055 0.00243 0.00223
S30 -0.00066 -0.00042 -0.00095
S31 -0.00074 -0.00075 -0.00117
S32 -0.00109 0.00172 0.00247
Cl1 0.00072 -0.00028 -0.00065
Cl2 0.00089 0.00100 0.00097
Cl3 -0.00017 -0.00111 0.00210
Cl4 -0.00210 0.00311 0.00379
Cl5 -0.01076 0.00837 -0.00594
Cl6 0.00057 0.00166 0.00190
Cl7 0.00035 -0.00066 -0.00011
Cl8 0.00172 0.00093 0.00134
Ti1 -0.00150 0.00008 -0.00005
Ti2 -0.00177 -0.00555 0.00144
Ti3 -0.00131 0.00338 -0.00443
Ti4 0.00145 0.00289 0.00135
Ti5 -0.01128 -0.00167 -0.01019
Ti6 -0.00441 -0.00209 0.00191
Ti7 -0.02100 -0.00015 -0.00990
Ti8 -0.03501 0.01632 0.01639
V1 0.00102 -0.00141 -0.00106
V2 -0.00165 -0.00158 -0.00171
Nb1 -0.00273 -0.00243 -0.00197
Nb2 -0.00004 0.00038 -0.00209
Ta1 -0.02889 -0.01877 0.00562
Ta2 0.00050 -0.00190 0.00055

S27 moved by 0.00499 0.01414 -0.00021
P1 -0.00130 -0.00091 0.00159
P2 0.00072 0.00066 -0.00105
S1 0.00589 0.01089 -0.00325
S2 -0.00274 -0.00118 0.00114
S3 -0.00162 0.00609 -0.01025
S4 0.00115 0.00064 0.00053
S5 0.00125 0.00659 -0.00076
S6 0.00136 -0.00011 -0.00030
S7 0.01151 -0.00115 -0.00520
S8 -0.00059 -0.00047 -0.00127
S9 0.00073 0.00076 -0.00082
S10 -0.00169 -0.00158 0.00080
S11 -0.00009 -0.00032 -0.00164
S12 -0.01151 0.01230 0.00050
S13 0.00115 0.00177 0.00055
S14 0.00271 -0.00226 -0.00046
S15 -0.00254 -0.00495 0.00520
S16 -0.00136 -0.00101 -0.00257
S17 0.00025 -0.00082 0.00065
S18 0.00140 0.00033 0.00116
S19 -0.00085 0.00175 -0.00707
S20 0.00133 -0.00098 -0.00062
S21 0.00067 0.00063 0.00048
S22 0.00837 0.00550 -0.00564
S23 0.00100 0.00104 -0.00191
S24 -0.00186 -0.00033 0.00062
S25 0.00263 0.00590 0.00766
S26 -0.00080 0.00033 0.00062
S27 -0.05577 -0.17128 -0.00847
S28 -0.00017 0.00099 -0.00004
S29 0.00611 0.00649 0.01027
S30 -0.00073 0.00021 -0.00218
S31 -0.00011 -0.00050 -0.00124
S32 -0.00060 -0.00089 -0.00130
Cl1 0.00088 -0.00055 -0.00136
Cl2 0.00076 0.00064 0.00091
Cl3 -0.00010 -0.00165 0.00161
Cl4 0.00068 -0.00057 0.00122
Cl5 0.00021 0.00034 -0.00104
Cl6 0.00141 0.00135 0.00117
Cl7 -0.00375 0.00705 0.00146
Cl8 0.00168 0.00066 0.00112
Ti1 -0.00095 -0.00091 0.00261
Ti2 0.00246 0.00127 -0.00030
Ti3 0.00061 0.00499 -0.00185
Ti4 0.00119 0.00289 0.00184
Ti5 0.00615 0.01235 0.00772
Ti6 -0.00243 -0.00068 0.00132
Ti7 0.00753 0.01309 0.00342
Ti8 -0.00265 0.01500 0.00529
V1 0.00147 -0.00119 -0.00167
V2 -0.00090 -0.00199 -0.00094
Nb1 -0.00243 -0.00217 -0.00090
Nb2 -0.00004 -0.00247 0.00253
Ta1 0.02163 0.07955 -0.00437
Ta2 0.00272 -0.00116 0.00442

S27 moved by -0.00499 -0.01414 0.00021
P1 -0.00263 0.00174 0.00262
P2 0.00058 0.00036 -0.00034
S1 -0.00224 -0.00825 0.00303
S2 -0.00238 -0.00060 0.00133
S3 0.00017 -0.00610 0.00709
S4 0.00234 -0.00018 0.00019
S5 -0.00299 -0.00575 0.00285
S6 0.00184 -0.00066 -0.00090
S7 -0.00975 0.00237 0.00563
S8 -0.00044 -0.00102 -0.00055
S9 0.00066 -0.00055 0.00062
S10 -0.00171 0.00074 0.00042
S11 0.00036 -0.00177 0.00089
S12 0.01140 -0.01197 0.00098
S13 0.00148 0.00053 0.00146
S14 -0.00357 0.00043 -0.00236
S15 0.00028 -0.00201 -0.00440
S16 -0.00129 -0.00150 -0.00206
S17 0.00096 0.00135 0.00009
S18 -0.00472 0.00131 0.00134
S19 0.00161 -0.00309 0.00456
S20 -0.00152 0.00072 0.00101
S21 0.00095 0.00201 -0.00036
S22 -0.00940 -0.00646 0.00071
S23 0.00093 0.00053 -0.00168
S24 -0.00179 -0.00066 0.00058
S25 -0.00030 -0.00435 -0.00786
S26 -0.00158 -0.00032 0.00023
S27 0.05761 0.18044 0.00663
S28 0.00008 0.00000 0.00083
S29 -0.00562 -0.00607 -0.00763
S30 -0.00042 -0.00077 -0.00081
S31 -0.00063 -0.00160 -0.00105
S32 -0.00168 0.00191 0.00119
Cl1 0.00045 0.00047 -0.00073
Cl2 0.00145 -0.00014 0.00062
Cl3 -0.00048 -0.00066 0.00155
Cl4 0.00351 0.00006 0.00156
Cl5 0.00306 0.00005 0.00108
Cl6 0.00140 0.00189 0.00184
Cl7 0.00126 -0.00880 -0.00045
Cl8 0.00193 0.00074 0.00112
Ti1 -0.00138 0.00153 -0.00060
Ti2 -0.00118 -0.00270 -0.00076
Ti3 -0.00042 -0.00001 -0.00239
Ti4 0.00118 0.00307 0.00138
Ti5 -0.00601 -0.01163 -0.00654
Ti6 -0.00403 0.00179 0.00010
Ti7 -0.00406 -0.01403 -0.00598
Ti8 0.00380 -0.01281 -0.00433
V1 0.00053 -0.00131 0.00031
V2 -0.00239 -0.00074 -0.00010
Nb1 -0.00230 -0.00086 -0.00197
Nb2 0.00172 -0.00038 -0.00259
Ta1 -0.02466 -0.08591 0.00498
Ta2 0.00009 -0.00038 -0.00242

S27 moved by 0.00503 0.00203 0.01399
P1 -0.00195 0.00016 0.00209
P2 0.00199 -0.00188 0.00113
S1 0.00263 0.00289 0.00059
S2 -0.00223 -0.00127 0.00146
S3 -0.00189 -0.01151 0.00620
S4 0.00192 0.00018 0.00053
S5 -0.00034 0.00183 0.00119
S6 0.00122 -0.00021 -0.00043
S7 0.00008 -0.00028 -0.00156
S8 -0.00051 -0.00081 -0.00099
S9 0.00031 -0.00090 0.00067
S10 0.00016 -0.00135 0.00188
S11 -0.00021 -0.00219 0.00054
S12 0.00156 -0.00178 -0.00201
S13 0.00144 0.00036 0.00129
S14 0.00915 -0.00129 0.00233
S15 -0.00297 -0.00206 0.00800
S16 -0.00127 -0.00116 -0.00212
S17 0.00251 -0.00179 0.00250
S18 -0.00105 0.00105 0.00024
S19 0.00027 -0.00341 0.00164
S20 -0.00954 0.00337 0.00540
S21 -0.00050 0.00127 0.00205
S22 0.00116 0.00207 -0.00436
S23 0.00096 0.00053 -0.00188
S24 -0.00225 -0.00079 0.00096
S25 0.00274 0.00503 0.00194
S26 -0.00130 -0.00015 0.00025
S27 -0.04249 -0.03899 -0.10456
S28 -0.00031 0.00058 0.00055
S29 0.00257 0.00642 0.00536
S30 -0.00063 -0.00026 -0.00131
S31 -0.00006 -0.00104 -0.00125
S32 0.00034 -0.00070 -0.00246
Cl1 0.00070 -0.00044 -0.00062
Cl2 0.00128 -0.00003 0.00057
Cl3 -0.00034 -0.00118 0.00239
Cl4 0.00062 0.00056 0.00140
Cl5 0.00876 -0.00395 0.00121
Cl6 0.00074 0.00172 0.00157
Cl7 -0.00205 0.00167 0.00016
Cl8 0.00158 0.00072 0.00113
Ti1 0.00028 0.00247 0.00297
Ti2 -0.00054 0.00074 -0.00086
Ti3 0.00150 0.00351 -0.00342
Ti4 0.00111 0.00321 0.00105
Ti5 0.01559 0.00328 0.04510
Ti6 -0.00278 0.00149 0.00148
Ti7 0.00767 0.00259 0.01276
Ti8 -0.00554 0.00964 0.00948
V1 0.00083 -0.00105 -0.00038
V2 -0.00063 -0.00217 -0.00132
Nb1 -0.00203 -0.00130 -0.00250
Nb2 0.00074 -0.00053 0.00207
Ta1 0.00860 0.02346 0.00167
Ta2 0.00238 0.00363 -0.00180

S27 moved by -0.00503 -0.00203 -0.01399
P1 -0.00201 0.00065 0.00213
P2 -0.00071 0.00297 -0.00255
S1 0.00116 0.00001 -0.00089
S2 -0.00290 -0.00051 0.00103
S3 0.00035 0.01138 -0.00934
S4 0.00157 0.00028 0.00018
S5 -0.00136 -0.00076 0.00086
S6 0.00200 -0.00053 -0.00076
S7 0.00200 0.00161 0.00157
S8 -0.00050 -0.00069 -0.00085
S9 0.00109 0.00114 -0.00090
S10 -0.00351 0.00057 -0.00055
S11 0.00048 0.00012 -0.00130
S12 -0.00194 0.00243 0.00343
S13 0.00119 0.00195 0.00071
S14 -0.00962 -0.00044 -0.00497
S15 0.00059 -0.00455 -0.00719
S16 -0.00137 -0.00135 -0.00251
S17 -0.00137 0.00241 -0.00190
S18 -0.00235 0.00060 0.00227
S19 0.00051 0.00209 -0.00407
S20 0.00959 -0.00371 -0.00522
S21 0.00214 0.00135 -0.00203
S22 -0.00248 -0.00322 -0.00052
S23 0.00097 0.00104 -0.00172
S24 -0.00138 -0.00017 0.00023
S25 -0.00045 -0.00343 -0.00188
S26 -0.00109 0.00016 0.00058
S27 0.04269 0.03988 0.10721
S28 0.00022 0.00043 0.00025
S29 -0.00192 -0.00600 -0.00256
S30 -0.00052 -0.00029 -0.00168
S31 -0.00070 -0.00106 -0.00104
S32 -0.00260 0.00168 0.00235
Cl1 0.00062 0.00040 -0.00150
Cl2 0.00092 0.00055 0.00097
Cl3 -0.00027 -0.00112 0.00070
Cl4 0.00341 -0.00107 0.00157
Cl5 -0.00576 0.00445 -0.00126
Cl6 0.00211 0.00148 0.00144
Cl7 -0.00029 -0.00364 0.00080
Cl8 0.00202 0.00069 0.00111
Ti1 -0.00259 -0.00188 -0.00093
Ti2 0.00180 -0.00230 -0.00015
Ti3 -0.00130 0.00141 -0.00064
Ti4 0.00127 0.00271 0.00220
Ti5 -0.01662 -0.00252 -0.04760
Ti6 -0.00370 -0.00044 -0.00002
Ti7 -0.00429 -0.00351 -0.01539
Ti8 0.00698 -0.00730 -0.00871
V1 0.00117 -0.00144 -0.00099
V2 -0.00267 -0.00054 0.00032
Nb1 -0.00271 -0.00179 -0.00036
Nb2 0.00095 -0.00242 -0.00213
Ta1 -0.00910 -0.02252 -0.00171
Ta2 0.00037 -0.00530 0.00384

S28 moved by 0.01500 -0.00026 -0.00020
P1 -0.00003 -0.00010 0.00437
P2 0.00265 0.00268 -0.00155
S1 0.00180 0.00126 0.00003
S2 -0.00426 -0.00191 0.00203
S3 -0.00078 -0.00017 -0.00172
S4 0.00101 -0.00146 0.00096
S5 -0.00096 0.00045 0.00100
S6 0.00141 0.00492 -0.00126
S7 0.00105 0.00047 0.00004
S8 -0.00089 0.00001 -0.00183
S9 0.00081 -0.00032 0.00255
S10 -0.00175 -0.00029 0.00073
S11 0.00735 -0.01484 0.00113
S12 -0.00033 0.00010 0.00057
S13 0.00560 0.00109 0.00761
S14 -0.00044 -0.00092 -0.00143
S15 -0.00061 -0.00509 -0.00158
S16 0.01013 0.00449 -0.01098
S17 0.00064 0.00278 -0.00045
S18 -0.00337 0.00141 0.00014
S19 0.00747 -0.00145 -0.01514
S20 -0.00084 0.00014 -0.00162
S21 0.00508 0.00786 -0.00105
S22 -0.00089 -0.00052 0.00295
S23 0.00247 -0.00347 -0.00542
S24 0.00991 -0.00820 0.00772
S25 0.00112 0.00096 -0.00017
S26 0.00398 0.00715 0.00643
S27 -0.00022 0.00053 -0.00061
S28 -0.17525 0.00490 0.00428
S29 0.00020 0.00023 0.00140
S30 0.00105 -0.00211 -0.00300
S31 -0.00016 -0.00120 -0.00121
S32 -0.00154 -0.00028 0.00085
Cl1 0.00087 -0.00024 -0.00088
Cl2 0.00159 -0.00004 0.00053
Cl3 -0.00030 -0.00156 0.00183
Cl4 0.00111 0.00001 0.00112
Cl5 0.00178 0.00032 -0.00030
Cl6 0.00076 0.00143 0.00173
Cl7 -0.00118 -0.00071 0.00012
Cl8 0.00232 0.00044 0.00087
Ti1 -0.00098 0.00117 0.00099
Ti2 0.00070 -0.00002 -0.00002
Ti3 -0.00005 0.00289 -0.00210
Ti4 0.00091 0.00300 0.00174
Ti5 0.00034 0.00052 0.00141
Ti6 -0.00352 0.00074 0.00089
Ti7 0.00160 0.00017 -0.00072
Ti8 0.00075 0.00139 0.00189
V1 0.00098 -0.00099 -0.00045
V2 0.03058 -0.01646 -0.01405
Nb1 0.01632 0.01339 -0.00393
Nb2 0.01976 -0.00117 0.01551
Ta1 -0.00024 0.00064 0.00006
Ta2 0.05453 -0.00408 -0.00204

S28 moved by -0.01500 0.00026 0.00020
P1 -0.00394 0.00094 -0.00021
P2 -0.00141 -0.00167 0.00018
S1 0.00199 0.00158 -0.00030
S2 -0.00094 0.00002 0.00048
S3 -0.00072 0.00023 -0.00153
S4 0.00251 0.00198 -0.00027
S5 -0.00078 0.00056 0.00108
S6 0.00175 -0.00555 0.00007
S7 0.00085 0.00090 0.00006
S8 -0.00013 -0.00151 0.00001
S9 0.00058 0.00058 -0.00284
S10 -0.00166 -0.00052 0.00049
S11 -0.00722 0.01288 -0.00193
S12 0.00007 0.00044 0.00088
S13 -0.00305 0.00116 -0.00578
S14 -0.00036 -0.00088 -0.00141
S15 -0.00166 -0.00165 0.00222
S16 -0.01260 -0.00689 0.00622
S17 0.00055 -0.00228 0.00120
S18 -0.00012 0.00024 0.00225
S19 -0.00684 0.00005 0.01282
S20 0.00085 -0.00045 0.00195
S21 -0.00354 -0.00544 0.00113
S22 -0.00047 -0.00062 -0.00767
S23 -0.00061 0.00508 0.00189
S24 -0.01336 0.00711 -0.00640
S25 0.00132 0.00071 0.00025
S26 -0.00624 -0.00693 -0.00542
S27 -0.00010 0.00076 -0.00013
S28 0.17939 -0.00324 -0.00293
S29 0.00039 0.00035 0.00144
S30 -0.00217 0.00146 -0.00005
S31 -0.00044 -0.00089 -0.00105
S32 -0.00074 0.00129 -0.00095
Cl1 0.00047 0.00021 -0.00124
Cl2 0.00065 0.00051 0.00098
Cl3 -0.00028 -0.00076 0.00129
Cl4 0.00290 -0.00047 0.00189
Cl5 0.00135 0.00008 0.00030
Cl6 0.00206 0.00185 0.00128
Cl7 -0.00115 -0.00119 0.00086
Cl8 0.00133 0.00094 0.00133
Ti1 -0.00136 -0.00056 0.00100
Ti2 0.00053 -0.00143 -0.00104
Ti3 0.00031 0.00200 -0.00207
Ti4 0.00134 0.00294 0.00154
Ti5 -0.00015 0.00028 -0.00028
Ti6 -0.00308 0.00037 0.00059
Ti7 0.00148 -0.00114 -0.00188
Ti8 0.00058 0.00094 -0.00094
V1 0.00102 -0.00153 -0.00092
V2 -0.03239 0.01261 0.01201
Nb1 -0.02111 -0.01661 0.00106
Nb2 -0.01812 -0.00180 -0.01570
Ta1 -0.00050 -0.00013 -0.00039
Ta2 -0.05700 0.00305 0.00454

S28 moved by 0.00499 0.01414 -0.00021
P1 -0.00132 0.00057 0.00288
P2 0.00156 0.00120 -0.00004
S1 0.00165 0.00133 -0.00020
S2 0.00006 0.00805 -0.00300
S3 -0.00152 0.00032 -0.00177
S4 0.00071 0.00669 -0.00811
S5 -0.00083 0.00091 0.00160
S6 0.00441 0.00396 -0.00359
S7 0.00091 0.00108 0.00000
S8 -0.00043 -0.00007 -0.00087
S9 0.00065 0.00006 0.00097
S10 -0.00208 0.00090 -0.00077
S11 -0.01201 0.01070 0.00117
S12 -0.00026 0.00161 -0.00099
S13 0.00431 -0.00032 0.00346
S14 -0.00015 -0.00036 -0.00217
S15 -0.00242 -0.00364 0.00099
S16 0.00841 -0.00263 -0.00716
S17 0.00237 0.00120 0.00000
S18 -0.00119 0.00304 0.00116
S19 0.00422 -0.00436 -0.00400
S20 -0.00085 0.00672 -0.01279
S21 0.01041 0.00596 -0.00074
S22 -0.00035 0.00056 -0.00218
S23 0.00198 -0.00259 -0.00329
S24 -0.00282 -0.00309 0.00167
S25 0.00157 0.00090 -0.00028
S26 0.00017 0.00445 0.00885
S27 0.00004 0.00104 -0.00052
S28 -0.05865 -0.13593 -0.02616
S29 -0.00002 0.00069 0.00152
S30 0.00449 0.00650 0.00566
S31 -0.00064 -0.00152 -0.00094
S32 -0.00153 -0.00039 -0.00059
Cl1 0.00063 0.00039 -0.00107
Cl2 0.00146 -0.00021 0.00009
Cl3 -0.00114 -0.00023 0.00216
Cl4 0.00119 0.00033 0.00338
Cl5 0.00147 0.00013 -0.00003
Cl6 -0.00041 0.00602 0.00293
Cl7 -0.00075 -0.00171 -0.00018
Cl8 0.00191 0.00125 0.00118
Ti1 0.00006 0.00135 0.00087
Ti2 0.00105 -0.00421 0.00294
Ti3 0.00101 0.00132 -0.00282
Ti4 0.00247 0.00299 -0.00027
Ti5 -0.00113 -0.00060 0.00198
Ti6 -0.00411 0.00207 0.00142
Ti7 0.00325 -0.00103 0.00396
Ti8 0.00099 0.00120 0.00016
V1 0.00102 -0.00174 -0.00003
V2 -0.00500 0.00809 0.00584
Nb1 0.00778 0.05332 0.00370
Nb2 0.01205 0.00224 0.02168
Ta1 -0.00010 -0.00080 0.00057
Ta2 0.01551 0.01627 0.00170

S28 moved by -0.00499 -0.01414 0.00021
P1 -0.00261 0.00027 0.00137
P2 -0.00035 -0.00013 -0.00132
S1 0.00214 0.00151 -0.00007
S2 -0.00510 -0.00962 0.00537
S3 0.00004 -0.00027 -0.00149
S4 0.00275 -0.00614 0.00865
S5 -0.00091 0.00011 0.00049
S6 -0.00116 -0.00458 0.00233
S7 0.00099 0.00030 0.00009
S8 -0.00062 -0.00142 -0.00095
S9 0.00074 0.00017 -0.00114
S10 -0.00133 -0.00177 0.00193
S11 0.01213 -0.01255 -0.00194
S12 -0.00001 -0.00105 0.00245
S13 -0.00166 0.00263 -0.00142
S14 -0.00072 -0.00147 -0.00070
S15 0.00018 -0.00305 -0.00030
S16 -0.01089 0.00012 0.00240
S17 -0.00123 -0.00062 0.00072
S18 -0.00227 -0.00138 0.00122
S19 -0.00333 0.00300 0.00140
S20 0.00090 -0.00718 0.01344
S21 -0.00906 -0.00354 0.00081
S22 -0.00101 -0.00171 -0.00271
S23 -0.00004 0.00414 -0.00030
S24 -0.00096 0.00218 -0.00046
S25 0.00087 0.00077 0.00035
S26 -0.00251 -0.00429 -0.00781
S27 -0.00035 0.00025 -0.00023
S28 0.05730 0.13161 0.02785
S29 0.00060 -0.00010 0.00132
S30 -0.00550 -0.00688 -0.00840
S31 0.00005 -0.00058 -0.00132
S32 -0.00077 0.00141 0.00046
Cl1 0.00071 -0.00042 -0.00106
Cl2 0.00079 0.00067 0.00142
Cl3 0.00055 -0.00207 0.00096
Cl4 0.00284 -0.00081 -0.00041
Cl5 0.00166 0.00026 0.00002
Cl6 0.00331 -0.00290 0.00003
Cl7 -0.00158 -0.00019 0.00116
Cl8 0.00175 0.00014 0.00102
Ti1 -0.00238 -0.00070 0.00114
Ti2 0.00028 0.00285 -0.00399
Ti3 -0.00076 0.00356 -0.00135
Ti4 -0.00018 0.00294 0.00350
Ti5 0.00133 0.00141 -0.00080
Ti6 -0.00248 -0.00094 0.00006
Ti7 -0.00015 -0.00001 -0.00651
Ti8 0.00031 0.00114 0.00078
V1 0.00100 -0.00078 -0.00133
V2 0.00181 -0.01068 -0.00697
Nb1 -0.01105 -0.05159 -0.00695
Nb2 -0.01038 -0.00549 -0.02227
Ta1 -0.00062 0.00129 -0.00088
Ta2 -0.01301 -0.01786 0.00030

S28 moved by 0.00503 0.00203 0.01399
P1 -0.00106 0.00131 0.00288
P2 0.00123 0.00150 -0.00057
S1 0.00225 0.00111 -0.00002
S2 -0.00218 -0.00060 0.00350
S3 -0.00054 -0.00013 -0.00128
S4 0.00112 -0.01093 0.00873
S5 -0.00118 0.00068 0.00146
S6 0.00202 0.00002 0.00035
S7 0.00094 0.00072 0.00041
S8 -0.00088 -0.00159 -0.00176
S9 0.00245 -0.00009 0.00083
S10 -0.00207 -0.00161 0.00210
S11 0.00408 -0.00448 -0.00353
S12 -0.00023 -0.00113 0.00235
S13 0.01095 0.00111 0.00579
S14 -0.00020 -0.00161 -0.00085
S15 -0.00261 -0.00277 -0.00011
S16 -0.00245 -0.00055 -0.00523
S17 0.00052 0.00131 0.00010
S18 0.00073 -0.00205 0.01082
S19 -0.01160 0.00266 0.01013
S20 -0.00095 -0.00774 0.00812
S21 0.00378 0.00353 -0.00174
S22 0.00231 -0.00306 0.00242
S23 0.00196 -0.00125 -0.00484
S24 0.00800 -0.00560 0.00001
S25 0.00097 0.00077 -0.00006
S26 0.00017 0.00938 0.00381
S27 -0.00081 0.00045 -0.00005
S28 -0.05884 -0.04742 -0.13089
S29 0.00032 0.00090 0.00175
S30 0.00479 0.00790 0.00402
S31 -0.00074 -0.00095 -0.00162
S32 -0.00105 0.00056 0.00051
Cl1 0.00054 -0.00006 -0.00112
Cl2 0.00127 0.00041 0.00137
Cl3 -0.00013 -0.00174 0.00101
Cl4 0.00013 0.00198 0.00576
Cl5 0.00144 0.00026 0.00051
Cl6 0.00073 0.00349 0.00183
Cl7 -0.00227 -0.00011 0.00148
Cl8 0.00223 0.00006 0.00078
Ti1 -0.00236 0.00151 -0.00021
Ti2 0.00223 0.00425 -0.00196
Ti3 0.00051 0.00239 -0.00192
Ti4 0.00030 0.00377 0.00300
Ti5 0.00141 0.00042 0.00157
Ti6 -0.00194 -0.00129 0.00096
Ti7 0.00193 0.00237 -0.00530
Ti8 0.00164 0.00020 -0.00068
V1 0.00100 -0.00068 -0.00126
V2 -0.00540 0.00650 0.00796
Nb1 0.00851 0.01944 -0.00104
Nb2 0.01135 0.01298 0.05335
Ta1 0.00006 0.00075 -0.00133
Ta2 0.01566 0.00273 0.01765

S28 moved by -0.00503 -0.00203 -0.01399
P1 -0.00292 -0.00047 0.00132
P2 0.00006 -0.00039 -0.00082
S1 0.00155 0.00172 -0.00024
S2 -0.00300 -0.00131 -0.00103
S3 -0.00090 0.00016 -0.00197
S4 0.00244 0.01177 -0.00825
S5 -0.00056 0.00034 0.00064
S6 0.00112 -0.00082 -0.00156
S7 0.00097 0.00064 -0.00032
S8 -0.00020 0.00010 -0.00001
S9 -0.00110 0.00033 -0.00104
S10 -0.00136 0.00063 -0.00101
S11 -0.00369 0.00226 0.00282
S12 -0.00004 0.00172 -0.00085
S13 -0.00860 0.00113 -0.00395
S14 -0.00077 -0.00030 -0.00208
S15 0.00037 -0.00393 0.00081
S16 -0.00035 -0.00193 0.00067
S17 0.00067 -0.00070 0.00059
S18 -0.00407 0.00357 -0.00807
S19 0.01222 -0.00401 -0.01235
S20 0.00091 0.00729 -0.00770
S21 -0.00213 -0.00089 0.00186
S22 -0.00358 0.00182 -0.00712
S23 -0.00001 0.00280 0.00127
S24 -0.01147 0.00449 0.00120
S25 0.00147 0.00090 0.00013
S26 -0.00250 -0.00914 -0.00286
S27 0.00055 0.00082 -0.00071
S28 0.05744 0.04848 0.12620
S29 0.00026 -0.00031 0.00109
S30 -0.00581 -0.00819 -0.00686
S31 0.00017 -0.00114 -0.00065
S32 -0.00130 0.00048 -0.00059
Cl1 0.00081 0.00003 -0.00101
Cl2 0.00097 0.00005 0.00014
Cl3 -0.00045 -0.00057 0.00211
Cl4 0.00396 -0.00252 -0.00291
Cl5 0.00168 0.00013 -0.00050
Cl6 0.00213 -0.00026 0.00117
Cl7 -0.00007 -0.00178 -0.00048
Cl8 0.00144 0.00131 0.00140
Ti1 0.00001 -0.00085 0.00219
Ti2 -0.00090 -0.00551 0.00077
Ti3 -0.00025 0.00253 -0.00226
Ti4 0.00195 0.00216 0.00030
Ti5 -0.00121 0.00041 -0.00041
Ti6 -0.00463 0.00235 0.00053
Ti7 0.00131 -0.00330 0.00294
Ti8 -0.00037 0.00215 0.00161
V1 0.00103 -0.00184 -0.00012
V2 0.00222 -0.00930 -0.00888
Nb1 -0.01325 -0.02309 -0.00201
Nb2 -0.00814 -0.01548 -0.04856
Ta1 -0.00080 -0.00024 0.00098
Ta2 -0.01318 -0.00434 -0.01563

S29 moved by 0.01500 -0.00026 -0.00020
P1 -0.00192 0.00045 0.00211
P2 0.00116 0.00123 -0.00274
S1 0.00356 0.00017 0.00238
S2 -0.00296 -0.00096 0.00121
S3 -0.00143 0.00074 0.00057
S4 0.00159 0.00015 0.00028
S5 -0.00310 0.00144 0.00237
S6 0.00217 -0.00050 0.00031
S7 0.00005 0.00052 -0.00143
S8 -0.00058 -0.00083 -0.00111
S9 0.00071 -0.00014 0.00015
S10 -0.00169 -0.00034 0.00092
S11 0.00004 -0.00108 -0.00015
S12 0.00528 0.00125 0.01033
S13 0.00131 0.00103 0.00121
S14 0.00005 -0.00082 -0.00180
S15 -0.00134 -0.00332 0.00062
S16 -0.00130 -0.00129 -0.00238
S17 0.00286 -0.00030 0.00180
S18 -0.00186 0.00108 0.00124
S19 -0.00019 -0.00151 -0.00103
S20 0.00417 0.00534 0.00088
S21 -0.00068 0.00186 0.00175
S22 -0.00035 -0.00094 -0.00223
S23 0.00082 0.00068 -0.00187
S24 -0.00163 -0.00093 0.00057
S25 0.18520 -0.06674 -0.05266
S26 -0.00186 -0.00014 0.00050
S27 0.00087 0.00618 0.00066
S28 -0.00014 0.00020 0.00049
S29 -0.21952 0.06929 0.06489
S30 -0.00007 0.00122 -0.00109
S31 -0.00159 -0.00183 -0.00127
S32 0.00263 -0.00149 -0.00047
Cl1 0.00061 0.00005 -0.00085
Cl2 0.00101 0.00035 0.00064
Cl3 -0.00109 -0.00122 0.00102
Cl4 0.00200 -0.00034 0.00133
Cl5 0.00167 -0.00110 -0.00084
Cl6 0.00125 0.00159 0.00162
Cl7 -0.00127 -0.00103 0.00044
Cl8 0.00487 -0.00013 0.00042
Ti1 -0.00161 0.00022 0.00050
Ti2 0.00162 -0.00037 -0.00037
Ti3 0.00132 0.00195 -0.00152
Ti4 0.00327 0.00263 0.00128
Ti5 0.00705 -0.00383 -0.00093
Ti6 -0.00292 0.00173 0.00076
Ti7 -0.00063 0.00078 0.00039
Ti8 0.00203 0.00114 0.00073
V1 0.00159 -0.00203 -0.00006
V2 -0.00152 -0.00131 -0.00065
Nb1 -0.00204 -0.00026 -0.00133
Nb2 0.00188 -0.00129 -0.00020
Ta1 0.00923 -0.00733 -0.02737
Ta2 0.00147 0.00010 -0.00004

S29 moved by -0.01500 0.00026 0.00020
P1 -0.00202 0.00036 0.00211
P2 0.00010 -0.00010 0.00132
S1 0.00020 0.00271 -0.00275
S2 -0.00217 -0.00082 0.00126
S3 -0.00007 -0.00069 -0.00396
S4 0.00190 0.00033 0.00042
S5 0.00137 -0.00040 -0.00033
S6 0.00102 -0.00028 -0.00153
S7 0.00185 0.00083 0.00147
S8 -0.00046 -0.00065 -0.00071
S9 0.00070 0.00037 -0.00035
S10 -0.00174 -0.00050 0.00028
S11 0.00022 -0.00099 -0.00060
S12 -0.00546 -0.00069 -0.00877
S13 0.00130 0.00128 0.00079
S14 -0.00089 -0.00100 -0.00105
S15 -0.00090 -0.00342 0.00002
S16 -0.00135 -0.00122 -0.00225
S17 -0.00172 0.00089 -0.00116
S18 -0.00155 0.00053 0.00127
S19 0.00096 0.00017 -0.00140
S20 -0.00406 -0.00552 -0.00060
S21 0.00233 0.00074 -0.00173
S22 -0.00098 -0.00024 -0.00262
S23 0.00111 0.00092 -0.00169
S24 -0.00200 -0.00006 0.00061
S25 -0.19528 0.07361 0.05718
S26 -0.00053 0.00016 0.00033
S27 -0.00122 -0.00506 -0.00143
S28 0.00005 0.00080 0.00030
S29 0.23195 -0.07377 -0.06614
S30 -0.00107 -0.00178 -0.00190
S31 0.00101 -0.00020 -0.00101
S32 -0.00490 0.00247 0.00039
Cl1 0.00072 -0.00007 -0.00127
Cl2 0.00122 0.00013 0.00087
Cl3 0.00052 -0.00109 0.00210
Cl4 0.00202 -0.00015 0.00163
Cl5 0.00145 0.00151 0.00088
Cl6 0.00160 0.00162 0.00138
Cl7 -0.00105 -0.00088 0.00054
Cl8 -0.00113 0.00147 0.00175
Ti1 -0.00070 0.00037 0.00154
Ti2 -0.00029 -0.00102 -0.00069
Ti3 -0.00110 0.00298 -0.00261
Ti4 -0.00093 0.00324 0.00193
Ti5 -0.00677 0.00446 0.00209
Ti6 -0.00364 -0.00071 0.00072
Ti7 0.00379 -0.00170 -0.00292
Ti8 -0.00074 0.00123 0.00023
V1 0.00045 -0.00048 -0.00128
V2 -0.00178 -0.00140 -0.00039
Nb1 -0.00270 -0.00279 -0.00152
Nb2 -0.00017 -0.00164 0.00016
Ta1 -0.00973 0.00784 0.02697
Ta2 0.00129 -0.00175 0.00209

S29 moved by 0.00499 0.01414 -0.00021
P1 -0.00173 0.00000 0.00190
P2 0.00117 0.00090 -0.00156
S1 -0.00071 0.00021 0.00314
S2 -0.00291 -0.00100 0.00087
S3 -0.00016 0.00032 -0.00224
S4 0.00131 0.00035 0.00045
S5 -0.00032 0.00727 -0.01367
S6 0.00211 0.00010 0.00104
S7 0.00119 -0.00029 0.00059
S8 -0.00059 -0.00062 -0.00099
S9 0.00115 0.00127 -0.00103
S10 -0.00191 -0.00039 0.00085
S11 0.00022 -0.00058 -0.00114
S12 0.00151 -0.00040 0.00336
S13 0.00124 0.00188 0.00060
S14 0.00008 -0.00083 -0.00179
S15 -0.00131 -0.00355 0.00076
S16 -0.00138 -0.00112 -0.00245
S17 0.00035 0.00286 0.00075
S18 -0.00159 0.00087 0.00113
S19 0.00165 0.00031 -0.00184
S20 0.00476 0.00437 0.00046
S21 0.00186 0.00073 -0.00367
S22 -0.00078 -0.00089 -0.00233
S23 0.00093 0.00094 -0.00186
S24 -0.00190 -0.00061 0.00065
S25 0.01218 -0.00447 -0.00452
S26 -0.00079 -0.00088 0.00027
S27 -0.00157 0.00957 0.00597
S28 -0.00012 0.00081 0.00099
S29 -0.01032 -0.08123 -0.00473
S30 0.00051 0.00503 0.00013
S31 -0.00083 -0.00124 -0.00107
S32 -0.00003 -0.00039 -0.00013
Cl1 0.00083 -0.00025 -0.00114
Cl2 0.00103 0.00043 0.00090
Cl3 -0.00041 -0.00110 0.00137
Cl4 0.00173 -0.00007 0.00165
Cl5 0.00165 0.00135 0.00025
Cl6 0.00146 0.00153 0.00149
Cl7 -0.00121 -0.00069 0.00063
Cl8 0.00243 0.00024 0.00085
Ti1 -0.00205 0.00104 0.00249
Ti2 0.00129 -0.00012 -0.00023
Ti3 -0.00003 0.00277 -0.00164
Ti4 0.00115 0.00332 0.00187
Ti5 -0.00933 0.05079 0.00509
Ti6 -0.00324 -0.00004 0.00081
Ti7 0.00006 0.00044 -0.00041
Ti8 0.00224 0.00093 -0.00074
V1 0.00077 -0.00178 -0.00093
V2 -0.00148 -0.00147 -0.00055
Nb1 -0.00179 -0.00114 -0.00215
Nb2 0.00106 -0.00190 -0.00057
Ta1 0.00010 0.01040 0.00893
Ta2 0.00052 -0.00402 0.00310

S29 moved by -0.00499 -0.01414 0.00021
P1 -0.00220 0.00081 0.00232
P2 0.00013 0.00014 0.00013
S1 0.00456 0.00261 -0.00345
S2 -0.00222 -0.00078 0.00159
S3 -0.00138 -0.00025 -0.00102
S4 0.00218 0.00013 0.00025
S5 -0.00144 -0.00630 0.01596
S6 0.00109 -0.00086 -0.00226
S7 0.00074 0.00163 -0.00052
S8 -0.00045 -0.00086 -0.00084
S9 0.00026 -0.00105 0.00083
S10 -0.00151 -0.00045 0.00034
S11 0.00006 -0.00149 0.00039
S12 -0.00181 0.00094 -0.00191
S13 0.00139 0.00042 0.00141
S14 -0.00092 -0.00099 -0.00108
S15 -0.00095 -0.00319 -0.00010
S16 -0.00126 -0.00139 -0.00218
S17 0.00084 -0.00228 -0.00011
S18 -0.00183 0.00074 0.00138
S19 -0.00086 -0.00161 -0.00061
S20 -0.00469 -0.00470 -0.00018
S21 -0.00025 0.00184 0.00366
S22 -0.00056 -0.00029 -0.00253
S23 0.00101 0.00062 -0.00171
S24 -0.00174 -0.00037 0.00054
S25 -0.00813 0.00553 0.00413
S26 -0.00159 0.00089 0.00056
S27 0.00130 -0.00807 -0.00655
S28 0.00003 0.00017 -0.00021
S29 0.00991 0.07925 0.00855
S30 -0.00176 -0.00581 -0.00317
S31 0.00024 -0.00085 -0.00118
S32 -0.00226 0.00140 0.00004
Cl1 0.00052 0.00022 -0.00099
Cl2 0.00119 0.00005 0.00061
Cl3 -0.00017 -0.00120 0.00174
Cl4 0.00230 -0.00041 0.00130
Cl5 0.00146 -0.00097 -0.00024
Cl6 0.00138 0.00168 0.00150
Cl7 -0.00113 -0.00121 0.00036
Cl8 0.00126 0.00110 0.00133
Ti1 -0.00027 -0.00046 -0.00043
Ti2 0.00002 -0.00126 -0.00082
Ti3 0.00029 0.00214 -0.00250
Ti4 0.00110 0.00262 0.00140
Ti5 0.00874 -0.04642 -0.00416
Ti6 -0.00330 0.00112 0.00066
Ti7 0.00309 -0.00138 -0.00205
Ti8 -0.00091 0.00143 0.00171
V1 0.00123 -0.00075 -0.00046
V2 -0.00182 -0.00125 -0.00050
Nb1 -0.00297 -0.00196 -0.00070
Nb2 0.00065 -0.00093 0.00050
Ta1 -0.00078 -0.01012 -0.00977
Ta2 0.00224 0.00242 -0.00104

S29 moved by 0.00503 0.00203 0.01399
P1 -0.00208 0.00038 0.00226
P2 0.00123 -0.00021 -0.00179
S1 0.00173 0.00091 -0.00191
S2 -0.00232 -0.00138 0.00010
S3 0.00634 -0.00100 0.00334
S4 0.00193 0.00035 0.00093
S5 -0.00079 -0.00737 0.00933
S6 0.00268 0.00176 0.00473
S7 -0.00021 0.00290 0.00328
S8 -0.00064 -0.00070 -0.00107
S9 0.00054 -0.00035 0.00045
S10 -0.00138 -0.00044 0.00077
S11 0.00024 -0.00147 -0.00026
S12 0.00742 0.00013 0.00511
S13 0.00151 0.00084 0.00127
S14 -0.00027 -0.00103 -0.00186
S15 -0.00109 -0.00262 0.00123
S16 -0.00132 -0.00124 -0.00230
S17 0.00077 -0.00051 0.00252
S18 -0.00181 0.00089 0.00095
S19 0.00011 -0.00067 -0.00175
S20 -0.00026 0.00088 -0.00019
S21 0.00083 -0.00367 0.00054
S22 -0.00058 -0.00073 -0.00242
S23 0.00101 0.00053 -0.00199
S24 -0.00204 -0.00057 0.00088
S25 0.00539 -0.00239 -0.01046
S26 -0.00105 -0.00055 0.00040
S27 -0.00051 0.01289 0.00373
S28 -0.00010 0.00058 0.00085
S29 -0.00644 -0.02057 -0.09508
S30 -0.00041 0.00175 -0.00051
S31 -0.00081 -0.00157 -0.00116
S32 0.00112 -0.00042 -0.00119
Cl1 0.00056 -0.00027 -0.00070
Cl2 0.00099 0.00045 0.00083
Cl3 -0.00038 -0.00123 0.00200
Cl4 0.00155 0.00010 0.00171
Cl5 0.00146 0.00077 -0.00065
Cl6 0.00102 0.00197 0.00192
Cl7 -0.00122 -0.00057 0.00034
Cl8 0.00267 0.00021 0.00058
Ti1 -0.00087 0.00080 0.00018
Ti2 0.00102 -0.00056 0.00029
Ti3 0.00015 0.00236 -0.00402
Ti4 0.00126 0.00344 0.00153
Ti5 0.00048 0.00803 0.01068
Ti6 -0.00315 0.00053 0.00131
Ti7 -0.00035 0.00056 0.00013
Ti8 0.00213 -0.00038 0.00044
V1 0.00127 -0.00156 -0.00075
V2 -0.00141 -0.00175 -0.00095
Nb1 -0.00179 -0.00204 -0.00271
Nb2 0.00107 -0.00086 0.00014
Ta1 -0.01752 0.01361 0.06839
Ta2 0.00236 0.00103 0.00048

S29 moved by -0.00503 -0.00203 -0.01399
P1 -0.00187 0.00041 0.00195
P2 0.00004 0.00125 0.00037
S1 0.00206 0.00184 0.00165
S2 -0.00282 -0.00037 0.00239
S3 -0.00773 0.00105 -0.00636
S4 0.00155 0.00011 -0.00022
S5 -0.00096 0.00826 -0.00708
S6 0.00051 -0.00263 -0.00615
S7 0.00205 -0.00148 -0.00323
S8 -0.00038 -0.00080 -0.00076
S9 0.00085 0.00056 -0.00066
S10 -0.00202 -0.00036 0.00044
S11 0.00004 -0.00060 -0.00050
S12 -0.00764 0.00035 -0.00381
S13 0.00114 0.00148 0.00075
S14 -0.00056 -0.00075 -0.00098
S15 -0.00121 -0.00410 -0.00058
S16 -0.00132 -0.00127 -0.00233
S17 0.00043 0.00092 -0.00177
S18 -0.00162 0.00074 0.00156
S19 0.00066 -0.00075 -0.00066
S20 0.00019 -0.00123 0.00043
S21 0.00081 0.00654 -0.00047
S22 -0.00072 -0.00044 -0.00244
S23 0.00093 0.00101 -0.00160
S24 -0.00160 -0.00040 0.00033
S25 -0.00158 0.00357 0.01005
S26 -0.00133 0.00055 0.00043
S27 0.00025 -0.01115 -0.00441
S28 0.00001 0.00043 -0.00004
S29 0.00662 0.02109 0.09369
S30 -0.00075 -0.00230 -0.00245
S31 0.00014 -0.00053 -0.00110
S32 -0.00340 0.00143 0.00108
Cl1 0.00080 0.00021 -0.00142
Cl2 0.00121 0.00006 0.00069
Cl3 -0.00019 -0.00108 0.00112
Cl4 0.00245 -0.00056 0.00126
Cl5 0.00166 -0.00037 0.00063
Cl6 0.00180 0.00125 0.00108
Cl7 -0.00111 -0.00132 0.00063
Cl8 0.00100 0.00114 0.00160
Ti1 -0.00146 -0.00019 0.00185
Ti2 0.00023 -0.00089 -0.00119
Ti3 0.00013 0.00251 -0.00016
Ti4 0.00103 0.00251 0.00174
Ti5 -0.00028 -0.00728 -0.00962
Ti6 -0.00339 0.00057 0.00018
Ti7 0.00348 -0.00144 -0.00268
Ti8 -0.00074 0.00271 0.00054
V1 0.00073 -0.00099 -0.00066
V2 -0.00188 -0.00098 -0.00010
Nb1 -0.00298 -0.00103 -0.00021
Nb2 0.00063 -0.00205 -0.00021
Ta1 0.01570 -0.01263 -0.06410
Ta2 0.00045 -0.00260 0.00147

S30 moved by 0.01500 -0.00026 -0.00020
P1 -0.00204 -0.00015 0.00270
P2 0.00059 0.00081 -0.00145
S1 0.00180 0.00151 -0.00044
S2 -0.00071 -0.00166 0.00275
S3 -0.00061 -0.00012 -0.00183
S4 0.00184 0.00034 0.00261
S5 -0.00033 0.00049 0.00206
S6 -0.00063 0.00036 0.00106
S7 0.00098 0.00053 -0.00025
S8 -0.00089 -0.00035 -0.00098
S9 0.00082 0.00029 0.00006
S10 -0.00145 -0.00049 0.00060
S11 0.00685 -0.00011 0.00768
S12 -0.00056 0.00046 0.00085
S13 0.00216 0.00134 0.00056
S14 -0.00082 -0.00070 -0.00127
S15 -0.00122 -0.00331 0.00039
S16 -0.00253 -0.00092 -0.00447
S17 0.00071 0.00050 0.00050
S18 0.00021 0.00216 0.00018
S19 0.00706 0.00753 -0.00158
S20 -0.00002 0.00212 -0.00014
S21 0.00167 0.00090 0.00030
S22 -0.00298 0.00111 -0.00194
S23 0.00377 -0.00151 -0.00368
S24 -0.00300 -0.00235 0.00130
S25 0.00113 0.00059 0.00019
S26 0.17703 -0.05544 -0.04746
S27 -0.00004 0.00043 -0.00044
S28 0.00174 0.00506 0.00460
S29 0.00077 0.00121 0.00125
S30 -0.21465 0.07272 0.06077
S31 -0.00273 -0.00116 -0.00118
S32 -0.00148 0.00062 0.00046
Cl1 0.00046 0.00010 -0.00224
Cl2 -0.00133 0.00032 0.00125
Cl3 -0.00039 -0.00035 0.00077
Cl4 0.00186 -0.00014 0.00181
Cl5 0.00136 -0.00090 0.00031
Cl6 0.00126 0.00188 0.00149
Cl7 -0.00128 -0.00146 0.00163
Cl8 -0.00062 0.00113 0.00109
Ti1 -0.00099 0.00070 0.00180
Ti2 0.00152 -0.00058 -0.00029
Ti3 0.00032 0.00223 -0.00114
Ti4 0.00411 0.00118 0.00720
Ti5 0.00030 0.00119 0.00084
Ti6 -0.00033 0.00571 -0.00212
Ti7 0.00237 -0.00022 -0.00117
Ti8 0.00075 0.00176 -0.00003
V1 0.00331 -0.00348 -0.00264
V2 -0.00098 -0.00120 -0.00035
Nb1 0.00688 -0.00664 -0.03552
Nb2 0.00994 -0.03631 0.00034
Ta1 -0.00029 0.00059 0.00007
Ta2 -0.00064 0.00165 0.00311

S30 moved by -0.01500 0.00026 0.00020
P1 -0.00193 0.00099 0.00161
P2 0.00065 0.00035 0.00006
S1 0.00199 0.00132 0.00015
S2 -0.00442 -0.00012 -0.00023
S3 -0.00088 0.00018 -0.00144
S4 0.00169 0.00017 -0.00189
S5 -0.00141 0.00055 0.00006
S6 0.00384 -0.00110 -0.00232
S7 0.00095 0.00083 0.00029
S8 -0.00015 -0.00115 -0.00090
S9 0.00060 -0.00007 -0.00026
S10 -0.00198 -0.00036 0.00059
S11 -0.00677 -0.00201 -0.00854
S12 0.00030 0.00007 0.00059
S13 0.00045 0.00095 0.00144
S14 -0.00003 -0.00114 -0.00159
S15 -0.00104 -0.00336 0.00024
S16 -0.00011 -0.00159 -0.00021
S17 0.00050 0.00009 0.00019
S18 -0.00363 -0.00049 0.00232
S19 -0.00649 -0.00902 -0.00087
S20 0.00004 -0.00240 0.00045
S21 -0.00007 0.00169 -0.00020
S22 0.00167 -0.00235 -0.00288
S23 -0.00178 0.00313 0.00014
S24 -0.00063 0.00134 -0.00010
S25 0.00130 0.00105 -0.00011
S26 -0.16713 0.05027 0.04385
S27 -0.00027 0.00082 -0.00032
S28 -0.00184 -0.00395 -0.00370
S29 -0.00019 -0.00060 0.00161
S30 0.20172 -0.06835 -0.05954
S31 0.00233 -0.00094 -0.00111
S32 -0.00082 0.00034 -0.00056
Cl1 0.00087 -0.00012 0.00015
Cl2 0.00360 0.00018 0.00023
Cl3 -0.00021 -0.00196 0.00237
Cl4 0.00213 -0.00033 0.00119
Cl5 0.00178 0.00132 -0.00031
Cl6 0.00160 0.00133 0.00153
Cl7 -0.00106 -0.00044 -0.00068
Cl8 0.00429 0.00021 0.00113
Ti1 -0.00133 -0.00011 0.00022
Ti2 -0.00021 -0.00078 -0.00074
Ti3 -0.00012 0.00267 -0.00299
Ti4 -0.00193 0.00470 -0.00423
Ti5 -0.00008 -0.00035 0.00026
Ti6 -0.00633 -0.00493 0.00362
Ti7 0.00078 -0.00068 -0.00136
Ti8 0.00060 0.00058 0.00102
V1 -0.00138 0.00110 0.00138
V2 -0.00233 -0.00149 -0.00067
Nb1 -0.01172 0.00350 0.03307
Nb2 -0.00835 0.03376 -0.00053
Ta1 -0.00039 -0.00011 -0.00043
Ta2 0.00339 -0.00323 -0.00109

S30 moved by 0.00499 0.01414 -0.00021
P1 -0.00227 -0.00046 0.00219
P2 0.00275 -0.00103 -0.00056
S1 0.00158 0.00128 -0.00051
S2 -0.00408 -0.00276 0.00347
S3 -0.00128 0.00035 -0.00211
S4 0.00119 0.00026 -0.00146
S5 0.00001 0.00161 0.00369
S6 0.00189 0.00539 -0.01201
S7 0.00090 0.00075 -0.00013
S8 -0.00013 -0.00029 -0.00030
S9 0.00035 0.00006 -0.00020
S10 -0.00157 -0.00011 0.00073
S11 0.00152 -0.00303 0.00221
S12 -0.00031 0.00054 -0.00020
S13 0.00187 0.00130 0.00089
S14 -0.00024 -0.00026 -0.00198
S15 -0.00141 -0.00330 0.00068
S16 -0.00084 -0.00156 -0.00276
S17 0.00076 0.00004 0.00036
S18 -0.00176 -0.00031 0.00009
S19 0.00902 0.00282 -0.00215
S20 0.00454 0.00710 -0.00213
S21 0.00094 0.00095 0.00031
S22 -0.00093 0.00344 -0.00855
S23 0.00274 0.00000 -0.00226
S24 -0.00246 0.00104 0.00076
S25 0.00130 0.00013 -0.00032
S26 0.00328 -0.00753 0.00039
S27 -0.00001 0.00101 -0.00052
S28 -0.00092 0.00918 0.00922
S29 0.00200 0.00561 0.00218
S30 -0.00589 -0.09793 -0.01067
S31 0.00151 -0.00061 -0.00182
S32 -0.00139 0.00059 -0.00092
Cl1 0.00054 0.00019 -0.00113
Cl2 0.00090 0.00019 0.00008
Cl3 -0.00030 -0.00079 0.00174
Cl4 0.00184 -0.00028 0.00178
Cl5 0.00129 -0.00009 0.00017
Cl6 0.00111 0.00199 0.00181
Cl7 -0.00085 -0.00148 0.00024
Cl8 0.00110 0.00151 0.00144
Ti1 -0.00081 0.00069 0.00138
Ti2 -0.00031 -0.00053 0.00237
Ti3 0.00051 0.00188 -0.00229
Ti4 0.00114 0.00157 0.00125
Ti5 -0.00021 0.00178 0.00050
Ti6 -0.00331 -0.00011 0.00063
Ti7 0.00161 -0.00078 0.00086
Ti8 0.00075 0.00157 0.00012
V1 0.00110 -0.00136 -0.00041
V2 -0.00051 -0.00076 -0.00106
Nb1 0.00022 0.01118 0.00517
Nb2 -0.01914 0.05892 0.00705
Ta1 0.00014 -0.00098 0.00075
Ta2 0.00059 0.00139 0.00188

S30 moved by -0.00499 -0.01414 0.00021
P1 -0.00167 0.00128 0.00196
P2 -0.00150 0.00217 -0.00080
S1 0.00219 0.00156 0.00024
S2 -0.00113 0.00096 -0.00094
S3 -0.00022 -0.00029 -0.00116
S4 0.00234 0.00025 0.00216
S5 -0.00175 -0.00061 -0.00159
S6 0.00136 -0.00608 0.01057
S7 0.00102 0.00061 0.00018
S8 -0.00087 -0.00121 -0.00150
S9 0.00105 0.00016 0.00002
S10 -0.00186 -0.00070 0.00049
S11 -0.00115 0.00096 -0.00291
S12 0.00004 0.00000 0.00165
S13 0.00075 0.00101 0.00113
S14 -0.00056 -0.00154 -0.00085
S15 -0.00084 -0.00339 -0.00006
S16 -0.00183 -0.00094 -0.00183
S17 0.00044 0.00058 0.00034
S18 -0.00167 0.00196 0.00249
S19 -0.00826 -0.00404 -0.00025
S20 -0.00467 -0.00761 0.00245
S21 0.00068 0.00166 -0.00020
S22 -0.00034 -0.00467 0.00381
S23 -0.00078 0.00157 -0.00132
S24 -0.00110 -0.00198 0.00037
S25 0.00113 0.00152 0.00039
S26 -0.00694 0.00801 0.00081
S27 -0.00032 0.00026 -0.00024
S28 0.00078 -0.00840 -0.00873
S29 -0.00136 -0.00481 0.00071
S30 0.00509 0.10098 0.00668
S31 -0.00227 -0.00143 -0.00044
S32 -0.00088 0.00040 0.00081
Cl1 0.00079 -0.00022 -0.00100
Cl2 0.00133 0.00029 0.00143
Cl3 -0.00029 -0.00152 0.00137
Cl4 0.00216 -0.00021 0.00121
Cl5 0.00186 0.00048 -0.00019
Cl6 0.00174 0.00121 0.00120
Cl7 -0.00147 -0.00045 0.00072
Cl8 0.00251 -0.00013 0.00075
Ti1 -0.00150 -0.00008 0.00060
Ti2 0.00153 -0.00089 -0.00348
Ti3 -0.00030 0.00302 -0.00183
Ti4 0.00118 0.00440 0.00206
Ti5 0.00044 -0.00103 0.00064
Ti6 -0.00326 0.00129 0.00091
Ti7 0.00151 -0.00021 -0.00348
Ti8 0.00059 0.00078 0.00089
V1 0.00091 -0.00117 -0.00098
V2 -0.00282 -0.00196 0.00002
Nb1 -0.00508 -0.01416 -0.00739
Nb2 0.02199 -0.06615 -0.00681
Ta1 -0.00082 0.00148 -0.00106
Ta2 0.00213 -0.00302 -0.00005

S30 moved by 0.00503 0.00203 0.01399
P1 0.00010 0.00039 0.00066
P2 0.00035 0.00061 -0.00142
S1 0.00200 0.00093 -0.00079
S2 -0.00264 -0.00206 0.00030
S3 -0.00056 -0.00010 -0.00126
S4 0.00639 -0.00075 0.00768
S5 0.00095 0.00222 0.00654
S6 0.00143 -0.00588 0.00427
S7 0.00089 0.00061 0.00006
S8 -0.00081 -0.00168 -0.00076
S9 0.00085 0.00008 -0.00038
S10 -0.00156 -0.00037 0.00082
S11 0.00880 -0.00126 0.00334
S12 -0.00031 -0.00053 0.00118
S13 0.00146 0.00140 0.00064
S14 -0.00034 -0.00146 -0.00080
S15 -0.00145 -0.00307 0.00038
S16 -0.00196 -0.00086 -0.00090
S17 0.00026 0.00018 0.00030
S18 -0.00326 0.00267 -0.00090
S19 0.00165 0.00152 -0.00361
S20 -0.00062 -0.00201 0.00060
S21 0.00137 0.00123 0.00022
S22 -0.00029 -0.01098 0.00510
S23 0.00275 0.00018 -0.00249
S24 -0.00129 -0.00092 0.00026
S25 0.00091 0.00051 -0.00004
S26 0.00358 -0.00084 -0.00710
S27 -0.00062 0.00014 0.00002
S28 -0.00087 0.01042 0.00765
S29 0.00110 0.00283 0.00209
S30 -0.00628 -0.02471 -0.09637
S31 0.00145 -0.00166 -0.00057
S32 -0.00077 0.00118 0.00020
Cl1 0.00038 0.00010 -0.00139
Cl2 0.00040 0.00071 0.00162
Cl3 -0.00016 -0.00132 0.00112
Cl4 0.00174 0.00016 0.00185
Cl5 0.00143 0.00016 0.00024
Cl6 0.00134 0.00180 0.00146
Cl7 -0.00125 -0.00064 0.00095
Cl8 0.00163 0.00011 0.00114
Ti1 -0.00144 0.00042 0.00244
Ti2 0.00074 0.00146 -0.00113
Ti3 0.00028 0.00234 -0.00152
Ti4 0.00104 0.00261 0.00114
Ti5 0.00045 0.00088 0.00085
Ti6 -0.00327 0.00008 -0.00070
Ti7 0.00055 0.00253 -0.00146
Ti8 0.00103 0.00081 -0.00024
V1 0.00112 -0.00106 -0.00088
V2 -0.00052 -0.00180 0.00014
Nb1 -0.02232 0.01455 0.05688
Nb2 0.00338 0.00677 0.01097
Ta1 0.00021 0.00097 -0.00154
Ta2 0.00061 0.00034 0.00309

S30 moved by -0.00503 -0.00203 -0.01399
P1 -0.00406 0.00046 0.00360
P2 0.00094 0.00040 0.00002
S1 0.00179 0.00189 0.00051
S2 -0.00252 0.00034 0.00212
S3 -0.00089 0.00014 -0.00201
S4 -0.00302 0.00128 -0.00720
S5 -0.00263 -0.00111 -0.00423
S6 0.00179 0.00521 -0.00559
S7 0.00104 0.00074 -0.00001
S8 -0.00026 0.00020 -0.00105
S9 0.00056 0.00015 0.00020
S10 -0.00189 -0.00056 0.00030
S11 -0.00854 -0.00075 -0.00395
S12 0.00007 0.00113 0.00032
S13 0.00118 0.00092 0.00139
S14 -0.00056 -0.00042 -0.00211
S15 -0.00080 -0.00362 0.00023
S16 -0.00061 -0.00171 -0.00370
S17 0.00094 0.00042 0.00039
S18 -0.00025 -0.00103 0.00338
S19 -0.00077 -0.00285 0.00117
S20 0.00064 0.00170 -0.00024
S21 0.00024 0.00140 -0.00010
S22 -0.00101 0.00953 -0.00984
S23 -0.00080 0.00139 -0.00108
S24 -0.00236 -0.00003 0.00095
S25 0.00152 0.00116 0.00011
S26 -0.00724 0.00128 0.00833
S27 0.00034 0.00111 -0.00079
S28 0.00074 -0.00975 -0.00702
S29 -0.00051 -0.00224 0.00076
S30 0.00549 0.02369 0.09710
S31 -0.00219 -0.00042 -0.00166
S32 -0.00155 -0.00010 -0.00030
Cl1 0.00097 -0.00015 -0.00074
Cl2 0.00180 -0.00024 -0.00011
Cl3 -0.00043 -0.00098 0.00199
Cl4 0.00226 -0.00064 0.00112
Cl5 0.00171 0.00021 -0.00025
Cl6 0.00152 0.00141 0.00155
Cl7 -0.00108 -0.00128 0.00003
Cl8 0.00201 0.00127 0.00105
Ti1 -0.00088 0.00019 -0.00049
Ti2 0.00060 -0.00277 0.00000
Ti3 -0.00007 0.00260 -0.00260
Ti4 0.00121 0.00339 0.00221
Ti5 -0.00025 -0.00008 0.00027
Ti6 -0.00326 0.00107 0.00222
Ti7 0.00260 -0.00355 -0.00092
Ti8 0.00031 0.00155 0.00124
V1 0.00089 -0.00149 -0.00052
V2 -0.00282 -0.00092 -0.00120
Nb1 0.01874 -0.01801 -0.06401
Nb2 -0.00180 -0.00900 -0.01104
Ta1 -0.00091 -0.00044 0.00119
Ta2 0.00212 -0.00213 -0.00110

S31 moved by 0.01500 -0.00026 -0.00020
P1 -0.00131 -0.00015 0.00369
P2 0.00109 0.00197 -0.00139
S1 0.00415 0.00217 0.00204
S2 -0.00258 -0.00058 0.00118
S3 -0.00040 0.00019 -0.00145
S4 0.00164 0.00030 0.00029
S5 -0.00208 0.00052 0.00096
S6 0.00153 -0.00050 -0.00059
S7 0.00058 0.00065 0.00000
S8 -0.00063 -0.00038 -0.00214
S9 0.00057 -0.00029 -0.00055
S10 -0.00154 -0.00015 0.00080
S11 -0.00163 -0.00272 -0.00261
S12 0.00018 -0.00136 -0.00067
S13 0.00109 0.00105 0.00127
S14 -0.00025 -0.00103 -0.00155
S15 -0.00139 -0.00353 0.00043
S16 -0.00137 -0.00127 -0.00347
S17 0.00042 -0.00021 0.00004
S18 -0.00171 0.00081 0.00157
S19 -0.00141 -0.00312 -0.00306
S20 -0.00001 -0.00026 0.00019
S21 0.00066 0.00163 -0.00014
S22 -0.00078 -0.00062 -0.00252
S23 0.00457 0.00620 0.00262
S24 -0.00188 -0.00160 0.00075
S25 0.00348 0.00310 0.00037
S26 0.00270 -0.00476 -0.00353
S27 0.00018 0.00081 -0.00020
S28 0.00012 0.00005 -0.00008
S29 -0.00096 0.00016 0.00147
S30 -0.00311 0.00273 0.00099
S31 -0.11527 -0.02983 -0.02557
S32 -0.00128 -0.00065 0.00052
Cl1 0.00083 -0.00052 0.00179
Cl2 0.01000 0.00092 -0.00552
Cl3 -0.00078 -0.00067 0.00186
Cl4 0.00186 -0.00010 0.00129
Cl5 0.00148 0.00255 -0.00112
Cl6 0.00117 0.00152 0.00154
Cl7 -0.00148 -0.00006 0.00152
Cl8 0.01096 -0.00494 0.00303
Ti1 -0.00059 0.00046 0.00101
Ti2 0.00025 -0.00099 0.00031
Ti3 0.00123 0.00209 -0.00171
Ti4 0.03173 0.00362 0.04180
Ti5 0.00062 0.00045 0.00088
Ti6 0.02532 0.04002 -0.00490
Ti7 0.00120 0.00028 -0.00166
Ti8 0.00174 0.00182 -0.00005
V1 0.03389 -0.01346 -0.01081
V2 -0.00160 -0.00126 -0.00046
Nb1 -0.00268 -0.00168 0.00157
Nb2 0.00068 0.00144 -0.00069
Ta1 -0.00224 -0.00032 -0.00059
Ta2 0.00313 -0.00059 0.00123

S31 moved by -0.01500 0.00026 0.00020
P1 -0.00265 0.00101 0.00056
P2 0.00016 -0.00091 0.00000
S1 -0.00038 0.00064 -0.00227
S2 -0.00254 -0.00120 0.00138
S3 -0.00109 -0.00009 -0.00160
S4 0.00182 0.00006 0.00044
S5 0.00038 0.00053 0.00114
S6 0.00173 -0.00026 -0.00053
S7 0.00112 0.00088 0.00034
S8 -0.00027 -0.00119 0.00022
S9 0.00076 0.00051 0.00027
S10 -0.00184 -0.00044 0.00055
S11 0.00187 0.00067 0.00178
S12 -0.00051 0.00188 0.00208
S13 0.00156 0.00128 0.00080
S14 -0.00039 -0.00063 -0.00120
S15 -0.00098 -0.00351 0.00035
S16 -0.00127 -0.00124 -0.00117
S17 0.00069 0.00063 0.00072
S18 -0.00169 0.00088 0.00094
S19 0.00216 0.00165 0.00060
S20 -0.00006 -0.00002 0.00001
S21 0.00101 0.00111 0.00022
S22 -0.00049 -0.00050 -0.00233
S23 -0.00268 -0.00490 -0.00628
S24 -0.00178 0.00062 0.00044
S25 -0.00107 -0.00136 -0.00042
S26 -0.00483 0.00456 0.00420
S27 -0.00048 0.00073 -0.00048
S28 -0.00024 0.00094 0.00084
S29 0.00161 0.00039 0.00149
S30 0.00177 -0.00319 -0.00388
S31 0.11537 0.02786 0.02349
S32 -0.00091 0.00158 -0.00065
Cl1 0.00066 0.00036 -0.00379
Cl2 -0.00788 -0.00028 0.00717
Cl3 0.00018 -0.00198 0.00109
Cl4 0.00231 -0.00036 0.00145
Cl5 0.00159 -0.00208 0.00098
Cl6 0.00160 0.00171 0.00135
Cl7 -0.00098 -0.00188 -0.00079
Cl8 -0.00747 0.00654 -0.00068
Ti1 -0.00173 0.00015 0.00097
Ti2 0.00083 -0.00071 -0.00129
Ti3 -0.00072 0.00272 -0.00274
Ti4 -0.02890 0.00250 -0.03995
Ti5 -0.00048 0.00037 0.00029
Ti6 -0.03141 -0.04026 0.00679
Ti7 0.00178 -0.00123 -0.00114
Ti8 -0.00059 0.00044 0.00090
V1 -0.03337 0.01229 0.01056
V2 -0.00161 -0.00146 -0.00059
Nb1 -0.00204 -0.00137 -0.00437
Nb2 0.00107 -0.00429 0.00061
Ta1 0.00140 0.00078 0.00028
Ta2 -0.00003 -0.00099 0.00080

S31 moved by 0.00499 0.01414 -0.00021
P1 -0.00122 0.00304 0.00315
P2 0.00136 -0.00160 -0.00024
S1 0.00330 0.00156 0.00116
S2 -0.00244 -0.00112 0.00126
S3 -0.00070 -0.00011 -0.00155
S4 0.00196 -0.00040 0.00023
S5 -0.00149 0.00048 0.00113
S6 0.00085 -0.00054 -0.00015
S7 0.00062 0.00145 -0.00101
S8 -0.00136 -0.00141 0.00042
S9 0.00016 0.00002 -0.00003
S10 -0.00162 -0.00034 0.00035
S11 0.00085 -0.00368 0.00030
S12 -0.00176 0.00001 0.00130
S13 0.00126 0.00083 0.00186
S14 -0.00052 -0.00086 -0.00126
S15 -0.00136 -0.00219 -0.00102
S16 -0.00147 -0.00180 -0.00243
S17 0.00031 0.00008 0.00006
S18 -0.00224 0.00118 0.00131
S19 -0.00271 0.00677 0.00247
S20 -0.00070 0.00055 0.00048
S21 0.00102 0.00227 0.00004
S22 -0.00014 -0.00032 -0.00244
S23 0.00651 0.00612 0.00540
S24 -0.00192 0.00041 0.00051
S25 0.00464 0.00477 0.00036
S26 -0.00160 -0.00096 0.00024
S27 -0.00033 0.00137 -0.00031
S28 -0.00014 -0.00007 0.00046
S29 -0.00089 0.00031 0.00120
S30 -0.00151 0.00117 -0.00135
S31 -0.06654 -0.12487 -0.00603
S32 -0.00346 0.00353 0.00062
Cl1 0.00013 -0.00117 -0.00252
Cl2 0.01022 -0.00599 -0.00451
Cl3 -0.00153 0.00336 -0.00648
Cl4 0.00188 -0.00024 0.00104
Cl5 0.00266 0.00865 -0.00206
Cl6 0.00123 0.00202 0.00139
Cl7 -0.00167 0.00440 -0.00621
Cl8 -0.00297 0.00040 0.00173
Ti1 -0.00092 0.00174 0.00055
Ti2 0.00077 -0.00066 -0.00039
Ti3 0.00191 0.00146 0.00201
Ti4 0.01558 0.01796 0.02273
Ti5 0.00076 -0.00220 0.00191
Ti6 0.03770 0.07557 -0.01040
Ti7 0.00273 -0.00155 -0.00158
Ti8 0.00128 -0.00164 0.00287
V1 0.00290 0.00772 -0.00228
V2 -0.00158 -0.00174 -0.00023
Nb1 -0.00247 -0.00062 -0.00104
Nb2 0.00336 -0.00162 -0.00056
Ta1 -0.00129 0.00012 -0.00035
Ta2 0.00269 -0.00164 -0.00218

S31 moved by -0.00499 -0.01414 0.00021
P1 -0.00270 -0.00221 0.00108
P2 -0.00010 0.00267 -0.00115
S1 0.00048 0.00126 -0.00143
S2 -0.00268 -0.00066 0.00124
S3 -0.00079 0.00017 -0.00164
S4 0.00152 0.00083 0.00051
S5 -0.00024 0.00054 0.00096
S6 0.00238 -0.00022 -0.00101
S7 0.00123 -0.00005 0.00118
S8 0.00036 -0.00012 -0.00227
S9 0.00123 0.00020 -0.00018
S10 -0.00178 -0.00041 0.00090
S11 -0.00056 0.00159 -0.00108
S12 0.00146 0.00050 0.00012
S13 0.00137 0.00148 0.00017
S14 -0.00026 -0.00090 -0.00156
S15 -0.00090 -0.00463 0.00175
S16 -0.00118 -0.00071 -0.00221
S17 0.00087 0.00047 0.00065
S18 -0.00116 0.00047 0.00120
S19 0.00349 -0.00820 -0.00495
S20 0.00067 -0.00083 -0.00024
S21 0.00063 0.00039 0.00005
S22 -0.00116 -0.00082 -0.00242
S23 -0.00473 -0.00445 -0.00953
S24 -0.00173 -0.00138 0.00067
S25 -0.00209 -0.00295 -0.00031
S26 -0.00080 0.00098 0.00060
S27 0.00004 -0.00002 -0.00041
S28 0.00004 0.00106 0.00032
S29 0.00148 0.00024 0.00167
S30 0.00034 -0.00172 -0.00163
S31 0.06898 0.12884 0.00197
S32 0.00115 -0.00250 -0.00071
Cl1 0.00127 0.00114 0.00042
Cl2 -0.00792 0.00635 0.00596
Cl3 0.00094 -0.00576 0.00937
Cl4 0.00218 -0.00023 0.00185
Cl5 0.00038 -0.00847 0.00207
Cl6 0.00159 0.00121 0.00158
Cl7 -0.00060 -0.00621 0.00723
Cl8 0.00664 0.00096 0.00071
Ti1 -0.00143 -0.00110 0.00145
Ti2 0.00046 -0.00082 -0.00066
Ti3 -0.00161 0.00340 -0.00625
Ti4 -0.01276 -0.01225 -0.01901
Ti5 -0.00065 0.00304 -0.00071
Ti6 -0.04778 -0.08016 0.01364
Ti7 0.00036 0.00058 -0.00103
Ti8 -0.00004 0.00399 -0.00207
V1 -0.00089 -0.01022 0.00107
V2 -0.00168 -0.00099 -0.00082
Nb1 -0.00226 -0.00246 -0.00186
Nb2 -0.00164 -0.00134 0.00050
Ta1 0.00050 0.00040 0.00001
Ta2 0.00012 0.00001 0.00418

S31 moved by 0.00503 0.00203 0.01399
P1 -0.00105 0.00019 -0.00014
P2 0.00141 0.00182 0.00156
S1 0.00528 0.00234 0.00373
S2 -0.00313 -0.00075 0.00153
S3 -0.00078 0.00017 -0.00085
S4 0.00090 0.00083 0.00109
S5 -0.00195 0.00031 0.00114
S6 0.00211 -0.00030 -0.00031
S7 0.00069 -0.00003 0.00128
S8 -0.00285 0.00046 0.00195
S9 0.00045 -0.00023 -0.00030
S10 -0.00164 -0.00072 0.00062
S11 -0.00310 0.00422 0.00664
S12 -0.00172 0.00083 0.00034
S13 0.00150 0.00138 0.00192
S14 -0.00061 -0.00076 -0.00150
S15 -0.00115 -0.00471 0.00206
S16 -0.00138 -0.00118 -0.00148
S17 0.00003 0.00030 0.00029
S18 -0.00157 0.00075 0.00103
S19 0.00096 -0.00129 -0.00472
S20 0.00021 -0.00034 -0.00037
S21 0.00081 0.00220 -0.00047
S22 -0.00152 -0.00017 -0.00260
S23 0.00632 0.00832 0.00164
S24 -0.00197 -0.00068 0.00008
S25 0.00260 0.00214 -0.00009
S26 -0.00151 -0.00031 -0.00045
S27 -0.00002 0.00077 -0.00042
S28 -0.00006 0.00049 -0.00026
S29 -0.00034 0.00036 0.00145
S30 -0.00146 0.00012 -0.00007
S31 -0.06632 -0.02564 -0.12265
S32 -0.00199 0.00163 -0.00083
Cl1 0.00191 -0.00065 0.00805
Cl2 -0.00422 0.00083 0.00012
Cl3 -0.00030 -0.00669 0.00823
Cl4 0.00205 -0.00026 0.00161
Cl5 0.00072 -0.00178 -0.00124
Cl6 0.00129 0.00124 0.00150
Cl7 -0.00159 -0.00737 0.00749
Cl8 0.01094 -0.00544 -0.00401
Ti1 -0.00039 0.00112 -0.00178
Ti2 0.00186 -0.00113 -0.00150
Ti3 0.00036 0.00424 -0.00588
Ti4 0.04337 0.00516 0.07746
Ti5 0.00041 0.00029 0.00209
Ti6 0.00939 0.02364 0.01245
Ti7 0.00173 -0.00033 -0.00112
Ti8 0.00181 0.00501 -0.00141
V1 0.00282 -0.00169 0.00849
V2 -0.00149 -0.00114 -0.00098
Nb1 0.00015 -0.00218 -0.00161
Nb2 0.00075 -0.00102 0.00074
Ta1 -0.00134 -0.00002 -0.00035
Ta2 0.00263 -0.00436 0.00079

S31 moved by -0.00503 -0.00203 -0.01399
P1 -0.00291 0.00062 0.00434
P2 -0.00010 -0.00077 -0.00295
S1 -0.00138 0.00050 -0.00385
S2 -0.00200 -0.00104 0.00098
S3 -0.00063 -0.00009 -0.00219
S4 0.00254 -0.00041 -0.00034
S5 0.00025 0.00073 0.00095
S6 0.00112 -0.00046 -0.00085
S7 0.00100 0.00159 -0.00096
S8 0.00182 -0.00195 -0.00376
S9 0.00090 0.00045 0.00004
S10 -0.00176 -0.00003 0.00059
S11 0.00336 -0.00631 -0.00748
S12 0.00137 -0.00025 0.00108
S13 0.00118 0.00096 0.00016
S14 -0.00017 -0.00101 -0.00138
S15 -0.00128 -0.00234 -0.00129
S16 -0.00127 -0.00131 -0.00314
S17 0.00108 0.00010 0.00047
S18 -0.00185 0.00088 0.00147
S19 -0.00015 -0.00028 0.00209
S20 -0.00028 0.00007 0.00064
S21 0.00088 0.00059 0.00055
S22 0.00020 -0.00099 -0.00226
S23 -0.00461 -0.00761 -0.00478
S24 -0.00169 -0.00029 0.00112
S25 -0.00020 -0.00043 0.00001
S26 -0.00089 0.00032 0.00129
S27 -0.00019 0.00077 -0.00029
S28 -0.00004 0.00049 0.00101
S29 0.00100 0.00021 0.00152
S30 0.00028 -0.00069 -0.00288
S31 0.06880 0.02283 0.12705
S32 -0.00032 -0.00061 0.00071
Cl1 -0.00050 0.00049 -0.01030
Cl2 0.00628 0.00018 0.00136
Cl3 -0.00013 0.00423 -0.00507
Cl4 0.00213 -0.00017 0.00113
Cl5 0.00239 0.00221 0.00114
Cl6 0.00148 0.00199 0.00139
Cl7 -0.00079 0.00527 -0.00659
Cl8 -0.00718 0.00676 0.00606
Ti1 -0.00203 -0.00043 0.00377
Ti2 -0.00066 -0.00033 0.00046
Ti3 0.00019 0.00038 0.00148
Ti4 -0.04483 0.00166 -0.08023
Ti5 -0.00031 0.00053 -0.00090
Ti6 -0.01513 -0.02191 -0.01146
Ti7 0.00135 -0.00063 -0.00141
Ti8 -0.00062 -0.00268 0.00226
V1 -0.00085 -0.00066 -0.00986
V2 -0.00172 -0.00157 -0.00009
Nb1 -0.00484 -0.00088 -0.00130
Nb2 0.00095 -0.00190 -0.00080
Ta1 0.00044 0.00047 0.00009
Ta2 0.00037 0.00272 0.00115

S32 moved by 0.01500 -0.00026 -0.00020
P1 -0.00145 0.00141 0.00242
P2 0.04071 -0.00787 0.04596
S1 0.00185 0.00158 -0.00019
S2 -0.00251 -0.00044 0.00155
S3 -0.00080 0.00004 -0.00178
S4 0.00169 -0.00005 0.00054
S5 -0.00091 0.00041 0.00104
S6 0.00205 0.00012 -0.00023
S7 0.00166 0.00059 0.00091
S8 -0.00116 -0.00224 -0.00078
S9 0.00057 0.00023 -0.00009
S10 -0.00403 0.00238 0.00203
S11 0.00035 -0.00122 -0.00040
S12 0.01204 0.00391 -0.00560
S13 0.00144 0.00108 0.00089
S14 0.00184 0.00092 0.00071
S15 -0.00082 -0.00337 0.00030
S16 -0.00161 -0.00156 -0.00212
S17 0.00043 0.00044 0.00045
S18 -0.00201 -0.00157 0.00065
S19 0.00102 -0.00102 -0.00190
S20 0.01425 -0.00546 0.01313
S21 0.00089 0.00089 -0.00042
S22 -0.00059 -0.00083 -0.00200
S23 0.00089 0.00060 -0.00213
S24 -0.00311 -0.00198 -0.00320
S25 0.00157 -0.00011 -0.00228
S26 -0.00053 0.00069 -0.00047
S27 -0.00014 0.00124 0.00112
S28 -0.00046 0.00029 0.00068
S29 0.00421 0.00014 0.00256
S30 -0.00088 -0.00044 -0.00098
S31 -0.00061 -0.00351 -0.00162
S32 -0.10150 0.00838 -0.04534
Cl1 0.00060 -0.00002 -0.00128
Cl2 -0.00024 0.00092 0.00077
Cl3 -0.00174 0.00070 0.00257
Cl4 0.00176 -0.00033 0.00153
Cl5 0.00365 0.00214 0.00015
Cl6 0.00089 0.00136 0.00125
Cl7 -0.00100 -0.00104 0.00074
Cl8 0.00250 0.00126 0.00144
Ti1 -0.00108 0.00021 0.00104
Ti2 0.00071 -0.00477 0.00001
Ti3 0.00006 0.00237 -0.00195
Ti4 0.00129 0.00310 0.00289
Ti5 -0.00219 -0.00093 0.00211
Ti6 -0.00299 0.00058 0.00073
Ti7 0.02051 -0.00801 -0.01015
Ti8 0.00030 0.00134 -0.00032
V1 0.01486 0.01235 -0.00123
V2 -0.00145 -0.00061 0.00001
Nb1 -0.00212 -0.00214 -0.00173
Nb2 0.00140 -0.00261 -0.00014
Ta1 -0.00112 0.00074 -0.00302
Ta2 0.00108 -0.00035 0.00115

S32 moved by -0.01500 0.00026 0.00020
P1 -0.00250 -0.00060 0.00179
P2 -0.03889 0.00927 -0.04809
S1 0.00191 0.00123 -0.00006
S2 -0.00264 -0.00134 0.00092
S3 -0.00069 0.00000 -0.00147
S4 0.00178 0.00054 0.00018
S5 -0.00081 0.00063 0.00105
S6 0.00116 -0.00089 -0.00098
S7 0.00028 0.00077 -0.00086
S8 0.00012 0.00074 -0.00104
S9 0.00082 -0.00001 -0.00014
S10 0.00068 -0.00330 -0.00085
S11 -0.00009 -0.00085 -0.00036
S12 -0.01246 -0.00355 0.00728
S13 0.00120 0.00123 0.00113
S14 -0.00263 -0.00281 -0.00335
S15 -0.00151 -0.00330 0.00029
S16 -0.00102 -0.00095 -0.00250
S17 0.00075 0.00009 0.00026
S18 -0.00130 0.00314 0.00182
S19 -0.00024 -0.00035 -0.00052
S20 -0.01458 0.00546 -0.01321
S21 0.00075 0.00176 0.00053
S22 -0.00072 -0.00029 -0.00290
S23 0.00105 0.00096 -0.00146
S24 -0.00058 0.00090 0.00441
S25 0.00082 0.00179 0.00222
S26 -0.00187 -0.00069 0.00131
S27 -0.00025 0.00005 -0.00190
S28 0.00038 0.00072 0.00012
S29 -0.00341 0.00041 0.00034
S30 -0.00026 -0.00012 -0.00201
S31 -0.00012 0.00141 -0.00068
S32 0.10034 -0.00835 0.04544
Cl1 0.00073 -0.00002 -0.00084
Cl2 0.00245 -0.00040 0.00075
Cl3 0.00113 -0.00301 0.00049
Cl4 0.00221 -0.00013 0.00151
Cl5 -0.00046 -0.00169 -0.00017
Cl6 0.00197 0.00185 0.00187
Cl7 -0.00132 -0.00088 0.00021
Cl8 0.00110 0.00012 0.00078
Ti1 -0.00124 0.00039 0.00096
Ti2 0.00058 0.00341 -0.00108
Ti3 0.00020 0.00248 -0.00217
Ti4 0.00109 0.00280 0.00037
Ti5 0.00234 0.00173 -0.00096
Ti6 -0.00351 0.00048 0.00076
Ti7 -0.01890 0.00805 0.00813
Ti8 0.00113 0.00101 0.00133
V1 -0.01275 -0.01514 -0.00006
V2 -0.00188 -0.00210 -0.00109
Nb1 -0.00262 -0.00095 -0.00114
Nb2 0.00019 -0.00023 0.00012
Ta1 0.00040 -0.00026 0.00262
Ta2 0.00171 -0.00126 0.00085

S32 moved by 0.00499 0.01414 -0.00021
P1 -0.00161 0.00011 0.00296
P2 0.01237 0.02164 0.01025
S1 0.00202 0.00145 -0.00021
S2 -0.00280 -0.00088 0.00082
S3 -0.00059 -0.00008 -0.00209
S4 0.00164 0.00047 0.00045
S5 -0.00109 0.00043 0.00104
S6 0.00165 -0.00054 -0.00073
S7 0.00078 0.00025 0.00000
S8 -0.00082 -0.00003 -0.00248
S9 0.00070 0.00011 -0.00018
S10 -0.00173 -0.00163 0.00117
S11 -0.00009 -0.00067 -0.00027
S12 0.00911 0.00151 -0.00378
S13 0.00121 0.00127 0.00103
S14 -0.00168 -0.00191 -0.00235
S15 -0.00122 -0.00383 0.00017
S16 -0.00166 -0.00117 -0.00330
S17 0.00022 0.00026 0.00048
S18 -0.00816 0.00657 0.00387
S19 0.00032 -0.00023 -0.00090
S20 -0.00579 -0.00151 -0.00062
S21 0.00076 0.00157 0.00020
S22 -0.00405 0.00191 -0.00275
S23 0.00086 0.00120 -0.00157
S24 -0.00688 0.00289 -0.01857
S25 0.00178 0.00089 -0.00009
S26 -0.00141 -0.00036 -0.00141
S27 -0.00132 -0.00017 -0.00048
S28 -0.00092 -0.00021 0.00091
S29 -0.00032 0.00001 0.00157
S30 -0.00056 -0.00025 -0.00070
S31 -0.00138 0.00153 -0.00029
S32 -0.02716 -0.08918 0.00818
Cl1 0.00062 0.00007 -0.00077
Cl2 0.00100 0.00266 0.00038
Cl3 -0.00017 -0.00120 0.00129
Cl4 0.00186 -0.00045 0.00127
Cl5 0.00412 0.00298 -0.00009
Cl6 0.00207 0.00169 0.00373
Cl7 -0.00173 -0.00082 0.00047
Cl8 0.00270 0.00207 0.00370
Ti1 -0.00109 0.00001 0.00110
Ti2 0.00226 0.00107 -0.00030
Ti3 0.00057 0.00281 -0.00238
Ti4 0.00198 0.00206 0.00012
Ti5 0.00057 0.00076 0.00027
Ti6 -0.00287 -0.00218 0.00098
Ti7 0.00614 0.01669 -0.00133
Ti8 0.00077 0.00147 0.00007
V1 0.01772 0.03017 -0.00044
V2 -0.00056 0.00082 0.00062
Nb1 -0.00181 -0.00165 -0.00107
Nb2 0.00310 -0.00054 0.00210
Ta1 -0.00114 0.00133 -0.00102
Ta2 0.00176 -0.00127 0.00094

S32 moved by -0.00499 -0.01414 0.00021
P1 -0.00235 0.00067 0.00125
P2 -0.01088 -0.02068 -0.01087
S1 0.00176 0.00139 -0.00006
S2 -0.00233 -0.00090 0.00162
S3 -0.00089 0.00014 -0.00120
S4 0.00185 0.00002 0.00026
S5 -0.00064 0.00059 0.00104
S6 0.00155 -0.00021 -0.00047
S7 0.00115 0.00111 0.00006
S8 -0.00021 -0.00141 0.00065
S9 0.00071 0.00011 -0.00002
S10 -0.00170 0.00075 0.00004
S11 0.00035 -0.00140 -0.00048
S12 -0.00942 -0.00103 0.00529
S13 0.00141 0.00104 0.00098
S14 0.00087 0.00008 -0.00043
S15 -0.00105 -0.00285 0.00045
S16 -0.00098 -0.00134 -0.00134
S17 0.00099 0.00032 0.00021
S18 0.00460 -0.00481 -0.00133
S19 0.00045 -0.00114 -0.00153
S20 0.00593 0.00113 0.00094
S21 0.00085 0.00103 -0.00010
S22 0.00259 -0.00293 -0.00209
S23 0.00107 0.00037 -0.00201
S24 0.00325 -0.00384 0.01954
S25 0.00061 0.00076 0.00017
S26 -0.00098 0.00038 0.00222
S27 0.00098 0.00141 -0.00027
S28 0.00084 0.00121 -0.00011
S29 0.00091 0.00057 0.00128
S30 -0.00059 -0.00030 -0.00226
S31 0.00073 -0.00363 -0.00200
S32 0.02594 0.09272 -0.00928
Cl1 0.00071 -0.00009 -0.00136
Cl2 0.00121 -0.00221 0.00116
Cl3 -0.00044 -0.00107 0.00183
Cl4 0.00212 -0.00002 0.00174
Cl5 -0.00087 -0.00251 0.00008
Cl6 0.00079 0.00153 -0.00067
Cl7 -0.00061 -0.00111 0.00050
Cl8 0.00089 -0.00072 -0.00152
Ti1 -0.00124 0.00059 0.00092
Ti2 -0.00095 -0.00245 -0.00077
Ti3 -0.00035 0.00208 -0.00176
Ti4 0.00034 0.00385 0.00314
Ti5 -0.00039 0.00008 0.00087
Ti6 -0.00367 0.00324 0.00053
Ti7 -0.00302 -0.01755 -0.00130
Ti8 0.00061 0.00088 0.00092
V1 -0.01684 -0.03543 -0.00066
V2 -0.00276 -0.00352 -0.00169
Nb1 -0.00292 -0.00143 -0.00179
Nb2 -0.00138 -0.00237 -0.00208
Ta1 0.00041 -0.00082 0.00066
Ta2 0.00100 -0.00031 0.00107

S32 moved by 0.00503 0.00203 0.01399
P1 -0.00125 0.00253 0.00172
P2 0.05568 -0.00256 0.12564
S1 0.00158 0.00129 -0.00016
S2 -0.00259 -0.00109 0.00158
S3 -0.00092 0.00005 -0.00121
S4 0.00162 -0.00017 0.00094
S5 -0.00097 0.00058 0.00116
S6 0.00173 -0.00085 0.00001
S7 0.00252 0.00111 0.00296
S8 -0.00221 -0.00556 0.00094
S9 0.00077 -0.00003 0.00005
S10 -0.00745 0.00279 0.00729
S11 0.00003 -0.00122 0.00003
S12 -0.00485 -0.00024 0.00006
S13 0.00120 0.00102 0.00114
S14 -0.00161 -0.00126 0.00190
S15 -0.00193 -0.00293 0.00150
S16 -0.00122 -0.00222 -0.00086
S17 0.00143 0.00032 0.00003
S18 -0.00259 0.00378 -0.00140
S19 0.00211 -0.00198 -0.00108
S20 0.01906 -0.01031 0.00279
S21 0.00039 0.00129 0.00016
S22 -0.00325 0.00158 -0.00477
S23 0.00069 0.00059 -0.00211
S24 -0.00313 -0.01556 0.00463
S25 -0.00052 0.00165 0.00031
S26 -0.00130 -0.00039 -0.00014
S27 -0.00277 0.00029 -0.00145
S28 0.00054 -0.00048 0.00091
S29 0.00085 0.00025 0.00074
S30 -0.00021 -0.00132 -0.00099
S31 -0.00001 -0.00087 -0.00217
S32 -0.07619 0.00989 -0.17111
Cl1 0.00059 0.00011 -0.00075
Cl2 0.00095 -0.00010 -0.00076
Cl3 -0.00082 0.00003 0.00224
Cl4 0.00192 -0.00036 0.00221
Cl5 0.00252 0.00144 -0.00046
Cl6 0.00207 0.00286 0.00864
Cl7 -0.00132 -0.00090 0.00048
Cl8 0.00245 0.00361 0.00153
Ti1 -0.00083 0.00051 0.00036
Ti2 0.00104 0.00129 -0.00231
Ti3 0.00245 0.00085 -0.00569
Ti4 0.00217 0.00202 0.00195
Ti5 -0.00416 -0.00096 0.00280
Ti6 -0.00397 0.00038 0.00228
Ti7 0.01386 -0.00603 0.01069
Ti8 0.00069 0.00030 -0.00097
V1 0.00780 0.00958 0.00919
V2 -0.00185 -0.00075 -0.00323
Nb1 -0.00210 -0.00045 -0.00296
Nb2 0.00039 0.00627 0.00518
Ta1 -0.00006 0.00082 0.00073
Ta2 0.00102 -0.00053 -0.00029

S32 moved by -0.00503 -0.00203 -0.01399
P1 -0.00269 -0.00172 0.00254
P2 -0.05829 0.00590 -0.13721
S1 0.00220 0.00156 -0.00011
S2 -0.00252 -0.00067 0.00089
S3 -0.00058 0.00000 -0.00208
S4 0.00187 0.00064 -0.00023
S5 -0.00077 0.00043 0.00092
S6 0.00148 0.00010 -0.00119
S7 -0.00057 0.00024 -0.00285
S8 0.00118 0.00402 -0.00278
S9 0.00064 0.00026 -0.00024
S10 0.00394 -0.00346 -0.00580
S11 0.00024 -0.00085 -0.00078
S12 0.00478 0.00076 0.00125
S13 0.00142 0.00128 0.00085
S14 0.00080 -0.00050 -0.00458
S15 -0.00031 -0.00378 -0.00085
S16 -0.00143 -0.00030 -0.00377
S17 -0.00023 0.00028 0.00066
S18 -0.00080 -0.00215 0.00385
S19 -0.00140 0.00067 -0.00137
S20 -0.01959 0.01023 -0.00279
S21 0.00123 0.00129 -0.00006
S22 0.00191 -0.00268 -0.00007
S23 0.00124 0.00099 -0.00146
S24 -0.00059 0.01469 -0.00358
S25 0.00298 0.00002 -0.00020
S26 -0.00108 0.00042 0.00098
S27 0.00239 0.00097 0.00069
S28 -0.00064 0.00149 -0.00014
S29 -0.00032 0.00032 0.00209
S30 -0.00095 0.00079 -0.00200
S31 -0.00063 -0.00117 -0.00007
S32 0.07837 -0.01163 0.18086
Cl1 0.00076 -0.00014 -0.00138
Cl2 0.00129 0.00060 0.00228
Cl3 0.00020 -0.00234 0.00084
Cl4 0.00210 -0.00014 0.00075
Cl5 0.00061 -0.00105 0.00045
Cl6 0.00076 0.00032 -0.00568
Cl7 -0.00102 -0.00101 0.00050
Cl8 0.00117 -0.00226 0.00063
Ti1 -0.00149 0.00009 0.00166
Ti2 0.00023 -0.00281 0.00132
Ti3 -0.00221 0.00405 0.00156
Ti4 0.00013 0.00388 0.00128
Ti5 0.00448 0.00185 -0.00169
Ti6 -0.00256 0.00066 -0.00082
Ti7 -0.01088 0.00529 -0.01287
Ti8 0.00063 0.00205 0.00194
V1 -0.00575 -0.01223 -0.01048
V2 -0.00143 -0.00194 0.00219
Nb1 -0.00264 -0.00266 0.00010
Nb2 0.00132 -0.00935 -0.00526
Ta1 -0.00067 -0.00029 -0.00108
Ta2 0.00173 -0.00106 0.00234

Cl1 moved by 0.01500 -0.00026 -0.00020
P1 -0.00268 0.00016 0.00191
P2 0.00096 0.00066 -0.00068
S1 0.00128 0.00148 -0.00119
S2 0.00031 -0.00394 -0.00138
S3 0.01035 0.00396 -0.00609
S4 0.00183 0.00031 0.00046
S5 -0.00061 0.00051 0.00110
S6 0.00275 0.00094 0.00028
S7 -0.00136 -0.00003 0.00139
S8 0.00154 -0.00050 0.00103
S9 0.00022 -0.00117 -0.00009
S10 -0.00175 -0.00037 0.00035
S11 0.01193 -0.00578 0.00314
S12 0.00026 0.00008 0.00049
S13 0.00142 0.00112 0.00078
S14 -0.00053 -0.00132 -0.00151
S15 -0.00266 -0.00201 0.00095
S16 0.00133 0.00104 -0.00258
S17 0.00064 0.00021 0.00044
S18 -0.00176 0.00077 0.00129
S19 0.00032 -0.00084 -0.00095
S20 -0.00004 -0.00010 0.00023
S21 0.00071 0.00123 0.00023
S22 -0.00060 -0.00068 -0.00246
S23 -0.00021 0.00184 -0.00353
S24 -0.00186 -0.00065 0.00058
S25 0.00127 0.00093 0.00007
S26 -0.00115 -0.00027 0.00052
S27 -0.00022 0.00093 -0.00034
S28 0.00015 0.00038 0.00022
S29 0.00024 0.00047 0.00129
S30 -0.00078 -0.00034 -0.00173
S31 -0.00019 -0.00163 0.00008
S32 -0.00121 0.00048 -0.00012
Cl1 -0.07068 -0.01510 -0.01635
Cl2 0.00121 0.00018 0.00071
Cl3 0.00392 0.00291 0.00436
Cl4 0.00223 -0.00019 0.00134
Cl5 0.00147 0.00037 -0.00005
Cl6 0.00055 -0.00118 0.00093
Cl7 -0.00136 -0.00089 0.00039
Cl8 0.00120 0.00007 -0.00251
Ti1 0.00759 -0.00227 0.00006
Ti2 -0.00176 0.00041 -0.00167
Ti3 0.01840 0.01950 -0.00794
Ti4 0.01744 0.00279 0.02460
Ti5 0.00003 0.00034 0.00050
Ti6 -0.00289 0.00090 0.00129
Ti7 0.00158 -0.00044 -0.00105
Ti8 0.00111 0.00117 0.00075
V1 0.00167 -0.00128 -0.00056
V2 -0.00104 -0.00105 -0.00037
Nb1 -0.00410 -0.00281 0.00033
Nb2 0.00078 -0.00120 -0.00006
Ta1 0.00018 -0.00053 0.00097
Ta2 0.00262 0.00041 0.00011

Cl1 moved by -0.01500 0.00026 0.00020
P1 -0.00124 0.00065 0.00231
P2 0.00032 0.00039 -0.00074
S1 0.00247 0.00137 0.00098
S2 -0.00557 0.00225 0.00387
S3 -0.01154 -0.00378 0.00276
S4 0.00165 0.00020 0.00024
S5 -0.00113 0.00053 0.00098
S6 0.00032 -0.00174 -0.00153
S7 0.00313 0.00151 -0.00137
S8 -0.00268 -0.00098 -0.00288
S9 0.00115 0.00146 -0.00012
S10 -0.00170 -0.00058 0.00075
S11 -0.01142 0.00361 -0.00378
S12 -0.00053 0.00052 0.00101
S13 0.00120 0.00118 0.00125
S14 -0.00040 -0.00057 -0.00143
S15 0.00028 -0.00473 -0.00029
S16 -0.00404 -0.00362 -0.00206
S17 0.00056 0.00036 0.00026
S18 -0.00167 0.00079 0.00121
S19 0.00044 -0.00051 -0.00146
S20 0.00001 -0.00020 0.00009
S21 0.00092 0.00139 -0.00012
S22 -0.00074 -0.00053 -0.00239
S23 0.00216 -0.00020 -0.00008
S24 -0.00178 -0.00033 0.00061
S25 0.00115 0.00074 0.00000
S26 -0.00124 0.00028 0.00031
S27 -0.00006 0.00032 -0.00043
S28 -0.00025 0.00063 0.00059
S29 0.00036 0.00010 0.00156
S30 -0.00038 -0.00023 -0.00126
S31 -0.00061 -0.00050 -0.00246
S32 -0.00113 0.00058 0.00005
Cl1 0.07144 0.01506 0.01412
Cl2 0.00103 0.00027 0.00080
Cl3 -0.00452 -0.00520 -0.00126
Cl4 0.00176 -0.00027 0.00167
Cl5 0.00168 0.00003 0.00004
Cl6 0.00232 0.00435 0.00201
Cl7 -0.00097 -0.00101 0.00055
Cl8 0.00243 0.00137 0.00477
Ti1 -0.00924 0.00235 0.00152
Ti2 0.00318 -0.00163 0.00061
Ti3 -0.01813 -0.01419 0.00361
Ti4 -0.01505 0.00306 -0.02074
Ti5 0.00016 0.00050 0.00061
Ti6 -0.00367 0.00009 0.00026
Ti7 0.00166 -0.00052 -0.00129
Ti8 0.00029 0.00109 0.00023
V1 0.00033 -0.00124 -0.00080
V2 -0.00225 -0.00165 -0.00067
Nb1 -0.00058 -0.00020 -0.00318
Nb2 0.00094 -0.00169 0.00003
Ta1 -0.00094 0.00106 -0.00131
Ta2 0.00018 -0.00202 0.00194

Cl1 moved by 0.00499 0.01414 -0.00021
P1 -0.00202 0.00026 0.00132
P2 0.00100 -0.00019 -0.00150
S1 0.00068 0.00087 0.00167
S2 -0.00288 -0.00158 0.00122
S3 0.00646 0.00081 -0.00502
S4 0.00130 0.00008 0.00052
S5 -0.00172 0.00026 0.00186
S6 0.00133 -0.00026 -0.00025
S7 0.00023 0.00378 -0.00623
S8 0.00053 -0.00111 -0.00007
S9 -0.00374 0.00677 0.00080
S10 -0.00116 -0.00053 0.00039
S11 -0.00261 -0.00021 -0.00070
S12 0.00018 0.00010 0.00056
S13 -0.00002 0.00271 0.00180
S14 -0.00104 -0.00096 -0.00125
S15 0.00027 0.00331 -0.00269
S16 0.00189 0.00179 -0.00233
S17 0.00065 0.00061 -0.00020
S18 -0.00161 0.00088 0.00111
S19 -0.00001 -0.00034 -0.00156
S20 -0.00019 0.00030 0.00019
S21 0.00096 0.00161 -0.00005
S22 -0.00084 -0.00042 -0.00236
S23 -0.00055 0.00515 -0.00854
S24 -0.00197 -0.00029 0.00081
S25 0.00125 0.00061 0.00023
S26 -0.00162 0.00013 0.00051
S27 0.00008 0.00017 -0.00079
S28 -0.00020 0.00095 0.00029
S29 0.00034 0.00010 0.00116
S30 -0.00053 -0.00014 -0.00150
S31 -0.00065 -0.00225 -0.00107
S32 -0.00117 0.00058 0.00003
Cl1 -0.03903 -0.07989 0.00295
Cl2 0.00124 -0.00005 0.00070
Cl3 0.00663 0.00361 0.00784
Cl4 0.00112 0.00037 0.00195
Cl5 0.00160 0.00053 -0.00080
Cl6 -0.00011 0.00531 0.00229
Cl7 -0.00128 -0.00008 -0.00080
Cl8 0.00230 0.00049 0.00180
Ti1 0.00700 0.00406 -0.00332
Ti2 -0.00118 0.00017 -0.00097
Ti3 0.01925 0.03885 -0.00698
Ti4 0.00722 0.00999 0.00876
Ti5 0.00018 0.00029 0.00110
Ti6 -0.00291 0.00090 0.00304
Ti7 0.00155 -0.00074 -0.00116
Ti8 0.00248 -0.00089 0.00375
V1 0.00099 -0.00098 -0.00083
V2 -0.00149 -0.00279 -0.00050
Nb1 -0.00251 -0.00075 -0.00153
Nb2 0.00121 -0.00230 0.00020
Ta1 0.00024 0.00310 0.00103
Ta2 0.00291 -0.00276 0.00308

Cl1 moved by -0.00499 -0.01414 0.00021
P1 -0.00190 0.00054 0.00292
P2 0.00029 0.00126 0.00009
S1 0.00310 0.00197 -0.00193
S2 -0.00222 -0.00022 0.00122
S3 -0.00787 -0.00075 0.00183
S4 0.00219 0.00040 0.00020
S5 -0.00001 0.00078 0.00021
S6 0.00188 -0.00050 -0.00095
S7 0.00159 -0.00229 0.00629
S8 -0.00158 -0.00038 -0.00174
S9 0.00530 -0.00678 -0.00107
S10 -0.00226 -0.00035 0.00077
S11 0.00277 -0.00177 -0.00008
S12 -0.00046 0.00046 0.00092
S13 0.00267 -0.00045 0.00022
S14 0.00015 -0.00088 -0.00164
S15 -0.00246 -0.01001 0.00335
S16 -0.00468 -0.00440 -0.00231
S17 0.00055 -0.00005 0.00091
S18 -0.00182 0.00072 0.00140
S19 0.00078 -0.00102 -0.00090
S20 0.00015 -0.00058 0.00010
S21 0.00067 0.00102 0.00016
S22 -0.00048 -0.00076 -0.00250
S23 0.00255 -0.00364 0.00513
S24 -0.00168 -0.00070 0.00039
S25 0.00119 0.00108 -0.00017
S26 -0.00077 -0.00012 0.00031
S27 -0.00034 0.00118 0.00006
S28 0.00010 0.00006 0.00050
S29 0.00027 0.00048 0.00170
S30 -0.00064 -0.00042 -0.00147
S31 0.00006 0.00014 -0.00121
S32 -0.00115 0.00046 -0.00013
Cl1 0.03890 0.07696 -0.00413
Cl2 0.00098 0.00051 0.00079
Cl3 -0.00705 -0.00590 -0.00457
Cl4 0.00298 -0.00088 0.00091
Cl5 0.00153 -0.00010 0.00076
Cl6 0.00289 -0.00203 0.00068
Cl7 -0.00107 -0.00175 0.00182
Cl8 0.00138 0.00085 0.00036
Ti1 -0.00937 -0.00361 0.00530
Ti2 0.00250 -0.00148 -0.00012
Ti3 -0.01742 -0.03071 0.00194
Ti4 -0.00508 -0.00415 -0.00565
Ti5 -0.00002 0.00055 0.00004
Ti6 -0.00370 0.00017 -0.00156
Ti7 0.00161 -0.00022 -0.00128
Ti8 -0.00129 0.00320 -0.00278
V1 0.00103 -0.00155 -0.00053
V2 -0.00176 0.00005 -0.00058
Nb1 -0.00220 -0.00232 -0.00137
Nb2 0.00051 -0.00062 -0.00024
Ta1 -0.00106 -0.00259 -0.00137
Ta2 -0.00018 0.00112 -0.00107

Cl1 moved by 0.00503 0.00203 0.01399
P1 -0.00223 -0.00040 0.00170
P2 0.00080 -0.00061 -0.00135
S1 -0.00242 0.00311 0.00581
S2 -0.00329 -0.00121 0.00085
S3 -0.00414 -0.00045 -0.00075
S4 0.00129 0.00033 0.00004
S5 -0.00214 0.00148 0.00254
S6 0.00135 0.00020 -0.00058
S7 -0.00079 -0.00478 0.00527
S8 0.00209 -0.00018 0.00188
S9 -0.00093 0.00211 -0.00130
S10 -0.00204 -0.00037 0.00054
S11 0.00799 -0.00514 0.00012
S12 -0.00045 0.00036 0.00133
S13 0.00024 0.00209 0.00058
S14 -0.00049 -0.00089 -0.00130
S15 -0.00138 -0.00457 -0.00020
S16 0.00011 -0.00027 -0.00279
S17 0.00057 0.00041 0.00005
S18 -0.00171 0.00062 0.00130
S19 0.00068 -0.00133 -0.00178
S20 -0.00012 0.00000 0.00040
S21 0.00082 0.00099 -0.00001
S22 -0.00086 -0.00054 -0.00227
S23 0.00077 -0.00545 0.00132
S24 -0.00185 -0.00032 0.00063
S25 0.00125 0.00040 0.00048
S26 -0.00033 -0.00039 0.00003
S27 -0.00051 0.00055 0.00021
S28 0.00016 0.00047 0.00023
S29 0.00049 0.00017 0.00167
S30 -0.00175 0.00006 -0.00153
S31 0.00239 -0.00370 0.00795
S32 -0.00134 0.00087 0.00027
Cl1 -0.04150 -0.00812 -0.08450
Cl2 -0.00002 0.00080 0.00148
Cl3 0.00626 0.00550 0.00383
Cl4 0.00235 -0.00034 0.00097
Cl5 0.00155 -0.00038 0.00038
Cl6 0.00161 0.00183 0.00087
Cl7 -0.00137 -0.00212 0.00193
Cl8 -0.00053 0.00345 0.00738
Ti1 0.00941 -0.00472 0.00503
Ti2 0.00097 -0.00073 0.00001
Ti3 0.00633 0.01105 0.00332
Ti4 0.02040 0.00516 0.04213
Ti5 0.00025 0.00088 0.00033
Ti6 -0.00106 0.00443 -0.00183
Ti7 0.00214 -0.00037 -0.00185
Ti8 0.00062 0.00355 -0.00005
V1 0.00087 -0.00162 -0.00236
V2 -0.00144 -0.00149 -0.00020
Nb1 -0.00350 -0.00200 0.00028
Nb2 0.00086 -0.00146 -0.00023
Ta1 0.00094 0.00215 -0.00238
Ta2 0.00265 0.00089 0.00409

Cl1 moved by -0.00503 -0.00203 -0.01399
P1 -0.00169 0.00123 0.00249
P2 0.00048 0.00166 -0.00006
S1 0.00634 -0.00037 -0.00627
S2 -0.00183 -0.00060 0.00160
S3 0.00256 0.00049 -0.00233
S4 0.00220 0.00014 0.00069
S5 0.00043 -0.00047 -0.00051
S6 0.00186 -0.00095 -0.00060
S7 0.00273 0.00641 -0.00523
S8 -0.00323 -0.00133 -0.00379
S9 0.00231 -0.00186 0.00109
S10 -0.00138 -0.00046 0.00066
S11 -0.00766 0.00307 -0.00089
S12 0.00017 0.00021 0.00016
S13 0.00239 0.00023 0.00144
S14 -0.00034 -0.00092 -0.00155
S15 -0.00094 -0.00234 0.00084
S16 -0.00273 -0.00223 -0.00183
S17 0.00062 0.00014 0.00066
S18 -0.00171 0.00099 0.00120
S19 0.00009 -0.00006 -0.00069
S20 0.00008 -0.00029 -0.00012
S21 0.00082 0.00165 0.00012
S22 -0.00047 -0.00063 -0.00258
S23 0.00115 0.00689 -0.00488
S24 -0.00178 -0.00066 0.00056
S25 0.00118 0.00129 -0.00043
S26 -0.00205 0.00038 0.00079
S27 0.00023 0.00080 -0.00094
S28 -0.00024 0.00054 0.00057
S29 0.00012 0.00040 0.00120
S30 0.00057 -0.00061 -0.00143
S31 -0.00296 0.00151 -0.00994
S32 -0.00094 0.00015 -0.00037
Cl1 0.04112 0.00847 0.07898
Cl2 0.00219 -0.00031 0.00004
Cl3 -0.00673 -0.00774 -0.00068
Cl4 0.00172 -0.00015 0.00192
Cl5 0.00159 0.00080 -0.00042
Cl6 0.00123 0.00133 0.00211
Cl7 -0.00097 0.00024 -0.00089
Cl8 0.00409 -0.00200 -0.00502
Ti1 -0.01169 0.00524 -0.00326
Ti2 0.00033 -0.00067 -0.00108
Ti3 -0.00605 -0.00626 -0.00758
Ti4 -0.01649 0.00060 -0.03525
Ti5 -0.00009 -0.00005 0.00080
Ti6 -0.00545 -0.00324 0.00328
Ti7 0.00100 -0.00059 -0.00068
Ti8 0.00057 -0.00123 0.00095
V1 0.00113 -0.00093 0.00097
V2 -0.00183 -0.00123 -0.00086
Nb1 -0.00123 -0.00107 -0.00315
Nb2 0.00085 -0.00146 0.00019
Ta1 -0.00176 -0.00165 0.00199
Ta2 0.00012 -0.00251 -0.00204

Cl2 moved by 0.01500 -0.00026 -0.00020
P1 0.00343 0.00017 0.00974
P2 0.00066 0.00052 -0.00055
S1 0.00247 -0.00019 -0.00155
S2 -0.00278 -0.00094 0.00121
S3 -0.00072 -0.00022 -0.00179
S4 0.00070 0.00113 -0.00017
S5 0.00218 0.00033 0.00066
S6 0.00150 -0.00028 -0.00060
S7 0.00085 0.00019 -0.00017
S8 0.00024 -0.00038 -0.00033
S9 0.00083 0.00025 -0.00048
S10 -0.00168 -0.00032 0.00058
S11 0.00067 -0.00166 -0.00128
S12 -0.00110 -0.00201 0.00045
S13 0.00114 0.00126 0.00078
S14 -0.00036 -0.00096 -0.00146
S15 -0.00139 -0.00324 0.00015
S16 -0.00138 -0.00066 -0.00139
S17 0.00090 0.00036 0.00029
S18 0.00094 0.00363 0.00153
S19 0.00381 -0.00356 -0.00314
S20 0.00028 0.00009 0.00031
S21 0.00082 0.00082 -0.00015
S22 -0.00162 -0.00060 -0.00246
S23 0.00072 0.00221 -0.00599
S24 -0.00187 -0.00059 0.00044
S25 0.00134 0.00079 0.00033
S26 0.00197 0.00062 0.00285
S27 0.00005 0.00016 -0.00022
S28 0.00044 0.00071 0.00035
S29 0.00019 0.00022 0.00136
S30 -0.00302 0.00038 -0.00146
S31 0.00883 0.00540 -0.01074
S32 -0.00248 0.00081 0.00023
Cl1 0.00072 0.00010 -0.00231
Cl2 -0.08964 0.00200 0.02140
Cl3 -0.00047 -0.00032 0.00035
Cl4 0.00107 0.00043 0.00088
Cl5 0.00110 -0.00214 0.00123
Cl6 0.00136 0.00166 0.00140
Cl7 0.00126 -0.00154 0.00259
Cl8 -0.00078 0.00030 0.00348
Ti1 -0.00128 0.00000 0.00287
Ti2 0.00101 -0.00101 0.00045
Ti3 0.00031 0.00229 -0.00095
Ti4 0.00483 0.00093 0.00675
Ti5 -0.00026 0.00140 0.00028
Ti6 0.04491 -0.02155 -0.01726
Ti7 0.00187 -0.00085 -0.00169
Ti8 0.00177 0.00151 -0.00076
V1 0.02025 0.01626 -0.00585
V2 -0.00147 -0.00104 -0.00004
Nb1 -0.00208 -0.00235 -0.00187
Nb2 -0.00153 -0.00204 -0.00080
Ta1 -0.00046 0.00198 -0.00072
Ta2 0.00099 -0.00050 0.00323

Cl2 moved by -0.01500 0.00026 0.00020
P1 -0.00739 0.00070 -0.00534
P2 0.00060 0.00058 -0.00085
S1 0.00126 0.00310 0.00135
S2 -0.00234 -0.00085 0.00127
S3 -0.00077 0.00029 -0.00146
S4 0.00278 -0.00067 0.00090
S5 -0.00403 0.00071 0.00143
S6 0.00170 -0.00048 -0.00058
S7 0.00106 0.00119 0.00024
S8 -0.00124 -0.00112 -0.00153
S9 0.00058 -0.00003 0.00028
S10 -0.00173 -0.00047 0.00066
S11 -0.00041 -0.00039 0.00055
S12 0.00084 0.00250 0.00098
S13 0.00149 0.00104 0.00123
S14 -0.00043 -0.00083 -0.00136
S15 -0.00088 -0.00347 0.00049
S16 -0.00125 -0.00187 -0.00331
S17 0.00029 0.00022 0.00041
S18 -0.00440 -0.00207 0.00097
S19 -0.00300 0.00211 0.00062
S20 -0.00030 -0.00038 -0.00005
S21 0.00080 0.00179 0.00025
S22 0.00032 -0.00055 -0.00239
S23 0.00115 -0.00072 0.00246
S24 -0.00175 -0.00040 0.00076
S25 0.00109 0.00088 -0.00027
S26 -0.00439 -0.00066 -0.00209
S27 -0.00037 0.00113 -0.00054
S28 -0.00053 0.00030 0.00044
S29 0.00039 0.00035 0.00150
S30 0.00188 -0.00093 -0.00150
S31 -0.00928 -0.00741 0.00850
S32 0.00019 0.00017 -0.00033
Cl1 0.00061 -0.00011 0.00018
Cl2 0.08892 -0.00040 -0.01834
Cl3 -0.00011 -0.00200 0.00280
Cl4 0.00292 -0.00090 0.00208
Cl5 0.00199 0.00252 -0.00123
Cl6 0.00148 0.00155 0.00161
Cl7 -0.00345 -0.00040 -0.00158
Cl8 0.00444 0.00098 -0.00123
Ti1 -0.00106 0.00063 -0.00090
Ti2 0.00022 -0.00043 -0.00150
Ti3 -0.00008 0.00259 -0.00320
Ti4 -0.00257 0.00501 -0.00354
Ti5 0.00048 -0.00057 0.00084
Ti6 -0.04869 0.02101 0.01716
Ti7 0.00125 -0.00008 -0.00092
Ti8 -0.00043 0.00083 0.00173
V1 -0.01804 -0.01811 0.00438
V2 -0.00183 -0.00169 -0.00101
Nb1 -0.00268 -0.00070 -0.00099
Nb2 0.00324 -0.00090 0.00075
Ta1 -0.00027 -0.00154 0.00038
Ta2 0.00177 -0.00109 -0.00121

Cl2 moved by 0.00499 0.01414 -0.00021
P1 -0.00084 0.00156 0.00344
P2 0.00106 -0.00036 0.00060
S1 0.00139 0.00135 0.00005
S2 -0.00287 -0.00102 0.00131
S3 -0.00097 0.00003 -0.00160
S4 0.00160 0.00033 0.00040
S5 -0.00059 0.00013 0.00089
S6 0.00154 -0.00032 -0.00034
S7 0.00090 0.00119 -0.00035
S8 0.00030 0.00019 0.00191
S9 0.00051 0.00005 -0.00012
S10 -0.00191 -0.00056 0.00035
S11 -0.00012 -0.00114 -0.00037
S12 -0.00051 0.00444 0.00187
S13 0.00121 0.00115 0.00117
S14 -0.00043 -0.00072 -0.00150
S15 -0.00136 -0.00309 -0.00018
S16 -0.00158 -0.00088 -0.00091
S17 0.00035 0.00007 0.00032
S18 0.00168 0.00519 0.00124
S19 -0.00079 -0.00046 -0.00135
S20 0.00017 0.00011 0.00015
S21 0.00059 0.00144 0.00014
S22 -0.00127 -0.00009 -0.00281
S23 -0.00056 -0.00089 0.00164
S24 -0.00189 0.00010 0.00021
S25 0.00078 0.00088 -0.00010
S26 -0.00014 0.00035 0.00174
S27 -0.00077 0.00114 -0.00044
S28 -0.00013 0.00024 0.00070
S29 0.00037 0.00042 0.00152
S30 -0.00132 -0.00013 -0.00103
S31 0.00320 -0.00514 -0.00338
S32 -0.00092 0.00284 -0.00086
Cl1 0.00067 -0.00025 -0.00087
Cl2 -0.02942 -0.06403 0.00920
Cl3 -0.00020 -0.00134 0.00210
Cl4 0.00118 0.00108 -0.00156
Cl5 -0.00181 0.00680 0.00072
Cl6 0.00144 0.00187 0.00122
Cl7 -0.00266 -0.00261 -0.00037
Cl8 0.00291 0.00385 -0.00656
Ti1 -0.00111 0.00061 0.00096
Ti2 0.00155 -0.00142 -0.00157
Ti3 0.00007 0.00191 -0.00179
Ti4 -0.00063 0.00624 0.00117
Ti5 0.00204 -0.00051 -0.00045
Ti6 0.00340 0.00942 -0.00047
Ti7 0.00151 -0.00321 -0.00030
Ti8 0.00208 0.00012 0.00303
V1 0.02126 0.03745 -0.00663
V2 -0.00133 -0.00088 -0.00006
Nb1 -0.00095 -0.00146 -0.00256
Nb2 0.00000 -0.00156 -0.00034
Ta1 0.00075 -0.00011 0.00015
Ta2 0.00263 -0.00040 0.00062

Cl2 moved by -0.00499 -0.01414 0.00021
P1 -0.00313 -0.00070 0.00078
P2 0.00022 0.00141 -0.00197
S1 0.00237 0.00147 -0.00031
S2 -0.00226 -0.00077 0.00117
S3 -0.00053 0.00002 -0.00164
S4 0.00189 0.00010 0.00034
S5 -0.00111 0.00088 0.00118
S6 0.00167 -0.00045 -0.00083
S7 0.00100 0.00018 0.00043
S8 -0.00127 -0.00168 -0.00370
S9 0.00089 0.00017 -0.00009
S10 -0.00151 -0.00023 0.00088
S11 0.00040 -0.00095 -0.00039
S12 0.00024 -0.00385 -0.00041
S13 0.00142 0.00116 0.00085
S14 -0.00037 -0.00106 -0.00132
S15 -0.00093 -0.00363 0.00082
S16 -0.00106 -0.00165 -0.00379
S17 0.00084 0.00049 0.00039
S18 -0.00525 -0.00372 0.00126
S19 0.00149 -0.00089 -0.00106
S20 -0.00021 -0.00039 0.00011
S21 0.00105 0.00119 -0.00003
S22 -0.00003 -0.00106 -0.00204
S23 0.00248 0.00242 -0.00531
S24 -0.00174 -0.00106 0.00098
S25 0.00164 0.00080 0.00014
S26 -0.00224 -0.00035 -0.00091
S27 0.00045 0.00017 -0.00033
S28 0.00005 0.00077 0.00010
S29 0.00024 0.00015 0.00134
S30 0.00016 -0.00042 -0.00195
S31 -0.00382 0.00314 0.00107
S32 -0.00134 -0.00179 0.00073
Cl1 0.00069 0.00019 -0.00126
Cl2 0.03041 0.06128 -0.00730
Cl3 -0.00039 -0.00096 0.00097
Cl4 0.00282 -0.00159 0.00461
Cl5 0.00505 -0.00663 -0.00078
Cl6 0.00139 0.00134 0.00178
Cl7 0.00035 0.00077 0.00128
Cl8 0.00065 -0.00242 0.00874
Ti1 -0.00121 0.00000 0.00105
Ti2 -0.00028 -0.00001 0.00051
Ti3 0.00018 0.00299 -0.00234
Ti4 0.00305 -0.00035 0.00218
Ti5 -0.00188 0.00133 0.00161
Ti6 -0.01042 -0.00825 0.00223
Ti7 0.00162 0.00225 -0.00230
Ti8 -0.00074 0.00221 -0.00210
V1 -0.01755 -0.03664 0.00474
V2 -0.00197 -0.00185 -0.00099
Nb1 -0.00382 -0.00157 -0.00033
Nb2 0.00174 -0.00141 0.00031
Ta1 -0.00146 0.00060 -0.00051
Ta2 0.00014 -0.00120 0.00138

Cl2 moved by 0.00503 0.00203 0.01399
P1 0.00376 -0.00304 0.01050
P2 0.00115 0.00128 -0.00004
S1 0.00155 0.00153 -0.00017
S2 -0.00303 -0.00097 0.00149
S3 -0.00091 0.00002 -0.00166
S4 0.00159 0.00034 -0.00035
S5 -0.00066 0.00029 0.00080
S6 0.00164 0.00009 -0.00038
S7 0.00095 0.00081 -0.00008
S8 0.00041 0.00212 -0.00006
S9 0.00024 0.00019 -0.00001
S10 -0.00178 -0.00056 0.00068
S11 -0.00041 -0.00122 -0.00032
S12 -0.00007 0.00178 0.00079
S13 0.00137 0.00114 0.00124
S14 -0.00048 -0.00066 -0.00155
S15 -0.00109 -0.00343 0.00024
S16 -0.00149 0.00139 0.00515
S17 0.00055 0.00014 0.00031
S18 -0.00068 0.00222 0.00096
S19 -0.00186 -0.00025 -0.00170
S20 -0.00012 -0.00004 0.00022
S21 0.00066 0.00152 0.00004
S22 -0.00081 -0.00047 -0.00253
S23 -0.00239 0.00289 0.00183
S24 -0.00192 -0.00063 0.00035
S25 0.00106 0.00078 -0.00010
S26 0.00150 0.00200 0.00519
S27 -0.00036 0.00082 -0.00049
S28 -0.00012 -0.00006 0.00122
S29 0.00017 0.00047 0.00149
S30 -0.00091 -0.00091 -0.00058
S31 -0.00316 -0.00291 -0.00212
S32 -0.00152 0.00053 -0.00155
Cl1 0.00069 -0.00005 -0.00064
Cl2 -0.01085 -0.00765 -0.03957
Cl3 -0.00041 -0.00132 0.00187
Cl4 0.00234 -0.00113 0.00261
Cl5 0.00093 0.00200 -0.00009
Cl6 0.00131 0.00140 0.00160
Cl7 -0.00033 -0.00265 -0.00025
Cl8 0.00061 -0.00545 0.00619
Ti1 -0.00081 0.00043 0.00081
Ti2 0.00181 -0.00178 -0.00113
Ti3 0.00017 0.00243 -0.00231
Ti4 0.00175 0.00348 0.00030
Ti5 0.00059 0.00008 0.00030
Ti6 -0.00128 0.00428 0.01036
Ti7 0.00132 -0.00143 -0.00074
Ti8 0.00078 0.00125 0.00170
V1 0.00525 0.00507 0.00415
V2 -0.00150 -0.00049 -0.00083
Nb1 0.00182 -0.00319 -0.00422
Nb2 0.00012 -0.00159 -0.00005
Ta1 -0.00001 0.00007 0.00022
Ta2 0.00292 -0.00103 0.00087

Cl2 moved by -0.00503 -0.00203 -0.01399
P1 -0.00749 0.00381 -0.00592
P2 0.00012 -0.00021 -0.00139
S1 0.00222 0.00130 -0.00009
S2 -0.00211 -0.00082 0.00099
S3 -0.00056 0.00003 -0.00155
S4 0.00191 0.00011 0.00105
S5 -0.00104 0.00072 0.00128
S6 0.00158 -0.00082 -0.00080
S7 0.00090 0.00059 0.00022
S8 -0.00138 -0.00356 -0.00179
S9 0.00115 0.00003 -0.00020
S10 -0.00163 -0.00025 0.00054
S11 0.00067 -0.00085 -0.00043
S12 -0.00018 -0.00124 0.00064
S13 0.00127 0.00117 0.00078
S14 -0.00033 -0.00113 -0.00129
S15 -0.00117 -0.00338 0.00047
S16 -0.00113 -0.00384 -0.00954
S17 0.00064 0.00041 0.00040
S18 -0.00273 -0.00059 0.00156
S19 0.00258 -0.00113 -0.00075
S20 0.00008 -0.00025 0.00006
S21 0.00097 0.00111 0.00007
S22 -0.00050 -0.00070 -0.00233
S23 0.00442 -0.00141 -0.00546
S24 -0.00171 -0.00035 0.00084
S25 0.00137 0.00090 0.00014
S26 -0.00408 -0.00202 -0.00455
S27 0.00006 0.00053 -0.00025
S28 0.00005 0.00105 -0.00039
S29 0.00044 0.00010 0.00137
S30 -0.00024 0.00034 -0.00236
S31 0.00253 0.00082 -0.00003
S32 -0.00075 0.00045 0.00144
Cl1 0.00071 -0.00001 -0.00146
Cl2 0.01304 0.00804 0.04066
Cl3 -0.00015 -0.00102 0.00124
Cl4 0.00171 0.00062 0.00030
Cl5 0.00216 -0.00159 0.00006
Cl6 0.00150 0.00182 0.00137
Cl7 -0.00198 0.00081 0.00125
Cl8 0.00301 0.00697 -0.00405
Ti1 -0.00152 0.00018 0.00120
Ti2 -0.00053 0.00033 0.00008
Ti3 0.00014 0.00247 -0.00191
Ti4 0.00053 0.00245 0.00292
Ti5 -0.00040 0.00074 0.00084
Ti6 -0.00548 -0.00308 -0.00875
Ti7 0.00180 0.00047 -0.00183
Ti8 0.00045 0.00106 -0.00077
V1 -0.00331 -0.00764 -0.00553
V2 -0.00177 -0.00222 -0.00023
Nb1 -0.00645 0.00006 0.00132
Nb2 0.00160 -0.00132 -0.00005
Ta1 -0.00076 0.00041 -0.00055
Ta2 -0.00016 -0.00057 0.00110

Cl3 moved by 0.01500 -0.00026 -0.00020
P1 -0.00189 0.00050 0.00216
P2 0.01245 -0.00494 -0.00483
S1 0.00165 0.00120 -0.00020
S2 0.00042 -0.00440 -0.00121
S3 -0.00237 -0.00024 -0.00445
S4 0.00152 0.00003 0.00018
S5 -0.00096 0.00063 0.00108
S6 0.00776 -0.00007 -0.00096
S7 0.00082 0.00041 0.00488
S8 -0.00039 -0.00092 -0.00145
S9 0.00051 0.00001 -0.00031
S10 -0.00201 -0.00024 0.00057
S11 -0.00087 -0.00361 -0.00029
S12 -0.00025 0.00026 0.00005
S13 0.00118 0.00121 0.00102
S14 -0.00028 -0.00079 -0.00132
S15 -0.00242 -0.00422 0.00038
S16 -0.00126 -0.00195 -0.00234
S17 0.00166 0.00191 0.00015
S18 -0.00153 0.00076 0.00104
S19 0.00056 -0.00099 -0.00102
S20 0.00174 -0.00329 -0.00241
S21 -0.00008 0.00141 0.00020
S22 -0.00091 -0.00074 -0.00283
S23 0.00083 0.00350 -0.00174
S24 -0.00334 -0.00087 0.00122
S25 0.00200 0.00085 0.00141
S26 -0.00155 -0.00061 0.00034
S27 -0.00030 0.00091 -0.00042
S28 -0.00007 -0.00042 0.00073
S29 -0.00051 0.00044 0.00157
S30 -0.00068 -0.00024 -0.00130
S31 -0.00081 -0.00212 -0.00087
S32 -0.00261 0.00116 -0.00021
Cl1 0.00490 0.00559 0.00331
Cl2 0.00096 0.00038 0.00065
Cl3 -0.06694 -0.01324 -0.01266
Cl4 0.00220 -0.00042 0.00130
Cl5 0.00137 -0.00005 0.00008
Cl6 0.00436 -0.00097 0.00162
Cl7 -0.00119 -0.00118 0.00060
Cl8 0.00457 0.00093 -0.00159
Ti1 0.00018 0.00003 0.00087
Ti2 0.00098 -0.00087 0.00181
Ti3 0.02007 0.00217 0.01884
Ti4 0.01690 0.02138 -0.00226
Ti5 -0.00066 0.00004 0.00022
Ti6 -0.00288 0.00127 0.00135
Ti7 0.00209 -0.00093 -0.00010
Ti8 0.00101 0.00237 0.00009
V1 0.00156 -0.00125 -0.00037
V2 -0.00093 -0.00064 -0.00058
Nb1 -0.00196 0.00088 -0.00183
Nb2 0.00171 0.00144 -0.00023
Ta1 0.00107 -0.00054 -0.00023
Ta2 0.00262 -0.00092 0.00022

Cl3 moved by -0.01500 0.00026 0.00020
P1 -0.00202 0.00033 0.00207
P2 -0.01133 0.00627 0.00366
S1 0.00213 0.00164 -0.00007
S2 -0.00538 0.00248 0.00358
S3 0.00090 0.00032 0.00134
S4 0.00195 0.00044 0.00054
S5 -0.00078 0.00039 0.00100
S6 -0.00433 -0.00072 -0.00027
S7 0.00099 0.00105 -0.00472
S8 -0.00064 -0.00059 -0.00039
S9 0.00090 0.00021 0.00011
S10 -0.00140 -0.00060 0.00062
S11 0.00113 0.00163 -0.00046
S12 -0.00004 0.00029 0.00139
S13 0.00144 0.00110 0.00099
S14 -0.00056 -0.00102 -0.00154
S15 0.00020 -0.00273 0.00044
S16 -0.00139 -0.00059 -0.00230
S17 -0.00043 -0.00128 0.00056
S18 -0.00189 0.00087 0.00147
S19 0.00021 -0.00037 -0.00144
S20 -0.00178 0.00300 0.00268
S21 0.00169 0.00120 -0.00010
S22 -0.00041 -0.00043 -0.00203
S23 0.00115 -0.00189 -0.00185
S24 -0.00030 -0.00012 -0.00005
S25 0.00047 0.00083 -0.00130
S26 -0.00084 0.00061 0.00048
S27 0.00003 0.00046 -0.00030
S28 -0.00003 0.00141 0.00006
S29 0.00109 0.00013 0.00127
S30 -0.00049 -0.00031 -0.00166
S31 0.00029 0.00003 -0.00136
S32 0.00032 -0.00017 0.00008
Cl1 -0.00350 -0.00569 -0.00550
Cl2 0.00127 0.00005 0.00083
Cl3 0.06660 0.01132 0.01636
Cl4 0.00192 -0.00010 0.00151
Cl5 0.00174 0.00048 -0.00010
Cl6 -0.00169 0.00428 0.00127
Cl7 -0.00116 -0.00065 0.00045
Cl8 -0.00099 0.00038 0.00384
Ti1 -0.00254 0.00057 0.00113
Ti2 0.00033 -0.00051 -0.00281
Ti3 -0.01972 0.00283 -0.02407
Ti4 -0.01483 -0.01620 0.00577
Ti5 0.00081 0.00079 0.00091
Ti6 -0.00376 -0.00016 0.00016
Ti7 0.00103 -0.00003 -0.00239
Ti8 0.00009 -0.00005 0.00076
V1 0.00047 -0.00130 -0.00098
V2 -0.00233 -0.00207 -0.00049
Nb1 -0.00273 -0.00386 -0.00106
Nb2 -0.00001 -0.00435 0.00019
Ta1 -0.00191 0.00104 -0.00010
Ta2 0.00011 -0.00070 0.00178

Cl3 moved by 0.00499 0.01414 -0.00021
P1 -0.00198 0.00023 0.00230
P2 -0.00239 -0.00102 -0.00267
S1 0.00167 0.00112 -0.00013
S2 -0.00253 -0.00213 0.00122
S3 -0.00076 -0.00045 -0.00001
S4 0.00179 0.00015 0.00026
S5 -0.00095 0.00045 0.00126
S6 0.00100 0.00026 -0.00043
S7 0.00007 -0.00027 -0.00128
S8 -0.00019 -0.00091 -0.00116
S9 0.00050 0.00000 -0.00026
S10 -0.00145 -0.00034 0.00056
S11 -0.00074 0.00577 0.00101
S12 -0.00002 -0.00006 0.00070
S13 0.00123 0.00137 0.00141
S14 -0.00088 -0.00087 -0.00113
S15 -0.00268 0.00158 -0.00732
S16 -0.00124 -0.00138 -0.00238
S17 0.00261 0.00362 -0.00020
S18 -0.00191 0.00098 0.00149
S19 -0.00020 0.00019 -0.00109
S20 -0.00239 0.00408 0.00306
S21 0.00012 0.00178 0.00002
S22 -0.00034 -0.00026 -0.00204
S23 0.00372 0.00812 -0.00467
S24 -0.00082 -0.00105 -0.00006
S25 0.00183 0.00066 0.00099
S26 -0.00163 0.00083 0.00079
S27 -0.00024 0.00028 -0.00033
S28 -0.00042 0.00125 -0.00010
S29 -0.00002 0.00041 0.00141
S30 0.00015 -0.00019 -0.00188
S31 0.00006 0.00290 -0.00742
S32 0.00013 0.00005 0.00057
Cl1 0.00596 0.00524 0.00516
Cl2 0.00182 -0.00020 0.00034
Cl3 -0.03431 -0.07218 0.00454
Cl4 0.00141 0.00012 0.00179
Cl5 0.00134 0.00110 -0.00126
Cl6 0.00019 0.00186 0.00137
Cl7 -0.00119 -0.00006 -0.00074
Cl8 0.00471 -0.00074 -0.00121
Ti1 0.00013 -0.00012 -0.00029
Ti2 0.00063 -0.00040 -0.00019
Ti3 0.00802 0.01035 0.00763
Ti4 0.02031 0.04203 -0.00309
Ti5 0.00073 0.00023 0.00084
Ti6 -0.00392 -0.00218 0.00373
Ti7 0.00126 -0.00051 -0.00272
Ti8 0.00206 0.00052 0.00339
V1 0.00103 -0.00052 -0.00008
V2 -0.00103 -0.00247 -0.00079
Nb1 -0.00097 -0.00131 -0.00192
Nb2 -0.00027 -0.00555 0.00040
Ta1 -0.00051 0.00130 -0.00061
Ta2 0.00150 -0.00371 0.00115

Cl3 moved by -0.00499 -0.01414 0.00021
P1 -0.00192 0.00058 0.00192
P2 0.00381 0.00201 0.00117
S1 0.00212 0.00171 -0.00014
S2 -0.00263 0.00036 0.00127
S3 -0.00068 0.00057 -0.00296
S4 0.00167 0.00031 0.00047
S5 -0.00078 0.00058 0.00083
S6 0.00222 -0.00102 -0.00077
S7 0.00181 0.00188 0.00156
S8 -0.00084 -0.00061 -0.00066
S9 0.00091 0.00022 0.00004
S10 -0.00197 -0.00049 0.00065
S11 0.00103 -0.00784 -0.00182
S12 -0.00030 0.00060 0.00077
S13 0.00139 0.00095 0.00059
S14 0.00004 -0.00095 -0.00172
S15 0.00034 -0.00850 0.00785
S16 -0.00140 -0.00112 -0.00227
S17 -0.00133 -0.00296 0.00091
S18 -0.00152 0.00065 0.00102
S19 0.00099 -0.00157 -0.00142
S20 0.00233 -0.00435 -0.00279
S21 0.00150 0.00087 0.00009
S22 -0.00097 -0.00091 -0.00282
S23 -0.00179 -0.00675 0.00123
S24 -0.00287 0.00006 0.00126
S25 0.00060 0.00103 -0.00093
S26 -0.00075 -0.00083 0.00002
S27 -0.00002 0.00114 -0.00036
S28 0.00032 -0.00023 0.00088
S29 0.00064 0.00016 0.00147
S30 -0.00133 -0.00038 -0.00109
S31 -0.00073 -0.00519 0.00540
S32 -0.00243 0.00097 -0.00066
Cl1 -0.00462 -0.00529 -0.00735
Cl2 0.00034 0.00067 0.00114
Cl3 0.03541 0.07309 -0.00258
Cl4 0.00275 -0.00065 0.00098
Cl5 0.00177 -0.00065 0.00120
Cl6 0.00265 0.00129 0.00159
Cl7 -0.00116 -0.00172 0.00184
Cl8 -0.00102 0.00215 0.00339
Ti1 -0.00251 0.00069 0.00228
Ti2 0.00064 -0.00096 -0.00088
Ti3 -0.00734 -0.00539 -0.01194
Ti4 -0.01977 -0.03945 0.00735
Ti5 -0.00059 0.00061 0.00030
Ti6 -0.00268 0.00336 -0.00231
Ti7 0.00187 -0.00044 0.00021
Ti8 -0.00100 0.00181 -0.00255
V1 0.00100 -0.00202 -0.00126
V2 -0.00219 -0.00025 -0.00028
Nb1 -0.00378 -0.00177 -0.00093
Nb2 0.00197 0.00261 -0.00043
Ta1 -0.00037 -0.00079 0.00024
Ta2 0.00124 0.00209 0.00091

Cl3 moved by 0.00503 0.00203 0.01399
P1 -0.00197 0.00035 0.00179
P2 -0.00204 -0.00154 -0.00273
S1 0.00174 0.00125 -0.00020
S2 -0.00214 -0.00160 -0.00047
S3 -0.00209 0.00356 0.00779
S4 0.00162 0.00023 0.00012
S5 -0.00090 0.00117 0.00128
S6 0.00053 0.00035 0.00053
S7 0.00275 -0.00001 0.01056
S8 -0.00049 -0.00069 -0.00105
S9 0.00064 0.00012 -0.00046
S10 -0.00224 -0.00021 0.00069
S11 0.00009 -0.00016 -0.00074
S12 -0.00085 0.00013 0.00117
S13 0.00119 0.00135 0.00083
S14 -0.00009 -0.00085 -0.00141
S15 -0.00078 -0.00971 0.00570
S16 -0.00112 -0.00155 -0.00238
S17 0.00147 0.00119 0.00001
S18 -0.00207 0.00078 0.00159
S19 0.00037 -0.00076 -0.00182
S20 -0.00269 0.00425 0.00379
S21 0.00035 0.00140 0.00027
S22 -0.00036 -0.00030 -0.00185
S23 0.00144 -0.00117 -0.00179
S24 -0.00025 -0.00020 -0.00007
S25 0.00285 0.00082 0.00358
S26 -0.00074 0.00044 0.00051
S27 -0.00075 0.00092 0.00062
S28 0.00015 0.00085 -0.00029
S29 -0.00048 0.00035 0.00210
S30 -0.00124 0.00020 -0.00172
S31 -0.00014 -0.00869 0.00575
S32 -0.00039 0.00001 0.00042
Cl1 0.00528 0.00752 0.00161
Cl2 0.00003 0.00120 0.00124
Cl3 -0.03799 -0.00829 -0.07396
Cl4 0.00276 -0.00070 0.00101
Cl5 0.00140 -0.00133 0.00135
Cl6 0.00489 -0.00095 0.00074
Cl7 -0.00129 -0.00237 0.00209
Cl8 0.00191 -0.00059 -0.00064
Ti1 -0.00024 -0.00132 0.00127
Ti2 0.00287 -0.00129 0.00021
Ti3 0.02478 0.00066 0.03821
Ti4 0.00379 0.01468 0.00724
Ti5 0.00086 0.00088 -0.00002
Ti6 -0.00094 0.00496 -0.00153
Ti7 0.00192 -0.00015 -0.00385
Ti8 0.00020 0.00465 -0.00279
V1 0.00205 -0.00204 -0.00192
V2 -0.00176 -0.00050 0.00008
Nb1 -0.00238 -0.00092 -0.00054
Nb2 -0.00049 -0.00510 -0.00018
Ta1 -0.00014 -0.00031 -0.00372
Ta2 0.00112 -0.00100 0.00190

Cl3 moved by -0.00503 -0.00203 -0.01399
P1 -0.00194 0.00050 0.00245
P2 0.00347 0.00250 0.00127
S1 0.00204 0.00158 -0.00006
S2 -0.00301 -0.00016 0.00296
S3 0.00067 -0.00357 -0.01118
S4 0.00186 0.00021 0.00061
S5 -0.00082 -0.00015 0.00081
S6 0.00270 -0.00113 -0.00167
S7 -0.00098 0.00147 -0.01063
S8 -0.00052 -0.00083 -0.00078
S9 0.00077 0.00010 0.00025
S10 -0.00115 -0.00058 0.00055
S11 0.00017 -0.00181 -0.00003
S12 0.00057 0.00040 0.00027
S13 0.00144 0.00096 0.00119
S14 -0.00071 -0.00093 -0.00142
S15 -0.00141 0.00287 -0.00492
S16 -0.00153 -0.00095 -0.00226
S17 -0.00027 -0.00062 0.00069
S18 -0.00135 0.00087 0.00092
S19 0.00039 -0.00059 -0.00064
S20 0.00263 -0.00452 -0.00353
S21 0.00129 0.00124 -0.00017
S22 -0.00094 -0.00085 -0.00302
S23 0.00056 0.00286 -0.00196
S24 -0.00341 -0.00077 0.00127
S25 -0.00034 0.00088 -0.00342
S26 -0.00165 -0.00043 0.00032
S27 0.00045 0.00047 -0.00133
S28 -0.00025 0.00017 0.00107
S29 0.00107 0.00022 0.00075
S30 0.00008 -0.00075 -0.00125
S31 -0.00057 0.00651 -0.00796
S32 -0.00193 0.00101 -0.00053
Cl1 -0.00399 -0.00773 -0.00380
Cl2 0.00223 -0.00084 0.00021
Cl3 0.03956 0.00529 0.08111
Cl4 0.00135 0.00019 0.00180
Cl5 0.00170 0.00178 -0.00139
Cl6 -0.00216 0.00421 0.00222
Cl7 -0.00105 0.00060 -0.00106
Cl8 0.00178 0.00201 0.00289
Ti1 -0.00211 0.00193 0.00070
Ti2 -0.00165 -0.00016 -0.00130
Ti3 -0.02658 0.00487 -0.04630
Ti4 -0.00127 -0.00861 -0.00377
Ti5 -0.00072 -0.00007 0.00118
Ti6 -0.00578 -0.00392 0.00317
Ti7 0.00119 -0.00083 0.00124
Ti8 0.00089 -0.00242 0.00366
V1 -0.00003 -0.00047 0.00060
V2 -0.00148 -0.00225 -0.00115
Nb1 -0.00235 -0.00215 -0.00235
Nb2 0.00220 0.00215 0.00014
Ta1 -0.00071 0.00084 0.00339
Ta2 0.00163 -0.00065 0.00014

Cl4 moved by 0.01500 -0.00026 -0.00020
P1 0.00332 0.00719 0.00046
P2 0.00084 0.00070 -0.00084
S1 0.00206 0.00112 0.00004
S2 -0.00288 -0.00104 0.00075
S3 0.00017 -0.00081 -0.00172
S4 0.00068 0.00029 0.00068
S5 -0.00101 0.00032 0.00117
S6 0.00143 -0.00035 -0.00084
S7 0.00113 -0.00282 0.00170
S8 -0.00079 0.00050 -0.00031
S9 0.00168 -0.00167 -0.00147
S10 0.00175 0.00173 -0.00038
S11 0.00022 -0.00122 -0.00054
S12 0.00049 0.00006 0.00121
S13 0.00379 0.00100 0.00101
S14 -0.00339 -0.00099 -0.00097
S15 0.00983 -0.01073 0.00863
S16 -0.00071 -0.00057 -0.00215
S17 0.00075 0.00063 0.00016
S18 0.00041 0.00097 0.00361
S19 0.00050 -0.00066 -0.00166
S20 0.00019 0.00025 0.00024
S21 0.00071 0.00121 0.00004
S22 -0.00195 -0.00036 -0.00248
S23 0.00082 0.00056 -0.00227
S24 -0.00322 -0.00025 0.00088
S25 0.00145 0.00078 0.00013
S26 -0.00107 -0.00001 0.00038
S27 0.00390 -0.00228 -0.00292
S28 -0.00098 -0.00012 -0.00134
S29 0.00029 -0.00002 0.00100
S30 -0.00074 -0.00037 -0.00171
S31 -0.00051 -0.00111 -0.00108
S32 -0.00134 0.00044 -0.00009
Cl1 0.00085 -0.00111 -0.00065
Cl2 0.00023 -0.00027 0.00152
Cl3 -0.00011 -0.00189 0.00243
Cl4 -0.08591 0.01936 -0.00340
Cl5 0.00103 0.00073 -0.00242
Cl6 -0.00085 0.00288 0.00055
Cl7 0.00121 0.00191 -0.00053
Cl8 0.00174 0.00060 0.00119
Ti1 -0.00143 0.00200 0.00061
Ti2 0.00091 -0.00004 -0.00063
Ti3 0.00161 0.00673 -0.00506
Ti4 0.00122 0.00377 0.00120
Ti5 -0.00010 0.00026 0.00166
Ti6 -0.00192 -0.00052 0.00139
Ti7 -0.00037 -0.00117 -0.00074
Ti8 0.04458 -0.01910 -0.01453
V1 0.00122 -0.00083 -0.00047
V2 0.01832 -0.00400 0.01752
Nb1 -0.00183 -0.00067 -0.00116
Nb2 0.00159 -0.00231 -0.00018
Ta1 -0.00092 0.00227 -0.00051
Ta2 0.00113 -0.00098 0.00286

Cl4 moved by -0.01500 0.00026 0.00020
P1 -0.00727 -0.00617 0.00380
P2 0.00043 0.00034 -0.00056
S1 0.00171 0.00173 -0.00031
S2 -0.00223 -0.00075 0.00171
S3 -0.00167 0.00086 -0.00162
S4 0.00281 0.00015 0.00004
S5 -0.00071 0.00070 0.00090
S6 0.00176 -0.00042 -0.00035
S7 0.00081 0.00400 -0.00139
S8 -0.00023 -0.00208 -0.00153
S9 -0.00033 0.00197 0.00133
S10 -0.00521 -0.00261 0.00156
S11 0.00006 -0.00086 -0.00021
S12 -0.00076 0.00049 0.00022
S13 -0.00127 0.00133 0.00101
S14 0.00257 -0.00079 -0.00187
S15 -0.01164 0.00370 -0.00753
S16 -0.00192 -0.00196 -0.00249
S17 0.00045 -0.00006 0.00055
S18 -0.00388 0.00063 -0.00117
S19 0.00027 -0.00072 -0.00075
S20 -0.00023 -0.00054 0.00006
S21 0.00091 0.00141 0.00007
S22 0.00067 -0.00082 -0.00237
S23 0.00110 0.00100 -0.00130
S24 -0.00043 -0.00073 0.00028
S25 0.00098 0.00089 -0.00009
S26 -0.00131 0.00001 0.00045
S27 -0.00413 0.00365 0.00218
S28 0.00089 0.00112 0.00209
S29 0.00032 0.00060 0.00186
S30 -0.00042 -0.00019 -0.00127
S31 -0.00027 -0.00099 -0.00119
S32 -0.00095 0.00058 -0.00001
Cl1 0.00048 0.00100 -0.00143
Cl2 0.00196 0.00078 0.00005
Cl3 -0.00045 -0.00044 0.00074
Cl4 0.08723 -0.01823 0.00674
Cl5 0.00206 -0.00023 0.00241
Cl6 0.00366 0.00046 0.00237
Cl7 -0.00348 -0.00382 0.00157
Cl8 0.00186 0.00081 0.00106
Ti1 -0.00091 -0.00144 0.00144
Ti2 0.00036 -0.00137 -0.00042
Ti3 -0.00140 -0.00152 0.00074
Ti4 0.00117 0.00221 0.00198
Ti5 0.00028 0.00057 -0.00056
Ti6 -0.00449 0.00154 0.00001
Ti7 0.00351 0.00021 -0.00179
Ti8 -0.04103 0.01976 0.01407
V1 0.00077 -0.00166 -0.00090
V2 -0.02134 0.00122 -0.01789
Nb1 -0.00293 -0.00235 -0.00170
Nb2 0.00010 -0.00060 0.00015
Ta1 0.00014 -0.00183 0.00015
Ta2 0.00162 -0.00059 -0.00091

Cl4 moved by 0.00499 0.01414 -0.00021
P1 0.00446 0.00803 -0.00264
P2 0.00104 0.00119 -0.00013
S1 0.00148 0.00162 -0.00006
S2 -0.00305 -0.00057 0.00080
S3 -0.00083 0.00009 -0.00173
S4 0.00158 0.00084 0.00023
S5 -0.00080 0.00069 0.00100
S6 0.00158 0.00001 -0.00067
S7 -0.00212 0.00384 0.00186
S8 -0.00066 0.00729 0.00046
S9 0.00036 0.00005 -0.00001
S10 0.00149 0.00365 0.00037
S11 -0.00003 -0.00111 -0.00031
S12 -0.00033 0.00065 0.00076
S13 0.00159 0.00100 0.00090
S14 -0.00166 -0.00053 -0.00167
S15 -0.00364 -0.00527 -0.00132
S16 -0.00054 0.00007 0.00017
S17 0.00047 0.00014 0.00038
S18 -0.00102 0.00063 0.00243
S19 0.00019 -0.00075 -0.00109
S20 -0.00015 -0.00020 0.00035
S21 0.00066 0.00136 0.00021
S22 -0.00092 -0.00056 -0.00225
S23 0.00100 0.00070 -0.00168
S24 -0.00219 -0.00191 0.00091
S25 0.00120 0.00079 -0.00002
S26 -0.00123 0.00022 0.00056
S27 -0.00190 0.00051 0.00061
S28 -0.00009 0.00077 0.00190
S29 0.00019 0.00039 0.00159
S30 -0.00053 -0.00039 -0.00118
S31 -0.00023 -0.00111 -0.00121
S32 -0.00134 0.00031 -0.00010
Cl1 0.00080 0.00023 -0.00113
Cl2 0.00145 0.00120 -0.00031
Cl3 -0.00038 -0.00097 0.00138
Cl4 -0.00979 -0.04215 -0.00001
Cl5 0.00078 0.00034 0.00218
Cl6 -0.00001 0.00606 -0.00548
Cl7 0.00004 -0.00149 -0.00091
Cl8 0.00170 0.00076 0.00089
Ti1 -0.00087 0.00003 0.00120
Ti2 0.00405 -0.00219 -0.00094
Ti3 0.00095 0.00113 -0.00176
Ti4 0.00114 0.00274 0.00170
Ti5 0.00055 0.00005 0.00013
Ti6 -0.00300 0.00184 0.00075
Ti7 0.00186 -0.00039 -0.00095
Ti8 0.00120 0.01153 0.00176
V1 0.00127 -0.00149 0.00010
V2 0.00281 0.00466 0.00528
Nb1 -0.00165 -0.00298 -0.00273
Nb2 0.00075 -0.00097 -0.00100
Ta1 0.00062 -0.00004 -0.00038
Ta2 0.00176 -0.00037 0.00075

Cl4 moved by -0.00499 -0.01414 0.00021
P1 -0.00819 -0.00687 0.00676
P2 0.00022 -0.00013 -0.00127
S1 0.00229 0.00122 -0.00021
S2 -0.00207 -0.00121 0.00167
S3 -0.00070 -0.00003 -0.00156
S4 0.00193 -0.00035 0.00048
S5 -0.00093 0.00032 0.00108
S6 0.00162 -0.00076 -0.00049
S7 0.00413 -0.00255 -0.00186
S8 -0.00035 -0.00851 -0.00229
S9 0.00104 0.00018 -0.00017
S10 -0.00510 -0.00467 0.00084
S11 0.00030 -0.00097 -0.00044
S12 0.00005 -0.00009 0.00066
S13 0.00108 0.00129 0.00109
S14 0.00085 -0.00125 -0.00120
S15 0.00118 -0.00134 0.00186
S16 -0.00208 -0.00258 -0.00473
S17 0.00074 0.00046 0.00031
S18 -0.00240 0.00100 0.00007
S19 0.00057 -0.00061 -0.00134
S20 0.00014 -0.00009 -0.00007
S21 0.00095 0.00123 -0.00010
S22 -0.00040 -0.00061 -0.00260
S23 0.00094 0.00086 -0.00189
S24 -0.00144 0.00094 0.00026
S25 0.00122 0.00089 0.00009
S26 -0.00116 -0.00020 0.00027
S27 0.00155 0.00079 -0.00139
S28 0.00000 0.00021 -0.00110
S29 0.00038 0.00019 0.00125
S30 -0.00062 -0.00018 -0.00179
S31 -0.00042 -0.00099 -0.00107
S32 -0.00096 0.00070 0.00001
Cl1 0.00052 -0.00025 -0.00101
Cl2 0.00077 -0.00070 0.00181
Cl3 -0.00021 -0.00131 0.00172
Cl4 0.01369 0.04126 0.00307
Cl5 0.00236 0.00006 -0.00215
Cl6 0.00289 -0.00292 0.00865
Cl7 -0.00235 -0.00047 0.00182
Cl8 0.00192 0.00063 0.00133
Ti1 -0.00143 0.00058 0.00081
Ti2 -0.00266 0.00074 -0.00017
Ti3 -0.00075 0.00365 -0.00230
Ti4 0.00118 0.00319 0.00155
Ti5 -0.00032 0.00076 0.00098
Ti6 -0.00352 -0.00073 0.00070
Ti7 0.00129 -0.00058 -0.00158
Ti8 0.00025 -0.00908 -0.00072
V1 0.00074 -0.00101 -0.00144
V2 -0.00621 -0.00737 -0.00635
Nb1 -0.00307 -0.00010 -0.00019
Nb2 0.00094 -0.00195 0.00096
Ta1 -0.00131 0.00051 0.00007
Ta2 0.00101 -0.00120 0.00126

Cl4 moved by 0.00503 0.00203 0.01399
P1 -0.00060 0.00199 0.00300
P2 0.00088 0.00166 -0.00196
S1 0.00164 0.00138 -0.00016
S2 -0.00295 -0.00064 0.00104
S3 -0.00072 -0.00012 -0.00191
S4 0.00163 0.00071 0.00018
S5 -0.00095 0.00069 0.00101
S6 0.00164 -0.00003 -0.00101
S7 -0.00070 0.00319 -0.00220
S8 -0.00085 0.00093 -0.00069
S9 0.00014 0.00018 -0.00031
S10 -0.00033 0.00073 -0.00006
S11 -0.00010 -0.00104 -0.00037
S12 -0.00024 0.00042 0.00077
S13 0.00158 0.00112 0.00089
S14 -0.00162 -0.00067 -0.00117
S15 0.00221 -0.00600 -0.00317
S16 -0.00074 0.00148 -0.00221
S17 0.00020 0.00015 0.00049
S18 0.00091 0.00124 0.00540
S19 -0.00023 -0.00064 -0.00086
S20 0.00014 -0.00009 0.00045
S21 0.00092 0.00141 0.00013
S22 -0.00135 -0.00048 -0.00197
S23 0.00092 0.00064 -0.00131
S24 -0.00159 -0.00096 0.00302
S25 0.00098 0.00075 -0.00013
S26 -0.00142 -0.00004 0.00049
S27 -0.00132 0.00042 -0.00033
S28 -0.00059 0.00244 0.00430
S29 0.00016 0.00044 0.00156
S30 -0.00031 -0.00017 -0.00127
S31 -0.00063 -0.00145 -0.00085
S32 -0.00125 0.00024 0.00072
Cl1 0.00063 0.00023 -0.00140
Cl2 0.00025 -0.00252 0.00259
Cl3 -0.00041 -0.00096 0.00133
Cl4 -0.03074 -0.00159 -0.06438
Cl5 -0.00221 0.00204 0.00653
Cl6 0.00226 -0.00512 0.00647
Cl7 -0.00197 -0.00226 -0.00053
Cl8 0.00185 0.00045 0.00140
Ti1 -0.00099 0.00019 0.00127
Ti2 0.00165 -0.00120 -0.00013
Ti3 -0.00050 0.00235 0.00122
Ti4 0.00114 0.00310 0.00126
Ti5 0.00194 -0.00062 -0.00029
Ti6 -0.00179 0.00253 -0.00057
Ti7 0.00191 -0.00103 -0.00107
Ti8 0.00775 0.00113 0.00874
V1 0.00139 -0.00071 -0.00034
V2 0.01972 -0.00075 0.04028
Nb1 -0.00176 -0.00325 -0.00189
Nb2 0.00102 -0.00156 -0.00274
Ta1 0.00085 0.00020 0.00001
Ta2 0.00261 -0.00056 0.00070

Cl4 moved by -0.00503 -0.00203 -0.01399
P1 -0.00337 -0.00117 0.00125
P2 0.00039 -0.00057 0.00055
S1 0.00213 0.00146 -0.00011
S2 -0.00217 -0.00114 0.00144
S3 -0.00079 0.00017 -0.00142
S4 0.00186 -0.00025 0.00053
S5 -0.00077 0.00033 0.00106
S6 0.00156 -0.00073 -0.00018
S7 0.00269 -0.00195 0.00238
S8 -0.00017 -0.00249 -0.00115
S9 0.00126 0.00005 0.00009
S10 -0.00309 -0.00152 0.00127
S11 0.00037 -0.00104 -0.00039
S12 -0.00004 0.00013 0.00066
S13 0.00107 0.00118 0.00111
S14 0.00080 -0.00113 -0.00165
S15 -0.00432 -0.00084 0.00394
S16 -0.00188 -0.00394 -0.00242
S17 0.00100 0.00041 0.00021
S18 -0.00446 0.00036 -0.00305
S19 0.00100 -0.00073 -0.00156
S20 -0.00018 -0.00020 -0.00017
S21 0.00071 0.00121 -0.00002
S22 0.00005 -0.00069 -0.00288
S23 0.00101 0.00093 -0.00229
S24 -0.00203 -0.00002 -0.00177
S25 0.00144 0.00092 0.00017
S26 -0.00097 0.00004 0.00034
S27 0.00097 0.00099 -0.00038
S28 0.00048 -0.00139 -0.00344
S29 0.00045 0.00013 0.00131
S30 -0.00085 -0.00038 -0.00171
S31 -0.00015 -0.00064 -0.00145
S32 -0.00104 0.00076 -0.00081
Cl1 0.00068 -0.00031 -0.00070
Cl2 0.00196 0.00311 -0.00111
Cl3 -0.00019 -0.00135 0.00180
Cl4 0.03347 0.00099 0.06397
Cl5 0.00547 -0.00168 -0.00676
Cl6 0.00056 0.00825 -0.00340
Cl7 -0.00039 0.00028 0.00155
Cl8 0.00175 0.00096 0.00085
Ti1 -0.00133 0.00040 0.00076
Ti2 -0.00038 -0.00023 -0.00092
Ti3 0.00067 0.00274 -0.00541
Ti4 0.00127 0.00284 0.00197
Ti5 -0.00179 0.00148 0.00138
Ti6 -0.00465 -0.00154 0.00202
Ti7 0.00126 0.00008 -0.00151
Ti8 -0.00698 0.00141 -0.00779
V1 0.00059 -0.00177 -0.00103
V2 -0.02121 -0.00197 -0.03789
Nb1 -0.00296 0.00019 -0.00096
Nb2 0.00067 -0.00137 0.00269
Ta1 -0.00157 0.00024 -0.00037
Ta2 0.00019 -0.00102 0.00133

Cl5 moved by 0.01500 -0.00026 -0.00020
P1 -0.00157 0.00055 0.00219
P2 -0.00010 0.00035 -0.00093
S1 0.00193 0.00133 -0.00003
S2 -0.00261 -0.00090 0.00119
S3 -0.00077 -0.00017 -0.00131
S4 0.00172 0.00033 0.00038
S5 -0.00098 0.00045 0.00123
S6 0.00163 -0.00045 -0.00069
S7 -0.00030 0.00168 -0.00178
S8 -0.00057 -0.00087 -0.00092
S9 0.00073 0.00016 -0.00020
S10 -0.00168 -0.00078 0.00065
S11 0.00004 -0.00080 -0.00055
S12 0.00036 -0.00001 0.00058
S13 0.00115 0.00130 0.00094
S14 -0.00070 -0.00104 -0.00190
S15 -0.00120 -0.00387 0.00164
S16 -0.00130 -0.00135 -0.00246
S17 0.00005 0.00020 -0.00086
S18 0.00144 -0.00218 -0.00139
S19 0.01227 0.00212 -0.00675
S20 0.00008 -0.00005 0.00022
S21 0.00083 0.00111 0.00017
S22 0.00022 0.00043 -0.00123
S23 -0.00025 -0.00088 -0.00025
S24 0.00027 -0.00041 0.00230
S25 0.00062 -0.00004 0.00020
S26 -0.00118 0.00005 0.00015
S27 0.01225 -0.00518 0.00398
S28 0.00017 0.00033 0.00021
S29 0.00043 0.00031 0.00128
S30 -0.00078 -0.00051 -0.00154
S31 -0.00029 0.00000 -0.00201
S32 0.00085 0.00237 -0.00004
Cl1 0.00059 0.00006 -0.00106
Cl2 0.00063 -0.00336 0.00075
Cl3 -0.00047 -0.00132 0.00149
Cl4 0.00147 -0.00096 -0.00247
Cl5 -0.06957 -0.01579 -0.01312
Cl6 0.00142 0.00173 0.00152
Cl7 0.00240 0.00282 0.00348
Cl8 0.00191 0.00063 0.00108
Ti1 -0.00115 0.00027 0.00094
Ti2 0.00066 -0.00032 -0.00062
Ti3 0.00095 0.00257 -0.00151
Ti4 0.00165 0.00366 0.00203
Ti5 0.00843 -0.00093 -0.00091
Ti6 0.01236 0.02162 -0.00302
Ti7 -0.00102 -0.00146 0.00029
Ti8 0.01604 0.00103 0.02126
V1 0.00164 -0.00108 -0.00070
V2 -0.00102 -0.00137 -0.00039
Nb1 -0.00246 -0.00146 -0.00116
Nb2 -0.00069 -0.00009 -0.00146
Ta1 0.00086 0.00159 -0.00117
Ta2 0.00266 -0.00149 0.00222

Cl5 moved by -0.01500 0.00026 0.00020
P1 -0.00235 0.00026 0.00203
P2 0.00139 0.00072 -0.00047
S1 0.00186 0.00150 -0.00023
S2 -0.00253 -0.00090 0.00126
S3 -0.00069 0.00022 -0.00193
S4 0.00176 0.00016 0.00034
S5 -0.00075 0.00057 0.00085
S6 0.00156 -0.00032 -0.00051
S7 0.00220 -0.00026 0.00185
S8 -0.00047 -0.00062 -0.00090
S9 0.00067 0.00006 -0.00001
S10 -0.00175 -0.00010 0.00051
S11 0.00023 -0.00127 -0.00020
S12 -0.00062 0.00057 0.00088
S13 0.00148 0.00101 0.00107
S14 -0.00018 -0.00080 -0.00098
S15 -0.00105 -0.00289 -0.00101
S16 -0.00134 -0.00116 -0.00218
S17 0.00112 0.00038 0.00161
S18 -0.00500 0.00388 0.00398
S19 -0.01125 -0.00338 0.00412
S20 -0.00011 -0.00023 0.00007
S21 0.00078 0.00152 -0.00007
S22 -0.00164 -0.00164 -0.00366
S23 0.00221 0.00241 -0.00328
S24 -0.00396 -0.00058 -0.00117
S25 0.00179 0.00178 -0.00014
S26 -0.00121 -0.00005 0.00068
S27 -0.01228 0.00632 -0.00459
S28 -0.00026 0.00068 0.00058
S29 0.00016 0.00026 0.00159
S30 -0.00038 -0.00005 -0.00144
S31 -0.00027 -0.00213 -0.00022
S32 -0.00321 -0.00141 -0.00006
Cl1 0.00078 -0.00010 -0.00107
Cl2 0.00162 0.00382 0.00075
Cl3 -0.00009 -0.00099 0.00163
Cl4 0.00259 0.00048 0.00540
Cl5 0.07204 0.01604 0.01296
Cl6 0.00141 0.00148 0.00146
Cl7 -0.00473 -0.00461 -0.00241
Cl8 0.00171 0.00074 0.00113
Ti1 -0.00118 0.00033 0.00108
Ti2 0.00066 -0.00099 -0.00048
Ti3 -0.00068 0.00232 -0.00266
Ti4 0.00061 0.00227 0.00123
Ti5 -0.00765 0.00130 0.00164
Ti6 -0.01910 -0.01997 0.00438
Ti7 0.00421 0.00052 -0.00276
Ti8 -0.01485 0.00128 -0.01971
V1 0.00037 -0.00144 -0.00068
V2 -0.00228 -0.00136 -0.00066
Nb1 -0.00226 -0.00160 -0.00171
Nb2 0.00244 -0.00283 0.00144
Ta1 -0.00159 -0.00112 0.00083
Ta2 0.00011 -0.00011 -0.00023

Cl5 moved by 0.00499 0.01414 -0.00021
P1 -0.00164 -0.00042 0.00102
P2 0.00033 0.00019 -0.00146
S1 0.00196 0.00179 -0.00065
S2 -0.00259 -0.00085 0.00103
S3 -0.00111 0.00049 -0.00189
S4 0.00163 0.00059 0.00048
S5 -0.00074 0.00076 0.00090
S6 0.00143 -0.00021 -0.00059
S7 -0.00084 0.00491 -0.00649
S8 -0.00072 -0.00040 -0.00062
S9 0.00069 -0.00018 0.00009
S10 -0.00206 -0.00047 0.00062
S11 0.00042 -0.00168 -0.00082
S12 -0.00042 0.00082 0.00076
S13 0.00130 0.00106 0.00073
S14 -0.00048 -0.00079 -0.00138
S15 -0.00120 -0.00420 0.00004
S16 -0.00132 -0.00122 -0.00217
S17 -0.00086 -0.00045 0.00248
S18 -0.00227 0.00030 0.00100
S19 0.00823 -0.00085 -0.00540
S20 -0.00038 -0.00044 0.00029
S21 -0.00021 0.00102 0.00097
S22 -0.00100 -0.00045 -0.00181
S23 0.00061 0.00264 -0.00810
S24 -0.00074 -0.00079 0.00137
S25 -0.00275 0.00646 0.00098
S26 -0.00039 -0.00039 0.00014
S27 -0.00386 0.00166 -0.00088
S28 0.00014 0.00033 0.00037
S29 -0.00085 0.00187 0.00212
S30 -0.00171 -0.00026 -0.00117
S31 0.00206 0.00719 -0.00538
S32 0.00134 0.00320 0.00025
Cl1 0.00080 0.00026 -0.00177
Cl2 -0.00114 0.00661 0.00225
Cl3 -0.00059 -0.00024 -0.00010
Cl4 0.00238 -0.00055 0.00171
Cl5 -0.03898 -0.07893 0.00468
Cl6 0.00146 0.00156 0.00137
Cl7 0.00543 0.00346 0.00691
Cl8 0.00078 0.00147 0.00153
Ti1 -0.00100 0.00012 0.00144
Ti2 0.00123 -0.00130 -0.00033
Ti3 0.00121 0.00237 0.00033
Ti4 0.00332 0.00133 0.00584
Ti5 0.01024 0.00314 -0.00523
Ti6 0.01449 0.03689 -0.00305
Ti7 0.00208 0.00006 -0.00153
Ti8 0.00635 0.00784 0.00897
V1 0.00089 -0.00287 -0.00076
V2 -0.00163 -0.00104 -0.00077
Nb1 -0.00241 -0.00177 -0.00143
Nb2 -0.00014 0.00000 -0.00085
Ta1 0.00069 -0.00202 0.00193
Ta2 0.00260 0.00237 0.00202

Cl5 moved by -0.00499 -0.01414 0.00021
P1 -0.00228 0.00124 0.00320
P2 0.00094 0.00085 0.00006
S1 0.00183 0.00105 0.00039
S2 -0.00254 -0.00094 0.00140
S3 -0.00033 -0.00043 -0.00136
S4 0.00186 -0.00009 0.00023
S5 -0.00099 0.00026 0.00117
S6 0.00176 -0.00056 -0.00062
S7 0.00279 -0.00359 0.00675
S8 -0.00034 -0.00108 -0.00118
S9 0.00072 0.00040 -0.00029
S10 -0.00138 -0.00042 0.00052
S11 -0.00014 -0.00041 0.00007
S12 0.00014 -0.00024 0.00072
S13 0.00133 0.00125 0.00128
S14 -0.00040 -0.00107 -0.00151
S15 -0.00107 -0.00257 0.00057
S16 -0.00132 -0.00129 -0.00247
S17 0.00204 0.00106 -0.00175
S18 -0.00114 0.00127 0.00150
S19 -0.00740 -0.00055 0.00295
S20 0.00034 0.00015 0.00001
S21 0.00184 0.00158 -0.00085
S22 -0.00033 -0.00073 -0.00303
S23 0.00131 -0.00109 0.00444
S24 -0.00290 -0.00018 -0.00018
S25 0.00531 -0.00497 -0.00096
S26 -0.00199 0.00038 0.00068
S27 0.00347 -0.00025 0.00008
S28 -0.00023 0.00067 0.00042
S29 0.00147 -0.00134 0.00070
S30 0.00053 -0.00029 -0.00180
S31 -0.00259 -0.00905 0.00301
S32 -0.00378 -0.00224 -0.00034
Cl1 0.00056 -0.00031 -0.00036
Cl2 0.00330 -0.00599 -0.00071
Cl3 0.00002 -0.00207 0.00320
Cl4 0.00170 0.00003 0.00114
Cl5 0.04047 0.07623 -0.00381
Cl6 0.00137 0.00166 0.00161
Cl7 -0.00762 -0.00527 -0.00577
Cl8 0.00284 -0.00009 0.00068
Ti1 -0.00135 0.00049 0.00058
Ti2 0.00011 0.00000 -0.00075
Ti3 -0.00095 0.00252 -0.00452
Ti4 -0.00099 0.00461 -0.00250
Ti5 -0.00999 -0.00253 0.00630
Ti6 -0.01958 -0.03251 0.00379
Ti7 0.00115 -0.00103 -0.00091
Ti8 -0.00516 -0.00556 -0.00803
V1 0.00113 0.00033 -0.00063
V2 -0.00164 -0.00169 -0.00027
Nb1 -0.00231 -0.00127 -0.00142
Nb2 0.00186 -0.00291 0.00080
Ta1 -0.00148 0.00244 -0.00226
Ta2 0.00014 -0.00395 -0.00003

Cl5 moved by 0.00503 0.00203 0.01399
P1 -0.00153 -0.00063 0.00160
P2 0.00058 -0.00016 -0.00087
S1 0.00191 0.00156 -0.00040
S2 -0.00246 -0.00103 0.00133
S3 -0.00044 -0.00046 -0.00203
S4 0.00157 0.00036 0.00081
S5 -0.00085 0.00023 0.00089
S6 0.00139 -0.00027 -0.00044
S7 0.00096 -0.00472 0.00318
S8 -0.00054 -0.00060 -0.00090
S9 0.00075 -0.00043 0.00038
S10 -0.00111 -0.00070 0.00049
S11 -0.00030 -0.00133 0.00004
S12 0.00022 0.00009 0.00053
S13 0.00148 0.00106 0.00132
S14 -0.00120 -0.00064 -0.00152
S15 0.00169 -0.00576 0.00911
S16 -0.00149 -0.00098 -0.00219
S17 -0.00349 0.00214 0.00634
S18 -0.00197 0.00056 0.00054
S19 -0.00283 -0.00079 -0.00004
S20 -0.00040 -0.00001 0.00001
S21 -0.00059 0.00237 0.00144
S22 -0.00088 -0.00013 -0.00225
S23 -0.00049 -0.00513 0.00396
S24 0.00069 -0.00012 0.00318
S25 -0.00005 0.00243 -0.00074
S26 -0.00165 0.00015 0.00053
S27 0.00829 -0.00381 0.00050
S28 -0.00023 0.00051 0.00094
S29 -0.00063 0.00105 0.00105
S30 -0.00051 -0.00026 -0.00133
S31 -0.00084 -0.00130 -0.00243
S32 -0.00004 0.00130 -0.00048
Cl1 0.00064 -0.00071 -0.00062
Cl2 0.00182 0.00044 0.00041
Cl3 -0.00031 -0.00234 0.00283
Cl4 -0.00022 0.00254 0.00744
Cl5 -0.03851 -0.00799 -0.07846
Cl6 0.00064 0.00174 0.00200
Cl7 0.00500 0.00611 0.00308
Cl8 0.00192 0.00059 0.00088
Ti1 -0.00107 0.00082 0.00088
Ti2 0.00065 -0.00058 -0.00083
Ti3 0.00107 0.00567 -0.00442
Ti4 0.00178 0.00546 0.00146
Ti5 0.00952 -0.00418 0.00445
Ti6 0.00300 0.00870 0.00672
Ti7 -0.00041 -0.00095 -0.00012
Ti8 0.01790 0.00325 0.03507
V1 0.00109 -0.00123 -0.00039
V2 -0.00163 -0.00174 -0.00216
Nb1 -0.00202 -0.00147 -0.00241
Nb2 0.00081 -0.00158 0.00063
Ta1 0.00050 0.00191 0.00248
Ta2 0.00286 0.00098 -0.00151

Cl5 moved by -0.00503 -0.00203 -0.01399
P1 -0.00239 0.00145 0.00264
P2 0.00069 0.00123 -0.00056
S1 0.00187 0.00127 0.00014
S2 -0.00267 -0.00075 0.00118
S3 -0.00104 0.00052 -0.00115
S4 0.00190 0.00008 -0.00007
S5 -0.00087 0.00080 0.00120
S6 0.00183 -0.00048 -0.00073
S7 0.00084 0.00610 -0.00301
S8 -0.00046 -0.00091 -0.00096
S9 0.00065 0.00065 -0.00058
S10 -0.00229 -0.00006 0.00077
S11 0.00057 -0.00075 -0.00078
S12 -0.00052 0.00042 0.00089
S13 0.00116 0.00125 0.00070
S14 0.00041 -0.00112 -0.00129
S15 -0.00382 -0.00111 -0.00813
S16 -0.00115 -0.00153 -0.00245
S17 0.00481 -0.00166 -0.00581
S18 -0.00142 0.00108 0.00196
S19 0.00349 -0.00065 -0.00240
S20 0.00036 -0.00026 0.00024
S21 0.00226 0.00025 -0.00138
S22 -0.00042 -0.00101 -0.00261
S23 0.00246 0.00675 -0.00758
S24 -0.00446 -0.00086 -0.00207
S25 0.00247 -0.00072 0.00080
S26 -0.00074 -0.00015 0.00029
S27 -0.00854 0.00515 -0.00124
S28 0.00014 0.00050 -0.00015
S29 0.00125 -0.00048 0.00181
S30 -0.00065 -0.00028 -0.00164
S31 0.00035 -0.00085 0.00032
S32 -0.00222 -0.00032 0.00039
Cl1 0.00077 0.00064 -0.00147
Cl2 0.00039 -0.00001 0.00104
Cl3 -0.00024 -0.00004 0.00030
Cl4 0.00425 -0.00299 -0.00445
Cl5 0.03999 0.00875 0.07533
Cl6 0.00216 0.00148 0.00096
Cl7 -0.00715 -0.00776 -0.00198
Cl8 0.00173 0.00078 0.00132
Ti1 -0.00127 -0.00020 0.00112
Ti2 0.00057 -0.00089 -0.00023
Ti3 -0.00066 -0.00072 0.00014
Ti4 0.00042 0.00049 0.00176
Ti5 -0.00929 0.00493 -0.00348
Ti6 -0.00978 -0.00762 -0.00529
Ti7 0.00350 -0.00003 -0.00250
Ti8 -0.01530 -0.00109 -0.03097
V1 0.00094 -0.00128 -0.00099
V2 -0.00161 -0.00100 0.00109
Nb1 -0.00271 -0.00160 -0.00049
Nb2 0.00092 -0.00139 -0.00070
Ta1 -0.00130 -0.00144 -0.00279
Ta2 -0.00012 -0.00261 0.00347

Cl6 moved by 0.01500 -0.00026 -0.00020
P1 -0.00182 0.00041 0.00242
P2 0.00590 -0.00008 0.00600
S1 0.00203 0.00145 -0.00012
S2 -0.00064 0.00101 0.00095
S3 0.00366 -0.00368 -0.00394
S4 0.00211 0.00030 0.00067
S5 -0.00095 -0.00006 0.00075
S6 0.00030 -0.00031 -0.00039
S7 0.00114 0.00031 -0.00453
S8 -0.00072 -0.00083 -0.00098
S9 0.00077 -0.00005 0.00026
S10 0.00198 -0.00088 0.00314
S11 0.00023 -0.00148 -0.00027
S12 0.00054 0.00084 0.00046
S13 0.00124 0.00110 0.00093
S14 -0.00321 -0.00067 -0.00187
S15 0.00635 0.00088 -0.00759
S16 -0.00246 -0.00070 -0.00226
S17 0.00132 -0.00119 -0.00111
S18 -0.00198 0.00031 0.00114
S19 0.00045 -0.00085 -0.00135
S20 -0.00096 0.00005 0.00010
S21 0.00313 0.00135 -0.00003
S22 -0.00086 -0.00092 -0.00242
S23 0.00080 0.00026 -0.00191
S24 -0.00117 -0.00011 0.00130
S25 0.00146 0.00095 -0.00033
S26 -0.00110 -0.00011 0.00037
S27 0.00071 0.00037 -0.00135
S28 -0.00072 -0.00136 0.00012
S29 0.00012 0.00039 0.00104
S30 -0.00076 -0.00057 -0.00148
S31 -0.00055 -0.00117 -0.00113
S32 -0.00163 0.00131 0.00054
Cl1 -0.00016 -0.00137 -0.00034
Cl2 0.00103 0.00029 0.00067
Cl3 0.00286 -0.00353 0.00468
Cl4 -0.00022 -0.00097 0.00337
Cl5 0.00155 0.00025 -0.00083
Cl6 -0.08151 0.00544 0.02115
Cl7 -0.00118 -0.00049 -0.00021
Cl8 0.00100 0.00132 0.00056
Ti1 -0.00108 0.00141 0.00053
Ti2 -0.00144 -0.00056 -0.00100
Ti3 0.04388 -0.01629 -0.01992
Ti4 0.00252 0.00393 0.00069
Ti5 -0.00008 0.00013 0.00222
Ti6 -0.00312 0.00050 0.00138
Ti7 0.00158 -0.00041 -0.00043
Ti8 0.00308 0.00015 0.00394
V1 0.00120 -0.00103 -0.00032
V2 0.01478 0.01566 -0.00448
Nb1 -0.00156 -0.00155 -0.00244
Nb2 0.00146 -0.00073 0.00087
Ta1 -0.00043 0.00061 0.00223
Ta2 0.00116 0.00093 0.00048

Cl6 moved by -0.01500 0.00026 0.00020
P1 -0.00212 0.00043 0.00180
P2 -0.00467 0.00122 -0.00725
S1 0.00175 0.00140 -0.00015
S2 -0.00451 -0.00285 0.00154
S3 -0.00516 0.00369 0.00065
S4 0.00138 0.00014 0.00006
S5 -0.00079 0.00107 0.00133
S6 0.00293 -0.00044 -0.00078
S7 0.00069 0.00105 0.00463
S8 -0.00028 -0.00068 -0.00087
S9 0.00064 0.00027 -0.00046
S10 -0.00543 0.00011 -0.00194
S11 0.00004 -0.00059 -0.00048
S12 -0.00081 -0.00032 0.00097
S13 0.00138 0.00120 0.00107
S14 0.00249 -0.00110 -0.00092
S15 -0.00840 -0.00758 0.00819
S16 -0.00020 -0.00183 -0.00237
S17 -0.00017 0.00184 0.00186
S18 -0.00141 0.00134 0.00136
S19 0.00031 -0.00051 -0.00109
S20 0.00094 -0.00033 0.00014
S21 -0.00160 0.00126 0.00015
S22 -0.00045 -0.00022 -0.00244
S23 0.00114 0.00131 -0.00166
S24 -0.00246 -0.00087 -0.00013
S25 0.00097 0.00071 0.00041
S26 -0.00128 0.00012 0.00046
S27 -0.00104 0.00094 0.00063
S28 0.00064 0.00232 0.00068
S29 0.00047 0.00018 0.00180
S30 -0.00040 0.00001 -0.00150
S31 -0.00006 -0.00093 -0.00113
S32 -0.00062 -0.00035 -0.00073
Cl1 0.00147 0.00136 -0.00179
Cl2 0.00118 0.00018 0.00084
Cl3 -0.00328 0.00115 -0.00148
Cl4 0.00426 0.00041 -0.00036
Cl5 0.00157 0.00015 0.00084
Cl6 0.08178 -0.00114 -0.01666
Cl7 -0.00116 -0.00141 0.00121
Cl8 0.00263 0.00007 0.00163
Ti1 -0.00123 -0.00080 0.00148
Ti2 0.00268 -0.00096 -0.00004
Ti3 -0.04124 0.01970 0.01427
Ti4 -0.00021 0.00200 0.00257
Ti5 0.00026 0.00070 -0.00113
Ti6 -0.00344 0.00059 0.00008
Ti7 0.00147 -0.00054 -0.00223
Ti8 -0.00179 0.00217 -0.00304
V1 0.00080 -0.00150 -0.00104
V2 -0.01790 -0.01780 0.00335
Nb1 -0.00318 -0.00149 -0.00045
Nb2 0.00022 -0.00220 -0.00089
Ta1 -0.00030 -0.00013 -0.00256
Ta2 0.00157 -0.00257 0.00154

Cl6 moved by 0.00499 0.01414 -0.00021
P1 -0.00165 -0.00072 0.00344
P2 0.00223 0.00170 0.00086
S1 0.00186 0.00134 -0.00024
S2 -0.00018 0.00287 0.00095
S3 -0.00394 -0.00014 -0.00091
S4 0.00185 0.00058 0.00040
S5 -0.00097 0.00067 0.00109
S6 0.00106 0.00007 -0.00055
S7 -0.00029 0.00062 0.00326
S8 -0.00067 0.00002 -0.00131
S9 0.00046 0.00025 -0.00019
S10 -0.00049 -0.00082 0.00196
S11 -0.00030 -0.00074 -0.00041
S12 -0.00037 0.00030 0.00101
S13 0.00138 0.00122 0.00102
S14 -0.00158 -0.00047 -0.00130
S15 0.00474 -0.00562 -0.00385
S16 -0.00107 0.00124 -0.00324
S17 0.00022 0.00022 0.00050
S18 -0.00208 0.00061 0.00153
S19 0.00023 -0.00070 -0.00121
S20 -0.00012 -0.00029 0.00070
S21 0.00104 0.00112 0.00007
S22 -0.00064 -0.00100 -0.00200
S23 0.00096 0.00122 -0.00200
S24 -0.00119 0.00012 0.00326
S25 0.00105 0.00081 0.00013
S26 -0.00135 0.00004 0.00035
S27 0.00007 0.00027 -0.00053
S28 -0.00038 0.00444 0.00161
S29 0.00022 0.00025 0.00167
S30 -0.00037 -0.00008 -0.00142
S31 -0.00048 -0.00066 -0.00156
S32 -0.00153 0.00094 0.00142
Cl1 -0.00210 0.00407 -0.00034
Cl2 0.00115 0.00050 0.00046
Cl3 -0.00179 -0.00080 0.00067
Cl4 0.00236 0.00362 -0.00577
Cl5 0.00169 0.00011 -0.00018
Cl6 -0.02486 -0.06808 0.00787
Cl7 -0.00122 -0.00077 0.00041
Cl8 0.00093 0.00210 -0.00173
Ti1 0.00000 -0.00055 0.00056
Ti2 0.00148 -0.00066 -0.00101
Ti3 0.00117 0.01476 -0.00181
Ti4 0.00241 0.00163 0.00300
Ti5 0.00013 0.00079 0.00038
Ti6 -0.00340 0.00000 0.00111
Ti7 0.00235 0.00000 -0.00180
Ti8 0.00024 0.00332 0.00230
V1 0.00142 -0.00096 -0.00022
V2 0.01857 0.03852 -0.00651
Nb1 -0.00214 -0.00426 -0.00112
Nb2 0.00146 -0.00201 -0.00152
Ta1 0.00024 -0.00003 -0.00049
Ta2 0.00226 -0.00102 0.00121

Cl6 moved by -0.00499 -0.01414 0.00021
P1 -0.00228 0.00152 0.00081
P2 -0.00102 -0.00061 -0.00228
S1 0.00192 0.00151 -0.00003
S2 -0.00506 -0.00481 0.00150
S3 0.00245 0.00022 -0.00234
S4 0.00163 -0.00009 0.00031
S5 -0.00077 0.00035 0.00099
S6 0.00214 -0.00083 -0.00066
S7 0.00218 0.00078 -0.00318
S8 -0.00037 -0.00149 -0.00051
S9 0.00095 -0.00003 -0.00001
S10 -0.00294 -0.00002 -0.00077
S11 0.00057 -0.00133 -0.00034
S12 0.00010 0.00026 0.00046
S13 0.00125 0.00108 0.00097
S14 0.00074 -0.00136 -0.00156
S15 -0.00699 -0.00109 0.00449
S16 -0.00157 -0.00371 -0.00141
S17 0.00098 0.00038 0.00020
S18 -0.00133 0.00099 0.00098
S19 0.00054 -0.00067 -0.00123
S20 0.00011 -0.00001 -0.00041
S21 0.00061 0.00147 0.00003
S22 -0.00070 -0.00018 -0.00285
S23 0.00098 0.00035 -0.00157
S24 -0.00242 -0.00109 -0.00203
S25 0.00138 0.00086 -0.00004
S26 -0.00104 -0.00003 0.00047
S27 -0.00038 0.00099 -0.00022
S28 0.00029 -0.00340 -0.00078
S29 0.00037 0.00032 0.00117
S30 -0.00079 -0.00048 -0.00155
S31 -0.00014 -0.00144 -0.00072
S32 -0.00076 0.00007 -0.00155
Cl1 0.00353 -0.00423 -0.00183
Cl2 0.00107 -0.00002 0.00106
Cl3 0.00119 -0.00149 0.00242
Cl4 0.00163 -0.00407 0.00866
Cl5 0.00145 0.00027 0.00018
Cl6 0.02610 0.06799 -0.00431
Cl7 -0.00110 -0.00115 0.00057
Cl8 0.00271 -0.00076 0.00401
Ti1 -0.00234 0.00114 0.00147
Ti2 -0.00015 -0.00073 -0.00004
Ti3 -0.00106 -0.00979 -0.00229
Ti4 -0.00013 0.00428 0.00025
Ti5 0.00008 0.00005 0.00072
Ti6 -0.00315 0.00108 0.00038
Ti7 0.00079 -0.00095 -0.00073
Ti8 0.00109 -0.00096 -0.00135
V1 0.00059 -0.00157 -0.00115
V2 -0.02009 -0.03788 0.00490
Nb1 -0.00259 0.00122 -0.00175
Nb2 0.00025 -0.00091 0.00148
Ta1 -0.00095 0.00052 0.00014
Ta2 0.00050 -0.00056 0.00081

Cl6 moved by 0.00503 0.00203 0.01399
P1 -0.00151 0.00097 0.00270
P2 0.00768 -0.00309 0.00732
S1 0.00188 0.00129 -0.00019
S2 -0.00191 0.00008 0.00086
S3 -0.00257 0.00086 -0.00120
S4 0.00161 0.00041 0.00029
S5 -0.00096 0.00079 0.00103
S6 0.00135 -0.00021 -0.00058
S7 -0.00161 0.00314 0.00465
S8 -0.00075 -0.00075 -0.00112
S9 0.00059 0.00016 -0.00029
S10 0.00129 0.00010 0.00468
S11 0.00004 -0.00094 -0.00048
S12 -0.00046 0.00033 0.00106
S13 0.00114 0.00130 0.00103
S14 -0.00177 -0.00101 -0.00106
S15 -0.00252 -0.00406 -0.00224
S16 -0.00178 -0.00116 -0.00385
S17 0.00030 0.00036 0.00025
S18 -0.00215 0.00043 0.00158
S19 0.00021 -0.00064 -0.00124
S20 -0.00018 -0.00027 0.00059
S21 0.00113 0.00119 0.00013
S22 -0.00076 -0.00071 -0.00205
S23 0.00097 0.00084 -0.00186
S24 -0.00097 0.00223 0.00180
S25 0.00081 0.00091 0.00018
S26 -0.00124 0.00003 0.00045
S27 -0.00024 0.00029 -0.00045
S28 -0.00005 0.00192 0.00053
S29 0.00035 0.00027 0.00173
S30 -0.00061 -0.00004 -0.00156
S31 -0.00040 -0.00115 -0.00118
S32 -0.00150 0.00318 0.00741
Cl1 -0.00045 0.00119 -0.00133
Cl2 0.00097 0.00007 0.00088
Cl3 0.00056 -0.00195 0.00151
Cl4 0.00053 -0.00640 0.00717
Cl5 0.00162 0.00008 0.00026
Cl6 -0.00869 -0.00833 -0.03956
Cl7 -0.00124 -0.00113 0.00049
Cl8 0.00207 -0.00012 0.00221
Ti1 -0.00081 -0.00013 0.00106
Ti2 0.00114 -0.00043 -0.00047
Ti3 -0.00315 0.00628 0.00540
Ti4 0.00162 0.00322 0.00239
Ti5 0.00047 0.00059 0.00012
Ti6 -0.00313 0.00064 0.00053
Ti7 0.00481 -0.00099 -0.00238
Ti8 0.00203 0.00202 0.00042
V1 0.00124 -0.00058 -0.00104
V2 0.00263 0.00512 0.00451
Nb1 -0.00240 -0.00233 -0.00084
Nb2 0.00167 -0.00264 -0.00105
Ta1 0.00138 -0.00035 -0.00063
Ta2 0.00175 -0.00095 0.00142

Cl6 moved by -0.00503 -0.00203 -0.01399
P1 -0.00245 -0.00015 0.00150
P2 -0.00617 0.00411 -0.00835
S1 0.00189 0.00156 -0.00008
S2 -0.00321 -0.00188 0.00160
S3 0.00101 -0.00078 -0.00203
S4 0.00188 0.00005 0.00043
S5 -0.00077 0.00023 0.00106
S6 0.00184 -0.00055 -0.00060
S7 0.00352 -0.00184 -0.00474
S8 -0.00027 -0.00075 -0.00070
S9 0.00081 0.00006 0.00009
S10 -0.00490 -0.00094 -0.00367
S11 0.00022 -0.00113 -0.00027
S12 0.00021 0.00021 0.00041
S13 0.00148 0.00100 0.00097
S14 0.00098 -0.00080 -0.00175
S15 0.00017 -0.00265 0.00301
S16 -0.00086 -0.00136 -0.00078
S17 0.00090 0.00022 0.00044
S18 -0.00126 0.00119 0.00092
S19 0.00055 -0.00073 -0.00119
S20 0.00017 -0.00003 -0.00030
S21 0.00051 0.00141 -0.00002
S22 -0.00058 -0.00044 -0.00280
S23 0.00097 0.00073 -0.00172
S24 -0.00262 -0.00314 -0.00060
S25 0.00161 0.00076 -0.00010
S26 -0.00115 -0.00002 0.00039
S27 -0.00011 0.00096 -0.00030
S28 -0.00003 -0.00093 0.00025
S29 0.00024 0.00030 0.00111
S30 -0.00055 -0.00052 -0.00143
S31 -0.00030 -0.00095 -0.00112
S32 -0.00076 -0.00213 -0.00726
Cl1 0.00181 -0.00121 -0.00082
Cl2 0.00125 0.00043 0.00065
Cl3 -0.00107 -0.00036 0.00160
Cl4 0.00347 0.00607 -0.00425
Cl5 0.00153 0.00030 -0.00026
Cl6 0.01140 0.01144 0.04206
Cl7 -0.00109 -0.00081 0.00049
Cl8 0.00154 0.00149 0.00003
Ti1 -0.00150 0.00072 0.00095
Ti2 0.00016 -0.00099 -0.00060
Ti3 0.00332 -0.00122 -0.00933
Ti4 0.00072 0.00272 0.00087
Ti5 -0.00025 0.00024 0.00100
Ti6 -0.00338 0.00043 0.00095
Ti7 -0.00159 0.00000 -0.00022
Ti8 -0.00065 0.00025 0.00051
V1 0.00076 -0.00191 -0.00033
V2 -0.00597 -0.00787 -0.00556
Nb1 -0.00234 -0.00073 -0.00203
Nb2 0.00004 -0.00032 0.00102
Ta1 -0.00213 0.00087 0.00026
Ta2 0.00101 -0.00063 0.00061

Cl7 moved by 0.01500 -0.00026 -0.00020
P1 0.01116 -0.00469 -0.00216
P2 0.00071 0.00064 -0.00059
S1 0.00322 0.00343 -0.00035
S2 -0.00220 -0.00128 0.00128
S3 -0.00073 -0.00016 -0.00137
S4 0.00446 -0.00420 -0.00359
S5 -0.00179 0.00058 0.00116
S6 0.00120 -0.00105 -0.00076
S7 0.00035 0.00348 -0.00021
S8 -0.00236 -0.00096 0.00000
S9 0.00192 0.00018 0.00180
S10 -0.00191 -0.00035 0.00081
S11 0.00038 -0.00074 -0.00079
S12 -0.00019 -0.00056 0.00084
S13 0.00041 0.00131 0.00111
S14 -0.00024 -0.00073 -0.00120
S15 -0.00267 -0.00421 0.00014
S16 -0.00328 -0.00035 -0.00281
S17 0.00036 0.00007 0.00032
S18 0.00150 -0.00244 -0.00185
S19 -0.00074 -0.00113 -0.00390
S20 -0.00022 -0.00029 -0.00015
S21 0.00073 0.00138 0.00006
S22 0.00507 -0.00061 -0.00197
S23 0.00083 0.00114 0.00119
S24 -0.00179 -0.00062 -0.00009
S25 0.00095 0.00080 -0.00019
S26 -0.00170 -0.00043 -0.00044
S27 -0.00171 -0.00155 -0.00045
S28 -0.00006 0.00095 -0.00089
S29 0.00020 0.00028 0.00142
S30 -0.00069 0.00010 -0.00159
S31 -0.00060 -0.00147 -0.00143
S32 -0.00099 -0.00017 -0.00018
Cl1 0.00054 -0.00008 -0.00117
Cl2 0.00334 -0.00211 0.00114
Cl3 -0.00028 -0.00121 0.00143
Cl4 0.00431 0.00020 -0.00026
Cl5 0.00513 0.00569 0.00419
Cl6 0.00138 0.00155 0.00139
Cl7 -0.06622 -0.01325 -0.01163
Cl8 0.00179 0.00056 0.00120
Ti1 -0.00224 -0.00013 0.00048
Ti2 0.00105 0.00105 -0.00137
Ti3 0.00044 0.00265 -0.00092
Ti4 0.00118 0.00388 0.00176
Ti5 0.00146 0.00012 0.00041
Ti6 0.01345 0.00002 0.02072
Ti7 0.00183 0.00194 -0.00198
Ti8 0.01899 0.01942 -0.00390
V1 0.00146 -0.00090 -0.00069
V2 -0.00114 -0.00135 0.00006
Nb1 -0.00099 -0.00093 0.00291
Nb2 0.00138 -0.00172 0.00281
Ta1 0.00095 0.00010 -0.00069
Ta2 0.00266 -0.00182 0.00088

Cl7 moved by -0.01500 0.00026 0.00020
P1 -0.01532 0.00582 0.00664
P2 0.00057 0.00043 -0.00080
S1 0.00059 -0.00054 0.00008
S2 -0.00292 -0.00049 0.00123
S3 -0.00076 0.00023 -0.00181
S4 -0.00101 0.00467 0.00435
S5 0.00004 0.00045 0.00093
S6 0.00203 0.00030 -0.00039
S7 0.00148 -0.00201 0.00040
S8 0.00142 -0.00061 -0.00188
S9 -0.00049 0.00005 -0.00196
S10 -0.00149 -0.00037 0.00048
S11 -0.00011 -0.00132 0.00003
S12 -0.00009 0.00107 0.00059
S13 0.00221 0.00101 0.00090
S14 -0.00050 -0.00101 -0.00158
S15 0.00045 -0.00263 0.00059
S16 0.00067 -0.00218 -0.00185
S17 0.00083 0.00049 0.00039
S18 -0.00475 0.00398 0.00425
S19 0.00151 -0.00024 0.00146
S20 0.00016 0.00001 0.00039
S21 0.00091 0.00125 0.00004
S22 -0.00615 -0.00057 -0.00291
S23 0.00115 0.00035 -0.00470
S24 -0.00185 -0.00037 0.00126
S25 0.00148 0.00089 0.00024
S26 -0.00069 0.00044 0.00127
S27 0.00139 0.00299 -0.00025
S28 -0.00002 0.00005 0.00167
S29 0.00041 0.00030 0.00145
S30 -0.00047 -0.00066 -0.00137
S31 0.00012 -0.00062 -0.00072
S32 -0.00126 0.00113 0.00006
Cl1 0.00088 0.00001 -0.00093
Cl2 -0.00120 0.00262 0.00028
Cl3 -0.00026 -0.00115 0.00168
Cl4 -0.00029 -0.00075 0.00314
Cl5 -0.00206 -0.00537 -0.00429
Cl6 0.00141 0.00168 0.00156
Cl7 0.06417 0.01189 0.01309
Cl8 0.00184 0.00081 0.00100
Ti1 -0.00010 0.00075 0.00152
Ti2 0.00013 -0.00259 0.00035
Ti3 -0.00006 0.00224 -0.00335
Ti4 0.00104 0.00209 0.00152
Ti5 -0.00130 0.00071 0.00074
Ti6 -0.02033 0.00122 -0.02008
Ti7 0.00125 -0.00283 -0.00072
Ti8 -0.01800 -0.01787 0.00499
V1 0.00055 -0.00161 -0.00072
V2 -0.00212 -0.00139 -0.00111
Nb1 -0.00376 -0.00214 -0.00582
Nb2 0.00035 -0.00123 -0.00280
Ta1 -0.00175 0.00037 0.00036
Ta2 0.00009 0.00020 0.00111

Cl7 moved by 0.00499 0.01414 -0.00021
P1 -0.00348 -0.00204 0.00036
P2 0.00055 0.00017 -0.00068
S1 0.00433 0.00544 -0.00069
S2 -0.00290 -0.00061 0.00116
S3 -0.00115 0.00085 -0.00150
S4 -0.00088 0.00445 0.00409
S5 -0.00176 0.00101 0.00104
S6 0.00190 0.00018 -0.00048
S7 0.00334 0.00736 -0.00149
S8 -0.00020 -0.00062 -0.00130
S9 0.00156 -0.00012 0.00095
S10 -0.00209 -0.00034 0.00064
S11 0.00012 -0.00167 -0.00027
S12 -0.00070 0.00086 0.00055
S13 0.00091 0.00135 0.00116
S14 -0.00018 -0.00105 -0.00156
S15 -0.00188 -0.00034 -0.00625
S16 0.00011 -0.00181 -0.00217
S17 0.00047 -0.00006 0.00041
S18 -0.00169 -0.00070 0.00118
S19 0.00029 -0.00083 -0.00014
S20 -0.00007 -0.00031 0.00026
S21 0.00081 0.00128 0.00023
S22 -0.00114 0.00058 -0.00231
S23 0.00154 0.00012 -0.00334
S24 -0.00161 -0.00054 0.00039
S25 0.00116 0.00087 -0.00015
S26 -0.00077 0.00018 0.00091
S27 -0.00083 0.00794 0.00118
S28 0.00018 -0.00018 0.00085
S29 0.00023 0.00056 0.00183
S30 -0.00113 -0.00046 -0.00096
S31 0.00036 0.00394 -0.00891
S32 -0.00114 0.00044 -0.00005
Cl1 0.00070 0.00073 -0.00243
Cl2 0.00131 -0.00210 -0.00045
Cl3 -0.00051 -0.00027 -0.00005
Cl4 0.00548 -0.00156 -0.00117
Cl5 0.00625 0.00509 0.00656
Cl6 0.00183 0.00164 0.00112
Cl7 -0.03487 -0.07012 0.00451
Cl8 0.00087 0.00136 0.00204
Ti1 -0.00054 0.00007 0.00125
Ti2 0.00091 -0.00302 0.00018
Ti3 0.00078 -0.00011 0.00089
Ti4 0.00322 0.00164 0.00579
Ti5 0.00087 -0.00008 -0.00058
Ti6 -0.00192 0.00879 0.01070
Ti7 0.00305 -0.00026 -0.00162
Ti8 0.02061 0.04104 -0.00641
V1 0.00204 -0.00257 -0.00121
V2 -0.00183 -0.00051 0.00032
Nb1 -0.00376 -0.00202 -0.00502
Nb2 0.00094 -0.00064 0.00007
Ta1 -0.00061 -0.00300 0.00013
Ta2 0.00099 -0.00004 0.00040

Cl7 moved by -0.00499 -0.01414 0.00021
P1 -0.00025 0.00282 0.00378
P2 0.00074 0.00088 -0.00072
S1 -0.00044 -0.00248 0.00043
S2 -0.00223 -0.00118 0.00134
S3 -0.00029 -0.00078 -0.00162
S4 0.00434 -0.00400 -0.00335
S5 0.00003 0.00002 0.00106
S6 0.00132 -0.00094 -0.00069
S7 -0.00163 -0.00602 0.00176
S8 -0.00085 -0.00090 -0.00053
S9 -0.00017 0.00033 -0.00118
S10 -0.00130 -0.00042 0.00063
S11 0.00014 -0.00040 -0.00049
S12 0.00041 -0.00033 0.00089
S13 0.00173 0.00097 0.00089
S14 -0.00058 -0.00071 -0.00125
S15 -0.00035 -0.00664 0.00715
S16 -0.00276 -0.00069 -0.00247
S17 0.00070 0.00057 0.00032
S18 -0.00174 0.00238 0.00135
S19 0.00047 -0.00057 -0.00236
S20 0.00002 0.00005 -0.00001
S21 0.00084 0.00140 -0.00014
S22 -0.00016 -0.00172 -0.00257
S23 0.00045 0.00119 -0.00008
S24 -0.00204 -0.00043 0.00081
S25 0.00127 0.00083 0.00016
S26 -0.00162 -0.00019 -0.00008
S27 0.00057 -0.00663 -0.00191
S28 -0.00027 0.00118 -0.00007
S29 0.00040 0.00001 0.00107
S30 -0.00005 -0.00009 -0.00200
S31 -0.00097 -0.00593 0.00666
S32 -0.00112 0.00055 -0.00007
Cl1 0.00077 -0.00084 0.00037
Cl2 0.00095 0.00260 0.00194
Cl3 -0.00001 -0.00214 0.00317
Cl4 -0.00134 0.00108 0.00394
Cl5 -0.00334 -0.00481 -0.00680
Cl6 0.00094 0.00160 0.00179
Cl7 0.03429 0.07182 -0.00469
Cl8 0.00277 0.00001 0.00016
Ti1 -0.00181 0.00057 0.00073
Ti2 0.00031 0.00152 -0.00123
Ti3 -0.00032 0.00499 -0.00530
Ti4 -0.00096 0.00444 -0.00253
Ti5 -0.00074 0.00089 0.00176
Ti6 -0.00461 -0.00746 -0.00897
Ti7 0.00001 -0.00073 -0.00102
Ti8 -0.02143 -0.04214 0.00834
V1 -0.00003 0.00009 -0.00017
V2 -0.00140 -0.00223 -0.00139
Nb1 -0.00097 -0.00103 0.00213
Nb2 0.00078 -0.00232 -0.00015
Ta1 -0.00024 0.00348 -0.00043
Ta2 0.00184 -0.00158 0.00156

Cl7 moved by 0.00503 0.00203 0.01399
P1 -0.00338 -0.00245 0.00057
P2 0.00071 0.00071 -0.00090
S1 0.00276 0.00257 -0.00047
S2 -0.00284 -0.00054 0.00137
S3 -0.00074 0.00017 -0.00198
S4 -0.00107 0.00430 0.00459
S5 -0.00126 0.00066 0.00118
S6 0.00203 0.00015 -0.00035
S7 0.00142 -0.00042 -0.00040
S8 0.00076 -0.00025 -0.00155
S9 0.00303 0.00002 0.00366
S10 -0.00148 -0.00049 0.00061
S11 -0.00053 -0.00074 0.00048
S12 -0.00001 0.00027 0.00030
S13 0.00045 0.00126 0.00156
S14 -0.00103 -0.00051 -0.00137
S15 -0.00088 -0.01115 0.00750
S16 -0.00047 -0.00200 -0.00309
S17 0.00047 0.00007 0.00035
S18 -0.00157 0.00059 -0.00005
S19 -0.00054 0.00177 0.00500
S20 -0.00004 -0.00024 0.00019
S21 0.00071 0.00184 0.00018
S22 -0.00124 -0.00021 -0.00164
S23 0.00381 -0.00091 0.00636
S24 -0.00182 -0.00061 0.00048
S25 0.00106 0.00076 -0.00030
S26 -0.00157 0.00069 0.00133
S27 -0.00020 0.00190 -0.00081
S28 -0.00037 0.00000 0.00130
S29 0.00024 0.00047 0.00138
S30 0.00037 -0.00080 -0.00127
S31 0.00063 -0.00727 0.00520
S32 -0.00084 0.00020 -0.00018
Cl1 0.00054 -0.00118 0.00032
Cl2 0.00369 -0.00223 -0.00051
Cl3 -0.00023 -0.00230 0.00300
Cl4 0.00219 -0.00131 0.00007
Cl5 0.00610 0.00773 0.00293
Cl6 0.00081 0.00176 0.00163
Cl7 -0.03648 -0.00749 -0.07114
Cl8 0.00265 0.00017 0.00073
Ti1 -0.00055 0.00052 0.00079
Ti2 0.00031 -0.00240 -0.00025
Ti3 0.00122 0.00665 -0.00375
Ti4 0.00019 0.00554 -0.00223
Ti5 0.00109 -0.00089 0.00055
Ti6 0.01711 0.00245 0.04246
Ti7 0.00135 -0.00017 -0.00090
Ti8 0.00369 0.01126 0.00626
V1 0.00090 -0.00055 0.00002
V2 -0.00051 -0.00210 -0.00168
Nb1 -0.00378 -0.00190 -0.00615
Nb2 0.00230 -0.00190 0.00003
Ta1 -0.00064 -0.00030 0.00070
Ta2 0.00155 -0.00120 -0.00217

Cl7 moved by -0.00503 -0.00203 -0.01399
P1 -0.00037 0.00319 0.00362
P2 0.00057 0.00033 -0.00050
S1 0.00101 0.00024 0.00020
S2 -0.00229 -0.00124 0.00114
S3 -0.00073 -0.00009 -0.00116
S4 0.00454 -0.00388 -0.00387
S5 -0.00045 0.00039 0.00092
S6 0.00120 -0.00091 -0.00082
S7 0.00037 0.00195 0.00060
S8 -0.00178 -0.00127 -0.00028
S9 -0.00154 0.00022 -0.00375
S10 -0.00192 -0.00025 0.00064
S11 0.00081 -0.00135 -0.00125
S12 -0.00031 0.00027 0.00112
S13 0.00218 0.00107 0.00047
S14 0.00026 -0.00126 -0.00146
S15 -0.00163 0.00408 -0.00671
S16 -0.00223 -0.00048 -0.00156
S17 0.00069 0.00042 0.00038
S18 -0.00188 0.00108 0.00258
S19 0.00136 -0.00322 -0.00753
S20 -0.00003 -0.00003 0.00007
S21 0.00094 0.00083 -0.00008
S22 -0.00004 -0.00096 -0.00322
S23 -0.00191 0.00248 -0.01008
S24 -0.00184 -0.00036 0.00072
S25 0.00135 0.00094 0.00029
S26 -0.00080 -0.00070 -0.00051
S27 -0.00008 -0.00036 0.00009
S28 0.00026 0.00100 -0.00050
S29 0.00040 0.00010 0.00153
S30 -0.00155 0.00025 -0.00171
S31 -0.00136 0.00538 -0.00760
S32 -0.00144 0.00081 0.00006
Cl1 0.00092 0.00111 -0.00242
Cl2 -0.00142 0.00276 0.00205
Cl3 -0.00030 -0.00006 0.00006
Cl4 0.00197 0.00088 0.00275
Cl5 -0.00310 -0.00746 -0.00296
Cl6 0.00198 0.00147 0.00129
Cl7 0.03590 0.00506 0.07575
Cl8 0.00095 0.00122 0.00150
Ti1 -0.00180 0.00009 0.00122
Ti2 0.00092 0.00091 -0.00079
Ti3 -0.00077 -0.00190 -0.00048
Ti4 0.00215 0.00040 0.00557
Ti5 -0.00097 0.00171 0.00056
Ti6 -0.02558 -0.00099 -0.04463
Ti7 0.00174 -0.00081 -0.00171
Ti8 -0.00225 -0.00882 -0.00527
V1 0.00112 -0.00191 -0.00140
V2 -0.00274 -0.00060 0.00068
Nb1 -0.00096 -0.00115 0.00328
Nb2 -0.00061 -0.00102 -0.00013
Ta1 -0.00016 0.00075 -0.00098
Ta2 0.00128 -0.00038 0.00416

Cl8 moved by 0.01500 -0.00026 -0.00020
P1 -0.00193 0.00052 0.00203
P2 0.00570 0.00762 -0.00205
S1 0.00202 0.00172 -0.00025
S2 0.00030 -0.00009 0.00425
S3 -0.00052 0.00017 -0.00208
S4 0.00205 0.00047 0.00059
S5 -0.00095 0.00041 0.00100
S6 0.00062 -0.00041 -0.00058
S7 0.00076 0.00065 -0.00053
S8 -0.00186 -0.00040 -0.00063
S9 0.00101 0.00009 0.00001
S10 -0.00168 -0.00044 0.00070
S11 0.00361 -0.00357 -0.00290
S12 -0.00111 -0.00036 -0.00150
S13 0.00135 0.00087 0.00056
S14 -0.00037 -0.00097 -0.00147
S15 -0.00128 -0.00341 0.00034
S16 -0.00140 -0.00145 -0.00239
S17 0.00073 -0.00009 0.00056
S18 -0.00189 0.00077 0.00121
S19 0.00091 -0.00172 -0.00169
S20 -0.00101 -0.00045 0.00104
S21 0.00064 0.00111 0.00018
S22 -0.00079 -0.00057 -0.00236
S23 0.00075 -0.00308 0.00028
S24 -0.00188 0.00040 0.00103
S25 0.00175 -0.00077 -0.00134
S26 0.00192 0.00241 0.00055
S27 -0.00010 0.00047 -0.00063
S28 0.00046 0.00039 0.00068
S29 0.00326 -0.00014 0.00135
S30 -0.00302 -0.00015 -0.00081
S31 0.00909 -0.00930 0.00667
S32 -0.00042 0.00114 0.00022
Cl1 0.00005 0.00064 -0.00356
Cl2 -0.00149 0.00245 0.00009
Cl3 0.00260 0.00096 0.00033
Cl4 0.00192 -0.00033 0.00161
Cl5 0.00165 -0.00095 0.00025
Cl6 0.00061 0.00096 0.00219
Cl7 -0.00120 -0.00192 0.00156
Cl8 -0.08851 0.02250 -0.00131
Ti1 -0.00154 0.00021 0.00203
Ti2 0.00092 -0.00115 -0.00090
Ti3 0.00118 0.00128 -0.00129
Ti4 0.04844 -0.01898 -0.01679
Ti5 -0.00001 0.00217 -0.00002
Ti6 0.00021 0.00538 -0.00222
Ti7 0.00193 0.00043 -0.00170
Ti8 0.00086 0.00192 0.00030
V1 0.02043 -0.00364 0.01776
V2 -0.00140 -0.00085 -0.00030
Nb1 -0.00472 -0.00245 -0.00190
Nb2 0.00104 -0.00190 -0.00070
Ta1 -0.00057 -0.00002 0.00162
Ta2 0.00094 0.00141 0.00089

Cl8 moved by -0.01500 0.00026 0.00020
P1 -0.00203 0.00029 0.00220
P2 -0.00445 -0.00635 0.00070
S1 0.00177 0.00111 -0.00002
S2 -0.00548 -0.00172 -0.00184
S3 -0.00099 -0.00011 -0.00117
S4 0.00143 -0.00002 0.00013
S5 -0.00079 0.00061 0.00107
S6 0.00263 -0.00034 -0.00059
S7 0.00114 0.00072 0.00060
S8 0.00084 -0.00110 -0.00124
S9 0.00040 0.00013 -0.00020
S10 -0.00173 -0.00033 0.00055
S11 -0.00330 0.00147 0.00212
S12 0.00084 0.00088 0.00289
S13 0.00128 0.00143 0.00145
S14 -0.00041 -0.00080 -0.00135
S15 -0.00099 -0.00328 0.00030
S16 -0.00125 -0.00106 -0.00224
S17 0.00046 0.00068 0.00014
S18 -0.00152 0.00087 0.00130
S19 -0.00014 0.00035 -0.00077
S20 0.00100 0.00017 -0.00079
S21 0.00098 0.00150 -0.00009
S22 -0.00053 -0.00058 -0.00249
S23 0.00113 0.00460 -0.00380
S24 -0.00174 -0.00145 0.00015
S25 0.00062 0.00251 0.00146
S26 -0.00434 -0.00248 0.00025
S27 -0.00022 0.00081 -0.00012
S28 -0.00056 0.00060 0.00013
S29 -0.00279 0.00073 0.00152
S30 0.00187 -0.00039 -0.00215
S31 -0.00953 0.00709 -0.00871
S32 -0.00184 -0.00017 -0.00033
Cl1 0.00123 -0.00063 0.00143
Cl2 0.00369 -0.00186 0.00135
Cl3 -0.00306 -0.00326 0.00279
Cl4 0.00207 -0.00014 0.00138
Cl5 0.00148 0.00133 -0.00024
Cl6 0.00223 0.00223 0.00083
Cl7 -0.00112 -0.00002 -0.00058
Cl8 0.08937 -0.01941 0.00422
Ti1 -0.00078 0.00041 -0.00002
Ti2 0.00034 -0.00033 -0.00013
Ti3 -0.00096 0.00358 -0.00288
Ti4 -0.04362 0.02310 0.01857
Ti5 0.00020 -0.00137 0.00115
Ti6 -0.00665 -0.00422 0.00364
Ti7 0.00116 -0.00137 -0.00091
Ti8 0.00050 0.00043 0.00068
V1 -0.01821 0.00113 -0.01841
V2 -0.00190 -0.00185 -0.00075
Nb1 0.00001 -0.00063 -0.00098
Nb2 0.00062 -0.00101 0.00067
Ta1 -0.00016 0.00051 -0.00201
Ta2 0.00182 -0.00298 0.00112

Cl8 moved by 0.00499 0.01414 -0.00021
P1 -0.00142 0.00121 0.00274
P2 0.00631 0.00740 -0.00544
S1 0.00174 0.00128 -0.00013
S2 -0.00147 -0.00097 0.00280
S3 -0.00089 -0.00007 -0.00144
S4 0.00164 0.00029 0.00049
S5 -0.00101 0.00059 0.00121
S6 0.00145 -0.00047 -0.00044
S7 0.00094 0.00056 0.00022
S8 -0.00090 -0.00226 -0.00061
S9 0.00064 0.00006 -0.00022
S10 -0.00179 -0.00039 0.00044
S11 -0.00211 -0.00164 0.00020
S12 -0.00010 0.00062 0.00229
S13 0.00119 0.00119 0.00122
S14 -0.00049 -0.00101 -0.00117
S15 -0.00107 -0.00346 0.00028
S16 -0.00144 -0.00151 -0.00242
S17 0.00016 0.00043 0.00041
S18 -0.00211 0.00104 0.00112
S19 -0.00016 -0.00061 -0.00141
S20 -0.00024 -0.00068 0.00030
S21 0.00088 0.00153 0.00001
S22 -0.00067 -0.00031 -0.00210
S23 -0.00211 0.00435 -0.00063
S24 -0.00212 0.00687 0.00209
S25 0.00085 0.00086 0.00021
S26 0.00143 0.00484 0.00137
S27 -0.00032 0.00063 -0.00034
S28 -0.00011 0.00111 -0.00017
S29 0.00055 -0.00003 0.00120
S30 -0.00095 0.00042 -0.00212
S31 -0.00276 -0.00216 -0.00298
S32 -0.00031 0.00194 0.00268
Cl1 -0.00003 0.00024 0.00101
Cl2 -0.00012 0.00417 -0.00609
Cl3 0.00091 -0.00201 -0.00001
Cl4 0.00192 -0.00017 0.00122
Cl5 0.00155 0.00062 -0.00012
Cl6 0.00174 0.00264 0.00047
Cl7 -0.00130 -0.00060 0.00026
Cl8 -0.00877 -0.03993 -0.00112
Ti1 -0.00062 0.00000 0.00062
Ti2 0.00037 -0.00023 -0.00160
Ti3 0.00034 0.00360 -0.00206
Ti4 0.00152 0.01401 0.00438
Ti5 0.00046 0.00015 0.00074
Ti6 -0.00282 -0.00070 0.00149
Ti7 0.00272 -0.00129 -0.00213
Ti8 0.00067 0.00094 0.00050
V1 0.00522 0.00461 0.00473
V2 -0.00150 -0.00158 0.00032
Nb1 -0.00297 -0.00142 -0.00166
Nb2 0.00472 -0.00426 -0.00096
Ta1 -0.00001 0.00065 -0.00046
Ta2 0.00280 -0.00109 0.00077

Cl8 moved by -0.00499 -0.01414 0.00021
P1 -0.00251 -0.00041 0.00150
P2 -0.00485 -0.00601 0.00393
S1 0.00204 0.00157 -0.00014
S2 -0.00366 -0.00081 -0.00034
S3 -0.00058 0.00013 -0.00181
S4 0.00185 0.00019 0.00022
S5 -0.00073 0.00042 0.00087
S6 0.00175 -0.00029 -0.00076
S7 0.00095 0.00082 -0.00011
S8 -0.00014 0.00076 -0.00123
S9 0.00077 0.00016 0.00003
S10 -0.00163 -0.00045 0.00075
S11 0.00234 -0.00039 -0.00094
S12 -0.00018 -0.00009 -0.00084
S13 0.00143 0.00111 0.00078
S14 -0.00035 -0.00081 -0.00168
S15 -0.00115 -0.00330 0.00042
S16 -0.00121 -0.00100 -0.00222
S17 0.00104 0.00017 0.00029
S18 -0.00131 0.00058 0.00139
S19 0.00091 -0.00075 -0.00104
S20 0.00024 0.00037 -0.00003
S21 0.00073 0.00107 0.00010
S22 -0.00065 -0.00085 -0.00273
S23 0.00414 -0.00284 -0.00299
S24 -0.00152 -0.00759 -0.00088
S25 0.00157 0.00081 -0.00013
S26 -0.00400 -0.00503 -0.00054
S27 0.00002 0.00066 -0.00040
S28 0.00001 -0.00009 0.00095
S29 0.00007 0.00059 0.00163
S30 -0.00020 -0.00096 -0.00088
S31 0.00208 0.00014 0.00069
S32 -0.00195 -0.00092 -0.00270
Cl1 0.00139 -0.00026 -0.00312
Cl2 0.00237 -0.00378 0.00774
Cl3 -0.00147 -0.00034 0.00310
Cl4 0.00213 -0.00032 0.00170
Cl5 0.00158 -0.00021 0.00011
Cl6 0.00109 0.00059 0.00249
Cl7 -0.00104 -0.00127 0.00073
Cl8 0.01236 0.04092 0.00334
Ti1 -0.00171 0.00060 0.00139
Ti2 0.00092 -0.00115 0.00053
Ti3 -0.00006 0.00133 -0.00216
Ti4 0.00071 -0.00797 -0.00109
Ti5 -0.00026 0.00069 0.00038
Ti6 -0.00377 0.00173 0.00002
Ti7 0.00043 0.00034 -0.00042
Ti8 0.00059 0.00140 0.00045
V1 -0.00327 -0.00713 -0.00612
V2 -0.00178 -0.00113 -0.00135
Nb1 -0.00175 -0.00167 -0.00119
Nb2 -0.00292 0.00130 0.00088
Ta1 -0.00075 -0.00014 0.00013
Ta2 -0.00006 -0.00053 0.00127

Cl8 moved by 0.00503 0.00203 0.01399
P1 -0.00156 0.00155 0.00100
P2 0.00188 0.00185 0.00015
S1 0.00148 0.00130 -0.00001
S2 0.00112 -0.00009 0.00587
S3 -0.00120 0.00003 -0.00113
S4 0.00195 0.00034 0.00060
S5 -0.00080 0.00062 0.00115
S6 0.00094 -0.00070 -0.00007
S7 0.00092 0.00042 0.00068
S8 -0.00033 -0.00114 0.00160
S9 0.00045 0.00006 -0.00032
S10 -0.00193 -0.00080 0.00041
S11 -0.00099 -0.00136 -0.00003
S12 -0.00050 0.00213 0.00476
S13 0.00111 0.00129 0.00113
S14 -0.00053 -0.00104 -0.00129
S15 -0.00121 -0.00366 0.00061
S16 -0.00139 -0.00155 -0.00168
S17 0.00042 0.00028 0.00029
S18 -0.00201 0.00082 0.00113
S19 0.00014 -0.00069 -0.00133
S20 -0.00019 -0.00005 0.00027
S21 0.00074 0.00146 0.00006
S22 -0.00074 -0.00038 -0.00242
S23 -0.00048 0.00369 -0.00416
S24 -0.00210 0.00090 0.00076
S25 0.00073 0.00099 -0.00002
S26 -0.00015 0.00129 0.00049
S27 -0.00033 0.00066 -0.00037
S28 -0.00012 0.00072 0.00014
S29 0.00058 0.00009 0.00108
S30 -0.00135 0.00019 -0.00139
S31 0.00353 -0.00376 -0.00480
S32 -0.00048 0.00342 0.00041
Cl1 -0.00282 0.00214 0.00556
Cl2 0.00230 -0.00686 0.00517
Cl3 -0.00188 -0.00210 0.00039
Cl4 0.00204 -0.00048 0.00175
Cl5 0.00157 0.00035 -0.00023
Cl6 0.00071 -0.00103 0.00319
Cl7 -0.00109 -0.00038 0.00020
Cl8 -0.02935 -0.00133 -0.06491
Ti1 0.00087 -0.00083 0.00017
Ti2 0.00065 0.00003 -0.00351
Ti3 0.00132 0.00442 -0.00358
Ti4 0.00729 0.00328 0.01062
Ti5 0.00015 0.00039 0.00086
Ti6 -0.00512 0.00062 0.00396
Ti7 0.00251 -0.00162 -0.00164
Ti8 0.00051 0.00131 -0.00009
V1 0.02181 -0.00099 0.03904
V2 -0.00130 -0.00086 -0.00017
Nb1 -0.00321 -0.00189 -0.00147
Nb2 0.00216 -0.00249 0.00025
Ta1 0.00073 0.00055 -0.00062
Ta2 0.00257 -0.00113 0.00144

Cl8 moved by -0.00503 -0.00203 -0.01399
P1 -0.00236 -0.00071 0.00320
P2 -0.00064 -0.00079 -0.00153
S1 0.00229 0.00152 -0.00025
S2 -0.00642 -0.00174 -0.00361
S3 -0.00027 0.00000 -0.00213
S4 0.00152 0.00016 0.00011
S5 -0.00092 0.00040 0.00093
S6 0.00225 -0.00006 -0.00115
S7 0.00099 0.00094 -0.00063
S8 -0.00073 -0.00036 -0.00334
S9 0.00095 0.00018 0.00011
S10 -0.00151 -0.00011 0.00072
S11 0.00121 -0.00069 -0.00072
S12 0.00024 -0.00151 -0.00323
S13 0.00153 0.00102 0.00089
S14 -0.00037 -0.00082 -0.00162
S15 -0.00107 -0.00303 0.00001
S16 -0.00125 -0.00097 -0.00295
S17 0.00077 0.00028 0.00042
S18 -0.00142 0.00076 0.00138
S19 0.00063 -0.00068 -0.00110
S20 0.00016 -0.00023 0.00003
S21 0.00090 0.00117 0.00005
S22 -0.00060 -0.00082 -0.00244
S23 0.00236 -0.00215 0.00054
S24 -0.00153 -0.00193 0.00043
S25 0.00168 0.00070 0.00005
S26 -0.00223 -0.00127 0.00034
S27 0.00005 0.00060 -0.00042
S28 0.00003 0.00029 0.00067
S29 0.00005 0.00048 0.00179
S30 0.00019 -0.00076 -0.00159
S31 -0.00419 0.00169 0.00253
S32 -0.00182 -0.00233 -0.00049
Cl1 0.00427 -0.00228 -0.00789
Cl2 -0.00010 0.00727 -0.00360
Cl3 0.00130 -0.00025 0.00274
Cl4 0.00195 0.00002 0.00124
Cl5 0.00157 0.00003 0.00021
Cl6 0.00214 0.00431 -0.00023
Cl7 -0.00123 -0.00154 0.00076
Cl8 0.03166 0.00265 0.06392
Ti1 -0.00323 0.00146 0.00184
Ti2 0.00072 -0.00133 0.00241
Ti3 -0.00112 0.00046 -0.00055
Ti4 -0.00530 0.00285 -0.00729
Ti5 0.00003 0.00043 0.00026
Ti6 -0.00138 0.00047 -0.00245
Ti7 0.00070 0.00064 -0.00076
Ti8 0.00084 0.00105 0.00110
V1 -0.01807 -0.00151 -0.03703
V2 -0.00202 -0.00187 -0.00090
Nb1 -0.00148 -0.00115 -0.00143
Nb2 -0.00048 -0.00041 -0.00027
Ta1 -0.00143 -0.00006 0.00028
Ta2 0.00021 -0.00048 0.00057

Ti1 moved by 0.01500 -0.00026 -0.00020
P1 0.00797 -0.00609 -0.00599
P2 0.00040 -0.00008 -0.00123
S1 0.03450 0.00116 0.03109
S2 -0.00115 -0.00226 0.00068
S3 0.01058 0.01290 -0.00068
S4 0.00399 0.00526 0.00425
S5 0.00619 -0.00193 -0.01183
S6 0.00021 -0.00116 -0.00069
S7 0.00156 0.00132 -0.00063
S8 -0.00266 -0.00435 0.00081
S9 0.03152 0.02844 -0.00380
S10 -0.00188 0.00003 0.00123
S11 0.01099 0.00084 0.00991
S12 0.00015 -0.00046 0.00118
S13 0.00830 -0.01101 0.00004
S14 0.00073 -0.00039 -0.00116
S15 -0.00042 -0.00239 -0.00001
S16 -0.00427 0.00070 -0.00504
S17 0.00134 -0.00045 0.00264
S18 -0.00167 0.00095 0.00134
S19 0.00102 0.00041 -0.00097
S20 0.00019 0.00000 0.00001
S21 0.00042 0.00161 -0.00066
S22 -0.00039 -0.00049 -0.00247
S23 0.00137 0.00033 -0.00137
S24 -0.00180 -0.00016 0.00071
S25 0.00182 0.00272 -0.00088
S26 -0.00112 0.00046 -0.00064
S27 0.00023 0.00079 0.00095
S28 0.00013 0.00170 -0.00113
S29 -0.00014 -0.00052 0.00204
S30 -0.00042 -0.00001 -0.00191
S31 0.00022 -0.00100 -0.00043
S32 -0.00109 0.00059 0.00028
Cl1 0.00899 0.00585 0.00648
Cl2 0.00096 0.00034 0.00117
Cl3 0.00108 -0.00024 0.00194
Cl4 0.00175 0.00016 0.00169
Cl5 0.00159 0.00038 0.00005
Cl6 0.00151 0.00284 0.00165
Cl7 -0.00219 0.00010 0.00138
Cl8 0.00147 0.00143 0.00335
Ti1 -0.09212 -0.02650 -0.02211
Ti2 0.00092 0.00611 -0.00149
Ti3 -0.00638 -0.00482 0.00167
Ti4 -0.00618 0.00570 -0.00807
Ti5 -0.00119 -0.00025 -0.00036
Ti6 -0.00335 0.00022 0.00020
Ti7 0.00141 0.00011 -0.00239
Ti8 0.00079 0.00058 0.00050
V1 0.00039 -0.00123 -0.00159
V2 -0.00205 -0.00237 -0.00035
Nb1 -0.00016 -0.00098 0.01134
Nb2 0.00088 -0.00219 0.00076
Ta1 -0.00778 -0.00615 -0.00619
Ta2 -0.00712 -0.00660 -0.00529

Ti1 moved by -0.01500 0.00026 0.00020
P1 -0.01176 0.00686 0.01015
P2 0.00088 0.00114 -0.00018
S1 -0.03141 0.00206 -0.03280
S2 -0.00397 0.00047 0.00178
S3 -0.01206 -0.01263 -0.00253
S4 0.00079 -0.00489 -0.00357
S5 -0.00788 0.00300 0.01395
S6 0.00299 0.00039 -0.00050
S7 0.00033 0.00006 0.00072
S8 0.00163 0.00282 -0.00262
S9 -0.03076 -0.02949 0.00418
S10 -0.00154 -0.00085 -0.00004
S11 -0.01069 -0.00285 -0.01048
S12 -0.00039 0.00100 0.00026
S13 -0.00564 0.01337 0.00203
S14 -0.00157 -0.00144 -0.00170
S15 -0.00190 -0.00434 0.00064
S16 0.00163 -0.00320 0.00037
S17 -0.00015 0.00096 -0.00190
S18 -0.00177 0.00067 0.00117
S19 -0.00024 -0.00178 -0.00146
S20 -0.00024 -0.00030 0.00028
S21 0.00123 0.00106 0.00079
S22 -0.00091 -0.00069 -0.00238
S23 0.00056 0.00123 -0.00222
S24 -0.00183 -0.00082 0.00049
S25 0.00059 -0.00101 0.00086
S26 -0.00127 -0.00044 0.00145
S27 -0.00053 0.00051 -0.00173
S28 -0.00021 -0.00069 0.00192
S29 0.00076 0.00112 0.00085
S30 -0.00073 -0.00056 -0.00107
S31 -0.00091 -0.00110 -0.00184
S32 -0.00120 0.00043 -0.00038
Cl1 -0.00841 -0.00556 -0.00829
Cl2 0.00123 0.00017 0.00035
Cl3 -0.00169 -0.00208 0.00115
Cl4 0.00225 -0.00062 0.00130
Cl5 0.00155 0.00002 -0.00008
Cl6 0.00134 0.00037 0.00134
Cl7 -0.00014 -0.00199 -0.00040
Cl8 0.00215 -0.00004 -0.00113
Ti1 0.09038 0.02737 0.02448
Ti2 0.00036 -0.00738 0.00038
Ti3 0.00666 0.00976 -0.00583
Ti4 0.00855 0.00023 0.01140
Ti5 0.00135 0.00105 0.00146
Ti6 -0.00316 0.00088 0.00127
Ti7 0.00176 -0.00108 -0.00011
Ti8 0.00059 0.00175 0.00050
V1 0.00160 -0.00129 0.00022
V2 -0.00126 -0.00036 -0.00069
Nb1 -0.00457 -0.00208 -0.01405
Nb2 0.00082 -0.00072 -0.00083
Ta1 0.00701 0.00655 0.00579
Ta2 0.00984 0.00492 0.00722

Ti1 moved by 0.00499 0.01414 -0.00021
P1 0.00101 -0.00143 0.00012
P2 0.00040 0.00160 -0.00086
S1 0.01032 0.01003 0.00375
S2 -0.00348 0.00039 0.00111
S3 0.01532 0.04942 -0.00217
S4 0.00512 0.00222 0.00425
S5 0.00000 0.01170 0.00781
S6 0.00270 0.00010 -0.00029
S7 0.00144 -0.00093 0.00105
S8 -0.00003 -0.00043 -0.00119
S9 0.03321 0.04292 -0.00522
S10 -0.00323 -0.00002 0.00198
S11 0.00547 0.00980 0.00178
S12 -0.00084 -0.00093 0.00131
S13 0.00249 0.04255 0.00276
S14 0.00089 0.00032 -0.00109
S15 -0.00098 -0.00548 0.00015
S16 -0.00325 -0.00009 -0.00411
S17 0.00169 -0.00126 0.00282
S18 -0.00219 0.00071 0.00197
S19 0.00140 0.00153 -0.00025
S20 0.00048 -0.00070 0.00037
S21 0.00048 0.00061 0.00181
S22 0.00016 -0.00115 -0.00229
S23 0.00107 0.00293 -0.00062
S24 -0.00169 -0.00099 0.00065
S25 0.00231 0.00144 0.00040
S26 -0.00046 0.00010 0.00035
S27 0.00015 -0.00059 0.00237
S28 0.00085 0.00164 0.00070
S29 0.00009 0.00080 0.00205
S30 -0.00013 0.00007 -0.00169
S31 0.00003 0.00033 -0.00034
S32 -0.00120 0.00027 0.00035
Cl1 0.00136 0.00650 -0.00357
Cl2 0.00077 0.00069 0.00108
Cl3 -0.00012 -0.00117 0.00015
Cl4 0.00351 -0.00096 0.00101
Cl5 0.00156 0.00008 0.00057
Cl6 0.00249 0.00080 0.00093
Cl7 -0.00191 -0.00071 0.00117
Cl8 0.00158 0.00067 0.00078
Ti1 -0.05925 -0.16825 0.02194
Ti2 0.01022 -0.00230 0.00053
Ti3 -0.00574 0.00944 0.00146
Ti4 0.00228 0.00060 0.00524
Ti5 -0.00141 -0.00012 -0.00242
Ti6 -0.00367 -0.00024 -0.00032
Ti7 0.00180 0.00136 -0.00307
Ti8 -0.00001 0.00320 0.00034
V1 0.00132 -0.00177 -0.00110
V2 -0.00217 -0.00077 -0.00039
Nb1 -0.00389 -0.00281 0.00101
Nb2 0.00045 -0.00125 -0.00102
Ta1 -0.00857 -0.00139 -0.02288
Ta2 -0.01013 -0.00910 -0.02124

Ti1 moved by -0.00499 -0.01414 0.00021
P1 -0.00492 0.00229 0.00409
P2 0.00087 -0.00052 -0.00055
S1 -0.00650 -0.00714 -0.00370
S2 -0.00165 -0.00215 0.00137
S3 -0.01544 -0.04568 -0.00149
S4 -0.00168 -0.00195 -0.00347
S5 -0.00154 -0.01066 -0.00548
S6 0.00051 -0.00086 -0.00090
S7 0.00048 0.00230 -0.00095
S8 -0.00099 -0.00106 -0.00064
S9 -0.03378 -0.04563 0.00633
S10 -0.00019 -0.00080 -0.00079
S11 -0.00530 -0.01185 -0.00285
S12 0.00056 0.00149 0.00018
S13 0.00047 -0.04334 -0.00042
S14 -0.00171 -0.00213 -0.00178
S15 -0.00130 -0.00125 0.00050
S16 0.00063 -0.00244 -0.00054
S17 -0.00047 0.00181 -0.00211
S18 -0.00123 0.00090 0.00055
S19 -0.00064 -0.00290 -0.00219
S20 -0.00050 0.00040 -0.00007
S21 0.00113 0.00203 -0.00171
S22 -0.00148 -0.00003 -0.00255
S23 0.00087 -0.00138 -0.00297
S24 -0.00195 0.00001 0.00054
S25 0.00015 0.00028 -0.00038
S26 -0.00195 -0.00009 0.00049
S27 -0.00044 0.00189 -0.00312
S28 -0.00094 -0.00065 0.00010
S29 0.00050 -0.00019 0.00081
S30 -0.00100 -0.00062 -0.00127
S31 -0.00067 -0.00244 -0.00193
S32 -0.00110 0.00075 -0.00044
Cl1 -0.00004 -0.00652 0.00148
Cl2 0.00146 -0.00021 0.00043
Cl3 -0.00046 -0.00114 0.00293
Cl4 0.00048 0.00049 0.00197
Cl5 0.00158 0.00032 -0.00058
Cl6 0.00038 0.00241 0.00205
Cl7 -0.00042 -0.00119 -0.00018
Cl8 0.00205 0.00071 0.00143
Ti1 0.05713 0.17114 -0.02153
Ti2 -0.00879 0.00096 -0.00159
Ti3 0.00588 -0.00444 -0.00557
Ti4 0.00001 0.00532 -0.00198
Ti5 0.00158 0.00091 0.00355
Ti6 -0.00288 0.00133 0.00180
Ti7 0.00135 -0.00233 0.00056
Ti8 0.00134 -0.00086 0.00063
V1 0.00068 -0.00076 -0.00027
V2 -0.00113 -0.00195 -0.00065
Nb1 -0.00083 -0.00024 -0.00390
Nb2 0.00126 -0.00165 0.00093
Ta1 0.00772 0.00172 0.02238
Ta2 0.01287 0.00754 0.02339

Ti1 moved by 0.00503 0.00203 0.01399
P1 0.00183 -0.00135 -0.00045
P2 0.00058 0.00050 0.00009
S1 0.03588 0.00143 0.04556
S2 -0.00305 -0.00152 0.00206
S3 0.00620 0.00578 0.00945
S4 0.00490 0.00467 0.00379
S5 -0.00145 0.00860 0.04478
S6 0.00203 -0.00016 -0.00039
S7 0.00132 0.00160 0.00222
S8 -0.00248 -0.00283 0.00062
S9 0.00899 0.00399 0.00745
S10 -0.00090 -0.00058 0.00066
S11 0.01487 0.00437 0.04493
S12 0.00074 0.00107 0.00155
S13 0.00141 0.00891 0.01057
S14 -0.00012 -0.00084 -0.00153
S15 -0.00062 -0.00237 0.00165
S16 -0.00116 -0.00080 -0.00168
S17 0.00154 0.00066 0.00076
S18 -0.00197 0.00123 0.00106
S19 0.00077 0.00128 -0.00224
S20 0.00018 0.00003 -0.00048
S21 0.00069 0.00191 0.00039
S22 -0.00007 -0.00057 -0.00331
S23 0.00114 0.00137 -0.00323
S24 -0.00193 -0.00014 0.00043
S25 0.00219 0.00228 -0.00140
S26 -0.00268 0.00096 0.00047
S27 0.00104 0.00173 0.00181
S28 0.00012 0.00088 -0.00117
S29 -0.00035 0.00173 0.00080
S30 0.00030 -0.00002 -0.00045
S31 -0.00014 -0.00130 -0.00353
S32 -0.00112 0.00057 -0.00056
Cl1 0.00255 -0.00134 0.00571
Cl2 0.00275 -0.00033 0.00020
Cl3 -0.00003 -0.00214 0.00196
Cl4 0.00177 0.00010 0.00183
Cl5 0.00151 0.00067 -0.00007
Cl6 0.00117 0.00154 0.00173
Cl7 -0.00204 -0.00020 0.00073
Cl8 0.00262 0.00017 0.00062
Ti1 -0.05938 -0.00583 -0.17044
Ti2 -0.00114 0.00194 -0.00238
Ti3 0.00054 0.00560 -0.00531
Ti4 -0.00419 0.00733 0.00813
Ti5 -0.00101 -0.00186 0.00028
Ti6 -0.00409 0.00046 0.00255
Ti7 0.00098 -0.00086 -0.00100
Ti8 0.00016 0.00042 -0.00023
V1 0.00033 -0.00106 -0.00018
V2 -0.00155 -0.00195 -0.00086
Nb1 0.00595 -0.00168 -0.00195
Nb2 0.00139 -0.00230 0.00238
Ta1 -0.01032 -0.02152 -0.00614
Ta2 -0.00661 -0.02030 0.00171

Ti1 moved by -0.00503 -0.00203 -0.01399
P1 -0.00574 0.00214 0.00474
P2 0.00069 0.00058 -0.00151
S1 -0.03418 0.00222 -0.04907
S2 -0.00208 -0.00025 0.00040
S3 -0.00776 -0.00604 -0.01266
S4 -0.00139 -0.00415 -0.00325
S5 0.00004 -0.00774 -0.04599
S6 0.00117 -0.00060 -0.00082
S7 0.00058 -0.00022 -0.00216
S8 0.00146 0.00133 -0.00244
S9 -0.00754 -0.00350 -0.00761
S10 -0.00254 -0.00029 0.00049
S11 -0.01335 -0.00633 -0.04217
S12 -0.00100 -0.00052 -0.00009
S13 0.00138 -0.00640 -0.00857
S14 -0.00075 -0.00101 -0.00135
S15 -0.00165 -0.00438 -0.00103
S16 -0.00146 -0.00172 -0.00296
S17 -0.00031 -0.00012 -0.00001
S18 -0.00145 0.00037 0.00146
S19 0.00000 -0.00264 -0.00019
S20 -0.00021 -0.00033 0.00078
S21 0.00093 0.00070 -0.00025
S22 -0.00126 -0.00061 -0.00154
S23 0.00081 0.00020 -0.00033
S24 -0.00170 -0.00084 0.00077
S25 0.00026 -0.00062 0.00145
S26 0.00030 -0.00095 0.00036
S27 -0.00132 -0.00045 -0.00257
S28 -0.00020 0.00014 0.00196
S29 0.00092 -0.00117 0.00208
S30 -0.00143 -0.00056 -0.00251
S31 -0.00046 -0.00080 0.00127
S32 -0.00120 0.00046 0.00049
Cl1 -0.00122 0.00137 -0.00776
Cl2 -0.00056 0.00082 0.00132
Cl3 -0.00055 -0.00019 0.00115
Cl4 0.00226 -0.00058 0.00112
Cl5 0.00162 -0.00028 0.00007
Cl6 0.00168 0.00167 0.00127
Cl7 -0.00029 -0.00168 0.00027
Cl8 0.00102 0.00120 0.00158
Ti1 0.05749 0.00530 0.17540
Ti2 0.00245 -0.00326 0.00132
Ti3 -0.00028 -0.00071 0.00117
Ti4 0.00638 -0.00137 -0.00482
Ti5 0.00118 0.00272 0.00080
Ti6 -0.00246 0.00062 -0.00110
Ti7 0.00220 -0.00011 -0.00145
Ti8 0.00114 0.00193 0.00121
V1 0.00169 -0.00147 -0.00122
V2 -0.00175 -0.00077 -0.00020
Nb1 -0.01062 -0.00138 -0.00086
Nb2 0.00030 -0.00059 -0.00245
Ta1 0.00961 0.02222 0.00584
Ta2 0.00922 0.01862 0.00012

Ti2 moved by 0.01500 -0.00026 -0.00020
P1 -0.00934 -0.01349 0.01354
P2 0.00043 -0.00025 -0.00120
S1 0.00367 -0.00040 -0.00130
S2 0.02743 0.00185 0.01990
S3 0.02045 -0.00154 -0.00499
S4 0.01675 0.01448 -0.00144
S5 -0.00315 -0.00077 0.00027
S6 0.00809 -0.00314 -0.00751
S7 -0.00188 0.00197 -0.00219
S8 0.02117 0.00442 -0.00459
S9 0.00103 -0.00048 0.00043
S10 0.03950 0.02206 -0.00916
S11 0.00169 -0.00134 -0.00132
S12 0.01597 0.00453 0.00604
S13 0.00204 0.00151 0.00125
S14 0.00271 -0.01706 -0.00407
S15 -0.00150 -0.00096 -0.00004
S16 -0.00097 -0.00038 -0.00648
S17 0.00090 0.00032 0.00015
S18 -0.00145 -0.00033 0.00245
S19 0.00053 -0.00030 -0.00120
S20 -0.00023 0.00034 0.00134
S21 0.00088 0.00157 0.00025
S22 -0.00106 -0.00162 -0.00323
S23 0.00095 0.00096 -0.00157
S24 -0.00152 -0.00019 0.00069
S25 0.00048 0.00165 -0.00195
S26 -0.00063 0.00332 -0.00020
S27 0.00237 0.00162 -0.00267
S28 0.00007 0.00089 0.00196
S29 0.00126 0.00061 0.00145
S30 0.00023 -0.00156 -0.00151
S31 -0.00060 -0.00073 0.00029
S32 -0.00106 0.00217 0.00011
Cl1 -0.00179 -0.00107 0.00034
Cl2 0.00154 0.00112 0.00176
Cl3 0.00001 -0.00125 0.00389
Cl4 0.00238 0.00325 0.00192
Cl5 0.00154 0.00084 -0.00006
Cl6 -0.00057 0.00319 0.00251
Cl7 -0.00073 -0.00075 0.00002
Cl8 0.00213 0.00030 0.00105
Ti1 -0.00091 0.01020 -0.00249
Ti2 -0.13879 -0.01010 -0.00796
Ti3 0.00707 -0.00505 -0.00705
Ti4 0.00103 0.00424 0.00000
Ti5 -0.00004 -0.00023 0.00087
Ti6 -0.00280 -0.00078 0.00009
Ti7 -0.00678 -0.00832 0.00124
Ti8 0.00173 -0.00079 0.00123
V1 -0.00361 0.00172 -0.00668
V2 -0.00188 -0.00292 -0.00056
Nb1 -0.01172 -0.00838 -0.00437
Nb2 -0.00049 -0.00203 0.00001
Ta1 0.00651 -0.00113 0.02053
Ta2 0.00097 -0.00181 0.00020

Ti2 moved by -0.01500 0.00026 0.00020
P1 0.00536 0.01444 -0.00914
P2 0.00085 0.00131 -0.00025
S1 0.00002 0.00321 0.00104
S2 -0.03183 -0.00403 -0.01620
S3 -0.02550 0.00174 0.00197
S4 -0.01345 -0.01455 0.00241
S5 0.00148 0.00183 0.00182
S6 -0.00505 0.00230 0.00659
S7 0.00379 -0.00058 0.00224
S8 -0.02045 -0.00665 0.00217
S9 0.00037 0.00070 -0.00067
S10 -0.04181 -0.02164 0.00966
S11 -0.00144 -0.00070 0.00058
S12 -0.01639 -0.00385 -0.00509
S13 0.00058 0.00085 0.00079
S14 -0.00359 0.01559 0.00089
S15 -0.00081 -0.00576 0.00063
S16 -0.00161 -0.00213 0.00172
S17 0.00030 0.00021 0.00055
S18 -0.00202 0.00184 0.00012
S19 0.00024 -0.00107 -0.00121
S20 0.00019 -0.00066 -0.00094
S21 0.00075 0.00109 -0.00011
S22 -0.00025 0.00035 -0.00164
S23 0.00099 0.00059 -0.00200
S24 -0.00210 -0.00080 0.00051
S25 0.00194 0.00003 0.00201
S26 -0.00180 -0.00341 0.00104
S27 -0.00258 -0.00034 0.00189
S28 -0.00015 0.00010 -0.00112
S29 -0.00065 -0.00003 0.00146
S30 -0.00136 0.00100 -0.00145
S31 -0.00011 -0.00136 -0.00253
S32 -0.00132 -0.00106 -0.00015
Cl1 0.00311 0.00103 -0.00245
Cl2 0.00066 -0.00060 -0.00023
Cl3 -0.00059 -0.00106 -0.00080
Cl4 0.00163 -0.00367 0.00106
Cl5 0.00161 -0.00045 0.00005
Cl6 0.00342 0.00003 0.00050
Cl7 -0.00161 -0.00117 0.00096
Cl8 0.00149 0.00109 0.00120
Ti1 -0.00145 -0.00969 0.00451
Ti2 0.14112 0.00855 0.00676
Ti3 -0.00692 0.00991 0.00292
Ti4 0.00130 0.00166 0.00325
Ti5 0.00021 0.00104 0.00021
Ti6 -0.00370 0.00186 0.00136
Ti7 0.00981 0.00732 -0.00348
Ti8 -0.00033 0.00314 -0.00022
V1 0.00554 -0.00423 0.00520
V2 -0.00145 0.00016 -0.00048
Nb1 0.00690 0.00548 0.00138
Nb2 0.00221 -0.00078 -0.00011
Ta1 -0.00731 0.00158 -0.02104
Ta2 0.00182 0.00020 0.00178

Ti2 moved by 0.00499 0.01414 -0.00021
P1 -0.01155 0.01047 0.00551
P2 0.00096 0.00082 -0.00335
S1 0.00091 0.00245 0.00018
S2 0.00410 0.01053 0.00170
S3 0.01375 0.01170 0.00004
S4 0.01979 0.04060 0.00472
S5 0.00018 0.00103 0.00077
S6 0.00405 0.01163 0.00184
S7 -0.00023 0.00183 -0.00120
S8 -0.00251 0.01564 0.00133
S9 -0.00035 -0.00005 -0.00005
S10 0.04542 0.02483 -0.02005
S11 -0.00056 -0.00145 -0.00013
S12 0.00822 0.01553 0.01285
S13 0.00158 0.00164 0.00127
S14 -0.02698 0.04465 -0.00014
S15 0.00014 -0.00424 -0.00024
S16 -0.00135 -0.00126 0.00015
S17 0.00063 -0.00008 0.00049
S18 -0.00284 -0.00434 0.00345
S19 0.00055 -0.00124 -0.00096
S20 0.00044 -0.00231 0.00651
S21 0.00133 0.00106 0.00064
S22 -0.00145 -0.00535 -0.00027
S23 0.00107 0.00063 -0.00154
S24 -0.00201 -0.00107 0.00077
S25 0.00196 0.00081 0.00001
S26 -0.00076 -0.00092 0.00211
S27 0.00564 0.00136 -0.00131
S28 0.00072 -0.00327 0.00636
S29 0.00094 0.00089 0.00144
S30 -0.00027 -0.00055 0.00073
S31 -0.00051 -0.00078 -0.00105
S32 -0.00499 0.00431 0.00308
Cl1 0.00090 0.00010 -0.00106
Cl2 0.00096 -0.00011 0.00019
Cl3 -0.00042 -0.00075 0.00186
Cl4 0.00271 -0.00093 0.00105
Cl5 0.00179 -0.00028 0.00012
Cl6 0.00095 0.00211 0.00205
Cl7 0.00065 -0.00377 -0.00148
Cl8 0.00161 0.00118 0.00185
Ti1 0.00526 -0.00014 0.00078
Ti2 -0.05827 -0.18114 0.01891
Ti3 0.00245 -0.00015 -0.00391
Ti4 0.00163 0.00214 0.00117
Ti5 -0.00090 0.00058 -0.00067
Ti6 -0.00325 0.00132 0.00137
Ti7 -0.00112 0.00040 -0.01062
Ti8 -0.00025 0.00356 0.00071
V1 0.00204 -0.00273 0.00067
V2 -0.00216 0.00013 -0.00079
Nb1 -0.01091 -0.00070 -0.03441
Nb2 0.00005 0.00418 -0.00617
Ta1 -0.00185 -0.00175 0.00301
Ta2 0.00215 0.00123 -0.00034

Ti2 moved by -0.00499 -0.01414 0.00021
P1 0.00759 -0.00877 -0.00118
P2 0.00037 0.00025 0.00178
S1 0.00272 0.00032 -0.00044
S2 -0.00871 -0.01249 0.00132
S3 -0.01684 -0.01102 -0.00341
S4 -0.01756 -0.04503 -0.00304
S5 -0.00178 0.00005 0.00135
S6 -0.00118 -0.01233 -0.00220
S7 0.00196 -0.00024 0.00115
S8 0.00287 -0.01792 -0.00422
S9 0.00157 0.00033 -0.00015
S10 -0.04656 -0.02034 0.02011
S11 0.00075 -0.00072 -0.00060
S12 -0.00845 -0.01410 -0.01206
S13 0.00109 0.00054 0.00072
S14 0.02709 -0.04116 -0.00362
S15 -0.00227 -0.00243 0.00075
S16 -0.00123 -0.00139 -0.00477
S17 0.00052 0.00052 0.00027
S18 -0.00065 0.00563 -0.00061
S19 0.00027 -0.00019 -0.00144
S20 -0.00047 0.00189 -0.00572
S21 0.00039 0.00163 -0.00050
S22 0.00019 0.00385 -0.00426
S23 0.00087 0.00084 -0.00201
S24 -0.00164 0.00004 0.00043
S25 0.00051 0.00092 -0.00009
S26 -0.00165 0.00078 -0.00113
S27 -0.00552 0.00011 0.00050
S28 -0.00079 0.00401 -0.00528
S29 -0.00036 -0.00025 0.00155
S30 -0.00089 -0.00014 -0.00358
S31 -0.00020 -0.00138 -0.00121
S32 0.00250 -0.00299 -0.00295
Cl1 0.00044 -0.00018 -0.00106
Cl2 0.00119 0.00055 0.00133
Cl3 -0.00026 -0.00147 0.00126
Cl4 0.00107 0.00024 0.00187
Cl5 0.00137 0.00061 -0.00011
Cl6 0.00185 0.00121 0.00101
Cl7 -0.00295 0.00175 0.00243
Cl8 0.00206 0.00025 0.00045
Ti1 -0.00740 0.00095 0.00120
Ti2 0.05790 0.17334 -0.01764
Ti3 -0.00202 0.00453 -0.00026
Ti4 0.00066 0.00379 0.00202
Ti5 0.00098 0.00015 0.00172
Ti6 -0.00325 -0.00004 0.00005
Ti7 0.00371 -0.00154 0.00655
Ti8 0.00169 -0.00115 0.00024
V1 -0.00001 0.00006 -0.00203
V2 -0.00118 -0.00271 -0.00019
Nb1 0.00623 -0.00178 0.03087
Nb2 0.00160 -0.00667 0.00553
Ta1 0.00116 0.00187 -0.00306
Ta2 0.00069 -0.00261 0.00230

Ti2 moved by 0.00503 0.00203 0.01399
P1 0.00025 0.00521 -0.00177
P2 0.00097 0.00016 0.00187
S1 0.00109 0.00071 0.00095
S2 0.03024 0.00011 0.03018
S3 0.00698 0.00198 0.00945
S4 0.00646 0.00773 0.00971
S5 -0.00044 0.00059 0.00122
S6 -0.00614 0.01142 0.03027
S7 0.00093 0.00107 0.00143
S8 -0.00100 -0.00168 0.01848
S9 0.00158 0.00002 0.00058
S10 0.00862 0.00760 0.00810
S11 0.00134 -0.00047 -0.00017
S12 0.01559 0.01192 0.04291
S13 0.00186 0.00102 0.00099
S14 0.00112 0.00779 0.00911
S15 -0.00125 -0.00282 0.00111
S16 -0.00182 -0.00064 0.00082
S17 0.00010 0.00084 0.00017
S18 -0.00030 0.00257 -0.00038
S19 0.00058 -0.00059 -0.00155
S20 -0.00029 0.00211 -0.00216
S21 0.00160 0.00122 0.00003
S22 -0.00124 0.00091 -0.00267
S23 0.00126 0.00110 -0.00248
S24 -0.00203 0.00027 0.00029
S25 -0.00106 0.00190 -0.00137
S26 -0.00045 0.00305 -0.00117
S27 -0.00050 0.00187 -0.00099
S28 0.00060 0.00333 -0.00034
S29 0.00082 0.00070 0.00207
S30 -0.00004 0.00210 -0.00224
S31 0.00031 -0.00106 -0.00192
S32 -0.00115 0.00151 -0.00157
Cl1 -0.00107 -0.00034 0.00026
Cl2 0.00209 -0.00091 0.00023
Cl3 0.00196 -0.00153 0.00231
Cl4 0.00213 0.00032 0.00205
Cl5 0.00153 0.00051 -0.00030
Cl6 0.00032 0.00181 0.00215
Cl7 -0.00155 -0.00035 0.00047
Cl8 0.00146 -0.00031 -0.00148
Ti1 -0.00100 0.00439 -0.00175
Ti2 -0.05695 -0.01049 -0.16693
Ti3 0.00141 -0.00005 -0.00535
Ti4 0.00059 0.00297 0.00302
Ti5 0.00066 -0.00031 0.00239
Ti6 -0.00419 0.00012 0.00208
Ti7 -0.00887 -0.03161 0.00682
Ti8 0.00121 0.00041 -0.00056
V1 -0.00583 0.00374 0.00375
V2 -0.00161 -0.00200 -0.00062
Nb1 -0.01167 -0.02988 -0.00268
Nb2 0.00060 -0.00605 0.00354
Ta1 0.01366 -0.00158 0.00085
Ta2 0.00059 -0.00245 0.00078

Ti2 moved by -0.00503 -0.00203 -0.01399
P1 -0.00420 -0.00442 0.00594
P2 0.00028 0.00094 -0.00329
S1 0.00267 0.00213 -0.00125
S2 -0.03311 -0.00273 -0.02466
S3 -0.00869 -0.00195 -0.01254
S4 -0.00285 -0.00688 -0.00896
S5 -0.00129 0.00042 0.00084
S6 0.00870 -0.01205 -0.02856
S7 0.00101 0.00025 -0.00141
S8 0.00014 0.00005 -0.02011
S9 -0.00017 0.00021 -0.00078
S10 -0.01224 -0.00870 -0.00669
S11 -0.00109 -0.00159 -0.00055
S12 -0.01730 -0.01174 -0.04553
S13 0.00076 0.00128 0.00102
S14 -0.00187 -0.00986 -0.01180
S15 -0.00101 -0.00386 -0.00048
S16 -0.00079 -0.00184 -0.00545
S17 0.00110 -0.00025 0.00052
S18 -0.00314 -0.00095 0.00293
S19 0.00017 -0.00077 -0.00087
S20 0.00027 -0.00245 0.00243
S21 0.00001 0.00137 0.00008
S22 -0.00005 -0.00206 -0.00217
S23 0.00068 0.00048 -0.00109
S24 -0.00160 -0.00127 0.00090
S25 0.00349 -0.00024 0.00147
S26 -0.00197 -0.00311 0.00204
S27 0.00018 -0.00068 0.00021
S28 -0.00069 -0.00231 0.00113
S29 -0.00025 -0.00014 0.00078
S30 -0.00110 -0.00268 -0.00071
S31 -0.00098 -0.00100 -0.00033
S32 -0.00111 -0.00055 0.00147
Cl1 0.00239 0.00031 -0.00239
Cl2 0.00013 0.00143 0.00129
Cl3 -0.00253 -0.00076 0.00080
Cl4 0.00187 -0.00081 0.00095
Cl5 0.00160 -0.00014 0.00031
Cl6 0.00252 0.00139 0.00086
Cl7 -0.00077 -0.00160 0.00049
Cl8 0.00218 0.00170 0.00373
Ti1 -0.00130 -0.00380 0.00379
Ti2 0.05799 0.00993 0.16364
Ti3 -0.00123 0.00497 0.00124
Ti4 0.00172 0.00293 0.00022
Ti5 -0.00045 0.00116 -0.00129
Ti6 -0.00233 0.00093 -0.00060
Ti7 0.01214 0.03117 -0.00966
Ti8 0.00013 0.00196 0.00159
V1 0.00796 -0.00632 -0.00522
V2 -0.00170 -0.00071 -0.00043
Nb1 0.00703 0.02697 -0.00026
Nb2 0.00111 0.00316 -0.00361
Ta1 -0.01456 0.00212 -0.00118
Ta2 0.00217 0.00090 0.00122

Ti3 moved by 0.01500 -0.00026 -0.00020
P1 -0.00187 0.00088 0.00151
P2 -0.00246 0.00082 -0.00381
S1 0.00203 0.00273 0.00050
S2 -0.00279 0.00048 0.00102
S3 0.04001 -0.02105 -0.01190
S4 0.00109 0.00019 0.00048
S5 0.00061 0.00118 0.00234
S6 0.00450 -0.00121 -0.00046
S7 0.02261 0.00594 0.02656
S8 -0.00086 -0.00057 -0.00064
S9 0.00154 0.00030 -0.00039
S10 -0.00163 -0.00053 0.00230
S11 0.00089 -0.00056 -0.00045
S12 -0.00055 -0.00023 0.00230
S13 0.00161 0.00115 0.00104
S14 0.00166 -0.00042 -0.00194
S15 0.02580 0.02579 -0.00280
S16 -0.00145 -0.00095 -0.00258
S17 -0.00037 0.00055 0.00107
S18 -0.00162 0.00087 0.00144
S19 0.00030 -0.00068 -0.00111
S20 0.00104 -0.00132 -0.00119
S21 0.00287 0.00083 -0.00062
S22 -0.00064 -0.00039 -0.00235
S23 0.00166 0.00127 -0.00114
S24 -0.00211 0.00030 0.00140
S25 0.00255 0.00080 0.00201
S26 -0.00131 0.00003 0.00026
S27 0.00125 0.00071 0.00064
S28 -0.00021 0.00151 0.00073
S29 0.00154 -0.00034 0.00117
S30 -0.00038 0.00011 -0.00144
S31 0.00069 0.00044 -0.00153
S32 -0.00115 0.00103 0.00245
Cl1 0.01899 0.01217 -0.00291
Cl2 0.00128 0.00018 0.00075
Cl3 0.01962 -0.00022 0.02153
Cl4 0.00344 0.00016 0.00025
Cl5 0.00244 0.00113 0.00040
Cl6 0.04287 -0.01201 -0.01459
Cl7 -0.00098 -0.00033 0.00133
Cl8 0.00287 0.00052 0.00206
Ti1 -0.00770 -0.00370 0.00427
Ti2 0.00766 -0.00088 -0.00155
Ti3 -0.14686 0.00609 -0.00058
Ti4 -0.00855 -0.00381 -0.00262
Ti5 -0.00015 0.00021 0.00010
Ti6 -0.00420 -0.00056 0.00040
Ti7 0.00235 0.00003 -0.00194
Ti8 -0.00738 -0.00655 -0.00776
V1 0.00064 -0.00132 -0.00090
V2 -0.00648 -0.00985 0.00057
Nb1 -0.00263 -0.00289 -0.00020
Nb2 0.00132 -0.00191 -0.00083
Ta1 -0.01480 0.00546 -0.01383
Ta2 0.00145 -0.00159 0.00114

Ti3 moved by -0.01500 0.00026 0.00020
P1 -0.00203 -0.00007 0.00267
P2 0.00377 0.00022 0.00236
S1 0.00177 0.00009 -0.00075
S2 -0.00232 -0.00228 0.00149
S3 -0.03951 0.01976 0.00823
S4 0.00233 0.00026 0.00028
S5 -0.00232 -0.00015 -0.00022
S6 -0.00127 0.00047 -0.00069
S7 -0.02071 -0.00394 -0.02690
S8 -0.00011 -0.00098 -0.00122
S9 -0.00016 -0.00007 0.00014
S10 -0.00177 -0.00018 -0.00104
S11 -0.00062 -0.00152 -0.00035
S12 0.00019 0.00080 -0.00082
S13 0.00105 0.00119 0.00100
S14 -0.00240 -0.00135 -0.00093
S15 -0.02851 -0.03195 0.00288
S16 -0.00119 -0.00156 -0.00206
S17 0.00151 -0.00007 -0.00033
S18 -0.00179 0.00077 0.00106
S19 0.00048 -0.00073 -0.00140
S20 -0.00111 0.00105 0.00143
S21 -0.00117 0.00187 0.00072
S22 -0.00068 -0.00076 -0.00250
S23 0.00026 0.00021 -0.00248
S24 -0.00156 -0.00129 -0.00021
S25 -0.00010 0.00092 -0.00195
S26 -0.00107 -0.00004 0.00055
S27 -0.00147 0.00076 -0.00132
S28 0.00014 -0.00052 0.00005
S29 -0.00087 0.00089 0.00172
S30 -0.00079 -0.00067 -0.00153
S31 -0.00125 -0.00251 -0.00064
S32 -0.00112 -0.00003 -0.00257
Cl1 -0.01760 -0.01258 0.00096
Cl2 0.00086 0.00034 0.00076
Cl3 -0.02017 -0.00246 -0.01775
Cl4 0.00068 -0.00062 0.00259
Cl5 0.00073 -0.00057 -0.00056
Cl6 -0.04248 0.01683 0.01919
Cl7 -0.00139 -0.00139 -0.00040
Cl8 0.00073 0.00088 0.00017
Ti1 0.00529 0.00429 -0.00236
Ti2 -0.00660 -0.00067 0.00053
Ti3 0.14829 -0.00190 -0.00453
Ti4 0.01081 0.00976 0.00593
Ti5 0.00025 0.00060 0.00107
Ti6 -0.00238 0.00169 0.00110
Ti7 0.00071 -0.00096 -0.00068
Ti8 0.00867 0.00844 0.00887
V1 0.00137 -0.00123 -0.00047
V2 0.00329 0.00711 -0.00157
Nb1 -0.00208 -0.00018 -0.00271
Nb2 0.00040 -0.00101 0.00082
Ta1 0.01365 -0.00489 0.01340
Ta2 0.00136 -0.00006 0.00088

Ti3 moved by 0.00499 0.01414 -0.00021
P1 -0.00161 0.00316 0.00216
P2 0.00028 -0.00060 0.00201
S1 0.00199 0.00272 0.00073
S2 -0.00014 -0.00148 0.00077
S3 -0.00212 0.01401 0.00255
S4 0.00178 0.00017 0.00034
S5 0.00004 0.00091 0.00064
S6 0.00082 -0.00128 -0.00117
S7 0.01267 0.01341 0.01425
S8 -0.00140 -0.00197 -0.00090
S9 0.00106 0.00055 0.00032
S10 -0.00170 -0.00020 0.00024
S11 0.00206 -0.00243 -0.00031
S12 0.00095 0.00111 -0.00094
S13 0.00222 0.00036 0.00081
S14 0.00151 -0.00262 -0.00268
S15 0.04047 0.06362 0.00147
S16 -0.00163 -0.00301 -0.00226
S17 0.00013 -0.00062 0.00079
S18 -0.00187 0.00076 0.00130
S19 0.00057 -0.00107 -0.00100
S20 -0.00022 -0.00012 0.00035
S21 0.00078 0.00150 0.00027
S22 -0.00017 -0.00071 -0.00286
S23 0.00162 -0.00140 0.00033
S24 -0.00092 -0.00041 -0.00063
S25 0.00122 0.00176 -0.00075
S26 -0.00084 -0.00020 0.00049
S27 -0.00060 0.00365 0.00099
S28 0.00030 -0.00042 0.00046
S29 0.00024 0.00057 0.00143
S30 -0.00074 -0.00062 -0.00145
S31 -0.00026 -0.00145 0.00100
S32 -0.00119 0.00103 -0.00085
Cl1 0.02258 0.03152 -0.00287
Cl2 0.00101 -0.00029 0.00085
Cl3 0.00590 0.00719 0.00442
Cl4 0.00657 -0.00281 -0.00037
Cl5 0.00200 0.00038 0.00342
Cl6 -0.00103 0.01511 0.00274
Cl7 -0.00090 -0.00339 0.00549
Cl8 0.00115 0.00217 0.00360
Ti1 -0.01000 0.00836 0.00645
Ti2 -0.00405 -0.00075 -0.00088
Ti3 -0.04866 -0.16609 0.01023
Ti4 -0.00616 0.00452 -0.01830
Ti5 -0.00028 -0.00023 0.00068
Ti6 -0.00382 0.00122 -0.00232
Ti7 0.00237 -0.00171 -0.00044
Ti8 -0.01479 0.00610 -0.03318
V1 0.00033 -0.00112 -0.00074
V2 -0.00682 0.01168 0.00291
Nb1 -0.00284 -0.00017 -0.00126
Nb2 0.00015 -0.00016 -0.00050
Ta1 0.00022 -0.00235 0.00227
Ta2 0.00179 0.00215 -0.00015

Ti3 moved by -0.00499 -0.01414 0.00021
P1 -0.00231 -0.00230 0.00206
P2 0.00100 0.00155 -0.00344
S1 0.00177 0.00010 -0.00099
S2 -0.00497 -0.00030 0.00178
S3 0.00058 -0.01389 -0.00582
S4 0.00169 0.00021 0.00040
S5 -0.00173 0.00011 0.00146
S6 0.00239 0.00056 0.00004
S7 -0.01069 -0.01187 -0.01346
S8 0.00046 0.00041 -0.00098
S9 0.00034 -0.00033 -0.00054
S10 -0.00165 -0.00043 0.00108
S11 -0.00182 0.00035 -0.00047
S12 -0.00128 -0.00059 0.00234
S13 0.00042 0.00197 0.00121
S14 -0.00219 0.00094 -0.00008
S15 -0.03981 -0.06588 -0.00107
S16 -0.00102 0.00048 -0.00236
S17 0.00100 0.00108 -0.00003
S18 -0.00154 0.00094 0.00122
S19 0.00021 -0.00033 -0.00150
S20 0.00011 -0.00011 -0.00010
S21 0.00091 0.00122 -0.00019
S22 -0.00110 -0.00039 -0.00199
S23 0.00029 0.00288 -0.00394
S24 -0.00272 -0.00054 0.00179
S25 0.00119 -0.00005 0.00071
S26 -0.00155 0.00021 0.00035
S27 0.00023 -0.00203 -0.00161
S28 -0.00039 0.00142 0.00030
S29 0.00041 0.00001 0.00151
S30 -0.00041 0.00008 -0.00152
S31 -0.00032 -0.00066 -0.00312
S32 -0.00104 -0.00006 0.00073
Cl1 -0.02253 -0.03508 0.00146
Cl2 0.00114 0.00081 0.00066
Cl3 -0.00653 -0.00953 -0.00157
Cl4 -0.00219 0.00225 0.00300
Cl5 0.00113 0.00011 -0.00345
Cl6 0.00362 -0.01196 -0.00003
Cl7 -0.00146 0.00148 -0.00438
Cl8 0.00250 -0.00081 -0.00140
Ti1 0.00774 -0.00777 -0.00447
Ti2 0.00517 -0.00094 -0.00012
Ti3 0.04783 0.16957 -0.01439
Ti4 0.00847 0.00159 0.02167
Ti5 0.00039 0.00103 0.00047
Ti6 -0.00271 -0.00006 0.00373
Ti7 0.00069 0.00073 -0.00233
Ti8 0.01555 -0.00376 0.03348
V1 0.00167 -0.00137 -0.00062
V2 0.00360 -0.01426 -0.00389
Nb1 -0.00190 -0.00290 -0.00164
Nb2 0.00153 -0.00284 0.00040
Ta1 -0.00111 0.00277 -0.00251
Ta2 0.00102 -0.00379 0.00212

Ti3 moved by 0.00503 0.00203 0.01399
P1 -0.00271 0.00114 0.00117
P2 -0.00225 0.00724 0.00858
S1 0.00228 0.00231 0.00064
S2 -0.00318 -0.00007 0.00249
S3 -0.00415 0.00747 0.00534
S4 0.00235 -0.00009 0.00118
S5 -0.00011 -0.00142 0.00178
S6 0.00586 -0.00244 -0.00125
S7 0.03991 0.00650 0.07355
S8 -0.00031 -0.00172 -0.00043
S9 0.00028 0.00000 0.00034
S10 0.00196 -0.00114 0.00040
S11 -0.00024 -0.00016 0.00066
S12 0.00173 0.00070 0.00105
S13 0.00168 0.00097 0.00165
S14 -0.00108 -0.00138 -0.00240
S15 0.00773 0.00978 0.01405
S16 -0.00112 -0.00111 -0.00136
S17 0.00008 0.00031 0.00017
S18 -0.00104 0.00102 0.00076
S19 0.00044 -0.00041 -0.00114
S20 0.00191 -0.00303 -0.00260
S21 0.00119 0.00161 -0.00010
S22 -0.00085 -0.00090 -0.00335
S23 0.00169 0.00371 -0.00278
S24 -0.00189 -0.00114 0.00018
S25 0.00149 0.00168 -0.00038
S26 -0.00183 0.00009 0.00060
S27 0.00243 0.00052 -0.00199
S28 -0.00007 -0.00005 0.00076
S29 0.00113 0.00037 -0.00084
S30 0.00033 -0.00078 -0.00115
S31 0.00035 0.00314 -0.00533
S32 -0.00113 0.00036 -0.00304
Cl1 0.00404 0.00620 0.00586
Cl2 0.00215 0.00004 0.00020
Cl3 0.02808 0.00308 0.04425
Cl4 0.00048 0.00076 0.00492
Cl5 0.00240 0.00267 -0.00219
Cl6 -0.00243 0.00545 0.00902
Cl7 0.00010 0.00142 -0.00098
Cl8 0.00276 0.00065 -0.00001
Ti1 -0.00084 0.00256 -0.00207
Ti2 -0.00273 -0.00089 -0.00249
Ti3 -0.04951 -0.01125 -0.16771
Ti4 -0.00792 -0.01970 0.00820
Ti5 -0.00061 -0.00079 0.00321
Ti6 -0.00527 -0.00354 0.00330
Ti7 -0.00056 -0.00057 0.00128
Ti8 -0.00749 -0.02713 0.00461
V1 0.00052 -0.00048 0.00148
V2 -0.00277 0.00393 -0.00194
Nb1 -0.00186 -0.00255 -0.00342
Nb2 0.00101 0.00097 0.00124
Ta1 -0.01351 0.00726 0.00604
Ta2 0.00115 -0.00119 -0.00005

Ti3 moved by -0.00503 -0.00203 -0.01399
P1 -0.00122 -0.00033 0.00309
P2 0.00351 -0.00612 -0.00994
S1 0.00148 0.00052 -0.00093
S2 -0.00191 -0.00172 -0.00002
S3 0.00250 -0.00722 -0.00844
S4 0.00114 0.00055 -0.00046
S5 -0.00164 0.00247 0.00028
S6 -0.00267 0.00168 0.00005
S7 -0.04047 -0.00529 -0.07954
S8 -0.00071 0.00023 -0.00142
S9 0.00114 0.00022 -0.00053
S10 -0.00540 0.00033 0.00080
S11 0.00051 -0.00185 -0.00141
S12 -0.00204 -0.00017 0.00039
S13 0.00094 0.00133 0.00035
S14 0.00024 -0.00041 -0.00041
S15 -0.01010 -0.01696 -0.01341
S16 -0.00153 -0.00139 -0.00329
S17 0.00112 0.00027 0.00054
S18 -0.00238 0.00061 0.00175
S19 0.00033 -0.00096 -0.00132
S20 -0.00193 0.00272 0.00287
S21 0.00044 0.00098 0.00020
S22 -0.00046 -0.00026 -0.00150
S23 0.00027 -0.00214 -0.00076
S24 -0.00175 0.00015 0.00101
S25 0.00094 -0.00002 0.00046
S26 -0.00055 -0.00008 0.00024
S27 -0.00279 0.00079 0.00128
S28 -0.00004 0.00107 0.00004
S29 -0.00052 0.00019 0.00367
S30 -0.00149 0.00022 -0.00182
S31 -0.00103 -0.00528 0.00311
S32 -0.00115 0.00064 0.00296
Cl1 -0.00248 -0.00594 -0.00799
Cl2 0.00006 0.00046 0.00131
Cl3 -0.02640 -0.00588 -0.03716
Cl4 0.00364 -0.00131 -0.00209
Cl5 0.00073 -0.00224 0.00215
Cl6 0.00540 -0.00231 -0.00617
Cl7 -0.00246 -0.00339 0.00200
Cl8 0.00091 0.00074 0.00221
Ti1 -0.00153 -0.00191 0.00414
Ti2 0.00396 -0.00053 0.00141
Ti3 0.04992 0.01684 0.16568
Ti4 0.01013 0.02542 -0.00503
Ti5 0.00079 0.00165 -0.00211
Ti6 -0.00125 0.00461 -0.00185
Ti7 0.00372 -0.00039 -0.00383
Ti8 0.00872 0.02982 -0.00359
V1 0.00149 -0.00204 -0.00283
V2 -0.00050 -0.00676 0.00086
Nb1 -0.00287 -0.00052 0.00054
Nb2 0.00069 -0.00390 -0.00130
Ta1 0.01298 -0.00687 -0.00637
Ta2 0.00160 -0.00038 0.00206

Ti4 moved by 0.01500 -0.00026 -0.00020
P1 -0.00142 0.00046 0.00281
P2 -0.00274 -0.00401 -0.00094
S1 0.00274 0.00110 0.00026
S2 -0.00217 -0.00165 0.00249
S3 0.00023 0.00005 -0.00118
S4 0.00099 0.00046 0.00002
S5 -0.00049 0.00049 0.00093
S6 0.00350 -0.00059 -0.00131
S7 0.00208 0.00140 0.00035
S8 -0.00028 -0.00160 -0.00044
S9 0.00046 0.00111 0.00127
S10 -0.00179 -0.00038 0.00053
S11 0.03479 -0.01612 -0.01539
S12 -0.00010 0.00081 0.00200
S13 0.00281 0.00219 0.00157
S14 -0.00035 -0.00069 -0.00118
S15 -0.00023 -0.00319 0.00100
S16 -0.00168 -0.00090 -0.00231
S17 0.00198 0.00147 0.00006
S18 -0.00185 0.00098 0.00108
S19 0.00073 0.00128 -0.00064
S20 0.00059 -0.00090 -0.00070
S21 0.00185 0.00076 -0.00033
S22 -0.00044 -0.00038 -0.00231
S23 0.02154 0.02423 -0.00842
S24 -0.00206 0.00233 0.00101
S25 0.00026 0.00155 0.00027
S26 -0.00111 0.00211 0.00021
S27 -0.00033 0.00087 -0.00034
S28 -0.00028 0.00200 -0.00068
S29 0.00241 -0.00044 0.00091
S30 0.00234 -0.00134 -0.00244
S31 0.03002 0.00296 0.03441
S32 -0.00107 0.00140 0.00087
Cl1 0.01689 0.00074 0.01191
Cl2 0.00466 -0.00302 0.00057
Cl3 0.01568 0.01376 -0.00387
Cl4 0.00213 -0.00024 0.00126
Cl5 0.00211 0.00224 0.00017
Cl6 0.00275 0.00247 0.00130
Cl7 -0.00109 0.00106 -0.00084
Cl8 0.04704 -0.01473 -0.00605
Ti1 -0.00851 0.00402 -0.00281
Ti2 0.00053 -0.00007 -0.00120
Ti3 -0.00952 -0.00193 -0.00747
Ti4 -0.13733 0.00992 -0.00273
Ti5 -0.00008 -0.00050 0.00029
Ti6 -0.01433 -0.01365 0.00045
Ti7 0.00204 -0.00165 -0.00128
Ti8 -0.00018 -0.00009 0.00027
V1 -0.00868 0.00164 -0.00920
V2 -0.00213 -0.00187 -0.00046
Nb1 0.00465 -0.00010 -0.00193
Nb2 0.00266 -0.00241 0.00105
Ta1 -0.00002 0.00040 -0.00093
Ta2 -0.01017 -0.01391 0.00797

Ti4 moved by -0.01500 0.00026 0.00020
P1 -0.00251 0.00033 0.00136
P2 0.00406 0.00520 -0.00036
S1 0.00105 0.00171 -0.00051
S2 -0.00292 -0.00012 0.00001
S3 -0.00167 0.00003 -0.00196
S4 0.00245 -0.00001 0.00074
S5 -0.00120 0.00054 0.00116
S6 -0.00027 -0.00016 0.00015
S7 -0.00027 0.00010 -0.00020
S8 -0.00075 0.00010 -0.00143
S9 0.00097 -0.00088 -0.00149
S10 -0.00161 -0.00037 0.00072
S11 -0.03276 0.01311 0.01355
S12 -0.00020 -0.00027 -0.00061
S13 -0.00012 0.00011 0.00048
S14 -0.00042 -0.00105 -0.00165
S15 -0.00208 -0.00370 -0.00026
S16 -0.00099 -0.00160 -0.00232
S17 -0.00082 -0.00101 0.00067
S18 -0.00156 0.00066 0.00142
S19 0.00007 -0.00275 -0.00194
S20 -0.00063 0.00060 0.00093
S21 -0.00019 0.00198 0.00040
S22 -0.00089 -0.00077 -0.00256
S23 -0.01913 -0.02325 0.00494
S24 -0.00159 -0.00337 0.00016
S25 0.00214 0.00016 -0.00028
S26 -0.00128 -0.00213 0.00063
S27 0.00007 0.00056 -0.00040
S28 0.00015 -0.00100 0.00150
S29 -0.00177 0.00101 0.00201
S30 -0.00357 0.00080 -0.00046
S31 -0.03068 -0.00546 -0.03477
S32 -0.00120 -0.00042 -0.00104
Cl1 -0.01566 -0.00084 -0.01458
Cl2 -0.00267 0.00381 0.00094
Cl3 -0.01587 -0.01604 0.00688
Cl4 0.00197 -0.00023 0.00159
Cl5 0.00104 -0.00188 -0.00023
Cl6 0.00002 0.00075 0.00166
Cl7 -0.00126 -0.00309 0.00196
Cl8 -0.04537 0.01772 0.00911
Ti1 0.00598 -0.00331 0.00476
Ti2 0.00069 -0.00144 0.00013
Ti3 0.00981 0.00645 0.00318
Ti4 0.13907 -0.00422 0.00521
Ti5 0.00021 0.00132 0.00086
Ti6 0.00830 0.01541 0.00063
Ti7 0.00101 0.00071 -0.00128
Ti8 0.00142 0.00248 0.00065
V1 0.01086 -0.00423 0.00807
V2 -0.00111 -0.00083 -0.00064
Nb1 -0.00932 -0.00302 -0.00108
Nb2 -0.00100 -0.00048 -0.00109
Ta1 -0.00081 0.00005 0.00064
Ta2 0.01287 0.01219 -0.00605

Ti4 moved by 0.00499 0.01414 -0.00021
P1 -0.00309 -0.00050 0.00287
P2 -0.00198 0.00804 0.00349
S1 0.00153 0.00187 -0.00037
S2 -0.00297 0.00022 0.00131
S3 -0.00079 0.00137 -0.00075
S4 0.00256 0.00035 -0.00015
S5 -0.00047 0.00106 0.00089
S6 0.00443 -0.00134 -0.00174
S7 0.00175 0.00050 0.00318
S8 -0.00046 0.00048 -0.00121
S9 0.00118 0.00088 0.00032
S10 -0.00205 -0.00054 0.00076
S11 -0.00257 0.01176 0.00609
S12 -0.00014 0.00012 0.00047
S13 0.00196 0.00144 -0.00060
S14 0.00002 -0.00083 -0.00178
S15 -0.00006 -0.00621 0.00430
S16 -0.00112 -0.00111 -0.00323
S17 0.00106 0.00092 0.00095
S18 -0.00148 0.00042 0.00145
S19 0.00227 -0.00130 -0.00082
S20 0.00141 -0.00295 -0.00145
S21 0.00188 -0.00106 0.00055
S22 -0.00068 -0.00141 -0.00268
S23 0.02751 0.06311 -0.00515
S24 -0.00189 -0.00249 0.00072
S25 0.00076 0.00070 -0.00005
S26 0.00230 -0.00130 -0.00022
S27 -0.00014 0.00058 -0.00011
S28 -0.00007 0.00102 0.00083
S29 0.00072 0.00049 0.00173
S30 -0.00135 -0.00142 -0.00146
S31 0.01002 0.01514 0.00882
S32 -0.00105 -0.00010 -0.00058
Cl1 0.00595 0.00740 0.00449
Cl2 0.00041 0.00314 0.00134
Cl3 0.02444 0.03999 -0.00067
Cl4 0.00280 -0.00075 0.00134
Cl5 0.00241 -0.00100 0.00262
Cl6 0.00278 0.00023 0.00160
Cl7 -0.00029 -0.00194 0.00261
Cl8 -0.00212 0.01317 0.00304
Ti1 -0.00091 -0.00176 0.00364
Ti2 0.00189 -0.00164 -0.00103
Ti3 -0.00972 0.00473 -0.02515
Ti4 -0.04103 -0.16007 0.01033
Ti5 -0.00038 0.00217 -0.00089
Ti6 -0.00975 -0.00108 -0.02438
Ti7 0.00114 0.00074 -0.00056
Ti8 -0.00090 0.00231 -0.00246
V1 0.00019 -0.00115 0.00366
V2 -0.00178 0.00051 -0.00044
Nb1 -0.00424 -0.00284 -0.00211
Nb2 0.00056 0.00209 0.00001
Ta1 -0.00079 -0.00101 -0.00025
Ta2 -0.00959 0.00880 0.00683

Ti4 moved by -0.00499 -0.01414 0.00021
P1 -0.00083 0.00134 0.00134
P2 0.00327 -0.00693 -0.00487
S1 0.00226 0.00098 0.00010
S2 -0.00214 -0.00200 0.00114
S3 -0.00066 -0.00131 -0.00244
S4 0.00093 0.00012 0.00088
S5 -0.00126 -0.00005 0.00119
S6 -0.00124 0.00059 0.00055
S7 0.00011 0.00091 -0.00303
S8 -0.00059 -0.00198 -0.00060
S9 0.00021 -0.00067 -0.00050
S10 -0.00137 -0.00031 0.00042
S11 0.00287 -0.01366 -0.00686
S12 -0.00016 0.00044 0.00100
S13 0.00066 0.00086 0.00261
S14 -0.00086 -0.00100 -0.00109
S15 -0.00216 -0.00061 -0.00357
S16 -0.00153 -0.00141 -0.00139
S17 0.00016 -0.00035 -0.00026
S18 -0.00194 0.00119 0.00106
S19 -0.00156 -0.00008 -0.00162
S20 -0.00144 0.00265 0.00172
S21 -0.00023 0.00366 -0.00045
S22 -0.00064 0.00023 -0.00217
S23 -0.02733 -0.06682 0.00212
S24 -0.00175 0.00150 0.00047
S25 0.00165 0.00099 0.00011
S26 -0.00470 0.00128 0.00105
S27 -0.00015 0.00074 -0.00063
S28 0.00000 -0.00005 -0.00002
S29 -0.00011 0.00007 0.00111
S30 0.00016 0.00090 -0.00149
S31 -0.01095 -0.01735 -0.01157
S32 -0.00125 0.00113 0.00047
Cl1 -0.00437 -0.00741 -0.00624
Cl2 0.00183 -0.00271 0.00015
Cl3 -0.02302 -0.03897 0.00271
Cl4 0.00127 0.00025 0.00155
Cl5 0.00072 0.00141 -0.00264
Cl6 0.00005 0.00299 0.00138
Cl7 -0.00206 0.00006 -0.00165
Cl8 0.00588 -0.01190 -0.00085
Ti1 -0.00146 0.00240 -0.00159
Ti2 -0.00058 0.00027 -0.00005
Ti3 0.00994 0.00017 0.02072
Ti4 0.04312 0.16805 -0.00647
Ti5 0.00055 -0.00135 0.00201
Ti6 0.00322 0.00222 0.02616
Ti7 0.00201 -0.00171 -0.00192
Ti8 0.00212 0.00002 0.00338
V1 0.00184 -0.00140 -0.00507
V2 -0.00149 -0.00323 -0.00061
Nb1 -0.00050 -0.00027 -0.00077
Nb2 0.00116 -0.00500 -0.00008
Ta1 0.00001 0.00149 -0.00008
Ta2 0.01238 -0.01048 -0.00488

Ti4 moved by 0.00503 0.00203 0.01399
P1 -0.00195 0.00129 0.00540
P2 -0.00004 0.00173 -0.00274
S1 0.00228 0.00212 -0.00038
S2 0.00046 -0.00110 0.00093
S3 0.00164 0.00025 -0.00337
S4 0.00229 -0.00014 0.00006
S5 0.00041 0.00006 -0.00002
S6 0.00052 -0.00079 -0.00140
S7 0.00173 0.00342 -0.00326
S8 -0.00047 -0.00123 -0.00347
S9 0.00115 0.00104 0.00101
S10 -0.00147 -0.00020 0.00052
S11 -0.00368 0.00608 0.00734
S12 0.00126 -0.00048 -0.00037
S13 0.00205 0.00020 0.00129
S14 -0.00032 -0.00101 -0.00173
S15 -0.00065 -0.00078 -0.00149
S16 -0.00191 -0.00188 -0.00367
S17 0.00090 0.00029 0.00145
S18 -0.00171 0.00112 0.00142
S19 -0.00068 0.00161 0.00246
S20 -0.00020 0.00000 0.00055
S21 0.00080 0.00106 0.00046
S22 0.00010 -0.00093 -0.00244
S23 0.00858 0.01606 0.00938
S24 -0.00160 -0.00085 0.00115
S25 0.00068 0.00130 -0.00078
S26 -0.00257 0.00144 0.00223
S27 0.00008 0.00079 -0.00102
S28 -0.00004 -0.00087 0.00176
S29 0.00066 0.00044 0.00126
S30 0.00542 -0.00305 -0.00388
S31 0.05098 0.01045 0.07739
S32 0.00002 -0.00123 0.00037
Cl1 0.02693 0.00138 0.03272
Cl2 0.00696 -0.00266 -0.00197
Cl3 0.00394 0.00493 0.00715
Cl4 0.00177 -0.00011 0.00116
Cl5 0.00227 0.00461 -0.00044
Cl6 0.00117 0.00333 0.00229
Cl7 -0.00088 0.00351 -0.00416
Cl8 -0.00176 0.00652 0.01288
Ti1 -0.01207 0.00789 0.00903
Ti2 -0.00067 -0.00045 0.00112
Ti3 -0.00828 -0.01654 0.00387
Ti4 -0.05126 -0.01142 -0.16650
Ti5 -0.00038 0.00003 -0.00010
Ti6 -0.02055 -0.03648 0.01031
Ti7 0.00051 -0.00085 -0.00014
Ti8 0.00041 -0.00269 0.00271
V1 -0.00857 0.00679 0.00791
V2 -0.00211 -0.00172 -0.00049
Nb1 -0.00486 -0.00182 -0.00297
Nb2 0.00119 -0.00216 -0.00135
Ta1 -0.00063 -0.00096 0.00356
Ta2 0.00222 0.00261 -0.00305

Ti4 moved by -0.00503 -0.00203 -0.01399
P1 -0.00195 -0.00044 -0.00113
P2 0.00129 -0.00076 0.00124
S1 0.00151 0.00071 0.00012
S2 -0.00559 -0.00070 0.00150
S3 -0.00311 -0.00022 0.00012
S4 0.00121 0.00062 0.00065
S5 -0.00216 0.00097 0.00208
S6 0.00265 0.00003 0.00019
S7 0.00018 -0.00206 0.00334
S8 -0.00060 -0.00026 0.00166
S9 0.00024 -0.00082 -0.00120
S10 -0.00196 -0.00071 0.00060
S11 0.00380 -0.00808 -0.00795
S12 -0.00152 0.00103 0.00184
S13 0.00058 0.00209 0.00073
S14 -0.00059 -0.00086 -0.00117
S15 -0.00162 -0.00594 0.00213
S16 -0.00073 -0.00064 -0.00099
S17 0.00034 0.00028 -0.00076
S18 -0.00172 0.00047 0.00110
S19 0.00137 -0.00285 -0.00479
S20 0.00015 -0.00026 -0.00023
S21 0.00084 0.00157 -0.00035
S22 -0.00140 -0.00027 -0.00241
S23 -0.00631 -0.01403 -0.01338
S24 -0.00205 -0.00009 0.00006
S25 0.00175 0.00038 0.00084
S26 0.00022 -0.00144 -0.00140
S27 -0.00034 0.00050 0.00026
S28 -0.00007 0.00188 -0.00095
S29 -0.00005 0.00011 0.00159
S30 -0.00663 0.00251 0.00089
S31 -0.04821 -0.01242 -0.07381
S32 -0.00235 0.00226 -0.00042
Cl1 -0.02732 -0.00123 -0.03872
Cl2 -0.00444 0.00285 0.00334
Cl3 -0.00472 -0.00777 -0.00428
Cl4 0.00225 -0.00037 0.00178
Cl5 0.00084 -0.00419 0.00046
Cl6 0.00167 -0.00011 0.00070
Cl7 -0.00143 -0.00530 0.00503
Cl8 0.00554 -0.00525 -0.01058
Ti1 0.00982 -0.00734 -0.00703
Ti2 0.00202 -0.00080 -0.00220
Ti3 0.00862 0.02159 -0.00790
Ti4 0.05223 0.01754 0.16780
Ti5 0.00050 0.00079 0.00123
Ti6 0.01347 0.03702 -0.00848
Ti7 0.00270 -0.00014 -0.00225
Ti8 0.00087 0.00501 -0.00179
V1 0.01045 -0.00912 -0.00922
V2 -0.00117 -0.00103 -0.00055
Nb1 0.00013 -0.00121 0.00010
Nb2 0.00058 -0.00076 0.00128
Ta1 -0.00012 0.00147 -0.00392
Ta2 0.00041 -0.00423 0.00513

Ti5 moved by 0.01500 -0.00026 -0.00020
P1 -0.00225 -0.00033 0.00157
P2 0.01048 -0.00827 -0.00549
S1 0.00245 0.00079 0.00185
S2 -0.00252 -0.00078 0.00131
S3 -0.00030 0.00138 -0.00157
S4 0.00194 0.00019 0.00051
S5 -0.00124 0.00097 0.00022
S6 0.00185 -0.00043 -0.00052
S7 0.00147 0.00048 0.00055
S8 -0.00049 -0.00035 -0.00088
S9 0.00138 0.00229 -0.00123
S10 -0.00191 0.00020 0.00069
S11 0.00079 -0.00063 0.00072
S12 0.00022 0.00073 -0.00004
S13 0.00100 0.00058 0.00137
S14 0.00063 -0.00064 -0.00120
S15 -0.00075 -0.00348 0.00100
S16 -0.00130 -0.00108 -0.00202
S17 0.03214 0.00094 0.02958
S18 -0.00043 -0.00012 0.00013
S19 0.01085 0.00946 -0.00097
S20 0.00349 0.00463 0.00452
S21 0.00774 -0.00136 -0.01150
S22 -0.00207 -0.00083 -0.00320
S23 0.00133 0.00104 -0.00223
S24 -0.00482 -0.00301 0.00294
S25 0.03481 0.03229 -0.00530
S26 -0.00112 -0.00091 0.00109
S27 0.01133 0.00297 0.01180
S28 0.00020 -0.00086 0.00190
S29 0.00708 -0.01260 0.00102
S30 -0.00040 -0.00073 -0.00113
S31 0.00018 -0.00044 -0.00109
S32 -0.00346 0.00179 -0.00405
Cl1 0.00063 0.00010 -0.00087
Cl2 0.00075 0.00246 0.00108
Cl3 -0.00100 -0.00021 0.00251
Cl4 0.00185 0.00032 0.00348
Cl5 0.00953 0.00824 0.00609
Cl6 0.00123 0.00170 0.00194
Cl7 0.00023 -0.00054 0.00104
Cl8 0.00168 0.00112 0.00115
Ti1 -0.00244 -0.00081 0.00048
Ti2 0.00056 -0.00156 0.00021
Ti3 -0.00006 0.00217 -0.00275
Ti4 0.00105 0.00248 0.00129
Ti5 -0.09238 -0.02781 -0.02413
Ti6 -0.01011 -0.00760 0.00488
Ti7 0.00201 -0.00057 0.00613
Ti8 -0.00599 0.00418 -0.00808
V1 0.00042 -0.00222 -0.00051
V2 -0.00220 -0.00130 -0.00148
Nb1 -0.00237 -0.00089 -0.00234
Nb2 0.00289 0.01126 -0.00154
Ta1 -0.00751 -0.00631 -0.00531
Ta2 -0.00702 -0.00809 -0.00368

Ti5 moved by -0.01500 0.00026 0.00020
P1 -0.00169 0.00113 0.00264
P2 -0.00905 0.00929 0.00405
S1 0.00133 0.00202 -0.00209
S2 -0.00262 -0.00100 0.00116
S3 -0.00118 -0.00133 -0.00168
S4 0.00154 0.00029 0.00020
S5 -0.00048 0.00006 0.00190
S6 0.00136 -0.00034 -0.00068
S7 0.00044 0.00090 -0.00050
S8 -0.00054 -0.00114 -0.00093
S9 0.00003 -0.00204 0.00100
S10 -0.00151 -0.00106 0.00048
S11 -0.00050 -0.00144 -0.00147
S12 -0.00045 -0.00017 0.00149
S13 0.00164 0.00176 0.00064
S14 -0.00149 -0.00118 -0.00171
S15 -0.00158 -0.00322 -0.00041
S16 -0.00133 -0.00142 -0.00262
S17 -0.03165 -0.00001 -0.03027
S18 -0.00298 0.00171 0.00238
S19 -0.01006 -0.01066 -0.00142
S20 -0.00212 -0.00500 -0.00434
S21 -0.00606 0.00406 0.01167
S22 0.00073 -0.00036 -0.00167
S23 0.00059 0.00052 -0.00135
S24 0.00119 0.00200 -0.00174
S25 -0.03311 -0.03202 0.00593
S26 -0.00126 0.00090 -0.00025
S27 -0.01164 -0.00161 -0.01236
S28 -0.00026 0.00186 -0.00108
S29 -0.00644 0.01323 0.00191
S30 -0.00075 0.00016 -0.00185
S31 -0.00088 -0.00166 -0.00119
S32 0.00117 -0.00075 0.00392
Cl1 0.00071 -0.00015 -0.00125
Cl2 0.00145 -0.00197 0.00044
Cl3 0.00041 -0.00208 0.00061
Cl4 0.00213 -0.00079 -0.00048
Cl5 -0.00707 -0.00755 -0.00586
Cl6 0.00161 0.00152 0.00108
Cl7 -0.00257 -0.00138 -0.00009
Cl8 0.00191 0.00028 0.00109
Ti1 0.00010 0.00139 0.00151
Ti2 0.00078 0.00021 -0.00130
Ti3 0.00028 0.00272 -0.00139
Ti4 0.00130 0.00343 0.00197
Ti5 0.09308 0.02916 0.02552
Ti6 0.00363 0.00875 -0.00340
Ti7 0.00113 -0.00041 -0.00849
Ti8 0.00743 -0.00183 0.00915
V1 0.00157 -0.00031 -0.00086
V2 -0.00112 -0.00142 0.00042
Nb1 -0.00236 -0.00218 -0.00052
Nb2 -0.00119 -0.01401 0.00147
Ta1 0.00676 0.00672 0.00491
Ta2 0.00973 0.00641 0.00562

Ti5 moved by 0.00499 0.01414 -0.00021
P1 -0.00207 0.00127 0.00204
P2 0.00434 -0.00214 -0.00184
S1 0.00288 0.00030 0.00136
S2 -0.00281 -0.00103 0.00165
S3 0.00044 0.00237 -0.00072
S4 0.00194 -0.00039 0.00061
S5 -0.00146 0.00001 0.00266
S6 0.00219 -0.00126 -0.00041
S7 0.00117 0.00265 0.00091
S8 -0.00048 -0.00128 -0.00079
S9 0.00166 0.00062 0.00015
S10 -0.00094 -0.00034 0.00039
S11 0.00053 -0.00170 0.00171
S12 0.00066 0.00124 0.00141
S13 0.00117 0.00157 0.00149
S14 -0.00004 -0.00091 -0.00117
S15 -0.00090 -0.00198 0.00125
S16 -0.00143 -0.00136 -0.00197
S17 0.00921 0.00856 0.00295
S18 -0.00214 0.00154 0.00050
S19 0.01504 0.04530 -0.00329
S20 0.00360 0.00405 0.00393
S21 0.00084 0.01175 0.00579
S22 -0.00025 -0.00032 -0.00225
S23 0.00113 -0.00063 -0.00090
S24 -0.00167 0.00021 0.00094
S25 0.03597 0.04656 -0.00745
S26 -0.00267 0.00018 0.00132
S27 0.00572 0.01260 0.00356
S28 0.00012 -0.00100 0.00102
S29 -0.00033 0.04428 0.00300
S30 0.00024 0.00073 -0.00132
S31 -0.00017 -0.00347 -0.00088
S32 -0.00318 0.00170 -0.00248
Cl1 0.00057 -0.00007 -0.00049
Cl2 0.00191 -0.00026 0.00039
Cl3 -0.00089 -0.00088 0.00249
Cl4 0.00174 -0.00035 0.00125
Cl5 0.00327 0.00607 -0.00274
Cl6 0.00110 0.00210 0.00188
Cl7 -0.00098 -0.00122 -0.00051
Cl8 0.00342 -0.00002 0.00063
Ti1 -0.00222 -0.00038 -0.00120
Ti2 0.00002 -0.00055 -0.00089
Ti3 -0.00020 0.00180 -0.00335
Ti4 0.00032 0.00486 0.00113
Ti5 -0.05977 -0.16986 0.02246
Ti6 -0.00845 0.00772 0.00370
Ti7 -0.00007 -0.00198 0.00154
Ti8 0.00233 -0.00106 0.00384
V1 0.00033 -0.00071 -0.00057
V2 -0.00146 -0.00180 -0.00096
Nb1 -0.00178 0.00076 -0.00269
Nb2 0.00913 -0.00207 -0.00011
Ta1 -0.00993 -0.00854 -0.02092
Ta2 -0.00660 -0.00326 -0.01807

Ti5 moved by -0.00499 -0.01414 0.00021
P1 -0.00188 -0.00048 0.00219
P2 -0.00305 0.00329 0.00041
S1 0.00092 0.00253 -0.00165
S2 -0.00231 -0.00075 0.00079
S3 -0.00192 -0.00233 -0.00258
S4 0.00156 0.00088 0.00009
S5 -0.00031 0.00102 -0.00060
S6 0.00100 0.00050 -0.00079
S7 0.00075 -0.00133 -0.00090
S8 -0.00057 -0.00019 -0.00102
S9 -0.00023 -0.00035 -0.00038
S10 -0.00250 -0.00053 0.00078
S11 -0.00026 -0.00036 -0.00246
S12 -0.00092 -0.00068 0.00004
S13 0.00145 0.00076 0.00050
S14 -0.00081 -0.00092 -0.00170
S15 -0.00138 -0.00471 -0.00065
S16 -0.00121 -0.00115 -0.00266
S17 -0.00798 -0.00790 -0.00200
S18 -0.00127 0.00007 0.00203
S19 -0.01304 -0.04316 0.00041
S20 -0.00357 -0.00452 -0.00359
S21 0.00095 -0.00912 -0.00551
S22 -0.00108 -0.00087 -0.00259
S23 0.00081 0.00222 -0.00268
S24 -0.00193 -0.00119 0.00024
S25 -0.03568 -0.04799 0.00878
S26 0.00030 -0.00017 -0.00049
S27 -0.00612 -0.01137 -0.00463
S28 -0.00021 0.00201 -0.00020
S29 0.00120 -0.04699 0.00022
S30 -0.00137 -0.00128 -0.00167
S31 -0.00048 0.00139 -0.00140
S32 0.00091 -0.00070 0.00238
Cl1 0.00075 0.00005 -0.00164
Cl2 0.00032 0.00075 0.00113
Cl3 0.00029 -0.00140 0.00062
Cl4 0.00224 -0.00012 0.00177
Cl5 -0.00015 -0.00560 0.00280
Cl6 0.00177 0.00110 0.00114
Cl7 -0.00133 -0.00071 0.00145
Cl8 0.00018 0.00143 0.00160
Ti1 -0.00011 0.00094 0.00325
Ti2 0.00132 -0.00080 -0.00018
Ti3 0.00039 0.00312 -0.00074
Ti4 0.00202 0.00104 0.00212
Ti5 0.06050 0.17345 -0.02288
Ti6 0.00184 -0.00659 -0.00218
Ti7 0.00323 0.00105 -0.00404
Ti8 -0.00096 0.00343 -0.00284
V1 0.00168 -0.00182 -0.00080
V2 -0.00186 -0.00092 -0.00008
Nb1 -0.00296 -0.00384 -0.00015
Nb2 -0.00738 -0.00080 0.00005
Ta1 0.00929 0.00910 0.02080
Ta2 0.00923 0.00148 0.02005

Ti5 moved by 0.00503 0.00203 0.01399
P1 -0.00222 0.00039 0.00311
P2 0.00348 -0.00145 -0.00183
S1 0.00300 0.00181 0.00031
S2 -0.00299 -0.00021 0.00101
S3 -0.00045 0.00258 -0.00319
S4 0.00221 0.00040 -0.00019
S5 -0.00106 0.00112 0.00151
S6 0.00237 -0.00038 -0.00119
S7 0.00109 0.00122 -0.00152
S8 -0.00059 -0.00036 -0.00120
S9 0.00176 0.00218 -0.00201
S10 -0.00326 0.00105 0.00069
S11 0.00123 0.00028 0.00153
S12 -0.00080 0.00070 -0.00047
S13 0.00100 0.00292 0.00001
S14 0.00097 -0.00036 -0.00011
S15 -0.00108 -0.00391 -0.00241
S16 -0.00119 -0.00129 -0.00279
S17 0.03359 0.00154 0.04383
S18 -0.00261 0.00086 0.00256
S19 0.00570 0.00343 0.00878
S20 0.00399 0.00407 0.00141
S21 0.00206 0.00973 0.04033
S22 0.00043 -0.00013 -0.00195
S23 0.00106 0.00225 0.00003
S24 -0.00376 -0.00212 0.00193
S25 0.01023 0.00625 0.00776
S26 -0.00046 -0.00004 0.00051
S27 0.01525 0.00716 0.04782
S28 0.00086 0.00099 0.00146
S29 0.00102 0.00867 0.01142
S30 -0.00013 -0.00041 -0.00114
S31 0.00018 -0.00003 0.00011
S32 -0.00065 0.00026 0.00031
Cl1 0.00060 0.00055 -0.00122
Cl2 0.00086 -0.00013 0.00076
Cl3 -0.00089 -0.00047 0.00144
Cl4 0.00296 -0.00090 0.00090
Cl5 0.00297 -0.00189 0.00651
Cl6 0.00285 0.00099 0.00078
Cl7 -0.00092 -0.00199 0.00073
Cl8 0.00150 0.00107 0.00148
Ti1 -0.00258 -0.00275 0.00095
Ti2 0.00081 -0.00224 0.00156
Ti3 -0.00036 0.00257 0.00029
Ti4 0.00066 0.00179 0.00110
Ti5 -0.06027 -0.00502 -0.16804
Ti6 -0.00220 0.00376 -0.00200
Ti7 0.01144 0.00014 -0.00319
Ti8 -0.00485 0.00607 0.00713
V1 0.00134 -0.00182 -0.00113
V2 -0.00231 -0.00107 0.00006
Nb1 -0.00281 -0.00245 -0.00106
Nb2 -0.00071 0.00053 -0.00174
Ta1 -0.00860 -0.02187 0.00152
Ta2 -0.00968 -0.02407 -0.00318

Ti5 moved by -0.00503 -0.00203 -0.01399
P1 -0.00172 0.00042 0.00111
P2 -0.00219 0.00252 0.00048
S1 0.00081 0.00101 -0.00054
S2 -0.00214 -0.00158 0.00145
S3 -0.00102 -0.00251 -0.00005
S4 0.00129 0.00009 0.00090
S5 -0.00068 -0.00010 0.00061
S6 0.00083 -0.00037 -0.00001
S7 0.00083 0.00017 0.00162
S8 -0.00045 -0.00112 -0.00063
S9 -0.00033 -0.00196 0.00179
S10 -0.00016 -0.00188 0.00051
S11 -0.00097 -0.00237 -0.00228
S12 0.00051 -0.00013 0.00192
S13 0.00161 -0.00062 0.00201
S14 -0.00179 -0.00145 -0.00274
S15 -0.00118 -0.00283 0.00306
S16 -0.00146 -0.00123 -0.00183
S17 -0.03442 -0.00016 -0.04621
S18 -0.00082 0.00077 -0.00002
S19 -0.00502 -0.00511 -0.01118
S20 -0.00405 -0.00435 -0.00135
S21 -0.00013 -0.00726 -0.04336
S22 -0.00173 -0.00103 -0.00290
S23 0.00089 -0.00071 -0.00361
S24 0.00015 0.00113 -0.00076
S25 -0.00776 -0.00423 -0.00770
S26 -0.00194 0.00006 0.00031
S27 -0.01427 -0.00572 -0.04484
S28 -0.00095 0.00001 -0.00067
S29 -0.00024 -0.00787 -0.00857
S30 -0.00101 -0.00013 -0.00183
S31 -0.00078 -0.00207 -0.00237
S32 -0.00163 0.00075 -0.00039
Cl1 0.00075 -0.00058 -0.00090
Cl2 0.00137 0.00060 0.00074
Cl3 0.00031 -0.00183 0.00168
Cl4 0.00108 0.00041 0.00205
Cl5 0.00015 0.00231 -0.00648
Cl6 -0.00003 0.00224 0.00222
Cl7 -0.00140 0.00008 0.00026
Cl8 0.00215 0.00030 0.00072
Ti1 0.00024 0.00337 0.00102
Ti2 0.00047 0.00085 -0.00263
Ti3 0.00062 0.00233 -0.00447
Ti4 0.00162 0.00414 0.00217
Ti5 0.06078 0.00465 0.17186
Ti6 -0.00440 -0.00266 0.00348
Ti7 -0.00817 -0.00109 0.00069
Ti8 0.00607 -0.00365 -0.00608
V1 0.00067 -0.00070 -0.00024
V2 -0.00098 -0.00165 -0.00112
Nb1 -0.00191 -0.00065 -0.00179
Nb2 0.00242 -0.00347 0.00170
Ta1 0.00774 0.02218 -0.00199
Ta2 0.01244 0.02263 0.00521

Ti6 moved by 0.01500 -0.00026 -0.00020
P1 -0.00626 -0.00013 -0.00240
P2 0.00122 0.00112 -0.00078
S1 0.00091 0.00182 0.00056
S2 -0.00265 -0.00107 0.00147
S3 -0.00091 0.00009 -0.00134
S4 0.00259 -0.00098 -0.00048
S5 0.00135 -0.00019 0.00040
S6 0.00175 -0.00022 -0.00035
S7 0.00164 0.00092 0.00145
S8 -0.00038 0.00026 -0.00020
S9 0.00205 -0.00005 0.00121
S10 -0.00176 -0.00036 0.00067
S11 0.00050 -0.00033 0.00124
S12 -0.00018 0.00168 0.00106
S13 0.00240 0.00064 0.00046
S14 -0.00025 -0.00059 -0.00126
S15 -0.00031 -0.00302 0.00059
S16 -0.00152 -0.00041 0.00056
S17 0.00035 0.00167 0.00110
S18 -0.00147 0.00192 0.00041
S19 0.03458 -0.01793 -0.01228
S20 -0.00084 -0.00041 0.00048
S21 0.00221 0.00202 0.00096
S22 0.00148 -0.00138 -0.00254
S23 0.02207 -0.00170 0.02250
S24 -0.00217 -0.00045 0.00090
S25 0.00200 0.00108 -0.00038
S26 -0.00114 0.00016 0.00248
S27 0.00106 0.00134 -0.00032
S28 -0.00033 -0.00029 0.00208
S29 0.00066 0.00022 0.00147
S30 0.00228 -0.00130 -0.00239
S31 0.02791 0.03387 -0.00425
S32 -0.00090 0.00086 -0.00098
Cl1 0.00123 0.00023 0.00101
Cl2 0.04726 -0.00877 -0.01193
Cl3 0.00020 -0.00191 0.00388
Cl4 0.00345 -0.00039 0.00232
Cl5 0.01722 0.01196 -0.00053
Cl6 0.00150 0.00144 0.00150
Cl7 0.01555 -0.00556 0.01714
Cl8 0.00509 -0.00007 -0.00206
Ti1 -0.00131 -0.00002 0.00017
Ti2 0.00101 -0.00099 -0.00162
Ti3 -0.00058 0.00201 -0.00393
Ti4 -0.00990 0.00021 -0.01122
Ti5 -0.00684 -0.00279 0.00465
Ti6 -0.14068 -0.00030 0.00439
Ti7 0.00130 -0.00109 -0.00063
Ti8 -0.00882 -0.00417 -0.00393
V1 -0.00853 -0.00892 0.00341
V2 -0.00199 -0.00138 -0.00103
Nb1 -0.00041 -0.00062 -0.00242
Nb2 0.00778 -0.00172 0.00134
Ta1 -0.00025 -0.00025 0.00024
Ta2 -0.01024 0.00427 -0.01288

Ti6 moved by -0.01500 0.00026 0.00020
P1 0.00237 0.00113 0.00677
P2 0.00007 -0.00015 -0.00066
S1 0.00287 0.00099 -0.00083
S2 -0.00245 -0.00074 0.00104
S3 -0.00052 -0.00003 -0.00168
S4 0.00091 0.00135 0.00120
S5 -0.00305 0.00123 0.00172
S6 0.00144 -0.00055 -0.00081
S7 0.00005 0.00060 -0.00108
S8 -0.00061 -0.00185 -0.00167
S9 -0.00069 0.00025 -0.00146
S10 -0.00164 -0.00034 0.00056
S11 -0.00019 -0.00194 -0.00206
S12 -0.00016 -0.00113 0.00038
S13 0.00026 0.00167 0.00165
S14 -0.00049 -0.00116 -0.00159
S15 -0.00222 -0.00400 0.00012
S16 -0.00113 -0.00212 -0.00526
S17 0.00083 -0.00125 -0.00035
S18 -0.00191 -0.00030 0.00211
S19 -0.03214 0.01537 0.00928
S20 0.00073 0.00017 -0.00019
S21 -0.00049 0.00075 -0.00090
S22 -0.00277 0.00022 -0.00231
S23 -0.01970 0.00329 -0.02677
S24 -0.00152 -0.00052 0.00030
S25 0.00044 0.00065 0.00031
S26 -0.00124 -0.00019 -0.00170
S27 -0.00124 0.00020 -0.00039
S28 0.00018 0.00131 -0.00130
S29 0.00000 0.00033 0.00150
S30 -0.00354 0.00083 -0.00059
S31 -0.02876 -0.03404 0.00106
S32 -0.00143 0.00014 0.00090
Cl1 0.00033 -0.00035 -0.00314
Cl2 -0.04698 0.01036 0.01487
Cl3 -0.00074 -0.00044 -0.00110
Cl4 0.00065 0.00002 0.00046
Cl5 -0.01425 -0.01202 0.00062
Cl6 0.00128 0.00180 0.00139
Cl7 -0.01766 0.00359 -0.01625
Cl8 -0.00173 0.00158 0.00465
Ti1 -0.00105 0.00066 0.00182
Ti2 0.00013 -0.00050 0.00064
Ti3 0.00119 0.00267 -0.00035
Ti4 0.01287 0.00551 0.01535
Ti5 0.00672 0.00358 -0.00339
Ti6 0.13357 0.00044 -0.00287
Ti7 0.00177 0.00011 -0.00199
Ti8 0.01005 0.00636 0.00446
V1 0.01074 0.00668 -0.00492
V2 -0.00123 -0.00136 0.00001
Nb1 -0.00435 -0.00236 -0.00041
Nb2 -0.00598 -0.00129 -0.00142
Ta1 -0.00064 0.00077 -0.00053
Ta2 0.01300 -0.00593 0.01476

Ti6 moved by 0.00499 0.01414 -0.00021
P1 -0.00279 -0.00163 0.00376
P2 0.00068 0.00361 -0.00044
S1 0.00134 0.00069 0.00041
S2 -0.00254 -0.00068 0.00153
S3 -0.00057 -0.00049 -0.00134
S4 0.00154 0.00062 0.00048
S5 -0.00051 0.00037 0.00123
S6 0.00233 -0.00039 -0.00089
S7 0.00188 -0.00173 0.00301
S8 0.00072 -0.00050 -0.00275
S9 0.00095 0.00125 -0.00033
S10 -0.00144 -0.00037 0.00092
S11 -0.00100 0.00306 0.00101
S12 0.00125 -0.00095 0.00012
S13 0.00142 0.00151 0.00070
S14 -0.00023 -0.00121 -0.00150
S15 -0.00085 -0.00429 0.00304
S16 -0.00111 -0.00071 -0.00277
S17 0.00095 0.00139 0.00105
S18 0.00108 0.00052 0.00125
S19 -0.00413 0.00835 0.00459
S20 0.00050 -0.00043 -0.00018
S21 0.00147 0.00142 -0.00084
S22 -0.00162 -0.00141 -0.00272
S23 0.00905 0.01380 0.01242
S24 -0.00229 -0.00187 0.00020
S25 0.00148 0.00074 0.00067
S26 -0.00248 0.00211 0.00147
S27 0.00268 -0.00128 0.00001
S28 0.00005 0.00166 -0.00117
S29 0.00154 -0.00073 0.00116
S30 0.00538 -0.00313 -0.00369
S31 0.04996 0.07787 -0.00316
S32 -0.00102 -0.00212 -0.00014
Cl1 0.00122 0.00031 0.00341
Cl2 -0.00283 0.01307 0.00456
Cl3 0.00056 -0.00444 0.00708
Cl4 0.00154 0.00135 0.00399
Cl5 0.02620 0.03016 -0.00288
Cl6 0.00139 0.00102 0.00173
Cl7 0.00369 0.00571 0.00609
Cl8 0.00761 -0.00248 -0.00127
Ti1 -0.00154 -0.00048 0.00083
Ti2 -0.00046 0.00026 -0.00106
Ti3 -0.00126 0.00332 -0.00663
Ti4 -0.01690 0.00526 -0.03593
Ti5 -0.00969 0.00926 0.00648
Ti6 -0.05267 -0.16273 0.01210
Ti7 0.00011 0.00120 -0.00138
Ti8 -0.00783 0.00395 -0.02042
V1 -0.00869 0.00839 0.00576
V2 -0.00218 -0.00131 -0.00085
Nb1 -0.00195 -0.00306 -0.00202
Nb2 -0.00182 -0.00325 -0.00008
Ta1 -0.00038 0.00373 -0.00177
Ta2 0.00226 -0.00424 0.00513

Ti6 moved by -0.00499 -0.01414 0.00021
P1 -0.00118 0.00235 0.00037
P2 0.00061 -0.00247 -0.00092
S1 0.00243 0.00215 -0.00067
S2 -0.00259 -0.00109 0.00096
S3 -0.00094 0.00055 -0.00191
S4 0.00191 -0.00014 0.00028
S5 -0.00120 0.00064 0.00083
S6 0.00091 -0.00037 -0.00028
S7 0.00003 0.00311 -0.00295
S8 -0.00173 -0.00098 0.00089
S9 0.00049 -0.00103 0.00012
S10 -0.00196 -0.00041 0.00033
S11 0.00117 -0.00497 -0.00165
S12 -0.00151 0.00148 0.00128
S13 0.00123 0.00080 0.00132
S14 -0.00056 -0.00056 -0.00132
S15 -0.00141 -0.00246 -0.00234
S16 -0.00154 -0.00178 -0.00183
S17 0.00022 -0.00082 -0.00034
S18 -0.00449 0.00111 0.00125
S19 0.00474 -0.00966 -0.00703
S20 -0.00053 0.00015 0.00043
S21 0.00015 0.00121 0.00093
S22 0.00028 0.00028 -0.00212
S23 -0.00681 -0.01265 -0.01541
S24 -0.00134 0.00087 0.00099
S25 0.00095 0.00094 -0.00064
S26 0.00013 -0.00209 -0.00064
S27 -0.00304 0.00258 -0.00078
S28 -0.00015 -0.00064 0.00198
S29 -0.00095 0.00130 0.00172
S30 -0.00658 0.00256 0.00074
S31 -0.04733 -0.07422 0.00005
S32 -0.00124 0.00311 0.00002
Cl1 0.00007 -0.00034 -0.00550
Cl2 0.00512 -0.01242 -0.00321
Cl3 -0.00109 0.00203 -0.00382
Cl4 0.00248 -0.00184 -0.00102
Cl5 -0.02465 -0.03334 0.00367
Cl6 0.00143 0.00219 0.00128
Cl7 -0.00618 -0.00801 -0.00558
Cl8 -0.00366 0.00366 0.00317
Ti1 -0.00084 0.00110 0.00116
Ti2 0.00173 -0.00173 -0.00002
Ti3 0.00148 0.00152 0.00244
Ti4 0.01863 0.00097 0.03858
Ti5 0.00996 -0.00844 -0.00539
Ti6 0.04483 0.16197 -0.01007
Ti7 0.00301 -0.00215 -0.00122
Ti8 0.00921 -0.00146 0.02150
V1 0.01055 -0.01081 -0.00693
V2 -0.00111 -0.00141 -0.00021
Nb1 -0.00271 -0.00004 -0.00088
Nb2 0.00351 0.00031 0.00006
Ta1 -0.00033 -0.00326 0.00145
Ta2 0.00040 0.00271 -0.00315

Ti6 moved by 0.00503 0.00203 0.01399
P1 -0.00564 0.00654 0.00960
P2 -0.00045 0.00109 -0.00175
S1 0.00144 0.00127 -0.00018
S2 -0.00224 -0.00085 0.00086
S3 -0.00075 0.00018 -0.00176
S4 0.00349 -0.00229 -0.00247
S5 -0.00030 0.00071 0.00111
S6 0.00148 -0.00087 -0.00138
S7 0.00153 0.00277 -0.00041
S8 -0.00037 -0.00137 -0.00130
S9 0.00118 0.00093 0.00043
S10 -0.00203 -0.00019 0.00049
S11 0.00204 -0.00090 -0.00097
S12 -0.00014 0.00005 0.00069
S13 0.00249 0.00126 -0.00136
S14 0.00010 -0.00128 -0.00130
S15 -0.00126 -0.00014 -0.00363
S16 -0.00142 -0.00136 -0.00417
S17 0.00094 0.00081 0.00091
S18 -0.00233 0.00124 0.00241
S19 -0.00190 0.00817 0.01014
S20 0.00077 -0.00053 0.00025
S21 0.00158 -0.00017 0.00067
S22 0.00258 -0.00216 -0.00331
S23 0.02781 0.00785 0.05820
S24 -0.00161 -0.00136 0.00090
S25 0.00084 0.00073 0.00046
S26 0.00225 -0.00105 -0.00093
S27 -0.00042 0.00151 0.00068
S28 0.00009 0.00108 0.00069
S29 0.00061 0.00019 0.00194
S30 -0.00155 -0.00021 -0.00268
S31 0.00935 0.00986 0.01337
S32 -0.00107 0.00049 0.00121
Cl1 0.00139 0.00218 -0.00284
Cl2 -0.00185 0.00386 0.01210
Cl3 0.00051 0.00088 0.00015
Cl4 0.00294 -0.00025 0.00066
Cl5 0.00652 0.00643 0.00686
Cl6 0.00206 0.00161 0.00111
Cl7 0.02515 0.00187 0.04429
Cl8 0.00093 0.00175 0.00380
Ti1 -0.00173 -0.00078 0.00288
Ti2 0.00009 0.00038 0.00047
Ti3 -0.00073 -0.00033 -0.00011
Ti4 -0.00507 -0.02214 0.00548
Ti5 0.00055 0.00234 -0.00175
Ti6 -0.04861 -0.01516 -0.16382
Ti7 0.00264 -0.00114 -0.00214
Ti8 -0.00634 -0.01861 0.00577
V1 0.00026 0.00272 -0.00146
V2 -0.00207 -0.00083 0.00140
Nb1 -0.00254 -0.00072 0.00260
Nb2 -0.00081 -0.00258 -0.00115
Ta1 -0.00064 0.00027 -0.00125
Ta2 -0.00972 0.00623 0.00943

Ti6 moved by -0.00503 -0.00203 -0.01399
P1 0.00172 -0.00569 -0.00533
P2 0.00174 -0.00004 0.00037
S1 0.00233 0.00156 -0.00007
S2 -0.00289 -0.00094 0.00159
S3 -0.00072 -0.00012 -0.00150
S4 -0.00001 0.00275 0.00318
S5 -0.00141 0.00030 0.00096
S6 0.00172 0.00011 0.00018
S7 0.00040 -0.00138 0.00046
S8 -0.00066 -0.00013 -0.00052
S9 0.00024 -0.00073 -0.00064
S10 -0.00140 -0.00066 0.00069
S11 -0.00183 -0.00115 0.00021
S12 -0.00011 0.00052 0.00078
S13 0.00016 0.00105 0.00336
S14 -0.00095 -0.00055 -0.00157
S15 -0.00103 -0.00654 0.00423
S16 -0.00121 -0.00115 -0.00048
S17 0.00024 -0.00025 -0.00023
S18 -0.00107 0.00037 0.00010
S19 0.00269 -0.00954 -0.01237
S20 -0.00080 0.00024 0.00002
S21 0.00003 0.00279 -0.00057
S22 -0.00391 0.00099 -0.00154
S23 -0.02765 -0.00666 -0.06696
S24 -0.00201 0.00039 0.00028
S25 0.00159 0.00094 -0.00041
S26 -0.00466 0.00106 0.00174
S27 0.00013 -0.00021 -0.00144
S28 -0.00015 -0.00006 0.00009
S29 -0.00001 0.00038 0.00093
S30 0.00036 -0.00033 -0.00028
S31 -0.01037 -0.01251 -0.01570
S32 -0.00123 0.00054 -0.00131
Cl1 -0.00005 -0.00220 0.00069
Cl2 0.00423 -0.00344 -0.01072
Cl3 -0.00112 -0.00323 0.00297
Cl4 0.00107 -0.00021 0.00233
Cl5 -0.00317 -0.00568 -0.00687
Cl6 0.00078 0.00161 0.00190
Cl7 -0.02535 -0.00427 -0.03957
Cl8 0.00271 -0.00039 -0.00163
Ti1 -0.00060 0.00138 -0.00087
Ti2 0.00121 -0.00173 -0.00155
Ti3 0.00094 0.00522 -0.00402
Ti4 0.00743 0.02839 -0.00222
Ti5 -0.00039 -0.00145 0.00289
Ti6 0.04168 0.01733 0.16685
Ti7 0.00053 0.00017 -0.00036
Ti8 0.00760 0.02073 -0.00476
V1 0.00176 -0.00528 0.00005
V2 -0.00125 -0.00189 -0.00245
Nb1 -0.00218 -0.00236 -0.00545
Nb2 0.00250 -0.00035 0.00105
Ta1 -0.00007 0.00021 0.00088
Ta2 0.01251 -0.00788 -0.00750

Ti7 moved by 0.01500 -0.00026 -0.00020
P1 -0.00214 -0.00017 0.00147
P2 -0.00666 0.00966 -0.01638
S1 0.00110 -0.00031 0.00105
S2 -0.00222 0.00004 -0.00002
S3 0.00164 -0.00213 -0.00011
S4 0.00155 0.00139 0.00062
S5 0.00007 0.00071 0.00126
S6 0.00111 -0.00131 -0.00131
S7 -0.00174 -0.00053 0.00198
S8 -0.00037 -0.00037 0.00060
S9 0.00104 -0.00007 -0.00005
S10 0.03911 -0.00620 0.02414
S11 0.00028 -0.00099 -0.00004
S12 0.01586 0.00582 0.00422
S13 0.00126 0.00123 0.00117
S14 0.00292 -0.00562 -0.01728
S15 -0.00119 -0.00298 0.00354
S16 -0.00105 -0.00109 -0.00203
S17 0.00088 0.00077 -0.00036
S18 0.02861 0.01995 0.00116
S19 0.00196 -0.00166 -0.00142
S20 0.01535 -0.00018 0.01472
S21 0.00167 0.00164 0.00050
S22 0.00586 -0.00739 -0.00409
S23 0.00095 0.00100 -0.00164
S24 -0.00156 -0.00436 0.00220
S25 0.00289 -0.00063 -0.00155
S26 -0.00058 -0.00005 0.00384
S27 0.02204 -0.00192 -0.00241
S28 0.00005 0.00220 0.00048
S29 -0.00196 -0.00055 0.00028
S30 0.00017 -0.00051 -0.00284
S31 -0.00061 0.00037 -0.00105
S32 0.01970 -0.00225 0.00599
Cl1 0.00065 -0.00001 -0.00043
Cl2 0.00144 0.00013 0.00040
Cl3 0.00020 -0.00159 0.00188
Cl4 0.00011 0.00074 0.00240
Cl5 -0.00108 0.00162 -0.00138
Cl6 0.00156 0.00242 0.00483
Cl7 -0.00088 0.00056 -0.00006
Cl8 0.00222 0.00182 0.00180
Ti1 -0.00138 0.00058 0.00038
Ti2 -0.00767 -0.00016 -0.00844
Ti3 0.00088 0.00303 -0.00474
Ti4 0.00165 0.00221 0.00037
Ti5 0.00054 -0.00135 0.01114
Ti6 -0.00347 -0.00090 0.00216
Ti7 -0.13879 -0.00937 -0.00964
Ti8 0.00776 -0.00598 -0.00601
V1 -0.00354 -0.00662 0.00314
V2 -0.00166 -0.00172 -0.00200
Nb1 -0.00367 -0.00145 -0.00199
Nb2 -0.00847 -0.00560 -0.00598
Ta1 0.00665 0.01986 -0.00478
Ta2 0.00096 -0.00176 0.00028

Ti7 moved by -0.01500 0.00026 0.00020
P1 -0.00179 0.00092 0.00274
P2 0.00790 -0.00839 0.01507
S1 0.00269 0.00317 -0.00132
S2 -0.00296 -0.00180 0.00235
S3 -0.00301 0.00218 -0.00316
S4 0.00193 -0.00080 0.00005
S5 -0.00180 0.00035 0.00081
S6 0.00209 0.00050 0.00002
S7 0.00366 0.00189 -0.00191
S8 -0.00078 -0.00104 -0.00234
S9 0.00038 0.00029 -0.00017
S10 -0.04142 0.00480 -0.02173
S11 -0.00002 -0.00106 -0.00071
S12 -0.01628 -0.00569 -0.00258
S13 0.00135 0.00108 0.00085
S14 -0.00388 0.00353 0.01466
S15 -0.00110 -0.00373 -0.00294
S16 -0.00159 -0.00141 -0.00261
S17 0.00032 -0.00022 0.00104
S18 -0.03132 -0.01723 0.00079
S19 -0.00122 0.00032 -0.00098
S20 -0.01555 0.00005 -0.01495
S21 -0.00006 0.00102 -0.00032
S22 -0.00736 0.00640 -0.00088
S23 0.00099 0.00057 -0.00193
S24 -0.00203 0.00325 -0.00099
S25 -0.00055 0.00229 0.00159
S26 -0.00184 0.00006 -0.00309
S27 -0.02591 0.00344 0.00171
S28 -0.00014 -0.00117 0.00030
S29 0.00260 0.00114 0.00261
S30 -0.00130 -0.00004 -0.00013
S31 -0.00003 -0.00244 -0.00121
S32 -0.02033 0.00262 -0.00670
Cl1 0.00068 -0.00002 -0.00170
Cl2 0.00080 0.00038 0.00110
Cl3 -0.00081 -0.00068 0.00123
Cl4 0.00390 -0.00121 0.00061
Cl5 0.00420 -0.00124 0.00137
Cl6 0.00132 0.00079 -0.00176
Cl7 -0.00144 -0.00248 0.00103
Cl8 0.00141 -0.00042 0.00042
Ti1 -0.00097 -0.00001 0.00164
Ti2 0.00893 -0.00087 0.00727
Ti3 -0.00065 0.00188 0.00061
Ti4 0.00066 0.00368 0.00288
Ti5 -0.00037 0.00218 -0.01012
Ti6 -0.00308 0.00198 -0.00069
Ti7 0.14305 0.00824 0.00720
Ti8 -0.00648 0.00834 0.00701
V1 0.00550 0.00398 -0.00448
V2 -0.00166 -0.00100 0.00092
Nb1 -0.00104 -0.00163 -0.00076
Nb2 0.01009 0.00261 0.00608
Ta1 -0.00745 -0.01955 0.00445
Ta2 0.00181 0.00013 0.00172

Ti7 moved by 0.00499 0.01414 -0.00021
P1 -0.00172 0.00301 0.00144
P2 0.00313 -0.00273 0.00471
S1 -0.00034 0.00041 0.00113
S2 -0.00108 -0.00226 0.00323
S3 -0.00112 -0.00049 -0.00010
S4 0.00152 -0.00189 0.00287
S5 -0.00031 0.00118 0.00130
S6 0.00093 -0.00045 0.00104
S7 0.00075 0.00198 0.00028
S8 -0.00049 -0.00213 0.00031
S9 0.00021 0.00001 0.00049
S10 0.00822 0.00845 0.00708
S11 0.00032 -0.00137 -0.00023
S12 0.01541 0.04339 0.00585
S13 0.00209 0.00106 0.00087
S14 0.00124 0.01083 0.00566
S15 -0.00152 -0.00248 0.00094
S16 -0.00152 -0.00141 -0.00149
S17 0.00147 0.00094 0.00017
S18 0.03161 0.02998 -0.00267
S19 0.00163 -0.00039 -0.00067
S20 0.00437 0.01021 0.00591
S21 0.00138 0.00130 -0.00005
S22 -0.00875 0.03140 0.00486
S23 0.00127 0.00011 -0.00134
S24 -0.00239 0.00272 0.00083
S25 0.00039 0.00177 -0.00082
S26 -0.00051 -0.00119 0.00358
S27 0.00743 0.01357 -0.00002
S28 0.00062 0.00031 0.00323
S29 0.00071 0.00050 0.00154
S30 -0.00007 -0.00070 0.00110
S31 0.00032 -0.00187 -0.00099
S32 -0.00167 0.01948 -0.00415
Cl1 0.00071 -0.00029 -0.00071
Cl2 0.00081 -0.00242 0.00018
Cl3 -0.00054 -0.00117 0.00216
Cl4 0.00073 0.00039 0.00138
Cl5 -0.00026 0.00155 -0.00073
Cl6 0.00152 0.00234 0.00200
Cl7 0.00120 -0.00100 -0.00008
Cl8 0.00278 -0.00007 0.00006
Ti1 -0.00063 0.00205 -0.00003
Ti2 -0.00986 0.00259 -0.03257
Ti3 0.00082 0.00126 -0.00304
Ti4 0.00021 0.00432 0.00099
Ti5 0.00010 -0.00165 0.00501
Ti6 -0.00393 0.00193 0.00048
Ti7 -0.05637 -0.16614 0.01525
Ti8 0.00349 -0.00280 -0.00165
V1 -0.00585 0.00384 0.00351
V2 -0.00162 -0.00153 -0.00110
Nb1 -0.00256 0.00141 -0.00650
Nb2 -0.00830 -0.00714 -0.02779
Ta1 0.01353 0.00052 -0.00217
Ta2 0.00055 -0.00127 -0.00058

Ti7 moved by -0.00499 -0.01414 0.00021
P1 -0.00224 -0.00221 0.00280
P2 -0.00188 0.00376 -0.00612
S1 0.00413 0.00247 -0.00141
S2 -0.00406 0.00053 -0.00076
S3 -0.00039 0.00052 -0.00323
S4 0.00196 0.00235 -0.00220
S5 -0.00144 -0.00015 0.00077
S6 0.00231 -0.00030 -0.00222
S7 0.00117 -0.00064 -0.00026
S8 -0.00052 0.00063 -0.00219
S9 0.00119 0.00022 -0.00069
S10 -0.01184 -0.00911 -0.00614
S11 -0.00007 -0.00070 -0.00051
S12 -0.01712 -0.04693 -0.00416
S13 0.00053 0.00125 0.00112
S14 -0.00197 -0.01252 -0.00878
S15 -0.00074 -0.00420 -0.00031
S16 -0.00112 -0.00110 -0.00315
S17 -0.00027 -0.00035 0.00052
S18 -0.03275 -0.02545 0.00387
S19 -0.00089 -0.00095 -0.00176
S20 -0.00426 -0.01041 -0.00527
S21 0.00023 0.00131 0.00017
S22 0.00679 -0.02969 -0.01004
S23 0.00067 0.00146 -0.00223
S24 -0.00121 -0.00368 0.00039
S25 0.00202 -0.00013 0.00090
S26 -0.00191 0.00123 -0.00282
S27 -0.00798 -0.01210 -0.00080
S28 -0.00072 0.00069 -0.00243
S29 -0.00012 0.00006 0.00130
S30 -0.00107 0.00017 -0.00410
S31 -0.00097 -0.00019 -0.00125
S32 -0.00044 -0.01831 0.00388
Cl1 0.00063 0.00026 -0.00142
Cl2 0.00143 0.00294 0.00133
Cl3 -0.00004 -0.00115 0.00093
Cl4 0.00327 -0.00087 0.00160
Cl5 0.00339 -0.00117 0.00073
Cl6 0.00135 0.00086 0.00098
Cl7 -0.00350 -0.00093 0.00105
Cl8 0.00084 0.00146 0.00218
Ti1 -0.00168 -0.00146 0.00206
Ti2 0.01126 -0.00425 0.03207
Ti3 -0.00061 0.00366 -0.00106
Ti4 0.00211 0.00159 0.00225
Ti5 0.00013 0.00249 -0.00390
Ti6 -0.00260 -0.00087 0.00098
Ti7 0.05921 0.16310 -0.01664
Ti8 -0.00215 0.00513 0.00266
V1 0.00797 -0.00645 -0.00492
V2 -0.00168 -0.00118 0.00008
Nb1 -0.00216 -0.00451 0.00366
Nb2 0.01008 0.00416 0.02792
Ta1 -0.01444 -0.00002 0.00188
Ta2 0.00221 -0.00032 0.00263

Ti7 moved by 0.00503 0.00203 0.01399
P1 -0.00158 -0.00208 0.00271
P2 -0.00844 0.00530 0.00859
S1 0.00269 0.00146 0.00002
S2 -0.00367 0.00031 -0.00406
S3 0.00477 -0.00077 -0.00039
S4 0.00216 0.00605 -0.00265
S5 -0.00026 0.00071 0.00144
S6 0.00083 0.00080 -0.00528
S7 -0.00034 0.00000 0.00133
S8 -0.00424 0.00286 0.00235
S9 0.00087 0.00027 -0.00051
S10 0.04480 -0.01642 0.02728
S11 0.00027 -0.00082 -0.00096
S12 0.00835 0.01508 0.01393
S13 0.00150 0.00128 0.00065
S14 -0.02761 0.00790 0.04411
S15 0.00012 -0.00438 0.00024
S16 -0.00147 -0.00118 -0.00285
S17 -0.00063 0.00042 0.00005
S18 0.00495 0.00328 0.01273
S19 -0.00029 -0.00054 -0.00165
S20 0.01789 0.01016 0.03994
S21 0.00158 0.00191 0.00112
S22 0.00215 0.00355 0.00933
S23 0.00108 0.00103 -0.00192
S24 -0.00198 0.00177 0.00020
S25 0.00012 0.00117 0.00094
S26 -0.00078 0.00140 -0.00060
S27 0.01539 0.00374 0.01034
S28 0.00070 0.00593 -0.00427
S29 0.00136 0.00038 0.00196
S30 -0.00026 0.00182 -0.00209
S31 -0.00051 -0.00089 -0.00089
S32 -0.00324 0.00529 0.01530
Cl1 0.00086 -0.00004 -0.00146
Cl2 0.00088 0.00098 0.00106
Cl3 0.00083 -0.00310 -0.00088
Cl4 0.00183 0.00022 0.00169
Cl5 0.00189 0.00011 0.00026
Cl6 0.00220 0.00103 0.00115
Cl7 -0.00137 -0.00054 0.00096
Cl8 0.00169 0.00018 0.00089
Ti1 -0.00237 -0.00075 0.00146
Ti2 -0.00150 -0.01020 0.00139
Ti3 -0.00003 0.00359 -0.00044
Ti4 0.00108 0.00353 0.00222
Ti5 0.00705 -0.00007 -0.00003
Ti6 -0.00277 0.00004 -0.00004
Ti7 -0.05800 -0.01024 -0.18230
Ti8 0.00149 -0.00045 -0.00179
V1 0.00198 -0.00020 -0.00222
V2 -0.00206 -0.00148 0.00097
Nb1 -0.00319 -0.00643 0.00491
Nb2 -0.00752 -0.03382 0.00536
Ta1 -0.00144 0.00291 -0.00295
Ta2 0.00216 -0.00210 0.00334

Ti7 moved by -0.00503 -0.00203 -0.01399
P1 -0.00232 0.00275 0.00152
P2 0.00968 -0.00398 -0.00916
S1 0.00115 0.00131 -0.00023
S2 -0.00151 -0.00181 0.00621
S3 -0.00591 0.00081 -0.00261
S4 0.00133 -0.00515 0.00319
S5 -0.00151 0.00040 0.00070
S6 0.00245 -0.00130 0.00379
S7 0.00205 0.00140 -0.00104
S8 0.00307 -0.00413 -0.00396
S9 0.00051 -0.00001 0.00024
S10 -0.04602 0.01544 -0.02074
S11 0.00004 -0.00124 0.00014
S12 -0.00861 -0.01505 -0.01157
S13 0.00118 0.00105 0.00135
S14 0.02784 -0.00969 -0.04145
S15 -0.00224 -0.00239 0.00046
S16 -0.00119 -0.00133 -0.00183
S17 0.00162 0.00009 0.00072
S18 -0.00784 -0.00114 -0.01049
S19 0.00097 -0.00082 -0.00089
S20 -0.01917 -0.01027 -0.04464
S21 0.00008 0.00073 -0.00116
S22 -0.00383 -0.00389 -0.01425
S23 0.00086 0.00054 -0.00174
S24 -0.00161 -0.00275 0.00084
S25 0.00214 0.00051 -0.00102
S26 -0.00163 -0.00126 0.00126
S27 -0.01735 -0.00247 -0.01049
S28 -0.00078 -0.00469 0.00478
S29 -0.00062 0.00023 0.00103
S30 -0.00090 -0.00228 -0.00103
S31 -0.00023 -0.00120 -0.00144
S32 0.00236 -0.00543 -0.01597
Cl1 0.00050 0.00001 -0.00070
Cl2 0.00138 -0.00038 0.00048
Cl3 -0.00142 0.00077 0.00387
Cl4 0.00210 -0.00065 0.00141
Cl5 0.00124 0.00029 -0.00029
Cl6 0.00044 0.00204 0.00167
Cl7 -0.00105 -0.00134 0.00007
Cl8 0.00187 0.00121 0.00128
Ti1 -0.00006 0.00127 0.00048
Ti2 0.00218 0.00703 -0.00236
Ti3 0.00033 0.00127 -0.00369
Ti4 0.00128 0.00234 0.00122
Ti5 -0.00667 0.00092 0.00143
Ti6 -0.00376 0.00098 0.00156
Ti7 0.05959 0.01059 0.17287
Ti8 0.00007 0.00264 0.00231
V1 0.00004 -0.00233 0.00071
V2 -0.00126 -0.00116 -0.00187
Nb1 -0.00162 0.00286 -0.00731
Nb2 0.00929 0.03034 -0.00473
Ta1 0.00082 -0.00219 0.00217
Ta2 0.00068 0.00050 -0.00112

Ti8 moved by 0.01500 -0.00026 -0.00020
P1 -0.00577 -0.00370 0.00204
P2 0.00068 0.00048 -0.00020
S1 0.00309 0.00229 -0.00038
S2 -0.00257 -0.00063 0.00129
S3 -0.00020 0.00124 -0.00157
S4 0.00256 -0.00069 -0.00015
S5 -0.00003 0.00014 0.00067
S6 0.00178 -0.00018 -0.00026
S7 0.02025 0.02155 -0.00403
S8 -0.00036 0.00203 -0.00081
S9 -0.00047 0.00095 0.00013
S10 -0.00234 0.00180 0.00103
S11 -0.00008 -0.00087 -0.00034
S12 -0.00075 0.00161 0.00015
S13 0.00369 0.00035 0.00042
S14 0.00295 -0.00164 -0.00153
S15 0.02892 -0.00011 0.03981
S16 -0.00127 -0.00045 -0.00129
S17 0.00135 -0.00019 0.00083
S18 -0.00138 0.00043 0.00244
S19 0.00135 -0.00074 -0.00114
S20 -0.00021 -0.00026 -0.00022
S21 0.00123 0.00129 0.00001
S22 0.00132 -0.00043 -0.00295
S23 0.00163 0.00171 -0.00189
S24 -0.00160 -0.00098 0.00098
S25 0.00093 0.00192 0.00110
S26 -0.00121 -0.00003 0.00049
S27 0.03572 -0.01607 -0.01808
S28 0.00005 0.00087 0.00136
S29 0.00175 0.00149 0.00232
S30 -0.00047 -0.00027 -0.00113
S31 0.00064 -0.00074 -0.00039
S32 -0.00155 0.00072 0.00014
Cl1 0.00126 0.00164 -0.00135
Cl2 0.00210 0.00138 0.00039
Cl3 0.00017 0.00010 0.00085
Cl4 0.04417 -0.01453 -0.00395
Cl5 0.01680 0.00099 0.01135
Cl6 0.00373 0.00030 0.00218
Cl7 0.01741 0.01423 -0.00539
Cl8 0.00193 0.00073 0.00094
Ti1 -0.00106 -0.00051 0.00055
Ti2 0.00161 -0.00217 -0.00003
Ti3 -0.00799 -0.00988 -0.00594
Ti4 0.00046 0.00173 0.00185
Ti5 -0.00661 0.00444 -0.00367
Ti6 -0.01249 -0.00518 -0.00232
Ti7 0.00881 0.00003 -0.00318
Ti8 -0.13833 0.01045 -0.00600
V1 0.00066 -0.00178 -0.00064
V2 -0.01184 0.00182 -0.00878
Nb1 -0.00210 -0.00279 -0.00214
Nb2 0.00057 -0.00049 -0.00090
Ta1 -0.01068 -0.01285 0.00673
Ta2 0.00186 -0.00058 0.00056

Ti8 moved by -0.01500 0.00026 0.00020
P1 0.00188 0.00464 0.00223
P2 0.00061 0.00052 -0.00123
S1 0.00068 0.00052 0.00011
S2 -0.00254 -0.00117 0.00123
S3 -0.00128 -0.00117 -0.00181
S4 0.00092 0.00108 0.00087
S5 -0.00166 0.00094 0.00140
S6 0.00143 -0.00058 -0.00090
S7 -0.01792 -0.02088 0.00471
S8 -0.00062 -0.00362 -0.00106
S9 0.00187 -0.00072 -0.00035
S10 -0.00105 -0.00251 0.00020
S11 0.00037 -0.00124 -0.00045
S12 0.00044 -0.00104 0.00125
S13 -0.00105 0.00199 0.00160
S14 -0.00374 -0.00007 -0.00125
S15 -0.03102 -0.00725 -0.03714
S16 -0.00139 -0.00207 -0.00336
S17 -0.00018 0.00064 -0.00009
S18 -0.00203 0.00121 0.00007
S19 -0.00054 -0.00068 -0.00127
S20 0.00013 0.00000 0.00051
S21 0.00043 0.00142 0.00009
S22 -0.00262 -0.00070 -0.00188
S23 0.00029 -0.00018 -0.00177
S24 -0.00207 0.00002 0.00019
S25 0.00151 -0.00020 -0.00113
S26 -0.00116 0.00002 0.00034
S27 -0.03438 0.01656 0.01614
S28 -0.00014 0.00014 -0.00061
S29 -0.00108 -0.00092 0.00064
S30 -0.00069 -0.00029 -0.00187
S31 -0.00154 -0.00134 -0.00189
S32 -0.00073 0.00029 -0.00026
Cl1 0.00014 -0.00188 -0.00068
Cl2 0.00002 -0.00078 0.00120
Cl3 -0.00064 -0.00252 0.00242
Cl4 -0.04208 0.01552 0.00741
Cl5 -0.01373 -0.00040 -0.01183
Cl6 -0.00105 0.00306 0.00073
Cl7 -0.01941 -0.01576 0.00618
Cl8 0.00163 0.00072 0.00137
Ti1 -0.00130 0.00114 0.00149
Ti2 -0.00042 0.00063 -0.00098
Ti3 0.00828 0.01556 0.00112
Ti4 0.00200 0.00432 0.00128
Ti5 0.00660 -0.00357 0.00474
Ti6 0.00614 0.00600 0.00380
Ti7 -0.00570 -0.00102 0.00050
Ti8 0.13914 -0.00853 0.00632
V1 0.00131 -0.00068 -0.00072
V2 0.00883 -0.00464 0.00786
Nb1 -0.00264 -0.00022 -0.00070
Nb2 0.00114 -0.00247 0.00081
Ta1 0.00973 0.01312 -0.00705
Ta2 0.00096 -0.00099 0.00143

Ti8 moved by 0.00499 0.01414 -0.00021
P1 -0.00529 0.00851 0.00598
P2 0.00017 -0.00022 -0.00005
S1 0.00233 0.00201 0.00040
S2 -0.00195 -0.00139 0.00138
S3 0.00149 -0.00120 -0.00154
S4 0.00327 -0.00245 -0.00157
S5 0.00021 -0.00168 0.00135
S6 0.00133 -0.00123 -0.00076
S7 0.02724 0.05383 0.00004
S8 -0.00051 -0.00290 -0.00061
S9 0.00037 0.00010 -0.00015
S10 0.00083 -0.00103 0.00012
S11 0.00016 -0.00090 -0.00020
S12 0.00028 0.00089 0.00094
S13 0.00172 0.00127 0.00117
S14 -0.00073 -0.00205 -0.00220
S15 0.00959 0.01219 0.00902
S16 -0.00133 -0.00172 -0.00240
S17 0.00025 0.00077 0.00005
S18 -0.00192 0.00166 0.00153
S19 0.00013 0.00019 -0.00102
S20 0.00071 0.00044 -0.00025
S21 0.00116 0.00185 -0.00010
S22 0.00223 -0.00140 -0.00390
S23 0.00163 0.00037 0.00062
S24 -0.00152 0.00034 0.00035
S25 0.00154 0.00141 0.00018
S26 -0.00171 -0.00002 0.00027
S27 -0.00157 0.01408 0.00447
S28 0.00017 0.00058 -0.00032
S29 0.00069 0.00045 0.00018
S30 0.00002 -0.00007 -0.00196
S31 0.00064 -0.00394 0.00316
S32 -0.00112 0.00079 -0.00095
Cl1 0.00095 -0.00147 0.00157
Cl2 0.00177 -0.00057 0.00077
Cl3 0.00105 -0.00180 0.00459
Cl4 -0.00146 0.01146 0.00332
Cl5 0.00656 0.00720 0.00499
Cl6 0.00126 0.00361 0.00256
Cl7 0.02433 0.04118 -0.00366
Cl8 0.00259 0.00020 0.00097
Ti1 -0.00167 0.00224 -0.00005
Ti2 -0.00086 0.00183 -0.00093
Ti3 -0.00963 0.00555 -0.03062
Ti4 -0.00038 0.00410 -0.00201
Ti5 0.00082 -0.00152 0.00347
Ti6 -0.01139 0.00311 -0.01931
Ti7 -0.00279 -0.00188 -0.00083
Ti8 -0.03930 -0.15587 0.01194
V1 0.00067 0.00026 -0.00047
V2 -0.00334 -0.00145 0.00368
Nb1 -0.00210 0.00007 0.00046
Nb2 0.00142 -0.00326 0.00002
Ta1 -0.01002 0.00938 0.00511
Ta2 0.00105 -0.00195 0.00115

Ti8 moved by -0.00499 -0.01414 0.00021
P1 0.00136 -0.00761 -0.00172
P2 0.00111 0.00131 -0.00136
S1 0.00146 0.00081 -0.00068
S2 -0.00318 -0.00039 0.00112
S3 -0.00302 0.00128 -0.00161
S4 0.00022 0.00288 0.00227
S5 -0.00191 0.00270 0.00074
S6 0.00190 0.00048 -0.00042
S7 -0.02709 -0.05709 0.00039
S8 -0.00050 0.00137 -0.00123
S9 0.00102 0.00014 -0.00006
S10 -0.00424 0.00025 0.00116
S11 0.00011 -0.00118 -0.00055
S12 -0.00054 -0.00041 0.00051
S13 0.00093 0.00103 0.00084
S14 -0.00007 0.00030 -0.00057
S15 -0.01223 -0.01912 -0.00881
S16 -0.00132 -0.00078 -0.00225
S17 0.00095 -0.00021 0.00066
S18 -0.00147 0.00001 0.00098
S19 0.00065 -0.00157 -0.00139
S20 -0.00077 -0.00072 0.00050
S21 0.00047 0.00077 0.00020
S22 -0.00353 0.00027 -0.00096
S23 0.00032 0.00118 -0.00416
S24 -0.00213 -0.00132 0.00085
S25 0.00087 0.00026 -0.00012
S26 -0.00068 0.00003 0.00055
S27 0.00126 -0.01257 -0.00517
S28 -0.00028 0.00044 0.00112
S29 -0.00008 0.00011 0.00269
S30 -0.00117 -0.00048 -0.00102
S31 -0.00131 0.00185 -0.00540
S32 -0.00113 0.00018 0.00084
Cl1 0.00047 0.00142 -0.00366
Cl2 0.00046 0.00109 0.00076
Cl3 -0.00161 -0.00056 -0.00153
Cl4 0.00570 -0.01211 -0.00049
Cl5 -0.00325 -0.00673 -0.00468
Cl6 0.00156 -0.00044 0.00034
Cl7 -0.02464 -0.03960 0.00355
Cl8 0.00104 0.00117 0.00123
Ti1 -0.00068 -0.00165 0.00205
Ti2 0.00211 -0.00330 -0.00013
Ti3 0.01010 -0.00062 0.02678
Ti4 0.00265 0.00187 0.00525
Ti5 -0.00068 0.00239 -0.00231
Ti6 0.00480 -0.00209 0.02058
Ti7 0.00586 0.00088 -0.00182
Ti8 0.04014 0.15951 -0.01021
V1 0.00132 -0.00275 -0.00090
V2 0.00013 -0.00130 -0.00474
Nb1 -0.00263 -0.00315 -0.00332
Nb2 0.00028 0.00031 -0.00008
Ta1 0.00922 -0.00896 -0.00553
Ta2 0.00173 0.00034 0.00087

Ti8 moved by 0.00503 0.00203 0.01399
P1 -0.00269 0.00148 -0.00049
P2 0.00059 0.00048 0.00205
S1 0.00189 0.00121 0.00110
S2 -0.00267 -0.00095 0.00106
S3 -0.00157 0.00087 0.00108
S4 0.00171 0.00043 0.00046
S5 -0.00092 0.00025 0.00136
S6 0.00200 -0.00083 -0.00060
S7 0.00921 0.01330 0.01407
S8 -0.00055 -0.00099 -0.00007
S9 0.00000 0.00073 -0.00114
S10 -0.00260 0.00017 0.00198
S11 0.00032 -0.00083 -0.00079
S12 0.00054 -0.00094 0.00192
S13 0.00164 0.00124 0.00097
S14 0.00393 -0.00366 -0.00418
S15 0.05199 0.00267 0.09225
S16 -0.00028 -0.00284 -0.00147
S17 0.00089 0.00095 0.00038
S18 0.00108 0.00016 0.00085
S19 0.00266 -0.00086 -0.00300
S20 0.00048 -0.00026 -0.00019
S21 0.00207 0.00094 -0.00081
S22 -0.00168 -0.00130 -0.00332
S23 0.00165 0.00264 -0.00463
S24 -0.00155 -0.00058 -0.00184
S25 0.00162 0.00177 0.00084
S26 -0.00070 -0.00003 0.00014
S27 -0.00419 0.00803 0.00830
S28 0.00133 -0.00017 -0.00095
S29 0.00098 -0.00063 0.00155
S30 -0.00096 -0.00047 -0.00198
S31 -0.00031 0.00120 -0.00231
S32 -0.00207 0.00047 -0.00128
Cl1 0.00121 0.00337 -0.00182
Cl2 0.00038 0.00334 0.00182
Cl3 -0.00027 0.00212 -0.00179
Cl4 0.00091 0.00324 0.01216
Cl5 0.02547 0.00349 0.02824
Cl6 0.00534 0.00218 0.00053
Cl7 0.00351 0.00345 0.00639
Cl8 0.00174 0.00076 0.00055
Ti1 -0.00121 0.00019 0.00001
Ti2 0.00142 -0.00068 -0.00178
Ti3 -0.01203 -0.03080 0.00404
Ti4 0.00069 -0.00006 0.00392
Ti5 -0.00952 0.00745 0.00836
Ti6 -0.01138 -0.01981 0.00656
Ti7 -0.00312 -0.00050 -0.00153
Ti8 -0.05409 -0.00809 -0.17804
V1 0.00030 -0.00150 -0.00060
V2 -0.01352 0.00729 0.00899
Nb1 -0.00307 -0.00119 -0.00007
Nb2 0.00020 -0.00099 0.00212
Ta1 0.00148 0.00492 -0.00415
Ta2 0.00180 -0.00190 0.00475

Ti8 moved by -0.00503 -0.00203 -0.01399
P1 -0.00123 -0.00072 0.00466
P2 0.00068 0.00053 -0.00344
S1 0.00189 0.00162 -0.00136
S2 -0.00245 -0.00084 0.00143
S3 0.00006 -0.00078 -0.00442
S4 0.00176 0.00002 0.00029
S5 -0.00078 0.00080 0.00073
S6 0.00120 0.00008 -0.00057
S7 -0.00701 -0.01195 -0.01373
S8 -0.00045 -0.00051 -0.00176
S9 0.00137 -0.00052 0.00092
S10 -0.00077 -0.00094 -0.00072
S11 -0.00004 -0.00127 0.00000
S12 -0.00081 0.00150 -0.00049
S13 0.00101 0.00108 0.00105
S14 -0.00475 0.00188 0.00137
S15 -0.05049 -0.01008 -0.08443
S16 -0.00235 0.00030 -0.00315
S17 0.00028 -0.00049 0.00036
S18 -0.00450 0.00148 0.00165
S19 -0.00194 -0.00052 0.00052
S20 -0.00053 -0.00001 0.00047
S21 -0.00043 0.00177 0.00089
S22 0.00036 0.00016 -0.00151
S23 0.00025 -0.00112 0.00098
S24 -0.00207 -0.00039 0.00301
S25 0.00078 -0.00009 -0.00088
S26 -0.00169 0.00004 0.00070
S27 0.00386 -0.00642 -0.00880
S28 -0.00139 0.00117 0.00173
S29 -0.00035 0.00119 0.00139
S30 -0.00019 -0.00008 -0.00100
S31 -0.00044 -0.00326 0.00003
S32 -0.00018 0.00053 0.00115
Cl1 0.00017 -0.00346 -0.00031
Cl2 0.00183 -0.00290 -0.00033
Cl3 -0.00025 -0.00444 0.00492
Cl4 0.00356 -0.00384 -0.00943
Cl5 -0.02395 -0.00287 -0.03161
Cl6 -0.00252 0.00110 0.00243
Cl7 -0.00602 -0.00576 -0.00547
Cl8 0.00181 0.00071 0.00179
Ti1 -0.00110 0.00041 0.00202
Ti2 -0.00012 -0.00081 0.00071
Ti3 0.01205 0.03561 -0.00827
Ti4 0.00186 0.00600 -0.00067
Ti5 0.00973 -0.00670 -0.00725
Ti6 0.00488 0.02104 -0.00496
Ti7 0.00619 -0.00046 -0.00112
Ti8 0.05301 0.01110 0.17501
V1 0.00168 -0.00100 -0.00075
V2 0.01002 -0.00989 -0.00993
Nb1 -0.00168 -0.00187 -0.00283
Nb2 0.00151 -0.00196 -0.00218
Ta1 -0.00231 -0.00450 0.00386
Ta2 0.00105 0.00032 -0.00276

V1 moved by 0.01500 -0.00026 -0.00020
P1 -0.00450 -0.00356 0.00126
P2 -0.00181 -0.00091 -0.00445
S1 0.00194 0.00104 0.00075
S2 -0.00180 -0.00107 0.00170
S3 -0.00074 -0.00020 -0.00101
S4 0.00240 -0.00014 0.00019
S5 -0.00031 0.00057 0.00060
S6 0.00185 -0.00069 -0.00053
S7 0.00079 0.00074 0.00009
S8 0.01354 0.00127 0.01239
S9 0.00079 0.00012 0.00013
S10 -0.00191 -0.00011 0.00085
S11 0.00022 -0.00042 0.00035
S12 0.03164 -0.01565 -0.01291
S13 0.00142 0.00116 0.00124
S14 -0.00001 -0.00050 -0.00110
S15 -0.00115 -0.00323 0.00047
S16 -0.00109 -0.00015 -0.00280
S17 0.00069 0.00050 0.00032
S18 -0.00097 0.00125 0.00104
S19 0.00045 0.00016 -0.00075
S20 0.00065 -0.00034 -0.00019
S21 0.00091 0.00155 0.00005
S22 -0.00038 -0.00057 -0.00275
S23 0.00211 0.00170 -0.00111
S24 -0.00160 -0.00084 0.00176
S25 0.00127 0.00166 -0.00048
S26 -0.00181 0.00066 0.00097
S27 -0.00019 0.00115 -0.00065
S28 -0.00007 0.00052 0.00039
S29 0.00087 -0.00014 0.00158
S30 0.00178 -0.00101 -0.00210
S31 0.03416 -0.01178 -0.01042
S32 0.01266 0.01345 0.00001
Cl1 0.00132 -0.00028 -0.00138
Cl2 0.02014 0.01312 -0.00358
Cl3 0.00026 -0.00133 0.00255
Cl4 0.00222 -0.00005 0.00181
Cl5 0.00220 -0.00013 -0.00011
Cl6 0.00163 0.00196 0.00163
Cl7 -0.00071 0.00001 0.00005
Cl8 0.02102 -0.00160 0.01503
Ti1 -0.00176 0.00086 0.00041
Ti2 -0.00397 0.00188 -0.00682
Ti3 -0.00027 0.00186 -0.00241
Ti4 -0.00863 0.00535 -0.00572
Ti5 -0.00047 -0.00010 0.00121
Ti6 -0.01295 -0.00650 0.00438
Ti7 -0.00298 -0.00632 0.00221
Ti8 0.00035 0.00089 -0.00010
V1 -0.10959 0.00931 0.00725
V2 -0.00195 -0.00188 -0.00095
Nb1 -0.00225 -0.00088 -0.00144
Nb2 0.00093 -0.00140 0.00060
Ta1 0.00316 0.00079 0.00023
Ta2 0.00057 -0.00178 0.00022

V1 moved by -0.01500 0.00026 0.00020
P1 0.00057 0.00440 0.00293
P2 0.00308 0.00195 0.00307
S1 0.00185 0.00179 -0.00102
S2 -0.00333 -0.00072 0.00076
S3 -0.00074 0.00025 -0.00224
S4 0.00110 0.00062 0.00052
S5 -0.00142 0.00043 0.00147
S6 0.00134 -0.00007 -0.00066
S7 0.00111 0.00063 -0.00001
S8 -0.01457 -0.00278 -0.01397
S9 0.00062 0.00010 -0.00033
S10 -0.00151 -0.00071 0.00036
S11 0.00004 -0.00166 -0.00110
S12 -0.03348 0.01738 0.01537
S13 0.00120 0.00114 0.00076
S14 -0.00081 -0.00131 -0.00175
S15 -0.00109 -0.00349 0.00018
S16 -0.00155 -0.00237 -0.00181
S17 0.00052 0.00009 0.00038
S18 -0.00244 0.00037 0.00146
S19 0.00031 -0.00153 -0.00169
S20 -0.00066 0.00004 0.00047
S21 0.00070 0.00105 0.00006
S22 -0.00095 -0.00060 -0.00210
S23 -0.00017 -0.00013 -0.00246
S24 -0.00204 -0.00012 -0.00058
S25 0.00116 0.00001 0.00055
S26 -0.00055 -0.00067 -0.00016
S27 -0.00012 0.00013 -0.00011
S28 -0.00002 0.00048 0.00040
S29 -0.00028 0.00071 0.00125
S30 -0.00299 0.00048 -0.00086
S31 -0.03331 0.00857 0.00719
S32 -0.01495 -0.01220 -0.00016
Cl1 0.00002 0.00025 -0.00075
Cl2 -0.01806 -0.01317 0.00516
Cl3 -0.00084 -0.00099 0.00057
Cl4 0.00180 -0.00043 0.00115
Cl5 0.00094 0.00052 0.00011
Cl6 0.00121 0.00125 0.00137
Cl7 -0.00162 -0.00192 0.00092
Cl8 -0.01754 0.00296 -0.01338
Ti1 -0.00057 -0.00026 0.00162
Ti2 0.00524 -0.00327 0.00574
Ti3 0.00050 0.00305 -0.00174
Ti4 0.01092 0.00057 0.00890
Ti5 0.00067 0.00094 -0.00010
Ti6 0.00639 0.00751 -0.00289
Ti7 0.00609 0.00536 -0.00475
Ti8 0.00096 0.00145 0.00107
V1 0.11199 -0.01157 -0.00840
V2 -0.00134 -0.00084 -0.00009
Nb1 -0.00246 -0.00217 -0.00142
Nb2 0.00079 -0.00151 -0.00064
Ta1 -0.00386 -0.00022 -0.00051
Ta2 0.00219 0.00021 0.00181

V1 moved by 0.00499 0.01414 -0.00021
P1 -0.00675 -0.00466 -0.00634
P2 -0.00333 0.00534 -0.01351
S1 0.00222 0.00201 0.00000
S2 -0.00305 -0.00042 0.00111
S3 -0.00044 0.00020 -0.00267
S4 0.00239 0.00036 0.00003
S5 -0.00022 0.00031 0.00046
S6 0.00183 -0.00016 -0.00055
S7 0.00093 0.00014 -0.00043
S8 0.00568 0.01077 0.00632
S9 0.00078 0.00003 -0.00005
S10 -0.00154 -0.00023 0.00160
S11 0.00055 -0.00160 -0.00093
S12 -0.00332 0.01086 0.00726
S13 0.00140 0.00106 0.00070
S14 0.00005 -0.00017 -0.00142
S15 -0.00092 -0.00365 0.00059
S16 -0.00063 0.00116 -0.00237
S17 0.00090 0.00019 0.00043
S18 -0.00145 0.00162 0.00130
S19 0.00162 -0.00141 -0.00124
S20 0.00085 -0.00180 0.00003
S21 0.00072 0.00084 0.00014
S22 0.00024 -0.00173 -0.00241
S23 0.00158 0.00009 -0.00326
S24 -0.00111 -0.00343 0.00276
S25 0.00252 0.00073 0.00019
S26 0.00003 -0.00074 0.00048
S27 -0.00001 0.00083 -0.00033
S28 0.00020 -0.00007 0.00098
S29 -0.00026 -0.00012 0.00149
S30 -0.00193 0.00013 -0.00081
S31 -0.00092 0.00882 -0.00223
S32 0.01752 0.03452 0.00184
Cl1 0.00087 0.00019 -0.00153
Cl2 0.02347 0.03425 -0.00465
Cl3 -0.00009 -0.00049 0.00098
Cl4 0.00247 -0.00056 0.00204
Cl5 0.00193 -0.00158 0.00016
Cl6 0.00173 0.00195 0.00210
Cl7 -0.00067 -0.00205 0.00113
Cl8 0.00594 0.00661 0.00566
Ti1 -0.00132 -0.00004 0.00108
Ti2 0.00206 -0.00215 0.00173
Ti3 -0.00005 0.00241 -0.00142
Ti4 0.00086 0.00290 0.00625
Ti5 -0.00098 0.00112 0.00041
Ti6 -0.01371 0.01038 0.00686
Ti7 -0.00482 0.00452 0.00185
Ti8 0.00006 0.00279 -0.00001
V1 -0.02802 -0.11861 -0.00829
V2 -0.00214 -0.00166 -0.00160
Nb1 -0.00255 -0.00151 -0.00113
Nb2 0.00031 0.00206 -0.00042
Ta1 -0.00219 -0.00102 -0.00120
Ta2 0.00077 0.00060 0.00081

V1 moved by -0.00499 -0.01414 0.00021
P1 0.00282 0.00550 0.01053
P2 0.00461 -0.00414 0.01206
S1 0.00156 0.00083 -0.00027
S2 -0.00208 -0.00137 0.00133
S3 -0.00102 -0.00015 -0.00059
S4 0.00110 0.00012 0.00069
S5 -0.00152 0.00070 0.00162
S6 0.00135 -0.00061 -0.00065
S7 0.00095 0.00124 0.00053
S8 -0.00676 -0.01226 -0.00816
S9 0.00064 0.00019 -0.00015
S10 -0.00188 -0.00061 -0.00040
S11 -0.00029 -0.00048 0.00018
S12 0.00305 -0.01048 -0.00577
S13 0.00122 0.00124 0.00130
S14 -0.00089 -0.00166 -0.00142
S15 -0.00131 -0.00310 0.00008
S16 -0.00201 -0.00368 -0.00225
S17 0.00031 0.00040 0.00027
S18 -0.00197 -0.00002 0.00121
S19 -0.00087 0.00004 -0.00123
S20 -0.00085 0.00150 0.00024
S21 0.00090 0.00175 -0.00003
S22 -0.00157 0.00057 -0.00245
S23 0.00035 0.00147 -0.00029
S24 -0.00254 0.00246 -0.00160
S25 -0.00008 0.00096 -0.00011
S26 -0.00240 0.00073 0.00034
S27 -0.00030 0.00046 -0.00042
S28 -0.00029 0.00107 -0.00019
S29 0.00085 0.00068 0.00135
S30 0.00073 -0.00068 -0.00215
S31 0.00028 -0.01087 0.00004
S32 -0.01881 -0.03054 -0.00225
Cl1 0.00049 -0.00022 -0.00059
Cl2 -0.02297 -0.03719 0.00663
Cl3 -0.00048 -0.00183 0.00212
Cl4 0.00156 0.00007 0.00090
Cl5 0.00120 0.00198 -0.00017
Cl6 0.00111 0.00126 0.00089
Cl7 -0.00165 0.00018 -0.00013
Cl8 -0.00222 -0.00523 -0.00329
Ti1 -0.00101 0.00064 0.00094
Ti2 -0.00074 0.00077 -0.00281
Ti3 0.00031 0.00250 -0.00276
Ti4 0.00142 0.00303 -0.00300
Ti5 0.00117 -0.00028 0.00072
Ti6 0.00716 -0.00938 -0.00540
Ti7 0.00799 -0.00539 -0.00438
Ti8 0.00123 -0.00043 0.00096
V1 0.03071 0.11646 0.00666
V2 -0.00115 -0.00106 0.00055
Nb1 -0.00218 -0.00154 -0.00174
Nb2 0.00140 -0.00498 0.00038
Ta1 0.00144 0.00157 0.00086
Ta2 0.00198 -0.00220 0.00122

V1 moved by 0.00503 0.00203 0.01399
P1 -0.00583 -0.01166 0.00871
P2 -0.00398 -0.00834 -0.00452
S1 0.00316 0.00159 -0.00026
S2 -0.00230 -0.00076 0.00203
S3 -0.00067 0.00010 -0.00150
S4 0.00249 -0.00012 -0.00123
S5 -0.00142 0.00052 0.00064
S6 0.00250 -0.00056 -0.00178
S7 0.00087 0.00021 -0.00065
S8 0.01863 0.00639 0.03369
S9 0.00098 0.00019 -0.00018
S10 -0.00153 0.00061 0.00061
S11 0.00138 -0.00131 -0.00104
S12 -0.00323 0.00838 0.01010
S13 0.00126 0.00117 0.00056
S14 0.00006 -0.00080 -0.00069
S15 -0.00111 -0.00318 -0.00005
S16 -0.00065 0.00042 -0.00543
S17 0.00068 0.00031 0.00027
S18 -0.00217 0.00076 0.00172
S19 0.00080 -0.00133 -0.00161
S20 0.00063 -0.00041 0.00025
S21 0.00090 0.00100 0.00001
S22 -0.00043 -0.00050 -0.00223
S23 0.00159 -0.00078 -0.00230
S24 -0.00115 -0.00024 0.00304
S25 0.00157 0.00109 0.00057
S26 0.00001 -0.00017 -0.00039
S27 0.00020 -0.00028 -0.00010
S28 0.00021 0.00098 -0.00025
S29 0.00093 -0.00033 0.00130
S30 -0.00197 0.00051 -0.00121
S31 -0.00062 -0.00046 0.00868
S32 0.00507 0.00942 0.01027
Cl1 0.00098 -0.00027 -0.00289
Cl2 0.00528 0.00555 0.00580
Cl3 0.00018 -0.00063 0.00033
Cl4 0.00235 0.00047 0.00182
Cl5 0.00181 -0.00023 0.00031
Cl6 0.00186 0.00210 0.00109
Cl7 -0.00094 -0.00136 0.00123
Cl8 0.02446 0.00063 0.03616
Ti1 -0.00220 0.00030 0.00169
Ti2 -0.00587 0.00326 0.00403
Ti3 -0.00020 0.00231 0.00015
Ti4 -0.00950 0.01088 0.01056
Ti5 -0.00006 0.00042 0.00021
Ti6 -0.00361 0.00487 -0.00020
Ti7 0.00293 0.00147 -0.00295
Ti8 0.00052 0.00154 0.00029
V1 -0.02917 -0.02706 -0.11738
V2 -0.00216 -0.00246 -0.00064
Nb1 -0.00284 -0.00126 0.00213
Nb2 0.00070 -0.00111 0.00002
Ta1 -0.00207 -0.00106 -0.00113
Ta2 0.00076 -0.00078 0.00233

V1 moved by -0.00503 -0.00203 -0.01399
P1 0.00191 0.01244 -0.00436
P2 0.00526 0.00938 0.00313
S1 0.00063 0.00125 0.00000
S2 -0.00284 -0.00104 0.00040
S3 -0.00079 -0.00006 -0.00175
S4 0.00102 0.00060 0.00192
S5 -0.00032 0.00049 0.00143
S6 0.00068 -0.00020 0.00057
S7 0.00104 0.00115 0.00070
S8 -0.01865 -0.00772 -0.03245
S9 0.00044 0.00004 -0.00002
S10 -0.00190 -0.00152 0.00051
S11 -0.00111 -0.00076 0.00029
S12 0.00297 -0.00781 -0.00881
S13 0.00136 0.00113 0.00144
S14 -0.00097 -0.00104 -0.00221
S15 -0.00114 -0.00353 0.00070
S16 -0.00200 -0.00296 0.00080
S17 0.00053 0.00028 0.00043
S18 -0.00125 0.00080 0.00079
S19 -0.00003 -0.00003 -0.00081
S20 -0.00065 0.00012 0.00005
S21 0.00072 0.00160 0.00010
S22 -0.00091 -0.00069 -0.00262
S23 0.00035 0.00236 -0.00127
S24 -0.00247 -0.00072 -0.00185
S25 0.00086 0.00058 -0.00050
S26 -0.00238 0.00017 0.00121
S27 -0.00047 0.00154 -0.00067
S28 -0.00029 0.00002 0.00105
S29 -0.00035 0.00090 0.00154
S30 0.00078 -0.00106 -0.00175
S31 -0.00008 -0.00157 -0.01090
S32 -0.00742 -0.00840 -0.01035
Cl1 0.00036 0.00024 0.00077
Cl2 -0.00298 -0.00490 -0.00432
Cl3 -0.00077 -0.00168 0.00281
Cl4 0.00166 -0.00094 0.00115
Cl5 0.00133 0.00061 -0.00030
Cl6 0.00098 0.00112 0.00191
Cl7 -0.00139 -0.00055 -0.00024
Cl8 -0.02260 0.00066 -0.03743
Ti1 -0.00014 0.00031 0.00034
Ti2 0.00723 -0.00452 -0.00503
Ti3 0.00043 0.00260 -0.00429
Ti4 0.01183 -0.00500 -0.00741
Ti5 0.00025 0.00042 0.00090
Ti6 -0.00295 -0.00380 0.00168
Ti7 0.00028 -0.00244 0.00054
Ti8 0.00078 0.00081 0.00070
V1 0.03188 0.02436 0.11641
V2 -0.00114 -0.00026 -0.00041
Nb1 -0.00188 -0.00179 -0.00498
Nb2 0.00101 -0.00180 -0.00006
Ta1 0.00134 0.00156 0.00083
Ta2 0.00199 -0.00080 -0.00033

V2 moved by 0.01500 -0.00026 -0.00020
P1 -0.00413 -0.00076 -0.00134
P2 -0.00146 -0.00317 -0.00147
S1 0.00191 0.00156 -0.00015
S2 -0.00171 -0.00031 0.00095
S3 -0.00087 0.00054 -0.00118
S4 0.00247 0.00025 -0.00021
S5 -0.00078 0.00075 0.00113
S6 0.00213 -0.00055 -0.00076
S7 0.00166 0.00150 0.00068
S8 -0.00023 -0.00104 0.00013
S9 0.00071 0.00101 -0.00064
S10 -0.00244 0.00033 0.00123
S11 0.00028 -0.00065 -0.00076
S12 -0.00018 0.00028 0.00074
S13 0.00185 0.00076 0.00117
S14 0.00199 -0.00127 -0.00165
S15 0.03984 -0.02219 -0.01009
S16 0.01232 0.01129 -0.00262
S17 0.00054 -0.00013 0.00127
S18 -0.00083 0.00066 0.00196
S19 0.00054 -0.00099 -0.00078
S20 0.00067 -0.00064 0.00030
S21 0.00134 0.00140 -0.00037
S22 -0.00007 -0.00074 -0.00258
S23 0.00083 0.00078 -0.00176
S24 0.01169 0.00114 0.01247
S25 0.00128 0.00089 0.00021
S26 -0.00180 0.00047 0.00082
S27 -0.00021 0.00147 0.00063
S28 0.03062 -0.01413 -0.01256
S29 0.00044 0.00042 0.00164
S30 0.00012 0.00073 -0.00066
S31 -0.00028 -0.00100 -0.00100
S32 -0.00092 0.00152 -0.00048
Cl1 0.00126 -0.00006 -0.00108
Cl2 0.00131 0.00051 0.00079
Cl3 0.00041 -0.00073 0.00109
Cl4 0.02173 -0.00245 0.01573
Cl5 0.00220 -0.00003 -0.00017
Cl6 0.01761 0.01536 -0.00195
Cl7 -0.00069 -0.00135 0.00164
Cl8 0.00206 0.00074 0.00138
Ti1 -0.00156 -0.00011 0.00135
Ti2 0.00044 -0.00123 -0.00033
Ti3 -0.00472 -0.00158 -0.00106
Ti4 0.00063 0.00295 0.00131
Ti5 -0.00044 0.00083 -0.00003
Ti6 -0.00370 0.00011 0.00047
Ti7 0.00158 -0.00046 -0.00180
Ti8 -0.00982 0.00279 -0.00898
V1 0.00070 -0.00165 -0.00104
V2 -0.11819 0.01468 0.01266
Nb1 -0.00765 -0.00854 0.00232
Nb2 -0.00440 0.00100 -0.00756
Ta1 -0.00102 -0.00074 -0.00060
Ta2 0.00499 -0.00024 0.00153

V2 moved by -0.01500 0.00026 0.00020
P1 0.00019 0.00156 0.00558
P2 0.00273 0.00425 0.00004
S1 0.00187 0.00126 -0.00011
S2 -0.00342 -0.00147 0.00152
S3 -0.00063 -0.00049 -0.00206
S4 0.00102 0.00022 0.00093
S5 -0.00095 0.00028 0.00095
S6 0.00107 -0.00021 -0.00044
S7 0.00023 -0.00012 -0.00058
S8 -0.00078 -0.00045 -0.00196
S9 0.00070 -0.00078 0.00041
S10 -0.00096 -0.00116 -0.00003
S11 -0.00001 -0.00140 0.00000
S12 -0.00008 0.00027 0.00071
S13 0.00079 0.00155 0.00083
S14 -0.00286 -0.00051 -0.00118
S15 -0.04032 0.01409 0.00961
S16 -0.01497 -0.01359 -0.00207
S17 0.00066 0.00068 -0.00056
S18 -0.00259 0.00096 0.00056
S19 0.00023 -0.00038 -0.00164
S20 -0.00069 0.00035 -0.00002
S21 0.00030 0.00121 0.00047
S22 -0.00125 -0.00043 -0.00227
S23 0.00110 0.00079 -0.00181
S24 -0.01531 -0.00214 -0.01105
S25 0.00115 0.00079 -0.00016
S26 -0.00059 -0.00046 0.00001
S27 -0.00011 -0.00018 -0.00139
S28 -0.03230 0.01628 0.01437
S29 0.00016 0.00015 0.00122
S30 -0.00127 -0.00128 -0.00232
S31 -0.00038 -0.00110 -0.00127
S32 -0.00136 -0.00052 0.00039
Cl1 0.00011 0.00002 -0.00105
Cl2 0.00090 -0.00001 0.00073
Cl3 -0.00099 -0.00157 0.00201
Cl4 -0.01787 0.00195 -0.01335
Cl5 0.00094 0.00044 0.00015
Cl6 -0.01498 -0.01272 0.00503
Cl7 -0.00164 -0.00056 -0.00064
Cl8 0.00156 0.00065 0.00084
Ti1 -0.00077 0.00072 0.00066
Ti2 0.00087 -0.00017 -0.00074
Ti3 0.00493 0.00656 -0.00310
Ti4 0.00168 0.00297 0.00194
Ti5 0.00063 0.00000 0.00116
Ti6 -0.00283 0.00096 0.00100
Ti7 0.00156 -0.00049 -0.00075
Ti8 0.01109 -0.00047 0.00989
V1 0.00129 -0.00087 -0.00033
V2 0.11512 -0.01690 -0.01325
Nb1 0.00291 0.00544 -0.00519
Nb2 0.00609 -0.00392 0.00747
Ta1 0.00029 0.00123 0.00025
Ta2 -0.00219 -0.00129 0.00053

V2 moved by 0.00499 0.01414 -0.00021
P1 -0.00505 0.00498 -0.01027
P2 -0.00352 -0.00441 -0.00870
S1 0.00222 0.00129 -0.00007
S2 -0.00162 -0.00040 0.00151
S3 0.00023 -0.00088 -0.00159
S4 0.00231 -0.00122 0.00032
S5 -0.00093 0.00011 0.00115
S6 0.00248 -0.00193 -0.00014
S7 0.00120 0.00012 -0.00192
S8 0.00019 -0.00362 0.00110
S9 0.00187 0.00001 0.00012
S10 -0.00098 -0.00015 0.00094
S11 0.00069 -0.00067 -0.00044
S12 0.00017 -0.00027 0.00086
S13 0.00085 0.00067 0.00103
S14 -0.00048 -0.00034 -0.00071
S15 -0.00441 0.00742 0.00158
S16 0.01667 0.03202 -0.00095
S17 0.00087 0.00091 0.00045
S18 -0.00195 0.00148 0.00111
S19 0.00090 -0.00066 -0.00219
S20 0.00058 0.00037 -0.00028
S21 0.00161 0.00110 -0.00063
S22 -0.00061 -0.00017 -0.00235
S23 0.00085 0.00015 -0.00216
S24 0.00362 0.01057 0.00654
S25 0.00131 0.00076 0.00009
S26 -0.00147 0.00057 0.00099
S27 0.00000 0.00023 -0.00083
S28 -0.00282 0.00958 0.00660
S29 0.00038 0.00020 0.00111
S30 -0.00020 0.00062 -0.00179
S31 -0.00021 -0.00144 -0.00084
S32 -0.00032 0.00275 -0.00010
Cl1 0.00114 -0.00155 -0.00107
Cl2 0.00149 0.00071 0.00149
Cl3 0.00061 -0.00235 0.00224
Cl4 0.00610 0.00593 0.00652
Cl5 0.00178 0.00044 -0.00046
Cl6 0.02241 0.03715 -0.00352
Cl7 -0.00099 -0.00025 -0.00003
Cl8 0.00237 0.00031 0.00159
Ti1 -0.00224 0.00108 0.00073
Ti2 -0.00087 0.00103 -0.00087
Ti3 -0.00920 0.01681 0.00419
Ti4 0.00052 0.00500 0.00104
Ti5 -0.00001 0.00010 0.00070
Ti6 -0.00341 0.00046 0.00117
Ti7 0.00123 -0.00052 -0.00153
Ti8 0.00046 0.00056 0.00500
V1 0.00040 -0.00152 -0.00172
V2 -0.02772 -0.12209 -0.00901
Nb1 -0.00879 0.00308 0.00281
Nb2 0.00208 -0.00354 0.00148
Ta1 -0.00112 0.00153 -0.00019
Ta2 -0.00063 -0.00217 -0.00010

V2 moved by -0.00499 -0.01414 0.00021
P1 0.00113 -0.00406 0.01446
P2 0.00478 0.00550 0.00727
S1 0.00156 0.00154 -0.00019
S2 -0.00352 -0.00140 0.00095
S3 -0.00169 0.00095 -0.00167
S4 0.00119 0.00172 0.00038
S5 -0.00080 0.00091 0.00094
S6 0.00070 0.00118 -0.00108
S7 0.00071 0.00124 0.00200
S8 -0.00124 0.00215 -0.00294
S9 -0.00046 0.00023 -0.00032
S10 -0.00243 -0.00075 0.00021
S11 -0.00043 -0.00139 -0.00032
S12 -0.00042 0.00084 0.00061
S13 0.00178 0.00163 0.00097
S14 -0.00043 -0.00150 -0.00217
S15 0.00213 -0.01398 -0.00095
S16 -0.01835 -0.03156 -0.00398
S17 0.00033 -0.00034 0.00025
S18 -0.00148 0.00011 0.00139
S19 -0.00013 -0.00072 -0.00026
S20 -0.00060 -0.00068 0.00060
S21 0.00001 0.00151 0.00074
S22 -0.00073 -0.00102 -0.00249
S23 0.00109 0.00142 -0.00142
S24 -0.00727 -0.01153 -0.00535
S25 0.00111 0.00091 -0.00003
S26 -0.00092 -0.00056 -0.00016
S27 -0.00029 0.00104 0.00006
S28 0.00277 -0.00873 -0.00575
S29 0.00021 0.00037 0.00174
S30 -0.00095 -0.00116 -0.00116
S31 -0.00042 -0.00066 -0.00144
S32 -0.00198 -0.00172 0.00002
Cl1 0.00021 0.00154 -0.00107
Cl2 0.00073 -0.00023 0.00004
Cl3 -0.00121 0.00006 0.00087
Cl4 -0.00203 -0.00640 -0.00337
Cl5 0.00137 -0.00006 0.00046
Cl6 -0.02134 -0.03746 0.00701
Cl7 -0.00133 -0.00166 0.00100
Cl8 0.00126 0.00107 0.00061
Ti1 -0.00009 -0.00048 0.00129
Ti2 0.00221 -0.00235 -0.00021
Ti3 0.00943 -0.01215 -0.00832
Ti4 0.00178 0.00092 0.00222
Ti5 0.00020 0.00074 0.00042
Ti6 -0.00314 0.00062 0.00031
Ti7 0.00195 -0.00044 -0.00092
Ti8 0.00090 0.00181 -0.00401
V1 0.00161 -0.00101 0.00035
V2 0.02509 0.11983 0.00770
Nb1 0.00412 -0.00610 -0.00570
Nb2 -0.00036 0.00062 -0.00155
Ta1 0.00041 -0.00104 -0.00016
Ta2 0.00338 0.00063 0.00211

V2 moved by 0.00503 0.00203 0.01399
P1 -0.00630 -0.00817 -0.00149
P2 -0.00233 -0.01058 0.00551
S1 0.00196 0.00142 -0.00024
S2 -0.00283 -0.00090 0.00188
S3 -0.00058 -0.00030 -0.00171
S4 0.00231 -0.00002 0.00090
S5 -0.00079 0.00025 0.00104
S6 0.00171 -0.00024 -0.00018
S7 0.00121 -0.00023 -0.00098
S8 0.00035 -0.00048 0.00127
S9 0.00098 0.00027 0.00048
S10 -0.00090 -0.00020 0.00074
S11 0.00061 -0.00194 -0.00017
S12 0.00015 0.00026 0.00022
S13 0.00213 0.00048 0.00090
S14 -0.00070 0.00002 -0.00093
S15 -0.00190 0.00006 0.01165
S16 0.00429 0.00677 0.00748
S17 0.00171 0.00046 0.00020
S18 -0.00075 0.00120 0.00176
S19 0.00093 -0.00067 -0.00088
S20 0.00059 -0.00046 -0.00126
S21 0.00032 0.00125 -0.00042
S22 0.00017 -0.00038 -0.00394
S23 0.00084 0.00029 -0.00233
S24 0.01515 0.00580 0.03088
S25 0.00151 0.00088 -0.00007
S26 -0.00146 0.00075 0.00093
S27 0.00095 -0.00001 -0.00127
S28 -0.00334 0.00828 0.00857
S29 0.00022 0.00032 0.00104
S30 -0.00017 -0.00044 -0.00059
S31 -0.00024 -0.00082 -0.00155
S32 -0.00048 0.00205 -0.00321
Cl1 0.00107 -0.00027 -0.00079
Cl2 0.00167 0.00069 0.00036
Cl3 0.00000 -0.00144 0.00219
Cl4 0.02442 0.00030 0.03782
Cl5 0.00189 -0.00015 -0.00174
Cl6 0.00571 0.00696 0.00672
Cl7 -0.00046 -0.00033 -0.00074
Cl8 0.00218 0.00141 0.00144
Ti1 -0.00127 0.00036 0.00066
Ti2 0.00032 -0.00085 -0.00056
Ti3 -0.00164 0.00643 -0.00303
Ti4 0.00099 0.00332 0.00145
Ti5 -0.00094 0.00037 0.00134
Ti6 -0.00388 0.00028 0.00286
Ti7 0.00018 -0.00055 0.00050
Ti8 -0.00978 0.00852 0.00964
V1 0.00041 -0.00233 -0.00078
V2 -0.02813 -0.02871 -0.11253
Nb1 -0.00126 -0.00052 -0.00368
Nb2 -0.00532 0.00325 0.00363
Ta1 -0.00086 0.00031 0.00113
Ta2 -0.00057 -0.00204 -0.00017

V2 moved by -0.00503 -0.00203 -0.01399
P1 0.00234 0.00895 0.00573
P2 0.00361 0.01164 -0.00680
S1 0.00182 0.00143 -0.00003
S2 -0.00230 -0.00090 0.00058
S3 -0.00090 0.00036 -0.00156
S4 0.00119 0.00052 -0.00020
S5 -0.00095 0.00076 0.00104
S6 0.00148 -0.00052 -0.00102
S7 0.00070 0.00160 0.00101
S8 -0.00138 -0.00100 -0.00310
S9 0.00042 -0.00005 -0.00067
S10 -0.00251 -0.00064 0.00045
S11 -0.00033 -0.00015 -0.00058
S12 -0.00041 0.00029 0.00124
S13 0.00049 0.00182 0.00108
S14 -0.00016 -0.00184 -0.00192
S15 -0.00051 -0.00662 -0.01096
S16 -0.00696 -0.00929 -0.01208
S17 -0.00050 0.00015 0.00049
S18 -0.00267 0.00043 0.00074
S19 -0.00017 -0.00070 -0.00155
S20 -0.00059 0.00015 0.00154
S21 0.00129 0.00133 0.00052
S22 -0.00151 -0.00079 -0.00091
S23 0.00109 0.00127 -0.00125
S24 -0.01787 -0.00663 -0.02690
S25 0.00092 0.00079 0.00015
S26 -0.00093 -0.00074 -0.00010
S27 -0.00127 0.00125 0.00050
S28 0.00327 -0.00725 -0.00794
S29 0.00036 0.00025 0.00179
S30 -0.00098 -0.00010 -0.00237
S31 -0.00041 -0.00126 -0.00073
S32 -0.00182 -0.00107 0.00313
Cl1 0.00027 0.00025 -0.00135
Cl2 0.00056 -0.00020 0.00115
Cl3 -0.00059 -0.00086 0.00091
Cl4 -0.02228 -0.00083 -0.03830
Cl5 0.00126 0.00053 0.00176
Cl6 -0.00280 -0.00359 -0.00371
Cl7 -0.00186 -0.00160 0.00171
Cl8 0.00144 -0.00002 0.00077
Ti1 -0.00104 0.00024 0.00135
Ti2 0.00098 -0.00053 -0.00050
Ti3 0.00186 -0.00153 -0.00105
Ti4 0.00132 0.00260 0.00181
Ti5 0.00115 0.00046 -0.00022
Ti6 -0.00266 0.00078 -0.00137
Ti7 0.00297 -0.00040 -0.00303
Ti8 0.01124 -0.00622 -0.00875
V1 0.00160 -0.00019 -0.00060
V2 0.02574 0.02573 0.11211
Nb1 -0.00345 -0.00256 0.00081
Nb2 0.00706 -0.00619 -0.00362
Ta1 0.00016 0.00020 -0.00147
Ta2 0.00331 0.00047 0.00223

Nb1 moved by 0.01500 -0.00026 -0.00020
P1 -0.00517 0.00496 -0.01026
P2 -0.00007 0.00021 -0.00030
S1 0.00148 0.00183 -0.00063
S2 0.05416 0.03275 -0.00936
S3 0.00019 -0.00048 -0.00267
S4 0.02610 0.00206 0.02348
S5 0.00010 0.00038 0.00095
S6 0.01091 -0.02192 -0.00263
S7 0.00099 0.00083 0.00018
S8 0.00019 -0.00175 0.00129
S9 0.00249 -0.00098 -0.00155
S10 -0.00139 -0.00092 0.00135
S11 0.05518 -0.00491 0.00053
S12 0.00019 0.00063 0.00192
S13 -0.00096 0.00046 0.00032
S14 -0.00062 -0.00119 -0.00205
S15 -0.00110 -0.00226 0.00056
S16 0.04749 -0.01431 -0.01245
S17 -0.00031 -0.00138 0.00164
S18 -0.00102 0.00101 0.00125
S19 0.00058 -0.00243 -0.00038
S20 0.00000 -0.00080 0.00223
S21 0.00176 0.00124 0.00031
S22 -0.00117 -0.00096 -0.00180
S23 -0.00144 0.00019 -0.00079
S24 -0.00020 0.00005 0.00059
S25 0.00149 0.00058 -0.00005
S26 0.05429 -0.01024 0.03713
S27 0.00021 0.00047 -0.00009
S28 0.01831 0.00250 0.00485
S29 0.00061 0.00082 0.00191
S30 0.00883 -0.00149 -0.02755
S31 -0.00058 -0.00101 0.00168
S32 -0.00088 0.00101 0.00007
Cl1 -0.00111 0.00042 -0.00172
Cl2 0.00155 0.00170 0.00496
Cl3 0.00010 0.00019 0.00118
Cl4 0.00259 0.00039 0.00187
Cl5 0.00146 0.00020 0.00042
Cl6 0.00225 0.00160 0.00117
Cl7 0.00007 -0.00280 -0.00111
Cl8 -0.00052 0.00086 0.00099
Ti1 0.00097 -0.00197 0.00935
Ti2 -0.00893 -0.00613 -0.00605
Ti3 -0.00013 0.00205 -0.00135
Ti4 0.00789 -0.00147 -0.00284
Ti5 0.00009 0.00101 -0.00002
Ti6 -0.00134 0.00027 -0.00022
Ti7 0.00026 -0.00020 -0.00166
Ti8 0.00094 0.00125 -0.00043
V1 0.00108 -0.00149 -0.00128
V2 -0.00694 -0.00652 0.00333
Nb1 -0.27195 0.01769 0.00067
Nb2 -0.00737 -0.00663 -0.01295
Ta1 -0.00101 0.00030 -0.00008
Ta2 0.00948 0.01426 -0.00394

Nb1 moved by -0.01500 0.00026 0.00020
P1 0.00099 -0.00364 0.01460
P2 0.00128 0.00090 -0.00106
S1 0.00231 0.00099 0.00033
S2 -0.05842 -0.03334 0.01142
S3 -0.00165 0.00054 -0.00058
S4 -0.02297 -0.00135 -0.02387
S5 -0.00190 0.00070 0.00121
S6 -0.00788 0.02187 0.00141
S7 0.00091 0.00054 -0.00011
S8 -0.00115 -0.00003 -0.00301
S9 -0.00118 0.00121 0.00134
S10 -0.00203 0.00004 -0.00017
S11 -0.05973 0.00323 -0.00095
S12 -0.00043 -0.00003 -0.00042
S13 0.00363 0.00189 0.00176
S14 -0.00021 -0.00070 -0.00084
S15 -0.00117 -0.00441 0.00009
S16 -0.04771 0.01074 0.00688
S17 0.00153 0.00200 -0.00097
S18 -0.00241 0.00056 0.00130
S19 0.00015 0.00113 -0.00210
S20 -0.00002 0.00043 -0.00184
S21 -0.00016 0.00141 -0.00020
S22 -0.00012 -0.00030 -0.00304
S23 0.00334 0.00140 -0.00276
S24 -0.00344 -0.00100 0.00059
S25 0.00097 0.00107 0.00013
S26 -0.05546 0.00961 -0.03474
S27 -0.00051 0.00082 -0.00066
S28 -0.01885 -0.00234 -0.00360
S29 -0.00004 -0.00023 0.00095
S30 -0.01011 0.00103 0.02523
S31 0.00000 -0.00107 -0.00395
S32 -0.00140 0.00001 -0.00018
Cl1 0.00239 -0.00045 -0.00040
Cl2 0.00073 -0.00119 -0.00333
Cl3 -0.00064 -0.00252 0.00193
Cl4 0.00145 -0.00082 0.00113
Cl5 0.00167 0.00020 -0.00041
Cl6 0.00061 0.00161 0.00182
Cl7 -0.00245 0.00093 0.00210
Cl8 0.00415 0.00051 0.00121
Ti1 -0.00321 0.00251 -0.00759
Ti2 0.00969 0.00468 0.00462
Ti3 0.00038 0.00285 -0.00280
Ti4 -0.00578 0.00741 0.00610
Ti5 0.00012 -0.00018 0.00108
Ti6 -0.00515 0.00076 0.00164
Ti7 0.00285 -0.00072 -0.00089
Ti8 0.00040 0.00105 0.00139
V1 0.00091 -0.00100 -0.00015
V2 0.00354 0.00364 -0.00428
Nb1 0.26991 -0.02051 -0.00378
Nb2 0.00885 0.00366 0.01262
Ta1 0.00027 0.00015 -0.00026
Ta2 -0.00679 -0.01628 0.00602

Nb1 moved by 0.00499 0.01414 -0.00021
P1 0.00147 -0.00770 0.00163
P2 0.00038 0.00302 -0.00109
S1 0.00239 0.00198 -0.00015
S2 0.06323 0.03840 -0.01668
S3 0.00132 0.00154 -0.00058
S4 0.00563 0.00703 0.01603
S5 -0.00069 0.00081 0.00041
S6 -0.03142 0.07024 0.00850
S7 0.00145 -0.00022 0.00061
S8 -0.00042 0.00587 0.00142
S9 -0.00030 0.00132 -0.00081
S10 -0.00110 -0.00266 0.00171
S11 0.01794 0.02008 0.00122
S12 0.00028 -0.00197 0.00670
S13 0.00080 0.00175 0.00119
S14 -0.00114 -0.00290 0.00018
S15 0.00008 -0.00436 0.00003
S16 -0.00346 0.03167 0.00167
S17 -0.00107 -0.00038 0.00132
S18 -0.00153 -0.00149 0.00482
S19 -0.00173 -0.00036 -0.00007
S20 0.00154 -0.00446 0.00774
S21 0.00171 0.00200 0.00047
S22 0.00021 -0.00174 -0.00036
S23 0.00139 0.00219 -0.00209
S24 -0.00135 -0.00157 -0.00020
S25 0.00052 0.00076 0.00072
S26 0.00981 0.00407 0.00452
S27 0.00076 -0.00035 -0.00016
S28 0.02061 0.04660 0.01136
S29 0.00159 0.00046 0.00066
S30 -0.00134 0.01368 0.00484
S31 -0.00055 -0.00005 -0.00090
S32 -0.00158 0.00072 0.00129
Cl1 -0.00117 0.00137 -0.00152
Cl2 0.00048 0.00103 0.00073
Cl3 0.00211 -0.00123 0.00135
Cl4 0.00297 -0.00175 -0.00017
Cl5 0.00158 -0.00007 0.00023
Cl6 0.00162 -0.00112 0.00100
Cl7 -0.00023 -0.00222 -0.00044
Cl8 0.00020 0.00119 0.00091
Ti1 -0.00009 -0.00193 0.00382
Ti2 -0.00945 0.00034 -0.02955
Ti3 -0.00124 0.00411 -0.00268
Ti4 0.00476 -0.00037 -0.00038
Ti5 0.00073 0.00269 -0.00105
Ti6 -0.00186 -0.00130 0.00117
Ti7 0.00119 0.00255 -0.00678
Ti8 -0.00043 0.00321 0.00058
V1 0.00165 -0.00154 -0.00084
V2 -0.00984 0.00384 0.00312
Nb1 -0.07865 -0.23386 0.01806
Nb2 -0.01466 0.00284 -0.04184
Ta1 -0.00183 0.00014 -0.00100
Ta2 0.01676 -0.00192 -0.00075

Nb1 moved by -0.00499 -0.01414 0.00021
P1 -0.00542 0.00869 0.00291
P2 0.00080 -0.00181 -0.00023
S1 0.00140 0.00086 -0.00013
S2 -0.06525 -0.03620 0.01784
S3 -0.00292 -0.00143 -0.00261
S4 -0.00165 -0.00607 -0.01448
S5 -0.00101 0.00023 0.00168
S6 0.03382 -0.06649 -0.01007
S7 0.00045 0.00160 -0.00054
S8 -0.00038 -0.00747 -0.00317
S9 0.00164 -0.00114 0.00059
S10 -0.00227 0.00199 -0.00042
S11 -0.01839 -0.02196 -0.00196
S12 -0.00056 0.00246 -0.00527
S13 0.00180 0.00053 0.00083
S14 0.00041 0.00125 -0.00295
S15 -0.00237 -0.00232 0.00067
S16 0.00120 -0.03418 -0.00702
S17 0.00228 0.00101 -0.00065
S18 -0.00190 0.00322 -0.00232
S19 0.00253 -0.00107 -0.00246
S20 -0.00155 0.00410 -0.00747
S21 -0.00010 0.00055 -0.00038
S22 -0.00149 0.00061 -0.00450
S23 0.00051 -0.00067 -0.00149
S24 -0.00232 0.00051 0.00138
S25 0.00190 0.00090 -0.00065
S26 -0.01254 -0.00376 -0.00407
S27 -0.00114 0.00165 -0.00058
S28 -0.02226 -0.04999 -0.00998
S29 -0.00100 0.00015 0.00219
S30 0.00039 -0.01417 -0.00818
S31 -0.00011 -0.00201 -0.00136
S32 -0.00066 0.00019 -0.00144
Cl1 0.00244 -0.00136 -0.00061
Cl2 0.00177 -0.00055 0.00077
Cl3 -0.00263 -0.00104 0.00178
Cl4 0.00106 0.00132 0.00318
Cl5 0.00155 0.00046 -0.00022
Cl6 0.00122 0.00437 0.00201
Cl7 -0.00211 0.00029 0.00142
Cl8 0.00343 0.00025 0.00128
Ti1 -0.00218 0.00246 -0.00167
Ti2 0.01046 -0.00192 0.02775
Ti3 0.00148 0.00075 -0.00150
Ti4 -0.00242 0.00613 0.00363
Ti5 -0.00052 -0.00187 0.00222
Ti6 -0.00469 0.00242 0.00028
Ti7 0.00191 -0.00347 0.00399
Ti8 0.00178 -0.00088 0.00033
V1 0.00035 -0.00096 -0.00053
V2 0.00666 -0.00659 -0.00420
Nb1 0.07341 0.22575 -0.01916
Nb2 0.01636 -0.00615 0.04205
Ta1 0.00114 0.00032 0.00067
Ta2 -0.01430 0.00049 0.00279

Nb1 moved by 0.00503 0.00203 0.01399
P1 -0.01637 0.00122 0.01106
P2 0.00141 -0.00135 0.00083
S1 -0.00033 0.00175 -0.00037
S2 0.01011 0.00211 0.00784
S3 -0.00251 0.00145 -0.00269
S4 0.03102 0.01791 0.07102
S5 -0.00038 0.00099 0.00027
S6 -0.00070 0.00597 0.01217
S7 0.00126 0.00070 -0.00023
S8 -0.00121 0.00735 0.00002
S9 -0.00069 0.00096 0.00147
S10 -0.00108 0.00000 -0.00159
S11 0.02308 0.00377 0.01880
S12 0.00035 0.00458 -0.00235
S13 0.00147 0.00137 0.00262
S14 -0.00155 0.00029 -0.00213
S15 -0.00101 -0.00355 0.00095
S16 0.00022 0.00355 0.02420
S17 0.00145 0.00043 0.00042
S18 0.00030 0.00203 -0.00121
S19 0.00266 -0.00098 0.00016
S20 -0.00048 0.00386 -0.00214
S21 0.00130 0.00058 0.00101
S22 -0.00251 0.00211 -0.00428
S23 -0.00159 0.00060 0.00010
S24 -0.00167 0.00141 0.00060
S25 0.00102 0.00114 -0.00023
S26 0.06015 -0.01399 0.03639
S27 0.00059 0.00075 -0.00158
S28 0.00646 0.01483 0.00375
S29 0.00064 -0.00030 0.00030
S30 -0.02951 0.01976 0.06362
S31 0.00236 -0.00148 -0.00134
S32 -0.00140 0.00111 -0.00132
Cl1 0.00153 -0.00032 -0.00011
Cl2 0.00068 -0.00020 -0.00053
Cl3 -0.00020 -0.00111 0.00251
Cl4 0.00251 -0.00162 0.00101
Cl5 0.00178 0.00005 -0.00090
Cl6 0.00078 0.00185 0.00218
Cl7 0.00322 -0.00665 -0.00550
Cl8 0.00046 0.00073 0.00121
Ti1 0.01130 -0.00247 -0.00063
Ti2 -0.00682 -0.03331 -0.00194
Ti3 0.00095 0.00229 -0.00426
Ti4 0.00322 0.00063 -0.00132
Ti5 -0.00066 -0.00003 0.00098
Ti6 -0.00341 0.00000 0.00490
Ti7 0.00055 -0.00468 0.00486
Ti8 0.00002 0.00359 0.00158
V1 0.00115 -0.00101 0.00262
V2 -0.00087 0.00093 -0.00284
Nb1 -0.09226 -0.01439 -0.24722
Nb2 -0.00691 -0.02517 0.00596
Ta1 0.00004 -0.00082 0.00476
Ta2 0.00013 0.00072 -0.00354

Nb1 moved by -0.00503 -0.00203 -0.01399
P1 0.01307 -0.00003 -0.00646
P2 -0.00014 0.00240 -0.00221
S1 0.00412 0.00107 0.00009
S2 -0.01549 -0.00446 -0.00522
S3 0.00099 -0.00145 -0.00065
S4 -0.02942 -0.01776 -0.07621
S5 -0.00133 0.00004 0.00178
S6 0.00390 -0.00719 -0.01327
S7 0.00065 0.00068 0.00027
S8 0.00026 -0.00932 -0.00185
S9 0.00200 -0.00076 -0.00174
S10 -0.00229 -0.00065 0.00287
S11 -0.02349 -0.00583 -0.01918
S12 -0.00062 -0.00410 0.00374
S13 0.00115 0.00096 -0.00059
S14 0.00083 -0.00199 -0.00064
S15 -0.00130 -0.00314 -0.00039
S16 -0.00248 -0.00657 -0.02930
S17 -0.00026 0.00012 0.00028
S18 -0.00376 -0.00040 0.00376
S19 -0.00191 -0.00034 -0.00259
S20 0.00044 -0.00410 0.00230
S21 0.00035 0.00202 -0.00091
S22 0.00125 -0.00330 -0.00053
S23 0.00346 0.00094 -0.00361
S24 -0.00194 -0.00235 0.00058
S25 0.00140 0.00054 0.00027
S26 -0.05942 0.01260 -0.03199
S27 -0.00095 0.00054 0.00082
S28 -0.00610 -0.01310 -0.00269
S29 -0.00005 0.00087 0.00260
S30 0.02723 -0.02011 -0.06188
S31 -0.00298 -0.00063 -0.00091
S32 -0.00082 -0.00013 0.00119
Cl1 -0.00022 0.00030 -0.00203
Cl2 0.00156 0.00070 0.00208
Cl3 -0.00040 -0.00119 0.00059
Cl4 0.00148 0.00120 0.00197
Cl5 0.00137 0.00034 0.00089
Cl6 0.00206 0.00138 0.00083
Cl7 -0.00567 0.00485 0.00653
Cl8 0.00314 0.00066 0.00105
Ti1 -0.01384 0.00305 0.00278
Ti2 0.00785 0.03218 0.00067
Ti3 -0.00074 0.00255 0.00018
Ti4 -0.00087 0.00522 0.00444
Ti5 0.00088 0.00084 0.00014
Ti6 -0.00310 0.00105 -0.00350
Ti7 0.00251 0.00376 -0.00753
Ti8 0.00141 -0.00132 -0.00055
V1 0.00081 -0.00145 -0.00403
V2 -0.00246 -0.00360 0.00180
Nb1 0.08725 0.01292 0.24121
Nb2 0.00876 0.02219 -0.00560
Ta1 -0.00073 0.00135 -0.00512
Ta2 0.00266 -0.00209 0.00542

Nb2 moved by 0.01500 -0.00026 -0.00020
P1 -0.00256 0.00054 0.00147
P2 -0.00201 -0.01055 0.00572
S1 0.00215 0.00126 -0.00041
S2 -0.00183 -0.00092 0.00148
S3 -0.00046 0.00029 -0.00178
S4 0.00166 0.00203 -0.00042
S5 -0.00054 0.00111 0.00154
S6 0.00108 0.00014 -0.00099
S7 0.00095 0.00090 0.00012
S8 -0.00021 -0.00040 -0.00039
S9 -0.00026 0.00112 -0.00198
S10 -0.00142 0.00035 -0.00003
S11 0.00027 -0.00046 -0.00220
S12 0.00017 0.00145 0.00094
S13 0.00225 0.00138 0.00095
S14 -0.00054 -0.00155 -0.00155
S15 -0.00111 -0.00307 0.00154
S16 0.00028 -0.00113 -0.00165
S17 0.00238 -0.00135 -0.00051
S18 0.05533 -0.00500 0.03651
S19 0.05662 -0.00047 -0.00546
S20 0.02414 0.02274 -0.00181
S21 -0.00147 0.00054 -0.00047
S22 0.00873 -0.00571 -0.02324
S23 -0.00144 0.00162 -0.00249
S24 0.04650 -0.01277 -0.01079
S25 0.00081 0.00047 0.00053
S26 0.05450 0.03466 -0.01583
S27 0.00073 -0.00061 -0.00066
S28 0.01857 0.00555 0.00190
S29 0.00129 0.00020 0.00132
S30 0.00870 -0.02625 0.00144
S31 -0.00050 0.00168 -0.00160
S32 -0.00044 0.00261 -0.00146
Cl1 0.00060 0.00040 -0.00109
Cl2 -0.00126 0.00016 0.00082
Cl3 0.00047 -0.00255 0.00015
Cl4 0.00277 -0.00061 0.00148
Cl5 -0.00004 -0.00031 0.00057
Cl6 0.00204 0.00209 0.00214
Cl7 -0.00065 -0.00105 0.00189
Cl8 0.00214 0.00476 0.00185
Ti1 -0.00114 -0.00014 0.00163
Ti2 -0.00074 -0.00112 -0.00021
Ti3 0.00059 0.00152 -0.00204
Ti4 0.00296 0.00191 0.00146
Ti5 0.00208 0.00832 -0.00300
Ti6 0.00341 -0.00468 -0.00268
Ti7 -0.00801 -0.00669 -0.00560
Ti8 0.00036 0.00188 -0.00027
V1 0.00104 -0.00195 -0.00077
V2 -0.00690 0.00174 -0.00596
Nb1 -0.01061 -0.01479 -0.00466
Nb2 -0.27012 0.00373 0.01799
Ta1 -0.00102 0.00027 -0.00002
Ta2 0.00970 -0.00330 0.01653

Nb2 moved by -0.01500 0.00026 0.00020
P1 -0.00144 0.00034 0.00278
P2 0.00304 0.01182 -0.00664
S1 0.00165 0.00157 0.00012
S2 -0.00330 -0.00084 0.00097
S3 -0.00105 -0.00021 -0.00146
S4 0.00183 -0.00148 0.00105
S5 -0.00121 -0.00007 0.00056
S6 0.00215 -0.00089 -0.00027
S7 0.00094 0.00047 -0.00005
S8 -0.00076 -0.00113 -0.00145
S9 0.00167 -0.00092 0.00182
S10 -0.00199 -0.00113 0.00127
S11 -0.00005 -0.00165 0.00152
S12 -0.00040 -0.00087 0.00055
S13 0.00035 0.00093 0.00111
S14 -0.00021 -0.00026 -0.00130
S15 -0.00118 -0.00362 -0.00089
S16 -0.00292 -0.00139 -0.00295
S17 -0.00128 0.00192 0.00122
S18 -0.05788 0.00642 -0.03272
S19 -0.06070 -0.00053 0.00336
S20 -0.02450 -0.02405 0.00246
S21 0.00313 0.00215 0.00061
S22 -0.01020 0.00464 0.01909
S23 0.00334 -0.00004 -0.00107
S24 -0.04771 0.01069 0.01107
S25 0.00162 0.00117 -0.00047
S26 -0.05568 -0.03321 0.01580
S27 -0.00105 0.00189 -0.00009
S28 -0.01910 -0.00422 -0.00202
S29 -0.00075 0.00045 0.00158
S30 -0.00996 0.02634 -0.00443
S31 -0.00012 -0.00378 -0.00067
S32 -0.00173 -0.00156 0.00106
Cl1 0.00073 -0.00042 -0.00103
Cl2 0.00347 0.00033 0.00069
Cl3 -0.00110 0.00026 0.00300
Cl4 0.00123 0.00013 0.00151
Cl5 0.00312 0.00070 -0.00059
Cl6 0.00082 0.00115 0.00091
Cl7 -0.00163 -0.00087 -0.00093
Cl8 0.00152 -0.00326 0.00038
Ti1 -0.00118 0.00070 0.00039
Ti2 0.00194 -0.00041 -0.00080
Ti3 -0.00035 0.00334 -0.00214
Ti4 -0.00059 0.00395 0.00175
Ti5 -0.00178 -0.00775 0.00410
Ti6 -0.01014 0.00580 0.00417
Ti7 0.01057 0.00537 0.00291
Ti8 0.00101 0.00046 0.00126
V1 0.00093 -0.00062 -0.00057
V2 0.00349 -0.00440 0.00475
Nb1 0.00565 0.01144 0.00176
Nb2 0.27448 -0.00685 -0.01778
Ta1 0.00030 0.00021 -0.00036
Ta2 -0.00699 0.00172 -0.01495

Nb2 moved by 0.00499 0.01414 -0.00021
P1 -0.00123 0.00153 0.00003
P2 -0.01265 0.00991 -0.00123
S1 0.00168 0.00118 0.00028
S2 -0.00078 -0.00298 0.00289
S3 -0.00004 -0.00116 -0.00144
S4 0.00125 -0.00143 0.00478
S5 -0.00055 -0.00062 0.00055
S6 0.00007 -0.00186 0.00214
S7 0.00117 0.00031 0.00012
S8 -0.00077 -0.00184 -0.00014
S9 0.00155 0.00016 -0.00002
S10 -0.00110 -0.00246 0.00114
S11 0.00231 0.00028 -0.00089
S12 0.00039 -0.00216 0.00565
S13 0.00179 0.00200 0.00010
S14 -0.00164 -0.00162 -0.00015
S15 -0.00133 -0.00274 -0.00008
S16 -0.00112 -0.00093 -0.00046
S17 -0.00087 0.00198 0.00091
S18 0.01040 0.00779 0.00270
S19 0.02340 0.01972 0.00052
S20 0.02893 0.07097 0.00719
S21 0.00103 0.00310 0.00016
S22 -0.00282 0.01291 0.00166
S23 -0.00161 0.00277 -0.00230
S24 -0.00039 0.02542 0.00102
S25 -0.00097 0.00069 0.00039
S26 0.06113 0.03485 -0.01950
S27 -0.00161 -0.00027 0.00113
S28 0.00686 0.00608 0.01463
S29 0.00082 -0.00030 0.00201
S30 -0.02985 0.06755 0.00778
S31 0.00236 -0.00123 -0.00166
S32 -0.00189 0.00252 0.00733
Cl1 0.00087 -0.00080 -0.00101
Cl2 -0.00022 0.00035 0.00081
Cl3 0.00252 -0.00664 -0.00273
Cl4 0.00145 0.00043 0.00162
Cl5 0.00234 0.00102 -0.00053
Cl6 0.00230 0.00095 0.00045
Cl7 -0.00124 -0.00006 0.00046
Cl8 0.00146 -0.00057 0.00084
Ti1 -0.00187 0.00062 0.00050
Ti2 -0.00040 0.00482 -0.00576
Ti3 -0.00012 0.00366 0.00030
Ti4 0.00088 0.00642 0.00063
Ti5 0.01252 -0.00171 -0.00215
Ti6 -0.00129 -0.00297 -0.00120
Ti7 -0.00595 -0.00689 -0.03308
Ti8 0.00154 -0.00069 0.00068
V1 0.00111 0.00199 -0.00088
V2 -0.00097 -0.00322 0.00203
Nb1 -0.00999 0.00063 -0.02586
Nb2 -0.08925 -0.24718 0.02635
Ta1 0.00022 0.00488 -0.00208
Ta2 0.00020 -0.00519 0.00336

Nb2 moved by -0.00499 -0.01414 0.00021
P1 -0.00271 -0.00071 0.00416
P2 0.01449 -0.00830 0.00021
S1 0.00210 0.00164 -0.00055
S2 -0.00438 0.00124 -0.00043
S3 -0.00150 0.00123 -0.00182
S4 0.00222 0.00182 -0.00400
S5 -0.00119 0.00168 0.00153
S6 0.00319 0.00113 -0.00338
S7 0.00075 0.00104 -0.00007
S8 -0.00021 0.00033 -0.00170
S9 -0.00015 0.00006 -0.00020
S10 -0.00227 0.00171 0.00016
S11 -0.00206 -0.00233 0.00020
S12 -0.00066 0.00267 -0.00425
S13 0.00087 0.00030 0.00190
S14 0.00088 -0.00012 -0.00265
S15 -0.00097 -0.00394 0.00065
S16 -0.00150 -0.00159 -0.00412
S17 0.00199 -0.00148 -0.00022
S18 -0.01411 -0.00609 -0.00074
S19 -0.02332 -0.02074 -0.00299
S20 -0.03076 -0.07705 -0.00631
S21 0.00059 -0.00046 -0.00003
S22 0.00153 -0.01408 -0.00695
S23 0.00346 -0.00114 -0.00130
S24 -0.00283 -0.02699 -0.00026
S25 0.00341 0.00097 -0.00036
S26 -0.06039 -0.03143 0.01845
S27 0.00130 0.00144 -0.00196
S28 -0.00649 -0.00462 -0.01320
S29 -0.00021 0.00085 0.00086
S30 0.02763 -0.06339 -0.01134
S31 -0.00298 -0.00084 -0.00065
S32 -0.00034 -0.00160 -0.00793
Cl1 0.00046 0.00078 -0.00111
Cl2 0.00242 0.00018 0.00071
Cl3 -0.00322 0.00445 0.00597
Cl4 0.00251 -0.00090 0.00143
Cl5 0.00077 -0.00066 0.00054
Cl6 0.00057 0.00223 0.00263
Cl7 -0.00108 -0.00188 0.00048
Cl8 0.00218 0.00202 0.00138
Ti1 -0.00043 -0.00002 0.00150
Ti2 0.00163 -0.00630 0.00473
Ti3 0.00031 0.00122 -0.00449
Ti4 0.00147 -0.00060 0.00261
Ti5 -0.01254 0.00267 0.00325
Ti6 -0.00522 0.00390 0.00265
Ti7 0.00888 0.00578 0.03094
Ti8 -0.00012 0.00307 0.00032
V1 0.00086 -0.00456 -0.00042
V2 -0.00236 0.00052 -0.00304
Nb1 0.00536 -0.00334 0.02287
Nb2 0.09055 0.24108 -0.02435
Ta1 -0.00091 -0.00440 0.00179
Ta2 0.00260 0.00352 -0.00111

Nb2 moved by 0.00503 0.00203 0.01399
P1 -0.00213 0.00026 0.00426
P2 0.00409 -0.00022 -0.00801
S1 0.00119 0.00211 -0.00036
S2 -0.00222 0.00218 -0.00149
S3 0.00003 0.00024 -0.00256
S4 0.00322 0.00683 -0.00503
S5 0.00049 -0.00004 0.00141
S6 0.00240 0.00140 -0.00205
S7 0.00127 0.00085 -0.00090
S8 -0.00090 0.00078 -0.00072
S9 -0.00098 0.00100 -0.00095
S10 -0.00122 0.00052 -0.00181
S11 -0.00213 0.00024 -0.00016
S12 0.00029 0.00565 -0.00218
S13 0.00223 0.00166 0.00166
S14 -0.00095 0.00045 -0.00342
S15 -0.00025 -0.00377 -0.00093
S16 -0.00083 -0.00219 -0.00297
S17 -0.00045 -0.00020 0.00160
S18 0.06481 -0.01124 0.04366
S19 0.01876 0.00436 0.01935
S20 0.00438 0.01670 0.00448
S21 0.00025 0.00155 0.00064
S22 -0.03424 0.01957 0.06686
S23 0.00140 0.00070 -0.00037
S24 -0.00405 0.00765 0.03244
S25 0.00171 0.00091 0.00060
S26 0.00980 0.00406 0.00433
S27 0.00186 0.00205 0.00093
S28 0.02110 0.01967 0.04404
S29 0.00050 -0.00030 0.00179
S30 -0.00142 0.00859 0.01068
S31 -0.00054 -0.00058 -0.00028
S32 -0.00100 0.00361 0.00564
Cl1 0.00064 0.00022 -0.00130
Cl2 -0.00048 0.00015 0.00107
Cl3 0.00017 -0.00189 0.00034
Cl4 0.00196 -0.00118 -0.00102
Cl5 -0.00016 -0.00015 0.00130
Cl6 0.00250 -0.00011 0.00047
Cl7 0.00160 -0.00164 0.00020
Cl8 0.00123 0.00095 0.00185
Ti1 -0.00051 -0.00094 0.00344
Ti2 0.00012 -0.00583 0.00322
Ti3 -0.00053 0.00221 -0.00012
Ti4 0.00256 0.00285 -0.00016
Ti5 0.00111 0.00286 -0.00218
Ti6 0.00019 -0.00200 -0.00209
Ti7 -0.00825 -0.02895 0.00370
Ti8 -0.00008 0.00142 0.00264
V1 0.00161 -0.00157 -0.00084
V2 -0.00987 0.00324 0.00385
Nb1 -0.01826 -0.04199 0.00949
Nb2 -0.07682 -0.01914 -0.23421
Ta1 -0.00193 -0.00072 0.00001
Ta2 0.01676 -0.00284 0.00016

Nb2 moved by -0.00503 -0.00203 -0.01399
P1 -0.00189 0.00068 0.00013
P2 -0.00282 0.00162 0.00670
S1 0.00259 0.00073 0.00008
S2 -0.00293 -0.00396 0.00403
S3 -0.00153 -0.00018 -0.00068
S4 0.00029 -0.00635 0.00565
S5 -0.00221 0.00108 0.00071
S6 0.00082 -0.00216 0.00087
S7 0.00062 0.00053 0.00097
S8 -0.00011 -0.00236 -0.00118
S9 0.00241 -0.00078 0.00078
S10 -0.00217 -0.00132 0.00309
S11 0.00245 -0.00242 -0.00064
S12 -0.00055 -0.00509 0.00364
S13 0.00040 0.00062 0.00031
S14 0.00015 -0.00223 0.00067
S15 -0.00204 -0.00289 0.00161
S16 -0.00183 -0.00034 -0.00178
S17 0.00160 0.00075 -0.00095
S18 -0.06513 0.01213 -0.03697
S19 -0.01872 -0.00569 -0.02160
S20 -0.00392 -0.01610 -0.00376
S21 0.00134 0.00107 -0.00055
S22 0.03211 -0.02046 -0.06713
S23 0.00050 0.00085 -0.00325
S24 0.00083 -0.00932 -0.03116
S25 0.00072 0.00075 -0.00053
S26 -0.01253 -0.00433 -0.00314
S27 -0.00224 -0.00070 -0.00164
S28 -0.02275 -0.01880 -0.04766
S29 0.00012 0.00088 0.00108
S30 0.00049 -0.00951 -0.01354
S31 -0.00011 -0.00151 -0.00197
S32 -0.00109 -0.00251 -0.00581
Cl1 0.00069 -0.00025 -0.00084
Cl2 0.00271 0.00033 0.00051
Cl3 -0.00077 -0.00042 0.00276
Cl4 0.00206 0.00074 0.00404
Cl5 0.00323 0.00054 -0.00126
Cl6 0.00034 0.00338 0.00256
Cl7 -0.00389 -0.00024 0.00085
Cl8 0.00243 0.00042 0.00036
Ti1 -0.00182 0.00160 -0.00143
Ti2 0.00118 0.00432 -0.00425
Ti3 0.00080 0.00266 -0.00400
Ti4 -0.00030 0.00306 0.00346
Ti5 -0.00087 -0.00189 0.00320
Ti6 -0.00672 0.00306 0.00340
Ti7 0.01119 0.02727 -0.00622
Ti8 0.00141 0.00087 -0.00172
V1 0.00038 -0.00096 -0.00055
V2 0.00669 -0.00603 -0.00493
Nb1 0.01354 0.03914 -0.01277
Nb2 0.07797 0.01717 0.22880
Ta1 0.00124 0.00122 -0.00039
Ta2 -0.01431 0.00130 0.00201

Ta1 moved by 0.01500 -0.00026 -0.00020
P1 -0.00266 0.00002 0.00222
P2 -0.00003 0.00067 -0.00114
S1 0.05758 0.03656 -0.01214
S2 -0.00375 0.00043 -0.00016
S3 0.03021 -0.00057 0.01278
S4 0.00182 0.00039 -0.00022
S5 0.00857 -0.02167 0.00065
S6 0.00328 -0.00035 -0.00042
S7 0.04495 -0.00704 -0.00362
S8 -0.00129 -0.00027 -0.00154
S9 0.00082 -0.00013 0.00003
S10 0.00037 -0.00086 0.00031
S11 0.00096 -0.00018 0.00006
S12 0.05916 -0.00502 -0.00346
S13 0.00151 0.00044 0.00207
S14 -0.00132 -0.00061 -0.00116
S15 0.00099 -0.00128 -0.00026
S16 -0.00154 -0.00085 -0.00257
S17 0.00079 0.00041 0.00002
S18 -0.00300 -0.00030 0.00273
S19 0.00117 -0.00008 -0.00035
S20 0.00018 -0.00080 0.00034
S21 0.00092 0.00226 -0.00082
S22 0.00096 -0.00034 -0.00234
S23 0.00080 0.00058 -0.00193
S24 -0.00199 -0.00070 0.00108
S25 0.05553 -0.00620 0.03519
S26 -0.00080 0.00024 0.00058
S27 0.02860 0.01402 -0.00365
S28 0.00007 0.00076 0.00077
S29 0.00996 -0.00339 -0.02078
S30 -0.00048 0.00018 -0.00099
S31 -0.00244 -0.00135 -0.00144
S32 -0.00191 -0.00003 0.00062
Cl1 0.00127 0.00043 0.00016
Cl2 0.00094 0.00155 0.00108
Cl3 0.00112 -0.00181 0.00138
Cl4 0.00145 0.00107 0.00286
Cl5 0.00285 0.00096 0.00036
Cl6 0.00140 0.00226 0.00334
Cl7 0.00013 -0.00169 -0.00030
Cl8 0.00154 0.00124 0.00235
Ti1 -0.00844 -0.00552 -0.00566
Ti2 0.00751 -0.00426 0.01284
Ti3 -0.01395 0.00792 -0.01202
Ti4 0.00174 0.00241 0.00124
Ti5 -0.00694 -0.00685 -0.00420
Ti6 -0.00282 0.00033 0.00038
Ti7 0.00853 0.01202 -0.00652
Ti8 -0.00909 -0.00549 0.00715
V1 0.00442 -0.00437 -0.00323
V2 -0.00233 -0.00194 -0.00073
Nb1 -0.00300 -0.00282 -0.00064
Nb2 0.00020 -0.00068 -0.00155
Ta1 -0.27534 0.00216 0.00112
Ta2 0.00085 -0.00192 0.00008

Ta1 moved by -0.01500 0.00026 0.00020
P1 -0.00126 0.00076 0.00201
P2 0.00132 0.00040 -0.00030
S1 -0.05500 -0.03534 0.01246
S2 -0.00139 -0.00222 0.00258
S3 -0.03134 0.00046 -0.01500
S4 0.00168 0.00013 0.00090
S5 -0.01022 0.02208 0.00136
S6 -0.00005 -0.00047 -0.00086
S7 -0.04525 0.00940 0.00451
S8 0.00025 -0.00123 -0.00028
S9 0.00057 0.00034 -0.00029
S10 -0.00375 -0.00008 0.00079
S11 -0.00072 -0.00192 -0.00083
S12 -0.05453 0.00519 0.00455
S13 0.00112 0.00189 0.00000
S14 0.00036 -0.00132 -0.00181
S15 -0.00342 -0.00561 0.00090
S16 -0.00108 -0.00166 -0.00206
S17 0.00039 0.00008 0.00068
S18 -0.00043 0.00187 -0.00021
S19 -0.00043 -0.00131 -0.00207
S20 -0.00020 0.00049 0.00001
S21 0.00071 0.00043 0.00094
S22 -0.00225 -0.00093 -0.00255
S23 0.00112 0.00099 -0.00166
S24 -0.00164 -0.00028 0.00010
S25 -0.05431 0.00824 -0.03679
S26 -0.00160 -0.00021 0.00027
S27 -0.02850 -0.01174 0.00261
S28 -0.00018 0.00024 0.00002
S29 -0.00929 0.00379 0.02308
S30 -0.00064 -0.00076 -0.00201
S31 0.00162 -0.00071 -0.00085
S32 -0.00039 0.00105 -0.00073
Cl1 0.00010 -0.00045 -0.00228
Cl2 0.00124 -0.00099 0.00049
Cl3 -0.00176 -0.00051 0.00167
Cl4 0.00264 -0.00155 0.00003
Cl5 0.00032 -0.00053 -0.00034
Cl6 0.00147 0.00092 -0.00037
Cl7 -0.00256 -0.00029 0.00125
Cl8 0.00203 0.00020 -0.00008
Ti1 0.00627 0.00612 0.00779
Ti2 -0.00614 0.00311 -0.01365
Ti3 0.01447 -0.00309 0.00809
Ti4 0.00069 0.00352 0.00198
Ti5 0.00728 0.00778 0.00530
Ti6 -0.00356 0.00069 0.00107
Ti7 -0.00534 -0.01268 0.00420
Ti8 0.01062 0.00803 -0.00630
V1 -0.00232 0.00187 0.00186
V2 -0.00096 -0.00076 -0.00029
Nb1 -0.00173 -0.00020 -0.00219
Nb2 0.00150 -0.00220 0.00153
Ta1 0.27253 -0.00137 -0.00121
Ta2 0.00200 0.00034 0.00193

Ta1 moved by 0.00499 0.01414 -0.00021
P1 -0.00377 0.00172 0.00348
P2 0.00131 -0.00034 -0.00038
S1 0.06121 0.04244 -0.01232
S2 -0.00248 -0.00029 0.00084
S3 0.00587 0.00569 0.00969
S4 0.00470 0.00002 0.00084
S5 -0.02255 0.06568 0.00957
S6 0.00195 0.00031 -0.00142
S7 0.00206 0.02842 0.00233
S8 -0.00331 0.00132 -0.00116
S9 0.00028 -0.00304 0.00311
S10 -0.00321 0.00180 -0.00004
S11 0.00142 -0.00153 0.00361
S12 0.01686 0.01971 0.00147
S13 0.00215 -0.00254 0.00345
S14 0.00018 -0.00008 0.00021
S15 -0.00007 -0.00366 -0.00404
S16 -0.00101 -0.00168 -0.00213
S17 0.00212 -0.00055 0.00188
S18 -0.00388 0.00091 0.00239
S19 0.00135 -0.00233 0.00234
S20 -0.00190 -0.00078 0.00043
S21 0.00003 0.00163 0.00151
S22 0.00129 0.00002 -0.00179
S23 0.00080 0.00036 -0.00131
S24 -0.00218 -0.00126 0.00087
S25 0.01358 0.00479 0.00363
S26 -0.00147 -0.00039 0.00092
S27 0.02982 0.08472 0.00347
S28 0.00035 -0.00060 0.00107
S29 -0.00301 0.01185 0.00756
S30 -0.00024 -0.00146 -0.00050
S31 -0.00143 -0.00111 -0.00127
S32 -0.00087 0.00125 0.00040
Cl1 0.00021 0.00322 0.00107
Cl2 0.00270 -0.00031 0.00021
Cl3 -0.00052 -0.00007 0.00106
Cl4 0.00380 -0.00080 0.00132
Cl5 0.00328 -0.00226 0.00173
Cl6 0.00170 0.00144 0.00144
Cl7 -0.00090 -0.00437 0.00027
Cl8 0.00150 0.00134 0.00182
Ti1 -0.00974 -0.00105 -0.02096
Ti2 0.00133 -0.00326 0.00268
Ti3 0.00041 0.00009 0.00042
Ti4 0.00140 0.00146 0.00038
Ti5 -0.00884 -0.00871 -0.02036
Ti6 -0.00362 0.00418 0.00028
Ti7 0.02269 -0.00274 -0.00621
Ti8 -0.01493 0.01250 0.01001
V1 0.00257 -0.00374 -0.00279
V2 -0.00275 0.00005 -0.00048
Nb1 -0.00252 -0.00209 -0.00232
Nb2 0.00073 0.00343 -0.00223
Ta1 -0.09435 -0.25235 0.00115
Ta2 -0.00009 0.00298 -0.00725

Ta1 moved by -0.00499 -0.01414 0.00021
P1 -0.00014 -0.00091 0.00074
P2 0.00000 0.00137 -0.00101
S1 -0.06096 -0.04363 0.01329
S2 -0.00265 -0.00150 0.00163
S3 -0.00776 -0.00605 -0.01383
S4 -0.00124 0.00045 -0.00018
S5 0.02157 -0.06956 -0.00747
S6 0.00122 -0.00106 0.00021
S7 -0.00055 -0.02704 -0.00185
S8 0.00235 -0.00286 -0.00067
S9 0.00112 0.00324 -0.00334
S10 -0.00016 -0.00258 0.00124
S11 -0.00117 -0.00054 -0.00439
S12 -0.01655 -0.01945 0.00002
S13 0.00046 0.00485 -0.00145
S14 -0.00100 -0.00173 -0.00305
S15 -0.00216 -0.00307 0.00470
S16 -0.00164 -0.00083 -0.00251
S17 -0.00093 0.00112 -0.00119
S18 0.00046 0.00072 0.00011
S19 -0.00058 0.00095 -0.00473
S20 0.00176 0.00051 -0.00010
S21 0.00160 0.00101 -0.00142
S22 -0.00261 -0.00116 -0.00310
S23 0.00114 0.00120 -0.00225
S24 -0.00146 0.00027 0.00032
S25 -0.01076 -0.00307 -0.00299
S26 -0.00092 0.00040 -0.00009
S27 -0.02791 -0.07698 -0.00508
S28 -0.00043 0.00160 -0.00028
S29 0.00365 -0.01122 -0.00412
S30 -0.00091 0.00091 -0.00247
S31 0.00084 -0.00100 -0.00096
S32 -0.00140 -0.00020 -0.00051
Cl1 0.00114 -0.00330 -0.00323
Cl2 -0.00053 0.00079 0.00131
Cl3 -0.00003 -0.00226 0.00206
Cl4 0.00030 0.00029 0.00157
Cl5 -0.00009 0.00263 -0.00171
Cl6 0.00111 0.00180 0.00158
Cl7 -0.00144 0.00245 0.00074
Cl8 0.00214 0.00004 0.00038
Ti1 0.00761 0.00168 0.02358
Ti2 -0.00010 0.00196 -0.00386
Ti3 -0.00022 0.00492 -0.00470
Ti4 0.00086 0.00449 0.00289
Ti5 0.00888 0.00945 0.02105
Ti6 -0.00294 -0.00307 0.00117
Ti7 -0.01907 0.00167 0.00366
Ti8 0.01585 -0.01003 -0.00883
V1 -0.00056 0.00128 0.00145
V2 -0.00054 -0.00278 -0.00058
Nb1 -0.00220 -0.00099 -0.00052
Nb2 0.00099 -0.00632 0.00218
Ta1 0.09375 0.25571 -0.00273
Ta2 0.00284 -0.00460 0.00926

Ta1 moved by 0.00503 0.00203 0.01399
P1 -0.00117 0.00035 0.00091
P2 -0.00114 0.00230 0.00046
S1 0.01534 0.00593 0.00340
S2 -0.00474 0.00025 0.00118
S3 0.03031 0.01796 0.08183
S4 -0.00044 0.00041 -0.00014
S5 -0.00446 0.00869 0.01120
S6 0.00367 0.00022 -0.00017
S7 0.00271 0.00709 0.02893
S8 -0.00019 -0.00015 -0.00029
S9 0.00214 0.00159 -0.00130
S10 -0.00328 -0.00057 0.00290
S11 0.00109 0.00238 -0.00265
S12 0.01721 0.00390 0.01960
S13 0.00054 0.00279 0.00112
S14 0.00016 0.00082 -0.00080
S15 -0.00077 -0.00561 0.00039
S16 -0.00172 -0.00103 -0.00306
S17 0.00007 0.00303 -0.00337
S18 -0.00165 0.00056 0.00184
S19 0.00166 0.00319 -0.00229
S20 0.00320 0.00026 -0.00038
S21 0.00160 0.00325 -0.00403
S22 -0.00032 -0.00125 -0.00155
S23 0.00082 0.00118 -0.00224
S24 -0.00152 -0.00036 0.00018
S25 0.05831 -0.00560 0.03975
S26 -0.00147 0.00041 -0.00010
S27 0.00674 0.01324 0.00326
S28 0.00025 0.00104 -0.00072
S29 -0.02126 0.01956 0.06614
S30 -0.00028 0.00049 -0.00276
S31 -0.00141 -0.00117 -0.00129
S32 -0.00391 0.00057 0.00202
Cl1 0.00186 0.00138 -0.00310
Cl2 0.00082 0.00102 0.00124
Cl3 -0.00002 -0.00161 -0.00204
Cl4 0.00181 -0.00006 0.00217
Cl5 0.00131 0.00244 0.00294
Cl6 0.00368 0.00065 0.00091
Cl7 -0.00121 -0.00117 0.00121
Cl8 0.00337 0.00003 0.00062
Ti1 -0.01062 -0.02220 -0.00513
Ti2 0.02230 -0.00603 -0.00169
Ti3 -0.01655 0.01072 0.00512
Ti4 0.00064 0.00278 0.00532
Ti5 -0.00821 -0.02161 0.00241
Ti6 -0.00298 -0.00067 -0.00035
Ti7 0.00228 0.00217 -0.00446
Ti8 0.00200 0.00374 -0.00297
V1 0.00252 -0.00366 -0.00264
V2 -0.00237 -0.00119 0.00084
Nb1 -0.00243 -0.00278 0.00371
Nb2 0.00078 -0.00246 -0.00038
Ta1 -0.09502 -0.03852 -0.24792
Ta2 0.00000 -0.00870 0.00616

Ta1 moved by -0.00503 -0.00203 -0.01399
P1 -0.00273 0.00047 0.00328
P2 0.00244 -0.00123 -0.00188
S1 -0.01117 -0.00251 -0.00369
S2 -0.00039 -0.00203 0.00129
S3 -0.02958 -0.01781 -0.07848
S4 0.00382 0.00010 0.00088
S5 0.00278 -0.00708 -0.00915
S6 -0.00045 -0.00101 -0.00100
S7 -0.00114 -0.00537 -0.02878
S8 -0.00083 -0.00135 -0.00151
S9 -0.00074 -0.00138 0.00111
S10 -0.00008 -0.00024 -0.00165
S11 -0.00081 -0.00438 0.00187
S12 -0.01694 -0.00336 -0.01845
S13 0.00209 -0.00049 0.00090
S14 -0.00099 -0.00262 -0.00206
S15 -0.00153 -0.00112 0.00032
S16 -0.00092 -0.00148 -0.00158
S17 0.00112 -0.00251 0.00406
S18 -0.00178 0.00107 0.00067
S19 -0.00090 -0.00459 -0.00013
S20 -0.00325 -0.00061 0.00067
S21 0.00001 -0.00063 0.00414
S22 -0.00103 0.00007 -0.00330
S23 0.00113 0.00039 -0.00134
S24 -0.00212 -0.00062 0.00102
S25 -0.05932 0.00792 -0.04371
S26 -0.00092 -0.00039 0.00093
S27 -0.00749 -0.01282 -0.00429
S28 -0.00034 -0.00004 0.00152
S29 0.02264 -0.01972 -0.06829
S30 -0.00086 -0.00104 -0.00021
S31 0.00078 -0.00091 -0.00099
S32 0.00167 0.00044 -0.00216
Cl1 -0.00046 -0.00140 0.00097
Cl2 0.00140 -0.00054 0.00026
Cl3 -0.00057 -0.00070 0.00511
Cl4 0.00220 -0.00039 0.00081
Cl5 0.00182 -0.00209 -0.00298
Cl6 -0.00080 0.00254 0.00208
Cl7 -0.00111 -0.00073 -0.00024
Cl8 0.00022 0.00136 0.00160
Ti1 0.00815 0.02237 0.00714
Ti2 -0.02052 0.00461 0.00050
Ti3 0.01648 -0.00563 -0.00932
Ti4 0.00167 0.00312 -0.00204
Ti5 0.00859 0.02302 -0.00137
Ti6 -0.00358 0.00177 0.00183
Ti7 0.00082 -0.00324 0.00205
Ti8 -0.00064 -0.00151 0.00398
V1 -0.00052 0.00118 0.00133
V2 -0.00092 -0.00154 -0.00189
Nb1 -0.00229 -0.00027 -0.00655
Nb2 0.00093 -0.00043 0.00030
Ta1 0.09425 0.03824 0.25056
Ta2 0.00276 0.00710 -0.00419

Ta2 moved by 0.01500 -0.00026 -0.00020
P1 -0.00243 0.00011 0.00147
P2 0.00025 -0.00009 -0.00093
S1 0.00221 0.00164 -0.00048
S2 -0.00346 -0.00241 0.00241
S3 0.00023 0.00083 -0.00070
S4 0.00148 -0.00066 0.00142
S5 -0.00071 0.00141 -0.00013
S6 0.00238 -0.00038 -0.00021
S7 0.00080 0.00056 -0.00019
S8 -0.00085 -0.00098 -0.00037
S9 0.05885 -0.00770 0.03784
S10 -0.00133 -0.00056 0.00048
S11 0.02723 0.00936 -0.00242
S12 0.00003 0.00050 0.00090
S13 0.01016 -0.00164 -0.01809
S14 -0.00046 -0.00025 -0.00090
S15 -0.00336 -0.00390 -0.00038
S16 -0.00236 -0.00133 -0.00136
S17 0.05751 0.03583 -0.01378
S18 -0.00260 0.00174 -0.00045
S19 0.02680 -0.00108 0.00887
S20 -0.00028 0.00075 -0.00093
S21 0.01002 -0.01857 0.00043
S22 0.00011 -0.00018 -0.00245
S23 0.04641 -0.00573 -0.00744
S24 -0.00291 0.00045 0.00043
S25 0.00155 0.00054 0.00024
S26 0.00132 -0.00116 -0.00054
S27 0.00078 0.00171 0.00018
S28 0.05824 -0.00457 -0.00390
S29 0.00038 -0.00061 0.00251
S30 -0.00266 -0.00046 -0.00160
S31 0.00116 -0.00022 -0.00061
S32 -0.00148 0.00103 -0.00036
Cl1 0.00195 0.00116 -0.00038
Cl2 0.00073 0.00170 0.00233
Cl3 0.00095 -0.00145 0.00086
Cl4 0.00180 0.00028 0.00274
Cl5 0.00286 0.00101 0.00099
Cl6 0.00120 0.00263 0.00180
Cl7 0.00009 -0.00187 0.00031
Cl8 0.00140 0.00237 0.00227
Ti1 -0.00954 -0.00841 -0.00283
Ti2 0.00029 0.00025 -0.00133
Ti3 0.00018 0.00281 -0.00240
Ti4 -0.01014 -0.00466 0.00775
Ti5 -0.00817 -0.00484 -0.00696
Ti6 -0.01462 0.00540 -0.00786
Ti7 0.00119 -0.00114 -0.00016
Ti8 0.00111 0.00067 0.00078
V1 0.00021 -0.00164 -0.00102
V2 0.00188 -0.00470 -0.00331
Nb1 0.00575 0.01213 -0.00762
Nb2 0.00918 -0.00538 0.01437
Ta1 -0.00102 -0.00104 -0.00115
Ta2 -0.27025 0.00068 0.00179

Ta2 moved by -0.01500 0.00026 0.00020
P1 -0.00151 0.00072 0.00275
P2 0.00103 0.00115 -0.00047
S1 0.00156 0.00121 0.00023
S2 -0.00169 0.00062 0.00007
S3 -0.00175 -0.00081 -0.00255
S4 0.00201 0.00110 -0.00067
S5 -0.00102 -0.00040 0.00224
S6 0.00086 -0.00042 -0.00100
S7 0.00109 0.00083 0.00029
S8 -0.00017 -0.00051 -0.00146
S9 -0.05848 0.00831 -0.03979
S10 -0.00211 -0.00025 0.00073
S11 -0.02656 -0.01060 0.00138
S12 -0.00029 0.00004 0.00054
S13 -0.00745 0.00382 0.01943
S14 -0.00034 -0.00157 -0.00197
S15 0.00109 -0.00280 0.00103
S16 -0.00023 -0.00121 -0.00332
S17 -0.05731 -0.03688 0.01515
S18 -0.00084 -0.00012 0.00295
S19 -0.02562 -0.00043 -0.01042
S20 0.00025 -0.00102 0.00118
S21 -0.00831 0.02052 -0.00036
S22 -0.00140 -0.00102 -0.00244
S23 -0.04652 0.00808 0.00454
S24 -0.00068 -0.00147 0.00074
S25 0.00087 0.00116 -0.00020
S26 -0.00367 0.00121 0.00141
S27 -0.00111 -0.00042 -0.00097
S28 -0.05319 0.00527 0.00443
S29 0.00022 0.00120 0.00036
S30 0.00151 -0.00016 -0.00142
S31 -0.00192 -0.00195 -0.00172
S32 -0.00081 -0.00002 0.00026
Cl1 -0.00060 -0.00127 -0.00171
Cl2 0.00151 -0.00125 -0.00084
Cl3 -0.00157 -0.00090 0.00227
Cl4 0.00219 -0.00074 0.00022
Cl5 0.00027 -0.00060 -0.00107
Cl6 0.00163 0.00059 0.00120
Cl7 -0.00246 -0.00002 0.00061
Cl8 0.00226 -0.00101 -0.00008
Ti1 0.00743 0.00917 0.00480
Ti2 0.00101 -0.00164 0.00030
Ti3 0.00007 0.00208 -0.00177
Ti4 0.01270 0.01091 -0.00466
Ti5 0.00856 0.00565 0.00822
Ti6 0.00834 -0.00442 0.00970
Ti7 0.00196 0.00022 -0.00236
Ti8 0.00025 0.00166 0.00021
V1 0.00178 -0.00084 -0.00032
V2 -0.00511 0.00202 0.00230
Nb1 -0.01044 -0.01502 0.00476
Nb2 -0.00744 0.00250 -0.01425
Ta1 0.00030 0.00152 0.00080
Ta2 0.26985 -0.00182 0.00066

Ta2 moved by 0.00499 0.01414 -0.00021
P1 -0.00060 -0.00052 0.00192
P2 -0.00087 0.00215 0.00024
S1 0.00356 0.00078 0.00138
S2 -0.00432 -0.00146 0.00319
S3 0.00029 -0.00203 0.00243
S4 -0.00070 0.00114 0.00060
S5 -0.00164 0.00096 0.00266
S6 0.00345 0.00096 -0.00012
S7 0.00083 0.00018 0.00065
S8 -0.00042 -0.00213 -0.00076
S9 0.01280 0.00387 0.00255
S10 -0.00231 -0.00004 0.00163
S11 0.03028 0.07915 0.00498
S12 0.00016 -0.00048 0.00120
S13 -0.00204 0.01295 0.00620
S14 0.00093 -0.00120 -0.00155
S15 -0.00234 -0.00331 0.00001
S16 -0.00130 -0.00010 -0.00161
S17 0.06386 0.04373 -0.01417
S18 -0.00140 0.00128 0.00116
S19 0.00771 0.00467 0.01065
S20 0.00284 0.00102 -0.00067
S21 -0.02148 0.07021 0.00918
S22 -0.00006 0.00060 -0.00305
S23 0.00276 0.03071 -0.00061
S24 -0.00408 0.00135 0.00006
S25 0.00071 -0.00219 0.00319
S26 -0.00332 0.00284 0.00038
S27 0.00126 0.00027 0.00409
S28 0.01579 0.01697 0.00094
S29 0.00117 -0.00355 0.00382
S30 0.00106 0.00105 -0.00132
S31 0.00036 -0.00162 -0.00441
S32 -0.00086 0.00006 0.00008
Cl1 0.00228 -0.00197 0.00080
Cl2 0.00124 0.00105 0.00092
Cl3 -0.00002 -0.00414 0.00159
Cl4 0.00178 0.00041 0.00210
Cl5 0.00141 0.00384 0.00186
Cl6 0.00297 0.00112 0.00096
Cl7 -0.00167 -0.00012 0.00025
Cl8 0.00375 0.00023 0.00055
Ti1 -0.00983 -0.00909 -0.01725
Ti2 -0.00039 0.00194 -0.00251
Ti3 -0.00052 0.00581 -0.00283
Ti4 -0.01492 0.01442 0.00963
Ti5 -0.00970 -0.00134 -0.02284
Ti6 -0.00222 -0.00299 0.00385
Ti7 0.00055 -0.00085 -0.00186
Ti8 0.00094 -0.00021 -0.00045
V1 -0.00015 0.00034 -0.00074
V2 -0.00003 -0.00402 -0.00264
Nb1 0.01489 -0.00336 -0.00632
Nb2 0.00102 -0.00619 0.00394
Ta1 -0.00172 0.00398 -0.00880
Ta2 -0.09170 -0.25717 0.00484

Ta2 moved by -0.00499 -0.01414 0.00021
P1 -0.00329 0.00129 0.00232
P2 0.00216 -0.00109 -0.00166
S1 0.00022 0.00207 -0.00164
S2 -0.00081 -0.00034 -0.00071
S3 -0.00176 0.00207 -0.00560
S4 0.00410 -0.00062 0.00017
S5 -0.00009 0.00008 -0.00060
S6 -0.00021 -0.00169 -0.00106
S7 0.00105 0.00120 -0.00055
S8 -0.00062 0.00063 -0.00107
S9 -0.01092 -0.00365 -0.00220
S10 -0.00111 -0.00079 -0.00042
S11 -0.02779 -0.07515 -0.00648
S12 -0.00043 0.00101 0.00025
S13 0.00468 -0.01061 -0.00371
S14 -0.00176 -0.00062 -0.00128
S15 0.00008 -0.00347 0.00066
S16 -0.00133 -0.00236 -0.00304
S17 -0.06630 -0.04741 0.01632
S18 -0.00205 0.00033 0.00137
S19 -0.00744 -0.00652 -0.01390
S20 -0.00289 -0.00134 0.00091
S21 0.02383 -0.07261 -0.00893
S22 -0.00128 -0.00178 -0.00178
S23 -0.00120 -0.02909 -0.00261
S24 0.00051 -0.00238 0.00113
S25 0.00171 0.00384 -0.00315
S26 0.00100 -0.00275 0.00047
S27 -0.00158 0.00103 -0.00488
S28 -0.01525 -0.01625 0.00002
S29 -0.00059 0.00412 -0.00098
S30 -0.00220 -0.00162 -0.00165
S31 -0.00100 -0.00041 0.00212
S32 -0.00144 0.00095 -0.00017
Cl1 -0.00087 0.00192 -0.00289
Cl2 0.00098 -0.00054 0.00062
Cl3 -0.00056 0.00180 0.00151
Cl4 0.00226 -0.00090 0.00084
Cl5 0.00171 -0.00348 -0.00193
Cl6 -0.00017 0.00210 0.00204
Cl7 -0.00066 -0.00178 0.00073
Cl8 -0.00009 0.00116 0.00164
Ti1 0.00730 0.00950 0.01892
Ti2 0.00167 -0.00333 0.00144
Ti3 0.00078 -0.00090 -0.00135
Ti4 0.01692 -0.00839 -0.00619
Ti5 0.01008 0.00215 0.02455
Ti6 -0.00436 0.00408 -0.00248
Ti7 0.00260 -0.00009 -0.00070
Ti8 0.00036 0.00257 0.00144
V1 0.00216 -0.00286 -0.00064
V2 -0.00326 0.00137 0.00162
Nb1 -0.01929 0.00022 0.00335
Nb2 0.00070 0.00340 -0.00428
Ta1 0.00098 -0.00350 0.00846
Ta2 0.09481 0.25940 -0.00441

Ta2 moved by 0.00503 0.00203 0.01399
P1 -0.00358 0.00163 0.00359
P2 0.00192 0.00029 -0.00143
S1 0.00144 0.00397 -0.00364
S2 -0.00219 -0.00091 0.00164
S3 0.00081 0.00417 -0.00285
S4 0.00450 -0.00033 0.00157
S5 0.00001 0.00225 -0.00320
S6 0.00214 -0.00086 0.00062
S7 0.00075 0.00114 -0.00049
S8 -0.00030 -0.00071 -0.00133
S9 0.06529 -0.00683 0.04620
S10 -0.00227 0.00057 0.00078
S11 0.00775 0.01156 0.00298
S12 0.00022 0.00060 -0.00002
S13 -0.02100 0.02086 0.06758
S14 0.00074 -0.00123 -0.00169
S15 -0.00238 -0.00380 0.00002
S16 -0.00352 -0.00152 -0.00051
S17 0.01219 0.00321 0.00359
S18 -0.00347 0.00262 0.00038
S19 0.02982 0.01705 0.07525
S20 -0.00233 0.00012 0.00105
S21 -0.00237 0.00836 0.01079
S22 0.00117 0.00010 -0.00109
S23 0.00302 0.00663 0.02757
S24 -0.00179 0.00041 0.00157
S25 0.00288 0.00208 -0.00081
S26 -0.00341 0.00039 0.00317
S27 0.00078 0.00412 -0.00302
S28 0.01568 0.00358 0.01659
S29 -0.00051 0.00184 0.00160
S30 0.00107 0.00016 -0.00015
S31 0.00037 -0.00410 -0.00121
S32 -0.00109 0.00047 -0.00147
Cl1 0.00049 0.00239 0.00240
Cl2 0.00310 -0.00035 0.00054
Cl3 -0.00059 -0.00129 0.00246
Cl4 0.00363 -0.00087 0.00112
Cl5 0.00307 0.00155 -0.00244
Cl6 0.00112 0.00219 0.00203
Cl7 -0.00103 -0.00169 -0.00265
Cl8 0.00188 0.00091 0.00187
Ti1 -0.01090 -0.02325 0.00307
Ti2 -0.00037 -0.00108 -0.00085
Ti3 0.00011 0.00190 -0.00319
Ti4 0.00204 0.00579 -0.00236
Ti5 -0.00852 -0.01885 -0.00523
Ti6 -0.01916 0.01027 0.01053
Ti7 0.00065 -0.00205 0.00166
Ti8 0.00047 0.00114 0.00430
V1 -0.00011 -0.00107 0.00080
V2 0.00002 -0.00397 -0.00279
Nb1 -0.00221 0.00181 -0.00663
Nb2 0.01805 -0.00638 -0.00111
Ta1 -0.00168 -0.00736 0.00493
Ta2 -0.09236 -0.03765 -0.25215

Ta2 moved by -0.00503 -0.00203 -0.01399
P1 -0.00035 -0.00083 0.00062
P2 -0.00061 0.00079 -0.00001
S1 0.00233 -0.00115 0.00334
S2 -0.00295 -0.00086 0.00083
S3 -0.00233 -0.00414 -0.00040
S4 -0.00103 0.00076 -0.00088
S5 -0.00177 -0.00126 0.00529
S6 0.00105 0.00012 -0.00183
S7 0.00115 0.00023 0.00056
S8 -0.00074 -0.00077 -0.00050
S9 -0.06760 0.00780 -0.05090
S10 -0.00115 -0.00138 0.00043
S11 -0.00799 -0.01452 -0.00410
S12 -0.00050 -0.00006 0.00145
S13 0.02433 -0.01920 -0.07051
S14 -0.00157 -0.00055 -0.00117
S15 0.00012 -0.00290 0.00059
S16 0.00094 -0.00100 -0.00416
S17 -0.01054 -0.00209 -0.00302
S18 0.00005 -0.00099 0.00210
S19 -0.02686 -0.01817 -0.07171
S20 0.00224 -0.00035 -0.00073
S21 0.00398 -0.00528 -0.01074
S22 -0.00245 -0.00125 -0.00373
S23 -0.00147 -0.00471 -0.03114
S24 -0.00183 -0.00139 -0.00033
S25 -0.00046 -0.00040 0.00089
S26 0.00109 -0.00035 -0.00226
S27 -0.00108 -0.00277 0.00224
S28 -0.01514 -0.00248 -0.01610
S29 0.00111 -0.00129 0.00127
S30 -0.00221 -0.00071 -0.00284
S31 -0.00103 0.00199 -0.00100
S32 -0.00120 0.00054 0.00136
Cl1 0.00083 -0.00248 -0.00455
Cl2 -0.00084 0.00082 0.00098
Cl3 0.00001 -0.00103 0.00064
Cl4 0.00034 0.00041 0.00185
Cl5 0.00012 -0.00113 0.00242
Cl6 0.00174 0.00101 0.00096
Cl7 -0.00130 -0.00024 0.00360
Cl8 0.00176 0.00050 0.00035
Ti1 0.00876 0.02445 -0.00117
Ti2 0.00166 -0.00036 -0.00020
Ti3 0.00012 0.00301 -0.00095
Ti4 0.00025 0.00002 0.00564
Ti5 0.00853 0.01931 0.00621
Ti6 0.01233 -0.00899 -0.00897
Ti7 0.00248 0.00109 -0.00421
Ti8 0.00088 0.00119 -0.00331
V1 0.00212 -0.00145 -0.00215
V2 -0.00332 0.00130 0.00181
Nb1 -0.00251 -0.00514 0.00393
Nb2 -0.01603 0.00334 0.00100
Ta1 0.00095 0.00785 -0.00527
Ta2 0.09562 0.03511 0.25844
```

### The stretched cell

Its vectors, as rows in Å, are:

```
10.2277  -0.1552  -0.1163
 3.8457  10.7711  -0.1322
 3.8617   1.5724  10.6114
```

It returned this stress in GPa, positive in tension:

```
 0.3228   0.0003  -0.0009
 0.0003   0.3250  -0.0016
-0.0009  -0.0016   0.3232
```

So its pressure is -0.3268 GPa from the relaxed cell's 0.0031, at a volume +1.20% from it. The largest force left on an atom is 4.0 meV/Å. Its displaced cells returned these forces in eV/Å, with the shifts in Å:

```
at rest
P1 -0.00197 0.00062 0.00164
P2 0.00067 0.00057 -0.00054
S1 0.00165 0.00118 -0.00034
S2 -0.00236 -0.00095 0.00127
S3 -0.00060 0.00015 -0.00051
S4 0.00157 -0.00011 0.00038
S5 -0.00078 -0.00002 0.00083
S6 0.00179 -0.00020 -0.00039
S7 0.00064 0.00181 0.00056
S8 -0.00009 -0.00112 -0.00078
S9 0.00033 0.00004 -0.00018
S10 -0.00135 0.00003 0.00120
S11 -0.00022 -0.00030 -0.00038
S12 -0.00065 0.00008 0.00105
S13 0.00145 0.00084 0.00063
S14 0.00006 -0.00052 -0.00101
S15 -0.00208 -0.00335 -0.00071
S16 -0.00123 -0.00119 -0.00233
S17 0.00017 0.00007 0.00026
S18 -0.00142 0.00089 0.00112
S19 0.00044 -0.00027 -0.00091
S20 -0.00013 -0.00020 -0.00051
S21 0.00086 0.00084 -0.00022
S22 -0.00060 -0.00033 -0.00227
S23 0.00138 0.00120 -0.00102
S24 -0.00179 -0.00055 0.00063
S25 0.00078 0.00069 0.00004
S26 -0.00099 -0.00009 0.00025
S27 -0.00006 0.00078 -0.00016
S28 -0.00040 0.00057 0.00058
S29 0.00057 -0.00008 0.00117
S30 -0.00075 -0.00031 -0.00162
S31 -0.00093 -0.00222 -0.00164
S32 -0.00069 0.00039 -0.00039
Cl1 0.00162 0.00053 -0.00012
Cl2 0.00124 0.00051 0.00136
Cl3 -0.00111 -0.00173 0.00052
Cl4 0.00184 -0.00005 0.00070
Cl5 0.00244 0.00108 0.00015
Cl6 0.00177 0.00105 0.00146
Cl7 -0.00190 -0.00097 0.00049
Cl8 0.00177 0.00096 0.00048
Ti1 -0.00167 0.00021 0.00038
Ti2 -0.00021 -0.00083 -0.00029
Ti3 0.00164 0.00063 -0.00322
Ti4 0.00142 0.00243 0.00163
Ti5 -0.00019 0.00037 0.00029
Ti6 -0.00223 -0.00045 0.00073
Ti7 0.00114 -0.00011 -0.00174
Ti8 0.00061 0.00024 0.00123
V1 0.00083 -0.00035 -0.00027
V2 -0.00137 -0.00093 -0.00049
Nb1 -0.00194 -0.00110 -0.00141
Nb2 0.00105 -0.00132 0.00053
Ta1 -0.00100 0.00096 0.00035
Ta2 0.00105 -0.00008 0.00157

P1 moved by 0.01500 -0.00023 -0.00017
P1 -0.16761 0.00585 0.00825
P2 -0.00001 -0.00002 -0.00110
S1 0.00120 0.00167 -0.00084
S2 -0.00174 0.00130 0.00241
S3 -0.00010 0.00139 -0.00086
S4 0.07228 -0.04104 -0.03299
S5 -0.00018 0.00044 0.00114
S6 0.00342 -0.00061 -0.00086
S7 0.00142 0.00240 0.00085
S8 0.04035 0.04336 -0.00939
S9 -0.00041 -0.00026 0.00027
S10 -0.00093 -0.00063 0.00089
S11 -0.00146 -0.00014 0.00187
S12 0.00228 0.00008 0.00145
S13 0.00202 0.00122 0.00104
S14 -0.00064 -0.00104 -0.00057
S15 -0.00165 -0.00287 -0.00048
S16 0.03506 -0.00178 0.04314
S17 0.00026 -0.00002 0.00032
S18 -0.00129 0.00085 0.00119
S19 0.00066 -0.00048 -0.00027
S20 -0.00007 -0.00041 -0.00028
S21 0.00088 0.00073 0.00011
S22 -0.00052 -0.00089 -0.00237
S23 0.00197 0.00144 -0.00026
S24 -0.00119 -0.00013 0.00067
S25 0.00092 0.00073 0.00005
S26 -0.00163 -0.00051 0.00002
S27 0.00036 0.00134 -0.00036
S28 0.00157 0.00060 0.00081
S29 0.00062 0.00017 0.00099
S30 -0.00077 -0.00051 0.00069
S31 -0.00029 -0.00175 -0.00088
S32 -0.00017 0.00057 0.00011
Cl1 0.00097 0.00072 -0.00015
Cl2 0.00627 -0.00004 0.00525
Cl3 -0.00102 -0.00176 0.00051
Cl4 0.00677 0.00440 -0.00032
Cl5 0.00283 0.00134 0.00046
Cl6 0.00191 0.00134 0.00183
Cl7 0.01059 -0.00679 -0.00439
Cl8 0.00182 0.00148 0.00081
Ti1 0.00827 -0.00022 0.00081
Ti2 -0.00718 -0.00815 0.00565
Ti3 0.00171 0.00082 -0.00401
Ti4 0.00189 0.00112 0.00149
Ti5 -0.00043 0.00034 0.00010
Ti6 -0.00630 0.00017 -0.00196
Ti7 0.00099 0.00015 -0.00134
Ti8 -0.00303 -0.00206 0.00213
V1 -0.00167 -0.00427 -0.00286
V2 -0.00348 -0.00340 -0.00370
Nb1 -0.00492 0.00349 -0.01676
Nb2 0.00052 -0.00038 0.00043
Ta1 -0.00169 -0.00083 0.00166
Ta2 0.00061 0.00147 -0.00036

P1 moved by -0.01500 0.00023 0.00017
P1 0.16975 -0.00776 -0.00771
P2 0.00137 0.00116 0.00001
S1 0.00210 0.00069 0.00015
S2 -0.00304 -0.00321 0.00008
S3 -0.00109 -0.00105 -0.00017
S4 -0.07539 0.04373 0.03638
S5 -0.00137 -0.00048 0.00051
S6 0.00016 0.00023 0.00004
S7 -0.00015 0.00122 0.00028
S8 -0.04078 -0.04499 0.00745
S9 0.00105 0.00034 -0.00063
S10 -0.00177 0.00059 0.00139
S11 0.00098 -0.00047 -0.00254
S12 -0.00350 0.00007 0.00070
S13 0.00090 0.00045 0.00022
S14 0.00064 -0.00007 -0.00154
S15 -0.00250 -0.00384 -0.00092
S16 -0.03767 -0.00089 -0.04721
S17 0.00008 0.00015 0.00020
S18 -0.00156 0.00086 0.00106
S19 0.00021 -0.00005 -0.00153
S20 -0.00018 0.00001 -0.00069
S21 0.00085 0.00096 -0.00053
S22 -0.00070 0.00019 -0.00216
S23 0.00079 0.00098 -0.00176
S24 -0.00239 -0.00099 0.00059
S25 0.00063 0.00065 0.00004
S26 -0.00034 0.00034 0.00051
S27 -0.00042 0.00022 0.00004
S28 -0.00233 0.00053 0.00032
S29 0.00052 -0.00032 0.00135
S30 -0.00070 -0.00010 -0.00397
S31 -0.00155 -0.00270 -0.00239
S32 -0.00128 0.00026 -0.00087
Cl1 0.00226 0.00033 -0.00010
Cl2 -0.00378 0.00103 -0.00260
Cl3 -0.00119 -0.00170 0.00055
Cl4 -0.00305 -0.00459 0.00167
Cl5 0.00205 0.00084 -0.00015
Cl6 0.00162 0.00077 0.00109
Cl7 -0.01410 0.00458 0.00515
Cl8 0.00172 0.00042 0.00015
Ti1 -0.01135 0.00071 0.00001
Ti2 0.00676 0.00682 -0.00607
Ti3 0.00158 0.00047 -0.00246
Ti4 0.00092 0.00373 0.00175
Ti5 0.00003 0.00041 0.00047
Ti6 0.00182 -0.00107 0.00335
Ti7 0.00141 -0.00036 -0.00192
Ti8 0.00416 0.00251 0.00035
V1 0.00339 0.00355 0.00231
V2 0.00078 0.00155 0.00271
Nb1 0.00089 -0.00562 0.01394
Nb2 0.00160 -0.00222 0.00060
Ta1 -0.00033 0.00273 -0.00091
Ta2 0.00147 -0.00161 0.00347

P1 moved by 0.00504 0.01413 -0.00017
P1 -0.05695 -0.19189 0.01477
P2 -0.00018 0.00055 -0.00312
S1 0.00480 0.00075 -0.00128
S2 -0.00305 0.00204 0.00217
S3 -0.00099 0.00213 -0.00101
S4 0.00086 0.01569 0.00891
S5 -0.00211 -0.00037 0.00082
S6 0.00406 0.00355 -0.00048
S7 0.00043 -0.00019 0.00012
S8 0.05934 0.12904 -0.02326
S9 0.00000 0.00028 -0.00005
S10 -0.00190 0.00326 0.00320
S11 0.00010 -0.00125 -0.00197
S12 0.00326 -0.00141 0.00130
S13 0.00233 0.00108 0.00001
S14 0.00079 -0.00143 -0.00017
S15 -0.00041 -0.00543 0.00069
S16 0.00438 0.02114 0.00878
S17 0.00031 0.00009 0.00037
S18 -0.00114 0.00046 0.00143
S19 0.00098 -0.00048 -0.00138
S20 -0.00002 -0.00085 -0.00005
S21 0.00093 0.00075 -0.00033
S22 -0.00116 -0.00080 -0.00130
S23 0.00226 0.00209 -0.00163
S24 -0.00134 -0.00060 0.00134
S25 0.00114 0.00059 0.00025
S26 -0.00124 0.00172 0.00180
S27 0.00086 -0.00061 -0.00055
S28 -0.00023 0.00079 0.00187
S29 0.00061 -0.00040 0.00113
S30 -0.00136 -0.00113 -0.00045
S31 -0.00123 0.00070 -0.00169
S32 0.00037 -0.00006 0.00173
Cl1 0.00112 0.00053 -0.00076
Cl2 0.00282 0.00154 -0.00074
Cl3 -0.00103 -0.00192 0.00047
Cl4 0.00938 0.00621 -0.00093
Cl5 0.00270 0.00028 -0.00068
Cl6 0.00182 0.00006 0.00234
Cl7 -0.00220 -0.00382 -0.00237
Cl8 0.00193 0.00192 0.00162
Ti1 -0.00420 0.00047 0.00099
Ti2 -0.01567 0.01048 0.00942
Ti3 0.00209 0.00312 -0.00324
Ti4 0.00163 0.00112 0.00244
Ti5 -0.00095 0.00146 0.00024
Ti6 -0.00419 -0.00193 0.00627
Ti7 0.00064 0.00253 -0.00400
Ti8 -0.00422 0.00851 0.00267
V1 -0.00401 -0.00551 -0.01162
V2 -0.00320 0.00302 -0.01031
Nb1 0.00100 -0.00947 -0.00661
Nb2 0.00092 0.00023 -0.00025
Ta1 -0.00161 0.00165 0.00075
Ta2 0.00070 -0.00027 0.00235

P1 moved by -0.00504 -0.01413 0.00017
P1 0.04944 0.18411 -0.00778
P2 0.00152 0.00060 0.00201
S1 -0.00148 0.00161 0.00057
S2 -0.00169 -0.00384 0.00035
S3 -0.00020 -0.00181 -0.00001
S4 0.00241 -0.01620 -0.00825
S5 0.00052 0.00034 0.00082
S6 -0.00044 -0.00389 -0.00031
S7 0.00080 0.00383 0.00102
S8 -0.05561 -0.12164 0.01829
S9 0.00063 -0.00022 -0.00032
S10 -0.00079 -0.00332 -0.00089
S11 -0.00061 0.00061 0.00127
S12 -0.00444 0.00158 0.00079
S13 0.00056 0.00061 0.00127
S14 -0.00086 0.00040 -0.00197
S15 -0.00379 -0.00126 -0.00212
S16 -0.00713 -0.02356 -0.01389
S17 0.00003 0.00004 0.00015
S18 -0.00173 0.00127 0.00083
S19 -0.00013 -0.00003 -0.00043
S20 -0.00022 0.00043 -0.00090
S21 0.00079 0.00093 -0.00010
S22 -0.00004 0.00008 -0.00323
S23 0.00049 0.00034 -0.00039
S24 -0.00223 -0.00052 -0.00008
S25 0.00042 0.00078 -0.00016
S26 -0.00074 -0.00182 -0.00123
S27 -0.00094 0.00218 0.00026
S28 -0.00054 0.00025 -0.00064
S29 0.00051 0.00024 0.00121
S30 -0.00013 0.00045 -0.00270
S31 -0.00063 -0.00510 -0.00154
S32 -0.00180 0.00088 -0.00246
Cl1 0.00210 0.00053 0.00052
Cl2 -0.00029 -0.00056 0.00361
Cl3 -0.00119 -0.00154 0.00057
Cl4 -0.00595 -0.00649 0.00232
Cl5 0.00215 0.00191 0.00103
Cl6 0.00171 0.00207 0.00054
Cl7 -0.00177 0.00193 0.00349
Cl8 0.00162 -0.00001 -0.00063
Ti1 0.00102 0.00001 -0.00017
Ti2 0.01517 -0.01188 -0.00987
Ti3 0.00124 -0.00189 -0.00321
Ti4 0.00120 0.00370 0.00080
Ti5 0.00056 -0.00070 0.00031
Ti6 -0.00028 0.00101 -0.00491
Ti7 0.00174 -0.00276 0.00077
Ti8 0.00560 -0.00820 -0.00031
V1 0.00561 0.00479 0.01087
V2 0.00051 -0.00491 0.00953
Nb1 -0.00487 0.00699 0.00337
Nb2 0.00116 -0.00277 0.00118
Ta1 -0.00040 0.00026 0.00000
Ta2 0.00142 0.00016 0.00078

P1 moved by 0.00508 0.00207 0.01396
P1 -0.05454 -0.01772 -0.17508
P2 -0.00012 -0.00191 -0.00025
S1 0.00167 0.00135 -0.00014
S2 -0.00285 0.00112 0.00290
S3 -0.00022 -0.00196 -0.00006
S4 0.00741 0.00886 0.01210
S5 -0.00004 -0.00073 0.00126
S6 0.00292 0.00014 0.00370
S7 0.00155 0.00163 0.00127
S8 0.00544 0.01143 0.02060
S9 0.00324 -0.00082 -0.00048
S10 -0.00224 -0.00029 0.00247
S11 -0.00051 -0.00066 0.00099
S12 -0.00034 0.00116 0.00082
S13 0.00047 0.00067 -0.00015
S14 -0.00017 0.00073 -0.00158
S15 -0.00189 -0.00225 0.00203
S16 0.04848 0.00338 0.11458
S17 0.00052 0.00024 0.00012
S18 -0.00079 0.00117 0.00038
S19 0.00129 -0.00076 -0.00193
S20 -0.00008 0.00002 -0.00110
S21 0.00091 0.00074 -0.00055
S22 -0.00162 0.00006 -0.00245
S23 0.00104 0.00063 -0.00331
S24 -0.00071 0.00138 -0.00006
S25 0.00097 0.00075 0.00007
S26 -0.00194 0.00489 0.00327
S27 0.00011 0.00022 -0.00024
S28 0.00244 0.00054 0.00095
S29 0.00058 -0.00024 0.00131
S30 -0.00033 -0.00066 -0.00237
S31 0.00050 -0.00120 -0.00420
S32 -0.00009 0.00111 -0.00057
Cl1 0.00113 -0.00005 -0.00048
Cl2 0.00951 -0.00053 0.00753
Cl3 -0.00106 -0.00159 0.00013
Cl4 0.00302 -0.00157 0.00225
Cl5 0.00267 -0.00008 -0.00026
Cl6 0.00215 0.00220 0.00204
Cl7 -0.00210 -0.00357 -0.00145
Cl8 0.00174 0.00188 -0.00038
Ti1 -0.00669 0.00091 0.00072
Ti2 0.00592 -0.00183 -0.00459
Ti3 0.00122 0.00117 -0.00412
Ti4 0.00228 0.00239 0.00457
Ti5 -0.00084 0.00063 0.00136
Ti6 -0.00762 0.00260 0.00888
Ti7 0.00044 -0.00014 -0.00107
Ti8 -0.00118 0.00450 -0.00132
V1 -0.00143 -0.00996 0.00511
V2 -0.00574 -0.01224 -0.00372
Nb1 -0.01379 0.00259 0.00554
Nb2 0.00019 -0.00261 0.00284
Ta1 -0.00106 0.00189 -0.00059
Ta2 0.00021 0.00040 0.00275

P1 moved by -0.00508 -0.00207 -0.01396
P1 0.04767 0.02108 0.17041
P2 0.00146 0.00304 -0.00082
S1 0.00161 0.00099 -0.00055
S2 -0.00192 -0.00294 -0.00030
S3 -0.00101 0.00225 -0.00096
S4 -0.00409 -0.00916 -0.01179
S5 -0.00151 0.00072 0.00041
S6 0.00072 -0.00045 -0.00446
S7 -0.00026 0.00201 -0.00017
S8 -0.00604 -0.01432 -0.02208
S9 -0.00258 0.00089 0.00010
S10 -0.00046 0.00024 -0.00010
S11 0.00002 0.00003 -0.00171
S12 -0.00094 -0.00096 0.00126
S13 0.00241 0.00101 0.00143
S14 0.00018 -0.00176 -0.00050
S15 -0.00231 -0.00437 -0.00346
S16 -0.04768 -0.00723 -0.11068
S17 -0.00019 -0.00013 0.00041
S18 -0.00206 0.00059 0.00187
S19 -0.00045 0.00025 0.00013
S20 -0.00017 -0.00043 0.00013
S21 0.00082 0.00096 0.00012
S22 0.00042 -0.00076 -0.00209
S23 0.00167 0.00178 0.00129
S24 -0.00284 -0.00248 0.00131
S25 0.00057 0.00064 0.00000
S26 -0.00010 -0.00487 -0.00268
S27 -0.00022 0.00134 -0.00009
S28 -0.00314 0.00050 0.00032
S29 0.00055 0.00009 0.00105
S30 -0.00112 -0.00001 -0.00078
S31 -0.00245 -0.00326 0.00096
S32 -0.00132 -0.00032 -0.00021
Cl1 0.00209 0.00110 0.00025
Cl2 -0.00732 0.00158 -0.00497
Cl3 -0.00117 -0.00187 0.00091
Cl4 0.00069 0.00161 -0.00089
Cl5 0.00220 0.00228 0.00056
Cl6 0.00140 -0.00008 0.00088
Cl7 -0.00187 0.00173 0.00243
Cl8 0.00179 0.00002 0.00138
Ti1 0.00348 -0.00044 0.00009
Ti2 -0.00614 0.00006 0.00389
Ti3 0.00206 0.00009 -0.00232
Ti4 0.00060 0.00247 -0.00136
Ti5 0.00047 0.00010 -0.00078
Ti6 0.00343 -0.00366 -0.00761
Ti7 0.00189 -0.00012 -0.00227
Ti8 0.00244 -0.00408 0.00381
V1 0.00313 0.00947 -0.00573
V2 0.00293 0.01022 0.00275
Nb1 0.00984 -0.00492 -0.00852
Nb2 0.00184 0.00002 -0.00193
Ta1 -0.00090 0.00003 0.00131
Ta2 0.00193 -0.00055 0.00036

P2 moved by 0.01500 -0.00023 -0.00017
P1 -0.00265 -0.00001 0.00119
P2 -0.16308 0.00982 0.00300
S1 0.00181 0.00117 -0.00030
S2 -0.00230 -0.00087 0.00121
S3 -0.00021 -0.00008 -0.00012
S4 0.00165 0.00010 0.00009
S5 -0.00075 -0.00013 0.00107
S6 0.00185 -0.00036 -0.00094
S7 0.00127 0.00186 0.00104
S8 0.00045 -0.00060 -0.00071
S9 0.00042 0.00008 -0.00029
S10 -0.00093 -0.00034 0.00057
S11 0.00000 0.00019 -0.00071
S12 0.00241 0.00048 0.00085
S13 0.00144 0.00111 0.00049
S14 -0.00066 -0.00015 -0.00154
S15 -0.00193 -0.00317 -0.00008
S16 -0.00061 -0.00108 -0.00194
S17 -0.00058 0.00042 -0.00012
S18 -0.00084 0.00246 0.00322
S19 -0.00069 0.00183 -0.00101
S20 0.07115 -0.04072 -0.03629
S21 0.00140 0.00132 0.00013
S22 0.00105 -0.00099 -0.00260
S23 0.00195 0.00195 -0.00084
S24 0.03292 0.04340 -0.00645
S25 0.00034 0.00027 0.00055
S26 -0.00170 -0.00048 -0.00008
S27 0.00052 0.00067 0.00117
S28 0.00165 0.00080 0.00049
S29 0.00113 0.00030 0.00160
S30 -0.00074 0.00197 -0.00220
S31 -0.00047 -0.00153 -0.00117
S32 0.03910 -0.00129 0.04524
Cl1 0.00193 0.00082 -0.00006
Cl2 0.00127 0.00093 0.00179
Cl3 0.01003 -0.00860 -0.00503
Cl4 0.00203 0.00029 0.00083
Cl5 0.00176 0.00107 0.00040
Cl6 0.00670 0.00101 0.00661
Cl7 -0.00183 -0.00106 0.00058
Cl8 0.00647 0.00477 -0.00047
Ti1 -0.00191 0.00003 0.00041
Ti2 -0.00038 -0.00045 0.00002
Ti3 -0.00135 0.00126 -0.00544
Ti4 -0.00180 0.00070 0.00235
Ti5 0.00965 0.00072 -0.00035
Ti6 -0.00175 -0.00076 -0.00053
Ti7 -0.00582 0.00488 -0.00937
Ti8 0.00059 -0.00021 0.00115
V1 -0.00159 -0.00373 -0.00355
V2 -0.00340 -0.00434 -0.00234
Nb1 -0.00258 -0.00113 -0.00038
Nb2 -0.00141 -0.01475 0.00718
Ta1 -0.00167 0.00184 -0.00157
Ta2 0.00068 -0.00166 0.00329

P2 moved by -0.01500 0.00023 0.00017
P1 -0.00127 0.00125 0.00212
P2 0.17069 -0.01181 -0.00679
S1 0.00151 0.00117 -0.00039
S2 -0.00243 -0.00103 0.00127
S3 -0.00094 0.00036 -0.00089
S4 0.00150 -0.00027 0.00065
S5 -0.00082 0.00012 0.00058
S6 0.00171 -0.00006 0.00012
S7 0.00000 0.00176 0.00010
S8 -0.00069 -0.00162 -0.00082
S9 0.00024 -0.00001 -0.00009
S10 -0.00175 0.00026 0.00173
S11 -0.00045 -0.00078 -0.00005
S12 -0.00363 -0.00027 0.00122
S13 0.00144 0.00056 0.00079
S14 0.00065 -0.00098 -0.00054
S15 -0.00218 -0.00357 -0.00129
S16 -0.00185 -0.00131 -0.00275
S17 0.00091 -0.00028 0.00063
S18 -0.00207 -0.00073 -0.00098
S19 0.00153 -0.00226 -0.00085
S20 -0.07768 0.04338 0.03776
S21 0.00034 0.00037 -0.00057
S22 -0.00224 0.00030 -0.00190
S23 0.00081 0.00048 -0.00118
S24 -0.03670 -0.04404 0.00737
S25 0.00121 0.00110 -0.00045
S26 -0.00027 0.00033 0.00057
S27 -0.00059 0.00087 -0.00141
S28 -0.00240 0.00030 0.00068
S29 0.00001 -0.00048 0.00074
S30 -0.00074 -0.00264 -0.00101
S31 -0.00133 -0.00291 -0.00211
S32 -0.04079 0.00181 -0.04537
Cl1 0.00132 0.00025 -0.00017
Cl2 0.00120 0.00007 0.00091
Cl3 -0.01201 0.00484 0.00584
Cl4 0.00168 -0.00040 0.00052
Cl5 0.00309 0.00110 -0.00008
Cl6 -0.00314 0.00107 -0.00377
Cl7 -0.00198 -0.00085 0.00044
Cl8 -0.00290 -0.00294 0.00140
Ti1 -0.00148 0.00040 0.00035
Ti2 0.00008 -0.00098 -0.00063
Ti3 0.00464 0.00003 -0.00108
Ti4 0.00457 0.00415 0.00091
Ti5 -0.00979 0.00011 0.00097
Ti6 -0.00275 -0.00016 0.00196
Ti7 0.00809 -0.00489 0.00625
Ti8 0.00052 0.00070 0.00129
V1 0.00332 0.00300 0.00300
V2 0.00071 0.00246 0.00137
Nb1 -0.00128 -0.00109 -0.00241
Nb2 0.00335 0.01215 -0.00606
Ta1 -0.00035 0.00012 0.00227
Ta2 0.00140 0.00148 -0.00011

P2 moved by 0.00504 0.01413 -0.00017
P1 -0.00278 0.00058 -0.00085
P2 -0.04941 -0.17811 0.00751
S1 0.00182 0.00120 -0.00030
S2 -0.00183 -0.00160 0.00174
S3 -0.00048 -0.00019 -0.00120
S4 0.00163 -0.00076 0.00078
S5 -0.00079 0.00001 0.00065
S6 0.00093 -0.00040 0.00001
S7 0.00136 0.00233 -0.00018
S8 0.00052 -0.00122 -0.00007
S9 0.00067 -0.00009 0.00004
S10 -0.00223 0.00118 0.00073
S11 0.00062 -0.00135 -0.00071
S12 -0.00037 0.00002 0.00208
S13 0.00150 0.00047 0.00058
S14 -0.00013 -0.00093 0.00037
S15 -0.00257 -0.00099 0.00009
S16 -0.00013 -0.00154 -0.00030
S17 0.00309 -0.00042 -0.00053
S18 -0.00166 0.00283 0.00275
S19 0.00003 0.00121 -0.00141
S20 0.00522 0.01291 0.00629
S21 -0.00012 0.00011 -0.00029
S22 0.00016 0.00380 -0.00273
S23 0.00102 -0.00101 -0.00126
S24 0.04666 0.11666 -0.01293
S25 0.00068 0.00094 0.00015
S26 -0.00206 0.00339 0.00421
S27 -0.00002 0.00088 -0.00218
S28 0.00246 0.00069 0.00066
S29 0.00131 0.00022 0.00038
S30 -0.00053 -0.00117 -0.00164
S31 0.00045 -0.00449 -0.00036
S32 0.00450 0.02394 0.00873
Cl1 0.00184 -0.00013 -0.00115
Cl2 0.00123 -0.00020 0.00238
Cl3 -0.00217 -0.00386 -0.00179
Cl4 0.00210 0.00069 0.00179
Cl5 0.00201 0.00080 -0.00029
Cl6 0.00295 0.00237 -0.00024
Cl7 -0.00179 -0.00138 0.00073
Cl8 0.00954 0.00624 -0.00140
Ti1 -0.00229 0.00137 0.00035
Ti2 -0.00099 -0.00008 -0.00050
Ti3 0.00094 -0.00025 0.00254
Ti4 -0.00366 0.01037 0.00329
Ti5 -0.00510 0.00084 0.00109
Ti6 -0.00149 0.00217 0.00028
Ti7 0.00735 -0.00462 -0.00205
Ti8 0.00061 -0.00064 0.00117
V1 -0.00135 0.00357 -0.01033
V2 -0.00576 -0.00586 -0.01072
Nb1 -0.00255 0.00128 -0.00321
Nb2 -0.01022 0.00667 0.00383
Ta1 -0.00103 0.00043 0.00157
Ta2 0.00029 0.00113 0.00190

P2 moved by -0.00504 -0.01413 0.00017
P1 -0.00116 0.00066 0.00412
P2 0.04787 0.17154 -0.00527
S1 0.00148 0.00114 -0.00037
S2 -0.00290 -0.00030 0.00075
S3 -0.00071 0.00048 0.00019
S4 0.00149 0.00060 -0.00004
S5 -0.00077 -0.00002 0.00103
S6 0.00263 -0.00002 -0.00083
S7 -0.00005 0.00128 0.00128
S8 -0.00075 -0.00100 -0.00147
S9 -0.00002 0.00018 -0.00042
S10 -0.00048 -0.00122 0.00152
S11 -0.00110 0.00077 -0.00005
S12 -0.00090 0.00014 0.00007
S13 0.00139 0.00122 0.00069
S14 0.00010 -0.00020 -0.00240
S15 -0.00164 -0.00565 -0.00149
S16 -0.00231 -0.00087 -0.00436
S17 -0.00274 0.00054 0.00105
S18 -0.00122 -0.00099 -0.00044
S19 0.00080 -0.00169 -0.00043
S20 -0.00530 -0.01374 -0.00733
S21 0.00185 0.00159 -0.00013
S22 -0.00132 -0.00444 -0.00172
S23 0.00169 0.00345 -0.00081
S24 -0.04703 -0.10945 0.01141
S25 0.00083 0.00045 -0.00008
S26 0.00002 -0.00347 -0.00357
S27 -0.00010 0.00065 0.00185
S28 -0.00316 0.00053 0.00040
S29 -0.00016 -0.00036 0.00197
S30 -0.00095 0.00060 -0.00165
S31 -0.00243 0.00010 -0.00300
S32 -0.00634 -0.02312 -0.01014
Cl1 0.00138 0.00119 0.00094
Cl2 0.00124 0.00125 0.00032
Cl3 -0.00020 0.00042 0.00294
Cl4 0.00155 -0.00078 -0.00032
Cl5 0.00285 0.00137 0.00058
Cl6 0.00062 -0.00030 0.00331
Cl7 -0.00200 -0.00058 0.00021
Cl8 -0.00629 -0.00445 0.00244
Ti1 -0.00104 -0.00096 0.00039
Ti2 0.00067 -0.00137 -0.00016
Ti3 0.00231 0.00153 -0.00903
Ti4 0.00679 -0.00570 -0.00013
Ti5 0.00486 -0.00004 -0.00048
Ti6 -0.00292 -0.00315 0.00120
Ti7 -0.00485 0.00427 -0.00142
Ti8 0.00068 0.00111 0.00131
V1 0.00304 -0.00432 0.01000
V2 0.00294 0.00398 0.00958
Nb1 -0.00139 -0.00356 0.00045
Nb2 0.01226 -0.00945 -0.00282
Ta1 -0.00094 0.00151 -0.00088
Ta2 0.00185 -0.00133 0.00127

P2 moved by 0.00508 0.00207 0.01396
P1 -0.00283 -0.00192 0.00198
P2 -0.05418 -0.01849 -0.19664
S1 0.00200 0.00136 -0.00048
S2 -0.00216 -0.00064 0.00084
S3 0.00027 -0.00048 -0.00197
S4 0.00169 0.00021 -0.00031
S5 -0.00074 -0.00013 0.00053
S6 0.00137 0.00060 -0.00105
S7 0.00033 0.00095 -0.00192
S8 0.00099 0.00089 -0.00156
S9 0.00043 0.00014 -0.00018
S10 -0.00193 0.00251 0.00421
S11 0.00029 -0.00079 -0.00055
S12 0.00335 0.00009 -0.00053
S13 0.00154 0.00073 0.00059
S14 0.00087 0.00014 -0.00182
S15 -0.00115 -0.00295 -0.00289
S16 -0.00077 -0.00050 -0.00246
S17 -0.00020 0.00026 0.00043
S18 -0.00190 0.00230 0.00369
S19 0.00055 -0.00179 -0.00156
S20 -0.00127 0.01106 0.01330
S21 0.00172 0.00023 0.00005
S22 0.00134 0.00015 0.00133
S23 0.00234 0.00092 -0.00018
S24 0.00388 0.01481 0.02146
S25 0.00392 -0.00032 -0.00025
S26 -0.00138 0.00146 0.00133
S27 -0.00045 0.00060 0.00201
S28 -0.00019 0.00174 0.00069
S29 -0.00081 -0.00017 0.00080
S30 -0.00147 0.00068 -0.00239
S31 -0.00115 -0.00159 0.00102
S32 0.05920 -0.00183 0.13416
Cl1 0.00175 -0.00028 -0.00077
Cl2 0.00142 0.00177 0.00208
Cl3 -0.00168 -0.00475 -0.00203
Cl4 0.00181 0.00076 -0.00037
Cl5 0.00196 0.00046 0.00015
Cl6 0.00917 0.00066 0.00789
Cl7 -0.00177 -0.00103 0.00033
Cl8 0.00326 -0.00105 0.00183
Ti1 -0.00233 0.00033 0.00135
Ti2 -0.00074 -0.00269 0.00264
Ti3 -0.00195 0.00435 0.00629
Ti4 -0.00058 0.00722 -0.00035
Ti5 -0.00240 0.00106 0.00068
Ti6 -0.00208 0.00000 -0.00069
Ti7 -0.01442 0.01141 0.00802
Ti8 0.00105 0.00044 0.00363
V1 -0.00395 -0.01227 -0.00366
V2 -0.00334 -0.00999 0.00486
Nb1 -0.00189 -0.00153 0.00026
Nb2 0.00421 -0.00737 -0.00626
Ta1 -0.00169 0.00166 0.00107
Ta2 0.00069 0.00065 0.00140

P2 moved by -0.00508 -0.00207 -0.01396
P1 -0.00110 0.00315 0.00132
P2 0.05191 0.02190 0.18590
S1 0.00132 0.00098 -0.00023
S2 -0.00258 -0.00125 0.00165
S3 -0.00145 0.00080 0.00097
S4 0.00145 -0.00037 0.00104
S5 -0.00083 0.00012 0.00112
S6 0.00220 -0.00100 0.00021
S7 0.00091 0.00268 0.00311
S8 -0.00120 -0.00309 0.00000
S9 0.00023 -0.00008 -0.00020
S10 -0.00077 -0.00252 -0.00188
S11 -0.00075 0.00021 -0.00021
S12 -0.00453 0.00007 0.00263
S13 0.00134 0.00096 0.00068
S14 -0.00088 -0.00127 -0.00014
S15 -0.00302 -0.00382 0.00156
S16 -0.00170 -0.00190 -0.00223
S17 0.00051 -0.00014 0.00008
S18 -0.00095 -0.00051 -0.00135
S19 0.00025 0.00132 -0.00031
S20 0.00113 -0.01157 -0.01463
S21 0.00001 0.00147 -0.00048
S22 -0.00251 -0.00079 -0.00579
S23 0.00043 0.00151 -0.00185
S24 -0.00775 -0.01633 -0.02015
S25 -0.00236 0.00169 0.00035
S26 -0.00060 -0.00156 -0.00079
S27 0.00034 0.00096 -0.00226
S28 -0.00058 -0.00055 0.00037
S29 0.00192 0.00000 0.00155
S30 -0.00003 -0.00123 -0.00090
S31 -0.00069 -0.00279 -0.00427
S32 -0.05662 0.00069 -0.12470
Cl1 0.00149 0.00136 0.00054
Cl2 0.00105 -0.00073 0.00062
Cl3 -0.00069 0.00143 0.00311
Cl4 0.00191 -0.00089 0.00175
Cl5 0.00288 0.00171 0.00017
Cl6 -0.00595 0.00145 -0.00518
Cl7 -0.00203 -0.00088 0.00070
Cl8 0.00034 0.00310 -0.00092
Ti1 -0.00101 0.00008 -0.00058
Ti2 0.00040 0.00119 -0.00324
Ti3 0.00549 -0.00323 -0.01298
Ti4 0.00338 -0.00244 0.00361
Ti5 0.00219 -0.00023 -0.00006
Ti6 -0.00239 -0.00092 0.00209
Ti7 0.01657 -0.01145 -0.01134
Ti8 0.00010 0.00006 -0.00124
V1 0.00556 0.01136 0.00313
V2 0.00065 0.00831 -0.00590
Nb1 -0.00199 -0.00075 -0.00298
Nb2 -0.00209 0.00427 0.00713
Ta1 -0.00032 0.00030 -0.00037
Ta2 0.00142 -0.00082 0.00180

S1 moved by 0.01500 -0.00023 -0.00017
P1 -0.00237 0.00404 0.00132
P2 0.00083 0.00069 -0.00026
S1 -0.28590 0.03658 0.03467
S2 -0.00237 -0.00092 0.00120
S3 0.00415 0.00015 -0.00074
S4 0.00245 -0.00047 0.00231
S5 0.19802 -0.06874 -0.04829
S6 0.00170 -0.00029 -0.00015
S7 -0.00241 -0.00564 0.00080
S8 0.00005 -0.00262 -0.00015
S9 -0.00365 -0.00112 -0.00117
S10 -0.00148 -0.00025 0.00100
S11 -0.00047 -0.00052 0.00184
S12 -0.00026 0.00258 0.00073
S13 0.00364 -0.00037 0.00023
S14 -0.00016 -0.00051 -0.00134
S15 -0.00240 -0.00381 -0.00105
S16 -0.00117 -0.00163 -0.00169
S17 0.00020 -0.00014 0.00063
S18 -0.00061 0.00100 0.00052
S19 0.00016 -0.00059 -0.00084
S20 -0.00026 -0.00001 -0.00046
S21 0.00086 0.00065 0.00026
S22 -0.00124 0.00038 -0.00187
S23 0.00152 0.00157 -0.00072
S24 -0.00181 -0.00054 0.00060
S25 -0.00357 -0.00138 0.00134
S26 -0.00056 -0.00031 0.00045
S27 -0.00299 0.00605 0.00089
S28 -0.00047 0.00037 0.00099
S29 0.00221 -0.00355 0.00094
S30 -0.00085 -0.00055 -0.00143
S31 0.00096 -0.00162 0.00035
S32 -0.00072 0.00052 -0.00069
Cl1 0.00092 -0.00053 -0.00455
Cl2 0.00181 -0.00016 0.00092
Cl3 -0.00132 -0.00187 0.00047
Cl4 0.00202 -0.00050 0.00044
Cl5 0.00247 0.00113 0.00015
Cl6 0.00190 0.00098 0.00141
Cl7 -0.00092 0.00052 0.00065
Cl8 0.00188 0.00076 0.00005
Ti1 0.03065 -0.00234 0.02570
Ti2 0.00116 -0.00198 -0.00131
Ti3 0.00170 0.00070 -0.00290
Ti4 0.00222 0.00172 0.00184
Ti5 0.00036 0.00128 0.00107
Ti6 -0.00318 -0.00069 0.00059
Ti7 0.00034 -0.00205 -0.00044
Ti8 0.00178 0.00027 0.00072
V1 0.00080 -0.00001 0.00086
V2 -0.00135 -0.00060 -0.00046
Nb1 -0.00237 -0.00051 -0.00353
Nb2 0.00127 -0.00162 -0.00017
Ta1 0.05554 0.04494 -0.01231
Ta2 0.00131 0.00155 0.00061

S1 moved by -0.01500 0.00023 0.00017
P1 -0.00156 -0.00296 0.00201
P2 0.00052 0.00043 -0.00084
S1 0.27446 -0.03086 -0.03169
S2 -0.00236 -0.00098 0.00130
S3 -0.00519 0.00012 -0.00028
S4 0.00077 0.00033 -0.00160
S5 -0.18699 0.06392 0.04596
S6 0.00187 -0.00012 -0.00069
S7 0.00373 0.00917 0.00036
S8 -0.00016 0.00044 -0.00147
S9 0.00430 0.00116 0.00082
S10 -0.00123 0.00020 0.00129
S11 0.00004 -0.00007 -0.00257
S12 -0.00103 -0.00238 0.00141
S13 -0.00073 0.00202 0.00102
S14 0.00014 -0.00061 -0.00073
S15 -0.00173 -0.00293 -0.00033
S16 -0.00129 -0.00075 -0.00300
S17 0.00015 0.00026 -0.00010
S18 -0.00223 0.00073 0.00172
S19 0.00072 0.00006 -0.00098
S20 0.00001 -0.00039 -0.00052
S21 0.00087 0.00103 -0.00068
S22 0.00002 -0.00106 -0.00265
S23 0.00124 0.00082 -0.00133
S24 -0.00176 -0.00056 0.00067
S25 0.00513 0.00271 -0.00117
S26 -0.00141 0.00013 0.00004
S27 0.00290 -0.00438 -0.00118
S28 -0.00032 0.00076 0.00016
S29 -0.00106 0.00330 0.00140
S30 -0.00066 -0.00006 -0.00179
S31 -0.00283 -0.00284 -0.00368
S32 -0.00072 0.00031 -0.00005
Cl1 0.00235 0.00160 0.00429
Cl2 0.00069 0.00117 0.00178
Cl3 -0.00089 -0.00160 0.00057
Cl4 0.00168 0.00040 0.00093
Cl5 0.00241 0.00103 0.00015
Cl6 0.00163 0.00112 0.00150
Cl7 -0.00292 -0.00249 0.00035
Cl8 0.00166 0.00115 0.00091
Ti1 -0.03349 0.00253 -0.02394
Ti2 -0.00156 0.00058 0.00077
Ti3 0.00155 0.00058 -0.00358
Ti4 0.00058 0.00315 0.00141
Ti5 -0.00077 -0.00051 -0.00048
Ti6 -0.00129 -0.00020 0.00088
Ti7 0.00202 0.00184 -0.00284
Ti8 -0.00061 0.00023 0.00172
V1 0.00086 -0.00072 -0.00144
V2 -0.00138 -0.00127 -0.00053
Nb1 -0.00151 -0.00169 0.00075
Nb2 0.00083 -0.00100 0.00121
Ta1 -0.05620 -0.04115 0.01230
Ta2 0.00076 -0.00171 0.00250

S1 moved by 0.00504 0.01413 -0.00017
P1 -0.00167 0.00125 0.00163
P2 0.00073 0.00063 -0.00025
S1 -0.06313 -0.07355 0.01184
S2 -0.00223 -0.00114 0.00137
S3 0.00735 0.00020 0.00607
S4 0.00165 0.00019 0.00067
S5 0.00020 -0.01033 0.00048
S6 0.00172 -0.00051 -0.00034
S7 -0.00443 0.00829 0.00305
S8 -0.00185 -0.00087 -0.00012
S9 -0.00211 0.00036 -0.00413
S10 -0.00114 0.00004 0.00105
S11 -0.00093 -0.00133 -0.00119
S12 0.00206 0.00120 0.00096
S13 0.00154 0.00304 -0.00059
S14 0.00016 -0.00072 -0.00138
S15 -0.00256 -0.00372 -0.00054
S16 -0.00116 -0.00139 -0.00209
S17 0.00006 0.00056 -0.00007
S18 -0.00070 0.00122 0.00076
S19 0.00015 0.00020 -0.00148
S20 0.00002 -0.00003 -0.00059
S21 0.00102 0.00118 -0.00091
S22 -0.00101 -0.00080 -0.00265
S23 0.00145 0.00135 -0.00097
S24 -0.00177 -0.00046 0.00054
S25 0.00031 0.00832 -0.00894
S26 -0.00114 0.00005 0.00034
S27 -0.00189 0.01255 0.00049
S28 -0.00058 0.00045 0.00045
S29 -0.00020 -0.00199 0.00123
S30 -0.00070 -0.00055 -0.00201
S31 0.00030 -0.00209 -0.00049
S32 -0.00057 0.00042 -0.00068
Cl1 0.00146 -0.00044 0.00005
Cl2 0.00006 0.00069 0.00172
Cl3 -0.00141 -0.00199 0.00043
Cl4 0.00161 0.00005 0.00061
Cl5 0.00236 0.00148 0.00028
Cl6 0.00184 0.00090 0.00129
Cl7 -0.00024 0.00201 0.00056
Cl8 0.00209 0.00063 0.00012
Ti1 0.00862 0.00818 0.00676
Ti2 -0.00136 0.00037 -0.00099
Ti3 0.00301 0.00147 -0.00269
Ti4 0.00140 0.00272 0.00251
Ti5 -0.00062 -0.00026 0.00133
Ti6 -0.00222 -0.00135 0.00058
Ti7 -0.00073 -0.00121 -0.00053
Ti8 0.00188 0.00073 0.00038
V1 0.00052 0.00047 0.00036
V2 -0.00122 -0.00096 -0.00050
Nb1 -0.00165 -0.00044 -0.00203
Nb2 0.00104 -0.00158 0.00108
Ta1 0.05331 0.04676 -0.01672
Ta2 0.00132 -0.00024 0.00395

S1 moved by -0.00504 -0.01413 0.00017
P1 -0.00228 0.00005 0.00165
P2 0.00062 0.00050 -0.00084
S1 0.06458 0.07202 -0.01142
S2 -0.00250 -0.00077 0.00111
S3 -0.00830 0.00015 -0.00673
S4 0.00149 -0.00038 0.00008
S5 -0.00328 0.01070 0.00154
S6 0.00184 0.00009 -0.00048
S7 0.00551 -0.00488 -0.00195
S8 0.00159 -0.00141 -0.00139
S9 0.00285 -0.00033 0.00389
S10 -0.00158 -0.00009 0.00125
S11 0.00046 0.00074 0.00038
S12 -0.00330 -0.00104 0.00118
S13 0.00129 -0.00131 0.00180
S14 -0.00015 -0.00039 -0.00071
S15 -0.00161 -0.00303 -0.00086
S16 -0.00130 -0.00100 -0.00257
S17 0.00029 -0.00042 0.00059
S18 -0.00216 0.00051 0.00149
S19 0.00072 -0.00072 -0.00035
S20 -0.00026 -0.00037 -0.00039
S21 0.00071 0.00051 0.00047
S22 -0.00020 0.00008 -0.00189
S23 0.00131 0.00106 -0.00108
S24 -0.00181 -0.00065 0.00072
S25 0.00127 -0.00680 0.00884
S26 -0.00085 -0.00023 0.00016
S27 0.00186 -0.01070 -0.00080
S28 -0.00021 0.00067 0.00070
S29 0.00128 0.00184 0.00107
S30 -0.00080 -0.00007 -0.00122
S31 -0.00211 -0.00235 -0.00279
S32 -0.00086 0.00041 -0.00008
Cl1 0.00177 0.00148 -0.00033
Cl2 0.00243 0.00030 0.00098
Cl3 -0.00081 -0.00147 0.00060
Cl4 0.00211 -0.00018 0.00074
Cl5 0.00251 0.00068 0.00004
Cl6 0.00170 0.00118 0.00160
Cl7 -0.00367 -0.00407 0.00046
Cl8 0.00146 0.00127 0.00082
Ti1 -0.01208 -0.00777 -0.00608
Ti2 0.00101 -0.00184 0.00037
Ti3 0.00038 -0.00021 -0.00364
Ti4 0.00139 0.00215 0.00077
Ti5 0.00023 0.00101 -0.00076
Ti6 -0.00228 0.00045 0.00087
Ti7 0.00307 0.00099 -0.00274
Ti8 -0.00062 -0.00011 0.00200
V1 0.00114 -0.00118 -0.00090
V2 -0.00151 -0.00089 -0.00048
Nb1 -0.00223 -0.00174 -0.00080
Nb2 0.00106 -0.00103 -0.00001
Ta1 -0.05190 -0.04148 0.01594
Ta2 0.00075 0.00007 -0.00078

S1 moved by 0.00508 0.00207 0.01396
P1 -0.00251 0.00099 0.00202
P2 0.00076 0.00064 -0.00056
S1 -0.05878 -0.00009 -0.07179
S2 -0.00235 -0.00094 0.00131
S3 0.00772 0.00224 0.00213
S4 0.00176 -0.00003 0.00149
S5 -0.00171 -0.00161 -0.00046
S6 0.00184 -0.00029 -0.00039
S7 -0.00037 0.00474 -0.00008
S8 -0.00085 -0.00077 -0.00028
S9 -0.00203 -0.00193 0.00048
S10 -0.00146 -0.00002 0.00090
S11 -0.00037 -0.00031 0.00211
S12 -0.00105 0.00091 0.00075
S13 0.00352 0.00105 0.00208
S14 0.00001 -0.00075 -0.00114
S15 -0.00247 -0.00375 -0.00082
S16 -0.00112 -0.00126 -0.00240
S17 0.00048 -0.00037 0.00109
S18 -0.00140 0.00087 0.00124
S19 0.00024 -0.00120 -0.00010
S20 -0.00039 -0.00015 -0.00042
S21 0.00063 0.00041 0.00124
S22 -0.00066 -0.00043 -0.00231
S23 0.00139 0.00149 -0.00072
S24 -0.00175 -0.00067 0.00063
S25 -0.00277 -0.01147 0.01021
S26 -0.00077 -0.00019 0.00053
S27 -0.00049 0.00078 0.00126
S28 -0.00029 0.00038 0.00075
S29 0.00336 0.00111 -0.00193
S30 -0.00098 -0.00070 -0.00212
S31 0.00128 -0.00158 0.00130
S32 -0.00074 0.00038 -0.00052
Cl1 0.00050 0.00211 0.00441
Cl2 0.00000 0.00092 0.00160
Cl3 -0.00127 -0.00180 0.00043
Cl4 0.00203 -0.00017 0.00049
Cl5 0.00252 0.00062 -0.00007
Cl6 0.00182 0.00089 0.00136
Cl7 -0.00156 -0.00050 0.00040
Cl8 0.00175 0.00090 0.00045
Ti1 0.03982 -0.00614 0.04647
Ti2 -0.00094 -0.00030 0.00057
Ti3 0.00253 0.00151 -0.00262
Ti4 0.00197 0.00192 0.00159
Ti5 0.00171 0.00130 0.00024
Ti6 -0.00192 -0.00034 0.00034
Ti7 0.00174 0.00002 -0.00157
Ti8 0.00087 0.00095 0.00215
V1 0.00152 -0.00028 -0.00022
V2 -0.00135 -0.00077 -0.00059
Nb1 -0.00246 -0.00068 -0.00220
Nb2 0.00089 -0.00097 0.00020
Ta1 0.01139 0.01152 0.00309
Ta2 0.00077 0.00184 -0.00196

S1 moved by -0.00508 -0.00207 -0.01396
P1 -0.00142 0.00028 0.00127
P2 0.00058 0.00050 -0.00053
S1 0.06169 0.00285 0.06772
S2 -0.00238 -0.00096 0.00118
S3 -0.00870 -0.00179 -0.00302
S4 0.00142 -0.00017 -0.00076
S5 -0.00165 0.00217 0.00246
S6 0.00173 -0.00013 -0.00042
S7 0.00167 -0.00115 0.00121
S8 0.00058 -0.00144 -0.00124
S9 0.00261 0.00187 -0.00084
S10 -0.00125 -0.00002 0.00141
S11 -0.00006 -0.00028 -0.00276
S12 -0.00029 -0.00070 0.00137
S13 -0.00063 0.00054 -0.00079
S14 0.00001 -0.00035 -0.00093
S15 -0.00166 -0.00303 -0.00054
S16 -0.00134 -0.00113 -0.00228
S17 -0.00014 0.00050 -0.00057
S18 -0.00146 0.00087 0.00101
S19 0.00063 0.00068 -0.00173
S20 0.00016 -0.00025 -0.00057
S21 0.00109 0.00127 -0.00168
S22 -0.00054 -0.00027 -0.00223
S23 0.00137 0.00092 -0.00131
S24 -0.00182 -0.00044 0.00064
S25 0.00442 0.01298 -0.01022
S26 -0.00121 0.00001 -0.00004
S27 0.00046 0.00072 -0.00157
S28 -0.00049 0.00075 0.00041
S29 -0.00232 -0.00128 0.00429
S30 -0.00052 0.00008 -0.00113
S31 -0.00317 -0.00289 -0.00467
S32 -0.00069 0.00043 -0.00024
Cl1 0.00265 -0.00102 -0.00462
Cl2 0.00246 0.00008 0.00110
Cl3 -0.00093 -0.00168 0.00062
Cl4 0.00170 0.00005 0.00083
Cl5 0.00234 0.00157 0.00038
Cl6 0.00170 0.00121 0.00153
Cl7 -0.00225 -0.00142 0.00062
Cl8 0.00181 0.00100 0.00049
Ti1 -0.04057 0.00573 -0.04260
Ti2 0.00059 -0.00119 -0.00119
Ti3 0.00084 -0.00017 -0.00387
Ti4 0.00084 0.00293 0.00169
Ti5 -0.00211 -0.00049 0.00032
Ti6 -0.00260 -0.00057 0.00110
Ti7 0.00062 -0.00022 -0.00172
Ti8 0.00024 -0.00043 0.00028
V1 0.00014 -0.00044 -0.00033
V2 -0.00137 -0.00110 -0.00040
Nb1 -0.00145 -0.00152 -0.00062
Nb2 0.00120 -0.00165 0.00085
Ta1 -0.01386 -0.00986 -0.00240
Ta2 0.00133 -0.00196 0.00505

S2 moved by 0.01500 -0.00023 -0.00017
P1 -0.00138 -0.00033 0.00106
P2 0.00075 0.00110 -0.00043
S1 0.00164 0.00130 -0.00034
S2 -0.29064 0.02067 0.04503
S3 0.00027 0.00053 0.00210
S4 0.00610 0.00106 0.00103
S5 -0.00095 -0.00008 0.00104
S6 0.19672 -0.05865 -0.05095
S7 0.00079 0.00131 0.00116
S8 -0.00054 -0.00171 -0.00725
S9 0.00000 0.00014 -0.00020
S10 -0.00447 0.00157 0.00011
S11 -0.00026 0.00259 -0.00052
S12 -0.00086 0.00032 0.00436
S13 0.00131 0.00101 0.00041
S14 0.00315 -0.00121 -0.00239
S15 -0.00198 -0.00402 -0.00073
S16 -0.00392 -0.00970 -0.00198
S17 0.00093 0.00034 -0.00011
S18 -0.00178 0.00077 0.00159
S19 0.00035 0.00013 -0.00106
S20 0.00010 -0.00110 -0.00042
S21 0.00052 0.00153 -0.00035
S22 -0.00026 -0.00044 -0.00185
S23 0.00145 0.00160 -0.00144
S24 -0.00187 -0.00089 0.00052
S25 0.00157 0.00044 0.00053
S26 -0.00491 -0.00257 0.00156
S27 -0.00022 0.00067 0.00026
S28 -0.00200 0.00372 0.00112
S29 0.00021 -0.00027 0.00160
S30 0.00106 -0.00262 -0.00196
S31 -0.00103 -0.00212 -0.00221
S32 -0.00070 0.00020 -0.00034
Cl1 0.00379 -0.00051 -0.00145
Cl2 0.00101 0.00028 0.00100
Cl3 0.00149 -0.00261 0.00011
Cl4 0.00147 -0.00044 0.00050
Cl5 0.00242 0.00105 0.00027
Cl6 0.00338 0.00236 0.00126
Cl7 -0.00155 -0.00148 0.00013
Cl8 0.00422 0.00110 0.00279
Ti1 -0.00044 -0.00114 -0.00028
Ti2 0.02793 -0.00471 0.02199
Ti3 0.00130 0.00301 -0.00399
Ti4 0.00169 0.00201 0.00447
Ti5 -0.00016 0.00010 -0.00015
Ti6 -0.00228 -0.00037 0.00109
Ti7 0.00156 0.00136 -0.00308
Ti8 0.00068 0.00089 0.00110
V1 0.00155 -0.00116 -0.00015
V2 -0.00057 -0.00024 -0.00118
Nb1 0.05361 0.04496 -0.01456
Nb2 0.00180 0.00040 0.00028
Ta1 -0.00220 0.00142 -0.00158
Ta2 0.00019 -0.00159 0.00249

S2 moved by -0.01500 0.00023 0.00017
P1 -0.00252 0.00166 0.00230
P2 0.00061 0.00002 -0.00066
S1 0.00165 0.00103 -0.00035
S2 0.30073 -0.02575 -0.04618
S3 -0.00150 -0.00024 -0.00307
S4 -0.00309 -0.00127 -0.00030
S5 -0.00060 0.00005 0.00062
S6 -0.20634 0.06286 0.05432
S7 0.00051 0.00230 -0.00005
S8 0.00030 -0.00056 0.00576
S9 0.00065 -0.00006 -0.00017
S10 0.00179 -0.00159 0.00220
S11 -0.00017 -0.00321 -0.00026
S12 -0.00044 -0.00016 -0.00235
S13 0.00159 0.00068 0.00086
S14 -0.00314 0.00018 0.00036
S15 -0.00221 -0.00267 -0.00071
S16 0.00142 0.00735 -0.00275
S17 -0.00060 -0.00021 0.00064
S18 -0.00107 0.00097 0.00066
S19 0.00052 -0.00066 -0.00075
S20 -0.00035 0.00070 -0.00058
S21 0.00122 0.00014 -0.00008
S22 -0.00094 -0.00025 -0.00269
S23 0.00130 0.00081 -0.00062
S24 -0.00170 -0.00022 0.00075
S25 -0.00004 0.00095 -0.00045
S26 0.00291 0.00241 -0.00109
S27 0.00013 0.00088 -0.00060
S28 0.00123 -0.00268 0.00002
S29 0.00093 0.00011 0.00073
S30 -0.00254 0.00207 -0.00127
S31 -0.00087 -0.00233 -0.00110
S32 -0.00072 0.00062 -0.00043
Cl1 -0.00049 0.00153 0.00118
Cl2 0.00146 0.00074 0.00172
Cl3 -0.00375 -0.00084 0.00095
Cl4 0.00219 0.00035 0.00091
Cl5 0.00247 0.00112 0.00002
Cl6 0.00021 -0.00021 0.00167
Cl7 -0.00226 -0.00046 0.00086
Cl8 -0.00061 0.00082 -0.00174
Ti1 -0.00286 0.00154 0.00100
Ti2 -0.02893 0.00342 -0.02385
Ti3 0.00195 -0.00169 -0.00245
Ti4 0.00117 0.00288 -0.00113
Ti5 -0.00022 0.00065 0.00073
Ti6 -0.00216 -0.00054 0.00037
Ti7 0.00080 -0.00160 -0.00019
Ti8 0.00057 -0.00040 0.00139
V1 0.00008 0.00046 -0.00039
V2 -0.00220 -0.00162 0.00020
Nb1 -0.05848 -0.04893 0.01243
Nb2 0.00030 -0.00303 0.00077
Ta1 0.00024 0.00050 0.00227
Ta2 0.00192 0.00139 0.00065

S2 moved by 0.00504 0.01413 -0.00017
P1 0.00033 0.00246 0.00229
P2 0.00077 0.00006 -0.00013
S1 0.00168 0.00103 -0.00032
S2 -0.08062 -0.06935 0.00934
S3 -0.00164 -0.00025 0.00071
S4 0.01031 0.00443 0.00862
S5 -0.00083 -0.00033 0.00084
S6 0.01626 -0.01239 -0.00188
S7 0.00031 0.00183 0.00071
S8 -0.00108 -0.00351 0.00125
S9 0.00061 0.00016 0.00002
S10 -0.00406 0.00420 -0.00505
S11 0.00169 0.00046 -0.00069
S12 -0.00103 0.00050 -0.00124
S13 0.00187 0.00079 0.00029
S14 0.00188 -0.00091 0.00002
S15 -0.00220 -0.00322 -0.00063
S16 -0.00669 0.00366 0.00055
S17 0.00057 0.00048 -0.00001
S18 -0.00111 0.00206 -0.00004
S19 0.00066 -0.00002 -0.00131
S20 -0.00039 0.00083 -0.00204
S21 0.00084 0.00033 -0.00047
S22 -0.00093 0.00010 -0.00231
S23 0.00168 0.00105 -0.00122
S24 -0.00197 -0.00024 0.00065
S25 0.00051 0.00089 0.00005
S26 -0.00086 0.00669 -0.00587
S27 -0.00096 0.00078 -0.00009
S28 -0.00178 0.01069 0.00001
S29 0.00039 -0.00022 0.00088
S30 -0.00094 -0.00265 -0.00237
S31 -0.00065 -0.00251 -0.00177
S32 -0.00027 0.00018 -0.00072
Cl1 0.00003 0.00040 -0.00001
Cl2 0.00111 0.00032 0.00118
Cl3 -0.00315 -0.00213 0.00082
Cl4 0.00163 0.00018 0.00084
Cl5 0.00243 0.00114 0.00003
Cl6 0.00363 0.00397 0.00130
Cl7 -0.00214 -0.00071 0.00078
Cl8 0.00318 0.00071 0.00163
Ti1 -0.00252 0.00146 -0.00032
Ti2 0.01239 0.00884 0.00566
Ti3 0.00281 0.00049 -0.00313
Ti4 0.00084 0.00360 0.00251
Ti5 -0.00007 0.00009 0.00084
Ti6 -0.00243 -0.00019 0.00095
Ti7 0.00200 -0.00132 -0.00117
Ti8 0.00080 -0.00013 0.00110
V1 0.00090 -0.00008 -0.00011
V2 -0.00055 -0.00044 -0.00099
Nb1 0.04627 0.03797 -0.01677
Nb2 0.00131 -0.00286 0.00404
Ta1 -0.00015 0.00131 0.00041
Ta2 -0.00065 -0.00069 0.00239

S2 moved by -0.00504 -0.01413 0.00017
P1 -0.00439 -0.00122 0.00082
P2 0.00058 0.00107 -0.00098
S1 0.00164 0.00133 -0.00038
S2 0.07759 0.07095 -0.00757
S3 0.00052 0.00055 -0.00169
S4 -0.00741 -0.00476 -0.00827
S5 -0.00074 0.00031 0.00082
S6 -0.01108 0.01174 0.00055
S7 0.00094 0.00181 0.00049
S8 0.00086 0.00134 -0.00263
S9 0.00005 -0.00010 -0.00039
S10 0.00126 -0.00416 0.00719
S11 -0.00221 -0.00101 -0.00007
S12 -0.00026 -0.00026 0.00343
S13 0.00099 0.00089 0.00098
S14 -0.00180 -0.00024 -0.00213
S15 -0.00191 -0.00357 -0.00071
S16 0.00439 -0.00577 -0.00516
S17 -0.00022 -0.00035 0.00053
S18 -0.00177 -0.00034 0.00232
S19 0.00020 -0.00051 -0.00053
S20 0.00015 -0.00125 0.00109
S21 0.00087 0.00137 0.00004
S22 -0.00025 -0.00082 -0.00221
S23 0.00108 0.00135 -0.00080
S24 -0.00160 -0.00087 0.00062
S25 0.00106 0.00048 0.00004
S26 -0.00119 -0.00704 0.00656
S27 0.00092 0.00082 -0.00019
S28 0.00098 -0.00982 0.00114
S29 0.00074 0.00006 0.00146
S30 -0.00049 0.00206 -0.00079
S31 -0.00113 -0.00193 -0.00147
S32 -0.00118 0.00066 -0.00003
Cl1 0.00327 0.00068 -0.00022
Cl2 0.00136 0.00069 0.00154
Cl3 0.00095 -0.00132 0.00025
Cl4 0.00212 -0.00029 0.00048
Cl5 0.00243 0.00105 0.00027
Cl6 -0.00001 -0.00175 0.00158
Cl7 -0.00166 -0.00119 0.00025
Cl8 0.00036 0.00118 -0.00068
Ti1 -0.00082 -0.00106 0.00110
Ti2 -0.01278 -0.01028 -0.00643
Ti3 0.00054 0.00078 -0.00339
Ti4 0.00192 0.00125 0.00071
Ti5 -0.00034 0.00066 -0.00026
Ti6 -0.00208 -0.00070 0.00047
Ti7 0.00036 0.00111 -0.00211
Ti8 0.00028 0.00062 0.00131
V1 0.00076 -0.00066 -0.00047
V2 -0.00223 -0.00153 0.00003
Nb1 -0.05320 -0.04344 0.01554
Nb2 0.00079 0.00028 -0.00306
Ta1 -0.00193 0.00060 0.00030
Ta2 0.00276 0.00053 0.00074

S2 moved by 0.00508 0.00207 0.01396
P1 -0.00038 0.00105 0.00270
P2 0.00067 0.00112 -0.00090
S1 0.00161 0.00133 -0.00029
S2 -0.05753 -0.01226 -0.04604
S3 -0.00099 0.00059 0.00001
S4 0.00965 0.00582 0.00499
S5 -0.00060 -0.00003 0.00092
S6 0.01099 -0.00228 -0.01065
S7 0.00065 0.00181 0.00041
S8 -0.00194 0.00204 0.00289
S9 -0.00002 0.00004 -0.00031
S10 -0.00142 -0.00025 0.00580
S11 -0.00169 0.00088 -0.00050
S12 -0.00103 0.00007 0.00593
S13 0.00152 0.00063 0.00025
S14 0.00246 0.00104 -0.00177
S15 -0.00173 -0.00348 -0.00087
S16 -0.00195 0.00309 -0.00353
S17 0.00010 0.00003 0.00042
S18 -0.00164 0.00018 0.00260
S19 0.00010 -0.00016 -0.00082
S20 0.00024 -0.00125 0.00073
S21 0.00084 0.00080 -0.00031
S22 -0.00014 -0.00018 -0.00193
S23 0.00119 0.00117 -0.00106
S24 -0.00164 -0.00101 0.00038
S25 0.00120 0.00060 0.00055
S26 -0.00444 -0.00840 0.00703
S27 -0.00005 0.00066 0.00012
S28 -0.00038 -0.00118 0.00336
S29 0.00040 -0.00052 0.00025
S30 0.00125 0.00037 -0.00350
S31 -0.00099 -0.00221 -0.00152
S32 -0.00054 0.00002 -0.00008
Cl1 0.00000 0.00087 -0.00017
Cl2 0.00111 0.00050 0.00148
Cl3 -0.00269 -0.00135 -0.00047
Cl4 0.00130 -0.00037 0.00066
Cl5 0.00242 0.00091 0.00029
Cl6 0.00224 0.00174 0.00122
Cl7 -0.00181 -0.00119 0.00054
Cl8 0.00490 0.00146 0.00411
Ti1 -0.00191 0.00011 0.00107
Ti2 0.02444 -0.00568 0.02684
Ti3 0.00160 0.00091 -0.00222
Ti4 0.00251 0.00217 0.00194
Ti5 -0.00011 0.00065 -0.00009
Ti6 -0.00210 -0.00020 0.00044
Ti7 0.00052 0.00210 -0.00622
Ti8 0.00062 0.00054 0.00100
V1 0.00142 -0.00078 0.00049
V2 -0.00129 -0.00036 -0.00011
Nb1 0.01231 0.00518 0.00409
Nb2 0.00149 0.00053 -0.00212
Ta1 -0.00236 0.00117 0.00031
Ta2 0.00166 0.00095 0.00169

S2 moved by -0.00508 -0.00207 -0.01396
P1 -0.00362 0.00002 0.00058
P2 0.00068 0.00000 -0.00019
S1 0.00172 0.00102 -0.00042
S2 0.05301 0.01017 0.05123
S3 -0.00012 -0.00031 -0.00094
S4 -0.00668 -0.00617 -0.00445
S5 -0.00098 0.00001 0.00071
S6 -0.00569 0.00134 0.00948
S7 0.00063 0.00181 0.00076
S8 0.00186 -0.00422 -0.00412
S9 0.00070 0.00002 -0.00006
S10 -0.00121 0.00020 -0.00362
S11 0.00128 -0.00150 -0.00025
S12 -0.00027 0.00014 -0.00397
S13 0.00135 0.00104 0.00103
S14 -0.00258 -0.00214 -0.00040
S15 -0.00237 -0.00329 -0.00046
S16 -0.00059 -0.00546 -0.00107
S17 0.00027 0.00011 0.00008
S18 -0.00123 0.00152 -0.00035
S19 0.00078 -0.00034 -0.00102
S20 -0.00047 0.00084 -0.00167
S21 0.00088 0.00089 -0.00013
S22 -0.00107 -0.00054 -0.00262
S23 0.00158 0.00125 -0.00096
S24 -0.00193 -0.00009 0.00089
S25 0.00036 0.00076 -0.00045
S26 0.00235 0.00809 -0.00642
S27 0.00004 0.00090 -0.00041
S28 -0.00044 0.00239 -0.00221
S29 0.00071 0.00034 0.00210
S30 -0.00265 -0.00098 0.00024
S31 -0.00075 -0.00222 -0.00172
S32 -0.00094 0.00085 -0.00067
Cl1 0.00328 0.00019 -0.00002
Cl2 0.00137 0.00050 0.00122
Cl3 0.00048 -0.00210 0.00157
Cl4 0.00246 0.00026 0.00066
Cl5 0.00243 0.00129 0.00003
Cl6 0.00129 0.00038 0.00168
Cl7 -0.00199 -0.00069 0.00051
Cl8 -0.00120 0.00044 -0.00305
Ti1 -0.00149 0.00032 -0.00030
Ti2 -0.02717 0.00501 -0.03014
Ti3 0.00171 0.00039 -0.00430
Ti4 0.00024 0.00271 0.00128
Ti5 -0.00031 0.00012 0.00068
Ti6 -0.00244 -0.00072 0.00099
Ti7 0.00190 -0.00241 0.00319
Ti8 0.00042 -0.00005 0.00142
V1 0.00021 0.00008 -0.00114
V2 -0.00144 -0.00157 -0.00091
Nb1 -0.01570 -0.00702 -0.00689
Nb2 0.00063 -0.00317 0.00320
Ta1 0.00034 0.00078 0.00040
Ta2 0.00040 -0.00115 0.00144

S3 moved by 0.01500 -0.00023 -0.00017
P1 -0.00143 0.00002 0.00202
P2 0.00106 0.00059 0.00024
S1 0.00643 0.00771 0.00563
S2 -0.00151 -0.00244 0.00074
S3 -0.15818 0.01362 -0.00581
S4 0.00984 -0.00767 0.00016
S5 0.00016 -0.00084 -0.00125
S6 0.00564 -0.00107 0.00422
S7 0.01450 -0.00642 0.01141
S8 -0.00064 -0.00360 -0.00144
S9 0.00035 -0.00005 -0.00087
S10 -0.00104 -0.00213 -0.00177
S11 -0.00145 -0.00113 -0.00016
S12 0.00713 -0.00024 -0.01288
S13 0.00063 0.00254 0.00004
S14 0.00345 0.00035 -0.00212
S15 -0.00402 -0.00626 0.00063
S16 -0.00034 -0.00139 -0.00147
S17 0.00002 -0.00018 0.00012
S18 -0.00161 0.00086 0.00024
S19 -0.00005 -0.00042 -0.00096
S20 -0.00052 -0.00013 -0.00059
S21 0.00055 0.00102 -0.00009
S22 -0.00093 -0.00047 -0.00252
S23 0.00133 0.00151 -0.00119
S24 -0.00166 -0.00069 0.00041
S25 -0.00226 0.00123 -0.00090
S26 -0.00125 -0.00019 0.00052
S27 -0.00135 0.00013 -0.00068
S28 -0.00045 -0.00023 0.00082
S29 0.00004 0.00088 0.00873
S30 -0.00068 -0.00087 -0.00142
S31 -0.00048 -0.00228 -0.00186
S32 -0.00058 0.00040 -0.00068
Cl1 0.01213 0.00420 -0.00799
Cl2 0.00129 0.00021 0.00115
Cl3 -0.00271 -0.00125 -0.00071
Cl4 0.00279 -0.00052 0.00038
Cl5 0.00234 0.00068 0.00057
Cl6 0.00603 -0.00388 -0.00127
Cl7 -0.00193 -0.00137 0.00067
Cl8 0.00202 0.00066 -0.00016
Ti1 0.00961 0.01099 0.00199
Ti2 0.02316 0.00777 -0.00192
Ti3 0.03809 -0.01281 -0.01702
Ti4 0.00229 0.00194 0.00401
Ti5 0.00029 0.00149 0.00029
Ti6 -0.00249 -0.00011 0.00069
Ti7 0.00343 -0.00109 0.00276
Ti8 0.00107 0.00249 -0.00034
V1 0.00089 -0.00001 -0.00019
V2 -0.00143 0.00022 -0.00039
Nb1 -0.00093 0.00085 -0.00373
Nb2 0.00142 -0.00072 0.00133
Ta1 0.02993 -0.00257 0.01985
Ta2 0.00206 0.00066 0.00280

S3 moved by -0.01500 0.00023 0.00017
P1 -0.00241 0.00120 0.00125
P2 0.00030 0.00054 -0.00135
S1 -0.00328 -0.00549 -0.00641
S2 -0.00320 0.00050 0.00182
S3 0.15540 -0.01456 0.00413
S4 -0.00670 0.00738 0.00060
S5 -0.00168 0.00095 0.00298
S6 -0.00205 0.00063 -0.00489
S7 -0.01335 0.01005 -0.01047
S8 0.00045 0.00128 -0.00011
S9 0.00034 0.00014 0.00046
S10 -0.00155 0.00215 0.00384
S11 0.00099 0.00054 -0.00060
S12 -0.00835 0.00050 0.01487
S13 0.00224 -0.00087 0.00126
S14 -0.00347 -0.00127 -0.00006
S15 0.00005 -0.00051 -0.00194
S16 -0.00211 -0.00100 -0.00320
S17 0.00034 0.00033 0.00039
S18 -0.00126 0.00082 0.00200
S19 0.00092 -0.00011 -0.00086
S20 0.00028 -0.00028 -0.00034
S21 0.00117 0.00066 -0.00034
S22 -0.00030 -0.00027 -0.00202
S23 0.00144 0.00091 -0.00083
S24 -0.00191 -0.00042 0.00085
S25 0.00391 0.00011 0.00113
S26 -0.00074 0.00002 -0.00002
S27 0.00132 0.00135 0.00044
S28 -0.00034 0.00135 0.00034
S29 0.00112 -0.00109 -0.00649
S30 -0.00081 0.00024 -0.00181
S31 -0.00130 -0.00217 -0.00140
S32 -0.00092 0.00047 -0.00006
Cl1 -0.00915 -0.00324 0.00789
Cl2 0.00119 0.00079 0.00156
Cl3 0.00052 -0.00218 0.00177
Cl4 0.00094 0.00040 0.00098
Cl5 0.00253 0.00147 -0.00025
Cl6 -0.00253 0.00601 0.00420
Cl7 -0.00186 -0.00056 0.00037
Cl8 0.00155 0.00124 0.00110
Ti1 -0.01292 -0.01088 -0.00113
Ti2 -0.02052 -0.00933 0.00096
Ti3 -0.03658 0.01577 0.01180
Ti4 0.00049 0.00294 -0.00076
Ti5 -0.00069 -0.00072 0.00027
Ti6 -0.00203 -0.00078 0.00075
Ti7 -0.00092 0.00086 -0.00583
Ti8 -0.00002 -0.00192 0.00278
V1 0.00081 -0.00073 -0.00037
V2 -0.00133 -0.00212 -0.00061
Nb1 -0.00292 -0.00305 0.00096
Nb2 0.00069 -0.00187 -0.00029
Ta1 -0.03185 0.00465 -0.01963
Ta2 0.00005 -0.00083 0.00036

S3 moved by 0.00504 0.01413 -0.00017
P1 -0.00065 0.00195 -0.00100
P2 0.00058 0.00032 -0.00080
S1 0.00326 0.00338 0.00366
S2 -0.00174 -0.00196 0.00149
S3 -0.04164 -0.10791 -0.02343
S4 -0.00748 0.00570 0.00286
S5 0.00128 0.00485 0.00606
S6 0.00347 -0.00162 0.00265
S7 -0.00121 0.00028 0.00010
S8 0.00118 -0.00351 -0.00149
S9 0.00211 0.00168 -0.00274
S10 0.00055 0.00128 0.00014
S11 -0.00038 0.00215 -0.00353
S12 0.00106 -0.00296 -0.00055
S13 0.00021 0.00270 0.00054
S14 0.00905 0.00237 -0.00200
S15 -0.00447 0.00105 -0.00002
S16 -0.00160 -0.00092 -0.00255
S17 -0.00027 0.00064 -0.00086
S18 -0.00107 0.00103 0.00073
S19 0.00007 0.00041 -0.00218
S20 -0.00002 0.00002 -0.00060
S21 0.00101 0.00097 -0.00097
S22 -0.00097 -0.00014 -0.00216
S23 0.00134 0.00107 -0.00129
S24 -0.00170 -0.00025 0.00064
S25 0.00147 0.00172 0.00135
S26 -0.00109 -0.00031 0.00012
S27 -0.00146 0.00692 -0.01267
S28 -0.00061 0.00064 0.00055
S29 0.00105 0.00033 0.00237
S30 -0.00085 -0.00018 -0.00167
S31 -0.00070 -0.00243 -0.00163
S32 -0.00068 0.00033 -0.00042
Cl1 0.00861 0.00127 -0.00441
Cl2 0.00101 0.00049 0.00136
Cl3 -0.00188 -0.00199 0.00366
Cl4 0.00136 0.00012 0.00068
Cl5 0.00224 0.00143 -0.00023
Cl6 -0.00015 0.00044 0.00239
Cl7 -0.00205 -0.00028 0.00055
Cl8 0.00197 0.00072 0.00027
Ti1 0.01384 0.04340 -0.00347
Ti2 0.00592 0.01330 0.00020
Ti3 -0.00309 0.01554 0.00235
Ti4 0.00179 0.00361 0.00245
Ti5 0.00130 0.00260 0.00221
Ti6 -0.00225 -0.00085 0.00096
Ti7 -0.00015 -0.00021 -0.00032
Ti8 0.00194 -0.00060 0.00144
V1 0.00064 0.00001 -0.00011
V2 -0.00092 -0.00163 -0.00082
Nb1 -0.00197 0.00129 -0.00087
Nb2 0.00139 -0.00232 0.00105
Ta1 0.00919 0.00609 0.02374
Ta2 0.00220 -0.00203 0.00624

S3 moved by -0.00504 -0.01413 0.00017
P1 -0.00327 -0.00074 0.00432
P2 0.00078 0.00082 -0.00030
S1 -0.00007 -0.00101 -0.00442
S2 -0.00299 0.00007 0.00102
S3 0.04106 0.11146 0.02138
S4 0.01070 -0.00599 -0.00214
S5 -0.00279 -0.00500 -0.00453
S6 0.00009 0.00118 -0.00346
S7 0.00261 0.00324 0.00109
S8 -0.00138 0.00128 -0.00006
S9 -0.00149 -0.00168 0.00247
S10 -0.00318 -0.00122 0.00212
S11 -0.00005 -0.00274 0.00279
S12 -0.00248 0.00318 0.00279
S13 0.00270 -0.00109 0.00073
S14 -0.00874 -0.00329 -0.00007
S15 0.00029 -0.00770 -0.00128
S16 -0.00085 -0.00147 -0.00212
S17 0.00062 -0.00052 0.00141
S18 -0.00179 0.00071 0.00153
S19 0.00080 -0.00094 0.00036
S20 -0.00023 -0.00043 -0.00037
S21 0.00072 0.00071 0.00055
S22 -0.00023 -0.00057 -0.00236
S23 0.00142 0.00134 -0.00075
S24 -0.00187 -0.00086 0.00063
S25 0.00012 -0.00034 -0.00119
S26 -0.00090 0.00014 0.00039
S27 0.00138 -0.00522 0.01212
S28 -0.00018 0.00048 0.00061
S29 0.00011 -0.00050 0.00002
S30 -0.00064 -0.00045 -0.00155
S31 -0.00114 -0.00201 -0.00165
S32 -0.00075 0.00049 -0.00034
Cl1 -0.00550 -0.00025 0.00425
Cl2 0.00146 0.00052 0.00135
Cl3 -0.00032 -0.00146 -0.00262
Cl4 0.00235 -0.00024 0.00067
Cl5 0.00263 0.00073 0.00054
Cl6 0.00370 0.00164 0.00050
Cl7 -0.00175 -0.00167 0.00045
Cl8 0.00157 0.00120 0.00070
Ti1 -0.01841 -0.04645 0.00470
Ti2 -0.00600 -0.01484 -0.00074
Ti3 0.00628 -0.01433 -0.00873
Ti4 0.00102 0.00125 0.00079
Ti5 -0.00170 -0.00182 -0.00164
Ti6 -0.00223 -0.00004 0.00048
Ti7 0.00250 0.00002 -0.00303
Ti8 -0.00079 0.00114 0.00096
V1 0.00103 -0.00074 -0.00042
V2 -0.00182 -0.00023 -0.00017
Nb1 -0.00192 -0.00351 -0.00196
Nb2 0.00070 -0.00028 -0.00004
Ta1 -0.01096 -0.00383 -0.02254
Ta2 -0.00015 0.00187 -0.00320

S3 moved by 0.00508 0.00207 0.01396
P1 -0.00194 0.00030 0.00196
P2 0.00111 -0.00031 -0.00181
S1 0.00315 0.00967 0.00361
S2 0.00044 -0.00121 0.00066
S3 -0.05788 -0.03412 -0.16543
S4 0.00334 -0.00081 -0.00052
S5 0.00524 0.00976 0.00598
S6 0.01037 -0.00217 0.00589
S7 0.00910 -0.00234 -0.00027
S8 0.00011 -0.00244 -0.00173
S9 0.00001 0.00008 -0.00130
S10 -0.00113 -0.00046 0.00008
S11 -0.00144 -0.00575 0.00305
S12 -0.01239 0.00156 0.01330
S13 0.00133 0.00108 -0.00005
S14 0.00287 -0.00042 -0.00219
S15 -0.00484 -0.00087 -0.00232
S16 -0.00122 -0.00113 -0.00215
S17 0.00019 -0.00064 0.00105
S18 -0.00159 0.00077 0.00085
S19 0.00017 -0.00140 0.00000
S20 -0.00080 0.00014 -0.00013
S21 0.00071 0.00043 0.00053
S22 -0.00084 0.00005 -0.00206
S23 0.00139 0.00112 -0.00076
S24 -0.00180 -0.00068 0.00091
S25 0.00470 -0.00072 0.01044
S26 -0.00060 0.00012 0.00053
S27 -0.00115 -0.00676 0.00681
S28 -0.00053 0.00025 0.00105
S29 0.00266 -0.00104 0.00778
S30 -0.00093 -0.00083 -0.00109
S31 -0.00067 -0.00228 -0.00110
S32 -0.00079 -0.00002 0.00007
Cl1 0.00158 -0.00024 -0.00064
Cl2 0.00110 0.00049 0.00130
Cl3 -0.00427 0.00087 0.01051
Cl4 0.00192 -0.00025 0.00046
Cl5 0.00265 0.00061 -0.00022
Cl6 0.00064 0.00102 0.00177
Cl7 -0.00176 -0.00105 0.00011
Cl8 0.00147 0.00115 0.00083
Ti1 0.00497 0.00992 0.01101
Ti2 0.00422 0.00690 0.01093
Ti3 0.00332 0.00575 0.00243
Ti4 0.00211 0.00324 0.00047
Ti5 0.00018 0.00200 -0.00122
Ti6 -0.00216 -0.00022 0.00054
Ti7 0.00307 0.00066 0.00000
Ti8 0.00104 0.00084 0.00352
V1 0.00140 -0.00140 -0.00018
V2 -0.00093 -0.00086 -0.00071
Nb1 -0.00268 0.00109 -0.00277
Nb2 0.00101 -0.00108 -0.00007
Ta1 0.02237 0.00813 0.07970
Ta2 0.00242 0.00348 0.00057

S3 moved by -0.00508 -0.00207 -0.01396
P1 -0.00196 0.00095 0.00128
P2 0.00027 0.00140 0.00074
S1 0.00004 -0.00763 -0.00438
S2 -0.00508 -0.00071 0.00183
S3 0.05860 0.03458 0.17198
S4 -0.00032 0.00076 0.00125
S5 -0.00690 -0.00996 -0.00447
S6 -0.00657 0.00173 -0.00650
S7 -0.00789 0.00586 0.00106
S8 -0.00036 0.00022 0.00022
S9 0.00066 0.00002 0.00082
S10 -0.00156 0.00038 0.00216
S11 0.00100 0.00508 -0.00373
S12 0.01132 -0.00135 -0.01137
S13 0.00157 0.00060 0.00140
S14 -0.00294 -0.00069 0.00009
S15 0.00095 -0.00575 0.00103
S16 -0.00125 -0.00127 -0.00254
S17 0.00016 0.00075 -0.00056
S18 -0.00127 0.00095 0.00141
S19 0.00072 0.00093 -0.00175
S20 0.00055 -0.00053 -0.00081
S21 0.00102 0.00129 -0.00098
S22 -0.00035 -0.00077 -0.00247
S23 0.00139 0.00138 -0.00126
S24 -0.00174 -0.00042 0.00034
S25 -0.00328 0.00209 -0.01064
S26 -0.00138 -0.00027 -0.00002
S27 0.00107 0.00832 -0.00724
S28 -0.00025 0.00089 0.00010
S29 -0.00155 0.00086 -0.00559
S30 -0.00057 0.00021 -0.00216
S31 -0.00120 -0.00219 -0.00230
S32 -0.00065 0.00088 -0.00084
Cl1 0.00158 0.00137 0.00019
Cl2 0.00143 0.00049 0.00143
Cl3 0.00200 -0.00401 -0.00893
Cl4 0.00167 0.00013 0.00110
Cl5 0.00223 0.00150 0.00060
Cl6 0.00292 0.00096 0.00118
Cl7 -0.00201 -0.00098 0.00087
Cl8 0.00210 0.00074 0.00007
Ti1 -0.00842 -0.00950 -0.01024
Ti2 -0.00409 -0.00834 -0.01156
Ti3 -0.00016 -0.00419 -0.00900
Ti4 0.00076 0.00172 0.00279
Ti5 -0.00063 -0.00126 0.00180
Ti6 -0.00230 -0.00078 0.00092
Ti7 -0.00065 -0.00091 -0.00326
Ti8 0.00010 -0.00041 -0.00108
V1 0.00029 0.00070 -0.00040
V2 -0.00190 -0.00107 -0.00025
Nb1 -0.00123 -0.00331 0.00007
Nb2 0.00106 -0.00155 0.00111
Ta1 -0.02668 -0.00623 -0.08609
Ta2 -0.00030 -0.00365 0.00260

S4 moved by 0.01500 -0.00023 -0.00017
P1 0.07533 -0.02860 -0.01652
P2 0.00075 0.00061 -0.00047
S1 0.00246 0.00095 -0.00047
S2 0.00241 0.00680 0.00703
S3 0.00764 -0.01246 0.00034
S4 -0.17514 0.01913 0.00095
S5 0.00312 -0.00158 0.00442
S6 0.00358 -0.00204 -0.00251
S7 0.00099 0.00153 0.00075
S8 0.01351 0.01308 -0.01439
S9 0.00139 0.00007 -0.00042
S10 -0.00217 -0.00041 0.00138
S11 0.00771 -0.00146 -0.01510
S12 -0.00152 0.00054 -0.00016
S13 0.00564 0.00429 -0.00153
S14 -0.00007 0.00122 -0.00157
S15 -0.00202 -0.00373 -0.00049
S16 0.01554 -0.01292 0.01186
S17 0.00010 0.00036 -0.00001
S18 -0.00114 0.00107 0.00069
S19 0.00033 0.00018 -0.00168
S20 -0.00025 0.00005 -0.00074
S21 0.00074 0.00104 -0.00071
S22 -0.00121 -0.00026 -0.00204
S23 0.00208 0.00147 -0.00139
S24 -0.00191 -0.00060 0.00065
S25 0.00064 0.00053 0.00029
S26 -0.00282 0.00169 -0.00100
S27 -0.00034 0.00026 0.00020
S28 -0.00107 -0.00038 0.00049
S29 0.00040 -0.00049 0.00149
S30 -0.00056 -0.00086 0.00348
S31 -0.00101 -0.00198 -0.00250
S32 -0.00078 0.00034 -0.00047
Cl1 0.00162 0.00013 -0.00049
Cl2 0.00026 0.00068 0.00145
Cl3 -0.00131 -0.00160 0.00046
Cl4 0.00083 0.00008 0.00089
Cl5 0.00241 0.00095 -0.00001
Cl6 0.00211 0.00101 0.00120
Cl7 0.00055 -0.00447 -0.00270
Cl8 0.00208 0.00073 0.00061
Ti1 -0.00212 0.00344 0.00303
Ti2 0.01457 0.01294 -0.00292
Ti3 0.00105 0.00090 -0.00238
Ti4 0.00072 0.00353 0.00223
Ti5 0.00003 0.00054 0.00069
Ti6 -0.00143 -0.00090 0.00235
Ti7 0.00099 -0.00028 -0.00111
Ti8 0.00137 0.00153 0.00075
V1 0.00153 0.00009 0.00019
V2 -0.00064 -0.00059 -0.00019
Nb1 0.02215 -0.00612 0.02145
Nb2 0.00091 -0.00173 0.00200
Ta1 -0.00085 0.00410 -0.00230
Ta2 0.00087 -0.00240 0.00499

S4 moved by -0.01500 0.00023 0.00017
P1 -0.07321 0.02726 0.01752
P2 0.00059 0.00052 -0.00064
S1 0.00082 0.00140 -0.00028
S2 -0.00709 -0.00841 -0.00444
S3 -0.00881 0.01294 -0.00140
S4 0.17406 -0.01637 0.00238
S5 -0.00468 0.00160 -0.00285
S6 0.00010 0.00157 0.00159
S7 0.00028 0.00208 0.00040
S8 -0.01348 -0.01553 0.01250
S9 -0.00077 -0.00005 0.00005
S10 -0.00053 0.00028 0.00089
S11 -0.00824 0.00086 0.01460
S12 0.00028 -0.00027 0.00228
S13 -0.00276 -0.00270 0.00286
S14 0.00006 -0.00237 -0.00053
S15 -0.00212 -0.00300 -0.00090
S16 -0.01755 0.01006 -0.01661
S17 0.00024 -0.00024 0.00054
S18 -0.00173 0.00065 0.00158
S19 0.00054 -0.00070 -0.00012
S20 0.00001 -0.00048 -0.00017
S21 0.00098 0.00064 0.00028
S22 0.00003 -0.00049 -0.00249
S23 0.00068 0.00093 -0.00064
S24 -0.00165 -0.00051 0.00061
S25 0.00092 0.00085 -0.00020
S26 0.00081 -0.00180 0.00141
S27 0.00031 0.00132 -0.00050
S28 0.00033 0.00140 0.00082
S29 0.00073 0.00034 0.00085
S30 -0.00086 0.00022 -0.00666
S31 -0.00080 -0.00245 -0.00074
S32 -0.00067 0.00051 -0.00026
Cl1 0.00161 0.00095 0.00026
Cl2 0.00226 0.00032 0.00125
Cl3 -0.00089 -0.00186 0.00060
Cl4 0.00293 -0.00019 0.00045
Cl5 0.00247 0.00123 0.00032
Cl6 0.00143 0.00109 0.00170
Cl7 -0.00445 0.00266 0.00381
Cl8 0.00148 0.00117 0.00036
Ti1 -0.00232 -0.00290 -0.00212
Ti2 -0.01541 -0.01429 0.00243
Ti3 0.00222 0.00039 -0.00407
Ti4 0.00207 0.00132 0.00100
Ti5 -0.00043 0.00022 -0.00013
Ti6 -0.00308 0.00000 -0.00098
Ti7 0.00137 0.00003 -0.00216
Ti8 -0.00027 -0.00108 0.00170
V1 0.00013 -0.00080 -0.00082
V2 -0.00213 -0.00132 -0.00077
Nb1 -0.02692 0.00380 -0.02456
Nb2 0.00112 -0.00084 -0.00108
Ta1 -0.00120 -0.00222 0.00301
Ta2 0.00123 0.00227 -0.00189

S4 moved by 0.00504 0.01413 -0.00017
P1 -0.01643 0.02174 0.01488
P2 0.00088 -0.00015 -0.00018
S1 0.00155 0.00152 -0.00024
S2 0.00057 0.00583 0.00829
S3 -0.00484 0.00427 0.00029
S4 -0.04257 -0.10134 -0.02805
S5 0.00196 -0.00117 0.00257
S6 0.00574 0.00380 0.00330
S7 0.00107 0.00218 0.00054
S8 0.01583 0.00100 -0.00985
S9 0.00192 0.00044 -0.00083
S10 -0.00026 0.00093 -0.00079
S11 -0.00002 -0.00153 0.00008
S12 -0.00079 0.00323 -0.00268
S13 0.00761 0.00451 -0.00045
S14 -0.00166 0.00006 -0.00200
S15 -0.00248 -0.00283 -0.00080
S16 -0.00260 -0.00578 -0.00434
S17 0.00049 0.00030 0.00007
S18 -0.00145 0.00211 -0.00052
S19 0.00102 -0.00039 -0.00072
S20 -0.00045 0.00131 -0.00277
S21 0.00059 0.00096 -0.00030
S22 -0.00053 0.00026 -0.00362
S23 0.00133 0.00088 -0.00090
S24 -0.00184 -0.00026 0.00109
S25 0.00076 0.00063 0.00001
S26 -0.00084 0.00232 -0.00009
S27 -0.00038 0.00103 -0.00004
S28 -0.00222 0.00710 -0.01131
S29 0.00045 -0.00008 0.00137
S30 -0.00069 -0.00034 -0.00108
S31 -0.00081 -0.00277 -0.00127
S32 -0.00083 0.00051 -0.00087
Cl1 0.00172 0.00023 -0.00014
Cl2 0.00176 0.00035 0.00123
Cl3 -0.00135 -0.00172 0.00057
Cl4 0.00172 0.00036 0.00102
Cl5 0.00249 0.00139 0.00015
Cl6 0.00194 0.00134 0.00144
Cl7 -0.00485 0.00332 0.00397
Cl8 0.00211 0.00085 0.00051
Ti1 0.00317 0.00166 0.00381
Ti2 0.02017 0.04316 -0.00534
Ti3 0.00144 0.00073 -0.00327
Ti4 0.00137 0.00281 0.00139
Ti5 -0.00015 -0.00017 0.00075
Ti6 -0.00303 0.00010 -0.00099
Ti7 0.00199 -0.00236 0.00353
Ti8 -0.00001 -0.00170 0.00180
V1 0.00075 0.00007 -0.00037
V2 -0.00108 -0.00232 -0.00043
Nb1 0.00779 0.00325 0.02213
Nb2 0.00273 -0.00377 0.00758
Ta1 -0.00085 0.00186 -0.00042
Ta2 0.00011 0.00029 0.00233

S4 moved by -0.00504 -0.01413 0.00017
P1 0.01198 -0.01986 -0.01139
P2 0.00047 0.00127 -0.00091
S1 0.00175 0.00081 -0.00046
S2 -0.00507 -0.00764 -0.00562
S3 0.00364 -0.00392 -0.00130
S4 0.04515 0.09642 0.02942
S5 -0.00349 0.00117 -0.00092
S6 -0.00223 -0.00426 -0.00403
S7 0.00021 0.00145 0.00065
S8 -0.01576 -0.00300 0.00822
S9 -0.00129 -0.00043 0.00048
S10 -0.00242 -0.00091 0.00298
S11 -0.00040 0.00090 -0.00080
S12 -0.00053 -0.00299 0.00470
S13 -0.00489 -0.00293 0.00174
S14 0.00161 -0.00102 -0.00015
S15 -0.00163 -0.00395 -0.00054
S16 -0.00002 0.00339 -0.00040
S17 -0.00014 -0.00017 0.00044
S18 -0.00141 -0.00039 0.00276
S19 -0.00014 -0.00012 -0.00112
S20 0.00020 -0.00170 0.00179
S21 0.00113 0.00073 -0.00014
S22 -0.00067 -0.00096 -0.00094
S23 0.00142 0.00152 -0.00113
S24 -0.00173 -0.00084 0.00018
S25 0.00080 0.00074 0.00008
S26 -0.00116 -0.00256 0.00045
S27 0.00033 0.00056 -0.00025
S28 0.00147 -0.00603 0.01259
S29 0.00067 -0.00009 0.00096
S30 -0.00085 -0.00016 -0.00223
S31 -0.00093 -0.00169 -0.00198
S32 -0.00062 0.00034 0.00010
Cl1 0.00154 0.00083 -0.00008
Cl2 0.00072 0.00063 0.00145
Cl3 -0.00085 -0.00176 0.00050
Cl4 0.00207 -0.00053 0.00027
Cl5 0.00237 0.00081 0.00015
Cl6 0.00158 0.00077 0.00145
Cl7 0.00100 -0.00515 -0.00289
Cl8 0.00145 0.00105 0.00043
Ti1 -0.00649 -0.00099 -0.00300
Ti2 -0.01921 -0.04090 0.00406
Ti3 0.00187 0.00058 -0.00325
Ti4 0.00137 0.00207 0.00185
Ti5 -0.00025 0.00092 -0.00015
Ti6 -0.00152 -0.00099 0.00241
Ti7 0.00040 0.00209 -0.00664
Ti8 0.00107 0.00217 0.00063
V1 0.00091 -0.00079 -0.00019
V2 -0.00165 0.00040 -0.00056
Nb1 -0.01198 -0.00564 -0.02510
Nb2 -0.00063 0.00112 -0.00653
Ta1 -0.00117 0.00010 0.00114
Ta2 0.00196 -0.00048 0.00085

S4 moved by 0.00508 0.00207 0.01396
P1 -0.01490 0.01614 0.01962
P2 0.00046 0.00096 -0.00113
S1 0.00370 0.00083 0.00013
S2 0.00027 0.01056 0.00726
S3 0.00101 -0.00038 -0.00134
S4 -0.05885 -0.03955 -0.15168
S5 0.00547 -0.00123 0.00461
S6 0.00903 0.00779 0.00234
S7 0.00056 0.00181 0.00045
S8 -0.00090 -0.00460 -0.00327
S9 0.00066 0.00028 -0.00023
S10 -0.00200 -0.00018 0.00205
S11 -0.00736 0.00137 0.00327
S12 -0.00141 -0.00505 0.00449
S13 0.00435 0.00237 -0.00122
S14 0.00044 -0.00059 -0.00061
S15 -0.00197 -0.00341 -0.00138
S16 0.01651 -0.01033 0.00162
S17 -0.00001 0.00004 0.00022
S18 -0.00232 0.00029 0.00254
S19 -0.00038 -0.00001 -0.00085
S20 0.00013 -0.00124 0.00103
S21 0.00080 0.00125 -0.00038
S22 0.00072 -0.00171 -0.00162
S23 0.00177 0.00117 -0.00059
S24 -0.00172 -0.00086 0.00064
S25 0.00093 0.00060 0.00025
S26 -0.00002 -0.00147 0.00976
S27 -0.00005 0.00084 0.00009
S28 -0.00034 -0.00707 0.00819
S29 0.00044 -0.00009 0.00183
S30 0.00152 -0.00288 0.00713
S31 -0.00094 -0.00234 -0.00104
S32 -0.00062 0.00049 0.00008
Cl1 0.00173 0.00048 -0.00059
Cl2 0.00068 0.00061 0.00066
Cl3 -0.00134 -0.00174 0.00034
Cl4 0.00188 -0.00016 0.00049
Cl5 0.00247 0.00122 0.00053
Cl6 0.00216 0.00102 0.00121
Cl7 -0.00501 0.00349 0.00474
Cl8 0.00212 0.00094 0.00068
Ti1 0.00277 0.00375 0.00355
Ti2 0.00518 0.01387 0.00762
Ti3 0.00156 0.00068 -0.00226
Ti4 0.00089 0.00239 0.00161
Ti5 0.00002 0.00056 -0.00017
Ti6 -0.00293 -0.00017 -0.00169
Ti7 0.00152 0.00174 -0.00386
Ti8 0.00019 -0.00139 0.00168
V1 0.00084 -0.00045 -0.00165
V2 -0.00163 -0.00083 0.00033
Nb1 0.03099 0.00548 0.07571
Nb2 0.00055 0.00276 -0.00381
Ta1 -0.00150 0.00267 -0.00092
Ta2 0.00191 -0.00075 0.00356

S4 moved by -0.00508 -0.00207 -0.01396
P1 0.01044 -0.01443 -0.01582
P2 0.00089 0.00017 0.00002
S1 -0.00041 0.00154 -0.00087
S2 -0.00489 -0.01215 -0.00465
S3 -0.00209 0.00062 0.00031
S4 0.06050 0.03881 0.14454
S5 -0.00721 0.00121 -0.00306
S6 -0.00534 -0.00800 -0.00317
S7 0.00070 0.00182 0.00070
S8 0.00061 0.00214 0.00182
S9 -0.00001 -0.00021 -0.00015
S10 -0.00073 0.00006 0.00021
S11 0.00674 -0.00198 -0.00388
S12 0.00016 0.00542 -0.00245
S13 -0.00143 -0.00068 0.00250
S14 -0.00047 -0.00056 -0.00147
S15 -0.00215 -0.00334 0.00000
S16 -0.01865 0.00777 -0.00602
S17 0.00036 0.00009 0.00029
S18 -0.00055 0.00144 -0.00028
S19 0.00125 -0.00051 -0.00097
S20 -0.00038 0.00083 -0.00197
S21 0.00093 0.00043 -0.00005
S22 -0.00191 0.00097 -0.00291
S23 0.00099 0.00123 -0.00142
S24 -0.00185 -0.00026 0.00063
S25 0.00063 0.00077 -0.00016
S26 -0.00197 0.00133 -0.00910
S27 0.00001 0.00074 -0.00038
S28 -0.00047 0.00804 -0.00691
S29 0.00069 -0.00008 0.00051
S30 -0.00299 0.00225 -0.01008
S31 -0.00085 -0.00211 -0.00220
S32 -0.00084 0.00035 -0.00082
Cl1 0.00152 0.00058 0.00036
Cl2 0.00186 0.00035 0.00201
Cl3 -0.00086 -0.00173 0.00072
Cl4 0.00187 0.00005 0.00083
Cl5 0.00240 0.00097 -0.00021
Cl6 0.00138 0.00109 0.00169
Cl7 0.00112 -0.00527 -0.00360
Cl8 0.00144 0.00097 0.00027
Ti1 -0.00627 -0.00330 -0.00255
Ti2 -0.00574 -0.01532 -0.00828
Ti3 0.00174 0.00060 -0.00422
Ti4 0.00188 0.00247 0.00163
Ti5 -0.00042 0.00020 0.00074
Ti6 -0.00159 -0.00073 0.00305
Ti7 0.00083 -0.00202 0.00061
Ti8 0.00090 0.00183 0.00076
V1 0.00082 -0.00027 0.00106
V2 -0.00111 -0.00104 -0.00131
Nb1 -0.03265 -0.00775 -0.07224
Nb2 0.00152 -0.00533 0.00478
Ta1 -0.00055 -0.00070 0.00162
Ta2 0.00020 0.00061 -0.00041

S5 moved by 0.01500 -0.00023 -0.00017
P1 -0.00139 -0.00097 0.00249
P2 0.00072 0.00054 -0.00050
S1 0.18775 -0.06357 -0.05819
S2 -0.00255 -0.00093 0.00149
S3 0.00047 0.00184 0.00510
S4 0.00560 0.00147 0.00554
S5 -0.22059 0.07458 0.05797
S6 0.00210 -0.00007 -0.00077
S7 -0.00015 0.00012 0.00027
S8 0.00276 -0.00162 -0.00224
S9 0.00251 0.00150 -0.00121
S10 -0.00131 0.00025 0.00109
S11 -0.00086 -0.00022 -0.00124
S12 0.00428 0.00951 0.00050
S13 -0.00005 0.00266 0.00105
S14 0.00037 -0.00092 -0.00098
S15 -0.00229 -0.00331 -0.00058
S16 -0.00105 -0.00131 -0.00271
S17 0.00017 0.00028 -0.00006
S18 -0.00180 0.00087 0.00108
S19 0.00032 -0.00005 -0.00101
S20 -0.00031 -0.00026 -0.00055
S21 0.00087 0.00105 -0.00033
S22 -0.00010 0.00030 -0.00257
S23 0.00123 0.00112 -0.00110
S24 -0.00175 -0.00061 0.00060
S25 0.00251 0.00291 -0.00155
S26 -0.00164 -0.00001 0.00012
S27 -0.00042 0.00310 0.00019
S28 -0.00049 0.00059 0.00028
S29 -0.00159 0.00142 0.00186
S30 -0.00023 0.00026 -0.00041
S31 -0.00199 -0.00247 -0.00229
S32 -0.00080 0.00023 -0.00045
Cl1 0.00186 -0.00054 -0.00152
Cl2 0.00358 -0.00011 0.00076
Cl3 -0.00122 -0.00180 0.00051
Cl4 0.00172 0.00003 0.00059
Cl5 0.00233 0.00125 0.00019
Cl6 0.00169 0.00096 0.00138
Cl7 -0.00275 -0.00152 0.00049
Cl8 0.00171 0.00082 0.00054
Ti1 0.00534 -0.00175 -0.00335
Ti2 -0.00209 0.00092 0.00056
Ti3 0.00313 0.00107 -0.00297
Ti4 0.00173 0.00274 0.00286
Ti5 -0.00060 -0.00020 0.00033
Ti6 -0.00025 -0.00082 0.00063
Ti7 0.00219 0.00006 -0.00121
Ti8 0.00136 0.00114 0.00073
V1 0.00138 0.00009 -0.00106
V2 -0.00129 -0.00102 -0.00043
Nb1 -0.00091 -0.00128 -0.00130
Nb2 0.00138 -0.00102 0.00172
Ta1 0.00817 -0.02630 -0.00305
Ta2 0.00125 -0.00103 0.00271

S5 moved by -0.01500 0.00023 0.00017
P1 -0.00253 0.00220 0.00085
P2 0.00064 0.00058 -0.00060
S1 -0.19693 0.07125 0.06181
S2 -0.00219 -0.00097 0.00098
S3 -0.00164 -0.00159 -0.00626
S4 -0.00232 -0.00161 -0.00470
S5 0.23088 -0.07959 -0.06061
S6 0.00147 -0.00035 -0.00008
S7 0.00140 0.00346 0.00089
S8 -0.00298 -0.00059 0.00071
S9 -0.00192 -0.00151 0.00086
S10 -0.00141 -0.00037 0.00115
S11 0.00043 -0.00037 0.00052
S12 -0.00548 -0.00920 0.00163
S13 0.00296 -0.00109 0.00023
S14 -0.00044 -0.00023 -0.00114
S15 -0.00182 -0.00347 -0.00078
S16 -0.00141 -0.00108 -0.00198
S17 0.00017 -0.00017 0.00058
S18 -0.00107 0.00085 0.00117
S19 0.00055 -0.00046 -0.00081
S20 0.00005 -0.00015 -0.00041
S21 0.00085 0.00064 -0.00010
S22 -0.00111 -0.00103 -0.00198
S23 0.00153 0.00130 -0.00090
S24 -0.00182 -0.00050 0.00068
S25 -0.00099 -0.00164 0.00169
S26 -0.00034 -0.00017 0.00038
S27 0.00035 -0.00166 -0.00049
S28 -0.00030 0.00053 0.00088
S29 0.00273 -0.00164 0.00051
S30 -0.00125 -0.00089 -0.00282
S31 0.00025 -0.00197 -0.00092
S32 -0.00066 0.00061 -0.00031
Cl1 0.00138 0.00164 0.00132
Cl2 -0.00103 0.00108 0.00192
Cl3 -0.00098 -0.00167 0.00055
Cl4 0.00202 -0.00016 0.00072
Cl5 0.00254 0.00093 0.00012
Cl6 0.00184 0.00114 0.00151
Cl7 -0.00104 -0.00036 0.00055
Cl8 0.00185 0.00107 0.00040
Ti1 -0.00864 0.00220 0.00395
Ti2 0.00183 -0.00227 -0.00116
Ti3 0.00016 0.00022 -0.00350
Ti4 0.00102 0.00212 0.00033
Ti5 0.00020 0.00099 0.00024
Ti6 -0.00423 -0.00012 0.00076
Ti7 0.00025 -0.00029 -0.00195
Ti8 -0.00028 -0.00064 0.00171
V1 0.00032 -0.00078 0.00049
V2 -0.00144 -0.00086 -0.00057
Nb1 -0.00297 -0.00092 -0.00148
Nb2 0.00072 -0.00156 -0.00068
Ta1 -0.00997 0.02822 0.00380
Ta2 0.00083 0.00089 0.00035

S5 moved by 0.00504 0.01413 -0.00017
P1 -0.00133 -0.00045 0.00109
P2 0.00057 0.00062 -0.00064
S1 0.00501 -0.00994 -0.00182
S2 -0.00250 -0.00124 0.00136
S3 -0.00080 0.00605 0.01107
S4 0.00134 -0.00021 0.00146
S5 -0.00651 -0.09284 -0.00534
S6 0.00186 -0.00019 -0.00055
S7 -0.00113 0.00510 0.00299
S8 0.00176 -0.00215 -0.00133
S9 0.00040 0.00204 -0.00148
S10 -0.00102 0.00007 0.00109
S11 -0.00046 -0.00087 -0.00025
S12 0.00656 0.00415 0.00018
S13 0.00149 0.00032 -0.00411
S14 0.00010 -0.00097 -0.00115
S15 -0.00191 -0.00254 0.00004
S16 -0.00142 -0.00096 -0.00245
S17 -0.00001 0.00057 -0.00032
S18 -0.00120 -0.00026 0.00084
S19 0.00053 -0.00021 -0.00135
S20 0.00001 0.00038 -0.00050
S21 0.00106 0.00103 -0.00052
S22 0.00014 0.00396 -0.00133
S23 0.00143 0.00098 -0.00120
S24 -0.00177 -0.00049 0.00066
S25 0.00060 -0.00113 -0.00002
S26 -0.00082 -0.00018 -0.00031
S27 0.00752 0.00517 -0.00205
S28 -0.00047 0.00098 0.00060
S29 0.00065 0.00684 -0.00783
S30 -0.00064 0.00088 -0.00008
S31 -0.00123 -0.00233 -0.00201
S32 -0.00083 0.00030 -0.00028
Cl1 0.00167 -0.00009 0.00046
Cl2 0.00204 0.00002 0.00102
Cl3 -0.00102 -0.00187 0.00118
Cl4 0.00163 0.00025 0.00086
Cl5 0.00234 0.00141 -0.00015
Cl6 0.00122 0.00138 0.00186
Cl7 -0.00208 -0.00065 0.00052
Cl8 0.00167 0.00102 0.00063
Ti1 -0.00125 0.01155 0.00603
Ti2 -0.00196 0.00071 0.00037
Ti3 0.00278 0.00097 -0.00539
Ti4 0.00146 0.00313 0.00147
Ti5 0.00012 -0.00045 0.00087
Ti6 -0.00223 -0.00051 0.00111
Ti7 0.00157 0.00071 -0.00159
Ti8 0.00044 -0.00156 0.00127
V1 0.00108 -0.00043 -0.00053
V2 -0.00113 -0.00147 -0.00075
Nb1 -0.00172 -0.00085 -0.00090
Nb2 0.00152 -0.00263 0.00040
Ta1 -0.01714 0.06717 0.00332
Ta2 0.00207 -0.00032 0.00349

S5 moved by -0.00504 -0.01413 0.00017
P1 -0.00258 0.00166 0.00217
P2 0.00078 0.00050 -0.00047
S1 -0.00027 0.01176 0.00068
S2 -0.00225 -0.00067 0.00111
S3 -0.00027 -0.00562 -0.01165
S4 0.00178 0.00002 -0.00076
S5 0.00440 0.08875 0.00756
S6 0.00172 -0.00024 -0.00029
S7 0.00234 -0.00151 -0.00178
S8 -0.00201 -0.00007 -0.00019
S9 0.00029 -0.00195 0.00101
S10 -0.00167 -0.00018 0.00116
S11 0.00002 0.00028 -0.00056
S12 -0.00781 -0.00409 0.00191
S13 0.00139 0.00136 0.00558
S14 -0.00017 -0.00018 -0.00097
S15 -0.00221 -0.00423 -0.00138
S16 -0.00104 -0.00142 -0.00223
S17 0.00036 -0.00042 0.00082
S18 -0.00168 0.00200 0.00143
S19 0.00035 -0.00031 -0.00049
S20 -0.00025 -0.00079 -0.00047
S21 0.00067 0.00066 0.00009
S22 -0.00137 -0.00487 -0.00326
S23 0.00133 0.00143 -0.00085
S24 -0.00180 -0.00062 0.00061
S25 0.00099 0.00250 0.00007
S26 -0.00115 0.00000 0.00081
S27 -0.00744 -0.00338 0.00171
S28 -0.00032 0.00015 0.00055
S29 0.00046 -0.00686 0.00999
S30 -0.00087 -0.00149 -0.00315
S31 -0.00055 -0.00211 -0.00126
S32 -0.00063 0.00054 -0.00047
Cl1 0.00157 0.00115 -0.00068
Cl2 0.00048 0.00093 0.00166
Cl3 -0.00117 -0.00160 -0.00011
Cl4 0.00210 -0.00036 0.00046
Cl5 0.00252 0.00078 0.00045
Cl6 0.00229 0.00074 0.00104
Cl7 -0.00170 -0.00124 0.00052
Cl8 0.00189 0.00089 0.00031
Ti1 -0.00209 -0.01119 -0.00534
Ti2 0.00166 -0.00207 -0.00093
Ti3 0.00057 0.00034 -0.00113
Ti4 0.00130 0.00176 0.00179
Ti5 -0.00054 0.00122 -0.00029
Ti6 -0.00232 -0.00037 0.00035
Ti7 0.00079 -0.00078 -0.00163
Ti8 0.00067 0.00205 0.00116
V1 0.00059 -0.00034 -0.00005
V2 -0.00160 -0.00042 -0.00026
Nb1 -0.00216 -0.00136 -0.00187
Nb2 0.00054 -0.00001 0.00065
Ta1 0.01404 -0.06081 -0.00279
Ta2 0.00004 0.00011 -0.00032

S5 moved by 0.00508 0.00207 0.01396
P1 -0.00140 -0.00011 0.00212
P2 0.00089 0.00030 -0.00088
S1 0.01453 -0.00490 -0.00588
S2 -0.00225 -0.00105 0.00137
S3 -0.00213 0.00760 0.00799
S4 0.00617 0.00087 0.00452
S5 -0.01309 -0.01809 -0.07528
S6 0.00168 -0.00015 -0.00067
S7 0.00082 0.00236 -0.00066
S8 0.00089 -0.00130 -0.00155
S9 0.00019 0.00100 0.00242
S10 -0.00152 0.00032 0.00119
S11 0.00093 -0.00074 0.00057
S12 0.00091 0.00256 -0.00005
S13 0.00261 -0.00288 0.00035
S14 0.00062 -0.00072 -0.00084
S15 -0.00233 -0.00325 -0.00090
S16 -0.00131 -0.00117 -0.00247
S17 0.00068 -0.00071 0.00164
S18 -0.00175 0.00054 0.00108
S19 0.00050 -0.00095 -0.00033
S20 -0.00056 -0.00011 -0.00041
S21 0.00077 0.00063 0.00064
S22 -0.00017 0.00096 -0.00209
S23 0.00135 0.00116 -0.00079
S24 -0.00185 -0.00065 0.00078
S25 -0.00168 0.00377 -0.00158
S26 -0.00062 -0.00038 -0.00057
S27 0.00050 0.00053 0.00027
S28 -0.00042 0.00113 0.00079
S29 0.00113 -0.01324 0.00975
S30 0.00014 0.00185 0.00253
S31 -0.00129 -0.00220 -0.00172
S32 -0.00076 0.00035 -0.00026
Cl1 0.00186 0.00086 0.00090
Cl2 0.00187 0.00021 0.00107
Cl3 -0.00108 -0.00158 0.00080
Cl4 0.00192 -0.00006 0.00061
Cl5 0.00257 0.00098 -0.00008
Cl6 0.00140 0.00121 0.00154
Cl7 -0.00207 -0.00113 0.00060
Cl8 0.00171 0.00111 0.00063
Ti1 -0.01069 0.01244 0.04812
Ti2 -0.00165 -0.00001 0.00053
Ti3 0.00344 0.00002 -0.00302
Ti4 0.00138 0.00250 0.00099
Ti5 -0.00104 0.00193 0.00074
Ti6 -0.00228 -0.00016 0.00095
Ti7 0.00175 0.00027 -0.00129
Ti8 0.00044 0.00068 0.00145
V1 0.00064 -0.00068 -0.00073
V2 -0.00124 -0.00097 -0.00056
Nb1 -0.00176 -0.00164 -0.00180
Nb2 0.00154 -0.00196 0.00093
Ta1 -0.00097 0.01121 0.00858
Ta2 0.00007 0.00146 -0.00201

S5 moved by -0.00508 -0.00207 -0.01396
P1 -0.00248 0.00133 0.00116
P2 0.00046 0.00083 -0.00022
S1 -0.00958 0.00670 0.00467
S2 -0.00248 -0.00086 0.00109
S3 0.00104 -0.00708 -0.00881
S4 -0.00292 -0.00104 -0.00381
S5 0.01048 0.01860 0.07424
S6 0.00186 -0.00027 -0.00017
S7 0.00048 0.00125 0.00178
S8 -0.00113 -0.00091 0.00002
S9 0.00047 -0.00101 -0.00277
S10 -0.00119 -0.00041 0.00108
S11 -0.00134 0.00014 -0.00125
S12 -0.00224 -0.00234 0.00218
S13 0.00026 0.00441 0.00091
S14 -0.00065 -0.00042 -0.00126
S15 -0.00177 -0.00352 -0.00044
S16 -0.00116 -0.00121 -0.00221
S17 -0.00032 0.00084 -0.00114
S18 -0.00110 0.00118 0.00118
S19 0.00039 0.00044 -0.00150
S20 0.00032 -0.00029 -0.00055
S21 0.00095 0.00105 -0.00108
S22 -0.00104 -0.00169 -0.00244
S23 0.00142 0.00127 -0.00123
S24 -0.00172 -0.00046 0.00049
S25 0.00331 -0.00246 0.00167
S26 -0.00137 0.00020 0.00106
S27 -0.00060 0.00103 -0.00054
S28 -0.00036 -0.00001 0.00034
S29 -0.00004 0.01327 -0.00749
S30 -0.00171 -0.00256 -0.00594
S31 -0.00043 -0.00223 -0.00153
S32 -0.00069 0.00049 -0.00049
Cl1 0.00136 0.00023 -0.00114
Cl2 0.00066 0.00075 0.00160
Cl3 -0.00112 -0.00188 0.00027
Cl4 0.00182 -0.00007 0.00071
Cl5 0.00228 0.00119 0.00040
Cl6 0.00211 0.00090 0.00135
Cl7 -0.00174 -0.00075 0.00045
Cl8 0.00184 0.00078 0.00030
Ti1 0.00653 -0.01165 -0.04393
Ti2 0.00134 -0.00136 -0.00115
Ti3 -0.00010 0.00128 -0.00346
Ti4 0.00137 0.00236 0.00225
Ti5 0.00064 -0.00112 -0.00018
Ti6 -0.00229 -0.00074 0.00050
Ti7 0.00063 -0.00047 -0.00194
Ti8 0.00061 -0.00016 0.00097
V1 0.00104 -0.00008 0.00016
V2 -0.00148 -0.00091 -0.00044
Nb1 -0.00211 -0.00056 -0.00089
Nb2 0.00053 -0.00063 0.00008
Ta1 -0.00103 -0.00976 -0.00798
Ta2 0.00201 -0.00159 0.00514

S6 moved by 0.01500 -0.00023 -0.00017
P1 -0.00028 0.00244 0.00194
P2 0.00075 -0.00035 -0.00083
S1 0.00156 0.00115 -0.00025
S2 0.20584 -0.06141 -0.05668
S3 0.00323 0.00061 0.00702
S4 0.00351 0.00344 0.00678
S5 -0.00047 -0.00005 0.00062
S6 -0.24160 0.08013 0.05841
S7 0.00023 0.00198 -0.00025
S8 -0.00009 -0.00454 -0.00395
S9 0.00059 0.00004 -0.00008
S10 0.00141 0.00044 0.00207
S11 0.00330 0.00864 -0.00132
S12 -0.00107 0.00019 0.00031
S13 0.00186 0.00053 0.00049
S14 -0.00169 0.00076 -0.00009
S15 -0.00238 -0.00285 -0.00117
S16 -0.00121 -0.00419 -0.00340
S17 -0.00019 0.00012 0.00033
S18 -0.00106 0.00125 0.00056
S19 0.00037 -0.00063 -0.00103
S20 -0.00061 0.00117 -0.00064
S21 0.00137 0.00118 -0.00021
S22 -0.00102 0.00010 -0.00247
S23 0.00111 0.00042 -0.00083
S24 -0.00171 -0.00016 0.00067
S25 0.00009 0.00088 -0.00021
S26 0.00138 0.00258 -0.00135
S27 -0.00038 0.00064 -0.00045
S28 -0.00055 0.00365 0.00066
S29 0.00109 0.00019 0.00174
S30 -0.00291 0.00089 -0.00115
S31 -0.00099 -0.00295 -0.00107
S32 -0.00033 0.00035 -0.00047
Cl1 0.00247 -0.00007 -0.00057
Cl2 0.00115 0.00045 0.00141
Cl3 0.00389 -0.00413 -0.00196
Cl4 0.00173 -0.00002 0.00078
Cl5 0.00248 0.00091 -0.00007
Cl6 0.00050 0.00097 0.00166
Cl7 -0.00232 -0.00050 0.00100
Cl8 0.00077 0.00111 0.00007
Ti1 -0.00294 0.00183 0.00099
Ti2 0.00627 0.00017 -0.01155
Ti3 0.00434 -0.00100 0.00009
Ti4 0.00320 0.00452 -0.00033
Ti5 0.00005 0.00089 0.00094
Ti6 -0.00213 0.00018 0.00052
Ti7 0.00070 -0.00095 -0.00194
Ti8 0.00070 -0.00009 0.00163
V1 0.00103 -0.00011 0.00067
V2 -0.00083 -0.00019 -0.00072
Nb1 0.00670 -0.04000 -0.00178
Nb2 0.00053 -0.00280 0.00195
Ta1 0.00077 0.00077 0.00193
Ta2 0.00181 0.00145 0.00161

S6 moved by -0.01500 0.00023 0.00017
P1 -0.00362 -0.00103 0.00142
P2 0.00064 0.00152 -0.00018
S1 0.00174 0.00119 -0.00045
S2 -0.19724 0.05443 0.05466
S3 -0.00459 -0.00034 -0.00811
S4 -0.00034 -0.00358 -0.00589
S5 -0.00109 0.00002 0.00103
S6 0.23253 -0.07565 -0.05461
S7 0.00105 0.00164 0.00142
S8 -0.00003 0.00207 0.00248
S9 0.00009 0.00003 -0.00029
S10 -0.00402 -0.00039 0.00025
S11 -0.00386 -0.00936 0.00057
S12 -0.00026 0.00002 0.00168
S13 0.00103 0.00116 0.00078
S14 0.00166 -0.00174 -0.00202
S15 -0.00175 -0.00388 -0.00017
S16 -0.00124 0.00180 -0.00137
S17 0.00054 -0.00001 0.00019
S18 -0.00178 0.00050 0.00166
S19 0.00050 0.00011 -0.00079
S20 0.00037 -0.00160 -0.00039
S21 0.00035 0.00052 -0.00023
S22 -0.00020 -0.00080 -0.00209
S23 0.00165 0.00202 -0.00121
S24 -0.00187 -0.00096 0.00059
S25 0.00145 0.00050 0.00028
S26 -0.00334 -0.00264 0.00181
S27 0.00030 0.00093 0.00014
S28 -0.00023 -0.00245 0.00050
S29 0.00002 -0.00035 0.00059
S30 0.00143 -0.00152 -0.00208
S31 -0.00082 -0.00147 -0.00224
S32 -0.00110 0.00048 -0.00034
Cl1 0.00082 0.00114 0.00037
Cl2 0.00134 0.00055 0.00130
Cl3 -0.00616 0.00075 0.00314
Cl4 0.00200 -0.00009 0.00058
Cl5 0.00239 0.00127 0.00038
Cl6 0.00301 0.00111 0.00126
Cl7 -0.00150 -0.00139 0.00003
Cl8 0.00275 0.00079 0.00084
Ti1 -0.00044 -0.00136 -0.00024
Ti2 -0.00667 -0.00155 0.01088
Ti3 -0.00115 0.00227 -0.00678
Ti4 -0.00044 0.00020 0.00359
Ti5 -0.00046 -0.00014 -0.00036
Ti6 -0.00238 -0.00111 0.00093
Ti7 0.00163 0.00063 -0.00123
Ti8 0.00043 0.00057 0.00080
V1 0.00060 -0.00056 -0.00119
V2 -0.00192 -0.00168 -0.00027
Nb1 -0.01087 0.03771 -0.00103
Nb2 0.00156 0.00021 -0.00087
Ta1 -0.00275 0.00114 -0.00121
Ta2 0.00026 -0.00162 0.00151

S6 moved by 0.00504 0.01413 -0.00017
P1 -0.00176 0.00503 0.00154
P2 0.00056 0.00010 0.00023
S1 0.00153 0.00089 -0.00031
S2 0.00785 -0.01180 0.00041
S3 -0.00012 -0.00081 0.00056
S4 0.00064 0.00566 0.01019
S5 -0.00053 -0.00004 0.00078
S6 -0.00642 -0.08875 -0.00847
S7 0.00038 0.00224 0.00048
S8 0.00017 -0.00455 -0.00172
S9 0.00076 -0.00013 -0.00033
S10 -0.00167 0.00034 0.00336
S11 0.00683 0.00321 -0.00123
S12 -0.00114 -0.00037 0.00010
S13 0.00140 0.00046 0.00052
S14 0.00082 0.00222 -0.00815
S15 -0.00215 -0.00286 -0.00052
S16 -0.00323 0.00166 -0.00055
S17 0.00039 -0.00061 0.00023
S18 -0.00097 0.00125 0.00082
S19 0.00049 -0.00035 -0.00059
S20 -0.00016 0.00072 -0.00185
S21 0.00188 0.00455 -0.00004
S22 -0.00077 0.00075 -0.00328
S23 0.00101 0.00094 -0.00076
S24 -0.00167 -0.00003 0.00046
S25 0.00102 0.00054 -0.00059
S26 -0.00178 -0.00067 -0.00026
S27 -0.00042 0.00110 -0.00003
S28 0.00453 0.00406 -0.00120
S29 0.00064 0.00048 0.00310
S30 -0.00075 0.00547 -0.00809
S31 -0.00108 -0.00261 -0.00131
S32 -0.00009 0.00002 -0.00102
Cl1 0.00302 0.00007 -0.00008
Cl2 0.00130 0.00053 0.00182
Cl3 0.00100 -0.00202 0.00015
Cl4 0.00184 0.00034 0.00102
Cl5 0.00241 0.00121 0.00017
Cl6 0.00143 0.00144 0.00159
Cl7 -0.00262 -0.00006 0.00128
Cl8 0.00144 0.00094 0.00010
Ti1 -0.00278 0.00144 0.00092
Ti2 0.00004 0.01237 0.00622
Ti3 0.00181 -0.00054 -0.00366
Ti4 0.00181 0.00236 0.00081
Ti5 -0.00017 -0.00027 0.00063
Ti6 -0.00204 -0.00029 0.00012
Ti7 0.00020 -0.00014 -0.00074
Ti8 0.00082 -0.00078 0.00098
V1 0.00063 0.00004 -0.00011
V2 -0.00138 -0.00223 -0.00014
Nb1 -0.01723 0.05788 0.00130
Nb2 0.00135 -0.00353 0.00292
Ta1 -0.00036 0.00152 0.00133
Ta2 0.00130 0.00159 0.00092

S6 moved by -0.00504 -0.01413 0.00017
P1 -0.00220 -0.00386 0.00173
P2 0.00079 0.00101 -0.00134
S1 0.00177 0.00146 -0.00036
S2 -0.01412 0.01041 0.00248
S3 -0.00098 0.00114 -0.00143
S4 0.00242 -0.00602 -0.00983
S5 -0.00102 0.00002 0.00089
S6 0.01049 0.09186 0.00721
S7 0.00090 0.00137 0.00065
S8 -0.00038 0.00238 0.00021
S9 -0.00013 0.00022 -0.00004
S10 -0.00111 -0.00035 -0.00102
S11 -0.00730 -0.00366 0.00048
S12 -0.00012 0.00058 0.00203
S13 0.00150 0.00124 0.00077
S14 -0.00077 -0.00326 0.00590
S15 -0.00201 -0.00388 -0.00089
S16 0.00083 -0.00398 -0.00413
S17 -0.00004 0.00074 0.00029
S18 -0.00191 0.00048 0.00144
S19 0.00038 -0.00017 -0.00125
S20 -0.00012 -0.00112 0.00089
S21 -0.00009 -0.00267 -0.00036
S22 -0.00041 -0.00146 -0.00124
S23 0.00177 0.00145 -0.00131
S24 -0.00190 -0.00109 0.00081
S25 0.00053 0.00086 0.00068
S26 -0.00021 0.00050 0.00082
S27 0.00036 0.00047 -0.00029
S28 -0.00542 -0.00309 0.00237
S29 0.00052 -0.00064 -0.00075
S30 -0.00072 -0.00628 0.00501
S31 -0.00079 -0.00184 -0.00198
S32 -0.00134 0.00080 0.00026
Cl1 0.00025 0.00096 -0.00015
Cl2 0.00117 0.00049 0.00089
Cl3 -0.00332 -0.00137 0.00089
Cl4 0.00186 -0.00045 0.00035
Cl5 0.00247 0.00095 0.00012
Cl6 0.00209 0.00065 0.00132
Cl7 -0.00117 -0.00189 -0.00031
Cl8 0.00211 0.00097 0.00087
Ti1 -0.00055 -0.00105 -0.00021
Ti2 -0.00032 -0.01386 -0.00705
Ti3 0.00149 0.00183 -0.00275
Ti4 0.00099 0.00258 0.00248
Ti5 -0.00022 0.00102 -0.00005
Ti6 -0.00242 -0.00061 0.00135
Ti7 0.00214 -0.00006 -0.00258
Ti8 0.00038 0.00129 0.00149
V1 0.00103 -0.00076 -0.00044
V2 -0.00138 0.00036 -0.00085
Nb1 0.01441 -0.06405 -0.00371
Nb2 0.00075 0.00093 -0.00191
Ta1 -0.00167 0.00038 -0.00067
Ta2 0.00078 -0.00195 0.00222

S6 moved by 0.00508 0.00207 0.01396
P1 -0.00183 0.00187 0.00589
P2 0.00019 0.00079 -0.00107
S1 0.00185 0.00109 -0.00039
S2 0.00755 -0.00270 -0.00949
S3 0.00493 0.00166 0.00632
S4 0.00016 0.00602 0.00639
S5 -0.00097 -0.00003 0.00062
S6 -0.01542 -0.01885 -0.05300
S7 0.00009 0.00200 0.00023
S8 -0.00011 -0.00015 0.00045
S9 0.00020 0.00012 -0.00029
S10 -0.00169 0.00218 0.00171
S11 0.00137 0.00194 -0.00188
S12 0.00117 -0.00074 0.00159
S13 0.00177 0.00060 0.00059
S14 0.00157 -0.00207 0.00233
S15 -0.00201 -0.00313 -0.00104
S16 -0.00073 -0.00269 -0.00536
S17 0.00003 -0.00029 0.00032
S18 -0.00145 0.00118 0.00141
S19 0.00004 -0.00018 -0.00110
S20 -0.00026 -0.00101 0.00038
S21 0.00111 0.00200 -0.00025
S22 -0.00029 -0.00131 -0.00120
S23 0.00116 0.00108 -0.00065
S24 -0.00160 -0.00058 0.00063
S25 0.00129 0.00042 -0.00069
S26 -0.00250 0.00243 -0.00116
S27 -0.00021 0.00115 -0.00011
S28 -0.00028 -0.00069 0.00193
S29 0.00149 0.00122 0.00569
S30 0.00007 -0.01075 0.00358
S31 -0.00098 -0.00208 -0.00118
S32 -0.00033 0.00026 0.00009
Cl1 0.00281 0.00034 -0.00047
Cl2 0.00120 0.00074 0.00164
Cl3 0.00043 -0.00223 0.00089
Cl4 0.00160 0.00004 0.00044
Cl5 0.00239 0.00109 0.00026
Cl6 0.00154 0.00111 0.00151
Cl7 -0.00227 -0.00055 0.00101
Cl8 0.00145 0.00115 0.00081
Ti1 -0.00226 0.00116 0.00085
Ti2 -0.00371 0.00523 0.02609
Ti3 0.00259 -0.00063 -0.00287
Ti4 0.00135 0.00223 0.00050
Ti5 -0.00008 0.00057 -0.00010
Ti6 -0.00198 -0.00063 -0.00020
Ti7 0.00042 0.00124 -0.00546
Ti8 0.00091 -0.00024 0.00128
V1 0.00089 -0.00024 -0.00122
V2 -0.00137 -0.00044 -0.00014
Nb1 -0.00346 0.00748 0.01066
Nb2 0.00069 0.00079 -0.00057
Ta1 -0.00021 0.00014 0.00135
Ta2 0.00171 0.00091 0.00247

S6 moved by -0.00508 -0.00207 -0.01396
P1 -0.00210 -0.00067 -0.00267
P2 0.00118 0.00031 -0.00005
S1 0.00145 0.00126 -0.00029
S2 -0.01395 0.00132 0.01237
S3 -0.00613 -0.00139 -0.00718
S4 0.00293 -0.00640 -0.00585
S5 -0.00058 0.00001 0.00103
S6 0.02029 0.01776 0.05414
S7 0.00120 0.00161 0.00094
S8 -0.00013 -0.00205 -0.00181
S9 0.00046 -0.00004 -0.00009
S10 -0.00101 -0.00231 0.00043
S11 -0.00174 -0.00254 0.00112
S12 -0.00253 0.00099 0.00044
S13 0.00111 0.00110 0.00069
S14 -0.00171 0.00097 -0.00447
S15 -0.00212 -0.00365 -0.00032
S16 -0.00179 0.00031 0.00075
S17 0.00031 0.00042 0.00020
S18 -0.00143 0.00052 0.00083
S19 0.00083 -0.00034 -0.00073
S20 -0.00002 0.00061 -0.00130
S21 0.00063 -0.00029 -0.00018
S22 -0.00092 0.00058 -0.00333
S23 0.00161 0.00133 -0.00138
S24 -0.00197 -0.00053 0.00064
S25 0.00028 0.00095 0.00078
S26 0.00044 -0.00254 0.00167
S27 0.00019 0.00042 -0.00020
S28 -0.00046 0.00181 -0.00080
S29 -0.00030 -0.00132 -0.00315
S30 -0.00151 0.00995 -0.00674
S31 -0.00081 -0.00237 -0.00208
S32 -0.00116 0.00061 -0.00085
Cl1 0.00048 0.00070 0.00023
Cl2 0.00127 0.00026 0.00107
Cl3 -0.00277 -0.00121 0.00023
Cl4 0.00215 -0.00015 0.00089
Cl5 0.00249 0.00108 0.00003
Cl6 0.00200 0.00100 0.00139
Cl7 -0.00153 -0.00135 0.00001
Cl8 0.00208 0.00075 0.00012
Ti1 -0.00112 -0.00079 -0.00007
Ti2 0.00413 -0.00679 -0.02949
Ti3 0.00069 0.00199 -0.00355
Ti4 0.00142 0.00270 0.00276
Ti5 -0.00032 0.00021 0.00068
Ti6 -0.00252 -0.00027 0.00165
Ti7 0.00204 -0.00154 0.00247
Ti8 0.00018 0.00076 0.00117
V1 0.00076 -0.00048 0.00065
V2 -0.00136 -0.00147 -0.00087
Nb1 -0.00050 -0.00900 -0.01333
Nb2 0.00141 -0.00342 0.00161
Ta1 -0.00184 0.00179 -0.00080
Ta2 0.00035 -0.00116 0.00065

S7 moved by 0.01500 -0.00023 -0.00017
P1 -0.00117 0.00018 0.00237
P2 0.00131 0.00109 -0.00112
S1 -0.00139 -0.00313 0.00026
S2 -0.00225 -0.00134 0.00127
S3 0.01342 -0.00680 0.00479
S4 0.00191 0.00024 0.00014
S5 -0.00154 -0.00167 0.00155
S6 0.00137 -0.00034 -0.00085
S7 -0.10971 -0.00241 -0.01148
S8 0.00033 -0.00002 -0.00132
S9 0.00049 0.00003 -0.00020
S10 -0.00227 -0.00177 -0.00053
S11 -0.00020 -0.00033 -0.00036
S12 0.00158 0.00090 0.00142
S13 0.00124 0.00083 0.00078
S14 0.00119 -0.00043 -0.00085
S15 0.00155 0.00026 0.00181
S16 -0.00116 -0.00141 -0.00260
S17 0.00033 0.00008 0.00019
S18 -0.00149 0.00085 0.00081
S19 0.00040 -0.00023 -0.00084
S20 0.00030 -0.00034 -0.00011
S21 0.00068 0.00095 -0.00016
S22 -0.00085 -0.00077 -0.00236
S23 0.00126 0.00122 -0.00094
S24 -0.00161 -0.00078 0.00049
S25 -0.00250 0.00069 -0.00514
S26 -0.00098 -0.00011 0.00024
S27 0.01514 0.00670 -0.00753
S28 -0.00028 0.00047 0.00051
S29 -0.00038 0.00050 0.00018
S30 -0.00073 -0.00039 -0.00168
S31 -0.00112 -0.00246 -0.00166
S32 -0.00028 0.00009 0.00060
Cl1 -0.00052 0.00067 -0.00126
Cl2 0.00113 0.00044 0.00140
Cl3 -0.00116 -0.00257 0.00251
Cl4 0.00202 -0.00359 -0.00084
Cl5 0.00114 -0.00037 0.00094
Cl6 0.00196 -0.00058 -0.00146
Cl7 -0.00250 0.00178 0.00089
Cl8 0.00160 0.00099 0.00045
Ti1 -0.00103 0.00047 0.00050
Ti2 -0.00270 -0.00069 0.00059
Ti3 0.02302 0.00544 0.03000
Ti4 0.00250 0.00294 0.00199
Ti5 0.00035 0.00040 0.00025
Ti6 -0.00145 0.00030 0.00086
Ti7 -0.00130 0.00056 -0.00182
Ti8 0.01941 0.02126 -0.00039
V1 0.00070 -0.00030 -0.00029
V2 -0.00061 -0.00082 -0.00043
Nb1 -0.00188 -0.00060 -0.00123
Nb2 0.00108 -0.00114 0.00084
Ta1 0.04477 -0.01477 -0.01259
Ta2 0.00094 -0.00015 0.00142

S7 moved by -0.01500 0.00023 0.00017
P1 -0.00274 0.00108 0.00092
P2 0.00005 0.00002 0.00003
S1 0.00465 0.00555 -0.00094
S2 -0.00248 -0.00057 0.00121
S3 -0.01439 0.00695 -0.00564
S4 0.00122 -0.00042 0.00061
S5 -0.00001 0.00158 0.00014
S6 0.00218 -0.00007 0.00002
S7 0.10933 0.00706 0.01355
S8 -0.00058 -0.00223 -0.00020
S9 0.00019 0.00004 -0.00017
S10 -0.00040 0.00174 0.00285
S11 -0.00024 -0.00026 -0.00040
S12 -0.00291 -0.00071 0.00070
S13 0.00164 0.00084 0.00050
S14 -0.00130 -0.00068 -0.00123
S15 -0.00558 -0.00709 -0.00303
S16 -0.00130 -0.00099 -0.00208
S17 0.00002 0.00005 0.00033
S18 -0.00137 0.00087 0.00144
S19 0.00048 -0.00028 -0.00100
S20 -0.00057 -0.00004 -0.00086
S21 0.00104 0.00074 -0.00028
S22 -0.00036 0.00006 -0.00218
S23 0.00152 0.00119 -0.00108
S24 -0.00196 -0.00033 0.00077
S25 0.00400 0.00071 0.00530
S26 -0.00100 -0.00007 0.00025
S27 -0.01491 -0.00494 0.00709
S28 -0.00050 0.00065 0.00063
S29 0.00151 -0.00063 0.00210
S30 -0.00078 -0.00023 -0.00155
S31 -0.00056 -0.00199 -0.00156
S32 -0.00117 0.00075 -0.00140
Cl1 0.00378 0.00038 0.00100
Cl2 0.00135 0.00052 0.00129
Cl3 -0.00102 -0.00093 -0.00142
Cl4 0.00181 0.00346 0.00207
Cl5 0.00371 0.00255 -0.00063
Cl6 0.00158 0.00265 0.00439
Cl7 -0.00130 -0.00364 0.00024
Cl8 0.00196 0.00089 0.00047
Ti1 -0.00236 -0.00005 0.00029
Ti2 0.00245 -0.00078 -0.00119
Ti3 -0.02013 -0.00395 -0.03613
Ti4 0.00022 0.00198 0.00125
Ti5 -0.00078 0.00038 0.00032
Ti6 -0.00313 -0.00118 0.00055
Ti7 0.00370 -0.00077 -0.00145
Ti8 -0.01878 -0.02046 0.00267
V1 0.00099 -0.00044 -0.00028
V2 -0.00210 -0.00107 -0.00057
Nb1 -0.00200 -0.00158 -0.00157
Nb2 0.00103 -0.00148 0.00021
Ta1 -0.04482 0.01524 0.01199
Ta2 0.00111 -0.00004 0.00171

S7 moved by 0.00504 0.01413 -0.00017
P1 -0.00119 -0.00172 0.00182
P2 0.00094 0.00127 -0.00170
S1 -0.00611 0.00867 0.00393
S2 -0.00280 -0.00090 0.00138
S3 -0.00389 -0.00079 -0.00028
S4 0.00144 0.00051 0.00031
S5 -0.00253 0.00328 0.00158
S6 0.00183 0.00011 -0.00048
S7 -0.04341 -0.11815 -0.01585
S8 0.00078 0.00123 -0.00169
S9 0.00057 0.00016 -0.00036
S10 -0.00129 -0.00014 0.00144
S11 -0.00043 0.00003 -0.00057
S12 -0.00440 -0.00173 0.00088
S13 0.00132 0.00107 0.00056
S14 -0.00069 -0.00029 -0.00100
S15 0.00209 0.00059 0.00780
S16 -0.00130 -0.00080 -0.00264
S17 0.00049 0.00012 0.00034
S18 -0.00109 0.00071 0.00104
S19 0.00064 -0.00043 -0.00097
S20 0.00015 -0.00041 -0.00052
S21 0.00085 0.00069 -0.00021
S22 -0.00125 -0.00043 -0.00209
S23 0.00140 0.00193 -0.00183
S24 -0.00205 -0.00075 0.00107
S25 -0.00095 0.00084 0.00285
S26 -0.00088 -0.00006 0.00010
S27 0.01178 -0.00155 -0.00545
S28 -0.00057 0.00099 0.00065
S29 0.00013 -0.00080 0.00324
S30 -0.00087 -0.00021 -0.00165
S31 -0.00110 -0.00149 -0.00266
S32 -0.00067 -0.00005 0.00050
Cl1 0.00005 0.00381 -0.00623
Cl2 0.00083 0.00116 0.00156
Cl3 -0.00161 -0.00297 0.00063
Cl4 -0.00135 0.00301 0.00346
Cl5 0.00291 0.00433 -0.00598
Cl6 0.00160 0.00058 0.00323
Cl7 0.00052 0.00567 -0.00236
Cl8 0.00169 0.00083 0.00019
Ti1 -0.00086 -0.00153 0.00141
Ti2 0.00023 -0.00031 -0.00010
Ti3 0.01315 0.01364 0.00991
Ti4 0.00244 0.00214 0.00448
Ti5 -0.00026 0.00251 0.00058
Ti6 -0.00187 -0.00280 0.00331
Ti7 -0.00075 0.00183 -0.00227
Ti8 0.02833 0.05700 -0.00118
V1 0.00087 -0.00090 -0.00070
V2 -0.00035 -0.00179 -0.00157
Nb1 -0.00181 -0.00191 -0.00125
Nb2 0.00124 -0.00164 0.00074
Ta1 0.00717 0.02643 0.00046
Ta2 0.00092 -0.00055 0.00215

S7 moved by -0.00504 -0.01413 0.00017
P1 -0.00275 0.00297 0.00145
P2 0.00044 -0.00014 0.00060
S1 0.00957 -0.00659 -0.00474
S2 -0.00195 -0.00100 0.00105
S3 0.00251 0.00120 -0.00094
S4 0.00171 -0.00063 0.00043
S5 0.00105 -0.00330 0.00000
S6 0.00171 -0.00053 -0.00037
S7 0.04298 0.11762 0.01760
S8 -0.00111 -0.00349 0.00022
S9 0.00008 -0.00010 -0.00011
S10 -0.00143 -0.00002 0.00077
S11 0.00000 -0.00059 -0.00014
S12 0.00315 0.00193 0.00128
S13 0.00158 0.00057 0.00081
S14 0.00061 -0.00087 -0.00111
S15 -0.00595 -0.00710 -0.00896
S16 -0.00115 -0.00161 -0.00204
S17 -0.00012 -0.00002 0.00014
S18 -0.00178 0.00098 0.00122
S19 0.00026 -0.00002 -0.00074
S20 -0.00039 0.00001 -0.00041
S21 0.00088 0.00105 -0.00025
S22 0.00003 -0.00030 -0.00245
S23 0.00142 0.00063 -0.00015
S24 -0.00151 -0.00037 0.00019
S25 0.00252 0.00053 -0.00278
S26 -0.00110 -0.00010 0.00039
S27 -0.01183 0.00288 0.00507
S28 -0.00023 0.00015 0.00052
S29 0.00099 0.00061 -0.00085
S30 -0.00064 -0.00041 -0.00158
S31 -0.00071 -0.00297 -0.00079
S32 -0.00081 0.00093 -0.00124
Cl1 0.00306 -0.00264 0.00604
Cl2 0.00176 -0.00021 0.00116
Cl3 -0.00068 -0.00037 0.00056
Cl4 0.00489 -0.00314 -0.00183
Cl5 0.00196 -0.00221 0.00625
Cl6 0.00192 0.00145 -0.00019
Cl7 -0.00423 -0.00759 0.00331
Cl8 0.00190 0.00103 0.00066
Ti1 -0.00257 0.00193 -0.00062
Ti2 -0.00040 -0.00102 -0.00057
Ti3 -0.01022 -0.01214 -0.01666
Ti4 0.00036 0.00276 -0.00118
Ti5 -0.00023 -0.00168 -0.00001
Ti6 -0.00263 0.00172 -0.00181
Ti7 0.00327 -0.00208 -0.00089
Ti8 -0.02545 -0.05215 0.00318
V1 0.00085 0.00017 0.00011
V2 -0.00246 -0.00014 0.00062
Nb1 -0.00208 -0.00030 -0.00151
Nb2 0.00085 -0.00095 0.00030
Ta1 -0.00905 -0.02471 0.00005
Ta2 0.00116 0.00036 0.00102

S7 moved by 0.00508 0.00207 0.01396
P1 -0.00137 -0.00036 0.00263
P2 0.00129 -0.00009 -0.00343
S1 -0.00017 0.00349 -0.00058
S2 -0.00180 -0.00116 0.00092
S3 0.01306 -0.00618 -0.00268
S4 0.00180 -0.00003 0.00010
S5 -0.00153 0.00245 -0.00033
S6 0.00088 0.00000 -0.00062
S7 -0.05222 -0.03052 -0.14592
S8 -0.00014 -0.00026 -0.00147
S9 0.00077 0.00021 -0.00008
S10 -0.00199 0.00026 0.00109
S11 0.00009 -0.00057 -0.00070
S12 -0.00457 -0.00061 -0.00079
S13 0.00136 0.00090 0.00037
S14 -0.00035 -0.00058 -0.00060
S15 0.00487 0.00464 0.00028
S16 -0.00144 -0.00097 -0.00273
S17 0.00050 0.00002 0.00053
S18 -0.00182 0.00098 0.00113
S19 0.00027 -0.00048 -0.00063
S20 -0.00033 -0.00003 0.00009
S21 0.00076 0.00064 0.00011
S22 -0.00065 -0.00029 -0.00189
S23 0.00136 0.00024 -0.00019
S24 -0.00183 -0.00067 0.00099
S25 -0.00706 0.00627 0.00730
S26 -0.00079 -0.00028 0.00022
S27 -0.00376 0.00007 -0.00081
S28 -0.00041 0.00058 0.00095
S29 -0.00110 0.00106 0.00483
S30 -0.00100 -0.00034 -0.00151
S31 -0.00104 -0.00322 -0.00037
S32 0.00009 -0.00002 0.00235
Cl1 0.00201 -0.00550 0.00418
Cl2 0.00097 0.00028 0.00137
Cl3 0.00340 -0.00510 0.01057
Cl4 0.00273 0.00076 -0.00225
Cl5 0.00040 -0.00462 0.00386
Cl6 -0.00245 0.00537 0.00644
Cl7 -0.00200 -0.00066 0.00005
Cl8 0.00124 0.00127 0.00121
Ti1 -0.00195 0.00129 0.00283
Ti2 -0.00294 -0.00111 0.00221
Ti3 0.03651 0.00943 0.07721
Ti4 0.00204 0.00557 -0.00166
Ti5 0.00053 0.00145 -0.00156
Ti6 -0.00081 0.00203 -0.00008
Ti7 0.00202 0.00000 -0.00157
Ti8 0.00621 0.01574 0.01565
V1 0.00088 -0.00092 -0.00098
V2 -0.00045 -0.00320 -0.00150
Nb1 -0.00180 -0.00064 -0.00167
Nb2 0.00113 -0.00131 -0.00032
Ta1 0.00987 0.00421 0.02643
Ta2 0.00076 0.00049 0.00108

S7 moved by -0.00508 -0.00207 -0.01396
P1 -0.00256 0.00162 0.00071
P2 0.00006 0.00123 0.00229
S1 0.00349 -0.00114 -0.00008
S2 -0.00294 -0.00075 0.00157
S3 -0.01410 0.00638 0.00173
S4 0.00132 -0.00014 0.00063
S5 -0.00003 -0.00242 0.00197
S6 0.00268 -0.00042 -0.00020
S7 0.05085 0.03472 0.14078
S8 -0.00008 -0.00196 -0.00008
S9 -0.00010 -0.00012 -0.00030
S10 -0.00072 -0.00030 0.00121
S11 -0.00053 0.00000 -0.00007
S12 0.00325 0.00077 0.00291
S13 0.00155 0.00079 0.00091
S14 0.00036 -0.00049 -0.00145
S15 -0.00897 -0.01083 -0.00158
S16 -0.00103 -0.00141 -0.00197
S17 -0.00014 0.00012 0.00000
S18 -0.00103 0.00077 0.00113
S19 0.00061 -0.00004 -0.00118
S20 0.00005 -0.00036 -0.00107
S21 0.00099 0.00105 -0.00054
S22 -0.00054 -0.00041 -0.00264
S23 0.00143 0.00219 -0.00181
S24 -0.00177 -0.00045 0.00031
S25 0.00876 -0.00504 -0.00739
S26 -0.00120 0.00011 0.00028
S27 0.00344 0.00125 0.00054
S28 -0.00040 0.00056 0.00022
S29 0.00234 -0.00127 -0.00253
S30 -0.00050 -0.00027 -0.00171
S31 -0.00060 -0.00123 -0.00286
S32 -0.00156 0.00085 -0.00313
Cl1 0.00124 0.00650 -0.00444
Cl2 0.00153 0.00070 0.00133
Cl3 -0.00550 0.00156 -0.00930
Cl4 0.00098 -0.00101 0.00374
Cl5 0.00450 0.00685 -0.00376
Cl6 0.00590 -0.00320 -0.00342
Cl7 -0.00171 -0.00153 0.00104
Cl8 0.00236 0.00059 -0.00032
Ti1 -0.00144 -0.00085 -0.00203
Ti2 0.00258 -0.00040 -0.00280
Ti3 -0.03070 -0.00796 -0.07751
Ti4 0.00063 -0.00066 0.00492
Ti5 -0.00096 -0.00063 0.00213
Ti6 -0.00385 -0.00300 0.00150
Ti7 0.00043 -0.00025 -0.00174
Ti8 -0.00532 -0.01554 -0.01321
V1 0.00082 0.00017 0.00039
V2 -0.00222 0.00133 0.00061
Nb1 -0.00209 -0.00159 -0.00111
Nb2 0.00097 -0.00132 0.00133
Ta1 -0.01170 -0.00241 -0.02600
Ta2 0.00126 -0.00071 0.00204

S8 moved by 0.01500 -0.00023 -0.00017
P1 0.03878 0.04481 -0.01377
P2 0.00125 0.00102 0.00035
S1 0.00174 -0.00074 -0.00088
S2 -0.00269 -0.00186 -0.00067
S3 -0.00107 0.00171 -0.00025
S4 0.01499 0.01166 -0.00688
S5 0.00220 0.00098 0.00070
S6 0.00185 0.00009 -0.00047
S7 0.00109 0.00262 0.00026
S8 -0.09870 -0.04364 0.01411
S9 0.00014 0.00009 0.00000
S10 -0.00355 0.00244 0.00309
S11 0.00041 -0.00107 -0.00063
S12 0.01113 -0.00547 0.00512
S13 0.00162 0.00049 0.00035
S14 0.00239 0.00235 -0.00022
S15 -0.00180 -0.00336 -0.00076
S16 -0.00284 -0.00522 -0.00324
S17 0.00009 0.00008 0.00038
S18 -0.00143 0.00106 0.00156
S19 0.00066 -0.00033 -0.00108
S20 -0.00016 -0.00006 -0.00063
S21 0.00095 0.00072 -0.00031
S22 -0.00020 -0.00006 -0.00181
S23 0.00130 0.00080 -0.00111
S24 -0.00208 -0.00042 0.00032
S25 0.00079 0.00069 0.00020
S26 -0.00031 -0.00087 0.00108
S27 0.00017 0.00069 -0.00021
S28 -0.00079 0.00074 0.00041
S29 0.00048 -0.00012 0.00109
S30 -0.00105 0.00014 -0.00185
S31 -0.00115 -0.00313 -0.00400
S32 -0.00151 0.00051 -0.00177
Cl1 0.00325 0.00086 0.00136
Cl2 0.00182 0.00103 0.00195
Cl3 -0.00098 -0.00145 0.00047
Cl4 0.00154 -0.00019 0.00043
Cl5 0.00242 0.00087 0.00016
Cl6 0.00155 0.00103 0.00133
Cl7 -0.00362 -0.00021 0.00218
Cl8 0.00045 0.00105 0.00110
Ti1 -0.00360 0.00142 -0.00090
Ti2 0.01926 -0.01174 -0.00602
Ti3 0.00131 -0.00021 -0.00287
Ti4 0.00163 0.00245 0.00169
Ti5 -0.00022 0.00041 0.00016
Ti6 -0.00207 0.00083 0.00069
Ti7 0.00141 -0.00031 -0.00514
Ti8 0.00068 0.00027 0.00117
V1 0.01461 0.00122 0.01314
V2 -0.00111 -0.00028 0.00017
Nb1 -0.00133 -0.00138 -0.00265
Nb2 0.00128 -0.00159 -0.00013
Ta1 -0.00168 -0.00159 0.00142
Ta2 0.00075 0.00019 0.00187

S8 moved by -0.01500 0.00023 0.00017
P1 -0.04218 -0.04428 0.01751
P2 0.00011 0.00010 -0.00143
S1 0.00157 0.00303 0.00019
S2 -0.00194 -0.00009 0.00310
S3 -0.00012 -0.00142 -0.00074
S4 -0.01212 -0.01214 0.00796
S5 -0.00362 -0.00100 0.00093
S6 0.00172 -0.00056 -0.00031
S7 0.00020 0.00101 0.00087
S8 0.09958 0.04149 -0.01661
S9 0.00052 -0.00002 -0.00038
S10 0.00091 -0.00260 -0.00093
S11 -0.00084 0.00048 -0.00014
S12 -0.01257 0.00586 -0.00320
S13 0.00127 0.00119 0.00092
S14 -0.00242 -0.00330 -0.00198
S15 -0.00238 -0.00335 -0.00064
S16 0.00032 0.00283 -0.00154
S17 0.00026 0.00004 0.00014
S18 -0.00144 0.00066 0.00069
S19 0.00021 -0.00019 -0.00074
S20 -0.00009 -0.00034 -0.00033
S21 0.00078 0.00097 -0.00011
S22 -0.00100 -0.00067 -0.00273
S23 0.00146 0.00160 -0.00093
S24 -0.00148 -0.00067 0.00094
S25 0.00076 0.00069 -0.00011
S26 -0.00168 0.00071 -0.00061
S27 -0.00021 0.00087 -0.00010
S28 0.00001 0.00039 0.00073
S29 0.00065 -0.00004 0.00125
S30 -0.00043 -0.00077 -0.00138
S31 -0.00071 -0.00131 0.00073
S32 0.00004 0.00033 0.00101
Cl1 0.00004 0.00020 -0.00153
Cl2 0.00065 -0.00002 0.00075
Cl3 -0.00123 -0.00201 0.00059
Cl4 0.00217 0.00019 0.00094
Cl5 0.00246 0.00131 0.00014
Cl6 0.00198 0.00108 0.00157
Cl7 -0.00019 -0.00177 -0.00120
Cl8 0.00310 0.00086 -0.00012
Ti1 0.00018 -0.00097 0.00164
Ti2 -0.02104 0.01104 0.00628
Ti3 0.00199 0.00147 -0.00360
Ti4 0.00118 0.00242 0.00153
Ti5 -0.00019 0.00034 0.00042
Ti6 -0.00238 -0.00174 0.00075
Ti7 0.00097 0.00009 0.00198
Ti8 0.00055 0.00020 0.00127
V1 -0.01283 -0.00190 -0.01399
V2 -0.00164 -0.00162 -0.00114
Nb1 -0.00265 -0.00077 -0.00004
Nb2 0.00081 -0.00102 0.00117
Ta1 -0.00037 0.00350 -0.00069
Ta2 0.00135 -0.00036 0.00126

S8 moved by 0.00504 0.01413 -0.00017
P1 0.05316 0.12135 -0.02099
P2 0.00138 0.00047 0.00163
S1 0.00026 0.00133 0.00021
S2 -0.00298 -0.00351 0.00429
S3 -0.00308 -0.00090 -0.00069
S4 0.01939 0.00098 -0.00991
S5 -0.00031 -0.00054 0.00089
S6 -0.00131 -0.00241 0.00202
S7 0.00190 0.00410 0.00063
S8 -0.07371 -0.16462 0.03458
S9 0.00106 -0.00026 -0.00010
S10 -0.00681 0.00630 0.00331
S11 0.00146 -0.00029 -0.00161
S12 -0.00539 -0.00071 0.00087
S13 0.00107 0.00091 0.00062
S14 -0.00121 0.00257 -0.00193
S15 -0.00311 -0.00216 -0.00074
S16 -0.00270 0.00056 -0.01778
S17 0.00022 0.00018 0.00009
S18 -0.00147 0.00117 0.00089
S19 0.00033 0.00012 -0.00114
S20 -0.00026 0.00035 -0.00104
S21 0.00076 0.00101 -0.00038
S22 -0.00047 0.00020 -0.00288
S23 0.00115 0.00086 -0.00110
S24 -0.00168 0.00076 -0.00055
S25 0.00048 0.00063 -0.00010
S26 -0.00121 -0.00114 -0.00018
S27 -0.00022 0.00111 -0.00018
S28 0.00021 0.00105 -0.00075
S29 0.00046 0.00005 0.00119
S30 -0.00048 0.00014 -0.00286
S31 -0.00060 -0.00326 -0.00128
S32 -0.00232 0.00145 -0.00528
Cl1 0.00236 0.00026 0.00086
Cl2 0.00181 0.00144 0.00413
Cl3 -0.00122 -0.00174 0.00064
Cl4 0.00294 0.00710 0.00074
Cl5 0.00229 0.00142 0.00030
Cl6 0.00162 0.00182 0.00129
Cl7 -0.00266 -0.00033 0.00169
Cl8 0.00163 -0.00061 0.00042
Ti1 -0.00576 0.00215 -0.00118
Ti2 0.01183 0.01085 -0.00740
Ti3 0.00171 -0.00087 -0.00398
Ti4 0.00067 0.00388 0.00125
Ti5 0.00016 -0.00028 0.00063
Ti6 -0.00122 -0.00017 -0.00032
Ti7 0.00156 -0.00142 0.00043
Ti8 0.00313 -0.00282 0.00044
V1 0.00755 0.01102 0.00875
V2 -0.00159 -0.00356 0.00055
Nb1 -0.00222 0.00603 0.00612
Nb2 0.00151 -0.00264 0.00209
Ta1 -0.00072 0.00194 0.00083
Ta2 0.00065 -0.00131 0.00199

S8 moved by -0.00504 -0.01413 0.00017
P1 -0.06090 -0.12954 0.02806
P2 -0.00003 0.00070 -0.00272
S1 0.00306 0.00103 -0.00092
S2 -0.00173 0.00157 -0.00176
S3 0.00187 0.00119 -0.00033
S4 -0.01674 -0.00140 0.01089
S5 -0.00130 0.00052 0.00075
S6 0.00488 0.00202 -0.00277
S7 -0.00057 -0.00045 0.00048
S8 0.07790 0.17151 -0.04027
S9 -0.00041 0.00032 -0.00028
S10 0.00403 -0.00607 -0.00092
S11 -0.00194 -0.00031 0.00090
S12 0.00430 0.00079 0.00126
S13 0.00183 0.00076 0.00066
S14 0.00121 -0.00351 -0.00017
S15 -0.00102 -0.00457 -0.00065
S16 0.00016 -0.00308 0.01320
S17 0.00012 -0.00006 0.00042
S18 -0.00138 0.00057 0.00138
S19 0.00055 -0.00063 -0.00067
S20 0.00001 -0.00076 0.00008
S21 0.00096 0.00068 -0.00006
S22 -0.00073 -0.00090 -0.00164
S23 0.00161 0.00156 -0.00093
S24 -0.00189 -0.00188 0.00182
S25 0.00107 0.00073 0.00018
S26 -0.00077 0.00100 0.00071
S27 0.00016 0.00043 -0.00013
S28 -0.00099 0.00005 0.00192
S29 0.00066 -0.00021 0.00116
S30 -0.00100 -0.00077 -0.00034
S31 -0.00123 -0.00115 -0.00196
S32 0.00088 -0.00063 0.00447
Cl1 0.00087 0.00079 -0.00110
Cl2 0.00064 -0.00048 -0.00144
Cl3 -0.00099 -0.00172 0.00042
Cl4 0.00076 -0.00724 0.00058
Cl5 0.00257 0.00076 0.00001
Cl6 0.00190 0.00028 0.00161
Cl7 -0.00118 -0.00163 -0.00066
Cl8 0.00192 0.00253 0.00055
Ti1 0.00250 -0.00170 0.00200
Ti2 -0.01232 -0.01191 0.00692
Ti3 0.00159 0.00215 -0.00248
Ti4 0.00213 0.00097 0.00197
Ti5 -0.00056 0.00105 -0.00005
Ti6 -0.00327 -0.00077 0.00174
Ti7 0.00078 0.00124 -0.00378
Ti8 -0.00199 0.00332 0.00200
V1 -0.00585 -0.01169 -0.00946
V2 -0.00114 0.00168 -0.00152
Nb1 -0.00166 -0.00831 -0.00907
Nb2 0.00057 0.00004 -0.00111
Ta1 -0.00130 -0.00003 -0.00007
Ta2 0.00146 0.00117 0.00113

S8 moved by 0.00508 0.00207 0.01396
P1 0.01058 0.01529 0.02023
P2 0.00099 0.00136 -0.00088
S1 0.00209 0.00107 -0.00023
S2 -0.00860 0.00255 0.00633
S3 -0.00176 -0.00004 -0.00116
S4 -0.00435 -0.00091 -0.00068
S5 -0.00126 0.00012 0.00054
S6 -0.00172 -0.00030 0.00221
S7 0.00042 0.00163 0.00009
S8 -0.02587 -0.00803 -0.08838
S9 0.00004 0.00015 -0.00025
S10 -0.00135 0.00015 0.00022
S11 -0.00030 0.00008 0.00004
S12 0.00848 -0.00450 0.00299
S13 0.00135 0.00097 0.00086
S14 -0.00125 -0.00171 -0.00154
S15 -0.00223 -0.00354 -0.00125
S16 -0.00642 -0.01911 0.00396
S17 0.00017 0.00000 0.00027
S18 -0.00162 0.00060 0.00115
S19 0.00023 -0.00009 -0.00055
S20 -0.00022 -0.00003 -0.00049
S21 0.00078 0.00089 -0.00010
S22 -0.00053 -0.00038 -0.00245
S23 0.00129 0.00153 -0.00067
S24 -0.00210 -0.00146 0.00087
S25 0.00089 0.00061 0.00008
S26 -0.00118 -0.00211 0.00010
S27 0.00005 0.00034 -0.00021
S28 -0.00130 0.00105 -0.00030
S29 0.00037 -0.00009 0.00106
S30 -0.00083 0.00055 -0.00179
S31 -0.00195 -0.00088 0.00068
S32 -0.00088 -0.00111 0.00040
Cl1 0.00357 0.00075 0.00212
Cl2 0.00214 0.00337 0.00224
Cl3 -0.00155 -0.00174 0.00060
Cl4 0.00246 0.00208 0.00047
Cl5 0.00238 0.00139 0.00016
Cl6 0.00162 0.00075 0.00125
Cl7 -0.00173 -0.00119 0.00039
Cl8 0.00164 0.00098 0.00292
Ti1 -0.00133 0.00002 0.00070
Ti2 0.00477 0.00229 0.01629
Ti3 0.00176 0.00019 -0.00288
Ti4 0.00177 0.00216 -0.00096
Ti5 -0.00011 0.00039 0.00004
Ti6 -0.00139 -0.00212 0.00023
Ti7 0.00257 0.00050 -0.00029
Ti8 0.00111 -0.00004 0.00183
V1 0.01718 0.00482 0.02967
V2 -0.00030 0.00059 0.00141
Nb1 0.00024 0.00120 -0.00063
Nb2 0.00167 -0.00111 0.00063
Ta1 -0.00185 0.00032 0.00154
Ta2 0.00140 -0.00026 0.00116

S8 moved by -0.00508 -0.00207 -0.01396
P1 -0.01428 -0.01332 -0.01716
P2 0.00034 -0.00023 -0.00022
S1 0.00120 0.00129 -0.00048
S2 0.00373 -0.00439 -0.00367
S3 0.00053 0.00034 0.00014
S4 0.00764 0.00072 0.00134
S5 -0.00031 -0.00015 0.00113
S6 0.00516 -0.00009 -0.00286
S7 0.00085 0.00199 0.00105
S8 0.02673 0.00522 0.08944
S9 0.00062 -0.00008 -0.00011
S10 -0.00133 -0.00012 0.00210
S11 -0.00014 -0.00068 -0.00080
S12 -0.00984 0.00471 -0.00097
S13 0.00154 0.00071 0.00041
S14 0.00133 0.00072 -0.00051
S15 -0.00191 -0.00317 -0.00014
S16 0.00396 0.01652 -0.00858
S17 0.00018 0.00013 0.00026
S18 -0.00124 0.00116 0.00111
S19 0.00064 -0.00043 -0.00128
S20 -0.00003 -0.00037 -0.00052
S21 0.00095 0.00079 -0.00033
S22 -0.00065 -0.00029 -0.00208
S23 0.00146 0.00088 -0.00136
S24 -0.00146 0.00036 0.00040
S25 0.00066 0.00078 0.00001
S26 -0.00080 0.00192 0.00041
S27 -0.00014 0.00122 -0.00010
S28 0.00051 0.00007 0.00145
S29 0.00076 -0.00007 0.00128
S30 -0.00065 -0.00116 -0.00143
S31 0.00012 -0.00358 -0.00396
S32 -0.00051 0.00190 -0.00113
Cl1 -0.00024 0.00031 -0.00227
Cl2 0.00030 -0.00240 0.00044
Cl3 -0.00067 -0.00173 0.00045
Cl4 0.00124 -0.00213 0.00089
Cl5 0.00249 0.00079 0.00015
Cl6 0.00191 0.00136 0.00166
Cl7 -0.00209 -0.00074 0.00063
Cl8 0.00190 0.00094 -0.00200
Ti1 -0.00205 0.00043 0.00005
Ti2 -0.00517 -0.00392 -0.01678
Ti3 0.00154 0.00107 -0.00359
Ti4 0.00103 0.00272 0.00419
Ti5 -0.00029 0.00035 0.00054
Ti6 -0.00308 0.00121 0.00121
Ti7 -0.00025 -0.00072 -0.00309
Ti8 0.00007 0.00050 0.00061
V1 -0.01662 -0.00569 -0.03289
V2 -0.00244 -0.00248 -0.00238
Nb1 -0.00411 -0.00334 -0.00216
Nb2 0.00042 -0.00151 0.00039
Ta1 -0.00018 0.00159 -0.00081
Ta2 0.00069 0.00008 0.00198

S9 moved by 0.01500 -0.00023 -0.00017
P1 -0.00265 0.00058 0.00499
P2 0.00077 0.00088 -0.00052
S1 -0.00232 0.00000 -0.00119
S2 -0.00268 -0.00054 0.00093
S3 -0.00056 0.00205 -0.00112
S4 0.00269 0.00119 0.00016
S5 0.00141 -0.00078 -0.00006
S6 0.00204 0.00018 -0.00069
S7 0.00080 0.00202 0.00093
S8 -0.00029 -0.00027 -0.00114
S9 -0.28796 0.04517 0.02580
S10 -0.00082 -0.00047 0.00073
S11 0.00346 -0.00081 -0.00116
S12 -0.00070 0.00040 0.00111
S13 0.19879 -0.05940 -0.06136
S14 -0.00080 -0.00046 -0.00122
S15 0.00006 -0.00109 -0.00016
S16 -0.00047 -0.00096 -0.00378
S17 -0.00376 0.00121 -0.00173
S18 -0.00064 0.00048 0.00132
S19 -0.00183 0.00186 0.00424
S20 -0.00022 -0.00036 -0.00009
S21 0.00240 -0.00039 -0.00367
S22 -0.00098 -0.00034 -0.00186
S23 -0.00181 -0.00012 -0.00902
S24 -0.00181 -0.00089 0.00071
S25 0.00080 0.00101 -0.00013
S26 -0.00102 -0.00002 0.00054
S27 -0.00023 0.00087 -0.00053
S28 -0.00020 0.00055 0.00236
S29 0.00058 0.00039 0.00092
S30 -0.00065 -0.00068 -0.00145
S31 -0.00101 -0.00273 -0.00176
S32 -0.00080 0.00043 -0.00029
Cl1 0.00105 -0.00421 -0.00092
Cl2 0.00136 0.00028 0.00090
Cl3 -0.00129 -0.00187 0.00055
Cl4 0.00275 -0.00070 -0.00005
Cl5 0.00247 0.00105 0.00019
Cl6 0.00183 0.00078 0.00137
Cl7 -0.00101 -0.00055 0.00188
Cl8 0.00207 0.00079 0.00014
Ti1 0.02871 0.02378 -0.00553
Ti2 0.00011 -0.00168 0.00058
Ti3 0.00247 0.00068 -0.00400
Ti4 0.00111 0.00300 0.00208
Ti5 0.00048 0.00110 0.00108
Ti6 -0.00086 -0.00074 0.00078
Ti7 0.00145 -0.00071 -0.00155
Ti8 -0.00049 0.00024 0.00089
V1 0.00089 -0.00028 -0.00002
V2 -0.00146 0.00017 -0.00034
Nb1 -0.00038 -0.00263 -0.00295
Nb2 0.00010 -0.00013 -0.00104
Ta1 -0.00089 0.00039 0.00189
Ta2 0.05995 -0.00772 0.05231

S9 moved by -0.01500 0.00023 0.00017
P1 -0.00125 0.00066 -0.00182
P2 0.00058 0.00023 -0.00058
S1 0.00563 0.00236 0.00048
S2 -0.00206 -0.00135 0.00154
S3 -0.00056 -0.00175 0.00012
S4 0.00050 -0.00139 0.00062
S5 -0.00296 0.00074 0.00169
S6 0.00153 -0.00061 -0.00015
S7 0.00049 0.00159 0.00018
S8 0.00004 -0.00195 -0.00036
S9 0.27430 -0.04080 -0.02354
S10 -0.00189 0.00036 0.00153
S11 -0.00380 0.00020 0.00036
S12 -0.00059 -0.00019 0.00103
S13 -0.18366 0.05639 0.05842
S14 0.00074 -0.00067 -0.00089
S15 -0.00424 -0.00568 -0.00125
S16 -0.00192 -0.00151 -0.00087
S17 0.00412 -0.00102 0.00221
S18 -0.00221 0.00123 0.00093
S19 0.00269 -0.00234 -0.00596
S20 -0.00004 -0.00004 -0.00087
S21 -0.00067 0.00207 0.00316
S22 -0.00025 -0.00037 -0.00266
S23 0.00463 0.00253 0.00687
S24 -0.00176 -0.00021 0.00056
S25 0.00075 0.00039 0.00021
S26 -0.00096 -0.00015 -0.00003
S27 0.00019 0.00068 0.00020
S28 -0.00060 0.00060 -0.00123
S29 0.00056 -0.00055 0.00142
S30 -0.00086 0.00005 -0.00179
S31 -0.00083 -0.00170 -0.00154
S32 -0.00065 0.00042 -0.00047
Cl1 0.00223 0.00524 0.00070
Cl2 0.00110 0.00074 0.00183
Cl3 -0.00092 -0.00159 0.00051
Cl4 0.00097 0.00059 0.00143
Cl5 0.00241 0.00111 0.00010
Cl6 0.00170 0.00133 0.00155
Cl7 -0.00283 -0.00139 -0.00092
Cl8 0.00148 0.00112 0.00082
Ti1 -0.03161 -0.02240 0.00591
Ti2 -0.00041 0.00029 -0.00121
Ti3 0.00080 0.00060 -0.00245
Ti4 0.00165 0.00187 0.00117
Ti5 -0.00088 -0.00033 -0.00049
Ti6 -0.00359 -0.00018 0.00069
Ti7 0.00095 0.00047 -0.00164
Ti8 0.00166 0.00027 0.00159
V1 0.00077 -0.00044 -0.00054
V2 -0.00128 -0.00208 -0.00066
Nb1 -0.00350 0.00049 0.00023
Nb2 0.00200 -0.00248 0.00211
Ta1 -0.00113 0.00152 -0.00119
Ta2 -0.05653 0.00703 -0.04701

S9 moved by 0.00504 0.01413 -0.00017
P1 -0.00250 0.00094 0.00199
P2 0.00075 0.00052 -0.00042
S1 -0.00080 0.00152 -0.00235
S2 -0.00239 -0.00072 0.00108
S3 -0.00061 0.00256 -0.00090
S4 0.00202 0.00077 0.00045
S5 0.00140 0.00124 0.00074
S6 0.00186 -0.00026 -0.00041
S7 0.00070 0.00202 0.00083
S8 -0.00014 -0.00112 -0.00074
S9 -0.05506 -0.06694 0.00815
S10 -0.00114 0.00003 0.00098
S11 0.00716 0.00211 0.00105
S12 -0.00054 0.00030 0.00092
S13 -0.00117 -0.00193 0.00098
S14 -0.00035 -0.00134 -0.00126
S15 0.00021 -0.00035 -0.00047
S16 -0.00156 -0.00111 -0.00215
S17 -0.00309 0.00863 -0.01376
S18 -0.00147 0.00100 0.00105
S19 0.00014 0.00115 -0.00188
S20 -0.00040 -0.00021 -0.00041
S21 0.00351 -0.00220 0.00119
S22 -0.00069 -0.00038 -0.00230
S23 0.00041 0.00079 0.00201
S24 -0.00185 -0.00064 0.00066
S25 0.00109 0.00142 -0.00050
S26 -0.00115 -0.00023 0.00048
S27 -0.00022 0.00152 -0.00139
S28 -0.00088 0.00062 0.00112
S29 0.00032 0.00139 0.00048
S30 -0.00057 -0.00055 -0.00165
S31 -0.00132 -0.00236 -0.00189
S32 -0.00066 0.00040 -0.00053
Cl1 0.00031 0.00586 0.00089
Cl2 0.00141 0.00031 0.00122
Cl3 -0.00127 -0.00187 0.00058
Cl4 0.00061 0.00021 0.00097
Cl5 0.00249 0.00075 -0.00036
Cl6 0.00164 0.00114 0.00150
Cl7 -0.00162 -0.00105 0.00080
Cl8 0.00185 0.00084 0.00030
Ti1 0.03665 0.04280 -0.01332
Ti2 -0.00055 -0.00102 0.00010
Ti3 0.00208 0.00106 -0.00376
Ti4 0.00230 0.00309 0.00241
Ti5 0.00207 0.00029 0.00194
Ti6 -0.00192 0.00064 0.00147
Ti7 0.00115 -0.00036 -0.00134
Ti8 0.00093 -0.00004 0.00149
V1 0.00087 -0.00041 -0.00009
V2 -0.00064 -0.00093 -0.00052
Nb1 -0.00231 -0.00012 -0.00097
Nb2 0.00172 -0.00116 0.00060
Ta1 -0.00129 -0.00235 0.00287
Ta2 0.01247 0.00377 0.01209

S9 moved by -0.00504 -0.01413 0.00017
P1 -0.00143 0.00028 0.00134
P2 0.00060 0.00060 -0.00068
S1 0.00404 0.00083 0.00152
S2 -0.00235 -0.00119 0.00138
S3 -0.00050 -0.00217 -0.00012
S4 0.00116 -0.00095 0.00028
S5 -0.00297 -0.00126 0.00083
S6 0.00169 -0.00016 -0.00043
S7 0.00057 0.00161 0.00034
S8 -0.00012 -0.00108 -0.00077
S9 0.05550 0.06383 -0.00759
S10 -0.00157 -0.00015 0.00126
S11 -0.00744 -0.00257 -0.00168
S12 -0.00075 -0.00008 0.00122
S13 0.00231 0.00411 0.00084
S14 0.00029 0.00018 -0.00085
S15 -0.00443 -0.00652 -0.00089
S16 -0.00093 -0.00125 -0.00252
S17 0.00354 -0.00859 0.01445
S18 -0.00140 0.00072 0.00119
S19 0.00076 -0.00170 -0.00004
S20 0.00017 -0.00019 -0.00056
S21 -0.00188 0.00392 -0.00163
S22 -0.00053 -0.00034 -0.00224
S23 0.00241 0.00156 -0.00407
S24 -0.00173 -0.00046 0.00060
S25 0.00048 -0.00005 0.00059
S26 -0.00084 0.00004 0.00002
S27 0.00019 0.00006 0.00108
S28 0.00005 0.00050 0.00005
S29 0.00079 -0.00156 0.00186
S30 -0.00093 -0.00007 -0.00158
S31 -0.00048 -0.00208 -0.00138
S32 -0.00080 0.00045 -0.00023
Cl1 0.00284 -0.00478 -0.00108
Cl2 0.00107 0.00069 0.00148
Cl3 -0.00094 -0.00161 0.00047
Cl4 0.00312 -0.00033 0.00036
Cl5 0.00238 0.00144 0.00067
Cl6 0.00188 0.00097 0.00140
Cl7 -0.00219 -0.00086 0.00021
Cl8 0.00170 0.00105 0.00064
Ti1 -0.03754 -0.03959 0.01280
Ti2 0.00024 -0.00035 -0.00074
Ti3 0.00126 0.00027 -0.00277
Ti4 0.00052 0.00180 0.00091
Ti5 -0.00248 0.00045 -0.00131
Ti6 -0.00258 -0.00153 0.00000
Ti7 0.00124 0.00013 -0.00183
Ti8 0.00016 0.00054 0.00092
V1 0.00081 -0.00031 -0.00046
V2 -0.00210 -0.00095 -0.00048
Nb1 -0.00158 -0.00206 -0.00180
Nb2 0.00040 -0.00144 0.00046
Ta1 -0.00073 0.00425 -0.00208
Ta2 -0.01091 -0.00401 -0.00931

S9 moved by 0.00508 0.00207 0.01396
P1 -0.00186 0.00064 0.00227
P2 0.00063 0.00091 -0.00051
S1 -0.00078 -0.00266 0.00064
S2 -0.00247 -0.00060 0.00098
S3 -0.00128 -0.00132 -0.00122
S4 0.00174 -0.00016 0.00043
S5 -0.00079 -0.00094 0.00367
S6 0.00196 -0.00028 -0.00059
S7 0.00070 0.00178 0.00082
S8 0.00001 -0.00084 -0.00101
S9 -0.06801 0.00174 -0.08012
S10 -0.00155 0.00009 0.00120
S11 0.00706 0.00606 -0.00153
S12 -0.00095 0.00000 0.00101
S13 0.00198 -0.00035 -0.00989
S14 0.00003 -0.00095 -0.00115
S15 -0.00065 -0.00197 -0.00048
S16 -0.00254 -0.00069 -0.00236
S17 0.00012 -0.00751 0.00946
S18 -0.00091 0.00060 0.00154
S19 -0.00042 0.00231 0.01073
S20 0.00016 -0.00038 -0.00021
S21 0.00015 0.00004 -0.00212
S22 -0.00069 -0.00073 -0.00278
S23 -0.00430 0.00475 0.00543
S24 -0.00163 -0.00086 0.00061
S25 0.00062 0.00043 0.00063
S26 -0.00074 -0.00007 0.00052
S27 -0.00035 0.00029 0.00051
S28 0.00212 0.00069 0.00114
S29 0.00078 -0.00079 0.00167
S30 -0.00055 -0.00062 -0.00190
S31 -0.00139 -0.00220 -0.00175
S32 -0.00073 0.00034 -0.00022
Cl1 0.00127 0.00079 -0.00156
Cl2 0.00094 0.00051 0.00137
Cl3 -0.00140 -0.00190 0.00029
Cl4 0.00077 0.00026 0.00067
Cl5 0.00236 0.00125 0.00054
Cl6 0.00209 0.00075 0.00117
Cl7 -0.00036 -0.00051 0.00317
Cl8 0.00197 0.00071 0.00010
Ti1 0.00923 0.00892 0.00624
Ti2 0.00039 -0.00121 0.00052
Ti3 0.00174 0.00126 -0.00313
Ti4 0.00280 0.00274 0.00250
Ti5 -0.00074 0.00122 -0.00091
Ti6 -0.00050 -0.00108 0.00124
Ti7 0.00135 0.00022 -0.00199
Ti8 0.00051 0.00010 0.00013
V1 0.00108 -0.00035 -0.00030
V2 -0.00172 -0.00017 0.00022
Nb1 -0.00285 -0.00156 0.00027
Nb2 -0.00090 -0.00021 -0.00028
Ta1 -0.00084 0.00349 -0.00057
Ta2 0.05734 -0.01197 0.05492

S9 moved by -0.00508 -0.00207 -0.01396
P1 -0.00210 0.00059 0.00108
P2 0.00072 0.00023 -0.00058
S1 0.00418 0.00516 -0.00139
S2 -0.00226 -0.00131 0.00151
S3 0.00010 0.00157 0.00023
S4 0.00141 -0.00002 0.00030
S5 -0.00083 0.00085 -0.00195
S6 0.00161 -0.00014 -0.00023
S7 0.00057 0.00184 0.00034
S8 -0.00024 -0.00137 -0.00053
S9 0.06652 -0.00103 0.07551
S10 -0.00117 -0.00015 0.00110
S11 -0.00731 -0.00632 0.00078
S12 -0.00035 0.00020 0.00111
S13 -0.00058 0.00248 0.01156
S14 -0.00003 -0.00017 -0.00094
S15 -0.00350 -0.00477 -0.00090
S16 0.00006 -0.00169 -0.00236
S17 0.00026 0.00745 -0.00876
S18 -0.00195 0.00113 0.00070
S19 0.00133 -0.00280 -0.01229
S20 -0.00040 -0.00002 -0.00077
S21 0.00152 0.00160 0.00170
S22 -0.00052 0.00003 -0.00177
S23 0.00685 -0.00239 -0.00769
S24 -0.00194 -0.00026 0.00066
S25 0.00093 0.00095 -0.00053
S26 -0.00126 -0.00010 -0.00001
S27 0.00029 0.00128 -0.00081
S28 -0.00283 0.00043 -0.00003
S29 0.00035 0.00061 0.00068
S30 -0.00092 -0.00001 -0.00134
S31 -0.00047 -0.00227 -0.00150
S32 -0.00071 0.00049 -0.00054
Cl1 0.00196 0.00019 0.00133
Cl2 0.00153 0.00049 0.00132
Cl3 -0.00082 -0.00159 0.00077
Cl4 0.00296 -0.00038 0.00068
Cl5 0.00251 0.00094 -0.00026
Cl6 0.00144 0.00134 0.00174
Cl7 -0.00354 -0.00142 -0.00231
Cl8 0.00159 0.00118 0.00084
Ti1 -0.01267 -0.00851 -0.00554
Ti2 -0.00071 -0.00026 -0.00113
Ti3 0.00156 0.00003 -0.00336
Ti4 0.00008 0.00224 0.00070
Ti5 0.00034 -0.00048 0.00148
Ti6 -0.00384 0.00015 0.00034
Ti7 0.00101 -0.00043 -0.00128
Ti8 0.00064 0.00040 0.00233
V1 0.00059 -0.00035 -0.00024
V2 -0.00103 -0.00168 -0.00121
Nb1 -0.00106 -0.00064 -0.00307
Nb2 0.00298 -0.00241 0.00131
Ta1 -0.00120 -0.00152 0.00126
Ta2 -0.05161 0.01065 -0.04800

S10 moved by 0.01500 -0.00023 -0.00017
P1 -0.00155 -0.00019 0.00065
P2 0.00107 -0.00054 -0.00121
S1 0.00153 0.00143 -0.00046
S2 -0.00551 -0.00260 0.00247
S3 -0.00028 0.00201 -0.00065
S4 0.00079 0.00131 -0.00024
S5 -0.00073 0.00033 0.00057
S6 0.00445 -0.00149 -0.00158
S7 -0.00034 0.00223 0.00019
S8 -0.00246 -0.00610 0.00083
S9 0.00086 0.00007 -0.00059
S10 -0.27246 0.03618 0.03268
S11 -0.00029 0.00004 -0.00036
S12 0.00296 0.00026 0.00110
S13 0.00092 0.00164 0.00114
S14 0.18759 -0.06243 -0.05414
S15 0.00101 -0.00559 -0.00171
S16 -0.00101 -0.00120 -0.00233
S17 0.00072 -0.00031 0.00036
S18 -0.00454 0.00172 -0.00059
S19 0.00037 -0.00019 -0.00059
S20 -0.00092 -0.00053 0.00088
S21 0.00033 0.00149 0.00051
S22 0.00203 -0.00174 -0.00331
S23 0.00139 0.00140 -0.00085
S24 -0.00158 -0.00054 0.00062
S25 0.00067 0.00062 0.00030
S26 -0.00112 0.00012 0.00044
S27 0.00044 0.00071 0.00151
S28 -0.00045 0.00021 0.00029
S29 0.00059 -0.00029 0.00153
S30 -0.00048 -0.00024 -0.00154
S31 -0.00072 -0.00220 -0.00161
S32 -0.00308 0.00126 -0.00553
Cl1 0.00159 0.00107 -0.00050
Cl2 0.00126 0.00029 0.00131
Cl3 -0.00135 -0.00141 0.00005
Cl4 0.00489 0.00151 0.00056
Cl5 0.00246 0.00076 0.00078
Cl6 0.00495 0.00101 0.00281
Cl7 -0.00208 -0.00125 0.00086
Cl8 0.00180 0.00087 0.00027
Ti1 -0.00190 -0.00124 0.00150
Ti2 0.03853 0.03154 -0.00840
Ti3 0.00160 0.00069 0.00023
Ti4 0.00128 0.00215 0.00193
Ti5 -0.00043 0.00121 -0.00136
Ti6 -0.00235 -0.00019 0.00039
Ti7 0.03944 -0.00315 0.03111
Ti8 -0.00021 0.00288 0.00009
V1 0.00060 -0.00012 -0.00006
V2 -0.00208 0.00000 0.00040
Nb1 -0.00164 -0.00065 -0.00091
Nb2 0.00131 -0.00075 0.00076
Ta1 0.00077 -0.00116 -0.00152
Ta2 0.00136 -0.00087 0.00096

S10 moved by -0.01500 0.00023 0.00017
P1 -0.00237 0.00145 0.00263
P2 0.00028 0.00166 0.00014
S1 0.00178 0.00090 -0.00024
S2 0.00079 0.00074 0.00002
S3 -0.00097 -0.00167 -0.00036
S4 0.00238 -0.00155 0.00099
S5 -0.00083 -0.00033 0.00108
S6 -0.00089 0.00111 0.00080
S7 0.00145 0.00148 0.00101
S8 0.00225 0.00394 -0.00238
S9 -0.00020 0.00000 0.00022
S10 0.28458 -0.04035 -0.03392
S11 -0.00016 -0.00064 -0.00039
S12 -0.00431 -0.00008 0.00101
S13 0.00197 0.00001 0.00013
S14 -0.20036 0.06640 0.05642
S15 -0.00511 -0.00121 0.00038
S16 -0.00145 -0.00119 -0.00235
S17 -0.00038 0.00044 0.00015
S18 0.00170 0.00002 0.00288
S19 0.00049 -0.00033 -0.00125
S20 0.00070 0.00013 -0.00192
S21 0.00139 0.00019 -0.00097
S22 -0.00324 0.00110 -0.00119
S23 0.00137 0.00102 -0.00117
S24 -0.00199 -0.00056 0.00065
S25 0.00088 0.00075 -0.00022
S26 -0.00086 -0.00029 0.00006
S27 -0.00059 0.00086 -0.00175
S28 -0.00034 0.00092 0.00086
S29 0.00053 0.00013 0.00083
S30 -0.00102 -0.00037 -0.00168
S31 -0.00102 -0.00225 -0.00165
S32 0.00167 -0.00044 0.00484
Cl1 0.00167 0.00000 0.00026
Cl2 0.00122 0.00069 0.00139
Cl3 -0.00085 -0.00206 0.00100
Cl4 -0.00108 -0.00157 0.00075
Cl5 0.00239 0.00141 -0.00046
Cl6 -0.00136 0.00112 0.00014
Cl7 -0.00172 -0.00065 0.00019
Cl8 0.00176 0.00102 0.00066
Ti1 -0.00148 0.00168 -0.00074
Ti2 -0.03983 -0.03458 0.00840
Ti3 0.00175 0.00060 -0.00664
Ti4 0.00146 0.00273 0.00133
Ti5 0.00003 -0.00045 0.00196
Ti6 -0.00219 -0.00069 0.00104
Ti7 -0.03806 0.00331 -0.03603
Ti8 0.00126 -0.00231 0.00229
V1 0.00109 -0.00060 -0.00049
V2 -0.00065 -0.00186 -0.00138
Nb1 -0.00225 -0.00157 -0.00194
Nb2 0.00079 -0.00192 0.00027
Ta1 -0.00277 0.00302 0.00219
Ta2 0.00072 0.00071 0.00219

S10 moved by 0.00504 0.01413 -0.00017
P1 -0.00241 0.00387 0.00076
P2 0.00056 0.00149 0.00166
S1 0.00137 0.00138 -0.00032
S2 -0.00184 0.00216 0.00037
S3 -0.00256 0.00277 -0.00052
S4 0.00101 0.00124 0.00003
S5 -0.00044 0.00014 0.00099
S6 0.00308 -0.00046 0.00140
S7 -0.00127 0.00248 0.00121
S8 0.00168 0.00252 -0.00186
S9 0.00006 0.00031 -0.00010
S10 -0.05982 -0.05315 0.00855
S11 -0.00042 -0.00027 -0.00045
S12 0.00590 0.00147 0.00190
S13 0.00130 0.00005 0.00023
S14 0.01173 -0.00054 -0.00175
S15 -0.00362 -0.00322 -0.00025
S16 -0.00087 -0.00131 -0.00149
S17 -0.00011 0.00017 0.00035
S18 -0.00329 0.00596 -0.00541
S19 0.00022 -0.00039 -0.00097
S20 -0.00023 0.00048 -0.00187
S21 0.00090 0.00071 -0.00051
S22 0.00119 -0.00019 -0.00093
S23 0.00141 0.00118 -0.00114
S24 -0.00197 -0.00097 0.00043
S25 0.00059 0.00054 0.00008
S26 -0.00105 0.00032 -0.00015
S27 -0.00285 0.00088 0.00050
S28 -0.00032 0.00154 -0.00070
S29 0.00059 -0.00009 0.00127
S30 -0.00067 -0.00010 -0.00147
S31 -0.00078 -0.00231 -0.00200
S32 0.00071 -0.00091 0.00043
Cl1 0.00169 0.00056 -0.00022
Cl2 0.00124 0.00023 0.00120
Cl3 -0.00108 -0.00158 0.00047
Cl4 0.00422 0.00295 0.00054
Cl5 0.00219 0.00098 0.00018
Cl6 0.00227 0.00095 0.00254
Cl7 -0.00192 -0.00117 0.00042
Cl8 0.00171 0.00099 0.00015
Ti1 -0.00114 -0.00002 0.00049
Ti2 0.03080 0.02061 -0.00288
Ti3 0.00163 0.00063 -0.00278
Ti4 0.00142 0.00228 0.00196
Ti5 0.00025 0.00050 0.00089
Ti6 -0.00229 -0.00025 0.00089
Ti7 0.00898 0.00866 -0.00538
Ti8 0.00227 -0.00001 0.00089
V1 0.00105 -0.00031 0.00073
V2 -0.00099 -0.00054 -0.00021
Nb1 -0.00232 -0.00268 -0.00102
Nb2 0.00176 -0.00304 0.00121
Ta1 -0.00065 0.00234 -0.00054
Ta2 0.00112 0.00015 0.00223

S10 moved by -0.00504 -0.01413 0.00017
P1 -0.00159 -0.00252 0.00265
P2 0.00079 -0.00036 -0.00279
S1 0.00192 0.00096 -0.00037
S2 -0.00278 -0.00414 0.00236
S3 0.00117 -0.00236 -0.00050
S4 0.00209 -0.00175 0.00082
S5 -0.00110 -0.00015 0.00065
S6 0.00045 0.00004 -0.00201
S7 0.00259 0.00120 -0.00006
S8 -0.00160 -0.00480 0.00011
S9 0.00058 -0.00024 -0.00028
S10 0.05774 0.05625 -0.00702
S11 -0.00003 -0.00033 -0.00030
S12 -0.00736 -0.00122 -0.00010
S13 0.00157 0.00166 0.00106
S14 -0.00996 -0.00043 -0.00110
S15 -0.00046 -0.00352 -0.00111
S16 -0.00158 -0.00110 -0.00321
S17 0.00047 -0.00006 0.00017
S18 0.00032 -0.00422 0.00762
S19 0.00067 -0.00014 -0.00085
S20 -0.00002 -0.00092 0.00106
S21 0.00083 0.00099 0.00010
S22 -0.00229 -0.00064 -0.00353
S23 0.00136 0.00123 -0.00088
S24 -0.00160 -0.00015 0.00085
S25 0.00098 0.00084 0.00000
S26 -0.00095 -0.00054 0.00068
S27 0.00294 0.00071 -0.00084
S28 -0.00046 -0.00047 0.00190
S29 0.00054 -0.00006 0.00107
S30 -0.00082 -0.00054 -0.00173
S31 -0.00099 -0.00215 -0.00126
S32 -0.00224 0.00188 -0.00110
Cl1 0.00157 0.00049 -0.00001
Cl2 0.00122 0.00075 0.00150
Cl3 -0.00114 -0.00187 0.00062
Cl4 -0.00042 -0.00296 0.00075
Cl5 0.00267 0.00120 0.00014
Cl6 0.00124 0.00119 0.00038
Cl7 -0.00187 -0.00075 0.00061
Cl8 0.00186 0.00090 0.00081
Ti1 -0.00220 0.00048 0.00028
Ti2 -0.03371 -0.02528 0.00343
Ti3 0.00172 0.00059 -0.00379
Ti4 0.00132 0.00260 0.00126
Ti5 -0.00071 0.00024 -0.00033
Ti6 -0.00223 -0.00062 0.00053
Ti7 -0.00656 -0.00901 0.00242
Ti8 -0.00113 0.00048 0.00153
V1 0.00062 -0.00045 -0.00132
V2 -0.00173 -0.00133 -0.00076
Nb1 -0.00158 0.00066 -0.00197
Nb2 0.00033 0.00052 -0.00030
Ta1 -0.00138 -0.00046 0.00131
Ta2 0.00096 -0.00031 0.00086

S10 moved by 0.00508 0.00207 0.01396
P1 -0.00211 0.00296 0.00226
P2 0.00021 0.00025 0.00292
S1 0.00143 0.00121 -0.00057
S2 -0.00427 -0.00660 0.00738
S3 -0.00333 0.00098 -0.00062
S4 0.00150 -0.00135 0.00123
S5 -0.00074 0.00009 0.00084
S6 0.00369 0.00125 -0.00051
S7 -0.00146 0.00289 0.00095
S8 0.00129 -0.00051 -0.00223
S9 0.00004 0.00010 -0.00011
S10 -0.05982 -0.00130 -0.05147
S11 -0.00044 -0.00036 -0.00049
S12 0.00591 0.00123 0.00213
S13 0.00153 0.00061 0.00054
S14 0.01192 -0.00141 -0.00063
S15 -0.00374 -0.00256 -0.00102
S16 -0.00143 -0.00145 -0.00275
S17 -0.00005 0.00016 0.00060
S18 -0.00090 0.00045 0.00420
S19 0.00026 -0.00035 -0.00088
S20 -0.00075 -0.00020 0.00076
S21 0.00057 0.00029 -0.00108
S22 0.00061 0.00147 -0.00282
S23 0.00141 0.00109 -0.00103
S24 -0.00141 0.00024 0.00038
S25 0.00057 0.00084 0.00022
S26 -0.00107 -0.00038 0.00073
S27 -0.00203 0.00130 0.00223
S28 -0.00031 -0.00050 0.00171
S29 0.00090 0.00001 0.00134
S30 -0.00062 -0.00009 -0.00147
S31 -0.00080 -0.00257 -0.00167
S32 0.00103 0.00000 0.00357
Cl1 0.00141 0.00057 -0.00024
Cl2 0.00118 0.00021 0.00146
Cl3 -0.00118 -0.00173 0.00031
Cl4 0.00220 0.00103 0.00045
Cl5 0.00252 0.00096 0.00018
Cl6 0.00444 0.00135 0.00437
Cl7 -0.00188 -0.00109 0.00057
Cl8 0.00177 0.00076 0.00022
Ti1 -0.00118 0.00078 0.00042
Ti2 0.00765 -0.00295 0.00895
Ti3 0.00314 -0.00019 -0.00272
Ti4 0.00137 0.00257 0.00182
Ti5 0.00012 0.00044 -0.00001
Ti6 -0.00223 -0.00014 0.00053
Ti7 0.03201 0.00053 0.01852
Ti8 0.00108 0.00032 0.00195
V1 0.00103 0.00062 -0.00038
V2 -0.00100 -0.00050 -0.00018
Nb1 -0.00126 -0.00080 -0.00326
Nb2 0.00063 -0.00130 -0.00109
Ta1 -0.00055 0.00015 0.00186
Ta2 0.00114 0.00064 0.00167

S10 moved by -0.00508 -0.00207 -0.01396
P1 -0.00181 -0.00177 0.00103
P2 0.00106 0.00101 -0.00394
S1 0.00190 0.00112 -0.00011
S2 -0.00057 0.00466 -0.00489
S3 0.00233 -0.00072 -0.00036
S4 0.00163 0.00135 -0.00055
S5 -0.00084 -0.00010 0.00081
S6 -0.00003 -0.00161 -0.00044
S7 0.00278 0.00072 0.00028
S8 -0.00163 -0.00160 0.00083
S9 0.00064 -0.00003 -0.00029
S10 0.05766 0.00098 0.05685
S11 0.00001 -0.00021 -0.00028
S12 -0.00737 -0.00131 0.00009
S13 0.00135 0.00108 0.00074
S14 -0.01017 -0.00043 -0.00121
S15 -0.00037 -0.00420 -0.00032
S16 -0.00102 -0.00093 -0.00194
S17 0.00037 -0.00004 -0.00008
S18 -0.00185 0.00148 -0.00206
S19 0.00061 -0.00016 -0.00095
S20 0.00047 -0.00017 -0.00204
S21 0.00115 0.00143 0.00069
S22 -0.00185 -0.00199 -0.00174
S23 0.00136 0.00133 -0.00101
S24 -0.00215 -0.00137 0.00087
S25 0.00096 0.00052 -0.00014
S26 -0.00092 0.00022 -0.00029
S27 0.00175 0.00026 -0.00241
S28 -0.00047 0.00167 -0.00062
S29 0.00024 -0.00017 0.00101
S30 -0.00088 -0.00050 -0.00179
S31 -0.00101 -0.00186 -0.00161
S32 -0.00217 0.00062 -0.00434
Cl1 0.00184 0.00050 0.00000
Cl2 0.00130 0.00080 0.00124
Cl3 -0.00103 -0.00174 0.00074
Cl4 0.00151 -0.00115 0.00092
Cl5 0.00235 0.00122 0.00012
Cl6 -0.00084 0.00074 -0.00133
Cl7 -0.00195 -0.00079 0.00047
Cl8 0.00177 0.00114 0.00071
Ti1 -0.00223 -0.00036 0.00035
Ti2 -0.00788 0.00179 -0.00973
Ti3 0.00022 0.00148 -0.00382
Ti4 0.00141 0.00228 0.00146
Ti5 -0.00049 0.00033 0.00061
Ti6 -0.00227 -0.00078 0.00091
Ti7 -0.03216 -0.00010 -0.02503
Ti8 0.00006 0.00012 0.00042
V1 0.00063 -0.00139 -0.00020
V2 -0.00173 -0.00135 -0.00080
Nb1 -0.00263 -0.00149 0.00058
Nb2 0.00146 -0.00147 0.00234
Ta1 -0.00146 0.00182 -0.00119
Ta2 0.00095 -0.00086 0.00148

S11 moved by 0.01500 -0.00023 -0.00017
P1 -0.00317 0.00148 0.00167
P2 0.00091 0.00142 -0.00019
S1 0.00138 0.00054 -0.00033
S2 -0.00243 0.00116 -0.00069
S3 -0.00181 0.00038 -0.00134
S4 0.00959 -0.00288 -0.00984
S5 -0.00140 -0.00001 0.00228
S6 0.00538 0.00608 -0.00095
S7 0.00066 0.00158 0.00093
S8 0.00056 0.00047 -0.00135
S9 0.00404 0.00640 0.00505
S10 -0.00143 -0.00020 0.00097
S11 -0.18510 -0.00118 0.00976
S12 -0.00075 0.00003 0.00076
S13 0.00291 -0.00060 0.00059
S14 -0.00016 -0.00050 -0.00112
S15 -0.00179 -0.00363 -0.00073
S16 0.00123 -0.00569 -0.00654
S17 -0.00224 -0.00022 0.00084
S18 -0.00152 0.00055 0.00148
S19 -0.00055 -0.00115 -0.00139
S20 -0.00022 -0.00104 0.00033
S21 0.00064 0.00779 -0.00089
S22 -0.00064 -0.00073 -0.00213
S23 0.01543 0.00817 -0.01064
S24 -0.00119 -0.00090 0.00057
S25 0.00050 0.00056 -0.00013
S26 -0.00040 -0.00159 0.00180
S27 -0.00053 0.00069 -0.00037
S28 0.00655 -0.01483 0.00451
S29 0.00048 0.00005 0.00127
S30 0.00597 -0.00114 0.00532
S31 -0.00267 -0.00095 -0.00491
S32 -0.00048 0.00007 -0.00054
Cl1 0.01278 -0.00614 0.00504
Cl2 0.00177 0.00003 0.00064
Cl3 -0.00207 -0.00255 0.00093
Cl4 0.00190 -0.00026 0.00045
Cl5 0.00233 0.00144 -0.00037
Cl6 0.00186 0.00052 0.00140
Cl7 -0.00169 -0.00106 -0.00036
Cl8 0.00513 -0.00254 -0.00138
Ti1 0.00918 0.00202 0.00996
Ti2 0.00149 -0.00196 0.00062
Ti3 0.00240 0.00247 -0.00422
Ti4 0.03209 -0.01056 -0.01042
Ti5 0.00050 0.00054 0.00119
Ti6 -0.00187 -0.00178 0.00302
Ti7 0.00133 0.00004 -0.00165
Ti8 0.00043 0.00035 0.00154
V1 0.00089 0.00014 0.00104
V2 -0.00121 -0.00032 -0.00010
Nb1 0.05569 -0.00249 0.00296
Nb2 0.00130 0.00100 -0.00239
Ta1 -0.00008 0.00207 0.00091
Ta2 0.02813 0.01883 -0.00282

S11 moved by -0.01500 0.00023 0.00017
P1 -0.00069 -0.00023 0.00161
P2 0.00044 -0.00029 -0.00090
S1 0.00195 0.00178 -0.00034
S2 -0.00227 -0.00298 0.00307
S3 0.00066 -0.00011 0.00038
S4 -0.00640 0.00266 0.01044
S5 -0.00016 0.00000 -0.00062
S6 -0.00172 -0.00629 0.00015
S7 0.00061 0.00204 0.00022
S8 -0.00078 -0.00267 -0.00019
S9 -0.00356 -0.00642 -0.00554
S10 -0.00129 0.00012 0.00130
S11 0.18116 -0.00002 -0.01151
S12 -0.00055 0.00018 0.00137
S13 0.00005 0.00241 0.00081
S14 0.00013 -0.00062 -0.00097
S15 -0.00237 -0.00312 -0.00066
S16 -0.00363 0.00326 0.00174
S17 0.00268 0.00051 -0.00040
S18 -0.00134 0.00117 0.00078
S19 0.00142 0.00072 -0.00052
S20 -0.00004 0.00061 -0.00127
S21 0.00114 -0.00623 0.00045
S22 -0.00057 0.00001 -0.00240
S23 -0.01290 -0.00587 0.00869
S24 -0.00237 -0.00020 0.00070
S25 0.00105 0.00082 0.00022
S26 -0.00153 0.00132 -0.00120
S27 0.00047 0.00089 0.00004
S28 -0.00725 0.01574 -0.00322
S29 0.00066 -0.00020 0.00105
S30 -0.00730 0.00055 -0.00827
S31 0.00088 -0.00347 0.00155
S32 -0.00096 0.00076 -0.00022
Cl1 -0.00977 0.00732 -0.00539
Cl2 0.00072 0.00097 0.00206
Cl3 -0.00012 -0.00099 0.00011
Cl4 0.00180 0.00016 0.00091
Cl5 0.00255 0.00075 0.00065
Cl6 0.00168 0.00158 0.00151
Cl7 -0.00212 -0.00085 0.00133
Cl8 -0.00161 0.00449 0.00237
Ti1 -0.01250 -0.00155 -0.00952
Ti2 -0.00178 0.00051 -0.00121
Ti3 0.00089 -0.00117 -0.00226
Ti4 -0.03087 0.01665 0.01494
Ti5 -0.00087 0.00018 -0.00062
Ti6 -0.00263 0.00087 -0.00149
Ti7 0.00104 -0.00026 -0.00161
Ti8 0.00074 0.00014 0.00093
V1 0.00075 -0.00085 -0.00159
V2 -0.00152 -0.00155 -0.00089
Nb1 -0.05487 -0.00001 -0.00595
Nb2 0.00085 -0.00356 0.00337
Ta1 -0.00193 -0.00013 -0.00020
Ta2 -0.02604 -0.01949 0.00622

S11 moved by 0.00504 0.01413 -0.00017
P1 -0.00224 -0.00009 0.00138
P2 0.00119 -0.00037 -0.00091
S1 0.00133 0.00002 -0.00014
S2 0.00042 -0.00048 0.00083
S3 -0.00181 0.00296 -0.00649
S4 0.00320 -0.00184 -0.00083
S5 -0.00093 -0.00063 0.00094
S6 0.01166 0.00234 -0.00147
S7 0.00063 0.00204 0.00032
S8 -0.00062 -0.00030 -0.00034
S9 0.00121 0.00467 0.00755
S10 -0.00107 -0.00019 0.00090
S11 -0.06413 -0.16453 -0.01009
S12 -0.00078 0.00021 0.00098
S13 0.00744 0.00704 0.00921
S14 -0.00052 -0.00031 -0.00086
S15 -0.00198 -0.00298 -0.00077
S16 0.00016 -0.00427 -0.00418
S17 0.00436 0.00974 -0.00348
S18 -0.00153 0.00089 0.00089
S19 -0.00048 0.00521 -0.00911
S20 -0.00079 -0.00017 0.00013
S21 0.00331 0.00605 -0.00234
S22 -0.00083 -0.00059 -0.00182
S23 0.01059 -0.00086 -0.00523
S24 -0.00200 -0.00038 0.00040
S25 0.00071 0.00131 -0.00063
S26 -0.00007 -0.00046 0.00038
S27 -0.00023 0.00144 -0.00153
S28 -0.01064 0.01127 0.00082
S29 0.00047 0.00045 0.00069
S30 0.00220 -0.00290 0.00031
S31 -0.00306 -0.00385 0.00318
S32 -0.00081 0.00073 -0.00062
Cl1 0.00105 0.00047 -0.00123
Cl2 0.00082 0.00046 0.00112
Cl3 -0.00383 0.00542 0.00114
Cl4 0.00166 -0.00012 0.00074
Cl5 0.00262 0.00048 -0.00032
Cl6 0.00141 0.00131 0.00163
Cl7 -0.00158 -0.00173 0.00046
Cl8 0.00062 -0.00004 0.00033
Ti1 0.00380 0.01100 0.00656
Ti2 0.00012 -0.00128 0.00068
Ti3 0.00235 -0.00029 -0.00255
Ti4 0.00013 0.01449 0.00584
Ti5 0.00043 -0.00041 0.00196
Ti6 -0.00127 0.00282 0.00088
Ti7 0.00127 -0.00041 -0.00135
Ti8 0.00083 0.00037 0.00154
V1 0.00142 -0.00092 -0.00021
V2 -0.00094 -0.00053 -0.00143
Nb1 0.01323 0.02096 0.00281
Nb2 0.00178 0.00055 0.00055
Ta1 0.00021 0.00056 0.00383
Ta2 0.01952 0.07570 -0.00104

S11 moved by -0.00504 -0.01413 0.00017
P1 -0.00164 0.00129 0.00190
P2 0.00017 0.00151 -0.00018
S1 0.00200 0.00227 -0.00052
S2 -0.00503 -0.00141 0.00160
S3 0.00064 -0.00262 0.00536
S4 -0.00022 0.00172 0.00168
S5 -0.00062 0.00065 0.00071
S6 -0.00776 -0.00262 0.00065
S7 0.00071 0.00155 0.00069
S8 0.00036 -0.00194 -0.00116
S9 -0.00064 -0.00472 -0.00819
S10 -0.00166 0.00011 0.00138
S11 0.06574 0.17130 0.00835
S12 -0.00050 0.00000 0.00116
S13 -0.00466 -0.00552 -0.00813
S14 0.00050 -0.00083 -0.00123
S15 -0.00223 -0.00360 -0.00073
S16 -0.00263 0.00189 -0.00050
S17 -0.00416 -0.00984 0.00405
S18 -0.00133 0.00082 0.00136
S19 0.00139 -0.00578 0.00748
S20 0.00054 -0.00024 -0.00108
S21 -0.00162 -0.00449 0.00195
S22 -0.00039 -0.00013 -0.00271
S23 -0.00803 0.00333 0.00324
S24 -0.00155 -0.00073 0.00087
S25 0.00082 0.00006 0.00070
S26 -0.00190 0.00027 0.00011
S27 0.00016 0.00005 0.00118
S28 0.00994 -0.01039 0.00043
S29 0.00067 -0.00062 0.00167
S30 -0.00374 0.00225 -0.00356
S31 0.00118 -0.00056 -0.00652
S32 -0.00064 0.00011 -0.00014
Cl1 0.00223 0.00054 0.00097
Cl2 0.00167 0.00057 0.00160
Cl3 0.00151 -0.00865 -0.00001
Cl4 0.00196 0.00003 0.00076
Cl5 0.00227 0.00167 0.00064
Cl6 0.00216 0.00077 0.00133
Cl7 -0.00222 -0.00025 0.00049
Cl8 0.00297 0.00190 0.00059
Ti1 -0.00725 -0.01066 -0.00574
Ti2 -0.00042 -0.00013 -0.00133
Ti3 0.00081 0.00156 -0.00380
Ti4 0.00259 -0.00987 -0.00249
Ti5 -0.00084 0.00118 -0.00142
Ti6 -0.00314 -0.00377 0.00062
Ti7 0.00112 0.00019 -0.00191
Ti8 0.00049 0.00011 0.00099
V1 0.00025 0.00022 -0.00033
V2 -0.00183 -0.00134 0.00047
Nb1 -0.01687 -0.02304 -0.00561
Nb2 0.00030 -0.00314 0.00048
Ta1 -0.00212 0.00139 -0.00315
Ta2 -0.01949 -0.08238 0.00501

S11 moved by 0.00508 0.00207 0.01396
P1 -0.00031 -0.00155 0.00257
P2 0.00051 0.00044 -0.00053
S1 0.00357 -0.00063 0.00156
S2 -0.00208 -0.00056 0.00061
S3 -0.00091 -0.00250 0.00215
S4 -0.00954 0.00426 0.00500
S5 -0.00179 0.00034 0.00238
S6 0.00336 0.00140 -0.00184
S7 0.00064 0.00157 0.00039
S8 -0.00023 -0.00169 -0.00019
S9 0.00083 0.00416 0.00140
S10 -0.00131 -0.00015 0.00098
S11 -0.05398 -0.03952 -0.10072
S12 -0.00084 0.00028 0.00117
S13 0.00429 0.00676 0.00506
S14 -0.00018 -0.00031 -0.00094
S15 -0.00187 -0.00344 -0.00086
S16 0.00043 -0.00320 -0.00525
S17 0.00140 0.00181 0.00079
S18 -0.00107 0.00072 0.00137
S19 -0.00075 -0.01086 0.00665
S20 0.00025 -0.00034 -0.00058
S21 0.00131 0.00187 0.00002
S22 -0.00095 -0.00026 -0.00225
S23 0.00104 0.00027 -0.00312
S24 -0.00179 -0.00067 0.00063
S25 0.00037 -0.00017 0.00068
S26 0.00162 -0.00076 0.00063
S27 -0.00032 -0.00033 0.00070
S28 0.00141 -0.00119 -0.00209
S29 0.00073 -0.00078 0.00130
S30 0.00922 -0.00109 0.00138
S31 -0.00367 -0.00064 0.00545
S32 -0.00068 0.00048 -0.00005
Cl1 0.00776 -0.00274 0.00079
Cl2 0.00051 0.00065 0.00143
Cl3 -0.00171 0.00043 0.00012
Cl4 0.00171 -0.00002 0.00064
Cl5 0.00227 0.00070 0.00045
Cl6 0.00183 0.00087 0.00132
Cl7 -0.00213 -0.00085 0.00123
Cl8 0.00031 0.00114 0.00085
Ti1 0.01142 0.00164 0.04101
Ti2 -0.00056 -0.00069 0.00054
Ti3 0.00197 0.00115 -0.00238
Ti4 -0.00175 0.01070 0.00880
Ti5 0.00116 0.00210 0.00201
Ti6 -0.00054 0.00047 0.00013
Ti7 0.00154 -0.00009 -0.00225
Ti8 0.00057 0.00046 0.00091
V1 0.00162 -0.00111 -0.00071
V2 -0.00160 -0.00062 -0.00020
Nb1 0.01740 0.00343 0.01899
Nb2 -0.00055 -0.00027 0.00050
Ta1 -0.00010 0.00497 -0.00185
Ta2 0.01022 0.02397 0.00326

S11 moved by -0.00508 -0.00207 -0.01396
P1 -0.00361 0.00282 0.00070
P2 0.00084 0.00068 -0.00056
S1 -0.00029 0.00306 -0.00235
S2 -0.00262 -0.00135 0.00190
S3 -0.00024 0.00284 -0.00314
S4 0.01279 -0.00450 -0.00435
S5 0.00022 -0.00038 -0.00079
S6 0.00020 -0.00184 0.00101
S7 0.00061 0.00207 0.00080
S8 0.00003 -0.00053 -0.00135
S9 -0.00025 -0.00415 -0.00172
S10 -0.00138 0.00016 0.00136
S11 0.05397 0.03853 0.10312
S12 -0.00046 -0.00010 0.00094
S13 -0.00137 -0.00522 -0.00389
S14 0.00023 -0.00076 -0.00111
S15 -0.00223 -0.00334 -0.00047
S16 -0.00290 0.00082 0.00058
S17 -0.00103 -0.00160 -0.00032
S18 -0.00178 0.00104 0.00088
S19 0.00162 0.01018 -0.00836
S20 -0.00050 -0.00004 -0.00044
S21 0.00044 -0.00016 -0.00049
S22 -0.00025 -0.00040 -0.00229
S23 0.00184 0.00214 0.00102
S24 -0.00178 -0.00043 0.00063
S25 0.00119 0.00156 -0.00059
S26 -0.00351 0.00053 -0.00009
S27 0.00025 0.00193 -0.00098
S28 -0.00228 0.00243 0.00320
S29 0.00040 0.00062 0.00103
S30 -0.01039 0.00051 -0.00449
S31 0.00181 -0.00365 -0.00855
S32 -0.00073 0.00033 -0.00072
Cl1 -0.00463 0.00384 -0.00106
Cl2 0.00197 0.00033 0.00127
Cl3 -0.00048 -0.00391 0.00093
Cl4 0.00203 -0.00010 0.00067
Cl5 0.00260 0.00150 -0.00016
Cl6 0.00168 0.00124 0.00157
Cl7 -0.00167 -0.00104 -0.00021
Cl8 0.00325 0.00074 0.00011
Ti1 -0.01588 -0.00120 -0.04358
Ti2 0.00018 -0.00087 -0.00115
Ti3 0.00135 0.00013 -0.00414
Ti4 0.00458 -0.00590 -0.00573
Ti5 -0.00156 -0.00135 -0.00141
Ti6 -0.00401 -0.00139 0.00138
Ti7 0.00077 -0.00013 -0.00111
Ti8 0.00051 0.00003 0.00151
V1 0.00006 0.00039 0.00018
V2 -0.00112 -0.00126 -0.00080
Nb1 -0.02113 -0.00557 -0.02183
Nb2 0.00266 -0.00241 0.00060
Ta1 -0.00197 -0.00311 0.00260
Ta2 -0.00799 -0.02374 0.00024

S12 moved by 0.01500 -0.00023 -0.00017
P1 0.00097 0.00364 0.00045
P2 0.00373 -0.00020 0.00268
S1 0.00202 0.00381 -0.00127
S2 -0.00265 -0.00125 0.00088
S3 0.00710 -0.00084 -0.01596
S4 0.00067 0.00012 -0.00015
S5 0.00398 0.00574 -0.00014
S6 0.00139 -0.00057 0.00179
S7 0.00272 -0.00291 -0.00365
S8 0.01181 -0.01047 0.00627
S9 0.00028 0.00016 -0.00050
S10 0.00248 0.00572 0.00605
S11 -0.00032 -0.00040 -0.00053
S12 -0.17520 0.01142 0.01037
S13 0.00134 0.00103 0.00070
S14 0.00072 -0.00176 -0.00211
S15 -0.00216 -0.00369 -0.00104
S16 -0.00170 -0.00183 -0.00135
S17 0.00011 -0.00020 0.00039
S18 -0.00173 0.00040 0.00093
S19 0.00034 -0.00041 -0.00103
S20 -0.00106 -0.00070 -0.00013
S21 0.00078 0.00094 -0.00004
S22 -0.00097 0.00174 -0.00303
S23 0.00138 0.00106 -0.00113
S24 -0.00225 0.00034 -0.00015
S25 0.00115 0.00024 0.00270
S26 -0.00091 -0.00021 0.00015
S27 0.00849 -0.01428 0.00084
S28 -0.00060 0.00050 0.00055
S29 0.00573 -0.00016 0.00701
S30 -0.00117 -0.00035 -0.00165
S31 -0.00061 -0.00405 -0.00315
S32 0.01132 0.00605 -0.01087
Cl1 0.00202 0.00074 -0.00066
Cl2 0.00031 0.00030 0.00173
Cl3 -0.00123 -0.00157 -0.00025
Cl4 0.00247 -0.00051 0.00039
Cl5 0.00290 0.00061 0.00045
Cl6 0.00241 0.00053 0.00090
Cl7 -0.00195 -0.00154 0.00078
Cl8 0.00085 0.00128 0.00023
Ti1 -0.00141 -0.00066 0.00138
Ti2 0.01610 0.00218 0.00977
Ti3 0.00137 0.00196 -0.00126
Ti4 0.00143 0.00244 0.00313
Ti5 0.00013 0.00113 -0.00068
Ti6 -0.00226 0.00103 0.00046
Ti7 0.01733 0.01013 -0.00019
Ti8 -0.00002 0.00096 0.00205
V1 0.03163 -0.01449 -0.01232
V2 -0.00140 -0.00056 -0.00020
Nb1 -0.00163 -0.00078 -0.00107
Nb2 0.00134 -0.00089 0.00077
Ta1 0.05123 -0.00116 -0.00118
Ta2 0.00123 0.00022 0.00189

S12 moved by -0.01500 0.00023 0.00017
P1 -0.00486 -0.00246 0.00287
P2 -0.00235 0.00134 -0.00383
S1 0.00125 -0.00157 0.00063
S2 -0.00213 -0.00065 0.00152
S3 -0.00831 0.00113 0.01514
S4 0.00248 -0.00024 0.00085
S5 -0.00567 -0.00593 0.00175
S6 0.00215 0.00015 -0.00258
S7 -0.00150 0.00658 0.00486
S8 -0.01187 0.00809 -0.00765
S9 0.00040 -0.00011 0.00012
S10 -0.00506 -0.00574 -0.00372
S11 -0.00012 -0.00018 -0.00021
S12 0.17804 -0.01066 -0.00780
S13 0.00154 0.00064 0.00059
S14 -0.00088 0.00052 -0.00008
S15 -0.00190 -0.00309 -0.00028
S16 -0.00076 -0.00056 -0.00334
S17 0.00025 0.00033 0.00011
S18 -0.00118 0.00125 0.00134
S19 0.00053 -0.00010 -0.00081
S20 0.00082 0.00027 -0.00079
S21 0.00094 0.00075 -0.00040
S22 -0.00026 -0.00241 -0.00152
S23 0.00139 0.00136 -0.00089
S24 -0.00132 -0.00146 0.00142
S25 0.00037 0.00117 -0.00271
S26 -0.00108 0.00003 0.00034
S27 -0.00861 0.01604 -0.00116
S28 -0.00019 0.00063 0.00060
S29 -0.00473 -0.00007 -0.00483
S30 -0.00032 -0.00028 -0.00159
S31 -0.00114 -0.00040 -0.00011
S32 -0.01258 -0.00510 0.00993
Cl1 0.00123 0.00032 0.00043
Cl2 0.00215 0.00074 0.00098
Cl3 -0.00097 -0.00190 0.00133
Cl4 0.00129 0.00038 0.00091
Cl5 0.00195 0.00158 -0.00014
Cl6 0.00110 0.00158 0.00200
Cl7 -0.00186 -0.00033 0.00028
Cl8 0.00270 0.00063 0.00075
Ti1 -0.00200 0.00109 -0.00060
Ti2 -0.01641 -0.00352 -0.01035
Ti3 0.00192 -0.00063 -0.00525
Ti4 0.00131 0.00242 0.00010
Ti5 -0.00058 -0.00036 0.00126
Ti6 -0.00227 -0.00195 0.00096
Ti7 -0.01496 -0.01031 -0.00297
Ti8 0.00102 -0.00046 0.00037
V1 -0.02858 0.01268 0.01084
V2 -0.00133 -0.00133 -0.00081
Nb1 -0.00226 -0.00140 -0.00169
Nb2 0.00075 -0.00170 0.00029
Ta1 -0.05833 0.00356 0.00233
Ta2 0.00084 -0.00039 0.00125

S12 moved by 0.00504 0.01413 -0.00017
P1 -0.00099 0.00014 0.00255
P2 0.00208 0.00013 0.00047
S1 0.00410 0.00237 -0.00073
S2 -0.00227 -0.00071 0.00091
S3 0.00182 -0.00313 -0.00390
S4 0.00162 0.00291 -0.00565
S5 0.00955 0.00285 -0.00036
S6 0.00172 -0.00082 -0.00052
S7 0.00206 -0.00188 -0.00148
S8 -0.00161 -0.00305 -0.00134
S9 0.00061 0.00016 -0.00050
S10 0.00018 0.00318 0.00387
S11 -0.00032 -0.00020 -0.00024
S12 -0.05230 -0.12027 -0.01949
S13 0.00112 0.00113 0.00074
S14 0.00150 0.00427 0.00194
S15 -0.00250 -0.00387 -0.00057
S16 -0.00128 -0.00164 -0.00258
S17 0.00022 -0.00010 0.00016
S18 0.00157 0.00453 -0.00290
S19 0.00010 -0.00004 -0.00096
S20 -0.00151 0.00272 -0.00367
S21 0.00075 0.00117 0.00025
S22 -0.00121 0.00098 -0.00340
S23 0.00127 0.00150 -0.00092
S24 -0.00184 -0.00029 0.00062
S25 0.00091 0.00027 0.00108
S26 -0.00123 0.00107 -0.00127
S27 -0.01014 0.01244 0.00037
S28 -0.00061 0.00182 -0.00096
S29 0.00306 -0.00104 0.00281
S30 -0.00075 -0.00011 -0.00252
S31 -0.00221 -0.00249 -0.00109
S32 0.00647 0.00249 -0.00547
Cl1 0.00158 0.00050 -0.00014
Cl2 -0.00103 0.00491 0.00291
Cl3 -0.00117 -0.00198 0.00021
Cl4 0.00189 0.00019 0.00066
Cl5 0.00228 0.00156 0.00009
Cl6 0.00250 0.00070 0.00110
Cl7 -0.00263 -0.00032 0.00073
Cl8 0.00097 0.00158 0.00222
Ti1 -0.00225 -0.00097 0.00192
Ti2 0.00916 0.01277 0.01145
Ti3 0.00107 0.00209 -0.00210
Ti4 0.00188 0.00205 0.00125
Ti5 0.00036 0.00146 0.00013
Ti6 -0.00096 -0.00162 0.00016
Ti7 0.01360 0.04716 0.00566
Ti8 0.00162 0.00070 -0.00025
V1 -0.00236 0.01031 0.00589
V2 -0.00135 -0.00132 -0.00030
Nb1 -0.00157 -0.00324 0.00313
Nb2 0.00232 -0.00375 0.00609
Ta1 0.01289 0.02148 0.00191
Ta2 0.00131 -0.00076 0.00209

S12 moved by -0.00504 -0.01413 0.00017
P1 -0.00296 0.00107 0.00076
P2 -0.00069 0.00101 -0.00154
S1 -0.00090 -0.00003 0.00006
S2 -0.00250 -0.00114 0.00153
S3 -0.00286 0.00343 0.00271
S4 0.00152 -0.00317 0.00654
S5 -0.01142 -0.00301 0.00199
S6 0.00185 0.00041 -0.00030
S7 -0.00079 0.00549 0.00263
S8 0.00127 0.00090 -0.00023
S9 0.00006 -0.00011 0.00013
S10 -0.00273 -0.00319 -0.00140
S11 -0.00013 -0.00039 -0.00051
S12 0.04998 0.11590 0.02233
S13 0.00175 0.00054 0.00053
S14 -0.00149 -0.00525 -0.00380
S15 -0.00163 -0.00291 -0.00078
S16 -0.00117 -0.00074 -0.00211
S17 0.00013 0.00023 0.00035
S18 -0.00440 -0.00264 0.00509
S19 0.00077 -0.00047 -0.00088
S20 0.00123 -0.00311 0.00260
S21 0.00097 0.00052 -0.00069
S22 0.00008 -0.00161 -0.00117
S23 0.00150 0.00091 -0.00111
S24 -0.00173 -0.00083 0.00065
S25 0.00063 0.00110 -0.00098
S26 -0.00077 -0.00126 0.00177
S27 0.00998 -0.01068 -0.00071
S28 -0.00018 -0.00071 0.00212
S29 -0.00193 0.00088 -0.00044
S30 -0.00073 -0.00052 -0.00070
S31 0.00042 -0.00192 -0.00215
S32 -0.00774 -0.00164 0.00457
Cl1 0.00169 0.00055 -0.00009
Cl2 0.00354 -0.00401 -0.00025
Cl3 -0.00103 -0.00149 0.00084
Cl4 0.00184 -0.00031 0.00066
Cl5 0.00259 0.00063 0.00022
Cl6 0.00104 0.00139 0.00180
Cl7 -0.00117 -0.00157 0.00030
Cl8 0.00258 0.00033 -0.00126
Ti1 -0.00112 0.00139 -0.00112
Ti2 -0.00944 -0.01433 -0.01225
Ti3 0.00222 -0.00077 -0.00439
Ti4 0.00091 0.00280 0.00199
Ti5 -0.00076 -0.00067 0.00044
Ti6 -0.00356 0.00070 0.00128
Ti7 -0.01002 -0.04326 -0.00921
Ti8 -0.00052 -0.00019 0.00268
V1 0.00417 -0.01091 -0.00655
V2 -0.00138 -0.00056 -0.00070
Nb1 -0.00234 0.00106 -0.00601
Nb2 -0.00020 0.00115 -0.00505
Ta1 -0.01515 -0.01958 -0.00118
Ta2 0.00078 0.00059 0.00106

S12 moved by 0.00508 0.00207 0.01396
P1 -0.00060 0.00155 0.00107
P2 0.00158 0.00133 -0.00117
S1 0.00183 0.00214 -0.00088
S2 0.00072 -0.00442 0.00552
S3 -0.01078 0.00246 0.01117
S4 0.00015 -0.00280 0.00370
S5 0.00164 0.00145 -0.00045
S6 0.00106 -0.00113 0.00114
S7 0.00176 -0.00047 -0.00286
S8 0.00702 -0.00572 0.00200
S9 0.00041 -0.00008 -0.00036
S10 0.00009 0.00312 0.00379
S11 -0.00054 -0.00030 -0.00018
S12 -0.05292 -0.03918 -0.11519
S13 0.00125 0.00128 0.00085
S14 0.00150 0.00333 0.00333
S15 -0.00267 -0.00337 -0.00119
S16 -0.00129 -0.00113 -0.00206
S17 0.00045 -0.00023 0.00042
S18 -0.00130 0.00055 0.00134
S19 0.00034 -0.00012 -0.00086
S20 -0.00006 -0.00574 0.00330
S21 0.00053 0.00097 0.00008
S22 -0.00074 -0.00055 -0.00291
S23 0.00127 0.00134 -0.00075
S24 -0.00182 -0.00078 0.00025
S25 0.00325 0.00051 0.00145
S26 -0.00122 -0.00141 0.00156
S27 0.00227 -0.00277 -0.00282
S28 -0.00062 -0.00081 0.00211
S29 0.01104 -0.00084 0.00415
S30 -0.00079 -0.00119 -0.00124
S31 -0.00220 -0.00173 -0.00202
S32 -0.00212 -0.00038 -0.00221
Cl1 0.00148 0.00050 0.00039
Cl2 0.00042 0.00230 0.00166
Cl3 -0.00173 -0.00155 0.00088
Cl4 0.00251 -0.00030 0.00046
Cl5 0.00238 0.00111 0.00009
Cl6 0.00183 0.00118 0.00157
Cl7 -0.00193 -0.00120 0.00025
Cl8 -0.00048 0.00326 0.00464
Ti1 -0.00126 0.00019 0.00152
Ti2 0.01272 0.01344 0.04562
Ti3 0.00290 -0.00082 -0.00229
Ti4 0.00264 0.00167 0.00056
Ti5 -0.00073 0.00171 -0.00104
Ti6 -0.00175 -0.00089 0.00047
Ti7 0.01065 0.01387 0.01001
Ti8 0.00000 0.00091 0.00251
V1 -0.00234 0.00737 0.00928
V2 -0.00134 -0.00074 -0.00090
Nb1 -0.00061 0.00414 -0.00463
Nb2 0.00147 0.00297 -0.00215
Ta1 0.01337 0.00570 0.02012
Ta2 0.00131 0.00034 0.00089

S12 moved by -0.00508 -0.00207 -0.01396
P1 -0.00329 -0.00031 0.00223
P2 -0.00025 -0.00019 0.00004
S1 0.00147 0.00023 0.00018
S2 -0.00544 0.00248 -0.00288
S3 0.00955 -0.00219 -0.01198
S4 0.00296 0.00255 -0.00294
S5 -0.00320 -0.00145 0.00209
S6 0.00259 0.00069 -0.00190
S7 -0.00050 0.00409 0.00404
S8 -0.00711 0.00337 -0.00347
S9 0.00026 0.00014 -0.00001
S10 -0.00265 -0.00306 -0.00153
S11 0.00010 -0.00030 -0.00056
S12 0.05057 0.03938 0.11268
S13 0.00162 0.00040 0.00042
S14 -0.00155 -0.00424 -0.00534
S15 -0.00144 -0.00342 -0.00015
S16 -0.00118 -0.00126 -0.00263
S17 -0.00010 0.00037 0.00008
S18 -0.00161 0.00114 0.00097
S19 0.00053 -0.00039 -0.00098
S20 -0.00018 0.00547 -0.00437
S21 0.00118 0.00071 -0.00052
S22 -0.00045 -0.00016 -0.00162
S23 0.00149 0.00107 -0.00127
S24 -0.00175 -0.00035 0.00102
S25 -0.00181 0.00089 -0.00137
S26 -0.00077 0.00124 -0.00108
S27 -0.00221 0.00418 0.00255
S28 -0.00017 0.00195 -0.00099
S29 -0.01022 0.00063 -0.00194
S30 -0.00070 0.00059 -0.00200
S31 0.00044 -0.00269 -0.00121
S32 0.00055 0.00119 0.00153
Cl1 0.00178 0.00056 -0.00060
Cl2 0.00205 -0.00129 0.00105
Cl3 -0.00046 -0.00193 0.00018
Cl4 0.00126 0.00018 0.00084
Cl5 0.00249 0.00108 0.00022
Cl6 0.00169 0.00093 0.00132
Cl7 -0.00187 -0.00069 0.00079
Cl8 0.00409 -0.00142 -0.00380
Ti1 -0.00212 0.00023 -0.00072
Ti2 -0.01177 -0.01447 -0.04214
Ti3 0.00042 0.00212 -0.00422
Ti4 0.00009 0.00320 0.00266
Ti5 0.00029 -0.00093 0.00161
Ti6 -0.00276 -0.00002 0.00095
Ti7 -0.00820 -0.01428 -0.01325
Ti8 0.00103 -0.00040 -0.00005
V1 0.00416 -0.00819 -0.00969
V2 -0.00138 -0.00114 -0.00011
Nb1 -0.00326 -0.00635 0.00186
Nb2 0.00060 -0.00565 0.00321
Ta1 -0.01563 -0.00378 -0.01942
Ta2 0.00078 -0.00051 0.00223

S13 moved by 0.01500 -0.00023 -0.00017
P1 -0.00141 0.00136 0.00030
P2 0.00068 0.00063 -0.00046
S1 0.00384 0.00052 0.00112
S2 -0.00251 -0.00043 0.00129
S3 -0.00137 -0.00090 -0.00016
S4 0.00588 0.00506 0.00118
S5 -0.00228 0.00066 0.00256
S6 0.00220 -0.00041 -0.00020
S7 0.00044 0.00175 0.00054
S8 0.00003 -0.00157 -0.00085
S9 0.18529 -0.06813 -0.05538
S10 -0.00190 -0.00002 0.00138
S11 0.00131 0.00531 0.00108
S12 -0.00075 -0.00018 0.00096
S13 -0.21553 0.06773 0.06607
S14 0.00072 0.00065 -0.00084
S15 -0.00331 -0.00391 -0.00094
S16 0.00094 -0.00276 -0.00267
S17 0.00183 -0.00108 0.00256
S18 -0.00181 0.00097 0.00125
S19 0.00019 0.00030 0.00172
S20 -0.00024 -0.00023 -0.00073
S21 -0.00127 0.00199 0.00107
S22 -0.00005 -0.00029 -0.00137
S23 0.00065 0.00060 -0.00256
S24 -0.00183 -0.00066 0.00040
S25 0.00076 0.00044 0.00027
S26 -0.00125 0.00005 0.00064
S27 -0.00029 0.00068 0.00008
S28 0.00394 0.00224 0.00901
S29 0.00058 -0.00016 0.00139
S30 0.00007 -0.00004 -0.00182
S31 -0.00116 -0.00224 -0.00142
S32 -0.00064 0.00029 -0.00050
Cl1 0.00169 -0.00104 -0.00113
Cl2 0.00107 0.00045 0.00145
Cl3 -0.00126 -0.00178 0.00044
Cl4 0.00371 -0.00049 0.00030
Cl5 0.00229 0.00113 0.00036
Cl6 0.00172 0.00112 0.00129
Cl7 -0.00273 -0.00109 -0.00005
Cl8 0.00180 0.00081 0.00025
Ti1 0.00529 -0.00188 -0.00201
Ti2 0.00068 -0.00068 0.00001
Ti3 0.00192 0.00154 -0.00307
Ti4 0.00287 0.00267 0.00188
Ti5 -0.00051 0.00036 -0.00001
Ti6 -0.00118 -0.00072 0.00168
Ti7 0.00123 0.00069 -0.00149
Ti8 0.00278 -0.00010 0.00083
V1 0.00094 -0.00029 -0.00036
V2 -0.00086 -0.00154 0.00024
Nb1 -0.00404 -0.00084 -0.00051
Nb2 0.00202 -0.00113 0.00103
Ta1 -0.00078 0.00187 -0.00074
Ta2 0.00962 -0.00724 -0.02532

S13 moved by -0.01500 0.00023 0.00017
P1 -0.00251 -0.00008 0.00299
P2 0.00067 0.00049 -0.00064
S1 -0.00059 0.00184 -0.00189
S2 -0.00223 -0.00146 0.00118
S3 0.00027 0.00122 -0.00085
S4 -0.00262 -0.00513 -0.00042
S5 0.00074 -0.00071 -0.00100
S6 0.00137 -0.00001 -0.00064
S7 0.00083 0.00190 0.00062
S8 -0.00029 -0.00065 -0.00066
S9 -0.19681 0.07333 0.05969
S10 -0.00081 -0.00009 0.00087
S11 -0.00180 -0.00607 -0.00186
S12 -0.00054 0.00040 0.00118
S13 0.23001 -0.07107 -0.06921
S14 -0.00076 -0.00181 -0.00128
S15 -0.00080 -0.00278 -0.00043
S16 -0.00338 0.00035 -0.00201
S17 -0.00151 0.00126 -0.00215
S18 -0.00106 0.00075 0.00102
S19 0.00064 -0.00083 -0.00366
S20 -0.00001 -0.00018 -0.00024
S21 0.00301 -0.00028 -0.00154
S22 -0.00115 -0.00043 -0.00318
S23 0.00208 0.00179 0.00049
S24 -0.00174 -0.00045 0.00086
S25 0.00079 0.00094 -0.00019
S26 -0.00075 -0.00023 -0.00013
S27 0.00024 0.00090 -0.00039
S28 -0.00466 -0.00107 -0.00778
S29 0.00054 0.00000 0.00094
S30 -0.00155 -0.00058 -0.00141
S31 -0.00064 -0.00222 -0.00185
S32 -0.00082 0.00056 -0.00025
Cl1 0.00154 0.00213 0.00094
Cl2 0.00141 0.00055 0.00125
Cl3 -0.00095 -0.00168 0.00062
Cl4 0.00007 0.00036 0.00103
Cl5 0.00258 0.00105 -0.00005
Cl6 0.00182 0.00100 0.00161
Cl7 -0.00105 -0.00082 0.00108
Cl8 0.00176 0.00109 0.00070
Ti1 -0.00861 0.00211 0.00284
Ti2 -0.00098 -0.00070 -0.00064
Ti3 0.00138 -0.00030 -0.00341
Ti4 -0.00012 0.00223 0.00135
Ti5 0.00013 0.00039 0.00062
Ti6 -0.00331 -0.00017 -0.00024
Ti7 0.00117 -0.00092 -0.00169
Ti8 -0.00160 0.00054 0.00158
V1 0.00073 -0.00042 -0.00019
V2 -0.00186 -0.00033 -0.00120
Nb1 0.00019 -0.00134 -0.00228
Nb2 0.00013 -0.00147 0.00001
Ta1 -0.00124 0.00000 0.00150
Ta2 -0.00729 0.00709 0.02842

S13 moved by 0.00504 0.01413 -0.00017
P1 -0.00141 0.00097 0.00086
P2 0.00092 0.00013 -0.00064
S1 0.00131 0.00356 0.00039
S2 -0.00225 -0.00089 0.00104
S3 0.00077 0.00115 -0.00092
S4 0.00641 0.00413 0.00061
S5 0.00041 -0.00095 -0.00280
S6 0.00161 -0.00056 -0.00041
S7 0.00056 0.00204 0.00059
S8 -0.00035 -0.00109 -0.00060
S9 0.01147 -0.00764 -0.00392
S10 -0.00078 -0.00101 0.00094
S11 -0.00094 0.00847 0.00572
S12 -0.00050 0.00021 0.00135
S13 -0.01063 -0.07257 -0.00723
S14 0.00079 0.00451 -0.00021
S15 -0.00244 -0.00342 -0.00056
S16 -0.00061 -0.00183 -0.00229
S17 -0.00250 -0.00111 0.00325
S18 -0.00155 0.00089 0.00084
S19 0.00072 0.00009 -0.00149
S20 -0.00060 -0.00014 -0.00054
S21 0.00125 0.00716 -0.01403
S22 -0.00030 -0.00013 -0.00120
S23 0.00190 -0.00006 -0.00031
S24 -0.00191 -0.00040 0.00060
S25 0.00123 0.00185 -0.00084
S26 -0.00127 -0.00025 0.00028
S27 -0.00006 0.00136 -0.00097
S28 0.00093 -0.00030 0.00358
S29 0.00045 0.00071 0.00087
S30 -0.00028 -0.00012 -0.00152
S31 -0.00111 -0.00252 -0.00126
S32 -0.00072 0.00048 -0.00057
Cl1 0.00173 0.00155 0.00021
Cl2 0.00128 0.00044 0.00134
Cl3 -0.00109 -0.00156 0.00064
Cl4 0.00253 -0.00028 0.00054
Cl5 0.00253 0.00095 0.00010
Cl6 0.00169 0.00117 0.00155
Cl7 -0.00204 -0.00087 0.00034
Cl8 0.00153 0.00103 0.00061
Ti1 -0.00980 0.04598 0.00407
Ti2 0.00026 -0.00029 -0.00053
Ti3 0.00171 0.00012 -0.00326
Ti4 0.00288 0.00249 0.00044
Ti5 -0.00086 0.00089 0.00213
Ti6 -0.00234 0.00000 0.00126
Ti7 0.00116 -0.00002 -0.00163
Ti8 0.00054 0.00047 0.00138
V1 0.00087 -0.00042 -0.00027
V2 -0.00156 -0.00149 -0.00073
Nb1 -0.00332 -0.00013 -0.00075
Nb2 0.00161 -0.00053 0.00102
Ta1 -0.00173 -0.00229 0.00233
Ta2 0.00191 0.01003 0.01063

S13 moved by -0.00504 -0.01413 0.00017
P1 -0.00249 0.00025 0.00240
P2 0.00042 0.00100 -0.00044
S1 0.00199 -0.00119 -0.00114
S2 -0.00246 -0.00103 0.00148
S3 -0.00193 -0.00078 -0.00010
S4 -0.00318 -0.00436 0.00012
S5 -0.00198 0.00087 0.00433
S6 0.00194 0.00014 -0.00037
S7 0.00071 0.00158 0.00055
S8 0.00016 -0.00115 -0.00096
S9 -0.00919 0.00712 0.00308
S10 -0.00192 0.00108 0.00144
S11 0.00054 -0.00887 -0.00630
S12 -0.00080 -0.00004 0.00075
S13 0.01244 0.07196 0.00948
S14 -0.00075 -0.00578 -0.00186
S15 -0.00168 -0.00328 -0.00082
S16 -0.00185 -0.00056 -0.00237
S17 0.00291 0.00123 -0.00279
S18 -0.00129 0.00088 0.00140
S19 0.00011 -0.00061 -0.00033
S20 0.00036 -0.00025 -0.00047
S21 0.00045 -0.00553 0.01381
S22 -0.00090 -0.00054 -0.00335
S23 0.00090 0.00242 -0.00174
S24 -0.00167 -0.00071 0.00066
S25 0.00032 -0.00047 0.00093
S26 -0.00072 0.00007 0.00022
S27 -0.00003 0.00020 0.00067
S28 -0.00175 0.00143 -0.00242
S29 0.00067 -0.00088 0.00147
S30 -0.00121 -0.00050 -0.00172
S31 -0.00074 -0.00192 -0.00202
S32 -0.00067 0.00031 -0.00020
Cl1 0.00150 -0.00051 -0.00042
Cl2 0.00119 0.00057 0.00137
Cl3 -0.00112 -0.00190 0.00041
Cl4 0.00123 0.00013 0.00081
Cl5 0.00235 0.00123 0.00020
Cl6 0.00183 0.00092 0.00136
Cl7 -0.00176 -0.00106 0.00066
Cl8 0.00201 0.00088 0.00035
Ti1 0.00573 -0.04234 -0.00349
Ti2 -0.00069 -0.00129 -0.00009
Ti3 0.00159 0.00114 -0.00321
Ti4 -0.00003 0.00240 0.00280
Ti5 0.00048 -0.00016 -0.00151
Ti6 -0.00213 -0.00090 0.00021
Ti7 0.00113 -0.00020 -0.00182
Ti8 0.00060 0.00003 0.00108
V1 0.00079 -0.00028 -0.00026
V2 -0.00119 -0.00039 -0.00027
Nb1 -0.00057 -0.00205 -0.00197
Nb2 0.00049 -0.00211 0.00005
Ta1 -0.00027 0.00421 -0.00157
Ta2 0.00019 -0.01040 -0.00803

S13 moved by 0.00508 0.00207 0.01396
P1 -0.00134 0.00010 0.00032
P2 0.00057 0.00052 -0.00053
S1 0.00189 0.00027 0.00195
S2 -0.00260 -0.00106 0.00097
S3 -0.00118 0.00008 -0.00098
S4 0.00142 0.00162 -0.00042
S5 -0.00074 -0.00479 0.00114
S6 0.00175 -0.00040 -0.00033
S7 0.00067 0.00166 0.00032
S8 -0.00035 -0.00117 -0.00046
S9 0.00197 -0.00170 -0.01104
S10 -0.00096 -0.00072 0.00104
S11 0.00022 0.01151 0.00420
S12 -0.00060 0.00011 0.00125
S13 -0.00317 -0.02174 -0.09261
S14 -0.00006 0.00187 -0.00062
S15 -0.00249 -0.00375 -0.00084
S16 0.00010 -0.00182 -0.00300
S17 -0.00050 -0.00069 -0.00159
S18 -0.00086 0.00066 0.00042
S19 0.00692 -0.00132 0.00303
S20 0.00002 0.00018 -0.00063
S21 0.00125 -0.00631 0.00756
S22 0.00002 0.00085 0.00161
S23 -0.00048 0.00443 0.00228
S24 -0.00190 -0.00051 0.00059
S25 0.00057 0.00026 0.00056
S26 -0.00060 -0.00035 0.00000
S27 0.00007 0.00031 0.00010
S28 0.00719 0.00104 0.00580
S29 0.00076 -0.00040 0.00141
S30 -0.00085 -0.00018 -0.00188
S31 -0.00080 -0.00150 -0.00084
S32 -0.00078 0.00045 -0.00026
Cl1 0.00142 0.00110 -0.00084
Cl2 0.00098 0.00074 0.00169
Cl3 -0.00112 -0.00131 0.00024
Cl4 0.00261 -0.00033 0.00047
Cl5 0.00235 0.00083 0.00057
Cl6 0.00168 0.00115 0.00146
Cl7 -0.00202 -0.00092 0.00084
Cl8 0.00133 0.00131 0.00067
Ti1 -0.00168 0.00861 0.00990
Ti2 0.00032 -0.00047 -0.00041
Ti3 0.00174 0.00061 -0.00248
Ti4 0.00254 0.00073 0.00189
Ti5 -0.00003 0.00083 -0.00070
Ti6 -0.00251 -0.00058 -0.00115
Ti7 0.00129 -0.00006 -0.00205
Ti8 0.00069 0.00053 0.00118
V1 0.00108 -0.00074 -0.00078
V2 -0.00111 -0.00123 -0.00045
Nb1 -0.00343 -0.00044 0.00069
Nb2 0.00130 -0.00193 0.00159
Ta1 0.00001 0.00287 -0.00025
Ta2 -0.01250 0.01123 0.06944

S13 moved by -0.00508 -0.00207 -0.01396
P1 -0.00257 0.00112 0.00295
P2 0.00078 0.00060 -0.00056
S1 0.00146 0.00200 -0.00261
S2 -0.00213 -0.00085 0.00152
S3 0.00003 0.00018 0.00001
S4 0.00168 -0.00185 0.00115
S5 -0.00084 0.00494 0.00049
S6 0.00181 -0.00002 -0.00048
S7 0.00060 0.00196 0.00084
S8 0.00013 -0.00105 -0.00106
S9 0.00013 0.00121 0.01015
S10 -0.00174 0.00068 0.00128
S11 -0.00058 -0.01170 -0.00485
S12 -0.00070 0.00009 0.00088
S13 0.00545 0.02339 0.08980
S14 0.00007 -0.00296 -0.00144
S15 -0.00164 -0.00301 -0.00052
S16 -0.00256 -0.00057 -0.00167
S17 0.00087 0.00075 0.00210
S18 -0.00201 0.00108 0.00182
S19 -0.00593 0.00080 -0.00467
S20 -0.00025 -0.00057 -0.00037
S21 0.00043 0.00787 -0.00782
S22 -0.00126 -0.00160 -0.00632
S23 0.00319 -0.00199 -0.00435
S24 -0.00168 -0.00059 0.00068
S25 0.00098 0.00110 -0.00046
S26 -0.00136 0.00016 0.00048
S27 -0.00013 0.00125 -0.00039
S28 -0.00791 0.00003 -0.00472
S29 0.00037 0.00023 0.00094
S30 -0.00067 -0.00045 -0.00136
S31 -0.00099 -0.00293 -0.00241
S32 -0.00065 0.00037 -0.00051
Cl1 0.00182 -0.00004 0.00061
Cl2 0.00149 0.00026 0.00101
Cl3 -0.00109 -0.00216 0.00082
Cl4 0.00117 0.00017 0.00082
Cl5 0.00251 0.00135 -0.00027
Cl6 0.00185 0.00095 0.00144
Cl7 -0.00177 -0.00098 0.00018
Cl8 0.00222 0.00059 0.00028
Ti1 -0.00165 -0.00819 -0.00924
Ti2 -0.00067 -0.00101 -0.00021
Ti3 0.00156 0.00069 -0.00400
Ti4 0.00026 0.00414 0.00136
Ti5 -0.00038 -0.00006 0.00129
Ti6 -0.00198 -0.00033 0.00258
Ti7 0.00105 -0.00016 -0.00126
Ti8 0.00038 -0.00001 0.00126
V1 0.00060 0.00002 0.00022
V2 -0.00162 -0.00068 -0.00058
Nb1 -0.00046 -0.00164 -0.00348
Nb2 0.00080 -0.00069 -0.00040
Ta1 -0.00201 -0.00089 0.00092
Ta2 0.01354 -0.01097 -0.06182

S14 moved by 0.01500 -0.00023 -0.00017
P1 -0.00261 0.00178 0.00150
P2 0.00001 0.00067 0.00068
S1 0.00150 0.00137 -0.00033
S2 0.00086 -0.00008 0.00264
S3 0.00287 0.00823 0.00014
S4 0.00151 -0.00185 0.00114
S5 -0.00035 0.00001 0.00135
S6 0.00010 0.00128 0.00176
S7 0.00183 0.00070 -0.00006
S8 0.00226 -0.00325 -0.00268
S9 -0.00048 0.00000 0.00015
S10 0.19921 -0.06103 -0.05120
S11 -0.00039 -0.00079 -0.00045
S12 0.00020 0.00134 0.00214
S13 0.00219 0.00128 0.00017
S14 -0.22250 0.07752 0.06631
S15 -0.00288 -0.00217 -0.00082
S16 -0.00134 -0.00110 -0.00182
S17 -0.00056 0.00032 0.00017
S18 0.00180 0.00239 0.00166
S19 0.00028 -0.00043 -0.00139
S20 -0.00017 0.00032 -0.00245
S21 0.00143 0.00035 0.00014
S22 -0.00233 0.00211 -0.00116
S23 0.00143 0.00093 -0.00125
S24 -0.00186 -0.00005 0.00063
S25 0.00067 0.00079 0.00023
S26 -0.00094 -0.00034 0.00001
S27 0.00362 0.00275 0.00783
S28 -0.00045 0.00086 0.00078
S29 0.00098 0.00029 0.00113
S30 -0.00110 -0.00008 -0.00146
S31 -0.00085 -0.00244 -0.00184
S32 0.00164 -0.00176 -0.00212
Cl1 0.00154 -0.00005 -0.00010
Cl2 0.00122 0.00045 0.00128
Cl3 -0.00101 -0.00226 0.00077
Cl4 -0.00097 -0.00033 0.00047
Cl5 0.00222 0.00106 -0.00054
Cl6 -0.00096 0.00085 0.00107
Cl7 -0.00180 -0.00087 -0.00020
Cl8 0.00176 0.00087 0.00041
Ti1 -0.00052 0.00109 0.00017
Ti2 0.00180 -0.03172 0.00510
Ti3 0.00366 0.00169 -0.00475
Ti4 0.00146 0.00291 0.00172
Ti5 0.00089 0.00039 0.00129
Ti6 -0.00218 -0.00029 0.00123
Ti7 0.00340 0.00033 -0.03388
Ti8 0.00366 -0.00107 0.00447
V1 0.00128 -0.00009 -0.00003
V2 0.00083 -0.00172 -0.00136
Nb1 -0.00214 -0.00169 -0.00258
Nb2 0.00088 -0.00262 0.00029
Ta1 -0.00171 0.00178 0.00103
Ta2 0.00112 0.00137 0.00263

S14 moved by -0.01500 0.00023 0.00017
P1 -0.00132 -0.00044 0.00180
P2 0.00132 0.00049 -0.00168
S1 0.00182 0.00097 -0.00037
S2 -0.00551 -0.00178 -0.00016
S3 -0.00425 -0.00801 -0.00114
S4 0.00164 0.00162 -0.00037
S5 -0.00123 -0.00002 0.00030
S6 0.00340 -0.00169 -0.00252
S7 -0.00058 0.00298 0.00130
S8 -0.00237 0.00101 0.00108
S9 0.00114 0.00005 -0.00051
S10 -0.18907 0.05577 0.04904
S11 -0.00006 0.00019 -0.00029
S12 -0.00149 -0.00105 0.00006
S13 0.00069 0.00039 0.00111
S14 0.21065 -0.07298 -0.06352
S15 -0.00102 -0.00473 -0.00049
S16 -0.00111 -0.00132 -0.00286
S17 0.00091 -0.00019 0.00033
S18 -0.00457 -0.00065 0.00063
S19 0.00058 -0.00008 -0.00047
S20 -0.00007 -0.00070 0.00142
S21 0.00027 0.00133 -0.00059
S22 0.00107 -0.00275 -0.00338
S23 0.00134 0.00148 -0.00077
S24 -0.00171 -0.00106 0.00060
S25 0.00089 0.00057 -0.00014
S26 -0.00105 0.00015 0.00048
S27 -0.00392 -0.00119 -0.00819
S28 -0.00033 0.00025 0.00035
S29 0.00014 -0.00046 0.00121
S30 -0.00041 -0.00054 -0.00178
S31 -0.00087 -0.00201 -0.00141
S32 -0.00296 0.00252 0.00136
Cl1 0.00173 0.00113 -0.00012
Cl2 0.00126 0.00054 0.00142
Cl3 -0.00119 -0.00120 0.00027
Cl4 0.00472 0.00016 0.00083
Cl5 0.00263 0.00113 0.00089
Cl6 0.00445 0.00129 0.00178
Cl7 -0.00200 -0.00104 0.00128
Cl8 0.00181 0.00102 0.00051
Ti1 -0.00287 -0.00063 0.00057
Ti2 -0.00249 0.02975 -0.00548
Ti3 -0.00033 -0.00055 -0.00181
Ti4 0.00126 0.00195 0.00154
Ti5 -0.00130 0.00034 -0.00067
Ti6 -0.00237 -0.00060 0.00018
Ti7 -0.00140 -0.00039 0.03007
Ti8 -0.00272 0.00153 -0.00234
V1 0.00042 -0.00065 -0.00054
V2 -0.00362 -0.00005 0.00046
Nb1 -0.00175 -0.00044 -0.00025
Nb2 0.00122 -0.00001 0.00082
Ta1 -0.00037 0.00016 -0.00031
Ta2 0.00096 -0.00153 0.00052

S14 moved by 0.00504 0.01413 -0.00017
P1 -0.00267 0.00034 0.00316
P2 0.00085 0.00007 0.00050
S1 0.00162 0.00105 -0.00053
S2 -0.00186 -0.00078 0.00366
S3 0.00128 0.00550 -0.00076
S4 0.00324 -0.00091 0.00004
S5 -0.00095 -0.00027 0.00100
S6 0.00240 0.00262 -0.00190
S7 0.00116 0.00168 0.00019
S8 0.00350 0.00020 -0.00402
S9 0.00009 -0.00075 -0.00039
S10 0.00316 0.00262 0.00256
S11 -0.00023 -0.00022 -0.00023
S12 -0.00136 0.00564 0.00464
S13 0.00300 0.00579 0.00179
S14 -0.00328 -0.06868 -0.01047
S15 -0.00014 -0.00280 -0.00088
S16 -0.00145 -0.00127 -0.00284
S17 -0.00020 0.00002 0.00001
S18 -0.00181 0.00138 0.00285
S19 0.00030 -0.00015 -0.00081
S20 -0.00038 0.00053 -0.00192
S21 0.00142 0.00128 0.00121
S22 -0.00009 0.00325 -0.00932
S23 0.00132 0.00116 -0.00107
S24 -0.00152 -0.00038 0.00059
S25 0.00048 0.00069 -0.00016
S26 -0.00101 -0.00008 0.00026
S27 0.00048 0.00064 0.00250
S28 -0.00045 0.00107 0.00010
S29 0.00073 0.00013 0.00103
S30 -0.00064 0.00020 -0.00216
S31 -0.00111 -0.00226 -0.00150
S32 0.00118 -0.00136 -0.00162
Cl1 0.00122 0.00038 0.00004
Cl2 0.00111 0.00066 0.00157
Cl3 -0.00102 -0.00189 0.00065
Cl4 0.00078 0.00021 0.00080
Cl5 0.00233 0.00120 0.00018
Cl6 0.00110 0.00142 0.00118
Cl7 -0.00168 -0.00122 0.00054
Cl8 0.00170 0.00088 0.00047
Ti1 -0.00068 0.00158 0.00000
Ti2 -0.01376 0.03194 0.00930
Ti3 0.00280 -0.00096 -0.00414
Ti4 0.00160 0.00268 0.00145
Ti5 0.00035 0.00026 0.00094
Ti6 -0.00198 -0.00076 0.00053
Ti7 -0.00108 0.01218 -0.00340
Ti8 0.00091 -0.00096 0.00030
V1 0.00138 0.00028 -0.00033
V2 -0.00101 -0.00061 0.00008
Nb1 -0.00223 -0.00286 -0.00084
Nb2 0.00039 -0.00199 0.00155
Ta1 -0.00087 0.00169 0.00221
Ta2 0.00161 -0.00003 0.00144

S14 moved by -0.00504 -0.01413 0.00017
P1 -0.00129 0.00107 0.00017
P2 0.00054 0.00105 -0.00166
S1 0.00167 0.00130 -0.00017
S2 -0.00275 -0.00119 -0.00100
S3 -0.00265 -0.00505 -0.00020
S4 -0.00015 0.00047 0.00080
S5 -0.00060 0.00027 0.00065
S6 0.00111 -0.00308 0.00132
S7 0.00011 0.00196 0.00095
S8 -0.00345 -0.00254 0.00229
S9 0.00054 0.00082 0.00001
S10 -0.00739 -0.00142 -0.00005
S11 -0.00023 -0.00038 -0.00051
S12 0.00001 -0.00547 -0.00285
S13 -0.00005 -0.00395 -0.00045
S14 0.00441 0.07021 0.00746
S15 -0.00403 -0.00387 -0.00046
S16 -0.00100 -0.00114 -0.00183
S17 0.00056 0.00010 0.00050
S18 -0.00115 0.00030 -0.00051
S19 0.00059 -0.00036 -0.00102
S20 0.00016 -0.00096 0.00109
S21 0.00030 0.00041 -0.00165
S22 -0.00103 -0.00399 0.00475
S23 0.00145 0.00125 -0.00094
S24 -0.00206 -0.00074 0.00070
S25 0.00110 0.00066 0.00025
S26 -0.00099 -0.00014 0.00027
S27 -0.00039 0.00094 -0.00279
S28 -0.00034 0.00000 0.00111
S29 0.00038 -0.00030 0.00134
S30 -0.00086 -0.00085 -0.00104
S31 -0.00064 -0.00219 -0.00176
S32 -0.00274 0.00231 0.00090
Cl1 0.00203 0.00068 -0.00029
Cl2 0.00136 0.00031 0.00112
Cl3 -0.00120 -0.00157 0.00043
Cl4 0.00292 -0.00037 0.00051
Cl5 0.00253 0.00097 0.00013
Cl6 0.00244 0.00070 0.00174
Cl7 -0.00210 -0.00070 0.00049
Cl8 0.00188 0.00101 0.00047
Ti1 -0.00268 -0.00118 0.00080
Ti2 0.01376 -0.03729 -0.00955
Ti3 0.00050 0.00228 -0.00234
Ti4 0.00113 0.00219 0.00179
Ti5 -0.00079 0.00052 -0.00038
Ti6 -0.00256 -0.00013 0.00090
Ti7 0.00355 -0.01251 0.00044
Ti8 0.00015 0.00150 0.00220
V1 0.00031 -0.00104 -0.00023
V2 -0.00172 -0.00127 -0.00111
Nb1 -0.00164 0.00084 -0.00218
Nb2 0.00169 -0.00055 -0.00066
Ta1 -0.00119 0.00021 -0.00160
Ta2 0.00050 -0.00010 0.00170

S14 moved by 0.00508 0.00207 0.01396
P1 -0.00179 0.00155 0.00100
P2 0.00003 0.00205 -0.00085
S1 0.00132 0.00099 -0.00035
S2 -0.00271 0.00089 0.00148
S3 -0.00015 0.00265 -0.00106
S4 0.00135 -0.00136 0.00121
S5 -0.00061 -0.00015 0.00119
S6 0.00228 -0.00662 0.00411
S7 0.00125 0.00143 0.00067
S8 0.00179 -0.00261 -0.00235
S9 -0.00011 -0.00023 -0.00014
S10 0.00331 0.00180 0.00377
S11 -0.00035 -0.00022 -0.00029
S12 -0.00139 0.00434 0.00616
S13 0.00212 0.00243 0.00087
S14 -0.00311 -0.02081 -0.06835
S15 0.00007 -0.00365 0.00049
S16 -0.00100 -0.00121 -0.00214
S17 0.00011 -0.00037 -0.00050
S18 -0.00079 0.00329 0.00079
S19 0.00047 -0.00010 -0.00090
S20 0.00160 -0.00070 -0.00123
S21 0.00209 0.00267 0.00425
S22 -0.00017 -0.00111 0.00054
S23 0.00132 0.00114 -0.00109
S24 -0.00199 -0.00105 0.00062
S25 0.00078 0.00056 -0.00003
S26 -0.00100 -0.00008 0.00022
S27 0.00187 0.00161 0.00547
S28 -0.00046 0.00025 0.00104
S29 0.00042 -0.00016 0.00090
S30 -0.00067 -0.00070 -0.00112
S31 -0.00114 -0.00208 -0.00173
S32 0.00308 -0.00277 0.00135
Cl1 0.00149 0.00055 0.00000
Cl2 0.00118 0.00052 0.00129
Cl3 -0.00091 -0.00174 0.00044
Cl4 0.00126 -0.00035 0.00091
Cl5 0.00198 0.00128 -0.00005
Cl6 0.00049 0.00123 0.00173
Cl7 -0.00174 -0.00111 0.00033
Cl8 0.00164 0.00119 0.00059
Ti1 -0.00106 0.00074 0.00006
Ti2 -0.00281 -0.00037 0.01227
Ti3 0.00191 -0.00019 -0.00437
Ti4 0.00173 0.00222 0.00140
Ti5 0.00060 0.00049 0.00194
Ti6 -0.00207 -0.00069 0.00101
Ti7 -0.01246 0.01481 0.02952
Ti8 0.00149 -0.00115 -0.00048
V1 0.00136 -0.00029 0.00037
V2 -0.00093 -0.00043 -0.00027
Nb1 -0.00259 -0.00034 -0.00201
Nb2 0.00081 -0.00106 -0.00099
Ta1 -0.00081 0.00294 0.00079
Ta2 0.00159 0.00004 0.00154

S14 moved by -0.00508 -0.00207 -0.01396
P1 -0.00209 -0.00043 0.00228
P2 0.00129 -0.00087 -0.00008
S1 0.00202 0.00138 -0.00036
S2 -0.00214 -0.00271 0.00087
S3 -0.00078 -0.00238 0.00008
S4 0.00180 0.00139 -0.00054
S5 -0.00098 0.00014 0.00046
S6 0.00134 0.00615 -0.00502
S7 0.00002 0.00217 0.00051
S8 -0.00222 0.00050 0.00098
S9 0.00079 0.00029 -0.00022
S10 -0.00757 -0.00159 -0.00032
S11 -0.00009 -0.00038 -0.00047
S12 0.00004 -0.00447 -0.00395
S13 0.00075 -0.00075 0.00039
S14 0.00418 0.01910 0.06905
S15 -0.00427 -0.00307 -0.00178
S16 -0.00147 -0.00116 -0.00255
S17 0.00023 0.00050 0.00101
S18 -0.00195 -0.00144 0.00136
S19 0.00039 -0.00041 -0.00095
S20 -0.00191 0.00034 -0.00001
S21 -0.00034 -0.00094 -0.00456
S22 -0.00112 0.00061 -0.00516
S23 0.00144 0.00128 -0.00096
S24 -0.00157 -0.00006 0.00063
S25 0.00076 0.00081 0.00015
S26 -0.00100 -0.00006 0.00023
S27 -0.00213 0.00000 -0.00562
S28 -0.00034 0.00093 0.00004
S29 0.00072 -0.00001 0.00144
S30 -0.00083 0.00010 -0.00215
S31 -0.00065 -0.00235 -0.00155
S32 -0.00426 0.00340 -0.00218
Cl1 0.00176 0.00050 -0.00024
Cl2 0.00131 0.00050 0.00142
Cl3 -0.00128 -0.00174 0.00060
Cl4 0.00248 0.00026 0.00044
Cl5 0.00290 0.00088 0.00036
Cl6 0.00302 0.00084 0.00114
Cl7 -0.00208 -0.00078 0.00071
Cl8 0.00190 0.00070 0.00034
Ti1 -0.00235 -0.00035 0.00072
Ti2 0.00271 -0.00065 -0.01309
Ti3 0.00138 0.00156 -0.00209
Ti4 0.00105 0.00265 0.00187
Ti5 -0.00095 0.00032 -0.00137
Ti6 -0.00245 -0.00024 0.00044
Ti7 0.01518 -0.01523 -0.03666
Ti8 -0.00040 0.00168 0.00296
V1 0.00032 -0.00044 -0.00096
V2 -0.00180 -0.00148 -0.00074
Nb1 -0.00131 -0.00199 -0.00066
Nb2 0.00132 -0.00173 0.00228
Ta1 -0.00127 -0.00111 -0.00011
Ta2 0.00051 -0.00018 0.00163

S15 moved by 0.01500 -0.00023 -0.00017
P1 -0.00152 0.00232 0.00143
P2 0.00082 -0.00003 0.00056
S1 0.00130 0.00074 -0.00058
S2 -0.00220 -0.00115 0.00158
S3 -0.00278 -0.00170 -0.00278
S4 0.00163 -0.00056 0.00050
S5 -0.00102 0.00026 0.00058
S6 0.00142 -0.00018 -0.00023
S7 0.00438 0.00460 0.00593
S8 0.00013 -0.00235 -0.00083
S9 0.00249 0.00172 0.00026
S10 0.00175 -0.00286 -0.00140
S11 0.00010 -0.00022 -0.00026
S12 -0.00071 -0.00035 0.00048
S13 0.00022 0.00083 0.00070
S14 -0.00092 0.00191 0.00131
S15 -0.11505 -0.01853 -0.02832
S16 -0.00145 -0.00229 -0.00199
S17 0.00210 0.00082 0.00167
S18 -0.00134 0.00126 0.00093
S19 0.00069 -0.00009 -0.00074
S20 -0.00029 0.00008 -0.00079
S21 -0.00019 0.00081 -0.00032
S22 -0.00071 -0.00010 -0.00233
S23 0.00122 0.00113 -0.00105
S24 -0.00204 -0.00012 -0.00055
S25 0.00068 0.00024 -0.00048
S26 -0.00082 -0.00007 0.00028
S27 -0.00274 -0.00003 -0.00116
S28 0.00008 -0.00098 -0.00091
S29 0.00031 -0.00019 0.00134
S30 -0.00086 -0.00055 -0.00188
S31 -0.00111 -0.00241 -0.00157
S32 -0.00039 0.00023 -0.00134
Cl1 -0.00011 0.00245 -0.00027
Cl2 0.00108 0.00033 0.00151
Cl3 -0.00240 -0.00264 0.00166
Cl4 0.01215 -0.00604 0.00172
Cl5 0.00239 0.00098 0.00306
Cl6 0.00904 0.00470 -0.00293
Cl7 -0.00345 -0.00123 0.00137
Cl8 0.00165 0.00101 0.00038
Ti1 -0.00101 0.00017 0.00064
Ti2 -0.00044 0.00044 -0.00050
Ti3 0.02843 0.03123 -0.00792
Ti4 0.00235 0.00330 0.00161
Ti5 0.00019 0.00040 0.00025
Ti6 -0.00129 -0.00053 0.00032
Ti7 0.00109 -0.00046 -0.00051
Ti8 0.03003 0.00167 0.04273
V1 0.00085 -0.00014 -0.00029
V2 0.03676 -0.01728 -0.01189
Nb1 -0.00192 0.00020 -0.00147
Nb2 0.00105 -0.00149 0.00154
Ta1 0.00139 0.00134 -0.00015
Ta2 -0.00102 -0.00062 0.00111

S15 moved by -0.01500 0.00023 0.00017
P1 -0.00239 -0.00099 0.00186
P2 0.00056 0.00113 -0.00160
S1 0.00200 0.00152 -0.00011
S2 -0.00252 -0.00076 0.00089
S3 0.00151 0.00205 0.00153
S4 0.00153 0.00039 0.00023
S5 -0.00054 -0.00017 0.00102
S6 0.00211 -0.00025 -0.00060
S7 -0.00288 -0.00123 -0.00509
S8 -0.00039 0.00009 -0.00068
S9 -0.00179 -0.00163 -0.00069
S10 -0.00428 0.00265 0.00355
S11 -0.00052 -0.00033 -0.00045
S12 -0.00054 0.00053 0.00163
S13 0.00266 0.00081 0.00067
S14 0.00080 -0.00297 -0.00332
S15 0.11280 0.01132 0.02721
S16 -0.00097 -0.00017 -0.00270
S17 -0.00170 -0.00070 -0.00115
S18 -0.00151 0.00046 0.00132
S19 0.00022 -0.00036 -0.00097
S20 0.00005 -0.00046 -0.00017
S21 0.00190 0.00093 -0.00015
S22 -0.00049 -0.00060 -0.00221
S23 0.00159 0.00144 -0.00092
S24 -0.00150 -0.00101 0.00177
S25 0.00089 0.00110 0.00051
S26 -0.00117 -0.00010 0.00021
S27 0.00257 0.00151 0.00090
S28 -0.00086 0.00213 0.00207
S29 0.00081 0.00001 0.00107
S30 -0.00065 -0.00006 -0.00135
S31 -0.00063 -0.00207 -0.00186
S32 -0.00106 0.00061 0.00056
Cl1 0.00316 -0.00128 -0.00013
Cl2 0.00150 0.00059 0.00120
Cl3 0.00019 -0.00068 -0.00040
Cl4 -0.00850 0.00588 -0.00036
Cl5 0.00240 0.00112 -0.00270
Cl6 -0.00570 -0.00266 0.00603
Cl7 -0.00036 -0.00086 -0.00031
Cl8 0.00196 0.00083 0.00045
Ti1 -0.00244 0.00026 0.00017
Ti2 0.00021 -0.00183 -0.00016
Ti3 -0.02520 -0.03020 0.00171
Ti4 0.00041 0.00165 0.00163
Ti5 -0.00072 0.00043 0.00033
Ti6 -0.00326 -0.00058 0.00113
Ti7 0.00139 0.00019 -0.00271
Ti8 -0.02904 -0.00120 -0.04163
V1 0.00086 -0.00058 -0.00030
V2 -0.04123 0.01662 0.01207
Nb1 -0.00198 -0.00238 -0.00128
Nb2 0.00103 -0.00111 -0.00049
Ta1 -0.00330 0.00053 0.00078
Ta2 0.00305 0.00044 0.00204

S15 moved by 0.00504 0.01413 -0.00017
P1 -0.00137 -0.00112 0.00279
P2 0.00094 0.00265 -0.00018
S1 0.00113 0.00084 -0.00062
S2 -0.00300 -0.00061 0.00139
S3 -0.00380 0.00482 0.00145
S4 0.00123 0.00048 0.00041
S5 -0.00078 0.00089 0.00073
S6 0.00217 0.00013 -0.00035
S7 0.00532 0.00544 0.00831
S8 -0.00003 -0.00030 -0.00116
S9 0.00331 0.00294 0.00025
S10 -0.00237 -0.00015 0.00170
S11 -0.00037 0.00013 -0.00039
S12 -0.00098 -0.00040 0.00109
S13 0.00046 0.00098 0.00044
S14 0.00081 0.00029 -0.00109
S15 -0.05490 -0.10924 -0.01028
S16 -0.00343 0.00133 -0.00200
S17 0.00139 0.00030 0.00115
S18 -0.00149 0.00078 0.00120
S19 0.00048 -0.00034 -0.00076
S20 0.00002 -0.00078 -0.00051
S21 0.00041 0.00070 -0.00012
S22 -0.00100 -0.00043 -0.00185
S23 0.00122 0.00216 -0.00198
S24 -0.00257 -0.00104 0.00185
S25 0.00024 0.00066 -0.00001
S26 -0.00091 -0.00007 0.00012
S27 -0.00079 -0.00112 0.00074
S28 -0.00181 0.00033 0.00118
S29 0.00053 -0.00032 0.00197
S30 -0.00075 -0.00038 -0.00142
S31 -0.00108 -0.00104 -0.00299
S32 -0.00070 -0.00007 -0.00021
Cl1 0.00244 0.00720 -0.00249
Cl2 0.00122 0.00073 0.00130
Cl3 -0.00231 0.00297 -0.00591
Cl4 -0.00139 -0.00188 0.00083
Cl5 0.00196 0.00044 -0.00110
Cl6 0.00835 -0.00143 -0.00166
Cl7 -0.00316 0.00208 -0.00715
Cl8 0.00163 0.00095 0.00019
Ti1 -0.00055 -0.00224 0.00141
Ti2 0.00200 -0.00183 -0.00039
Ti3 0.03677 0.06281 -0.00876
Ti4 0.00202 -0.00020 0.00462
Ti5 -0.00020 0.00180 -0.00040
Ti6 -0.00143 -0.00166 0.00388
Ti7 0.00160 0.00046 -0.00220
Ti8 0.01422 0.01538 0.01838
V1 0.00093 -0.00062 -0.00007
V2 -0.00381 0.00937 0.00177
Nb1 -0.00090 -0.00199 -0.00183
Nb2 0.00134 -0.00086 0.00022
Ta1 0.00176 0.00016 -0.00265
Ta2 0.00001 -0.00008 0.00118

S15 moved by -0.00504 -0.01413 0.00017
P1 -0.00257 0.00238 0.00054
P2 0.00042 -0.00151 -0.00093
S1 0.00217 0.00151 -0.00006
S2 -0.00174 -0.00129 0.00106
S3 0.00268 -0.00461 -0.00246
S4 0.00189 -0.00061 0.00029
S5 -0.00079 -0.00091 0.00093
S6 0.00137 -0.00055 -0.00049
S7 -0.00420 -0.00160 -0.00780
S8 -0.00023 -0.00191 -0.00036
S9 -0.00254 -0.00275 -0.00059
S10 -0.00035 0.00005 0.00056
S11 -0.00006 -0.00071 -0.00039
S12 -0.00030 0.00059 0.00106
S13 0.00242 0.00070 0.00080
S14 -0.00090 -0.00144 -0.00101
S15 0.05300 0.10768 0.00751
S16 0.00093 -0.00367 -0.00267
S17 -0.00103 -0.00016 -0.00062
S18 -0.00137 0.00093 0.00106
S19 0.00041 -0.00019 -0.00105
S20 -0.00029 0.00036 -0.00044
S21 0.00133 0.00097 -0.00030
S22 -0.00022 -0.00029 -0.00268
S23 0.00155 0.00027 -0.00007
S24 -0.00102 -0.00007 -0.00057
S25 0.00131 0.00073 0.00010
S26 -0.00108 -0.00009 0.00038
S27 0.00063 0.00248 -0.00109
S28 0.00101 0.00079 -0.00002
S29 0.00061 0.00016 0.00037
S30 -0.00074 -0.00024 -0.00180
S31 -0.00063 -0.00337 -0.00027
S32 -0.00077 0.00091 -0.00053
Cl1 0.00075 -0.00625 0.00222
Cl2 0.00127 0.00026 0.00140
Cl3 0.00009 -0.00645 0.00703
Cl4 0.00510 0.00160 0.00077
Cl5 0.00291 0.00164 0.00134
Cl6 -0.00479 0.00350 0.00461
Cl7 -0.00055 -0.00409 0.00811
Cl8 0.00191 0.00095 0.00075
Ti1 -0.00279 0.00268 -0.00061
Ti2 -0.00230 0.00042 -0.00023
Ti3 -0.03601 -0.06617 0.00346
Ti4 0.00074 0.00503 -0.00133
Ti5 -0.00020 -0.00097 0.00099
Ti6 -0.00321 0.00068 -0.00240
Ti7 0.00087 -0.00071 -0.00102
Ti8 -0.01269 -0.01495 -0.01549
V1 0.00075 -0.00012 -0.00049
V2 0.00113 -0.01129 -0.00261
Nb1 -0.00298 -0.00022 -0.00094
Nb2 0.00076 -0.00173 0.00080
Ta1 -0.00366 0.00177 0.00327
Ta2 0.00201 -0.00013 0.00193

S15 moved by 0.00508 0.00207 0.01396
P1 -0.00149 0.00224 0.00424
P2 0.00132 0.00121 -0.00268
S1 0.00113 0.00127 -0.00051
S2 -0.00239 -0.00093 0.00113
S3 -0.00066 0.00053 -0.00330
S4 0.00175 -0.00033 -0.00035
S5 -0.00073 0.00089 0.00038
S6 0.00121 0.00021 -0.00060
S7 0.00486 0.01025 0.00226
S8 -0.00014 -0.00137 -0.00133
S9 0.00193 0.00099 0.00001
S10 -0.00165 -0.00011 0.00035
S11 -0.00016 -0.00020 -0.00050
S12 -0.00097 0.00012 0.00044
S13 0.00072 0.00104 0.00055
S14 -0.00031 0.00010 0.00083
S15 -0.06825 -0.02518 -0.13173
S16 -0.00211 -0.00001 -0.00318
S17 0.00305 0.00086 0.00283
S18 -0.00219 0.00121 0.00153
S19 0.00019 -0.00016 -0.00033
S20 -0.00066 0.00011 0.00017
S21 -0.00023 0.00064 -0.00002
S22 0.00006 -0.00015 -0.00198
S23 0.00122 0.00043 0.00026
S24 -0.00442 0.00038 0.00330
S25 0.00046 0.00034 -0.00010
S26 -0.00096 -0.00023 0.00030
S27 -0.00385 0.00582 0.00705
S28 -0.00220 0.00135 0.00024
S29 0.00076 0.00019 0.00212
S30 -0.00072 -0.00001 -0.00168
S31 -0.00101 -0.00353 -0.00005
S32 -0.00058 0.00017 0.00058
Cl1 0.00147 -0.00093 -0.00100
Cl2 0.00112 0.00003 0.00143
Cl3 -0.00170 -0.00838 0.00640
Cl4 0.01164 -0.00627 -0.00437
Cl5 0.00366 0.00023 0.00903
Cl6 -0.00260 0.00016 -0.00009
Cl7 -0.00274 -0.00695 0.00764
Cl8 0.00178 0.00087 0.00068
Ti1 -0.00159 -0.00023 0.00214
Ti2 0.00000 -0.00084 0.00047
Ti3 0.01273 0.02243 0.00910
Ti4 0.00250 0.00608 -0.00057
Ti5 0.00058 0.00122 -0.00287
Ti6 -0.00160 0.00187 -0.00329
Ti7 0.00425 -0.00061 -0.00255
Ti8 0.04527 0.00053 0.08827
V1 0.00100 -0.00008 -0.00069
V2 0.00116 -0.00041 0.00990
Nb1 -0.00160 -0.00130 -0.00079
Nb2 0.00216 -0.00209 -0.00074
Ta1 -0.00023 -0.00318 0.00043
Ta2 -0.00022 -0.00029 0.00130

S15 moved by -0.00508 -0.00207 -0.01396
P1 -0.00241 -0.00091 -0.00096
P2 0.00007 -0.00014 0.00159
S1 0.00217 0.00100 -0.00017
S2 -0.00234 -0.00098 0.00130
S3 -0.00065 -0.00015 0.00194
S4 0.00141 0.00018 0.00107
S5 -0.00082 -0.00080 0.00123
S6 0.00229 -0.00063 -0.00025
S7 -0.00339 -0.00731 -0.00141
S8 -0.00013 -0.00088 -0.00015
S9 -0.00125 -0.00092 -0.00047
S10 -0.00110 -0.00001 0.00188
S11 -0.00026 -0.00035 -0.00021
S12 -0.00022 0.00008 0.00169
S13 0.00217 0.00061 0.00082
S14 0.00026 -0.00127 -0.00293
S15 0.06842 0.01748 0.13790
S16 -0.00032 -0.00245 -0.00151
S17 -0.00256 -0.00070 -0.00225
S18 -0.00067 0.00049 0.00073
S19 0.00074 -0.00028 -0.00137
S20 0.00040 -0.00048 -0.00107
S21 0.00194 0.00110 -0.00045
S22 -0.00126 -0.00057 -0.00256
S23 0.00160 0.00215 -0.00223
S24 0.00082 -0.00146 -0.00205
S25 0.00113 0.00099 0.00013
S26 -0.00102 0.00006 0.00021
S27 0.00380 -0.00442 -0.00733
S28 0.00142 -0.00023 0.00087
S29 0.00037 -0.00037 0.00028
S30 -0.00081 -0.00060 -0.00157
S31 -0.00078 -0.00098 -0.00339
S32 -0.00089 0.00070 -0.00134
Cl1 0.00156 0.00217 0.00053
Cl2 0.00146 0.00091 0.00130
Cl3 -0.00045 0.00489 -0.00476
Cl4 -0.00779 0.00595 0.00564
Cl5 0.00108 0.00192 -0.00889
Cl6 0.00604 0.00201 0.00303
Cl7 -0.00101 0.00498 -0.00643
Cl8 0.00184 0.00097 0.00013
Ti1 -0.00184 0.00063 -0.00131
Ti2 -0.00016 -0.00056 -0.00113
Ti3 -0.00935 -0.01959 -0.01559
Ti4 0.00034 -0.00099 0.00381
Ti5 -0.00116 -0.00034 0.00350
Ti6 -0.00290 -0.00310 0.00472
Ti7 -0.00177 0.00032 -0.00066
Ti8 -0.04876 0.00035 -0.09280
V1 0.00073 -0.00064 0.00009
V2 -0.00398 -0.00157 -0.01090
Nb1 -0.00232 -0.00088 -0.00193
Nb2 -0.00009 -0.00052 0.00179
Ta1 -0.00182 0.00506 0.00001
Ta2 0.00223 0.00008 0.00189

S16 moved by 0.01500 -0.00023 -0.00017
P1 0.03448 -0.00611 0.03934
P2 0.00130 0.00149 -0.00042
S1 0.00172 0.00123 -0.00027
S2 -0.00491 -0.00602 0.00216
S3 0.00029 -0.00055 -0.00071
S4 0.01795 -0.00694 0.01423
S5 -0.00061 -0.00029 0.00071
S6 0.00183 -0.00240 0.00050
S7 0.00069 0.00171 0.00035
S8 -0.00170 -0.00201 -0.00541
S9 0.00106 -0.00059 -0.00178
S10 -0.00113 0.00028 0.00084
S11 0.00235 0.00035 0.00045
S12 -0.00112 0.00021 0.00115
S13 0.00370 0.00072 0.00130
S14 -0.00010 -0.00073 -0.00071
S15 -0.00234 -0.00566 -0.00122
S16 -0.11888 0.01767 -0.02849
S17 0.00016 0.00024 0.00017
S18 -0.00153 0.00107 0.00094
S19 0.00101 -0.00049 -0.00133
S20 -0.00027 -0.00008 -0.00054
S21 0.00083 0.00074 -0.00031
S22 -0.00049 -0.00022 -0.00222
S23 0.00211 0.00096 -0.00053
S24 -0.00299 -0.00190 0.00132
S25 0.00077 0.00073 0.00007
S26 -0.00508 0.00157 -0.00352
S27 0.00013 0.00069 -0.00013
S28 0.01075 0.00660 -0.00555
S29 0.00058 -0.00016 0.00117
S30 -0.00203 0.00062 -0.00199
S31 -0.00092 -0.00235 -0.00166
S32 -0.00101 0.00017 -0.00011
Cl1 0.00374 0.00234 0.00009
Cl2 0.00115 0.00024 0.00116
Cl3 -0.00104 -0.00167 0.00071
Cl4 0.00237 0.00052 0.00091
Cl5 0.00245 0.00107 -0.00003
Cl6 0.00064 0.00164 0.00129
Cl7 -0.00373 0.00110 0.00168
Cl8 0.00172 0.00085 0.00042
Ti1 -0.00453 -0.00059 0.00165
Ti2 0.00018 -0.00102 -0.00094
Ti3 0.00152 0.00050 -0.00296
Ti4 0.00098 0.00275 0.00114
Ti5 -0.00019 0.00026 0.00046
Ti6 -0.00245 -0.00014 0.00062
Ti7 0.00142 -0.00042 -0.00184
Ti8 0.00064 0.00027 0.00231
V1 0.00108 0.00025 0.00028
V2 0.01206 0.01153 -0.00141
Nb1 0.04400 -0.01996 -0.01359
Nb2 0.00268 -0.00168 0.00062
Ta1 -0.00123 0.00138 -0.00004
Ta2 -0.00001 0.00025 -0.00030

S16 moved by -0.01500 0.00023 0.00017
P1 -0.03790 0.00758 -0.03665
P2 0.00004 -0.00034 -0.00067
S1 0.00159 0.00112 -0.00044
S2 0.00032 0.00408 0.00035
S3 -0.00148 0.00087 -0.00031
S4 -0.01528 0.00712 -0.01373
S5 -0.00096 0.00026 0.00093
S6 0.00173 0.00206 -0.00138
S7 0.00057 0.00192 0.00078
S8 0.00146 -0.00031 0.00390
S9 -0.00038 0.00064 0.00136
S10 -0.00156 -0.00026 0.00153
S11 -0.00278 -0.00095 -0.00121
S12 -0.00018 -0.00005 0.00096
S13 -0.00069 0.00094 -0.00002
S14 0.00018 -0.00033 -0.00133
S15 -0.00182 -0.00108 -0.00017
S16 0.11849 -0.02168 0.02329
S17 0.00018 -0.00011 0.00034
S18 -0.00132 0.00070 0.00132
S19 -0.00014 -0.00003 -0.00050
S20 0.00002 -0.00032 -0.00047
S21 0.00090 0.00095 -0.00013
S22 -0.00071 -0.00046 -0.00232
S23 0.00067 0.00144 -0.00151
S24 -0.00059 0.00078 -0.00007
S25 0.00079 0.00064 0.00002
S26 0.00317 -0.00180 0.00393
S27 -0.00022 0.00088 -0.00016
S28 -0.01170 -0.00560 0.00687
S29 0.00054 -0.00001 0.00117
S30 0.00054 -0.00129 -0.00116
S31 -0.00092 -0.00208 -0.00160
S32 -0.00039 0.00062 -0.00064
Cl1 -0.00044 -0.00123 -0.00031
Cl2 0.00134 0.00078 0.00164
Cl3 -0.00117 -0.00179 0.00034
Cl4 0.00133 -0.00063 0.00045
Cl5 0.00241 0.00111 0.00034
Cl6 0.00288 0.00048 0.00161
Cl7 -0.00009 -0.00302 -0.00071
Cl8 0.00183 0.00105 0.00054
Ti1 0.00115 0.00104 -0.00088
Ti2 -0.00067 -0.00054 0.00035
Ti3 0.00179 0.00075 -0.00351
Ti4 0.00182 0.00213 0.00209
Ti5 -0.00020 0.00050 0.00013
Ti6 -0.00199 -0.00079 0.00081
Ti7 0.00088 0.00021 -0.00157
Ti8 0.00054 0.00021 0.00013
V1 0.00057 -0.00094 -0.00086
V2 -0.01465 -0.01365 0.00048
Nb1 -0.05019 0.01921 0.01198
Nb2 -0.00059 -0.00094 0.00046
Ta1 -0.00077 0.00055 0.00078
Ta2 0.00206 -0.00041 0.00345

S16 moved by 0.00504 0.01413 -0.00017
P1 0.00991 0.02083 0.01604
P2 0.00098 0.00048 0.00022
S1 0.00126 0.00115 -0.00023
S2 -0.01124 0.00503 0.00774
S3 -0.00047 0.00026 -0.00048
S4 -0.00384 -0.00320 0.00001
S5 -0.00083 0.00016 0.00081
S6 -0.00105 0.00293 -0.00114
S7 0.00046 0.00225 0.00073
S8 -0.00458 0.00176 -0.01965
S9 0.00083 -0.00021 -0.00029
S10 -0.00129 -0.00001 0.00082
S11 -0.00357 -0.00166 -0.00036
S12 -0.00141 -0.00010 0.00141
S13 0.00071 0.00070 0.00076
S14 0.00009 -0.00070 -0.00097
S15 -0.00310 -0.00129 0.00031
S16 -0.02325 -0.09297 -0.00229
S17 0.00018 0.00005 0.00025
S18 -0.00161 0.00065 0.00123
S19 0.00052 -0.00033 -0.00124
S20 -0.00014 -0.00021 -0.00001
S21 0.00064 0.00083 -0.00018
S22 -0.00048 -0.00032 -0.00238
S23 0.00078 0.00074 -0.00098
S24 -0.00174 -0.00007 -0.00083
S25 0.00074 0.00070 0.00001
S26 -0.00100 -0.00174 0.00204
S27 -0.00018 0.00108 -0.00002
S28 0.00892 -0.00068 -0.00227
S29 0.00053 0.00004 0.00118
S30 -0.00075 -0.00039 -0.00143
S31 -0.00091 -0.00278 -0.00151
S32 -0.00109 0.00051 -0.00120
Cl1 0.00400 0.00288 -0.00017
Cl2 0.00172 0.00059 0.00355
Cl3 -0.00170 -0.00160 0.00048
Cl4 0.00274 0.00125 0.00308
Cl5 0.00236 0.00115 0.00040
Cl6 0.00188 0.00351 0.00101
Cl7 -0.00174 -0.00106 0.00010
Cl8 0.00156 0.00073 0.00026
Ti1 -0.00080 0.00035 0.00055
Ti2 0.00084 -0.00110 -0.00025
Ti3 0.00187 -0.00120 -0.00285
Ti4 0.00157 0.00248 0.00077
Ti5 -0.00004 0.00017 0.00029
Ti6 -0.00156 -0.00009 0.00022
Ti7 0.00139 -0.00042 -0.00167
Ti8 0.00132 -0.00050 -0.00021
V1 0.00201 0.00187 0.00101
V2 0.01407 0.02745 -0.00076
Nb1 0.00302 0.02947 -0.00223
Nb2 0.00168 -0.00117 -0.00046
Ta1 -0.00070 0.00054 0.00039
Ta2 0.00051 0.00122 0.00040

S16 moved by -0.00504 -0.01413 0.00017
P1 -0.01360 -0.01966 -0.01212
P2 0.00035 0.00063 -0.00132
S1 0.00206 0.00121 -0.00047
S2 0.00630 -0.00679 -0.00509
S3 -0.00067 0.00004 -0.00052
S4 0.00710 0.00297 0.00082
S5 -0.00074 -0.00019 0.00084
S6 0.00449 -0.00317 0.00030
S7 0.00080 0.00138 0.00044
S8 0.00437 -0.00396 0.01791
S9 -0.00020 0.00025 -0.00006
S10 -0.00141 -0.00002 0.00150
S11 0.00316 0.00105 -0.00040
S12 0.00012 0.00029 0.00072
S13 0.00218 0.00099 0.00049
S14 -0.00007 -0.00040 -0.00110
S15 -0.00102 -0.00547 -0.00167
S16 0.02177 0.09295 -0.00328
S17 0.00016 0.00009 0.00027
S18 -0.00124 0.00109 0.00102
S19 0.00036 -0.00019 -0.00061
S20 -0.00011 -0.00019 -0.00097
S21 0.00109 0.00084 -0.00026
S22 -0.00073 -0.00038 -0.00216
S23 0.00199 0.00167 -0.00106
S24 -0.00183 -0.00100 0.00208
S25 0.00082 0.00067 0.00008
S26 -0.00100 0.00152 -0.00158
S27 0.00011 0.00050 -0.00027
S28 -0.00977 0.00175 0.00350
S29 0.00059 -0.00021 0.00115
S30 -0.00074 -0.00021 -0.00179
S31 -0.00090 -0.00166 -0.00174
S32 -0.00033 0.00031 0.00044
Cl1 -0.00063 -0.00175 -0.00005
Cl2 0.00076 0.00041 -0.00080
Cl3 -0.00051 -0.00187 0.00058
Cl4 0.00096 -0.00139 -0.00178
Cl5 0.00251 0.00104 -0.00010
Cl6 0.00162 -0.00144 0.00190
Cl7 -0.00210 -0.00082 0.00093
Cl8 0.00198 0.00116 0.00070
Ti1 -0.00257 0.00008 0.00023
Ti2 -0.00123 -0.00040 -0.00032
Ti3 0.00144 0.00247 -0.00363
Ti4 0.00122 0.00239 0.00247
Ti5 -0.00036 0.00058 0.00029
Ti6 -0.00293 -0.00081 0.00119
Ti7 0.00095 0.00021 -0.00166
Ti8 -0.00020 0.00098 0.00263
V1 -0.00034 -0.00258 -0.00159
V2 -0.01782 -0.03193 -0.00001
Nb1 -0.00686 -0.03163 -0.00060
Nb2 0.00042 -0.00143 0.00148
Ta1 -0.00134 0.00139 0.00034
Ta2 0.00155 -0.00139 0.00273

S16 moved by 0.00508 0.00207 0.01396
P1 0.05200 -0.00039 0.10834
P2 0.00131 0.00268 -0.00092
S1 0.00223 0.00120 -0.00059
S2 -0.00410 0.00115 0.00064
S3 0.00051 -0.00054 -0.00057
S4 0.01853 -0.00915 0.00414
S5 -0.00108 -0.00005 0.00079
S6 0.00041 0.00170 -0.00328
S7 0.00038 0.00165 0.00027
S8 -0.00226 -0.01584 0.00385
S9 -0.00073 0.00049 -0.00026
S10 -0.00127 0.00082 0.00041
S11 -0.00389 -0.00079 -0.00160
S12 0.00003 -0.00045 0.00119
S13 0.00164 0.00093 0.00027
S14 0.00039 -0.00134 -0.00085
S15 -0.00200 -0.00350 -0.00168
S16 -0.06289 -0.00283 -0.16308
S17 -0.00015 -0.00005 0.00029
S18 -0.00183 0.00058 0.00154
S19 0.00031 -0.00036 -0.00075
S20 -0.00021 -0.00040 -0.00021
S21 0.00077 0.00087 -0.00007
S22 -0.00015 -0.00046 -0.00184
S23 0.00271 0.00152 0.00115
S24 -0.00347 -0.00513 0.00245
S25 0.00077 0.00062 0.00016
S26 -0.00712 0.00192 0.00662
S27 -0.00005 0.00060 0.00012
S28 -0.00381 0.00031 -0.00142
S29 0.00052 -0.00020 0.00124
S30 -0.00320 0.00028 0.00044
S31 -0.00194 -0.00207 -0.00045
S32 -0.00073 -0.00062 0.00113
Cl1 0.00242 0.00151 -0.00039
Cl2 0.00208 0.00162 0.00822
Cl3 -0.00119 -0.00174 0.00053
Cl4 0.00231 0.00262 0.00075
Cl5 0.00231 0.00129 0.00029
Cl6 0.00148 0.00068 -0.00005
Cl7 -0.00284 -0.00007 0.00019
Cl8 0.00166 0.00082 0.00111
Ti1 -0.00492 -0.00087 0.00248
Ti2 -0.00360 0.00294 0.00333
Ti3 0.00139 0.00048 -0.00212
Ti4 0.00129 0.00161 0.00012
Ti5 0.00010 0.00056 -0.00029
Ti6 0.00045 -0.00173 -0.00194
Ti7 0.00162 0.00046 -0.00227
Ti8 0.00164 -0.00027 0.00187
V1 0.00057 0.00026 -0.00297
V2 0.00490 0.00905 0.00875
Nb1 0.00407 0.00556 0.02399
Nb2 0.00225 0.00022 -0.00076
Ta1 -0.00132 0.00126 -0.00046
Ta2 0.00169 0.00057 0.00217

S16 moved by -0.00508 -0.00207 -0.01396
P1 -0.05917 0.00354 -0.11360
P2 0.00005 -0.00155 -0.00015
S1 0.00109 0.00115 -0.00011
S2 -0.00069 -0.00309 0.00175
S3 -0.00166 0.00084 -0.00042
S4 -0.01582 0.00918 -0.00383
S5 -0.00049 0.00002 0.00087
S6 0.00313 -0.00209 0.00247
S7 0.00088 0.00199 0.00091
S8 0.00187 0.01368 -0.00551
S9 0.00141 -0.00043 -0.00010
S10 -0.00143 -0.00096 0.00184
S11 0.00345 0.00017 0.00081
S12 -0.00132 0.00065 0.00094
S13 0.00122 0.00075 0.00099
S14 -0.00046 0.00020 -0.00127
S15 -0.00217 -0.00324 0.00034
S16 0.06417 -0.00176 0.16685
S17 0.00049 0.00019 0.00023
S18 -0.00103 0.00113 0.00070
S19 0.00057 -0.00017 -0.00110
S20 -0.00004 -0.00001 -0.00075
S21 0.00095 0.00082 -0.00036
S22 -0.00106 -0.00024 -0.00270
S23 0.00010 0.00087 -0.00316
S24 -0.00013 0.00397 -0.00117
S25 0.00078 0.00076 -0.00007
S26 0.00489 -0.00197 -0.00599
S27 0.00001 0.00098 -0.00043
S28 0.00316 0.00087 0.00251
S29 0.00061 0.00004 0.00110
S30 0.00161 -0.00082 -0.00357
S31 0.00012 -0.00237 -0.00281
S32 -0.00074 0.00146 -0.00188
Cl1 0.00085 -0.00047 0.00016
Cl2 0.00037 -0.00063 -0.00551
Cl3 -0.00102 -0.00173 0.00052
Cl4 0.00139 -0.00274 0.00056
Cl5 0.00256 0.00089 0.00001
Cl6 0.00204 0.00145 0.00295
Cl7 -0.00099 -0.00184 0.00079
Cl8 0.00189 0.00108 -0.00015
Ti1 0.00161 0.00134 -0.00172
Ti2 0.00337 -0.00434 -0.00398
Ti3 0.00193 0.00079 -0.00438
Ti4 0.00150 0.00327 0.00313
Ti5 -0.00050 0.00020 0.00088
Ti6 -0.00493 0.00083 0.00337
Ti7 0.00079 -0.00070 -0.00089
Ti8 -0.00051 0.00075 0.00055
V1 0.00110 -0.00096 0.00239
V2 -0.00759 -0.01106 -0.00971
Nb1 -0.00775 -0.00775 -0.02616
Nb2 -0.00012 -0.00283 0.00181
Ta1 -0.00072 0.00066 0.00120
Ta2 0.00039 -0.00075 0.00093

S17 moved by 0.01500 -0.00023 -0.00017
P1 -0.00186 0.00073 0.00197
P2 -0.00002 0.00386 -0.00116
S1 0.00168 0.00105 -0.00001
S2 -0.00160 -0.00082 0.00084
S3 -0.00071 -0.00027 -0.00036
S4 0.00150 0.00029 0.00014
S5 -0.00078 -0.00021 0.00138
S6 0.00141 0.00017 -0.00048
S7 0.00079 0.00208 0.00084
S8 -0.00021 -0.00102 -0.00074
S9 -0.00360 -0.00205 0.00154
S10 -0.00081 -0.00056 0.00077
S11 -0.00260 0.00503 0.00099
S12 -0.00071 0.00018 0.00138
S13 0.00304 -0.00268 -0.00014
S14 -0.00078 -0.00070 -0.00081
S15 -0.00017 -0.00278 0.00147
S16 -0.00125 -0.00118 -0.00267
S17 -0.28567 0.03335 0.04221
S18 -0.00176 0.00065 0.00156
S19 0.00418 -0.00099 -0.00123
S20 0.00094 -0.00022 0.00086
S21 0.19662 -0.06899 -0.05209
S22 -0.00033 -0.00055 -0.00185
S23 -0.00179 -0.00699 -0.00102
S24 -0.00098 -0.00198 0.00110
S25 -0.00351 -0.00023 -0.00115
S26 -0.00103 0.00019 0.00026
S27 -0.00006 0.00051 0.00201
S28 -0.00026 0.00236 0.00027
S29 0.00290 -0.00124 0.00059
S30 -0.00066 -0.00019 -0.00200
S31 -0.00101 -0.00244 -0.00209
S32 -0.00089 0.00015 0.00053
Cl1 0.00166 0.00056 -0.00016
Cl2 0.00153 0.00014 0.00125
Cl3 -0.00035 -0.00053 0.00080
Cl4 0.00198 -0.00024 0.00025
Cl5 0.00181 -0.00025 -0.00403
Cl6 0.00246 0.00044 0.00101
Cl7 -0.00210 -0.00097 0.00047
Cl8 0.00192 0.00047 0.00032
Ti1 -0.00094 0.00113 0.00092
Ti2 0.00012 -0.00073 -0.00092
Ti3 0.00078 0.00048 -0.00348
Ti4 0.00279 0.00240 0.00135
Ti5 0.03105 -0.00162 0.02486
Ti6 -0.00255 0.00001 0.00111
Ti7 0.00146 0.00062 -0.00272
Ti8 0.00129 -0.00042 0.00134
V1 0.00090 -0.00009 -0.00025
V2 -0.00150 -0.00061 0.00054
Nb1 -0.00284 -0.00245 0.00002
Nb2 0.00261 -0.00315 -0.00078
Ta1 -0.00085 0.00246 -0.00060
Ta2 0.05873 0.04785 -0.01419

S17 moved by -0.01500 0.00023 0.00017
P1 -0.00206 0.00050 0.00131
P2 0.00138 -0.00284 0.00010
S1 0.00163 0.00129 -0.00069
S2 -0.00313 -0.00109 0.00163
S3 -0.00042 0.00055 -0.00064
S4 0.00164 -0.00045 0.00061
S5 -0.00079 0.00018 0.00026
S6 0.00215 -0.00057 -0.00035
S7 0.00048 0.00154 0.00031
S8 -0.00003 -0.00119 -0.00077
S9 0.00429 0.00207 -0.00182
S10 -0.00189 0.00045 0.00149
S11 0.00214 -0.00553 -0.00171
S12 -0.00059 0.00002 0.00076
S13 -0.00016 0.00427 0.00141
S14 0.00071 -0.00043 -0.00128
S15 -0.00399 -0.00398 -0.00289
S16 -0.00121 -0.00121 -0.00199
S17 0.27178 -0.02994 -0.03779
S18 -0.00111 0.00108 0.00071
S19 -0.00321 0.00044 -0.00061
S20 -0.00112 -0.00015 -0.00189
S21 -0.18276 0.06585 0.04754
S22 -0.00087 -0.00016 -0.00270
S23 0.00461 0.00928 -0.00100
S24 -0.00252 0.00088 0.00008
S25 0.00506 0.00157 0.00125
S26 -0.00094 -0.00036 0.00025
S27 0.00002 0.00107 -0.00229
S28 -0.00054 -0.00125 0.00090
S29 -0.00176 0.00104 0.00173
S30 -0.00085 -0.00044 -0.00123
S31 -0.00079 -0.00200 -0.00117
S32 -0.00056 0.00070 -0.00130
Cl1 0.00159 0.00049 -0.00006
Cl2 0.00094 0.00087 0.00147
Cl3 -0.00189 -0.00298 0.00025
Cl4 0.00173 0.00014 0.00110
Cl5 0.00308 0.00245 0.00430
Cl6 0.00109 0.00167 0.00189
Cl7 -0.00170 -0.00093 0.00054
Cl8 0.00163 0.00144 0.00064
Ti1 -0.00243 -0.00068 -0.00015
Ti2 -0.00041 -0.00066 0.00027
Ti3 0.00253 0.00082 -0.00300
Ti4 0.00002 0.00248 0.00188
Ti5 -0.03094 0.00214 -0.02324
Ti6 -0.00199 -0.00091 0.00033
Ti7 0.00092 -0.00085 -0.00046
Ti8 -0.00017 0.00092 0.00109
V1 0.00076 -0.00064 -0.00031
V2 -0.00124 -0.00129 -0.00157
Nb1 -0.00104 0.00027 -0.00282
Nb2 -0.00051 0.00061 0.00187
Ta1 -0.00119 -0.00052 0.00132
Ta2 -0.05536 -0.04602 0.01648

S17 moved by 0.00504 0.01413 -0.00017
P1 -0.00201 0.00072 0.00197
P2 0.00076 0.00112 -0.00060
S1 0.00147 0.00169 -0.00070
S2 -0.00184 -0.00059 0.00092
S3 -0.00088 0.00068 -0.00118
S4 0.00184 0.00017 0.00014
S5 -0.00057 0.00034 0.00006
S6 0.00170 -0.00078 -0.00070
S7 0.00072 0.00196 0.00057
S8 -0.00013 -0.00096 -0.00085
S9 0.00011 0.00769 -0.00903
S10 -0.00153 0.00006 0.00122
S11 -0.00120 0.01155 0.00040
S12 -0.00092 0.00004 0.00097
S13 0.00082 -0.00113 0.00017
S14 -0.00001 -0.00072 -0.00147
S15 -0.00071 -0.00318 0.00054
S16 -0.00107 -0.00127 -0.00262
S17 -0.06629 -0.07766 0.01526
S18 -0.00153 0.00064 0.00153
S19 0.00784 -0.00023 0.00529
S20 -0.00003 -0.00015 -0.00052
S21 0.00115 -0.00955 0.00035
S22 -0.00043 -0.00055 -0.00232
S23 -0.00432 0.00834 0.00150
S24 -0.00313 -0.00047 0.00110
S25 -0.00191 0.00128 -0.00441
S26 -0.00075 0.00019 0.00022
S27 -0.00052 -0.00027 -0.00135
S28 0.00205 0.00120 0.00058
S29 0.00070 0.00241 -0.00011
S30 -0.00054 -0.00063 -0.00189
S31 -0.00136 -0.00234 -0.00158
S32 -0.00063 0.00022 -0.00006
Cl1 0.00156 0.00090 0.00000
Cl2 0.00141 0.00010 0.00115
Cl3 0.00017 0.00069 0.00056
Cl4 0.00220 -0.00041 0.00032
Cl5 0.00216 -0.00016 0.00065
Cl6 0.00075 0.00119 0.00176
Cl7 -0.00217 -0.00117 0.00041
Cl8 0.00148 0.00099 0.00050
Ti1 -0.00216 -0.00084 0.00143
Ti2 0.00000 -0.00103 0.00006
Ti3 0.00163 -0.00031 -0.00322
Ti4 0.00312 0.00281 0.00097
Ti5 0.01067 0.00785 0.00748
Ti6 -0.00091 0.00032 0.00092
Ti7 0.00178 0.00060 -0.00215
Ti8 0.00043 0.00061 0.00208
V1 0.00106 -0.00041 -0.00028
V2 -0.00176 -0.00008 0.00010
Nb1 -0.00385 -0.00170 -0.00015
Nb2 0.00011 0.00026 -0.00018
Ta1 -0.00078 0.00056 0.00302
Ta2 0.05626 0.04940 -0.01880

S17 moved by -0.00504 -0.01413 0.00017
P1 -0.00190 0.00052 0.00133
P2 0.00057 0.00006 -0.00052
S1 0.00184 0.00066 0.00001
S2 -0.00290 -0.00133 0.00154
S3 -0.00024 -0.00039 0.00018
S4 0.00131 -0.00032 0.00060
S5 -0.00100 -0.00035 0.00157
S6 0.00185 0.00035 -0.00013
S7 0.00055 0.00166 0.00059
S8 -0.00013 -0.00124 -0.00067
S9 0.00059 -0.00747 0.00845
S10 -0.00120 -0.00016 0.00103
S11 0.00078 -0.01187 -0.00116
S12 -0.00037 0.00017 0.00118
S13 0.00201 0.00281 0.00107
S14 -0.00004 -0.00042 -0.00065
S15 -0.00338 -0.00358 -0.00190
S16 -0.00139 -0.00112 -0.00207
S17 0.06457 0.07376 -0.01344
S18 -0.00133 0.00107 0.00072
S19 -0.00677 -0.00021 -0.00679
S20 -0.00022 -0.00026 -0.00045
S21 -0.00090 0.01171 -0.00040
S22 -0.00078 -0.00017 -0.00222
S23 0.00689 -0.00616 -0.00354
S24 -0.00047 -0.00069 0.00019
S25 0.00356 0.00005 0.00464
S26 -0.00124 -0.00036 0.00028
S27 0.00047 0.00184 0.00101
S28 -0.00276 -0.00011 0.00056
S29 0.00037 -0.00252 0.00240
S30 -0.00094 0.00000 -0.00135
S31 -0.00043 -0.00210 -0.00172
S32 -0.00082 0.00061 -0.00068
Cl1 0.00170 0.00015 -0.00022
Cl2 0.00109 0.00086 0.00153
Cl3 -0.00247 -0.00429 0.00051
Cl4 0.00154 0.00028 0.00099
Cl5 0.00268 0.00232 -0.00039
Cl6 0.00279 0.00089 0.00113
Cl7 -0.00164 -0.00071 0.00060
Cl8 0.00209 0.00088 0.00044
Ti1 -0.00122 0.00127 -0.00067
Ti2 -0.00030 -0.00036 -0.00068
Ti3 0.00166 0.00162 -0.00327
Ti4 -0.00023 0.00219 0.00222
Ti5 -0.01119 -0.00714 -0.00693
Ti6 -0.00355 -0.00125 0.00063
Ti7 0.00062 -0.00082 -0.00106
Ti8 0.00064 -0.00011 0.00038
V1 0.00062 -0.00031 -0.00027
V2 -0.00098 -0.00180 -0.00109
Nb1 -0.00005 -0.00050 -0.00263
Nb2 0.00197 -0.00286 0.00123
Ta1 -0.00127 0.00135 -0.00226
Ta2 -0.05063 -0.04610 0.02019

S17 moved by 0.00508 0.00207 0.01396
P1 -0.00189 0.00076 0.00160
P2 0.00013 0.00097 -0.00033
S1 0.00198 0.00077 0.00047
S2 -0.00242 -0.00100 0.00141
S3 -0.00080 -0.00096 0.00047
S4 0.00134 -0.00005 0.00035
S5 -0.00104 -0.00046 0.00244
S6 0.00173 -0.00025 -0.00042
S7 0.00064 0.00205 0.00091
S8 -0.00003 -0.00127 -0.00077
S9 -0.00270 -0.01252 0.01072
S10 -0.00111 -0.00012 0.00134
S11 -0.00051 -0.00097 0.00106
S12 -0.00058 -0.00004 0.00129
S13 0.00396 0.00172 -0.00261
S14 -0.00031 -0.00084 -0.00174
S15 -0.00001 -0.00275 0.00208
S16 -0.00129 -0.00118 -0.00242
S17 -0.05362 -0.00182 -0.06784
S18 -0.00145 0.00079 0.00137
S19 0.00785 0.00151 0.00128
S20 0.00024 0.00000 0.00037
S21 -0.00354 0.00130 -0.00217
S22 -0.00050 -0.00034 -0.00232
S23 0.00032 0.00423 -0.00181
S24 -0.00214 -0.00031 0.00081
S25 -0.00163 -0.00124 0.00081
S26 -0.00112 0.00011 0.00007
S27 -0.00008 0.00086 0.00236
S28 -0.00087 0.00112 0.00051
S29 0.00283 0.00008 0.00247
S30 -0.00057 -0.00037 -0.00186
S31 -0.00131 -0.00249 -0.00170
S32 -0.00067 0.00041 -0.00040
Cl1 0.00170 0.00000 -0.00038
Cl2 0.00129 0.00031 0.00127
Cl3 -0.00088 -0.00145 0.00044
Cl4 0.00178 -0.00006 0.00067
Cl5 0.00116 0.00293 0.00490
Cl6 0.00055 0.00147 0.00165
Cl7 -0.00204 -0.00095 0.00046
Cl8 0.00196 0.00079 0.00029
Ti1 0.00059 0.00199 -0.00003
Ti2 -0.00022 -0.00061 -0.00056
Ti3 0.00200 0.00062 -0.00376
Ti4 0.00177 0.00320 0.00256
Ti5 0.03910 -0.00650 0.04480
Ti6 -0.00139 0.00035 0.00111
Ti7 0.00074 0.00027 -0.00215
Ti8 0.00113 -0.00032 0.00134
V1 0.00086 -0.00019 -0.00035
V2 -0.00070 -0.00091 -0.00049
Nb1 -0.00126 -0.00102 -0.00124
Nb2 0.00067 -0.00078 0.00137
Ta1 -0.00131 0.00285 -0.00341
Ta2 0.01170 0.01034 0.00380

S17 moved by -0.00508 -0.00207 -0.01396
P1 -0.00202 0.00048 0.00169
P2 0.00122 0.00018 -0.00077
S1 0.00134 0.00157 -0.00117
S2 -0.00232 -0.00091 0.00109
S3 -0.00034 0.00125 -0.00146
S4 0.00181 -0.00013 0.00040
S5 -0.00053 0.00044 -0.00079
S6 0.00183 -0.00017 -0.00040
S7 0.00062 0.00159 0.00027
S8 -0.00020 -0.00095 -0.00075
S9 0.00347 0.01275 -0.01122
S10 -0.00159 0.00004 0.00094
S11 0.00009 0.00030 -0.00184
S12 -0.00071 0.00024 0.00085
S13 -0.00117 -0.00005 0.00393
S14 0.00029 -0.00027 -0.00037
S15 -0.00420 -0.00405 -0.00353
S16 -0.00117 -0.00120 -0.00225
S17 0.05367 0.00236 0.06503
S18 -0.00141 0.00094 0.00088
S19 -0.00681 -0.00188 -0.00301
S20 -0.00046 -0.00041 -0.00137
S21 0.00353 0.00100 0.00219
S22 -0.00071 -0.00036 -0.00222
S23 0.00250 -0.00186 -0.00027
S24 -0.00147 -0.00078 0.00048
S25 0.00311 0.00249 -0.00072
S26 -0.00087 -0.00030 0.00042
S27 0.00005 0.00072 -0.00255
S28 0.00005 0.00004 0.00063
S29 -0.00169 -0.00033 -0.00010
S30 -0.00093 -0.00025 -0.00137
S31 -0.00047 -0.00196 -0.00156
S32 -0.00076 0.00042 -0.00035
Cl1 0.00156 0.00105 0.00016
Cl2 0.00118 0.00067 0.00143
Cl3 -0.00133 -0.00204 0.00062
Cl4 0.00196 -0.00006 0.00064
Cl5 0.00360 -0.00071 -0.00458
Cl6 0.00297 0.00063 0.00124
Cl7 -0.00177 -0.00095 0.00057
Cl8 0.00160 0.00110 0.00064
Ti1 -0.00397 -0.00150 0.00077
Ti2 -0.00012 -0.00082 -0.00007
Ti3 0.00131 0.00066 -0.00275
Ti4 0.00100 0.00171 0.00069
Ti5 -0.03699 0.00642 -0.04128
Ti6 -0.00308 -0.00118 0.00034
Ti7 0.00160 -0.00051 -0.00108
Ti8 -0.00001 0.00079 0.00111
V1 0.00081 -0.00053 -0.00020
V2 -0.00204 -0.00098 -0.00051
Nb1 -0.00261 -0.00116 -0.00156
Nb2 0.00142 -0.00183 -0.00032
Ta1 -0.00071 -0.00087 0.00410
Ta2 -0.01012 -0.01086 -0.00066

S18 moved by 0.01500 -0.00023 -0.00017
P1 -0.00181 0.00090 0.00223
P2 0.00125 0.00011 -0.00120
S1 0.00247 0.00164 -0.00069
S2 -0.00273 -0.00049 0.00107
S3 -0.00074 0.00058 -0.00067
S4 0.00186 -0.00022 -0.00068
S5 -0.00114 0.00039 0.00055
S6 0.00215 0.00015 -0.00062
S7 0.00059 0.00219 0.00010
S8 -0.00013 -0.00115 -0.00094
S9 0.00111 -0.00028 0.00013
S10 -0.00445 -0.00085 0.00286
S11 -0.00030 -0.00037 0.00004
S12 -0.00087 0.00329 0.00084
S13 0.00108 0.00084 0.00139
S14 0.00309 -0.00205 -0.00136
S15 -0.00200 -0.00346 -0.00152
S16 -0.00134 -0.00136 -0.00270
S17 -0.00015 0.00007 0.00035
S18 -0.28800 0.04745 0.01442
S19 0.00046 0.00010 0.00198
S20 0.00447 0.00063 0.00064
S21 0.00071 0.00065 -0.00006
S22 0.19145 -0.05897 -0.05183
S23 0.00148 0.00089 -0.00055
S24 -0.00441 -0.00173 -0.00791
S25 0.00077 0.00072 0.00018
S26 -0.00487 0.00084 -0.00230
S27 0.00075 0.00367 -0.00007
S28 -0.00196 0.00172 0.00340
S29 0.00042 0.00010 0.00109
S30 0.00111 -0.00102 -0.00389
S31 -0.00093 -0.00273 -0.00143
S32 -0.00108 -0.00619 -0.00013
Cl1 0.00158 0.00065 -0.00013
Cl2 0.00350 0.00259 0.00115
Cl3 -0.00093 -0.00200 0.00012
Cl4 0.00363 -0.00008 0.00217
Cl5 0.00483 -0.00030 -0.00073
Cl6 0.00148 0.00074 0.00113
Cl7 0.00094 -0.00194 -0.00022
Cl8 0.00158 0.00060 0.00029
Ti1 -0.00166 -0.00030 0.00020
Ti2 0.00019 -0.00179 0.00129
Ti3 0.00172 0.00051 -0.00255
Ti4 0.00128 0.00271 0.00166
Ti5 0.00090 -0.00040 -0.00089
Ti6 -0.00217 0.00209 -0.00029
Ti7 0.02974 0.02171 -0.00926
Ti8 0.00073 0.00004 0.00384
V1 0.00154 -0.00038 -0.00107
V2 -0.00053 -0.00150 0.00028
Nb1 -0.00124 -0.00122 0.00059
Nb2 0.05681 -0.00747 0.04868
Ta1 -0.00234 -0.00081 0.00112
Ta2 0.00017 0.00052 -0.00007

S18 moved by -0.01500 0.00023 0.00017
P1 -0.00210 0.00034 0.00105
P2 0.00014 0.00110 0.00019
S1 0.00083 0.00070 0.00000
S2 -0.00201 -0.00142 0.00141
S3 -0.00041 -0.00030 -0.00033
S4 0.00128 0.00005 0.00142
S5 -0.00042 -0.00042 0.00109
S6 0.00142 -0.00058 -0.00020
S7 0.00070 0.00143 0.00103
S8 -0.00011 -0.00107 -0.00057
S9 -0.00046 0.00035 -0.00050
S10 0.00176 0.00074 -0.00059
S11 -0.00015 -0.00023 -0.00080
S12 -0.00042 -0.00319 0.00129
S13 0.00181 0.00083 -0.00013
S14 -0.00315 0.00096 -0.00069
S15 -0.00214 -0.00328 0.00013
S16 -0.00112 -0.00102 -0.00198
S17 0.00049 0.00005 0.00017
S18 0.29978 -0.04981 -0.01471
S19 0.00042 -0.00063 -0.00382
S20 -0.00483 -0.00106 -0.00163
S21 0.00102 0.00105 -0.00036
S22 -0.20568 0.06309 0.05120
S23 0.00129 0.00151 -0.00148
S24 0.00081 0.00058 0.00922
S25 0.00078 0.00066 -0.00011
S26 0.00286 -0.00106 0.00282
S27 -0.00087 -0.00207 -0.00025
S28 0.00120 -0.00062 -0.00233
S29 0.00072 -0.00026 0.00125
S30 -0.00260 0.00041 0.00073
S31 -0.00089 -0.00173 -0.00185
S32 -0.00038 0.00707 -0.00068
Cl1 0.00166 0.00041 -0.00010
Cl2 -0.00096 -0.00152 0.00155
Cl3 -0.00129 -0.00145 0.00095
Cl4 0.00014 -0.00002 -0.00076
Cl5 0.00012 0.00245 0.00100
Cl6 0.00205 0.00136 0.00178
Cl7 -0.00477 0.00005 0.00124
Cl8 0.00197 0.00130 0.00065
Ti1 -0.00171 0.00074 0.00057
Ti2 -0.00048 0.00043 -0.00196
Ti3 0.00156 0.00079 -0.00394
Ti4 0.00151 0.00216 0.00159
Ti5 -0.00127 0.00113 0.00145
Ti6 -0.00232 -0.00292 0.00174
Ti7 -0.02801 -0.02313 0.00648
Ti8 0.00042 0.00045 -0.00132
V1 0.00012 -0.00034 0.00052
V2 -0.00222 -0.00038 -0.00128
Nb1 -0.00265 -0.00098 -0.00339
Nb2 -0.05570 0.00527 -0.04952
Ta1 0.00035 0.00273 -0.00040
Ta2 0.00192 -0.00069 0.00317

S18 moved by 0.00504 0.01413 -0.00017
P1 -0.00193 0.00030 0.00221
P2 0.00233 0.00174 -0.00019
S1 0.00205 0.00165 -0.00056
S2 -0.00258 0.00045 0.00034
S3 -0.00061 0.00043 -0.00068
S4 0.00189 0.00103 -0.00084
S5 -0.00092 -0.00101 0.00057
S6 0.00228 0.00016 -0.00031
S7 0.00060 0.00180 0.00055
S8 0.00007 -0.00088 -0.00121
S9 0.00023 0.00020 -0.00026
S10 -0.00148 0.00453 0.00018
S11 -0.00055 -0.00017 -0.00031
S12 -0.00109 0.00487 0.00027
S13 0.00143 0.00080 0.00064
S14 0.00247 -0.00106 0.00074
S15 -0.00168 -0.00360 -0.00070
S16 -0.00109 -0.00154 -0.00275
S17 -0.00014 -0.00008 0.00031
S18 -0.05532 -0.04787 -0.00264
S19 -0.00099 -0.00024 0.00026
S20 0.00792 0.00549 0.00465
S21 0.00088 0.00038 -0.00046
S22 0.00789 -0.01071 -0.00254
S23 0.00118 0.00116 -0.00107
S24 -0.00242 -0.00117 0.00482
S25 0.00076 0.00082 0.00018
S26 -0.00433 0.00533 -0.00893
S27 -0.00033 0.00147 0.00022
S28 -0.00038 0.00302 -0.00178
S29 0.00076 -0.00005 0.00115
S30 0.00123 -0.00210 -0.00067
S31 -0.00098 -0.00207 -0.00165
S32 -0.00257 0.00439 0.00222
Cl1 0.00160 0.00063 -0.00031
Cl2 0.00406 0.00390 0.00129
Cl3 -0.00109 -0.00169 0.00028
Cl4 0.00247 -0.00019 0.00149
Cl5 0.00098 0.00100 0.00036
Cl6 0.00123 0.00094 0.00117
Cl7 -0.00368 -0.00170 0.00110
Cl8 0.00164 0.00109 0.00046
Ti1 -0.00155 -0.00013 0.00074
Ti2 -0.00090 -0.00499 0.00265
Ti3 0.00173 0.00052 -0.00282
Ti4 0.00155 0.00214 0.00195
Ti5 -0.00059 0.00113 0.00011
Ti6 -0.00119 -0.00023 0.00051
Ti7 0.02623 0.02646 -0.01100
Ti8 0.00036 0.00100 0.00149
V1 0.00142 0.00034 -0.00081
V2 -0.00125 -0.00044 0.00005
Nb1 -0.00154 -0.00355 0.00087
Nb2 0.01460 0.00517 0.00554
Ta1 -0.00233 0.00090 0.00061
Ta2 0.00168 0.00023 0.00254

S18 moved by -0.00504 -0.01413 0.00017
P1 -0.00199 0.00092 0.00108
P2 -0.00107 -0.00065 -0.00107
S1 0.00126 0.00072 -0.00014
S2 -0.00217 -0.00236 0.00212
S3 -0.00051 -0.00015 -0.00031
S4 0.00125 -0.00118 0.00157
S5 -0.00066 0.00098 0.00107
S6 0.00128 -0.00059 -0.00051
S7 0.00066 0.00183 0.00063
S8 -0.00033 -0.00133 -0.00030
S9 0.00045 -0.00014 -0.00010
S10 -0.00114 -0.00467 0.00214
S11 0.00011 -0.00042 -0.00044
S12 -0.00022 -0.00483 0.00189
S13 0.00144 0.00088 0.00063
S14 -0.00258 -0.00012 -0.00280
S15 -0.00245 -0.00319 -0.00064
S16 -0.00137 -0.00085 -0.00192
S17 0.00050 0.00022 0.00020
S18 0.05273 0.05231 0.00425
S19 0.00190 -0.00029 -0.00212
S20 -0.00835 -0.00612 -0.00577
S21 0.00083 0.00131 0.00003
S22 -0.00739 0.00956 -0.00245
S23 0.00158 0.00123 -0.00096
S24 -0.00124 0.00013 -0.00354
S25 0.00081 0.00054 -0.00009
S26 0.00224 -0.00542 0.00927
S27 0.00031 0.00020 -0.00054
S28 -0.00044 -0.00187 0.00300
S29 0.00036 -0.00012 0.00118
S30 -0.00262 0.00144 -0.00254
S31 -0.00079 -0.00236 -0.00159
S32 0.00129 -0.00325 -0.00298
Cl1 0.00167 0.00042 0.00009
Cl2 -0.00147 -0.00278 0.00140
Cl3 -0.00110 -0.00179 0.00078
Cl4 0.00128 0.00008 -0.00017
Cl5 0.00391 0.00122 -0.00007
Cl6 0.00230 0.00118 0.00174
Cl7 -0.00013 -0.00016 -0.00006
Cl8 0.00191 0.00082 0.00050
Ti1 -0.00182 0.00056 0.00003
Ti2 0.00062 0.00370 -0.00338
Ti3 0.00159 0.00077 -0.00372
Ti4 0.00121 0.00273 0.00127
Ti5 0.00019 -0.00037 0.00047
Ti6 -0.00330 -0.00067 0.00094
Ti7 -0.02631 -0.02922 0.00893
Ti8 0.00071 -0.00051 0.00092
V1 0.00020 -0.00115 0.00030
V2 -0.00148 -0.00145 -0.00109
Nb1 -0.00233 0.00138 -0.00369
Nb2 -0.01198 -0.00774 -0.00413
Ta1 0.00030 0.00101 0.00014
Ta2 0.00037 -0.00042 0.00057

S18 moved by 0.00508 0.00207 0.01396
P1 -0.00186 0.00090 0.00109
P2 0.00303 0.00141 0.00100
S1 0.00140 0.00122 -0.00013
S2 -0.00208 -0.00190 0.00255
S3 -0.00143 0.00020 -0.00054
S4 0.00128 -0.00139 0.00166
S5 -0.00095 -0.00032 0.00072
S6 0.00146 -0.00016 0.00002
S7 0.00032 0.00194 0.00054
S8 0.00029 -0.00146 -0.00094
S9 0.00073 -0.00015 0.00027
S10 -0.00399 -0.00548 0.00614
S11 0.00002 -0.00064 -0.00007
S12 -0.00101 -0.00206 0.00176
S13 0.00143 0.00052 0.00018
S14 0.00179 0.00038 -0.00159
S15 -0.00217 -0.00329 -0.00048
S16 -0.00140 -0.00112 -0.00205
S17 0.00043 0.00029 0.00036
S18 -0.08075 -0.00166 -0.06831
S19 0.00237 -0.00042 -0.00007
S20 0.00849 0.00883 0.00271
S21 0.00130 0.00050 -0.00022
S22 0.01388 -0.00375 -0.01422
S23 0.00169 0.00097 -0.00114
S24 -0.00722 0.00308 0.00484
S25 0.00078 0.00068 -0.00012
S26 -0.00084 -0.00492 0.00772
S27 -0.00110 0.00206 -0.00078
S28 -0.00176 0.00164 0.01062
S29 0.00052 -0.00011 0.00087
S30 -0.00097 -0.00156 -0.00376
S31 -0.00066 -0.00243 -0.00188
S32 -0.00175 0.00202 -0.00281
Cl1 0.00164 0.00042 -0.00008
Cl2 0.00252 0.00147 0.00099
Cl3 -0.00125 -0.00152 0.00073
Cl4 0.00412 0.00025 0.00382
Cl5 0.00090 0.00117 -0.00006
Cl6 0.00151 0.00126 0.00163
Cl7 -0.00394 -0.00052 -0.00001
Cl8 0.00166 0.00075 0.00033
Ti1 -0.00156 0.00070 0.00003
Ti2 0.00070 -0.00032 -0.00158
Ti3 0.00187 0.00053 -0.00355
Ti4 0.00123 0.00274 0.00183
Ti5 -0.00098 -0.00012 0.00165
Ti6 -0.00276 0.00065 0.00173
Ti7 0.01410 0.00719 0.00704
Ti8 0.00164 0.00013 0.00129
V1 0.00092 -0.00013 -0.00005
V2 -0.00048 -0.00140 0.00012
Nb1 -0.00165 0.00211 -0.00356
Nb2 0.04944 -0.01085 0.04230
Ta1 -0.00022 0.00110 0.00063
Ta2 -0.00066 0.00060 0.00085

S18 moved by -0.00508 -0.00207 -0.01396
P1 -0.00207 0.00032 0.00220
P2 -0.00182 -0.00044 -0.00206
S1 0.00193 0.00113 -0.00056
S2 -0.00266 0.00002 -0.00009
S3 0.00029 0.00010 -0.00046
S4 0.00186 0.00124 -0.00095
S5 -0.00062 0.00030 0.00093
S6 0.00213 -0.00024 -0.00086
S7 0.00094 0.00169 0.00061
S8 -0.00053 -0.00075 -0.00059
S9 -0.00006 0.00023 -0.00064
S10 0.00118 0.00531 -0.00371
S11 -0.00048 0.00005 -0.00069
S12 -0.00028 0.00233 0.00041
S13 0.00145 0.00116 0.00112
S14 -0.00168 -0.00152 -0.00051
S15 -0.00196 -0.00345 -0.00087
S16 -0.00105 -0.00127 -0.00263
S17 -0.00009 -0.00017 0.00016
S18 0.07963 0.00321 0.07412
S19 -0.00156 -0.00010 -0.00172
S20 -0.00896 -0.00965 -0.00378
S21 0.00041 0.00120 -0.00021
S22 -0.01351 0.00252 0.00953
S23 0.00106 0.00145 -0.00090
S24 0.00380 -0.00408 -0.00332
S25 0.00078 0.00070 0.00021
S26 -0.00121 0.00491 -0.00742
S27 0.00106 -0.00049 0.00049
S28 0.00096 -0.00054 -0.00973
S29 0.00061 -0.00005 0.00148
S30 -0.00046 0.00101 0.00054
S31 -0.00115 -0.00200 -0.00138
S32 0.00033 -0.00105 0.00208
Cl1 0.00161 0.00064 -0.00016
Cl2 -0.00007 -0.00046 0.00171
Cl3 -0.00096 -0.00195 0.00031
Cl4 -0.00029 -0.00036 -0.00235
Cl5 0.00398 0.00102 0.00040
Cl6 0.00202 0.00085 0.00128
Cl7 0.00013 -0.00137 0.00105
Cl8 0.00190 0.00117 0.00062
Ti1 -0.00181 -0.00028 0.00073
Ti2 -0.00102 -0.00119 0.00100
Ti3 0.00143 0.00073 -0.00293
Ti4 0.00155 0.00211 0.00141
Ti5 0.00061 0.00088 -0.00110
Ti6 -0.00173 -0.00157 -0.00030
Ti7 -0.01180 -0.00755 -0.01031
Ti8 -0.00050 0.00037 0.00113
V1 0.00074 -0.00061 -0.00051
V2 -0.00232 -0.00045 -0.00120
Nb1 -0.00224 -0.00437 0.00081
Nb2 -0.05039 0.00930 -0.04474
Ta1 -0.00185 0.00082 0.00007
Ta2 0.00277 -0.00078 0.00229

S19 moved by 0.01500 -0.00023 -0.00017
P1 -0.00173 0.00113 0.00243
P2 -0.00043 0.00054 0.00007
S1 0.00137 0.00096 -0.00041
S2 -0.00246 -0.00068 0.00086
S3 -0.00107 -0.00008 -0.00058
S4 0.00145 0.00057 -0.00058
S5 -0.00089 0.00013 0.00092
S6 0.00173 -0.00013 -0.00084
S7 0.00060 0.00203 0.00036
S8 0.00010 -0.00131 -0.00104
S9 -0.00196 0.00051 -0.00044
S10 -0.00142 -0.00027 0.00099
S11 -0.00121 -0.00097 -0.00107
S12 -0.00074 -0.00022 0.00105
S13 0.00130 0.00130 0.00744
S14 -0.00018 -0.00067 -0.00094
S15 -0.00186 -0.00340 -0.00109
S16 -0.00065 -0.00132 -0.00267
S17 0.00395 0.00636 0.00570
S18 -0.00144 -0.00069 0.00351
S19 -0.18503 0.00956 -0.00280
S20 0.00787 -0.01033 -0.00184
S21 0.00239 0.00057 -0.00167
S22 0.00324 0.00003 0.00412
S23 0.01561 -0.00700 0.00711
S24 0.00062 -0.00533 -0.00308
S25 0.00047 0.00054 -0.00055
S26 -0.00031 0.00128 -0.00156
S27 -0.00130 -0.00003 0.00024
S28 0.00646 0.00195 -0.01505
S29 -0.00001 0.00136 0.00091
S30 0.00595 0.00640 -0.00369
S31 -0.00271 -0.00511 -0.00004
S32 -0.00007 0.00012 0.00136
Cl1 0.00154 0.00010 0.00031
Cl2 0.00455 -0.00190 -0.00179
Cl3 -0.00097 -0.00246 0.00057
Cl4 0.00193 -0.00030 0.00003
Cl5 0.01370 0.00510 -0.00781
Cl6 0.00185 0.00084 0.00127
Cl7 -0.00299 -0.00073 -0.00041
Cl8 0.00229 0.00019 0.00013
Ti1 -0.00100 0.00105 0.00040
Ti2 0.00002 -0.00061 -0.00017
Ti3 0.00154 0.00090 -0.00315
Ti4 0.00178 0.00446 0.00001
Ti5 0.01030 0.01019 0.00064
Ti6 0.02810 -0.01484 -0.00959
Ti7 0.00288 0.00063 -0.00290
Ti8 0.00159 -0.00039 0.00355
V1 0.00088 0.00102 0.00002
V2 -0.00120 -0.00040 0.00002
Nb1 -0.00164 -0.00346 0.00140
Nb2 0.05999 0.00251 -0.00148
Ta1 -0.00012 0.00173 0.00133
Ta2 0.02741 -0.00136 0.02054

S19 moved by -0.01500 0.00023 0.00017
P1 -0.00220 0.00010 0.00085
P2 0.00183 0.00058 -0.00114
S1 0.00193 0.00138 -0.00028
S2 -0.00228 -0.00122 0.00162
S3 -0.00010 0.00036 -0.00041
S4 0.00167 -0.00072 0.00130
S5 -0.00067 -0.00016 0.00074
S6 0.00185 -0.00028 0.00000
S7 0.00067 0.00160 0.00079
S8 -0.00032 -0.00092 -0.00049
S9 0.00272 -0.00048 0.00024
S10 -0.00127 0.00020 0.00130
S11 0.00076 0.00030 0.00042
S12 -0.00055 0.00041 0.00108
S13 0.00165 0.00034 -0.00629
S14 0.00016 -0.00043 -0.00114
S15 -0.00228 -0.00334 -0.00029
S16 -0.00180 -0.00107 -0.00201
S17 -0.00379 -0.00638 -0.00525
S18 -0.00139 0.00235 -0.00115
S19 0.18226 -0.01117 0.00058
S20 -0.00805 0.00979 0.00083
S21 -0.00059 0.00128 0.00135
S22 -0.00432 -0.00067 -0.00845
S23 -0.01309 0.00950 -0.00927
S24 -0.00413 0.00410 0.00433
S25 0.00109 0.00087 0.00059
S26 -0.00160 -0.00137 0.00196
S27 0.00122 0.00163 -0.00057
S28 -0.00714 -0.00072 0.01597
S29 0.00115 -0.00152 0.00146
S30 -0.00727 -0.00673 0.00043
S31 0.00093 0.00058 -0.00319
S32 -0.00134 0.00070 -0.00211
Cl1 0.00171 0.00094 -0.00053
Cl2 -0.00212 0.00293 0.00454
Cl3 -0.00124 -0.00104 0.00049
Cl4 0.00178 0.00020 0.00132
Cl5 -0.00908 -0.00302 0.00827
Cl6 0.00168 0.00126 0.00164
Cl7 -0.00078 -0.00120 0.00136
Cl8 0.00128 0.00171 0.00081
Ti1 -0.00234 -0.00063 0.00033
Ti2 -0.00033 -0.00083 -0.00046
Ti3 0.00175 0.00040 -0.00333
Ti4 0.00099 0.00049 0.00320
Ti5 -0.01066 -0.00971 0.00004
Ti6 -0.03408 0.01540 0.01202
Ti7 -0.00049 -0.00084 -0.00035
Ti8 -0.00045 0.00089 -0.00107
V1 0.00077 -0.00173 -0.00055
V2 -0.00153 -0.00147 -0.00102
Nb1 -0.00221 0.00120 -0.00414
Nb2 -0.05313 -0.00536 0.00224
Ta1 -0.00188 0.00019 -0.00060
Ta2 -0.02534 0.00136 -0.01794

S19 moved by 0.00504 0.01413 -0.00017
P1 -0.00209 0.00064 0.00151
P2 0.00221 0.00130 -0.00271
S1 0.00125 0.00167 -0.00129
S2 -0.00201 -0.00074 0.00107
S3 -0.00091 0.00081 -0.00179
S4 0.00195 -0.00017 0.00021
S5 -0.00064 0.00000 0.00009
S6 0.00142 -0.00015 -0.00033
S7 0.00064 0.00167 0.00030
S8 -0.00009 -0.00078 -0.00074
S9 0.00153 0.00095 0.00141
S10 -0.00131 -0.00021 0.00104
S11 -0.00147 0.00532 -0.01202
S12 -0.00082 0.00025 0.00120
S13 0.00190 0.00115 0.00164
S14 -0.00018 -0.00041 -0.00079
S15 -0.00191 -0.00347 -0.00082
S16 -0.00125 -0.00123 -0.00247
S17 0.00078 0.00242 0.00398
S18 -0.00110 0.00028 0.00164
S19 -0.05321 -0.10594 -0.02346
S20 -0.01111 0.00477 0.00319
S21 0.00372 0.00600 0.00482
S22 0.00102 -0.00156 -0.00049
S23 0.00107 -0.00085 -0.00178
S24 -0.00009 -0.00380 -0.00090
S25 0.00270 0.00217 -0.00205
S26 0.00168 0.00022 -0.00044
S27 -0.00039 0.00280 -0.00307
S28 0.00129 -0.00235 -0.00064
S29 -0.00046 0.00149 0.00124
S30 0.00933 0.00236 -0.00297
S31 -0.00367 0.00474 -0.00191
S32 -0.00083 0.00086 -0.00113
Cl1 0.00143 0.00076 -0.00063
Cl2 -0.00022 0.00082 0.00147
Cl3 -0.00133 -0.00103 0.00039
Cl4 0.00188 -0.00021 0.00055
Cl5 0.00868 0.00141 -0.00334
Cl6 0.00164 0.00101 0.00149
Cl7 -0.00262 -0.00090 0.00274
Cl8 0.00100 0.00112 0.00064
Ti1 -0.00036 0.00229 0.00181
Ti2 0.00024 -0.00136 -0.00019
Ti3 0.00163 0.00033 -0.00283
Ti4 0.00340 0.00186 0.00285
Ti5 0.01262 0.04124 -0.00449
Ti6 -0.00562 0.00811 0.00847
Ti7 0.00081 0.00073 -0.00175
Ti8 0.00097 0.00095 0.00174
V1 0.00163 -0.00093 -0.00096
V2 -0.00161 -0.00060 -0.00021
Nb1 -0.00356 -0.00098 -0.00033
Nb2 0.02068 0.02019 0.00179
Ta1 -0.00007 -0.00052 0.00466
Ta2 0.00990 0.00549 0.02463

S19 moved by -0.00504 -0.01413 0.00017
P1 -0.00183 0.00060 0.00177
P2 -0.00086 -0.00020 0.00166
S1 0.00206 0.00067 0.00062
S2 -0.00271 -0.00116 0.00144
S3 -0.00027 -0.00051 0.00079
S4 0.00118 -0.00003 0.00056
S5 -0.00092 -0.00003 0.00157
S6 0.00215 -0.00026 -0.00047
S7 0.00064 0.00195 0.00083
S8 -0.00012 -0.00145 -0.00080
S9 -0.00085 -0.00091 -0.00171
S10 -0.00139 0.00020 0.00129
S11 0.00102 -0.00583 0.01107
S12 -0.00048 -0.00006 0.00093
S13 0.00102 0.00050 -0.00034
S14 0.00022 -0.00068 -0.00126
S15 -0.00224 -0.00325 -0.00057
S16 -0.00121 -0.00116 -0.00220
S17 -0.00053 -0.00226 -0.00352
S18 -0.00172 0.00148 0.00060
S19 0.05451 0.10848 0.02075
S20 0.01097 -0.00527 -0.00422
S21 -0.00196 -0.00443 -0.00537
S22 -0.00223 0.00084 -0.00408
S23 0.00179 0.00319 -0.00024
S24 -0.00349 0.00270 0.00218
S25 -0.00119 -0.00086 0.00223
S26 -0.00357 -0.00035 0.00089
S27 0.00032 -0.00123 0.00279
S28 -0.00215 0.00346 0.00190
S29 0.00160 -0.00172 0.00109
S30 -0.01050 -0.00285 -0.00024
S31 0.00176 -0.00901 -0.00125
S32 -0.00058 -0.00004 0.00037
Cl1 0.00181 0.00028 0.00041
Cl2 0.00269 0.00019 0.00121
Cl3 -0.00088 -0.00245 0.00066
Cl4 0.00181 0.00011 0.00083
Cl5 -0.00393 0.00072 0.00371
Cl6 0.00189 0.00109 0.00142
Cl7 -0.00116 -0.00102 -0.00173
Cl8 0.00256 0.00078 0.00030
Ti1 -0.00300 -0.00185 -0.00106
Ti2 -0.00061 -0.00017 -0.00042
Ti3 0.00165 0.00094 -0.00364
Ti4 -0.00062 0.00306 0.00036
Ti5 -0.01408 -0.04378 0.00560
Ti6 0.00120 -0.00917 -0.00703
Ti7 0.00152 -0.00097 -0.00160
Ti8 0.00020 -0.00045 0.00071
V1 0.00003 0.00024 0.00041
V2 -0.00113 -0.00128 -0.00077
Nb1 -0.00032 -0.00118 -0.00254
Nb2 -0.01842 -0.02283 -0.00068
Ta1 -0.00197 0.00245 -0.00403
Ta2 -0.00767 -0.00524 -0.02115

S19 moved by 0.00508 0.00207 0.01396
P1 -0.00136 0.00015 0.00070
P2 0.00053 0.00024 -0.00122
S1 0.00157 0.00055 0.00037
S2 -0.00250 -0.00117 0.00133
S3 -0.00087 -0.00104 0.00030
S4 0.00090 0.00053 0.00032
S5 -0.00088 -0.00029 0.00139
S6 0.00160 0.00018 -0.00072
S7 0.00081 0.00169 0.00059
S8 -0.00019 -0.00132 -0.00039
S9 0.00460 -0.00220 0.00998
S10 -0.00106 -0.00026 0.00107
S11 -0.00110 -0.00755 0.00653
S12 -0.00080 0.00000 0.00116
S13 0.00397 -0.00043 0.00593
S14 -0.00047 -0.00027 -0.00079
S15 -0.00176 -0.00307 -0.00043
S16 -0.00145 -0.00142 -0.00212
S17 0.00117 0.00818 0.00365
S18 0.00138 0.00054 0.00170
S19 -0.06332 -0.03589 -0.15854
S20 0.00124 -0.00156 -0.00197
S21 0.00670 0.01024 0.00428
S22 0.00964 -0.00099 0.00050
S23 0.01045 -0.00284 -0.00231
S24 -0.00037 -0.00296 -0.00211
S25 0.00044 0.00067 -0.00119
S26 -0.00002 0.00007 -0.00016
S27 -0.00126 -0.00461 0.00334
S28 -0.01075 0.00259 0.01123
S29 0.00042 -0.00003 0.00064
S30 0.00220 0.00107 -0.00454
S31 -0.00365 0.00214 -0.00479
S32 -0.00117 0.00094 0.00028
Cl1 0.00169 0.00006 -0.00069
Cl2 0.00046 0.00035 0.00058
Cl3 -0.00097 -0.00171 -0.00008
Cl4 0.00142 0.00007 0.00102
Cl5 0.00175 -0.00002 0.00066
Cl6 0.00169 0.00102 0.00146
Cl7 -0.00487 0.00084 0.00704
Cl8 0.00138 0.00068 0.00034
Ti1 -0.00111 0.00172 -0.00068
Ti2 -0.00007 -0.00061 -0.00064
Ti3 0.00164 0.00093 -0.00299
Ti4 0.00245 0.00333 0.00474
Ti5 0.00509 0.00816 0.00972
Ti6 -0.00232 0.00472 0.01170
Ti7 0.00141 0.00082 -0.00239
Ti8 0.00091 0.00025 0.00030
V1 0.00143 -0.00016 -0.00081
V2 -0.00095 -0.00185 0.00002
Nb1 -0.00121 -0.00081 0.00050
Nb2 0.01649 0.00653 0.02174
Ta1 0.00034 0.00416 -0.00058
Ta2 0.01871 0.00961 0.07505

S19 moved by -0.00508 -0.00207 -0.01396
P1 -0.00257 0.00115 0.00260
P2 0.00090 0.00092 0.00013
S1 0.00172 0.00169 -0.00105
S2 -0.00224 -0.00073 0.00116
S3 -0.00036 0.00133 -0.00143
S4 0.00226 -0.00069 0.00041
S5 -0.00067 0.00037 0.00021
S6 0.00197 -0.00060 -0.00011
S7 0.00064 0.00188 0.00029
S8 -0.00005 -0.00092 -0.00112
S9 -0.00410 0.00230 -0.01066
S10 -0.00165 0.00020 0.00123
S11 0.00070 0.00711 -0.00733
S12 -0.00047 0.00017 0.00095
S13 -0.00110 0.00209 -0.00468
S14 0.00045 -0.00082 -0.00126
S15 -0.00221 -0.00334 -0.00106
S16 -0.00100 -0.00098 -0.00257
S17 -0.00090 -0.00835 -0.00324
S18 -0.00413 0.00116 0.00058
S19 0.06619 0.03563 0.16426
S20 -0.00163 0.00127 0.00100
S21 -0.00509 -0.00875 -0.00485
S22 -0.01046 0.00032 -0.00491
S23 -0.00783 0.00552 0.00040
S24 -0.00320 0.00182 0.00339
S25 0.00112 0.00069 0.00117
S26 -0.00194 -0.00026 0.00063
S27 0.00110 0.00591 -0.00362
S28 0.01003 -0.00141 -0.01029
S29 0.00071 -0.00013 0.00180
S30 -0.00376 -0.00169 0.00129
S31 0.00168 -0.00652 0.00117
S32 -0.00026 -0.00010 -0.00109
Cl1 0.00139 0.00108 0.00038
Cl2 0.00222 0.00060 0.00214
Cl3 -0.00131 -0.00165 0.00122
Cl4 0.00218 -0.00024 0.00051
Cl5 0.00322 0.00210 -0.00027
Cl6 0.00190 0.00106 0.00154
Cl7 0.00091 -0.00287 -0.00600
Cl8 0.00220 0.00117 0.00048
Ti1 -0.00235 -0.00129 0.00148
Ti2 -0.00023 -0.00085 -0.00001
Ti3 0.00144 0.00043 -0.00328
Ti4 0.00034 0.00166 -0.00147
Ti5 -0.00565 -0.00728 -0.00925
Ti6 -0.00201 -0.00592 -0.01050
Ti7 0.00100 -0.00109 -0.00087
Ti8 0.00016 0.00015 0.00228
V1 0.00028 -0.00050 0.00024
V2 -0.00183 -0.00005 -0.00102
Nb1 -0.00269 -0.00142 -0.00325
Nb2 -0.01418 -0.00910 -0.02059
Ta1 -0.00214 -0.00225 0.00124
Ta2 -0.01867 -0.00999 -0.07836

S20 moved by 0.01500 -0.00023 -0.00017
P1 -0.00190 0.00070 0.00167
P2 0.07858 -0.02255 -0.02732
S1 0.00152 0.00137 -0.00062
S2 -0.00213 -0.00131 0.00160
S3 -0.00097 0.00040 -0.00112
S4 0.00144 -0.00036 0.00072
S5 -0.00096 0.00018 0.00039
S6 0.00129 -0.00004 -0.00038
S7 0.00104 0.00194 0.00022
S8 -0.00014 -0.00124 -0.00084
S9 0.00024 -0.00022 0.00018
S10 -0.00216 0.00019 0.00075
S11 -0.00032 -0.00097 0.00016
S12 -0.00157 -0.00104 0.00170
S13 0.00134 0.00038 0.00089
S14 0.00001 -0.00079 0.00090
S15 -0.00224 -0.00319 -0.00122
S16 -0.00137 -0.00116 -0.00238
S17 0.00116 -0.00019 0.00027
S18 0.00341 0.00782 0.00769
S19 0.00831 -0.01481 -0.00005
S20 -0.17815 0.00388 0.01737
S21 0.00521 -0.00078 0.00350
S22 0.00114 -0.00268 -0.00377
S23 0.00211 0.00093 -0.00077
S24 0.01543 0.01234 -0.01336
S25 0.00134 0.00050 -0.00026
S26 -0.00277 -0.00116 0.00207
S27 0.00734 -0.00054 -0.01262
S28 -0.00117 0.00012 -0.00016
S29 0.00435 0.00307 -0.00088
S30 -0.00066 0.00454 -0.00297
S31 -0.00092 -0.00292 -0.00132
S32 0.01348 -0.01090 0.01679
Cl1 0.00161 0.00034 -0.00018
Cl2 0.00150 0.00058 0.00113
Cl3 0.00044 -0.00466 -0.00226
Cl4 0.00207 -0.00029 0.00076
Cl5 0.00244 0.00077 -0.00016
Cl6 0.00085 0.00123 0.00151
Cl7 -0.00207 -0.00093 0.00056
Cl8 0.00082 0.00098 0.00061
Ti1 -0.00143 0.00067 0.00047
Ti2 -0.00044 -0.00031 -0.00060
Ti3 0.00271 0.00017 -0.00157
Ti4 0.00200 0.00369 0.00106
Ti5 0.00059 0.00354 0.00333
Ti6 -0.00295 0.00031 0.00171
Ti7 0.01621 -0.00095 0.01197
Ti8 0.00041 0.00107 0.00162
V1 0.00152 0.00030 0.00007
V2 -0.00066 -0.00054 -0.00016
Nb1 -0.00198 0.00036 -0.00211
Nb2 0.02496 0.02004 -0.00749
Ta1 -0.00076 -0.00089 0.00407
Ta2 0.00087 0.00303 -0.00115

S20 moved by -0.01500 0.00023 0.00017
P1 -0.00204 0.00053 0.00163
P2 -0.07113 0.02101 0.02404
S1 0.00180 0.00098 -0.00007
S2 -0.00260 -0.00058 0.00090
S3 -0.00019 -0.00009 0.00014
S4 0.00171 0.00021 0.00000
S5 -0.00061 -0.00020 0.00126
S6 0.00230 -0.00037 -0.00046
S7 0.00021 0.00169 0.00095
S8 -0.00006 -0.00097 -0.00070
S9 0.00043 0.00030 -0.00056
S10 -0.00052 -0.00019 0.00155
S11 -0.00014 0.00039 -0.00092
S12 0.00032 0.00120 0.00047
S13 0.00155 0.00130 0.00038
S14 0.00006 -0.00029 -0.00297
S15 -0.00187 -0.00360 -0.00011
S16 -0.00108 -0.00123 -0.00230
S17 -0.00086 0.00032 0.00020
S18 -0.00619 -0.00589 -0.00517
S19 -0.00753 0.01453 -0.00182
S20 0.17367 -0.00123 -0.01587
S21 -0.00350 0.00250 -0.00403
S22 -0.00221 0.00191 -0.00081
S23 0.00065 0.00148 -0.00127
S24 -0.01856 -0.01360 0.01417
S25 0.00019 0.00084 0.00037
S26 0.00076 0.00091 -0.00149
S27 -0.00745 0.00211 0.01252
S28 0.00043 0.00116 0.00118
S29 -0.00322 -0.00330 0.00327
S30 -0.00076 -0.00511 -0.00029
S31 -0.00087 -0.00148 -0.00194
S32 -0.01461 0.01130 -0.01774
Cl1 0.00166 0.00072 -0.00004
Cl2 0.00097 0.00043 0.00158
Cl3 -0.00270 0.00128 0.00340
Cl4 0.00167 0.00017 0.00056
Cl5 0.00240 0.00143 0.00048
Cl6 0.00270 0.00086 0.00138
Cl7 -0.00173 -0.00097 0.00046
Cl8 0.00277 0.00091 0.00034
Ti1 -0.00193 -0.00025 0.00030
Ti2 0.00004 -0.00129 -0.00001
Ti3 0.00059 0.00111 -0.00500
Ti4 0.00076 0.00112 0.00220
Ti5 -0.00213 -0.00262 -0.00264
Ti6 -0.00155 -0.00122 -0.00029
Ti7 -0.01443 0.00088 -0.01528
Ti8 0.00067 -0.00055 0.00079
V1 0.00012 -0.00109 -0.00061
V2 -0.00209 -0.00132 -0.00088
Nb1 -0.00198 -0.00267 -0.00065
Nb2 -0.02374 -0.02305 0.00847
Ta1 -0.00131 0.00279 -0.00339
Ta2 0.00121 -0.00323 0.00432

S20 moved by 0.00504 0.01413 -0.00017
P1 -0.00215 0.00006 0.00204
P2 -0.01330 0.02102 0.01249
S1 0.00178 0.00135 -0.00046
S2 -0.00313 0.00028 0.00040
S3 -0.00064 0.00043 -0.00043
S4 0.00178 0.00125 -0.00089
S5 -0.00088 0.00065 0.00070
S6 0.00292 0.00030 -0.00178
S7 0.00064 0.00170 0.00067
S8 0.00001 -0.00063 -0.00074
S9 0.00013 0.00000 -0.00019
S10 -0.00195 0.00086 0.00097
S11 -0.00104 -0.00020 -0.00012
S12 -0.00143 0.00274 -0.00465
S13 0.00139 0.00076 0.00109
S14 0.00050 -0.00005 -0.00118
S15 -0.00191 -0.00393 -0.00061
S16 -0.00116 -0.00124 -0.00258
S17 0.00046 0.00005 0.00048
S18 0.00122 0.00881 0.01163
S19 -0.00636 0.00324 0.00012
S20 -0.06030 -0.15501 -0.01579
S21 0.00377 -0.00084 0.00156
S22 0.00670 0.00349 0.00514
S23 0.00178 0.00157 -0.00111
S24 0.01591 0.00239 -0.00909
S25 0.00273 0.00103 -0.00033
S26 -0.00014 0.00889 -0.00244
S27 0.00148 -0.00011 -0.00049
S28 -0.00037 0.00719 -0.00845
S29 0.00676 0.00343 -0.00070
S30 0.00154 0.00801 -0.00566
S31 -0.00107 -0.00171 -0.00181
S32 -0.00141 -0.00280 -0.00357
Cl1 0.00165 0.00089 -0.00008
Cl2 0.00153 0.00073 0.00129
Cl3 -0.00322 0.00231 0.00403
Cl4 0.00224 -0.00029 0.00070
Cl5 0.00253 0.00064 0.00019
Cl6 0.00168 0.00087 0.00134
Cl7 -0.00209 -0.00111 0.00047
Cl8 0.00128 0.00040 0.00072
Ti1 -0.00144 -0.00024 0.00066
Ti2 0.00022 -0.00275 0.00196
Ti3 0.00087 0.00080 -0.00516
Ti4 0.00096 0.00032 0.00218
Ti5 0.00484 0.00414 0.00336
Ti6 -0.00268 -0.00043 0.00077
Ti7 0.00612 0.01002 0.01115
Ti8 0.00048 0.00115 0.00124
V1 0.00085 -0.00173 -0.00011
V2 -0.00161 -0.00008 -0.00057
Nb1 -0.00258 -0.00471 0.00328
Nb2 0.03373 0.07433 -0.00445
Ta1 -0.00152 -0.00009 0.00231
Ta2 0.00193 0.00185 0.00051

S20 moved by -0.00504 -0.01413 0.00017
P1 -0.00179 0.00116 0.00125
P2 0.01408 -0.01930 -0.01318
S1 0.00153 0.00100 -0.00022
S2 -0.00160 -0.00217 0.00210
S3 -0.00052 -0.00013 -0.00056
S4 0.00136 -0.00141 0.00162
S5 -0.00068 -0.00068 0.00095
S6 0.00066 -0.00071 0.00094
S7 0.00063 0.00192 0.00047
S8 -0.00023 -0.00158 -0.00079
S9 0.00052 0.00008 -0.00017
S10 -0.00076 -0.00091 0.00132
S11 0.00059 -0.00039 -0.00065
S12 0.00017 -0.00262 0.00695
S13 0.00149 0.00093 0.00017
S14 -0.00047 -0.00102 -0.00090
S15 -0.00225 -0.00281 -0.00078
S16 -0.00129 -0.00114 -0.00210
S17 -0.00013 0.00007 0.00004
S18 -0.00395 -0.00688 -0.00909
S19 0.00707 -0.00363 -0.00197
S20 0.05860 0.14676 0.01542
S21 -0.00201 0.00253 -0.00197
S22 -0.00777 -0.00415 -0.00947
S23 0.00098 0.00085 -0.00094
S24 -0.01915 -0.00323 0.01015
S25 -0.00121 0.00032 0.00045
S26 -0.00185 -0.00891 0.00295
S27 -0.00150 0.00165 0.00014
S28 -0.00043 -0.00596 0.00942
S29 -0.00579 -0.00369 0.00305
S30 -0.00301 -0.00836 0.00237
S31 -0.00079 -0.00271 -0.00148
S32 -0.00006 0.00365 0.00254
Cl1 0.00160 0.00017 -0.00015
Cl2 0.00094 0.00030 0.00142
Cl3 0.00095 -0.00568 -0.00290
Cl4 0.00146 0.00019 0.00068
Cl5 0.00234 0.00153 0.00011
Cl6 0.00186 0.00121 0.00157
Cl7 -0.00171 -0.00082 0.00053
Cl8 0.00232 0.00148 0.00022
Ti1 -0.00191 0.00065 0.00010
Ti2 -0.00059 0.00119 -0.00261
Ti3 0.00239 0.00048 -0.00136
Ti4 0.00186 0.00448 0.00109
Ti5 -0.00534 -0.00315 -0.00279
Ti6 -0.00178 -0.00048 0.00067
Ti7 -0.00404 -0.01027 -0.01450
Ti8 0.00070 -0.00064 0.00122
V1 0.00079 0.00098 -0.00042
V2 -0.00115 -0.00177 -0.00042
Nb1 -0.00133 0.00246 -0.00604
Nb2 -0.02946 -0.07085 0.00449
Ta1 -0.00051 0.00198 -0.00157
Ta2 0.00019 -0.00200 0.00265

S20 moved by 0.00508 0.00207 0.01396
P1 -0.00176 0.00090 0.00097
P2 -0.01420 0.01676 0.01790
S1 0.00168 0.00115 -0.00037
S2 -0.00235 -0.00245 0.00262
S3 -0.00079 0.00019 -0.00026
S4 0.00127 -0.00208 0.00221
S5 -0.00092 0.00015 0.00078
S6 0.00168 -0.00139 0.00047
S7 0.00112 0.00169 0.00098
S8 -0.00028 -0.00159 -0.00062
S9 0.00067 -0.00012 0.00008
S10 -0.00038 -0.00182 0.00223
S11 0.00039 -0.00015 -0.00057
S12 -0.00074 -0.00304 0.00461
S13 0.00116 0.00074 0.00074
S14 -0.00181 -0.00143 -0.00027
S15 -0.00237 -0.00335 -0.00013
S16 -0.00129 -0.00069 -0.00219
S17 0.00178 -0.00048 0.00075
S18 0.00161 0.00890 0.00669
S19 0.00051 0.00016 -0.00218
S20 -0.04591 -0.04409 -0.09545
S21 0.00730 0.00029 0.00366
S22 0.00334 0.00374 0.00088
S23 0.00134 0.00121 -0.00133
S24 -0.00276 -0.00286 -0.00364
S25 0.00057 0.00076 0.00036
S26 -0.00075 0.00016 0.00247
S27 -0.00396 0.00189 0.00348
S28 -0.00228 -0.01067 0.00927
S29 0.00322 0.00146 -0.00025
S30 -0.00073 0.00015 -0.00163
S31 -0.00080 -0.00204 -0.00214
S32 0.01522 -0.00814 0.00347
Cl1 0.00171 0.00057 0.00011
Cl2 0.00153 0.00050 0.00129
Cl3 -0.00309 0.00160 0.00406
Cl4 0.00208 -0.00001 0.00092
Cl5 0.00251 0.00105 -0.00007
Cl6 0.00158 0.00154 0.00163
Cl7 -0.00220 -0.00077 0.00063
Cl8 0.00228 0.00076 0.00035
Ti1 -0.00169 0.00059 -0.00017
Ti2 0.00077 0.00417 -0.00324
Ti3 0.00067 0.00106 -0.00547
Ti4 0.00072 0.00117 0.00235
Ti5 0.00515 0.00400 0.00120
Ti6 -0.00223 -0.00060 0.00105
Ti7 0.02172 0.00159 0.04301
Ti8 0.00014 0.00038 0.00114
V1 0.00078 -0.00038 0.00010
V2 -0.00104 -0.00116 -0.00185
Nb1 -0.00007 0.00565 -0.00496
Nb2 0.01077 0.02317 0.00125
Ta1 -0.00089 0.00046 0.00123
Ta2 0.00008 0.00075 0.00189

S20 moved by -0.00508 -0.00207 -0.01396
P1 -0.00215 0.00033 0.00231
P2 0.01497 -0.01528 -0.01835
S1 0.00164 0.00120 -0.00034
S2 -0.00239 0.00054 -0.00015
S3 -0.00034 0.00010 -0.00073
S4 0.00187 0.00192 -0.00147
S5 -0.00065 -0.00018 0.00086
S6 0.00188 0.00096 -0.00130
S7 0.00016 0.00194 0.00022
S8 0.00002 -0.00063 -0.00089
S9 0.00000 0.00017 -0.00044
S10 -0.00231 0.00165 0.00013
S11 -0.00083 -0.00045 -0.00017
S12 -0.00058 0.00315 -0.00242
S13 0.00172 0.00092 0.00053
S14 0.00173 0.00026 -0.00166
S15 -0.00174 -0.00344 -0.00120
S16 -0.00117 -0.00169 -0.00248
S17 -0.00146 0.00063 -0.00029
S18 -0.00424 -0.00699 -0.00438
S19 0.00039 -0.00063 0.00029
S20 0.04512 0.04349 0.08972
S21 -0.00575 0.00139 -0.00419
S22 -0.00459 -0.00438 -0.00548
S23 0.00142 0.00119 -0.00070
S24 -0.00096 0.00167 0.00492
S25 0.00097 0.00059 -0.00028
S26 -0.00125 -0.00048 -0.00200
S27 0.00388 -0.00032 -0.00371
S28 0.00153 0.01192 -0.00821
S29 -0.00205 -0.00162 0.00261
S30 -0.00080 -0.00083 -0.00148
S31 -0.00094 -0.00240 -0.00112
S32 -0.01637 0.00891 -0.00399
Cl1 0.00156 0.00048 -0.00033
Cl2 0.00094 0.00049 0.00141
Cl3 0.00087 -0.00502 -0.00293
Cl4 0.00166 -0.00011 0.00039
Cl5 0.00234 0.00115 0.00038
Cl6 0.00199 0.00054 0.00122
Cl7 -0.00160 -0.00111 0.00040
Cl8 0.00129 0.00112 0.00057
Ti1 -0.00168 -0.00014 0.00094
Ti2 -0.00105 -0.00545 0.00254
Ti3 0.00264 0.00024 -0.00111
Ti4 0.00201 0.00369 0.00090
Ti5 -0.00549 -0.00316 -0.00038
Ti6 -0.00231 -0.00030 0.00039
Ti7 -0.01804 -0.00189 -0.04247
Ti8 0.00091 0.00012 0.00129
V1 0.00088 -0.00035 -0.00065
V2 -0.00169 -0.00071 0.00081
Nb1 -0.00382 -0.00785 0.00214
Nb2 -0.00898 -0.02596 -0.00041
Ta1 -0.00114 0.00147 -0.00047
Ta2 0.00199 -0.00087 0.00123

S21 moved by 0.01500 -0.00023 -0.00017
P1 -0.00196 0.00069 0.00167
P2 0.00118 -0.00063 0.00040
S1 0.00164 0.00134 -0.00061
S2 -0.00273 -0.00082 0.00134
S3 -0.00091 0.00041 -0.00058
S4 0.00144 -0.00034 0.00038
S5 -0.00078 0.00018 0.00070
S6 0.00231 0.00058 -0.00047
S7 0.00046 0.00186 0.00050
S8 -0.00002 -0.00125 -0.00087
S9 0.00193 0.00229 -0.00177
S10 -0.00190 0.00021 0.00104
S11 -0.00056 0.00231 -0.00022
S12 -0.00074 -0.00001 0.00076
S13 -0.00070 0.00210 0.00169
S14 0.00062 -0.00018 -0.00008
S15 -0.00315 -0.00345 -0.00145
S16 -0.00127 -0.00142 -0.00239
S17 0.18368 -0.06446 -0.06031
S18 -0.00157 0.00097 0.00165
S19 0.00201 0.00206 0.00422
S20 0.00436 0.00137 0.00467
S21 -0.21469 0.07566 0.05695
S22 -0.00018 -0.00022 -0.00249
S23 0.00067 -0.00048 -0.00137
S24 0.00049 -0.00123 -0.00086
S25 0.00309 0.00203 -0.00072
S26 -0.00125 0.00035 0.00036
S27 -0.00078 0.00087 -0.00141
S28 0.00393 0.00911 0.00086
S29 -0.00092 0.00172 0.00155
S30 0.00009 -0.00047 -0.00132
S31 -0.00115 -0.00200 -0.00170
S32 -0.00062 0.00029 -0.00080
Cl1 0.00153 0.00070 -0.00009
Cl2 0.00124 0.00026 0.00123
Cl3 -0.00192 -0.00212 0.00039
Cl4 0.00175 -0.00017 0.00084
Cl5 0.00243 -0.00007 -0.00130
Cl6 0.00351 0.00061 0.00117
Cl7 -0.00201 -0.00098 0.00037
Cl8 0.00161 0.00107 0.00045
Ti1 -0.00205 -0.00007 0.00045
Ti2 -0.00011 -0.00040 0.00043
Ti3 0.00350 -0.00010 -0.00338
Ti4 0.00245 0.00325 0.00114
Ti5 0.00670 -0.00232 -0.00116
Ti6 -0.00086 -0.00021 0.00107
Ti7 0.00205 0.00021 -0.00142
Ti8 0.00105 0.00049 0.00242
V1 0.00091 -0.00045 -0.00018
V2 -0.00088 -0.00031 -0.00121
Nb1 -0.00098 -0.00060 -0.00131
Nb2 -0.00106 -0.00038 0.00059
Ta1 -0.00086 0.00006 0.00140
Ta2 0.00997 -0.02791 -0.00117

S21 moved by -0.01500 0.00023 0.00017
P1 -0.00197 0.00055 0.00161
P2 0.00016 0.00177 -0.00144
S1 0.00167 0.00100 -0.00008
S2 -0.00201 -0.00107 0.00116
S3 -0.00027 -0.00012 -0.00041
S4 0.00170 0.00016 0.00036
S5 -0.00080 -0.00022 0.00096
S6 0.00126 -0.00101 -0.00034
S7 0.00082 0.00177 0.00065
S8 -0.00020 -0.00097 -0.00066
S9 -0.00129 -0.00232 0.00147
S10 -0.00081 -0.00025 0.00129
S11 0.00006 -0.00303 -0.00054
S12 -0.00056 0.00019 0.00138
S13 0.00359 -0.00045 -0.00040
S14 -0.00058 -0.00092 -0.00199
S15 -0.00099 -0.00326 0.00010
S16 -0.00119 -0.00097 -0.00228
S17 -0.19541 0.06997 0.06529
S18 -0.00128 0.00078 0.00061
S19 -0.00119 -0.00264 -0.00620
S20 -0.00447 -0.00174 -0.00558
S21 0.22787 -0.07904 -0.06178
S22 -0.00102 -0.00048 -0.00205
S23 0.00206 0.00285 -0.00068
S24 -0.00404 0.00012 0.00210
S25 -0.00161 -0.00074 0.00083
S26 -0.00076 -0.00051 0.00014
S27 0.00072 0.00069 0.00115
S28 -0.00465 -0.00790 0.00032
S29 0.00207 -0.00198 0.00079
S30 -0.00157 -0.00015 -0.00191
S31 -0.00071 -0.00245 -0.00159
S32 -0.00080 0.00052 0.00003
Cl1 0.00172 0.00036 -0.00013
Cl2 0.00124 0.00075 0.00148
Cl3 -0.00028 -0.00133 0.00066
Cl4 0.00195 0.00006 0.00056
Cl5 0.00243 0.00229 0.00163
Cl6 0.00008 0.00147 0.00173
Cl7 -0.00179 -0.00095 0.00062
Cl8 0.00194 0.00084 0.00051
Ti1 -0.00128 0.00052 0.00030
Ti2 -0.00023 -0.00110 -0.00105
Ti3 -0.00017 0.00132 -0.00313
Ti4 0.00037 0.00162 0.00212
Ti5 -0.00704 0.00311 0.00153
Ti6 -0.00364 -0.00071 0.00040
Ti7 0.00028 -0.00042 -0.00192
Ti8 0.00013 -0.00001 -0.00001
V1 0.00074 -0.00026 -0.00036
V2 -0.00185 -0.00152 0.00022
Nb1 -0.00287 -0.00160 -0.00149
Nb2 0.00319 -0.00224 0.00048
Ta1 -0.00114 0.00190 -0.00074
Ta2 -0.00762 0.02772 0.00434

S21 moved by 0.00504 0.01413 -0.00017
P1 -0.00208 0.00058 0.00159
P2 0.00127 -0.00075 -0.00091
S1 0.00147 0.00164 -0.00088
S2 -0.00185 -0.00167 0.00111
S3 -0.00051 0.00031 -0.00105
S4 0.00172 -0.00012 0.00073
S5 -0.00059 0.00017 0.00048
S6 0.00231 0.00347 0.00006
S7 0.00067 0.00161 0.00031
S8 -0.00020 -0.00095 -0.00074
S9 -0.00029 -0.00186 -0.00072
S10 -0.00094 -0.00031 0.00037
S11 0.00640 0.00363 -0.00218
S12 -0.00058 0.00036 0.00101
S13 0.00176 0.00736 -0.00764
S14 -0.00023 0.00018 0.00116
S15 -0.00252 -0.00349 -0.00117
S16 -0.00134 -0.00124 -0.00230
S17 0.00162 -0.01075 0.00023
S18 -0.00168 0.00050 0.00106
S19 0.00087 0.00598 0.00992
S20 -0.00026 -0.00083 0.00136
S21 -0.00319 -0.09499 -0.00768
S22 -0.00067 -0.00037 -0.00247
S23 -0.00047 0.00500 0.00160
S24 -0.00043 -0.00141 0.00015
S25 0.00107 0.00288 -0.00117
S26 -0.00058 -0.00036 0.00006
S27 -0.00065 0.00024 -0.00046
S28 0.00722 0.00570 0.00022
S29 0.00054 -0.00035 -0.00357
S30 -0.00084 -0.00058 -0.00143
S31 -0.00077 -0.00130 -0.00106
S32 -0.00103 0.00076 -0.00046
Cl1 0.00151 0.00090 -0.00048
Cl2 0.00079 0.00075 0.00167
Cl3 -0.00124 -0.00140 0.00042
Cl4 0.00171 0.00002 0.00089
Cl5 0.00225 0.00048 0.00084
Cl6 0.00254 0.00073 0.00124
Cl7 -0.00188 -0.00110 0.00095
Cl8 0.00150 0.00133 0.00067
Ti1 -0.00151 -0.00068 0.00104
Ti2 0.00003 -0.00105 -0.00017
Ti3 0.00175 0.00064 -0.00280
Ti4 0.00119 0.00050 0.00177
Ti5 -0.00001 0.01082 0.00728
Ti6 -0.00116 -0.00048 -0.00091
Ti7 0.00170 -0.00013 -0.00107
Ti8 0.00073 0.00092 0.00116
V1 0.00107 -0.00094 -0.00056
V2 -0.00114 -0.00094 -0.00077
Nb1 -0.00174 -0.00016 -0.00213
Nb2 -0.00040 0.00101 0.00078
Ta1 -0.00001 0.00062 0.00242
Ta2 -0.01290 0.06916 0.00225

S21 moved by -0.00504 -0.01413 0.00017
P1 -0.00185 0.00064 0.00169
P2 0.00008 0.00186 -0.00021
S1 0.00185 0.00071 0.00017
S2 -0.00291 -0.00025 0.00136
S3 -0.00061 -0.00002 0.00002
S4 0.00143 -0.00004 0.00002
S5 -0.00098 -0.00019 0.00116
S6 0.00121 -0.00407 -0.00092
S7 0.00062 0.00200 0.00079
S8 -0.00005 -0.00125 -0.00078
S9 0.00098 0.00192 0.00027
S10 -0.00177 0.00021 0.00189
S11 -0.00673 -0.00403 0.00138
S12 -0.00071 -0.00014 0.00113
S13 0.00109 -0.00553 0.00877
S14 0.00019 -0.00130 -0.00325
S15 -0.00162 -0.00321 -0.00024
S16 -0.00113 -0.00115 -0.00237
S17 0.00017 0.01030 -0.00019
S18 -0.00118 0.00121 0.00117
S19 0.00008 -0.00633 -0.01136
S20 -0.00002 0.00039 -0.00238
S21 0.00432 0.09258 0.00787
S22 -0.00056 -0.00033 -0.00208
S23 0.00318 -0.00261 -0.00359
S24 -0.00315 0.00030 0.00112
S25 0.00052 -0.00149 0.00119
S26 -0.00139 0.00017 0.00043
S27 0.00059 0.00132 0.00010
S28 -0.00794 -0.00465 0.00088
S29 0.00057 0.00020 0.00608
S30 -0.00068 -0.00006 -0.00181
S31 -0.00105 -0.00312 -0.00222
S32 -0.00042 0.00009 -0.00029
Cl1 0.00173 0.00017 0.00024
Cl2 0.00169 0.00025 0.00104
Cl3 -0.00097 -0.00206 0.00064
Cl4 0.00198 -0.00013 0.00049
Cl5 0.00261 0.00168 -0.00053
Cl6 0.00106 0.00132 0.00165
Cl7 -0.00192 -0.00083 0.00006
Cl8 0.00204 0.00057 0.00028
Ti1 -0.00187 0.00112 -0.00027
Ti2 -0.00034 -0.00037 -0.00046
Ti3 0.00148 0.00067 -0.00363
Ti4 0.00162 0.00436 0.00148
Ti5 -0.00034 -0.01017 -0.00670
Ti6 -0.00330 -0.00043 0.00235
Ti7 0.00068 -0.00011 -0.00214
Ti8 0.00042 -0.00041 0.00132
V1 0.00060 0.00021 0.00000
V2 -0.00161 -0.00098 -0.00024
Nb1 -0.00214 -0.00189 -0.00069
Nb2 0.00251 -0.00358 0.00038
Ta1 -0.00198 0.00128 -0.00167
Ta2 0.01392 -0.06481 0.00060

S21 moved by 0.00508 0.00207 0.01396
P1 -0.00169 0.00041 0.00123
P2 0.00126 -0.00019 -0.00015
S1 0.00207 0.00046 0.00093
S2 -0.00253 -0.00123 0.00124
S3 -0.00054 -0.00054 0.00024
S4 0.00110 -0.00007 0.00042
S5 -0.00085 -0.00018 0.00167
S6 0.00203 0.00073 -0.00042
S7 0.00066 0.00180 0.00080
S8 -0.00020 -0.00125 -0.00061
S9 -0.00244 0.00290 -0.00187
S10 -0.00079 -0.00058 -0.00006
S11 0.00001 -0.00084 0.00017
S12 -0.00048 0.00051 0.00115
S13 0.00197 -0.01184 0.00908
S14 0.00050 0.00094 0.00355
S15 -0.00250 -0.00328 -0.00076
S16 -0.00134 -0.00119 -0.00218
S17 0.00946 -0.00414 -0.00597
S18 -0.00137 0.00055 0.00124
S19 -0.00031 0.00703 0.00652
S20 0.00473 0.00065 0.00384
S21 -0.00985 -0.01885 -0.07172
S22 -0.00078 -0.00052 -0.00262
S23 0.00194 0.00170 -0.00236
S24 -0.00115 -0.00068 -0.00001
S25 0.00037 0.00196 0.00221
S26 -0.00127 -0.00008 0.00012
S27 0.00144 0.00056 0.00078
S28 0.00096 0.00339 -0.00072
S29 0.00185 -0.00358 0.00091
S30 -0.00028 -0.00023 -0.00144
S31 -0.00112 -0.00196 -0.00202
S32 -0.00112 0.00070 -0.00035
Cl1 0.00174 0.00047 -0.00028
Cl2 0.00099 0.00061 0.00138
Cl3 -0.00122 -0.00188 0.00066
Cl4 0.00179 0.00008 0.00081
Cl5 0.00260 0.00149 0.00105
Cl6 0.00245 0.00089 0.00143
Cl7 -0.00191 -0.00080 0.00064
Cl8 0.00182 0.00095 0.00045
Ti1 -0.00244 0.00200 0.00066
Ti2 -0.00003 -0.00028 -0.00029
Ti3 0.00158 0.00087 -0.00324
Ti4 0.00133 0.00301 0.00193
Ti5 -0.00804 0.01073 0.04454
Ti6 -0.00082 -0.00154 0.00108
Ti7 0.00176 -0.00028 -0.00043
Ti8 0.00066 0.00026 0.00073
V1 0.00087 -0.00039 -0.00034
V2 -0.00157 -0.00129 -0.00099
Nb1 -0.00138 -0.00049 -0.00072
Nb2 -0.00029 -0.00037 0.00135
Ta1 -0.00173 0.00226 -0.00318
Ta2 0.00209 0.01065 0.01001

S21 moved by -0.00508 -0.00207 -0.01396
P1 -0.00223 0.00083 0.00206
P2 0.00013 0.00129 -0.00094
S1 0.00125 0.00188 -0.00163
S2 -0.00220 -0.00067 0.00127
S3 -0.00061 0.00083 -0.00124
S4 0.00205 -0.00011 0.00033
S5 -0.00072 0.00015 -0.00002
S6 0.00155 -0.00116 -0.00039
S7 0.00061 0.00183 0.00035
S8 -0.00002 -0.00098 -0.00092
S9 0.00318 -0.00289 0.00149
S10 -0.00192 0.00055 0.00241
S11 -0.00050 0.00025 -0.00092
S12 -0.00081 -0.00034 0.00097
S13 0.00088 0.01371 -0.00788
S14 -0.00053 -0.00210 -0.00580
S15 -0.00160 -0.00345 -0.00060
S16 -0.00112 -0.00120 -0.00249
S17 -0.00750 0.00370 0.00592
S18 -0.00147 0.00121 0.00098
S19 0.00123 -0.00734 -0.00817
S20 -0.00489 -0.00107 -0.00486
S21 0.01045 0.02117 0.06890
S22 -0.00044 -0.00016 -0.00193
S23 0.00087 0.00070 0.00028
S24 -0.00242 -0.00042 0.00128
S25 0.00117 -0.00065 -0.00210
S26 -0.00072 -0.00010 0.00037
S27 -0.00149 0.00101 -0.00100
S28 -0.00178 -0.00225 0.00186
S29 -0.00072 0.00328 0.00140
S30 -0.00122 -0.00040 -0.00179
S31 -0.00069 -0.00248 -0.00126
S32 -0.00030 0.00011 -0.00044
Cl1 0.00151 0.00058 0.00005
Cl2 0.00148 0.00039 0.00132
Cl3 -0.00098 -0.00159 0.00040
Cl4 0.00192 -0.00019 0.00053
Cl5 0.00224 0.00070 -0.00076
Cl6 0.00113 0.00119 0.00143
Cl7 -0.00189 -0.00110 0.00038
Cl8 0.00173 0.00094 0.00050
Ti1 -0.00092 -0.00152 0.00008
Ti2 -0.00033 -0.00123 -0.00034
Ti3 0.00169 0.00043 -0.00323
Ti4 0.00146 0.00189 0.00133
Ti5 0.00695 -0.00964 -0.04074
Ti6 -0.00366 0.00062 0.00038
Ti7 0.00055 0.00003 -0.00285
Ti8 0.00047 0.00022 0.00170
V1 0.00079 -0.00033 -0.00021
V2 -0.00118 -0.00061 -0.00001
Nb1 -0.00251 -0.00169 -0.00208
Nb2 0.00239 -0.00215 -0.00029
Ta1 -0.00028 -0.00028 0.00388
Ta2 0.00001 -0.01139 -0.00698

S22 moved by 0.01500 -0.00023 -0.00017
P1 -0.00187 0.00002 0.00063
P2 0.00236 0.00075 0.00093
S1 0.00099 0.00098 -0.00015
S2 -0.00202 -0.00144 0.00171
S3 -0.00090 -0.00013 -0.00062
S4 0.00098 0.00017 0.00196
S5 -0.00029 0.00054 0.00100
S6 0.00137 -0.00027 0.00010
S7 0.00038 0.00123 0.00070
S8 0.00030 -0.00115 -0.00085
S9 -0.00004 0.00008 -0.00014
S10 0.00138 0.00091 0.00143
S11 -0.00027 -0.00052 -0.00070
S12 -0.00105 -0.00054 0.00115
S13 0.00199 0.00095 0.00104
S14 -0.00169 0.00061 0.00000
S15 -0.00216 -0.00373 0.00012
S16 -0.00112 -0.00110 -0.00192
S17 0.00045 0.00016 0.00025
S18 0.20375 -0.06496 -0.04903
S19 0.00419 0.00022 0.00831
S20 0.00175 0.00678 0.00195
S21 0.00127 0.00064 -0.00052
S22 -0.24016 0.06950 0.06705
S23 0.00110 0.00123 -0.00186
S24 -0.00182 -0.00173 -0.00209
S25 0.00071 0.00078 0.00000
S26 0.00138 -0.00126 0.00305
S27 0.00369 0.00847 -0.00097
S28 -0.00058 0.00104 0.00379
S29 0.00085 -0.00030 0.00117
S30 -0.00300 0.00024 -0.00033
S31 -0.00102 -0.00177 -0.00249
S32 -0.00072 -0.00313 -0.00300
Cl1 0.00168 0.00030 -0.00030
Cl2 0.00027 0.00015 0.00156
Cl3 -0.00134 -0.00134 0.00087
Cl4 0.00058 0.00013 0.00042
Cl5 0.00303 0.00055 -0.00024
Cl6 0.00159 0.00116 0.00142
Cl7 0.00267 -0.00306 -0.00143
Cl8 0.00166 0.00096 0.00042
Ti1 -0.00142 0.00099 0.00077
Ti2 -0.00061 -0.00129 -0.00098
Ti3 0.00169 0.00108 -0.00355
Ti4 0.00157 0.00242 0.00230
Ti5 -0.00148 0.00122 0.00178
Ti6 -0.00026 -0.00200 0.00343
Ti7 0.00759 -0.01133 0.00134
Ti8 0.00245 0.00226 -0.00073
V1 0.00106 0.00060 -0.00020
V2 -0.00078 -0.00111 0.00022
Nb1 -0.00245 0.00012 -0.00344
Nb2 0.00977 -0.00777 -0.03835
Ta1 0.00074 0.00240 -0.00004
Ta2 0.00180 0.00027 0.00306

S22 moved by -0.01500 0.00023 0.00017
P1 -0.00201 0.00130 0.00269
P2 -0.00098 0.00047 -0.00185
S1 0.00230 0.00134 -0.00053
S2 -0.00269 -0.00049 0.00083
S3 -0.00029 0.00043 -0.00037
S4 0.00216 -0.00043 -0.00124
S5 -0.00128 -0.00056 0.00067
S6 0.00219 -0.00017 -0.00090
S7 0.00088 0.00242 0.00046
S8 -0.00049 -0.00114 -0.00070
S9 0.00070 -0.00001 -0.00024
S10 -0.00399 -0.00085 0.00103
S11 -0.00018 -0.00007 -0.00006
S12 -0.00028 0.00058 0.00099
S13 0.00090 0.00074 0.00025
S14 0.00173 -0.00170 -0.00192
S15 -0.00198 -0.00298 -0.00150
S16 -0.00135 -0.00129 -0.00278
S17 -0.00010 -0.00003 0.00027
S18 -0.19339 0.06147 0.04696
S19 -0.00343 -0.00075 -0.01026
S20 -0.00198 -0.00703 -0.00295
S21 0.00046 0.00106 0.00009
S22 0.22639 -0.06485 -0.06747
S23 0.00167 0.00117 -0.00015
S24 -0.00174 0.00053 0.00337
S25 0.00084 0.00060 0.00007
S26 -0.00335 0.00107 -0.00244
S27 -0.00398 -0.00696 0.00066
S28 -0.00020 0.00012 -0.00258
S29 0.00029 0.00014 0.00117
S30 0.00151 -0.00086 -0.00291
S31 -0.00079 -0.00271 -0.00074
S32 -0.00058 0.00394 0.00199
Cl1 0.00157 0.00075 0.00007
Cl2 0.00216 0.00082 0.00115
Cl3 -0.00088 -0.00212 0.00021
Cl4 0.00310 -0.00023 0.00092
Cl5 0.00187 0.00165 0.00055
Cl6 0.00194 0.00096 0.00149
Cl7 -0.00651 0.00122 0.00251
Cl8 0.00191 0.00094 0.00052
Ti1 -0.00194 -0.00054 -0.00002
Ti2 0.00019 -0.00020 0.00029
Ti3 0.00161 0.00017 -0.00297
Ti4 0.00120 0.00245 0.00093
Ti5 0.00106 -0.00048 -0.00116
Ti6 -0.00429 0.00109 -0.00216
Ti7 -0.00534 0.01111 -0.00464
Ti8 -0.00135 -0.00196 0.00316
V1 0.00057 -0.00128 -0.00032
V2 -0.00196 -0.00076 -0.00121
Nb1 -0.00145 -0.00229 0.00067
Nb2 -0.00797 0.00511 0.03934
Ta1 -0.00271 -0.00047 0.00074
Ta2 0.00027 -0.00047 0.00006

S22 moved by 0.00504 0.01413 -0.00017
P1 -0.00244 0.00013 0.00193
P2 0.00068 0.00491 -0.00006
S1 0.00211 0.00044 -0.00051
S2 -0.00235 -0.00062 0.00153
S3 -0.00077 0.00030 -0.00014
S4 0.00147 0.00058 -0.00058
S5 0.00011 0.00447 0.00136
S6 0.00208 0.00072 -0.00151
S7 0.00017 0.00168 0.00080
S8 0.00030 -0.00065 -0.00100
S9 0.00020 0.00002 -0.00055
S10 -0.00174 0.00094 0.00336
S11 -0.00060 -0.00049 -0.00026
S12 0.00115 0.00046 0.00011
S13 0.00172 0.00105 0.00193
S14 0.00170 0.00267 -0.00284
S15 -0.00186 -0.00366 -0.00026
S16 -0.00107 -0.00118 -0.00234
S17 0.00008 -0.00003 0.00035
S18 0.00749 -0.00976 0.00136
S19 0.00202 -0.00142 0.00160
S20 -0.00156 0.00657 0.00442
S21 0.00111 0.00070 -0.00051
S22 -0.01686 -0.05438 -0.01258
S23 0.00115 0.00153 -0.00118
S24 -0.00125 -0.00367 -0.00028
S25 0.00099 0.00065 -0.00002
S26 -0.00256 -0.00115 0.00289
S27 0.00515 0.00771 0.00011
S28 -0.00041 0.00185 -0.00104
S29 0.00037 -0.00033 0.00119
S30 0.00004 0.00322 -0.01275
S31 -0.00100 -0.00178 -0.00154
S32 -0.00064 0.00172 0.00051
Cl1 0.00157 0.00064 -0.00013
Cl2 0.00091 0.00086 0.00147
Cl3 -0.00129 -0.00127 0.00087
Cl4 0.00166 -0.00001 0.00065
Cl5 0.00349 0.00077 0.00016
Cl6 0.00140 0.00081 0.00151
Cl7 -0.00027 -0.00054 0.00001
Cl8 0.00173 0.00124 0.00066
Ti1 -0.00154 -0.00013 0.00059
Ti2 -0.00106 -0.00455 0.00166
Ti3 0.00183 0.00062 -0.00370
Ti4 0.00165 0.00157 0.00158
Ti5 -0.00079 0.00099 0.00120
Ti6 -0.00229 -0.00156 0.00054
Ti7 -0.00188 0.02618 -0.00012
Ti8 0.00133 0.00014 -0.00005
V1 0.00091 -0.00124 -0.00003
V2 -0.00133 -0.00056 -0.00008
Nb1 -0.00236 -0.00182 0.00097
Nb2 -0.00021 0.01180 0.00696
Ta1 -0.00016 0.00181 -0.00059
Ta2 0.00174 0.00103 0.00240

S22 moved by -0.00504 -0.01413 0.00017
P1 -0.00147 0.00108 0.00134
P2 0.00066 -0.00385 -0.00103
S1 0.00122 0.00192 -0.00019
S2 -0.00241 -0.00130 0.00095
S3 -0.00036 -0.00001 -0.00086
S4 0.00165 -0.00071 0.00132
S5 -0.00163 -0.00429 0.00031
S6 0.00149 -0.00114 0.00067
S7 0.00112 0.00194 0.00036
S8 -0.00056 -0.00157 -0.00050
S9 0.00047 0.00004 0.00018
S10 -0.00094 -0.00112 -0.00108
S11 0.00015 -0.00012 -0.00049
S12 -0.00252 -0.00036 0.00207
S13 0.00117 0.00063 -0.00064
S14 -0.00180 -0.00380 0.00082
S15 -0.00227 -0.00313 -0.00111
S16 -0.00138 -0.00121 -0.00234
S17 0.00027 0.00016 0.00016
S18 -0.01199 0.01201 0.00135
S19 -0.00107 0.00090 -0.00345
S20 0.00128 -0.00720 -0.00559
S21 0.00060 0.00099 0.00009
S22 0.01695 0.05546 0.00708
S23 0.00161 0.00087 -0.00085
S24 -0.00239 0.00263 0.00155
S25 0.00056 0.00073 0.00012
S26 0.00051 0.00100 -0.00232
S27 -0.00528 -0.00598 -0.00041
S28 -0.00033 -0.00074 0.00216
S29 0.00078 0.00017 0.00116
S30 -0.00148 -0.00379 0.00933
S31 -0.00078 -0.00267 -0.00172
S32 -0.00078 -0.00075 -0.00129
Cl1 0.00169 0.00041 -0.00010
Cl2 0.00155 0.00011 0.00123
Cl3 -0.00091 -0.00222 0.00019
Cl4 0.00209 -0.00010 0.00067
Cl5 0.00139 0.00142 0.00014
Cl6 0.00214 0.00131 0.00139
Cl7 -0.00365 -0.00127 0.00104
Cl8 0.00183 0.00066 0.00029
Ti1 -0.00183 0.00056 0.00018
Ti2 0.00079 0.00326 -0.00238
Ti3 0.00149 0.00068 -0.00280
Ti4 0.00112 0.00331 0.00166
Ti5 0.00037 -0.00024 -0.00068
Ti6 -0.00222 0.00069 0.00095
Ti7 0.00493 -0.02913 -0.00291
Ti8 -0.00026 0.00043 0.00252
V1 0.00075 0.00050 -0.00052
V2 -0.00141 -0.00133 -0.00094
Nb1 -0.00154 -0.00039 -0.00379
Nb2 0.00222 -0.01420 -0.00528
Ta1 -0.00189 -0.00005 0.00135
Ta2 0.00033 -0.00122 0.00068

S22 moved by 0.00508 0.00207 0.01396
P1 -0.00210 0.00133 0.00109
P2 0.00085 0.00091 0.00364
S1 0.00189 0.00051 -0.00041
S2 -0.00189 -0.00122 0.00163
S3 -0.00092 0.00027 -0.00022
S4 0.00157 -0.00127 0.00147
S5 -0.00076 0.00187 0.00106
S6 0.00154 -0.00101 0.00083
S7 0.00042 0.00183 0.00100
S8 0.00047 -0.00180 -0.00104
S9 0.00058 -0.00013 -0.00083
S10 -0.00165 0.00202 0.00110
S11 -0.00017 0.00000 -0.00053
S12 -0.00119 -0.00084 0.00069
S13 0.00257 0.00172 0.00458
S14 0.00074 -0.00713 0.00258
S15 -0.00212 -0.00308 -0.00016
S16 -0.00112 -0.00129 -0.00178
S17 0.00062 -0.00011 0.00011
S18 0.00855 -0.00165 -0.00950
S19 0.00764 -0.00059 0.00284
S20 -0.00107 0.01035 0.00343
S21 0.00081 0.00065 -0.00060
S22 -0.00886 -0.02222 -0.08964
S23 0.00100 0.00142 -0.00129
S24 -0.00374 0.00183 0.00328
S25 0.00067 0.00067 -0.00022
S26 -0.00187 -0.00089 -0.00037
S27 0.00034 0.00148 -0.00130
S28 0.00452 -0.00063 0.00441
S29 0.00079 -0.00014 0.00113
S30 -0.00079 -0.00572 0.00519
S31 -0.00106 -0.00201 -0.00203
S32 -0.00047 -0.00086 -0.00343
Cl1 0.00161 0.00057 -0.00002
Cl2 0.00091 0.00014 0.00140
Cl3 -0.00155 -0.00104 0.00129
Cl4 0.00144 0.00017 0.00104
Cl5 0.00377 0.00110 -0.00015
Cl6 0.00168 0.00146 0.00176
Cl7 0.00021 -0.00157 0.00049
Cl8 0.00180 0.00131 0.00042
Ti1 -0.00163 0.00049 -0.00032
Ti2 -0.00112 0.00036 -0.00041
Ti3 0.00173 0.00030 -0.00425
Ti4 0.00160 0.00200 0.00181
Ti5 -0.00133 0.00109 0.00149
Ti6 -0.00180 -0.00128 0.00077
Ti7 0.00146 0.00874 0.01063
Ti8 0.00076 -0.00035 -0.00004
V1 0.00064 -0.00012 0.00006
V2 -0.00136 -0.00082 -0.00174
Nb1 -0.00159 0.00100 -0.00406
Nb2 -0.01406 0.01045 0.05896
Ta1 -0.00028 0.00209 0.00082
Ta2 0.00134 -0.00037 0.00338

S22 moved by -0.00508 -0.00207 -0.01396
P1 -0.00182 -0.00012 0.00218
P2 0.00046 0.00022 -0.00478
S1 0.00142 0.00184 -0.00029
S2 -0.00287 -0.00066 0.00084
S3 -0.00023 0.00003 -0.00080
S4 0.00155 0.00113 -0.00073
S5 -0.00080 -0.00188 0.00058
S6 0.00204 0.00061 -0.00167
S7 0.00087 0.00178 0.00011
S8 -0.00070 -0.00041 -0.00049
S9 0.00010 0.00019 0.00047
S10 -0.00113 -0.00203 0.00122
S11 -0.00028 -0.00061 -0.00021
S12 -0.00008 0.00104 0.00146
S13 0.00037 0.00000 -0.00312
S14 -0.00069 0.00585 -0.00457
S15 -0.00202 -0.00363 -0.00125
S16 -0.00133 -0.00110 -0.00290
S17 -0.00030 0.00024 0.00041
S18 -0.01292 0.00385 0.01220
S19 -0.00679 0.00011 -0.00452
S20 0.00076 -0.01116 -0.00452
S21 0.00092 0.00106 0.00017
S22 0.00812 0.02159 0.08863
S23 0.00178 0.00098 -0.00075
S24 0.00022 -0.00295 -0.00194
S25 0.00088 0.00070 0.00031
S26 -0.00012 0.00078 0.00087
S27 -0.00035 0.00019 0.00100
S28 -0.00541 0.00175 -0.00342
S29 0.00034 -0.00002 0.00122
S30 -0.00067 0.00522 -0.00863
S31 -0.00079 -0.00245 -0.00126
S32 -0.00096 0.00171 0.00272
Cl1 0.00164 0.00049 -0.00022
Cl2 0.00157 0.00087 0.00131
Cl3 -0.00066 -0.00244 -0.00026
Cl4 0.00224 -0.00028 0.00034
Cl5 0.00113 0.00107 0.00045
Cl6 0.00186 0.00063 0.00115
Cl7 -0.00410 -0.00032 0.00060
Cl8 0.00174 0.00059 0.00054
Ti1 -0.00172 -0.00006 0.00108
Ti2 0.00078 -0.00187 -0.00018
Ti3 0.00154 0.00098 -0.00218
Ti4 0.00121 0.00288 0.00143
Ti5 0.00096 -0.00038 -0.00094
Ti6 -0.00269 0.00041 0.00074
Ti7 0.00098 -0.00918 -0.01389
Ti8 0.00042 0.00089 0.00251
V1 0.00103 -0.00060 -0.00062
V2 -0.00140 -0.00105 0.00076
Nb1 -0.00230 -0.00323 0.00129
Nb2 0.01722 -0.01328 -0.06192
Ta1 -0.00172 -0.00020 -0.00010
Ta2 0.00074 0.00020 -0.00042

S23 moved by 0.01500 -0.00023 -0.00017
P1 -0.00139 0.00134 0.00103
P2 0.00122 0.00007 0.00035
S1 0.00178 0.00120 -0.00039
S2 -0.00229 -0.00065 0.00099
S3 -0.00067 0.00014 -0.00048
S4 0.00226 -0.00039 0.00058
S5 -0.00093 0.00009 0.00084
S6 0.00153 -0.00052 -0.00050
S7 0.00050 0.00185 0.00058
S8 -0.00017 -0.00133 -0.00082
S9 -0.00287 0.00002 -0.00512
S10 -0.00134 0.00005 0.00122
S11 0.01408 0.00459 -0.00675
S12 -0.00065 -0.00005 0.00094
S13 0.00076 0.00162 -0.00133
S14 0.00009 -0.00060 -0.00108
S15 -0.00230 -0.00344 -0.00084
S16 -0.00052 -0.00206 -0.00111
S17 -0.00302 -0.00486 0.00094
S18 -0.00133 0.00065 0.00147
S19 0.01493 -0.00575 0.00462
S20 0.00060 -0.00004 -0.00084
S21 0.00020 -0.00096 0.00090
S22 -0.00088 -0.00049 -0.00256
S23 -0.11077 -0.00146 -0.00275
S24 -0.00097 0.00067 -0.00045
S25 0.00091 0.00068 0.00007
S26 -0.00358 -0.00107 -0.00063
S27 -0.00012 0.00081 -0.00018
S28 0.00118 0.00107 0.00097
S29 0.00042 -0.00006 0.00127
S30 0.00137 0.00053 -0.00089
S31 0.00237 0.00231 0.00211
S32 -0.00077 0.00031 -0.00061
Cl1 0.00037 -0.00073 0.00038
Cl2 0.00101 -0.00119 -0.00212
Cl3 -0.00131 0.00109 0.00068
Cl4 0.00168 0.00003 0.00071
Cl5 0.00118 0.00120 -0.00103
Cl6 0.00162 0.00108 0.00152
Cl7 -0.00209 -0.00025 0.00334
Cl8 0.00158 -0.00246 -0.00060
Ti1 -0.00119 0.00017 0.00039
Ti2 -0.00018 -0.00071 -0.00001
Ti3 0.00234 0.00111 -0.00283
Ti4 0.02145 0.02330 -0.00104
Ti5 0.00026 0.00040 0.00024
Ti6 0.01832 0.00064 0.02189
Ti7 0.00117 0.00021 -0.00166
Ti8 0.00133 0.00067 0.00172
V1 0.00198 -0.00005 -0.00001
V2 -0.00151 -0.00097 -0.00054
Nb1 -0.00408 0.00016 -0.00328
Nb2 -0.00110 -0.00298 0.00209
Ta1 -0.00109 0.00085 0.00027
Ta2 0.04862 -0.01581 -0.01165

S23 moved by -0.01500 0.00023 0.00017
P1 -0.00254 -0.00010 0.00226
P2 0.00012 0.00107 -0.00144
S1 0.00153 0.00115 -0.00031
S2 -0.00244 -0.00125 0.00152
S3 -0.00050 0.00016 -0.00051
S4 0.00087 0.00020 0.00017
S5 -0.00063 -0.00011 0.00081
S6 0.00205 0.00010 -0.00031
S7 0.00076 0.00178 0.00058
S8 -0.00004 -0.00090 -0.00072
S9 0.00346 0.00006 0.00482
S10 -0.00136 -0.00007 0.00111
S11 -0.01427 -0.00507 0.00580
S12 -0.00065 0.00023 0.00117
S13 0.00215 0.00009 0.00252
S14 -0.00006 -0.00048 -0.00098
S15 -0.00184 -0.00331 -0.00054
S16 -0.00196 -0.00032 -0.00359
S17 0.00328 0.00506 -0.00041
S18 -0.00152 0.00110 0.00078
S19 -0.01380 0.00506 -0.00631
S20 -0.00086 -0.00036 -0.00016
S21 0.00155 0.00258 -0.00129
S22 -0.00032 -0.00020 -0.00197
S23 0.11158 0.00509 0.00172
S24 -0.00262 -0.00180 0.00173
S25 0.00064 0.00070 0.00002
S26 0.00168 0.00091 0.00114
S27 0.00004 0.00077 -0.00012
S28 -0.00200 0.00004 0.00016
S29 0.00071 -0.00010 0.00106
S30 -0.00301 -0.00114 -0.00234
S31 -0.00417 -0.00672 -0.00535
S32 -0.00065 0.00050 -0.00016
Cl1 0.00289 0.00176 -0.00058
Cl2 0.00150 0.00218 0.00485
Cl3 -0.00089 -0.00460 0.00041
Cl4 0.00203 -0.00014 0.00063
Cl5 0.00369 0.00101 0.00131
Cl6 0.00191 0.00102 0.00138
Cl7 -0.00171 -0.00162 -0.00237
Cl8 0.00201 0.00438 0.00153
Ti1 -0.00218 0.00026 0.00034
Ti2 -0.00018 -0.00081 -0.00060
Ti3 0.00096 0.00016 -0.00367
Ti4 -0.01898 -0.01812 0.00419
Ti5 -0.00066 0.00033 0.00035
Ti6 -0.02310 -0.00157 -0.02006
Ti7 0.00117 -0.00043 -0.00166
Ti8 -0.00019 -0.00019 0.00072
V1 -0.00032 -0.00066 -0.00053
V2 -0.00123 -0.00091 -0.00045
Nb1 0.00026 -0.00234 0.00046
Nb2 0.00326 0.00035 -0.00102
Ta1 -0.00093 0.00108 0.00045
Ta2 -0.04451 0.01414 0.01350

S23 moved by 0.00504 0.01413 -0.00017
P1 -0.00155 0.00167 0.00067
P2 0.00152 -0.00208 -0.00045
S1 0.00205 0.00117 -0.00019
S2 -0.00198 -0.00115 0.00099
S3 -0.00032 -0.00011 -0.00075
S4 0.00205 -0.00058 0.00036
S5 -0.00092 -0.00015 0.00083
S6 0.00091 -0.00030 -0.00033
S7 0.00068 0.00244 -0.00065
S8 -0.00056 -0.00138 -0.00025
S9 -0.00188 0.00010 0.00212
S10 -0.00120 -0.00017 0.00093
S11 0.01120 -0.00312 -0.00520
S12 -0.00076 0.00042 0.00118
S13 0.00070 0.00007 0.00361
S14 -0.00031 -0.00058 -0.00108
S15 -0.00229 -0.00220 -0.00182
S16 -0.00122 -0.00187 -0.00147
S17 -0.00830 0.00830 0.00477
S18 -0.00171 0.00083 0.00110
S19 -0.00268 -0.00125 -0.00059
S20 -0.00014 0.00031 -0.00054
S21 -0.00081 0.00456 0.00055
S22 -0.00065 -0.00011 -0.00220
S23 -0.04223 -0.13299 -0.01151
S24 -0.00097 0.00198 -0.00022
S25 0.00120 0.00090 -0.00006
S26 -0.00127 -0.00025 0.00045
S27 -0.00020 0.00096 -0.00048
S28 -0.00399 -0.00121 0.00043
S29 0.00039 0.00014 0.00101
S30 -0.00184 0.00002 -0.00115
S31 0.00561 0.00278 0.00562
S32 -0.00093 0.00090 -0.00064
Cl1 0.00206 0.00405 -0.00723
Cl2 0.00263 -0.00214 0.00222
Cl3 0.00135 0.00583 -0.00335
Cl4 0.00151 -0.00004 0.00076
Cl5 0.00046 0.00333 -0.00584
Cl6 0.00129 0.00166 0.00166
Cl7 -0.00166 -0.00155 -0.00046
Cl8 -0.00185 0.00467 0.00363
Ti1 -0.00197 0.00253 0.00081
Ti2 0.00011 -0.00070 0.00000
Ti3 0.00230 -0.00151 0.00027
Ti4 0.03227 0.06843 -0.00092
Ti5 0.00021 -0.00111 0.00190
Ti6 0.00219 0.01399 0.01318
Ti7 0.00147 -0.00075 -0.00127
Ti8 0.00179 -0.00038 0.00319
V1 0.00212 -0.00125 -0.00199
V2 -0.00145 -0.00159 -0.00089
Nb1 -0.00326 0.00098 -0.00238
Nb2 0.00115 -0.00040 0.00046
Ta1 -0.00110 0.00060 0.00085
Ta2 0.01080 0.02727 0.00036

S23 moved by -0.00504 -0.01413 0.00017
P1 -0.00238 -0.00041 0.00262
P2 -0.00017 0.00320 -0.00066
S1 0.00126 0.00113 -0.00049
S2 -0.00277 -0.00077 0.00145
S3 -0.00084 0.00038 -0.00033
S4 0.00109 0.00044 0.00037
S5 -0.00064 0.00016 0.00080
S6 0.00262 -0.00012 -0.00053
S7 0.00070 0.00115 0.00162
S8 0.00027 -0.00082 -0.00123
S9 0.00255 0.00001 -0.00249
S10 -0.00153 0.00000 0.00127
S11 -0.01159 0.00253 0.00441
S12 -0.00051 -0.00019 0.00098
S13 0.00222 0.00159 -0.00229
S14 0.00019 -0.00060 -0.00106
S15 -0.00181 -0.00433 0.00034
S16 -0.00124 -0.00052 -0.00320
S17 0.00882 -0.00836 -0.00439
S18 -0.00117 0.00086 0.00115
S19 0.00341 0.00079 -0.00120
S20 -0.00011 -0.00071 -0.00039
S21 0.00264 -0.00296 -0.00102
S22 -0.00056 -0.00062 -0.00233
S23 0.04295 0.13055 0.01064
S24 -0.00264 -0.00313 0.00151
S25 0.00035 0.00046 0.00012
S26 -0.00073 0.00008 0.00003
S27 0.00014 0.00048 0.00013
S28 0.00319 0.00235 0.00074
S29 0.00073 -0.00031 0.00136
S30 0.00034 -0.00064 -0.00207
S31 -0.00740 -0.00706 -0.00878
S32 -0.00055 -0.00002 -0.00010
Cl1 0.00108 -0.00295 0.00686
Cl2 -0.00005 0.00317 0.00047
Cl3 -0.00352 -0.00911 0.00437
Cl4 0.00212 -0.00008 0.00074
Cl5 0.00446 -0.00131 0.00637
Cl6 0.00229 0.00043 0.00130
Cl7 -0.00215 -0.00052 0.00121
Cl8 0.00537 -0.00275 -0.00270
Ti1 -0.00145 -0.00209 -0.00005
Ti2 -0.00033 -0.00059 -0.00067
Ti3 0.00088 0.00282 -0.00656
Ti4 -0.02753 -0.05842 0.00364
Ti5 -0.00066 0.00188 -0.00133
Ti6 -0.00686 -0.01493 -0.01203
Ti7 0.00101 0.00049 -0.00184
Ti8 -0.00065 0.00084 -0.00069
V1 -0.00041 0.00058 0.00142
V2 -0.00133 -0.00030 -0.00009
Nb1 -0.00059 -0.00317 -0.00040
Nb2 0.00097 -0.00219 0.00058
Ta1 -0.00082 0.00133 -0.00018
Ta2 -0.00865 -0.02771 0.00266

S23 moved by 0.00508 0.00207 0.01396
P1 -0.00107 0.00009 -0.00110
P2 0.00113 -0.00025 0.00055
S1 0.00204 0.00116 -0.00013
S2 -0.00266 -0.00097 0.00124
S3 -0.00073 -0.00010 -0.00018
S4 0.00149 0.00000 0.00094
S5 -0.00095 -0.00017 0.00112
S6 0.00176 -0.00010 -0.00015
S7 0.00066 0.00107 0.00132
S8 -0.00029 -0.00127 -0.00031
S9 -0.00808 0.00568 0.00707
S10 -0.00118 -0.00021 0.00110
S11 -0.00353 -0.00038 -0.00153
S12 -0.00077 0.00024 0.00133
S13 -0.00019 0.00217 0.00411
S14 -0.00026 -0.00055 -0.00105
S15 -0.00228 -0.00411 0.00048
S16 -0.00057 -0.00164 0.00014
S17 -0.00200 0.00242 0.00002
S18 -0.00102 0.00059 0.00098
S19 0.01170 -0.00551 -0.00288
S20 0.00032 -0.00024 -0.00098
S21 0.00012 0.00356 -0.00140
S22 -0.00149 -0.00023 -0.00234
S23 -0.04180 -0.03070 -0.12959
S24 -0.00176 0.00024 -0.00017
S25 0.00117 0.00086 0.00006
S26 -0.00126 0.00013 0.00012
S27 0.00026 0.00057 -0.00041
S28 -0.00398 0.00012 -0.00111
S29 0.00042 -0.00008 0.00099
S30 -0.00176 0.00019 -0.00138
S31 0.00545 0.00610 0.00116
S32 -0.00110 0.00082 -0.00073
Cl1 -0.00030 -0.00524 0.00337
Cl2 -0.00243 0.00442 0.00477
Cl3 -0.00078 -0.00272 0.00042
Cl4 0.00133 0.00024 0.00133
Cl5 0.00312 -0.00515 0.00502
Cl6 0.00154 0.00098 0.00151
Cl7 0.00086 -0.00329 0.00885
Cl8 0.00300 0.00109 -0.00238
Ti1 -0.00113 0.00158 -0.00131
Ti2 0.00007 -0.00059 -0.00094
Ti3 0.00259 0.00232 -0.00412
Ti4 0.00554 0.01648 0.01452
Ti5 -0.00041 0.00120 0.00235
Ti6 0.02873 0.00842 0.06383
Ti7 0.00139 0.00024 -0.00171
Ti8 0.00098 0.00268 -0.00149
V1 0.00201 -0.00215 -0.00095
V2 -0.00139 -0.00143 -0.00105
Nb1 -0.00180 -0.00103 -0.00069
Nb2 -0.00025 -0.00201 0.00272
Ta1 -0.00113 0.00141 -0.00006
Ta2 0.01074 0.00307 0.02879

S23 moved by -0.00508 -0.00207 -0.01396
P1 -0.00285 0.00113 0.00438
P2 0.00023 0.00139 -0.00163
S1 0.00128 0.00119 -0.00057
S2 -0.00207 -0.00094 0.00124
S3 -0.00041 0.00038 -0.00084
S4 0.00165 -0.00015 -0.00019
S5 -0.00063 0.00014 0.00052
S6 0.00180 -0.00032 -0.00068
S7 0.00064 0.00254 -0.00021
S8 0.00003 -0.00094 -0.00119
S9 0.00891 -0.00577 -0.00758
S10 -0.00153 0.00010 0.00116
S11 0.00295 -0.00033 0.00083
S12 -0.00052 -0.00003 0.00081
S13 0.00318 -0.00054 -0.00293
S14 0.00020 -0.00059 -0.00106
S15 -0.00185 -0.00259 -0.00187
S16 -0.00194 -0.00074 -0.00486
S17 0.00238 -0.00224 0.00053
S18 -0.00185 0.00112 0.00127
S19 -0.01078 0.00496 0.00109
S20 -0.00056 -0.00015 0.00001
S21 0.00162 -0.00188 0.00095
S22 0.00028 -0.00048 -0.00220
S23 0.04248 0.03344 0.12252
S24 -0.00181 -0.00134 0.00145
S25 0.00040 0.00052 0.00003
S26 -0.00073 -0.00032 0.00038
S27 -0.00031 0.00097 0.00009
S28 0.00319 0.00100 0.00226
S29 0.00069 -0.00009 0.00134
S30 0.00026 -0.00079 -0.00184
S31 -0.00706 -0.01017 -0.00443
S32 -0.00036 0.00002 -0.00003
Cl1 0.00356 0.00644 -0.00376
Cl2 0.00492 -0.00346 -0.00204
Cl3 -0.00141 -0.00091 0.00065
Cl4 0.00238 -0.00035 0.00004
Cl5 0.00172 0.00722 -0.00466
Cl6 0.00200 0.00113 0.00141
Cl7 -0.00457 0.00136 -0.00771
Cl8 0.00057 0.00077 0.00337
Ti1 -0.00226 -0.00113 0.00206
Ti2 -0.00036 -0.00080 0.00029
Ti3 0.00063 -0.00108 -0.00234
Ti4 -0.00307 -0.01196 -0.01102
Ti5 -0.00002 -0.00046 -0.00175
Ti6 -0.03134 -0.00898 -0.05732
Ti7 0.00101 -0.00047 -0.00148
Ti8 0.00018 -0.00216 0.00393
V1 -0.00030 0.00142 0.00041
V2 -0.00135 -0.00045 0.00006
Nb1 -0.00205 -0.00118 -0.00211
Nb2 0.00238 -0.00061 -0.00167
Ta1 -0.00088 0.00052 0.00078
Ta2 -0.00862 -0.00339 -0.02590

S24 moved by 0.01500 -0.00023 -0.00017
P1 -0.00135 0.00087 0.00252
P2 0.03557 0.03582 -0.01252
S1 0.00164 0.00120 -0.00030
S2 -0.00245 -0.00112 0.00145
S3 -0.00042 0.00018 -0.00058
S4 0.00144 -0.00009 0.00050
S5 -0.00075 -0.00001 0.00075
S6 0.00186 -0.00012 -0.00027
S7 0.00080 0.00148 0.00056
S8 -0.00043 -0.00089 -0.00101
S9 0.00032 -0.00002 0.00001
S10 -0.00115 -0.00033 0.00146
S11 0.00036 -0.00074 -0.00052
S12 -0.00111 0.00022 0.00120
S13 0.00140 0.00072 0.00055
S14 -0.00013 -0.00027 -0.00130
S15 -0.00236 -0.00417 -0.00331
S16 -0.00243 -0.00073 -0.00372
S17 0.00095 -0.00165 -0.00014
S18 -0.00392 0.00103 -0.00402
S19 0.00295 0.00073 -0.00040
S20 0.01669 0.01220 -0.00920
S21 0.00322 0.00149 -0.00047
S22 -0.00061 0.00024 -0.00452
S23 0.00222 0.00177 -0.00136
S24 -0.11797 -0.02276 0.02398
S25 0.00083 0.00075 0.00008
S26 -0.00507 -0.00344 0.00253
S27 0.00076 0.00047 -0.00084
S28 0.01103 -0.00446 0.00746
S29 0.00073 -0.00022 0.00090
S30 -0.00201 -0.00056 -0.00059
S31 -0.00088 -0.00231 -0.00174
S32 -0.00215 -0.00433 -0.00053
Cl1 0.00160 0.00039 -0.00013
Cl2 0.00119 0.00041 0.00126
Cl3 -0.00249 -0.00029 0.00237
Cl4 0.00054 0.00004 0.00126
Cl5 0.00408 0.00146 0.00152
Cl6 0.00229 0.00143 0.00199
Cl7 -0.00187 -0.00071 0.00051
Cl8 0.00171 0.00060 0.00023
Ti1 -0.00169 0.00036 0.00024
Ti2 0.00014 -0.00092 -0.00062
Ti3 0.00146 0.00172 -0.00337
Ti4 0.00111 0.00245 0.00197
Ti5 -0.00311 0.00150 -0.00069
Ti6 -0.00267 -0.00077 0.00107
Ti7 0.00148 -0.00085 -0.00179
Ti8 0.00070 0.00049 0.00145
V1 0.00109 0.00032 0.00019
V2 0.01191 0.00002 0.01109
Nb1 -0.00028 -0.00108 -0.00184
Nb2 0.04654 -0.01622 -0.01625
Ta1 -0.00122 0.00066 0.00079
Ta2 -0.00008 -0.00193 0.00223

S24 moved by -0.01500 0.00023 0.00017
P1 -0.00257 0.00036 0.00078
P2 -0.03369 -0.03519 0.01174
S1 0.00168 0.00115 -0.00039
S2 -0.00229 -0.00078 0.00103
S3 -0.00071 0.00011 -0.00042
S4 0.00170 -0.00007 0.00025
S5 -0.00081 -0.00002 0.00091
S6 0.00170 -0.00030 -0.00057
S7 0.00046 0.00215 0.00062
S8 0.00019 -0.00132 -0.00052
S9 0.00035 0.00009 -0.00037
S10 -0.00156 0.00025 0.00081
S11 -0.00082 0.00015 -0.00023
S12 -0.00018 -0.00001 0.00093
S13 0.00149 0.00096 0.00072
S14 0.00010 -0.00086 -0.00080
S15 -0.00177 -0.00262 0.00196
S16 -0.00004 -0.00167 -0.00096
S17 -0.00057 0.00173 0.00065
S18 0.00119 0.00068 0.00623
S19 -0.00207 -0.00125 -0.00144
S20 -0.01741 -0.01277 0.00865
S21 -0.00138 0.00020 0.00002
S22 -0.00060 -0.00103 0.00006
S23 0.00057 0.00064 -0.00067
S24 0.11646 0.02083 -0.02420
S25 0.00073 0.00062 0.00001
S26 0.00316 0.00317 -0.00207
S27 -0.00081 0.00110 0.00057
S28 -0.01199 0.00574 -0.00647
S29 0.00040 0.00006 0.00143
S30 0.00051 0.00000 -0.00270
S31 -0.00091 -0.00212 -0.00152
S32 0.00066 0.00520 -0.00032
Cl1 0.00166 0.00067 -0.00010
Cl2 0.00128 0.00059 0.00143
Cl3 0.00027 -0.00321 -0.00130
Cl4 0.00319 -0.00016 0.00007
Cl5 0.00083 0.00073 -0.00117
Cl6 0.00123 0.00068 0.00090
Cl7 -0.00194 -0.00118 0.00052
Cl8 0.00186 0.00138 0.00072
Ti1 -0.00168 0.00007 0.00053
Ti2 -0.00047 -0.00051 0.00000
Ti3 0.00188 -0.00042 -0.00315
Ti4 0.00169 0.00240 0.00126
Ti5 0.00268 -0.00073 0.00128
Ti6 -0.00185 -0.00013 0.00039
Ti7 0.00080 0.00063 -0.00142
Ti8 0.00039 0.00000 0.00096
V1 0.00057 -0.00109 -0.00073
V2 -0.01450 -0.00188 -0.01234
Nb1 -0.00360 -0.00107 -0.00095
Nb2 -0.04673 0.01497 0.01854
Ta1 -0.00083 0.00129 -0.00008
Ta2 0.00211 0.00176 0.00091

S24 moved by 0.00504 0.01413 -0.00017
P1 -0.00133 0.00054 0.00377
P2 0.05355 0.10672 -0.01751
S1 0.00166 0.00128 -0.00047
S2 -0.00270 -0.00059 0.00091
S3 -0.00066 0.00051 -0.00067
S4 0.00148 0.00019 0.00008
S5 -0.00083 0.00007 0.00071
S6 0.00219 0.00022 -0.00056
S7 0.00047 0.00159 0.00056
S8 -0.00008 0.00024 -0.00203
S9 0.00000 0.00004 -0.00030
S10 -0.00126 -0.00049 0.00215
S11 -0.00035 -0.00017 -0.00048
S12 0.00004 0.00009 0.00058
S13 0.00134 0.00099 0.00064
S14 0.00046 -0.00043 -0.00177
S15 -0.00175 -0.00427 -0.00070
S16 -0.00296 -0.00014 -0.00713
S17 -0.00091 0.00009 0.00076
S18 -0.00328 0.00061 0.00339
S19 -0.00318 -0.00161 -0.00129
S20 0.01768 0.00225 -0.00989
S21 0.00099 0.00043 -0.00010
S22 -0.00168 -0.00286 0.00017
S23 0.00289 0.00355 -0.00109
S24 -0.06240 -0.15983 0.02506
S25 0.00137 0.00043 0.00011
S26 -0.00703 0.00663 0.00144
S27 0.00102 0.00057 -0.00095
S28 -0.00383 -0.00125 0.00052
S29 0.00026 -0.00012 0.00113
S30 -0.00301 0.00180 -0.00135
S31 -0.00190 -0.00098 -0.00168
S32 -0.00284 0.00254 -0.01601
Cl1 0.00148 0.00074 0.00007
Cl2 0.00113 0.00110 0.00112
Cl3 -0.00191 -0.00161 0.00162
Cl4 0.00159 -0.00150 0.00054
Cl5 0.00304 0.00094 0.00096
Cl6 0.00230 0.00161 0.00411
Cl7 -0.00199 -0.00089 0.00043
Cl8 0.00253 0.00749 0.00050
Ti1 -0.00137 -0.00035 0.00067
Ti2 0.00022 -0.00147 0.00037
Ti3 0.00233 0.00078 -0.00418
Ti4 0.00392 -0.00046 0.00085
Ti5 -0.00357 0.00231 -0.00111
Ti6 -0.00236 -0.00197 0.00014
Ti7 -0.00225 0.00403 0.00107
Ti8 0.00016 0.00130 0.00124
V1 0.00052 -0.00302 0.00071
V2 0.00476 0.00986 0.00728
Nb1 -0.00087 -0.00236 0.00038
Nb2 0.00660 0.02400 0.00230
Ta1 -0.00132 0.00016 0.00081
Ta2 0.00168 0.00071 0.00214

S24 moved by -0.00504 -0.01413 0.00017
P1 -0.00259 0.00071 -0.00048
P2 -0.05539 -0.11379 0.01965
S1 0.00165 0.00108 -0.00022
S2 -0.00203 -0.00133 0.00157
S3 -0.00049 -0.00022 -0.00033
S4 0.00165 -0.00036 0.00066
S5 -0.00074 -0.00010 0.00096
S6 0.00137 -0.00064 -0.00025
S7 0.00079 0.00204 0.00061
S8 -0.00016 -0.00245 0.00049
S9 0.00067 0.00004 -0.00005
S10 -0.00144 0.00042 0.00012
S11 -0.00009 -0.00045 -0.00029
S12 -0.00133 0.00011 0.00154
S13 0.00155 0.00069 0.00062
S14 -0.00048 -0.00069 -0.00030
S15 -0.00241 -0.00246 -0.00063
S16 0.00047 -0.00225 0.00240
S17 0.00127 0.00005 -0.00024
S18 0.00039 0.00104 -0.00118
S19 0.00406 0.00105 -0.00056
S20 -0.01837 -0.00303 0.00915
S21 0.00071 0.00126 -0.00033
S22 0.00043 0.00218 -0.00469
S23 -0.00008 -0.00111 -0.00096
S24 0.06251 0.16674 -0.02730
S25 0.00019 0.00095 -0.00002
S26 0.00481 -0.00667 -0.00085
S27 -0.00109 0.00101 0.00066
S28 0.00319 0.00232 0.00070
S29 0.00088 -0.00003 0.00121
S30 0.00141 -0.00231 -0.00182
S31 0.00009 -0.00346 -0.00159
S32 0.00126 -0.00185 0.01535
Cl1 0.00178 0.00031 -0.00030
Cl2 0.00134 -0.00009 0.00158
Cl3 -0.00032 -0.00190 -0.00058
Cl4 0.00212 0.00140 0.00083
Cl5 0.00183 0.00123 -0.00066
Cl6 0.00120 0.00046 -0.00121
Cl7 -0.00181 -0.00102 0.00059
Cl8 0.00101 -0.00559 0.00043
Ti1 -0.00199 0.00078 0.00008
Ti2 -0.00054 0.00002 -0.00100
Ti3 0.00099 0.00048 -0.00232
Ti4 -0.00112 0.00534 0.00240
Ti5 0.00324 -0.00156 0.00172
Ti6 -0.00214 0.00108 0.00131
Ti7 0.00467 -0.00427 -0.00436
Ti8 0.00097 -0.00081 0.00117
V1 0.00115 0.00228 -0.00123
V2 -0.00745 -0.01173 -0.00841
Nb1 -0.00298 0.00019 -0.00319
Nb2 -0.00429 -0.02597 -0.00130
Ta1 -0.00071 0.00177 -0.00010
Ta2 0.00039 -0.00091 0.00100

S24 moved by 0.00508 0.00207 0.01396
P1 -0.00165 0.00134 0.00140
P2 0.01266 0.01825 0.01769
S1 0.00162 0.00113 -0.00032
S2 -0.00256 -0.00090 0.00101
S3 -0.00073 0.00028 -0.00020
S4 0.00154 0.00041 0.00029
S5 -0.00081 0.00003 0.00095
S6 0.00190 -0.00031 -0.00040
S7 0.00053 0.00215 0.00090
S8 -0.00052 -0.00190 -0.00051
S9 0.00035 0.00003 -0.00020
S10 -0.00130 -0.00043 0.00115
S11 -0.00014 -0.00061 -0.00039
S12 -0.00140 0.00039 0.00088
S13 0.00120 0.00088 0.00063
S14 0.00001 -0.00054 -0.00125
S15 -0.00312 -0.00216 0.00140
S16 -0.00119 -0.00256 -0.00160
S17 0.00070 -0.00013 0.00016
S18 -0.01040 0.00798 0.00596
S19 -0.00287 -0.00048 -0.00227
S20 -0.00538 -0.00109 -0.00338
S21 0.00016 0.00098 -0.00040
S22 -0.00334 -0.00053 0.00105
S23 0.00081 0.00122 -0.00149
S24 -0.02284 -0.01475 -0.08751
S25 0.00038 0.00082 0.00001
S26 -0.00096 0.00155 -0.00146
S27 0.00010 0.00078 -0.00005
S28 0.00909 -0.00251 -0.00025
S29 0.00054 -0.00007 0.00134
S30 -0.00070 -0.00017 -0.00183
S31 -0.00090 -0.00221 -0.00219
S32 -0.00520 -0.01797 0.00518
Cl1 0.00159 0.00074 -0.00009
Cl2 0.00104 0.00024 0.00116
Cl3 -0.00109 -0.00205 0.00052
Cl4 0.00172 0.00002 0.00305
Cl5 0.00417 0.00133 0.00222
Cl6 0.00270 0.00363 0.00262
Cl7 -0.00251 -0.00088 0.00063
Cl8 0.00225 0.00310 0.00022
Ti1 -0.00154 0.00018 0.00017
Ti2 0.00008 -0.00069 -0.00066
Ti3 0.00243 -0.00051 -0.00390
Ti4 0.00206 0.00194 0.00202
Ti5 0.00061 0.00057 0.00029
Ti6 -0.00211 -0.00121 0.00091
Ti7 0.00229 -0.00005 -0.00195
Ti8 0.00087 0.00009 -0.00116
V1 0.00200 0.00127 0.00173
V2 0.01351 0.00311 0.02544
Nb1 -0.00133 -0.00205 -0.00113
Nb2 0.00581 0.00253 0.03070
Ta1 -0.00066 0.00084 -0.00005
Ta2 0.00053 -0.00105 0.00299

S24 moved by -0.00508 -0.00207 -0.01396
P1 -0.00228 -0.00012 0.00187
P2 -0.01108 -0.01652 -0.01896
S1 0.00170 0.00124 -0.00037
S2 -0.00218 -0.00101 0.00146
S3 -0.00042 0.00001 -0.00080
S4 0.00160 -0.00058 0.00045
S5 -0.00075 -0.00007 0.00071
S6 0.00167 -0.00011 -0.00043
S7 0.00072 0.00147 0.00028
S8 0.00029 -0.00031 -0.00101
S9 0.00032 0.00005 -0.00016
S10 -0.00140 0.00035 0.00113
S11 -0.00030 0.00001 -0.00037
S12 0.00012 -0.00018 0.00124
S13 0.00168 0.00080 0.00063
S14 -0.00003 -0.00058 -0.00085
S15 -0.00101 -0.00462 -0.00275
S16 -0.00126 0.00016 -0.00303
S17 -0.00037 0.00028 0.00033
S18 0.00733 -0.00608 -0.00361
S19 0.00377 -0.00005 0.00042
S20 0.00526 0.00077 0.00234
S21 0.00157 0.00070 -0.00001
S22 0.00201 -0.00018 -0.00542
S23 0.00195 0.00119 -0.00054
S24 0.02024 0.01312 0.09115
S25 0.00118 0.00056 0.00009
S26 -0.00104 -0.00178 0.00193
S27 -0.00014 0.00080 -0.00025
S28 -0.00994 0.00370 0.00132
S29 0.00059 -0.00009 0.00099
S30 -0.00079 -0.00044 -0.00138
S31 -0.00092 -0.00222 -0.00107
S32 0.00376 0.01862 -0.00588
Cl1 0.00167 0.00031 -0.00013
Cl2 0.00143 0.00077 0.00154
Cl3 -0.00113 -0.00142 0.00055
Cl4 0.00200 -0.00012 -0.00175
Cl5 0.00079 0.00086 -0.00185
Cl6 0.00079 -0.00156 0.00025
Cl7 -0.00131 -0.00102 0.00039
Cl8 0.00131 -0.00115 0.00073
Ti1 -0.00182 0.00024 0.00059
Ti2 -0.00040 -0.00075 0.00004
Ti3 0.00088 0.00179 -0.00262
Ti4 0.00074 0.00290 0.00123
Ti5 -0.00103 0.00020 0.00028
Ti6 -0.00237 0.00032 0.00054
Ti7 0.00004 -0.00014 -0.00128
Ti8 0.00024 0.00042 0.00357
V1 -0.00033 -0.00202 -0.00227
V2 -0.01722 -0.00515 -0.02890
Nb1 -0.00255 -0.00017 -0.00166
Nb2 -0.00367 -0.00516 -0.02961
Ta1 -0.00139 0.00108 0.00077
Ta2 0.00152 0.00086 0.00015

S25 moved by 0.01500 -0.00023 -0.00017
P1 -0.00181 0.00095 0.00176
P2 0.00028 0.00067 0.00291
S1 -0.00269 0.00221 -0.00273
S2 -0.00155 -0.00153 0.00152
S3 -0.00361 0.00199 0.00455
S4 0.00143 -0.00007 0.00058
S5 0.00091 -0.00084 -0.00241
S6 0.00113 0.00032 0.00034
S7 -0.00264 0.00103 -0.00683
S8 -0.00008 -0.00143 -0.00061
S9 0.00036 0.00035 -0.00041
S10 -0.00145 -0.00013 0.00106
S11 -0.00049 -0.00026 -0.00073
S12 -0.00025 0.00011 0.00360
S13 0.00144 0.00132 0.00035
S14 -0.00007 -0.00080 -0.00091
S15 -0.00216 -0.00392 -0.00092
S16 -0.00124 -0.00123 -0.00233
S17 -0.00413 -0.00127 -0.00052
S18 -0.00143 0.00087 0.00114
S19 0.00017 0.00191 -0.00147
S20 0.00052 0.00166 -0.00122
S21 0.00319 0.00027 -0.00146
S22 -0.00066 -0.00009 -0.00240
S23 0.00153 0.00160 -0.00072
S24 -0.00174 0.00004 0.00010
S25 -0.28497 0.04200 0.03110
S26 -0.00058 0.00006 -0.00001
S27 0.00465 0.00057 -0.00013
S28 -0.00047 0.00094 0.00032
S29 0.19850 -0.06066 -0.05845
S30 -0.00084 -0.00019 -0.00189
S31 0.00097 -0.00012 -0.00139
S32 -0.00035 0.00071 -0.00215
Cl1 0.00168 0.00052 -0.00011
Cl2 0.00134 0.00004 0.00123
Cl3 -0.00058 -0.00141 0.00145
Cl4 0.00207 -0.00014 0.00038
Cl5 0.00174 -0.00313 -0.00031
Cl6 0.00200 0.00080 0.00102
Cl7 -0.00214 -0.00092 0.00046
Cl8 0.00232 0.00041 -0.00009
Ti1 -0.00106 0.00109 0.00112
Ti2 -0.00096 0.00003 -0.00246
Ti3 0.00295 0.00014 -0.00334
Ti4 0.00050 0.00224 0.00140
Ti5 0.03316 0.02544 -0.00615
Ti6 -0.00147 -0.00044 0.00001
Ti7 0.00240 -0.00128 -0.00281
Ti8 0.00025 0.00069 0.00168
V1 0.00080 0.00084 -0.00009
V2 -0.00132 -0.00083 -0.00023
Nb1 -0.00172 -0.00182 -0.00158
Nb2 0.00062 -0.00328 0.00143
Ta1 0.05429 -0.00521 0.04408
Ta2 0.00133 -0.00083 0.00333

S25 moved by -0.01500 0.00023 0.00017
P1 -0.00212 0.00028 0.00153
P2 0.00106 0.00048 -0.00414
S1 0.00600 0.00021 0.00197
S2 -0.00317 -0.00038 0.00099
S3 0.00242 -0.00165 -0.00546
S4 0.00171 -0.00011 0.00018
S5 -0.00246 0.00081 0.00398
S6 0.00244 -0.00072 -0.00113
S7 0.00396 0.00259 0.00785
S8 -0.00013 -0.00079 -0.00093
S9 0.00031 -0.00027 0.00003
S10 -0.00124 0.00011 0.00128
S11 0.00005 -0.00033 -0.00004
S12 -0.00104 0.00008 -0.00148
S13 0.00145 0.00036 0.00092
S14 0.00009 -0.00029 -0.00116
S15 -0.00197 -0.00281 -0.00047
S16 -0.00122 -0.00115 -0.00234
S17 0.00445 0.00140 0.00100
S18 -0.00142 0.00088 0.00111
S19 0.00072 -0.00240 -0.00035
S20 -0.00068 -0.00209 0.00025
S21 -0.00145 0.00140 0.00100
S22 -0.00054 -0.00061 -0.00214
S23 0.00123 0.00080 -0.00132
S24 -0.00183 -0.00116 0.00118
S25 0.27179 -0.03638 -0.02829
S26 -0.00139 -0.00024 0.00051
S27 -0.00462 0.00098 -0.00019
S28 -0.00031 0.00020 0.00084
S29 -0.18484 0.05571 0.05675
S30 -0.00067 -0.00042 -0.00134
S31 -0.00283 -0.00437 -0.00190
S32 -0.00095 0.00002 0.00143
Cl1 0.00157 0.00052 -0.00014
Cl2 0.00113 0.00098 0.00149
Cl3 -0.00165 -0.00206 -0.00043
Cl4 0.00163 0.00004 0.00099
Cl5 0.00315 0.00529 0.00064
Cl6 0.00152 0.00131 0.00190
Cl7 -0.00165 -0.00100 0.00055
Cl8 0.00126 0.00149 0.00103
Ti1 -0.00230 -0.00064 -0.00034
Ti2 0.00060 -0.00155 0.00186
Ti3 0.00036 0.00113 -0.00312
Ti4 0.00230 0.00265 0.00186
Ti5 -0.03301 -0.02370 0.00634
Ti6 -0.00301 -0.00048 0.00143
Ti7 -0.00012 0.00114 -0.00046
Ti8 0.00086 -0.00020 0.00077
V1 0.00086 -0.00159 -0.00047
V2 -0.00142 -0.00104 -0.00077
Nb1 -0.00217 -0.00039 -0.00122
Nb2 0.00148 0.00068 -0.00040
Ta1 -0.05492 0.00669 -0.04144
Ta2 0.00075 0.00063 -0.00018

S25 moved by 0.00504 0.01413 -0.00017
P1 -0.00189 0.00061 0.00173
P2 0.00013 0.00098 -0.00027
S1 -0.00173 0.00968 -0.01407
S2 -0.00235 -0.00085 0.00127
S3 -0.00104 0.00155 -0.00067
S4 0.00136 -0.00008 0.00040
S5 0.00190 -0.00285 0.00252
S6 0.00172 -0.00026 -0.00047
S7 -0.00033 0.00168 0.00368
S8 -0.00012 -0.00126 -0.00078
S9 0.00063 0.00078 -0.00073
S10 -0.00146 -0.00023 0.00129
S11 -0.00044 0.00038 -0.00144
S12 -0.00100 -0.00015 0.00195
S13 0.00121 0.00225 -0.00001
S14 0.00005 -0.00068 -0.00117
S15 -0.00254 -0.00342 -0.00099
S16 -0.00119 -0.00121 -0.00243
S17 -0.00217 0.00055 -0.00180
S18 -0.00140 0.00098 0.00108
S19 0.00021 0.00210 -0.00128
S20 -0.00006 0.00082 -0.00066
S21 0.00299 0.00238 -0.00011
S22 -0.00054 -0.00034 -0.00234
S23 0.00142 0.00156 -0.00079
S24 -0.00171 -0.00062 0.00060
S25 -0.05750 -0.07111 0.01107
S26 -0.00081 0.00012 0.00010
S27 0.00792 0.00376 0.00137
S28 -0.00031 0.00071 0.00038
S29 -0.00213 -0.00077 0.00039
S30 -0.00094 -0.00086 -0.00188
S31 0.00123 0.00076 -0.00150
S32 -0.00140 0.00091 -0.00014
Cl1 0.00174 0.00023 -0.00057
Cl2 0.00122 0.00042 0.00128
Cl3 -0.00098 -0.00180 0.00075
Cl4 0.00187 -0.00012 0.00051
Cl5 0.00145 0.00539 0.00089
Cl6 0.00196 0.00089 0.00132
Cl7 -0.00204 -0.00095 0.00040
Cl8 0.00057 0.00129 0.00085
Ti1 0.00028 0.00040 0.00140
Ti2 0.00040 -0.00075 -0.00019
Ti3 0.00202 0.00140 -0.00249
Ti4 0.00173 0.00202 0.00185
Ti5 0.04240 0.04543 -0.01349
Ti6 -0.00176 -0.00054 0.00030
Ti7 0.00039 0.00084 -0.00142
Ti8 0.00156 0.00066 0.00204
V1 0.00152 -0.00029 -0.00018
V2 -0.00131 -0.00098 -0.00034
Nb1 -0.00206 -0.00133 -0.00108
Nb2 0.00059 -0.00199 0.00106
Ta1 0.00999 0.00517 0.00896
Ta2 0.00078 -0.00327 0.00389

S25 moved by -0.00504 -0.01413 0.00017
P1 -0.00204 0.00061 0.00156
P2 0.00120 0.00015 -0.00079
S1 0.00514 -0.00742 0.01355
S2 -0.00239 -0.00105 0.00121
S3 -0.00008 -0.00129 -0.00041
S4 0.00178 -0.00010 0.00034
S5 -0.00355 0.00284 -0.00088
S6 0.00184 -0.00016 -0.00036
S7 0.00166 0.00189 -0.00258
S8 -0.00011 -0.00095 -0.00075
S9 0.00003 -0.00070 0.00036
S10 -0.00125 0.00016 0.00100
S11 0.00000 -0.00097 0.00067
S12 -0.00034 0.00035 0.00020
S13 0.00167 -0.00056 0.00126
S14 -0.00006 -0.00044 -0.00092
S15 -0.00164 -0.00332 -0.00042
S16 -0.00127 -0.00118 -0.00225
S17 0.00242 -0.00042 0.00219
S18 -0.00145 0.00075 0.00116
S19 0.00067 -0.00253 -0.00056
S20 -0.00015 -0.00125 -0.00034
S21 -0.00125 -0.00069 -0.00041
S22 -0.00067 -0.00036 -0.00219
S23 0.00133 0.00084 -0.00125
S24 -0.00186 -0.00048 0.00067
S25 0.05857 0.06912 -0.01006
S26 -0.00117 -0.00030 0.00040
S27 -0.00781 -0.00207 -0.00155
S28 -0.00048 0.00043 0.00077
S29 0.00147 0.00109 0.00247
S30 -0.00056 0.00022 -0.00135
S31 -0.00318 -0.00531 -0.00178
S32 -0.00009 -0.00007 -0.00060
Cl1 0.00152 0.00082 0.00034
Cl2 0.00125 0.00060 0.00144
Cl3 -0.00124 -0.00168 0.00027
Cl4 0.00184 0.00001 0.00085
Cl5 0.00333 -0.00320 -0.00056
Cl6 0.00157 0.00121 0.00158
Cl7 -0.00177 -0.00098 0.00059
Cl8 0.00297 0.00062 0.00012
Ti1 -0.00363 0.00001 -0.00058
Ti2 -0.00070 -0.00071 -0.00042
Ti3 0.00128 -0.00011 -0.00394
Ti4 0.00109 0.00284 0.00139
Ti5 -0.04010 -0.04171 0.01276
Ti6 -0.00267 -0.00033 0.00111
Ti7 0.00197 -0.00106 -0.00185
Ti8 -0.00033 -0.00014 0.00048
V1 0.00013 -0.00042 -0.00036
V2 -0.00142 -0.00089 -0.00064
Nb1 -0.00183 -0.00085 -0.00172
Nb2 0.00149 -0.00064 0.00000
Ta1 -0.01242 -0.00329 -0.00849
Ta2 0.00132 0.00306 -0.00070

S25 moved by 0.00508 0.00207 0.01396
P1 -0.00190 0.00092 0.00169
P2 0.00094 0.00059 0.00008
S1 0.00106 -0.00643 0.00817
S2 -0.00167 -0.00127 0.00166
S3 -0.00231 0.00259 0.01170
S4 0.00173 -0.00018 0.00057
S5 -0.00142 -0.00023 -0.00098
S6 0.00133 -0.00062 -0.00080
S7 -0.00528 0.00611 0.00727
S8 0.00001 -0.00140 -0.00069
S9 0.00023 -0.00023 0.00039
S10 -0.00117 -0.00016 0.00121
S11 -0.00050 -0.00079 0.00014
S12 0.00199 0.00020 0.00239
S13 0.00162 0.00024 0.00103
S14 0.00013 -0.00093 -0.00116
S15 -0.00260 -0.00347 -0.00074
S16 -0.00121 -0.00125 -0.00223
S17 -0.00253 -0.00424 0.00151
S18 -0.00129 0.00096 0.00090
S19 -0.00025 -0.00124 -0.00182
S20 -0.00024 0.00022 -0.00025
S21 0.00112 0.00001 0.00204
S22 -0.00066 -0.00034 -0.00257
S23 0.00146 0.00128 -0.00088
S24 -0.00173 -0.00034 0.00041
S25 -0.06219 0.00155 -0.07251
S26 -0.00114 0.00000 0.00037
S27 0.00798 0.00711 -0.00076
S28 -0.00061 0.00044 0.00048
S29 0.00208 -0.00227 -0.00919
S30 -0.00068 -0.00073 -0.00179
S31 0.00030 -0.00101 -0.00169
S32 -0.00247 0.00109 -0.00031
Cl1 0.00169 0.00068 0.00021
Cl2 0.00153 0.00010 0.00110
Cl3 -0.00010 -0.00124 0.00312
Cl4 0.00203 -0.00022 0.00037
Cl5 0.00224 0.00134 -0.00084
Cl6 0.00154 0.00114 0.00150
Cl7 -0.00219 -0.00101 0.00031
Cl8 0.00061 0.00138 0.00064
Ti1 -0.00204 0.00117 -0.00049
Ti2 -0.00209 0.00024 -0.00177
Ti3 0.00394 -0.00076 -0.00378
Ti4 0.00141 0.00217 0.00075
Ti5 0.01047 0.00803 0.00704
Ti6 -0.00228 0.00037 0.00087
Ti7 0.00002 -0.00060 -0.00040
Ti8 0.00166 0.00032 0.00195
V1 0.00053 0.00037 0.00043
V2 -0.00117 -0.00090 -0.00054
Nb1 -0.00192 -0.00063 -0.00173
Nb2 0.00135 -0.00179 0.00126
Ta1 0.05141 -0.00867 0.04538
Ta2 0.00129 0.00230 0.00104

S25 moved by -0.00508 -0.00207 -0.01396
P1 -0.00201 0.00032 0.00160
P2 0.00040 0.00053 -0.00111
S1 0.00228 0.00862 -0.00871
S2 -0.00308 -0.00065 0.00079
S3 0.00121 -0.00225 -0.01241
S4 0.00141 0.00003 0.00018
S5 -0.00019 0.00016 0.00264
S6 0.00223 0.00019 -0.00007
S7 0.00635 -0.00253 -0.00629
S8 -0.00027 -0.00081 -0.00081
S9 0.00045 0.00029 -0.00075
S10 -0.00156 0.00004 0.00103
S11 0.00005 0.00020 -0.00090
S12 -0.00322 0.00002 -0.00029
S13 0.00126 0.00143 0.00025
S14 -0.00017 -0.00023 -0.00097
S15 -0.00152 -0.00335 -0.00060
S16 -0.00125 -0.00114 -0.00244
S17 0.00296 0.00449 -0.00105
S18 -0.00157 0.00075 0.00135
S19 0.00111 0.00069 0.00000
S20 0.00000 -0.00062 -0.00072
S21 0.00055 0.00164 -0.00243
S22 -0.00056 -0.00038 -0.00198
S23 0.00131 0.00112 -0.00115
S24 -0.00184 -0.00076 0.00085
S25 0.06201 0.00032 0.06872
S26 -0.00085 -0.00018 0.00012
S27 -0.00780 -0.00520 0.00049
S28 -0.00018 0.00068 0.00066
S29 -0.00247 0.00253 0.01186
S30 -0.00082 0.00010 -0.00144
S31 -0.00206 -0.00344 -0.00156
S32 0.00098 -0.00024 -0.00052
Cl1 0.00158 0.00038 -0.00046
Cl2 0.00094 0.00089 0.00160
Cl3 -0.00218 -0.00225 -0.00219
Cl4 0.00173 0.00009 0.00092
Cl5 0.00259 0.00080 0.00115
Cl6 0.00199 0.00095 0.00137
Cl7 -0.00162 -0.00089 0.00074
Cl8 0.00296 0.00051 0.00029
Ti1 -0.00133 -0.00075 0.00126
Ti2 0.00179 -0.00160 0.00113
Ti3 -0.00048 0.00202 -0.00260
Ti4 0.00134 0.00271 0.00251
Ti5 -0.01102 -0.00736 -0.00645
Ti6 -0.00224 -0.00124 0.00056
Ti7 0.00236 0.00038 -0.00276
Ti8 -0.00054 0.00027 0.00044
V1 0.00115 -0.00108 -0.00099
V2 -0.00155 -0.00097 -0.00045
Nb1 -0.00196 -0.00155 -0.00106
Nb2 0.00076 -0.00084 -0.00020
Ta1 -0.05015 0.00961 -0.04124
Ta2 0.00078 -0.00245 0.00209

S26 moved by 0.01500 -0.00023 -0.00017
P1 -0.00260 0.00050 0.00079
P2 -0.00003 -0.00039 -0.00062
S1 0.00207 0.00086 -0.00021
S2 -0.00627 0.00052 -0.00116
S3 -0.00085 0.00014 -0.00001
S4 -0.00023 0.00068 0.00185
S5 -0.00141 0.00040 0.00142
S6 0.00407 -0.00185 -0.00257
S7 0.00067 0.00192 0.00074
S8 0.00057 -0.00156 -0.00111
S9 0.00029 -0.00011 0.00011
S10 -0.00149 -0.00002 0.00112
S11 0.00036 0.00046 0.00203
S12 -0.00057 -0.00019 0.00083
S13 0.00120 0.00066 0.00119
S14 0.00007 -0.00058 -0.00105
S15 -0.00193 -0.00330 -0.00078
S16 -0.00538 0.00024 -0.00757
S17 0.00011 0.00032 0.00010
S18 -0.00531 -0.00121 0.00299
S19 0.00110 0.00227 -0.00052
S20 -0.00186 0.00121 0.00015
S21 0.00063 0.00138 -0.00048
S22 0.00169 -0.00280 -0.00364
S23 -0.00131 0.00189 -0.00043
S24 -0.00593 -0.00543 0.00291
S25 0.00117 0.00074 -0.00028
S26 -0.27493 0.02288 0.02098
S27 -0.00034 0.00128 -0.00026
S28 0.00463 0.00007 0.00014
S29 -0.00003 0.00052 0.00146
S30 0.16839 -0.05538 -0.04871
S31 0.00265 -0.00385 -0.00296
S32 -0.00006 0.00000 -0.00071
Cl1 0.00166 0.00010 0.00078
Cl2 0.00397 0.00045 0.00252
Cl3 -0.00143 -0.00203 0.00114
Cl4 0.00194 -0.00012 0.00047
Cl5 0.00247 0.00185 -0.00043
Cl6 0.00187 0.00086 0.00142
Cl7 -0.00234 -0.00041 0.00017
Cl8 0.00447 0.00206 0.00024
Ti1 -0.00165 0.00093 -0.00134
Ti2 0.00040 -0.00041 0.00018
Ti3 0.00150 0.00100 -0.00387
Ti4 0.00131 0.00575 -0.00031
Ti5 -0.00017 -0.00120 0.00127
Ti6 -0.00236 -0.00175 0.00428
Ti7 0.00179 0.00036 -0.00142
Ti8 0.00063 -0.00026 0.00183
V1 0.00019 0.00109 0.00095
V2 -0.00199 -0.00100 -0.00053
Nb1 0.05144 -0.00774 0.04119
Nb2 0.05472 0.04068 -0.01319
Ta1 -0.00062 0.00055 -0.00001
Ta2 0.00307 -0.00304 -0.00104

S26 moved by -0.01500 0.00023 0.00017
P1 -0.00130 0.00069 0.00250
P2 0.00141 0.00151 -0.00051
S1 0.00123 0.00148 -0.00046
S2 0.00151 -0.00248 0.00365
S3 -0.00034 0.00015 -0.00100
S4 0.00338 -0.00091 -0.00114
S5 -0.00014 -0.00043 0.00024
S6 -0.00050 0.00147 0.00181
S7 0.00063 0.00170 0.00037
S8 -0.00078 -0.00066 -0.00041
S9 0.00035 0.00019 -0.00050
S10 -0.00122 -0.00001 0.00120
S11 -0.00086 -0.00112 -0.00280
S12 -0.00074 0.00036 0.00128
S13 0.00170 0.00104 0.00011
S14 -0.00005 -0.00051 -0.00101
S15 -0.00226 -0.00339 -0.00067
S16 0.00291 -0.00261 0.00294
S17 0.00021 -0.00022 0.00043
S18 0.00242 0.00292 -0.00080
S19 -0.00028 -0.00282 -0.00134
S20 0.00162 -0.00165 -0.00118
S21 0.00111 0.00034 0.00007
S22 -0.00290 0.00216 -0.00086
S23 0.00387 0.00059 -0.00155
S24 0.00235 0.00437 -0.00163
S25 0.00037 0.00066 0.00035
S26 0.28743 -0.02663 -0.02355
S27 0.00024 0.00027 -0.00008
S28 -0.00555 0.00107 0.00102
S29 0.00117 -0.00069 0.00088
S30 -0.18207 0.05929 0.04935
S31 -0.00463 -0.00061 -0.00034
S32 -0.00136 0.00084 -0.00006
Cl1 0.00158 0.00094 -0.00099
Cl2 -0.00144 0.00060 0.00026
Cl3 -0.00080 -0.00146 -0.00011
Cl4 0.00172 0.00003 0.00094
Cl5 0.00242 0.00033 0.00070
Cl6 0.00167 0.00122 0.00150
Cl7 -0.00145 -0.00155 0.00077
Cl8 -0.00087 -0.00008 0.00074
Ti1 -0.00169 -0.00050 0.00208
Ti2 -0.00074 -0.00109 -0.00077
Ti3 0.00176 0.00028 -0.00257
Ti4 0.00156 -0.00074 0.00354
Ti5 -0.00021 0.00193 -0.00069
Ti6 -0.00206 0.00084 -0.00268
Ti7 0.00056 -0.00056 -0.00189
Ti8 0.00062 0.00075 0.00067
V1 0.00143 -0.00177 -0.00147
V2 -0.00074 -0.00084 -0.00043
Nb1 -0.05636 0.00603 -0.04562
Nb2 -0.05364 -0.04484 0.01499
Ta1 -0.00136 0.00136 0.00071
Ta2 -0.00088 0.00276 0.00408

S26 moved by 0.00504 0.01413 -0.00017
P1 -0.00253 0.00263 0.00615
P2 0.00006 0.00379 0.00068
S1 0.00160 0.00128 -0.00038
S2 -0.00610 0.00729 -0.00841
S3 -0.00074 -0.00004 -0.00005
S4 0.00264 0.00204 -0.00151
S5 -0.00093 0.00002 0.00072
S6 0.00509 -0.00224 0.00069
S7 0.00060 0.00189 0.00048
S8 -0.00066 -0.00213 -0.00250
S9 0.00039 -0.00019 -0.00006
S10 -0.00121 0.00029 0.00067
S11 -0.00140 0.00009 0.00027
S12 -0.00072 0.00123 -0.00050
S13 0.00147 0.00056 0.00055
S14 -0.00024 -0.00048 -0.00101
S15 -0.00198 -0.00339 -0.00083
S16 -0.00103 -0.00292 -0.00237
S17 0.00043 0.00033 0.00028
S18 -0.00183 0.00519 -0.00431
S19 0.00190 0.00047 -0.00105
S20 -0.00155 0.00936 -0.00101
S21 0.00116 0.00061 -0.00039
S22 -0.00092 -0.00190 -0.00303
S23 -0.00038 0.00161 -0.00029
S24 -0.00608 0.00564 0.00295
S25 0.00107 0.00085 -0.00004
S26 -0.07276 -0.06686 0.00941
S27 0.00004 0.00121 -0.00041
S28 0.00804 0.00232 0.00682
S29 0.00024 -0.00065 0.00090
S30 0.00750 -0.00960 -0.00244
S31 -0.00372 -0.00226 -0.00099
S32 0.00017 -0.00032 -0.00110
Cl1 0.00138 0.00058 -0.00010
Cl2 0.00257 0.00063 0.00325
Cl3 -0.00172 -0.00088 0.00121
Cl4 0.00193 0.00015 0.00049
Cl5 0.00248 0.00100 0.00013
Cl6 0.00168 0.00105 0.00150
Cl7 -0.00244 -0.00042 0.00117
Cl8 0.00449 0.00457 0.00024
Ti1 -0.00127 0.00040 0.00063
Ti2 0.00320 -0.00222 0.00192
Ti3 0.00169 0.00056 -0.00344
Ti4 0.00321 0.00175 0.00194
Ti5 -0.00102 0.00029 0.00083
Ti6 -0.00206 0.00105 0.00063
Ti7 0.00122 -0.00116 -0.00002
Ti8 0.00049 0.00003 0.00139
V1 0.00121 -0.00076 -0.00014
V2 -0.00113 -0.00060 -0.00001
Nb1 0.00699 0.00365 0.00263
Nb2 0.04938 0.03218 -0.01365
Ta1 -0.00067 0.00039 0.00064
Ta2 0.00080 0.00203 0.00093

S26 moved by -0.00504 -0.01413 0.00017
P1 -0.00147 -0.00117 -0.00281
P2 0.00117 -0.00266 -0.00152
S1 0.00173 0.00107 -0.00032
S2 0.00122 -0.00908 0.01066
S3 -0.00038 0.00032 -0.00092
S4 0.00050 -0.00216 0.00223
S5 -0.00064 -0.00004 0.00094
S6 -0.00140 0.00177 -0.00154
S7 0.00066 0.00174 0.00070
S8 0.00045 -0.00021 0.00102
S9 0.00029 0.00025 -0.00031
S10 -0.00151 -0.00043 0.00156
S11 0.00096 -0.00068 -0.00102
S12 -0.00055 -0.00101 0.00265
S13 0.00140 0.00112 0.00073
S14 0.00018 -0.00069 -0.00112
S15 -0.00214 -0.00338 -0.00053
S16 -0.00146 0.00054 -0.00217
S17 -0.00008 -0.00021 0.00024
S18 -0.00109 -0.00357 0.00672
S19 -0.00108 -0.00093 -0.00078
S20 0.00134 -0.01013 0.00006
S21 0.00055 0.00108 -0.00004
S22 -0.00019 0.00116 -0.00144
S23 0.00320 0.00083 -0.00175
S24 0.00272 -0.00660 -0.00187
S25 0.00049 0.00052 0.00014
S26 0.07217 0.06992 -0.01005
S27 -0.00007 0.00036 0.00011
S28 -0.00902 -0.00136 -0.00596
S29 0.00088 0.00051 0.00145
S30 -0.00765 0.00875 -0.00121
S31 0.00194 -0.00216 -0.00226
S32 -0.00163 0.00116 0.00024
Cl1 0.00186 0.00048 -0.00012
Cl2 -0.00009 0.00036 -0.00052
Cl3 -0.00049 -0.00259 -0.00013
Cl4 0.00182 -0.00023 0.00084
Cl5 0.00238 0.00119 0.00018
Cl6 0.00185 0.00105 0.00142
Cl7 -0.00139 -0.00143 -0.00010
Cl8 -0.00078 -0.00247 0.00069
Ti1 -0.00213 0.00001 0.00014
Ti2 -0.00355 0.00090 -0.00262
Ti3 0.00162 0.00073 -0.00309
Ti4 -0.00039 0.00308 0.00129
Ti5 0.00061 0.00047 -0.00027
Ti6 -0.00245 -0.00197 0.00076
Ti7 0.00112 0.00094 -0.00316
Ti8 0.00061 0.00045 0.00104
V1 0.00046 0.00003 -0.00042
V2 -0.00164 -0.00130 -0.00102
Nb1 -0.01045 -0.00602 -0.00504
Nb2 -0.05039 -0.03759 0.01609
Ta1 -0.00137 0.00153 0.00007
Ta2 0.00133 -0.00223 0.00219

S26 moved by 0.00508 0.00207 0.01396
P1 -0.00246 0.00260 0.00487
P2 0.00010 0.00477 0.00027
S1 0.00197 0.00113 -0.00011
S2 -0.00283 -0.00574 0.00632
S3 -0.00041 -0.00010 -0.00008
S4 0.00022 0.00065 0.01015
S5 -0.00113 -0.00039 0.00029
S6 0.00147 -0.00098 -0.00177
S7 0.00063 0.00173 0.00059
S8 0.00077 -0.00215 -0.00145
S9 0.00060 0.00009 0.00006
S10 -0.00120 -0.00047 0.00156
S11 0.00115 -0.00038 0.00036
S12 -0.00072 -0.00126 0.00235
S13 0.00172 0.00065 0.00043
S14 -0.00024 -0.00050 -0.00099
S15 -0.00197 -0.00349 -0.00068
S16 -0.00564 0.00196 0.00333
S17 0.00020 0.00015 0.00004
S18 -0.00507 -0.00724 0.01059
S19 -0.00078 0.00051 -0.00061
S20 0.00080 -0.00156 0.00178
S21 0.00093 0.00074 -0.00045
S22 0.00264 0.00034 -0.00461
S23 -0.00043 0.00196 -0.00064
S24 -0.00153 -0.00063 -0.00089
S25 0.00071 0.00066 0.00016
S26 -0.07227 -0.00201 -0.06615
S27 -0.00028 0.00125 -0.00038
S28 0.00799 0.00674 0.00173
S29 0.00042 -0.00018 0.00120
S30 0.00745 -0.00299 -0.01051
S31 -0.00363 -0.00169 -0.00170
S32 -0.00126 -0.00125 -0.00073
Cl1 0.00169 0.00047 -0.00025
Cl2 0.00401 0.00090 0.00510
Cl3 -0.00137 -0.00131 0.00089
Cl4 0.00187 0.00011 0.00062
Cl5 0.00219 0.00113 0.00021
Cl6 0.00174 0.00096 0.00153
Cl7 -0.00282 0.00002 0.00153
Cl8 0.00304 0.00262 0.00031
Ti1 -0.00255 0.00074 0.00024
Ti2 -0.00016 0.00081 -0.00148
Ti3 0.00150 0.00086 -0.00330
Ti4 0.00155 0.00284 0.00298
Ti5 0.00027 0.00060 0.00041
Ti6 -0.00046 -0.00028 -0.00019
Ti7 0.00461 0.00171 -0.00337
Ti8 0.00063 -0.00011 0.00114
V1 0.00121 -0.00017 -0.00079
V2 -0.00113 -0.00049 -0.00016
Nb1 0.04625 -0.00890 0.03198
Nb2 0.00991 0.00373 0.00496
Ta1 -0.00069 0.00118 -0.00031
Ta2 0.00083 -0.00033 0.00365

S26 moved by -0.00508 -0.00207 -0.01396
P1 -0.00159 -0.00112 -0.00163
P2 0.00115 -0.00356 -0.00116
S1 0.00135 0.00123 -0.00058
S2 -0.00193 0.00397 -0.00394
S3 -0.00076 0.00040 -0.00093
S4 0.00295 -0.00089 -0.00977
S5 -0.00044 0.00038 0.00139
S6 0.00217 0.00061 0.00092
S7 0.00064 0.00190 0.00054
S8 -0.00099 -0.00017 -0.00007
S9 0.00005 -0.00002 -0.00044
S10 -0.00151 0.00041 0.00072
S11 -0.00165 -0.00020 -0.00105
S12 -0.00056 0.00146 -0.00022
S13 0.00115 0.00104 0.00085
S14 0.00025 -0.00062 -0.00110
S15 -0.00219 -0.00323 -0.00072
S16 0.00340 -0.00451 -0.00782
S17 0.00014 -0.00002 0.00048
S18 0.00208 0.00878 -0.00819
S19 0.00167 -0.00103 -0.00122
S20 -0.00105 0.00115 -0.00271
S21 0.00078 0.00096 0.00003
S22 -0.00371 -0.00105 0.00003
S23 0.00324 0.00045 -0.00137
S24 -0.00207 -0.00034 0.00214
S25 0.00086 0.00072 -0.00008
S26 0.07164 0.00121 0.06997
S27 0.00021 0.00032 0.00006
S28 -0.00897 -0.00591 -0.00071
S29 0.00071 0.00003 0.00114
S30 -0.00761 0.00193 0.00712
S31 0.00179 -0.00274 -0.00156
S32 -0.00012 0.00209 -0.00015
Cl1 0.00155 0.00059 0.00001
Cl2 -0.00139 0.00013 -0.00218
Cl3 -0.00087 -0.00212 0.00020
Cl4 0.00184 -0.00020 0.00075
Cl5 0.00268 0.00105 0.00010
Cl6 0.00180 0.00114 0.00141
Cl7 -0.00098 -0.00194 -0.00053
Cl8 0.00052 -0.00069 0.00065
Ti1 -0.00082 -0.00032 0.00052
Ti2 -0.00024 -0.00229 0.00087
Ti3 0.00178 0.00041 -0.00318
Ti4 0.00126 0.00198 0.00025
Ti5 -0.00069 0.00015 0.00015
Ti6 -0.00396 -0.00066 0.00160
Ti7 -0.00231 -0.00198 0.00012
Ti8 0.00056 0.00058 0.00132
V1 0.00045 -0.00054 0.00024
V2 -0.00166 -0.00141 -0.00083
Nb1 -0.05322 0.00764 -0.03772
Nb2 -0.00738 -0.00599 -0.00416
Ta1 -0.00132 0.00073 0.00102
Ta2 0.00131 0.00014 -0.00054

S27 moved by 0.01500 -0.00023 -0.00017
P1 -0.00156 0.00146 0.00158
P2 0.00126 0.00043 -0.00120
S1 -0.00132 0.00019 0.00037
S2 -0.00256 -0.00190 0.00138
S3 -0.00189 -0.00080 -0.00104
S4 0.00122 -0.00030 0.00048
S5 -0.00107 0.00789 0.00035
S6 0.00142 -0.00050 -0.00048
S7 0.01549 0.00895 -0.00971
S8 0.00003 -0.00138 -0.00066
S9 0.00016 -0.00011 -0.00041
S10 -0.00087 -0.00342 -0.00056
S11 -0.00071 -0.00033 -0.00050
S12 0.00796 -0.01389 0.00254
S13 0.00116 0.00093 0.00082
S14 0.00364 -0.00145 -0.00007
S15 -0.00468 -0.00325 -0.00399
S16 -0.00108 -0.00141 -0.00241
S17 0.00011 -0.00040 0.00027
S18 -0.00068 0.00027 -0.00027
S19 -0.00083 -0.00019 -0.00166
S20 0.00734 -0.00135 -0.00736
S21 0.00015 0.00050 0.00166
S22 0.00318 0.00378 -0.00391
S23 0.00133 0.00106 -0.00064
S24 -0.00099 0.00030 0.00033
S25 0.00552 0.00728 0.00565
S26 -0.00129 0.00006 0.00005
S27 -0.15539 -0.00140 0.01247
S28 -0.00047 0.00068 -0.00012
S29 0.00142 -0.00214 0.00049
S30 -0.00069 -0.00020 -0.00214
S31 -0.00050 -0.00257 -0.00159
S32 -0.00119 -0.00056 -0.00276
Cl1 0.00156 0.00079 -0.00058
Cl2 0.00143 -0.00029 0.00114
Cl3 -0.00126 -0.00173 -0.00004
Cl4 0.00584 -0.00331 -0.00161
Cl5 0.01420 -0.00682 0.00593
Cl6 0.00260 0.00098 0.00099
Cl7 -0.00341 -0.00134 0.00108
Cl8 0.00187 0.00070 0.00023
Ti1 -0.00124 0.00043 0.00148
Ti2 0.00226 0.00372 -0.00203
Ti3 0.00305 -0.00033 -0.00071
Ti4 0.00112 0.00249 0.00193
Ti5 0.01127 0.00255 0.01029
Ti6 -0.00110 0.00229 -0.00049
Ti7 0.02585 -0.00084 0.00793
Ti8 0.03277 -0.01196 -0.01194
V1 0.00086 -0.00013 0.00011
V2 -0.00138 -0.00064 0.00073
Nb1 -0.00151 -0.00007 -0.00094
Nb2 0.00204 -0.00298 0.00271
Ta1 0.02761 0.01918 -0.00517
Ta2 0.00200 0.00112 0.00201

S27 moved by -0.01500 0.00023 0.00017
P1 -0.00236 -0.00025 0.00172
P2 0.00018 0.00068 0.00008
S1 0.00474 0.00233 -0.00111
S2 -0.00220 -0.00003 0.00105
S3 0.00080 0.00114 -0.00002
S4 0.00191 0.00019 0.00024
S5 -0.00043 -0.00805 0.00129
S6 0.00212 0.00008 -0.00039
S7 -0.01449 -0.00539 0.01093
S8 -0.00034 -0.00080 -0.00082
S9 0.00052 0.00019 0.00005
S10 -0.00173 0.00310 0.00290
S11 0.00025 -0.00026 -0.00027
S12 -0.00919 0.01399 -0.00033
S13 0.00173 0.00076 0.00044
S14 -0.00370 0.00024 -0.00184
S15 0.00057 -0.00342 0.00260
S16 -0.00138 -0.00098 -0.00227
S17 0.00026 0.00049 0.00027
S18 -0.00216 0.00150 0.00247
S19 0.00169 -0.00035 -0.00015
S20 -0.00758 0.00094 0.00630
S21 0.00158 0.00122 -0.00208
S22 -0.00436 -0.00437 -0.00068
S23 0.00144 0.00136 -0.00139
S24 -0.00258 -0.00141 0.00094
S25 -0.00413 -0.00598 -0.00568
S26 -0.00070 -0.00023 0.00045
S27 0.15340 0.00220 -0.01388
S28 -0.00033 0.00045 0.00126
S29 -0.00022 0.00207 0.00197
S30 -0.00079 -0.00042 -0.00110
S31 -0.00125 -0.00187 -0.00167
S32 -0.00023 0.00137 0.00192
Cl1 0.00171 0.00028 0.00030
Cl2 0.00105 0.00128 0.00156
Cl3 -0.00094 -0.00172 0.00107
Cl4 -0.00215 0.00317 0.00300
Cl5 -0.00957 0.00913 -0.00580
Cl6 0.00095 0.00111 0.00190
Cl7 -0.00034 -0.00064 -0.00004
Cl8 0.00169 0.00119 0.00071
Ti1 -0.00212 -0.00004 -0.00071
Ti2 -0.00239 -0.00489 0.00137
Ti3 0.00028 0.00164 -0.00567
Ti4 0.00164 0.00238 0.00134
Ti5 -0.01159 -0.00172 -0.01003
Ti6 -0.00346 -0.00317 0.00193
Ti7 -0.02042 0.00030 -0.01114
Ti8 -0.03303 0.01373 0.01569
V1 0.00084 -0.00061 -0.00069
V2 -0.00136 -0.00123 -0.00171
Nb1 -0.00236 -0.00212 -0.00181
Nb2 0.00010 0.00040 -0.00167
Ta1 -0.02958 -0.01766 0.00610
Ta2 0.00009 -0.00130 0.00111

S27 moved by 0.00504 0.01413 -0.00017
P1 -0.00133 -0.00065 0.00111
P2 0.00077 0.00067 -0.00093
S1 0.00561 0.01055 -0.00333
S2 -0.00251 -0.00125 0.00120
S3 -0.00160 0.00609 -0.00900
S4 0.00094 0.00025 0.00057
S5 0.00139 0.00605 -0.00091
S6 0.00153 0.00006 -0.00007
S7 0.01104 0.00018 -0.00490
S8 -0.00015 -0.00084 -0.00119
S9 0.00036 0.00071 -0.00090
S10 -0.00128 -0.00104 0.00111
S11 -0.00048 0.00043 -0.00166
S12 -0.01178 0.01193 0.00074
S13 0.00127 0.00149 0.00014
S14 0.00301 -0.00166 -0.00046
S15 -0.00358 -0.00478 0.00381
S16 -0.00127 -0.00095 -0.00257
S17 -0.00014 -0.00103 0.00059
S18 0.00159 0.00035 0.00102
S19 -0.00080 0.00206 -0.00664
S20 0.00114 -0.00102 -0.00115
S21 0.00071 0.00016 0.00025
S22 0.00815 0.00536 -0.00549
S23 0.00140 0.00142 -0.00114
S24 -0.00183 -0.00039 0.00065
S25 0.00225 0.00589 0.00768
S26 -0.00060 0.00022 0.00046
S27 -0.05556 -0.16867 -0.00775
S28 -0.00053 0.00103 0.00015
S29 0.00650 0.00619 0.00996
S30 -0.00091 0.00015 -0.00229
S31 -0.00063 -0.00169 -0.00172
S32 -0.00033 -0.00088 -0.00157
Cl1 0.00184 0.00002 -0.00051
Cl2 0.00089 0.00087 0.00148
Cl3 -0.00094 -0.00220 0.00050
Cl4 0.00038 -0.00035 0.00060
Cl5 0.00104 0.00106 -0.00092
Cl6 0.00177 0.00076 0.00110
Cl7 -0.00442 0.00671 0.00135
Cl8 0.00165 0.00090 0.00047
Ti1 -0.00139 -0.00103 0.00206
Ti2 0.00161 0.00086 0.00008
Ti3 0.00217 0.00302 -0.00278
Ti4 0.00142 0.00233 0.00191
Ti5 0.00594 0.01232 0.00740
Ti6 -0.00140 -0.00156 0.00141
Ti7 0.00685 0.01328 0.00343
Ti8 -0.00175 0.01377 0.00570
V1 0.00133 -0.00032 -0.00123
V2 -0.00064 -0.00150 -0.00090
Nb1 -0.00200 -0.00169 -0.00092
Nb2 0.00016 -0.00224 0.00308
Ta1 0.02079 0.07909 -0.00405
Ta2 0.00239 -0.00044 0.00498

S27 moved by -0.00504 -0.01413 0.00017
P1 -0.00257 0.00190 0.00219
P2 0.00061 0.00045 -0.00015
S1 -0.00242 -0.00841 0.00269
S2 -0.00222 -0.00065 0.00127
S3 0.00051 -0.00587 0.00821
S4 0.00217 -0.00040 0.00017
S5 -0.00298 -0.00625 0.00260
S6 0.00203 -0.00048 -0.00077
S7 -0.01004 0.00357 0.00608
S8 -0.00009 -0.00139 -0.00033
S9 0.00030 -0.00064 0.00054
S10 -0.00140 0.00094 0.00124
S11 0.00003 -0.00100 0.00089
S12 0.01066 -0.01199 0.00145
S13 0.00163 0.00020 0.00113
S14 -0.00304 0.00052 -0.00156
S15 -0.00050 -0.00186 -0.00513
S16 -0.00119 -0.00144 -0.00212
S17 0.00052 0.00114 -0.00004
S18 -0.00434 0.00143 0.00122
S19 0.00167 -0.00253 0.00469
S20 -0.00154 0.00064 0.00027
S21 0.00102 0.00155 -0.00068
S22 -0.00908 -0.00584 0.00087
S23 0.00138 0.00099 -0.00087
S24 -0.00176 -0.00074 0.00064
S25 -0.00079 -0.00465 -0.00782
S26 -0.00138 -0.00039 0.00005
S27 0.05751 0.17778 0.00635
S28 -0.00026 0.00010 0.00100
S29 -0.00548 -0.00651 -0.00784
S30 -0.00058 -0.00078 -0.00094
S31 -0.00105 -0.00277 -0.00150
S32 -0.00109 0.00169 0.00080
Cl1 0.00143 0.00105 0.00025
Cl2 0.00159 0.00010 0.00120
Cl3 -0.00128 -0.00128 0.00055
Cl4 0.00340 0.00012 0.00073
Cl5 0.00390 0.00100 0.00118
Cl6 0.00175 0.00134 0.00179
Cl7 0.00060 -0.00845 -0.00018
Cl8 0.00192 0.00099 0.00045
Ti1 -0.00197 0.00149 -0.00131
Ti2 -0.00196 -0.00233 -0.00070
Ti3 0.00123 -0.00172 -0.00367
Ti4 0.00129 0.00252 0.00137
Ti5 -0.00639 -0.01161 -0.00675
Ti6 -0.00321 0.00069 0.00002
Ti7 -0.00413 -0.01349 -0.00678
Ti8 0.00268 -0.01349 -0.00323
V1 0.00035 -0.00042 0.00067
V2 -0.00207 -0.00037 -0.00006
Nb1 -0.00189 -0.00051 -0.00186
Nb2 0.00192 -0.00031 -0.00205
Ta1 -0.02503 -0.08389 0.00568
Ta2 -0.00032 0.00025 -0.00185

S27 moved by 0.00508 0.00207 0.01396
P1 -0.00194 0.00036 0.00161
P2 0.00204 -0.00184 0.00129
S1 0.00238 0.00265 0.00042
S2 -0.00202 -0.00135 0.00145
S3 -0.00177 -0.01131 0.00718
S4 0.00171 -0.00014 0.00055
S5 -0.00023 0.00126 0.00103
S6 0.00138 -0.00001 -0.00024
S7 -0.00030 0.00092 -0.00102
S8 -0.00010 -0.00117 -0.00086
S9 -0.00006 -0.00097 0.00060
S10 0.00037 -0.00091 0.00250
S11 -0.00059 -0.00145 0.00050
S12 0.00097 -0.00191 -0.00165
S13 0.00156 0.00007 0.00090
S14 0.00925 -0.00092 0.00228
S15 -0.00391 -0.00221 0.00652
S16 -0.00118 -0.00109 -0.00214
S17 0.00208 -0.00204 0.00229
S18 -0.00067 0.00099 0.00001
S19 0.00028 -0.00288 0.00181
S20 -0.00937 0.00327 0.00463
S21 -0.00052 0.00079 0.00167
S22 0.00101 0.00221 -0.00418
S23 0.00135 0.00092 -0.00111
S24 -0.00224 -0.00085 0.00098
S25 0.00238 0.00481 0.00202
S26 -0.00110 -0.00024 0.00006
S27 -0.04189 -0.03829 -0.10081
S28 -0.00066 0.00063 0.00070
S29 0.00284 0.00597 0.00511
S30 -0.00081 -0.00030 -0.00147
S31 -0.00058 -0.00225 -0.00173
S32 0.00067 -0.00078 -0.00273
Cl1 0.00166 0.00008 0.00028
Cl2 0.00140 0.00021 0.00115
Cl3 -0.00113 -0.00179 0.00131
Cl4 0.00045 0.00077 0.00060
Cl5 0.00942 -0.00302 0.00142
Cl6 0.00109 0.00116 0.00149
Cl7 -0.00280 0.00163 0.00014
Cl8 0.00156 0.00096 0.00047
Ti1 -0.00020 0.00247 0.00228
Ti2 -0.00140 0.00052 -0.00052
Ti3 0.00307 0.00165 -0.00452
Ti4 0.00132 0.00270 0.00109
Ti5 0.01498 0.00333 0.04292
Ti6 -0.00176 0.00059 0.00149
Ti7 0.00702 0.00315 0.01201
Ti8 -0.00493 0.00832 0.01008
V1 0.00069 -0.00013 0.00002
V2 -0.00035 -0.00173 -0.00132
Nb1 -0.00159 -0.00084 -0.00243
Nb2 0.00103 -0.00036 0.00279
Ta1 0.00806 0.02404 0.00227
Ta2 0.00210 0.00438 -0.00113

S27 moved by -0.00508 -0.00207 -0.01396
P1 -0.00196 0.00089 0.00171
P2 -0.00066 0.00301 -0.00239
S1 0.00096 -0.00023 -0.00113
S2 -0.00272 -0.00055 0.00104
S3 0.00062 0.01140 -0.00802
S4 0.00142 -0.00002 0.00019
S5 -0.00130 -0.00122 0.00060
S6 0.00220 -0.00040 -0.00059
S7 0.00166 0.00277 0.00210
S8 -0.00014 -0.00106 -0.00068
S9 0.00074 0.00107 -0.00099
S10 -0.00301 0.00084 -0.00009
S11 0.00015 0.00089 -0.00125
S12 -0.00239 0.00219 0.00377
S13 0.00133 0.00162 0.00038
S14 -0.00895 -0.00015 -0.00416
S15 -0.00020 -0.00444 -0.00763
S16 -0.00128 -0.00129 -0.00255
S17 -0.00178 0.00226 -0.00185
S18 -0.00217 0.00077 0.00224
S19 0.00061 0.00240 -0.00363
S20 0.00917 -0.00370 -0.00570
S21 0.00227 0.00090 -0.00217
S22 -0.00222 -0.00290 -0.00039
S23 0.00143 0.00152 -0.00089
S24 -0.00134 -0.00026 0.00029
S25 -0.00093 -0.00348 -0.00190
S26 -0.00088 0.00007 0.00044
S27 0.04232 0.03945 0.10384
S28 -0.00012 0.00051 0.00044
S29 -0.00165 -0.00627 -0.00286
S30 -0.00068 -0.00031 -0.00176
S31 -0.00105 -0.00221 -0.00151
S32 -0.00209 0.00158 0.00196
Cl1 0.00160 0.00098 -0.00055
Cl2 0.00110 0.00074 0.00154
Cl3 -0.00105 -0.00168 -0.00024
Cl4 0.00335 -0.00098 0.00068
Cl5 -0.00472 0.00526 -0.00118
Cl6 0.00242 0.00095 0.00139
Cl7 -0.00099 -0.00352 0.00096
Cl8 0.00203 0.00091 0.00042
Ti1 -0.00320 -0.00203 -0.00150
Ti2 0.00105 -0.00206 -0.00005
Ti3 0.00031 -0.00033 -0.00196
Ti4 0.00133 0.00217 0.00218
Ti5 -0.01661 -0.00262 -0.04582
Ti6 -0.00287 -0.00148 -0.00008
Ti7 -0.00440 -0.00332 -0.01534
Ti8 0.00595 -0.00785 -0.00791
V1 0.00102 -0.00061 -0.00061
V2 -0.00234 -0.00015 0.00034
Nb1 -0.00230 -0.00139 -0.00033
Nb2 0.00106 -0.00226 -0.00176
Ta1 -0.00993 -0.02169 -0.00127
Ta2 -0.00012 -0.00468 0.00426

S28 moved by 0.01500 -0.00023 -0.00017
P1 0.00000 0.00010 0.00397
P2 0.00271 0.00278 -0.00141
S1 0.00158 0.00102 -0.00019
S2 -0.00408 -0.00202 0.00204
S3 -0.00062 -0.00007 -0.00059
S4 0.00088 -0.00171 0.00096
S5 -0.00089 -0.00007 0.00082
S6 0.00163 0.00514 -0.00105
S7 0.00072 0.00160 0.00059
S8 -0.00051 -0.00034 -0.00169
S9 0.00053 -0.00049 0.00243
S10 -0.00139 0.00005 0.00123
S11 0.00661 -0.01378 0.00114
S12 -0.00085 -0.00005 0.00093
S13 0.00565 0.00077 0.00704
S14 -0.00008 -0.00060 -0.00108
S15 -0.00159 -0.00510 -0.00253
S16 0.01005 0.00473 -0.01106
S17 0.00031 0.00251 -0.00064
S18 -0.00310 0.00147 -0.00003
S19 0.00716 -0.00098 -0.01453
S20 -0.00091 0.00009 -0.00218
S21 0.00506 0.00720 -0.00129
S22 -0.00079 -0.00026 0.00315
S23 0.00281 -0.00311 -0.00471
S24 0.00978 -0.00832 0.00795
S25 0.00070 0.00080 -0.00016
S26 0.00436 0.00716 0.00636
S27 -0.00009 0.00068 -0.00038
S28 -0.17012 0.00324 0.00294
S29 0.00046 -0.00010 0.00113
S30 0.00087 -0.00215 -0.00315
S31 -0.00075 -0.00239 -0.00171
S32 -0.00113 -0.00038 0.00054
Cl1 0.00181 0.00027 0.00007
Cl2 0.00169 0.00021 0.00110
Cl3 -0.00111 -0.00215 0.00081
Cl4 0.00100 0.00019 0.00027
Cl5 0.00262 0.00122 -0.00017
Cl6 0.00112 0.00086 0.00167
Cl7 -0.00192 -0.00070 0.00014
Cl8 0.00227 0.00067 0.00024
Ti1 -0.00150 0.00114 0.00031
Ti2 -0.00007 0.00001 0.00018
Ti3 0.00148 0.00113 -0.00330
Ti4 0.00119 0.00252 0.00171
Ti5 0.00004 0.00044 0.00121
Ti6 -0.00245 -0.00025 0.00091
Ti7 0.00125 0.00053 -0.00101
Ti8 0.00060 0.00046 0.00262
V1 0.00082 -0.00007 -0.00003
V2 0.02831 -0.01431 -0.01249
Nb1 0.01670 0.01338 -0.00409
Nb2 0.01992 -0.00128 0.01562
Ta1 -0.00089 0.00137 0.00061
Ta2 0.05216 -0.00300 -0.00116

S28 moved by -0.01500 0.00023 0.00017
P1 -0.00395 0.00115 -0.00075
P2 -0.00138 -0.00170 0.00036
S1 0.00173 0.00132 -0.00051
S2 -0.00073 0.00002 0.00049
S3 -0.00056 0.00036 -0.00041
S4 0.00229 0.00159 -0.00025
S5 -0.00069 0.00004 0.00083
S6 0.00191 -0.00543 0.00024
S7 0.00054 0.00203 0.00055
S8 0.00030 -0.00190 0.00018
S9 0.00011 0.00060 -0.00291
S10 -0.00130 -0.00009 0.00108
S11 -0.00719 0.01329 -0.00195
S12 -0.00044 0.00024 0.00120
S13 -0.00285 0.00085 -0.00594
S14 0.00009 -0.00050 -0.00099
S15 -0.00259 -0.00163 0.00113
S16 -0.01234 -0.00701 0.00625
S17 0.00001 -0.00247 0.00121
S18 0.00016 0.00030 0.00217
S19 -0.00642 0.00043 0.01283
S20 0.00069 -0.00051 0.00125
S21 -0.00342 -0.00568 0.00082
S22 -0.00044 -0.00041 -0.00755
S23 -0.00013 0.00558 0.00271
S24 -0.01317 0.00709 -0.00655
S25 0.00086 0.00056 0.00024
S26 -0.00621 -0.00712 -0.00567
S27 0.00001 0.00089 0.00008
S28 0.17354 -0.00154 -0.00132
S29 0.00066 -0.00006 0.00120
S30 -0.00233 0.00144 -0.00016
S31 -0.00112 -0.00206 -0.00158
S32 -0.00029 0.00121 -0.00132
Cl1 0.00144 0.00079 -0.00029
Cl2 0.00080 0.00080 0.00162
Cl3 -0.00111 -0.00133 0.00023
Cl4 0.00268 -0.00026 0.00117
Cl5 0.00225 0.00097 0.00048
Cl6 0.00239 0.00131 0.00126
Cl7 -0.00188 -0.00124 0.00085
Cl8 0.00129 0.00124 0.00072
Ti1 -0.00188 -0.00069 0.00043
Ti2 -0.00031 -0.00151 -0.00080
Ti3 0.00182 0.00013 -0.00318
Ti4 0.00160 0.00236 0.00156
Ti5 -0.00046 0.00029 -0.00061
Ti6 -0.00204 -0.00064 0.00055
Ti7 0.00106 -0.00076 -0.00229
Ti8 0.00059 0.00001 -0.00017
V1 0.00083 -0.00064 -0.00052
V2 -0.02968 0.01139 0.01059
Nb1 -0.02064 -0.01573 0.00129
Nb2 -0.01787 -0.00136 -0.01472
Ta1 -0.00111 0.00057 0.00012
Ta2 -0.05515 0.00339 0.00480

S28 moved by 0.00504 0.01413 -0.00017
P1 -0.00127 0.00071 0.00242
P2 0.00158 0.00132 0.00026
S1 0.00144 0.00108 -0.00041
S2 0.00024 0.00797 -0.00285
S3 -0.00135 0.00042 -0.00064
S4 0.00049 0.00627 -0.00797
S5 -0.00078 0.00038 0.00134
S6 0.00466 0.00419 -0.00335
S7 0.00058 0.00220 0.00055
S8 -0.00005 -0.00041 -0.00073
S9 0.00036 -0.00008 0.00085
S10 -0.00169 0.00116 0.00005
S11 -0.01223 0.01124 0.00113
S12 -0.00078 0.00133 -0.00058
S13 0.00436 -0.00059 0.00297
S14 0.00030 -0.00011 -0.00155
S15 -0.00336 -0.00365 -0.00001
S16 0.00837 -0.00249 -0.00719
S17 0.00190 0.00094 -0.00012
S18 -0.00087 0.00319 0.00100
S19 0.00413 -0.00387 -0.00364
S20 -0.00089 0.00654 -0.01327
S21 0.01024 0.00524 -0.00100
S22 -0.00026 0.00086 -0.00205
S23 0.00233 -0.00222 -0.00258
S24 -0.00290 -0.00317 0.00172
S25 0.00110 0.00074 -0.00028
S26 0.00045 0.00440 0.00864
S27 0.00005 0.00118 -0.00028
S28 -0.05886 -0.13322 -0.02531
S29 0.00026 0.00030 0.00127
S30 0.00439 0.00650 0.00556
S31 -0.00125 -0.00270 -0.00146
S32 -0.00098 -0.00055 -0.00103
Cl1 0.00154 0.00093 -0.00013
Cl2 0.00158 0.00007 0.00067
Cl3 -0.00191 -0.00085 0.00109
Cl4 0.00103 0.00049 0.00250
Cl5 0.00234 0.00104 0.00013
Cl6 -0.00006 0.00511 0.00284
Cl7 -0.00152 -0.00170 -0.00016
Cl8 0.00185 0.00150 0.00054
Ti1 -0.00041 0.00127 0.00027
Ti2 0.00028 -0.00409 0.00305
Ti3 0.00258 -0.00050 -0.00399
Ti4 0.00280 0.00245 -0.00027
Ti5 -0.00141 -0.00060 0.00174
Ti6 -0.00306 0.00105 0.00144
Ti7 0.00268 -0.00062 0.00320
Ti8 0.00093 0.00025 0.00087
V1 0.00083 -0.00083 0.00041
V2 -0.00382 0.00815 0.00520
Nb1 0.00789 0.05243 0.00350
Nb2 0.01210 0.00224 0.02206
Ta1 -0.00071 -0.00004 0.00112
Ta2 0.01477 0.01715 0.00247

S28 moved by -0.00504 -0.01413 0.00017
P1 -0.00265 0.00057 0.00090
P2 -0.00028 -0.00019 -0.00129
S1 0.00188 0.00126 -0.00029
S2 -0.00487 -0.00965 0.00528
S3 0.00018 -0.00011 -0.00037
S4 0.00263 -0.00639 0.00856
S5 -0.00079 -0.00040 0.00033
S6 -0.00103 -0.00445 0.00249
S7 0.00068 0.00144 0.00061
S8 -0.00016 -0.00184 -0.00082
S9 0.00029 0.00014 -0.00120
S10 -0.00100 -0.00118 0.00226
S11 0.01163 -0.01162 -0.00191
S12 -0.00051 -0.00113 0.00270
S13 -0.00145 0.00227 -0.00166
S14 -0.00028 -0.00097 -0.00052
S15 -0.00077 -0.00308 -0.00132
S16 -0.01066 0.00011 0.00239
S17 -0.00162 -0.00082 0.00066
S18 -0.00202 -0.00139 0.00112
S19 -0.00313 0.00335 0.00165
S20 0.00071 -0.00710 0.01264
S21 -0.00878 -0.00372 0.00052
S22 -0.00098 -0.00152 -0.00252
S23 0.00045 0.00461 0.00053
S24 -0.00082 0.00213 -0.00044
S25 0.00046 0.00063 0.00036
S26 -0.00237 -0.00442 -0.00793
S27 -0.00013 0.00040 -0.00002
S28 0.05685 0.12911 0.02736
S29 0.00086 -0.00045 0.00107
S30 -0.00574 -0.00693 -0.00855
S31 -0.00054 -0.00175 -0.00180
S32 -0.00042 0.00138 0.00023
Cl1 0.00171 0.00013 -0.00010
Cl2 0.00091 0.00092 0.00203
Cl3 -0.00030 -0.00261 -0.00002
Cl4 0.00269 -0.00060 -0.00115
Cl5 0.00252 0.00115 0.00018
Cl6 0.00362 -0.00309 0.00003
Cl7 -0.00228 -0.00021 0.00118
Cl8 0.00171 0.00041 0.00040
Ti1 -0.00294 -0.00079 0.00048
Ti2 -0.00063 0.00253 -0.00362
Ti3 0.00073 0.00175 -0.00250
Ti4 -0.00002 0.00242 0.00349
Ti5 0.00101 0.00134 -0.00110
Ti6 -0.00147 -0.00191 0.00000
Ti7 -0.00041 0.00031 -0.00660
Ti8 0.00018 0.00022 0.00154
V1 0.00083 0.00011 -0.00096
V2 0.00119 -0.00993 -0.00628
Nb1 -0.01034 -0.04992 -0.00670
Nb2 -0.01003 -0.00518 -0.02156
Ta1 -0.00130 0.00196 -0.00038
Ta2 -0.01293 -0.01731 0.00066

S28 moved by 0.00508 0.00207 0.01396
P1 -0.00107 0.00165 0.00248
P2 0.00132 0.00151 -0.00050
S1 0.00199 0.00085 -0.00024
S2 -0.00195 -0.00070 0.00359
S3 -0.00046 0.00001 -0.00014
S4 0.00101 -0.01112 0.00860
S5 -0.00109 0.00017 0.00122
S6 0.00222 0.00017 0.00058
S7 0.00061 0.00188 0.00094
S8 -0.00040 -0.00206 -0.00164
S9 0.00204 -0.00020 0.00072
S10 -0.00168 -0.00105 0.00242
S11 0.00357 -0.00366 -0.00347
S12 -0.00075 -0.00124 0.00258
S13 0.01086 0.00077 0.00517
S14 0.00018 -0.00109 -0.00064
S15 -0.00352 -0.00279 -0.00109
S16 -0.00246 -0.00047 -0.00526
S17 0.00018 0.00104 -0.00004
S18 0.00097 -0.00188 0.01062
S19 -0.01141 0.00302 0.01026
S20 -0.00112 -0.00768 0.00739
S21 0.00376 0.00297 -0.00195
S22 0.00241 -0.00279 0.00262
S23 0.00230 -0.00088 -0.00411
S24 0.00790 -0.00566 0.00012
S25 0.00056 0.00062 -0.00005
S26 0.00046 0.00922 0.00368
S27 -0.00067 0.00060 0.00015
S28 -0.05908 -0.04626 -0.12808
S29 0.00056 0.00048 0.00150
S30 0.00467 0.00789 0.00391
S31 -0.00133 -0.00214 -0.00212
S32 -0.00068 0.00050 0.00022
Cl1 0.00151 0.00048 -0.00015
Cl2 0.00137 0.00066 0.00195
Cl3 -0.00096 -0.00232 0.00000
Cl4 0.00002 0.00205 0.00459
Cl5 0.00227 0.00115 0.00065
Cl6 0.00106 0.00286 0.00177
Cl7 -0.00294 -0.00016 0.00146
Cl8 0.00218 0.00030 0.00017
Ti1 -0.00287 0.00146 -0.00080
Ti2 0.00129 0.00397 -0.00166
Ti3 0.00207 0.00056 -0.00312
Ti4 0.00055 0.00328 0.00296
Ti5 0.00114 0.00041 0.00131
Ti6 -0.00084 -0.00228 0.00093
Ti7 0.00163 0.00263 -0.00535
Ti8 0.00156 -0.00074 0.00005
V1 0.00082 0.00025 -0.00085
V2 -0.00418 0.00619 0.00773
Nb1 0.00880 0.01973 -0.00112
Nb2 0.01126 0.01270 0.05254
Ta1 -0.00057 0.00150 -0.00075
Ta2 0.01494 0.00367 0.01834

S28 moved by -0.00508 -0.00207 -0.01396
P1 -0.00291 -0.00037 0.00079
P2 0.00003 -0.00034 -0.00056
S1 0.00133 0.00149 -0.00045
S2 -0.00282 -0.00133 -0.00104
S3 -0.00069 0.00027 -0.00084
S4 0.00219 0.01127 -0.00807
S5 -0.00048 -0.00019 0.00046
S6 0.00131 -0.00062 -0.00137
S7 0.00066 0.00174 0.00023
S8 0.00019 -0.00020 0.00013
S9 -0.00144 0.00029 -0.00110
S10 -0.00101 0.00097 -0.00014
S11 -0.00390 0.00291 0.00274
S12 -0.00054 0.00145 -0.00044
S13 -0.00824 0.00084 -0.00406
S14 -0.00022 -0.00003 -0.00145
S15 -0.00064 -0.00393 -0.00025
S16 -0.00014 -0.00188 0.00065
S17 0.00014 -0.00089 0.00056
S18 -0.00374 0.00358 -0.00814
S19 0.01214 -0.00354 -0.01186
S20 0.00085 0.00713 -0.00828
S21 -0.00201 -0.00125 0.00153
S22 -0.00355 0.00205 -0.00701
S23 0.00046 0.00327 0.00205
S24 -0.01130 0.00442 0.00118
S25 0.00100 0.00075 0.00014
S26 -0.00238 -0.00916 -0.00306
S27 0.00060 0.00096 -0.00045
S28 0.05703 0.04747 0.12385
S29 0.00057 -0.00063 0.00084
S30 -0.00602 -0.00824 -0.00701
S31 -0.00050 -0.00229 -0.00116
S32 -0.00076 0.00032 -0.00099
Cl1 0.00175 0.00056 -0.00007
Cl2 0.00110 0.00035 0.00078
Cl3 -0.00125 -0.00116 0.00105
Cl4 0.00374 -0.00220 -0.00332
Cl5 0.00260 0.00103 -0.00034
Cl6 0.00246 -0.00073 0.00114
Cl7 -0.00087 -0.00175 -0.00044
Cl8 0.00138 0.00161 0.00078
Ti1 -0.00049 -0.00097 0.00153
Ti2 -0.00168 -0.00548 0.00096
Ti3 0.00125 0.00072 -0.00339
Ti4 0.00222 0.00160 0.00033
Ti5 -0.00153 0.00034 -0.00069
Ti6 -0.00364 0.00136 0.00053
Ti7 0.00075 -0.00283 0.00208
Ti8 -0.00043 0.00123 0.00236
V1 0.00084 -0.00096 0.00029
V2 0.00155 -0.00816 -0.00861
Nb1 -0.01270 -0.02251 -0.00187
Nb2 -0.00768 -0.01494 -0.04675
Ta1 -0.00144 0.00044 0.00147
Ta2 -0.01311 -0.00385 -0.01520

S29 moved by 0.01500 -0.00023 -0.00017
P1 -0.00192 0.00066 0.00163
P2 0.00120 0.00117 -0.00229
S1 0.00334 -0.00013 0.00225
S2 -0.00274 -0.00099 0.00124
S3 -0.00120 0.00086 0.00175
S4 0.00140 -0.00015 0.00030
S5 -0.00295 0.00089 0.00219
S6 0.00232 -0.00037 0.00030
S7 -0.00034 0.00165 -0.00098
S8 -0.00020 -0.00119 -0.00093
S9 0.00033 -0.00023 0.00009
S10 -0.00132 -0.00003 0.00147
S11 -0.00032 -0.00036 -0.00015
S12 0.00467 0.00097 0.01046
S13 0.00145 0.00071 0.00085
S14 0.00039 -0.00053 -0.00136
S15 -0.00231 -0.00334 -0.00041
S16 -0.00121 -0.00123 -0.00239
S17 0.00250 -0.00060 0.00187
S18 -0.00158 0.00113 0.00109
S19 -0.00017 -0.00114 -0.00071
S20 0.00379 0.00511 0.00015
S21 -0.00063 0.00144 0.00163
S22 -0.00031 -0.00067 -0.00209
S23 0.00123 0.00108 -0.00109
S24 -0.00162 -0.00095 0.00060
S25 0.18605 -0.06768 -0.05428
S26 -0.00161 -0.00018 0.00034
S27 0.00092 0.00651 0.00088
S28 -0.00050 0.00028 0.00064
S29 -0.21843 0.06928 0.06521
S30 -0.00028 0.00090 -0.00128
S31 -0.00208 -0.00297 -0.00177
S32 0.00224 -0.00115 -0.00061
Cl1 0.00157 0.00059 0.00008
Cl2 0.00115 0.00058 0.00124
Cl3 -0.00185 -0.00180 0.00002
Cl4 0.00184 -0.00015 0.00053
Cl5 0.00255 -0.00029 -0.00076
Cl6 0.00161 0.00103 0.00155
Cl7 -0.00203 -0.00103 0.00045
Cl8 0.00404 0.00035 -0.00001
Ti1 -0.00213 0.00018 -0.00023
Ti2 0.00085 -0.00031 -0.00024
Ti3 0.00282 0.00015 -0.00267
Ti4 0.00332 0.00221 0.00132
Ti5 0.00659 -0.00356 -0.00112
Ti6 -0.00190 0.00077 0.00076
Ti7 -0.00074 0.00100 -0.00019
Ti8 0.00197 0.00022 0.00148
V1 0.00138 -0.00106 0.00028
V2 -0.00124 -0.00089 -0.00061
Nb1 -0.00163 0.00008 -0.00128
Nb2 0.00210 -0.00122 0.00036
Ta1 0.00842 -0.00648 -0.02597
Ta2 0.00119 0.00091 0.00044

S29 moved by -0.01500 0.00023 0.00017
P1 -0.00201 0.00058 0.00166
P2 0.00013 0.00002 0.00120
S1 -0.00006 0.00252 -0.00304
S2 -0.00199 -0.00090 0.00128
S3 -0.00001 -0.00057 -0.00289
S4 0.00173 -0.00004 0.00044
S5 0.00139 -0.00088 -0.00059
S6 0.00126 -0.00006 -0.00112
S7 0.00159 0.00196 0.00209
S8 0.00000 -0.00104 -0.00062
S9 0.00033 0.00031 -0.00047
S10 -0.00138 0.00003 0.00087
S11 -0.00013 -0.00022 -0.00061
S12 -0.00588 -0.00079 -0.00824
S13 0.00143 0.00098 0.00042
S14 -0.00035 -0.00055 -0.00069
S15 -0.00183 -0.00341 -0.00098
S16 -0.00125 -0.00115 -0.00228
S17 -0.00223 0.00073 -0.00142
S18 -0.00127 0.00063 0.00116
S19 0.00106 0.00065 -0.00111
S20 -0.00391 -0.00540 -0.00116
S21 0.00239 0.00024 -0.00216
S22 -0.00089 -0.00002 -0.00245
S23 0.00153 0.00136 -0.00094
S24 -0.00195 -0.00017 0.00067
S25 -0.19692 0.07425 0.05888
S26 -0.00038 0.00002 0.00016
S27 -0.00105 -0.00510 -0.00120
S28 -0.00029 0.00086 0.00050
S29 0.23133 -0.07451 -0.06702
S30 -0.00120 -0.00152 -0.00196
S31 0.00029 -0.00142 -0.00151
S32 -0.00362 0.00193 -0.00015
Cl1 0.00168 0.00047 -0.00031
Cl2 0.00132 0.00043 0.00147
Cl3 -0.00035 -0.00167 0.00104
Cl4 0.00187 0.00004 0.00083
Cl5 0.00230 0.00249 0.00110
Cl6 0.00192 0.00106 0.00136
Cl7 -0.00177 -0.00089 0.00056
Cl8 -0.00041 0.00152 0.00094
Ti1 -0.00121 0.00025 0.00103
Ti2 -0.00119 -0.00123 -0.00036
Ti3 0.00047 0.00115 -0.00379
Ti4 -0.00049 0.00261 0.00190
Ti5 -0.00691 0.00417 0.00175
Ti6 -0.00259 -0.00173 0.00068
Ti7 0.00308 -0.00118 -0.00316
Ti8 -0.00086 0.00029 0.00095
V1 0.00030 0.00035 -0.00080
V2 -0.00150 -0.00098 -0.00038
Nb1 -0.00226 -0.00228 -0.00151
Nb2 0.00000 -0.00141 0.00068
Ta1 -0.01019 0.00842 0.02664
Ta2 0.00091 -0.00115 0.00273

S29 moved by 0.00504 0.01413 -0.00017
P1 -0.00173 0.00023 0.00145
P2 0.00124 0.00092 -0.00138
S1 -0.00096 -0.00002 0.00304
S2 -0.00269 -0.00104 0.00089
S3 0.00006 0.00047 -0.00105
S4 0.00113 0.00005 0.00046
S5 -0.00016 0.00655 -0.01360
S6 0.00222 0.00020 0.00090
S7 0.00087 0.00085 0.00115
S8 -0.00019 -0.00099 -0.00083
S9 0.00079 0.00126 -0.00116
S10 -0.00154 0.00001 0.00139
S11 -0.00014 0.00016 -0.00113
S12 0.00100 -0.00055 0.00362
S13 0.00136 0.00161 0.00028
S14 0.00047 -0.00047 -0.00138
S15 -0.00224 -0.00358 -0.00024
S16 -0.00129 -0.00106 -0.00248
S17 -0.00006 0.00271 0.00092
S18 -0.00131 0.00092 0.00102
S19 0.00162 0.00059 -0.00146
S20 0.00430 0.00405 -0.00018
S21 0.00203 0.00013 -0.00362
S22 -0.00072 -0.00064 -0.00217
S23 0.00135 0.00138 -0.00108
S24 -0.00186 -0.00068 0.00068
S25 0.01180 -0.00489 -0.00459
S26 -0.00064 -0.00090 0.00009
S27 -0.00149 0.00987 0.00610
S28 -0.00044 0.00084 0.00110
S29 -0.00988 -0.07776 -0.00519
S30 0.00007 0.00383 -0.00030
S31 -0.00131 -0.00236 -0.00157
S32 0.00022 -0.00033 -0.00040
Cl1 0.00179 0.00029 -0.00019
Cl2 0.00116 0.00068 0.00149
Cl3 -0.00120 -0.00169 0.00035
Cl4 0.00159 0.00010 0.00082
Cl5 0.00259 0.00218 0.00032
Cl6 0.00181 0.00097 0.00144
Cl7 -0.00194 -0.00069 0.00064
Cl8 0.00236 0.00061 0.00025
Ti1 -0.00261 0.00089 0.00178
Ti2 0.00046 -0.00021 0.00001
Ti3 0.00151 0.00096 -0.00282
Ti4 0.00135 0.00276 0.00187
Ti5 -0.00905 0.04891 0.00472
Ti6 -0.00223 -0.00101 0.00079
Ti7 -0.00021 0.00080 -0.00086
Ti8 0.00214 0.00003 0.00003
V1 0.00063 -0.00086 -0.00053
V2 -0.00121 -0.00105 -0.00053
Nb1 -0.00150 -0.00088 -0.00200
Nb2 0.00126 -0.00171 0.00003
Ta1 -0.00068 0.01093 0.00964
Ta2 0.00014 -0.00334 0.00353

S29 moved by -0.00504 -0.01413 0.00017
P1 -0.00220 0.00100 0.00183
P2 0.00015 0.00019 0.00026
S1 0.00434 0.00235 -0.00377
S2 -0.00206 -0.00086 0.00159
S3 -0.00126 -0.00018 0.00005
S4 0.00201 -0.00020 0.00028
S5 -0.00143 -0.00662 0.01545
S6 0.00135 -0.00062 -0.00175
S7 0.00044 0.00274 -0.00002
S8 -0.00006 -0.00122 -0.00069
S9 -0.00012 -0.00118 0.00079
S10 -0.00117 -0.00009 0.00088
S11 -0.00030 -0.00076 0.00036
S12 -0.00232 0.00075 -0.00148
S13 0.00152 0.00007 0.00098
S14 -0.00050 -0.00066 -0.00073
S15 -0.00192 -0.00316 -0.00115
S16 -0.00117 -0.00132 -0.00220
S17 0.00040 -0.00256 -0.00047
S18 -0.00155 0.00080 0.00122
S19 -0.00071 -0.00105 -0.00037
S20 -0.00445 -0.00448 -0.00080
S21 -0.00031 0.00151 0.00307
S22 -0.00050 -0.00007 -0.00237
S23 0.00141 0.00103 -0.00096
S24 -0.00172 -0.00043 0.00060
S25 -0.00861 0.00564 0.00422
S26 -0.00134 0.00073 0.00041
S27 0.00147 -0.00809 -0.00624
S28 -0.00035 0.00027 0.00005
S29 0.00996 0.07507 0.00848
S30 -0.00163 -0.00463 -0.00298
S31 -0.00050 -0.00208 -0.00169
S32 -0.00166 0.00117 -0.00036
Cl1 0.00146 0.00077 -0.00004
Cl2 0.00130 0.00033 0.00123
Cl3 -0.00102 -0.00177 0.00069
Cl4 0.00211 -0.00021 0.00055
Cl5 0.00226 -0.00002 0.00000
Cl6 0.00173 0.00112 0.00147
Cl7 -0.00185 -0.00123 0.00037
Cl8 0.00124 0.00126 0.00069
Ti1 -0.00074 -0.00048 -0.00097
Ti2 -0.00076 -0.00120 -0.00062
Ti3 0.00178 0.00033 -0.00363
Ti4 0.00142 0.00212 0.00139
Ti5 0.00790 -0.04473 -0.00432
Ti6 -0.00223 0.00010 0.00064
Ti7 0.00259 -0.00101 -0.00231
Ti8 -0.00094 0.00048 0.00242
V1 0.00102 0.00014 -0.00004
V2 -0.00154 -0.00082 -0.00046
Nb1 -0.00241 -0.00135 -0.00077
Nb2 0.00085 -0.00080 0.00099
Ta1 -0.00130 -0.00922 -0.00941
Ta2 0.00195 0.00315 -0.00035

S29 moved by 0.00508 0.00207 0.01396
P1 -0.00207 0.00056 0.00179
P2 0.00130 -0.00016 -0.00158
S1 0.00151 0.00072 -0.00211
S2 -0.00214 -0.00141 0.00016
S3 0.00659 -0.00094 0.00450
S4 0.00176 0.00004 0.00089
S5 -0.00072 -0.00778 0.00890
S6 0.00259 0.00150 0.00384
S7 -0.00045 0.00401 0.00384
S8 -0.00026 -0.00106 -0.00090
S9 0.00017 -0.00045 0.00042
S10 -0.00105 -0.00010 0.00128
S11 -0.00014 -0.00075 -0.00026
S12 0.00670 -0.00011 0.00518
S13 0.00164 0.00056 0.00086
S14 0.00009 -0.00072 -0.00145
S15 -0.00204 -0.00261 0.00021
S16 -0.00123 -0.00117 -0.00231
S17 0.00030 -0.00080 0.00250
S18 -0.00154 0.00093 0.00082
S19 0.00018 -0.00027 -0.00143
S20 -0.00034 0.00076 -0.00080
S21 0.00090 -0.00390 0.00019
S22 -0.00055 -0.00049 -0.00225
S23 0.00143 0.00096 -0.00122
S24 -0.00200 -0.00063 0.00090
S25 0.00462 -0.00263 -0.01089
S26 -0.00085 -0.00061 0.00024
S27 -0.00043 0.01308 0.00397
S28 -0.00045 0.00064 0.00100
S29 -0.00575 -0.02056 -0.09198
S30 -0.00065 0.00128 -0.00073
S31 -0.00133 -0.00266 -0.00167
S32 0.00122 -0.00033 -0.00129
Cl1 0.00151 0.00027 0.00023
Cl2 0.00114 0.00070 0.00142
Cl3 -0.00115 -0.00182 0.00102
Cl4 0.00140 0.00029 0.00092
Cl5 0.00234 0.00164 -0.00055
Cl6 0.00138 0.00141 0.00188
Cl7 -0.00195 -0.00057 0.00033
Cl8 0.00256 0.00054 0.00007
Ti1 -0.00136 0.00074 -0.00046
Ti2 0.00015 -0.00056 0.00056
Ti3 0.00167 0.00058 -0.00523
Ti4 0.00148 0.00291 0.00149
Ti5 0.00020 0.00821 0.01051
Ti6 -0.00214 -0.00050 0.00133
Ti7 -0.00058 0.00085 -0.00032
Ti8 0.00205 -0.00132 0.00121
V1 0.00110 -0.00063 -0.00033
V2 -0.00112 -0.00133 -0.00094
Nb1 -0.00150 -0.00157 -0.00268
Nb2 0.00129 -0.00076 0.00068
Ta1 -0.01748 0.01423 0.06726
Ta2 0.00205 0.00179 0.00098

S29 moved by -0.00508 -0.00207 -0.01396
P1 -0.00185 0.00064 0.00149
P2 0.00005 0.00126 0.00046
S1 0.00183 0.00159 0.00142
S2 -0.00260 -0.00048 0.00230
S3 -0.00760 0.00122 -0.00530
S4 0.00139 -0.00018 -0.00017
S5 -0.00087 0.00761 -0.00709
S6 0.00093 -0.00201 -0.00487
S7 0.00168 -0.00037 -0.00273
S8 -0.00001 -0.00113 -0.00062
S9 0.00050 0.00051 -0.00077
S10 -0.00165 -0.00001 0.00097
S11 -0.00030 0.00015 -0.00050
S12 -0.00795 0.00026 -0.00317
S13 0.00124 0.00112 0.00040
S14 -0.00015 -0.00044 -0.00067
S15 -0.00211 -0.00412 -0.00157
S16 -0.00123 -0.00122 -0.00236
S17 0.00007 0.00086 -0.00195
S18 -0.00132 0.00077 0.00143
S19 0.00070 -0.00030 -0.00037
S20 0.00007 -0.00122 -0.00018
S21 0.00082 0.00575 -0.00065
S22 -0.00067 -0.00023 -0.00229
S23 0.00133 0.00143 -0.00082
S24 -0.00158 -0.00048 0.00038
S25 -0.00164 0.00348 0.01058
S26 -0.00112 0.00043 0.00026
S27 0.00046 -0.01110 -0.00419
S28 -0.00034 0.00049 0.00015
S29 0.00636 0.02035 0.09005
S30 -0.00085 -0.00190 -0.00249
S31 -0.00049 -0.00178 -0.00160
S32 -0.00268 0.00117 0.00054
Cl1 0.00174 0.00077 -0.00047
Cl2 0.00133 0.00032 0.00129
Cl3 -0.00104 -0.00164 0.00004
Cl4 0.00230 -0.00039 0.00044
Cl5 0.00252 0.00054 0.00085
Cl6 0.00214 0.00069 0.00103
Cl7 -0.00185 -0.00134 0.00069
Cl8 0.00103 0.00134 0.00084
Ti1 -0.00200 -0.00031 0.00124
Ti2 -0.00047 -0.00085 -0.00102
Ti3 0.00164 0.00071 -0.00127
Ti4 0.00128 0.00198 0.00177
Ti5 -0.00055 -0.00752 -0.01000
Ti6 -0.00235 -0.00040 0.00013
Ti7 0.00297 -0.00098 -0.00288
Ti8 -0.00089 0.00181 0.00124
V1 0.00058 -0.00012 -0.00026
V2 -0.00161 -0.00055 -0.00006
Nb1 -0.00241 -0.00061 -0.00013
Nb2 0.00081 -0.00183 0.00037
Ta1 0.01437 -0.01181 -0.06199
Ta2 0.00004 -0.00193 0.00211

S30 moved by 0.01500 -0.00023 -0.00017
P1 -0.00203 0.00002 0.00225
P2 0.00063 0.00085 -0.00134
S1 0.00157 0.00127 -0.00058
S2 -0.00053 -0.00178 0.00284
S3 -0.00051 0.00001 -0.00068
S4 0.00172 -0.00002 0.00269
S5 -0.00029 -0.00009 0.00158
S6 -0.00036 0.00056 0.00119
S7 0.00064 0.00169 0.00036
S8 -0.00042 -0.00073 -0.00084
S9 0.00045 0.00018 -0.00004
S10 -0.00108 -0.00004 0.00119
S11 0.00635 0.00057 0.00752
S12 -0.00107 0.00023 0.00115
S13 0.00224 0.00103 0.00022
S14 -0.00034 -0.00031 -0.00086
S15 -0.00213 -0.00338 -0.00057
S16 -0.00254 -0.00076 -0.00456
S17 0.00028 0.00025 0.00038
S18 0.00047 0.00228 0.00000
S19 0.00699 0.00780 -0.00133
S20 -0.00008 0.00213 -0.00080
S21 0.00168 0.00046 0.00003
S22 -0.00283 0.00131 -0.00175
S23 0.00352 -0.00071 -0.00258
S24 -0.00307 -0.00248 0.00143
S25 0.00070 0.00051 0.00018
S26 0.18046 -0.05769 -0.04942
S27 0.00002 0.00061 -0.00020
S28 0.00137 0.00522 0.00484
S29 0.00100 0.00059 0.00098
S30 -0.21652 0.07366 0.06145
S31 -0.00357 -0.00225 -0.00158
S32 -0.00099 0.00050 0.00012
Cl1 0.00144 0.00062 -0.00122
Cl2 -0.00103 0.00054 0.00181
Cl3 -0.00119 -0.00100 -0.00021
Cl4 0.00174 0.00004 0.00094
Cl5 0.00222 0.00006 0.00043
Cl6 0.00158 0.00133 0.00143
Cl7 -0.00201 -0.00142 0.00160
Cl8 -0.00048 0.00136 0.00043
Ti1 -0.00152 0.00063 0.00110
Ti2 0.00061 -0.00066 -0.00008
Ti3 0.00189 0.00043 -0.00241
Ti4 0.00414 0.00083 0.00682
Ti5 -0.00002 0.00110 0.00060
Ti6 0.00049 0.00440 -0.00191
Ti7 0.00190 0.00012 -0.00158
Ti8 0.00059 0.00080 0.00068
V1 0.00304 -0.00242 -0.00209
V2 -0.00066 -0.00080 -0.00035
Nb1 0.00723 -0.00596 -0.03432
Nb2 0.01006 -0.03501 0.00094
Ta1 -0.00092 0.00130 0.00061
Ta2 -0.00080 0.00221 0.00354

S30 moved by -0.01500 0.00023 0.00017
P1 -0.00190 0.00125 0.00114
P2 0.00071 0.00036 0.00025
S1 0.00176 0.00108 -0.00014
S2 -0.00422 -0.00012 -0.00030
S3 -0.00062 0.00028 -0.00031
S4 0.00146 -0.00011 -0.00194
S5 -0.00128 0.00008 0.00011
S6 0.00394 -0.00096 -0.00209
S7 0.00061 0.00195 0.00085
S8 0.00017 -0.00151 -0.00072
S9 0.00023 -0.00012 -0.00033
S10 -0.00163 -0.00006 0.00106
S11 -0.00698 -0.00120 -0.00838
S12 -0.00022 -0.00004 0.00098
S13 0.00063 0.00064 0.00105
S14 0.00029 -0.00083 -0.00125
S15 -0.00196 -0.00342 -0.00074
S16 0.00008 -0.00163 -0.00015
S17 0.00007 -0.00012 0.00013
S18 -0.00334 -0.00049 0.00224
S19 -0.00631 -0.00844 -0.00053
S20 -0.00013 -0.00251 -0.00013
S21 0.00004 0.00122 -0.00047
S22 0.00164 -0.00209 -0.00277
S23 -0.00072 0.00317 0.00059
S24 -0.00050 0.00134 -0.00017
S25 0.00087 0.00084 -0.00009
S26 -0.17011 0.05226 0.04541
S27 -0.00006 0.00098 -0.00008
S28 -0.00216 -0.00399 -0.00359
S29 0.00012 -0.00072 0.00136
S30 0.20319 -0.06931 -0.06044
S31 0.00207 -0.00221 -0.00168
S32 -0.00047 0.00029 -0.00088
Cl1 0.00184 0.00043 0.00103
Cl2 0.00354 0.00046 0.00086
Cl3 -0.00100 -0.00250 0.00131
Cl4 0.00203 -0.00016 0.00035
Cl5 0.00264 0.00216 -0.00013
Cl6 0.00194 0.00079 0.00146
Cl7 -0.00180 -0.00042 -0.00057
Cl8 0.00408 0.00050 0.00052
Ti1 -0.00186 -0.00021 -0.00034
Ti2 -0.00092 -0.00073 -0.00050
Ti3 0.00145 0.00087 -0.00415
Ti4 -0.00152 0.00400 -0.00384
Ti5 -0.00040 -0.00034 -0.00002
Ti6 -0.00514 -0.00556 0.00335
Ti7 0.00048 -0.00030 -0.00162
Ti8 0.00043 -0.00032 0.00172
V1 -0.00144 0.00182 0.00164
V2 -0.00206 -0.00106 -0.00064
Nb1 -0.01122 0.00369 0.03195
Nb2 -0.00807 0.03279 -0.00004
Ta1 -0.00113 0.00060 0.00010
Ta2 0.00286 -0.00239 -0.00041

S30 moved by 0.00504 0.01413 -0.00017
P1 -0.00219 -0.00031 0.00166
P2 0.00282 -0.00099 -0.00035
S1 0.00139 0.00105 -0.00071
S2 -0.00401 -0.00279 0.00353
S3 -0.00107 0.00042 -0.00096
S4 0.00106 0.00004 -0.00134
S5 -0.00005 0.00095 0.00293
S6 0.00216 0.00550 -0.01177
S7 0.00057 0.00190 0.00047
S8 0.00022 -0.00067 -0.00009
S9 0.00002 -0.00003 -0.00029
S10 -0.00121 0.00015 0.00130
S11 0.00119 -0.00228 0.00214
S12 -0.00083 0.00037 0.00018
S13 0.00197 0.00101 0.00053
S14 0.00008 -0.00004 -0.00155
S15 -0.00232 -0.00336 -0.00028
S16 -0.00078 -0.00145 -0.00279
S17 0.00032 -0.00021 0.00025
S18 -0.00149 -0.00022 -0.00002
S19 0.00890 0.00294 -0.00193
S20 0.00449 0.00705 -0.00274
S21 0.00099 0.00052 0.00005
S22 -0.00085 0.00354 -0.00834
S23 0.00290 0.00060 -0.00134
S24 -0.00243 0.00097 0.00079
S25 0.00085 0.00004 -0.00028
S26 0.00373 -0.00824 0.00006
S27 0.00011 0.00116 -0.00028
S28 -0.00133 0.00932 0.00945
S29 0.00194 0.00405 0.00173
S30 -0.00602 -0.09407 -0.01059
S31 0.00085 -0.00175 -0.00224
S32 -0.00098 0.00052 -0.00130
Cl1 0.00151 0.00072 -0.00017
Cl2 0.00109 0.00044 0.00073
Cl3 -0.00109 -0.00139 0.00072
Cl4 0.00172 -0.00010 0.00095
Cl5 0.00217 0.00084 0.00032
Cl6 0.00144 0.00143 0.00174
Cl7 -0.00162 -0.00143 0.00029
Cl8 0.00116 0.00172 0.00076
Ti1 -0.00136 0.00058 0.00075
Ti2 -0.00103 -0.00027 0.00239
Ti3 0.00207 0.00009 -0.00353
Ti4 0.00137 0.00112 0.00127
Ti5 -0.00056 0.00162 0.00023
Ti6 -0.00232 -0.00105 0.00066
Ti7 0.00121 -0.00047 0.00051
Ti8 0.00059 0.00063 0.00081
V1 0.00089 -0.00050 0.00002
V2 -0.00019 -0.00038 -0.00108
Nb1 0.00071 0.01143 0.00547
Nb2 -0.01838 0.05746 0.00762
Ta1 -0.00062 -0.00019 0.00122
Ta2 0.00027 0.00200 0.00244

S30 moved by -0.00504 -0.01413 0.00017
P1 -0.00171 0.00155 0.00155
P2 -0.00148 0.00217 -0.00069
S1 0.00192 0.00129 0.00002
S2 -0.00081 0.00087 -0.00098
S3 -0.00008 -0.00013 -0.00004
S4 0.00211 -0.00017 0.00208
S5 -0.00151 -0.00098 -0.00125
S6 0.00146 -0.00586 0.01069
S7 0.00071 0.00172 0.00067
S8 -0.00044 -0.00157 -0.00139
S9 0.00064 0.00010 -0.00007
S10 -0.00151 -0.00022 0.00099
S11 -0.00152 0.00169 -0.00286
S12 -0.00047 -0.00017 0.00196
S13 0.00092 0.00068 0.00077
S14 -0.00009 -0.00108 -0.00055
S15 -0.00183 -0.00338 -0.00112
S16 -0.00170 -0.00091 -0.00185
S17 0.00001 0.00036 0.00028
S18 -0.00139 0.00197 0.00234
S19 -0.00802 -0.00331 0.00015
S20 -0.00485 -0.00766 0.00181
S21 0.00075 0.00119 -0.00047
S22 -0.00031 -0.00431 0.00391
S23 -0.00011 0.00181 -0.00070
S24 -0.00107 -0.00204 0.00042
S25 0.00071 0.00132 0.00035
S26 -0.00702 0.00854 0.00081
S27 -0.00017 0.00042 -0.00004
S28 0.00048 -0.00841 -0.00861
S29 -0.00076 -0.00402 0.00066
S30 0.00495 0.09702 0.00637
S31 -0.00280 -0.00265 -0.00103
S32 -0.00045 0.00031 0.00052
Cl1 0.00175 0.00033 -0.00006
Cl2 0.00139 0.00056 0.00198
Cl3 -0.00113 -0.00208 0.00033
Cl4 0.00199 -0.00001 0.00041
Cl5 0.00272 0.00134 -0.00004
Cl6 0.00209 0.00065 0.00117
Cl7 -0.00218 -0.00050 0.00071
Cl8 0.00237 0.00018 0.00018
Ti1 -0.00201 -0.00014 -0.00002
Ti2 0.00065 -0.00117 -0.00307
Ti3 0.00121 0.00120 -0.00295
Ti4 0.00144 0.00379 0.00204
Ti5 0.00018 -0.00096 0.00038
Ti6 -0.00220 0.00025 0.00084
Ti7 0.00114 0.00021 -0.00380
Ti8 0.00056 -0.00013 0.00166
V1 0.00078 -0.00024 -0.00058
V2 -0.00257 -0.00151 0.00009
Nb1 -0.00471 -0.01354 -0.00763
Nb2 0.02160 -0.06429 -0.00629
Ta1 -0.00137 0.00211 -0.00049
Ta2 0.00179 -0.00223 0.00049

S30 moved by 0.00508 0.00207 0.01396
P1 0.00014 0.00065 0.00020
P2 0.00044 0.00056 -0.00132
S1 0.00174 0.00072 -0.00095
S2 -0.00244 -0.00210 0.00039
S3 -0.00045 0.00002 -0.00013
S4 0.00628 -0.00110 0.00773
S5 0.00068 0.00130 0.00511
S6 0.00165 -0.00566 0.00434
S7 0.00057 0.00177 0.00062
S8 -0.00039 -0.00211 -0.00060
S9 0.00046 -0.00002 -0.00048
S10 -0.00118 0.00009 0.00129
S11 0.00826 -0.00065 0.00304
S12 -0.00083 -0.00070 0.00148
S13 0.00157 0.00109 0.00029
S14 0.00005 -0.00102 -0.00051
S15 -0.00238 -0.00309 -0.00061
S16 -0.00186 -0.00080 -0.00092
S17 -0.00014 -0.00006 0.00020
S18 -0.00309 0.00281 -0.00101
S19 0.00173 0.00188 -0.00329
S20 -0.00069 -0.00193 0.00001
S21 0.00140 0.00079 -0.00004
S22 -0.00013 -0.01066 0.00521
S23 0.00291 0.00077 -0.00157
S24 -0.00129 -0.00098 0.00034
S25 0.00050 0.00038 -0.00003
S26 0.00407 -0.00124 -0.00786
S27 -0.00049 0.00030 0.00020
S28 -0.00128 0.01057 0.00789
S29 0.00124 0.00194 0.00178
S30 -0.00643 -0.02390 -0.09257
S31 0.00074 -0.00276 -0.00103
S32 -0.00035 0.00111 -0.00015
Cl1 0.00135 0.00064 -0.00042
Cl2 0.00061 0.00092 0.00217
Cl3 -0.00098 -0.00190 0.00011
Cl4 0.00159 0.00034 0.00103
Cl5 0.00229 0.00107 0.00038
Cl6 0.00167 0.00127 0.00141
Cl7 -0.00196 -0.00064 0.00094
Cl8 0.00163 0.00042 0.00052
Ti1 -0.00199 0.00032 0.00166
Ti2 -0.00012 0.00135 -0.00095
Ti3 0.00181 0.00051 -0.00273
Ti4 0.00128 0.00214 0.00115
Ti5 0.00014 0.00083 0.00056
Ti6 -0.00222 -0.00088 -0.00064
Ti7 0.00020 0.00276 -0.00159
Ti8 0.00093 -0.00014 0.00051
V1 0.00090 -0.00014 -0.00049
V2 -0.00022 -0.00142 0.00014
Nb1 -0.02133 0.01480 0.05528
Nb2 0.00366 0.00712 0.01133
Ta1 -0.00051 0.00163 -0.00092
Ta2 0.00030 0.00103 0.00356

S30 moved by -0.00508 -0.00207 -0.01396
P1 -0.00408 0.00063 0.00314
P2 0.00094 0.00050 0.00023
S1 0.00158 0.00161 0.00025
S2 -0.00233 0.00027 0.00208
S3 -0.00067 0.00026 -0.00087
S4 -0.00325 0.00098 -0.00721
S5 -0.00220 -0.00124 -0.00327
S6 0.00195 0.00534 -0.00527
S7 0.00072 0.00185 0.00053
S8 0.00013 -0.00012 -0.00091
S9 0.00019 0.00010 0.00013
S10 -0.00154 -0.00022 0.00094
S11 -0.00871 0.00013 -0.00366
S12 -0.00045 0.00093 0.00067
S13 0.00133 0.00060 0.00100
S14 -0.00011 -0.00015 -0.00161
S15 -0.00174 -0.00366 -0.00077
S16 -0.00053 -0.00164 -0.00371
S17 0.00049 0.00020 0.00031
S18 0.00014 -0.00104 0.00324
S19 -0.00074 -0.00237 0.00146
S20 0.00049 0.00153 -0.00092
S21 0.00032 0.00093 -0.00039
S22 -0.00103 0.00970 -0.00964
S23 -0.00012 0.00164 -0.00046
S24 -0.00230 -0.00010 0.00094
S25 0.00106 0.00100 0.00011
S26 -0.00735 0.00150 0.00876
S27 0.00046 0.00126 -0.00051
S28 0.00043 -0.00978 -0.00692
S29 -0.00011 -0.00209 0.00056
S30 0.00537 0.02285 0.09301
S31 -0.00265 -0.00167 -0.00219
S32 -0.00110 -0.00023 -0.00062
Cl1 0.00192 0.00040 0.00018
Cl2 0.00185 0.00007 0.00053
Cl3 -0.00122 -0.00158 0.00094
Cl4 0.00213 -0.00046 0.00030
Cl5 0.00258 0.00111 -0.00008
Cl6 0.00187 0.00083 0.00150
Cl7 -0.00184 -0.00126 0.00007
Cl8 0.00192 0.00148 0.00042
Ti1 -0.00137 0.00012 -0.00099
Ti2 -0.00018 -0.00274 0.00028
Ti3 0.00148 0.00080 -0.00375
Ti4 0.00146 0.00280 0.00219
Ti5 -0.00055 -0.00010 0.00003
Ti6 -0.00227 0.00005 0.00212
Ti7 0.00214 -0.00304 -0.00155
Ti8 0.00019 0.00063 0.00196
V1 0.00078 -0.00061 -0.00009
V2 -0.00254 -0.00045 -0.00114
Nb1 0.01855 -0.01739 -0.06224
Nb2 -0.00168 -0.00907 -0.01030
Ta1 -0.00149 0.00032 0.00163
Ta2 0.00175 -0.00141 -0.00045

S31 moved by 0.01500 -0.00023 -0.00017
P1 -0.00133 0.00008 0.00317
P2 0.00112 0.00198 -0.00120
S1 0.00355 0.00177 0.00126
S2 -0.00239 -0.00067 0.00112
S3 -0.00028 0.00026 -0.00050
S4 0.00147 0.00003 0.00030
S5 -0.00192 0.00003 0.00079
S6 0.00168 -0.00033 -0.00046
S7 0.00046 0.00165 0.00024
S8 -0.00032 -0.00072 -0.00193
S9 0.00025 -0.00034 -0.00061
S10 -0.00123 0.00006 0.00123
S11 -0.00200 -0.00196 -0.00253
S12 -0.00032 -0.00145 -0.00025
S13 0.00121 0.00071 0.00088
S14 0.00001 -0.00078 -0.00123
S15 -0.00231 -0.00316 -0.00076
S16 -0.00127 -0.00119 -0.00347
S17 0.00006 -0.00036 -0.00007
S18 -0.00144 0.00081 0.00142
S19 -0.00140 -0.00258 -0.00262
S20 -0.00012 -0.00032 -0.00040
S21 0.00068 0.00110 -0.00040
S22 -0.00073 -0.00043 -0.00236
S23 0.00472 0.00690 0.00347
S24 -0.00182 -0.00164 0.00081
S25 0.00268 0.00235 0.00037
S26 0.00271 -0.00455 -0.00345
S27 0.00024 0.00071 -0.00009
S28 -0.00026 0.00013 0.00014
S29 -0.00062 -0.00013 0.00120
S30 -0.00361 0.00269 0.00085
S31 -0.11159 -0.03143 -0.02657
S32 -0.00092 -0.00069 0.00018
Cl1 0.00157 0.00014 0.00247
Cl2 0.01013 0.00112 -0.00484
Cl3 -0.00164 -0.00106 0.00095
Cl4 0.00151 0.00009 0.00077
Cl5 0.00235 0.00320 -0.00081
Cl6 0.00158 0.00094 0.00161
Cl7 -0.00216 -0.00012 0.00153
Cl8 0.01091 -0.00466 0.00234
Ti1 -0.00115 0.00033 0.00042
Ti2 -0.00038 -0.00080 0.00046
Ti3 0.00247 0.00029 -0.00257
Ti4 0.03121 0.00319 0.04144
Ti5 0.00030 0.00043 0.00052
Ti6 0.02567 0.03854 -0.00477
Ti7 0.00096 0.00063 -0.00183
Ti8 0.00190 0.00092 0.00081
V1 0.03258 -0.01163 -0.00965
V2 -0.00140 -0.00083 -0.00041
Nb1 -0.00225 -0.00123 0.00149
Nb2 0.00086 0.00150 -0.00008
Ta1 -0.00260 0.00041 -0.00011
Ta2 0.00260 0.00008 0.00174

S31 moved by -0.01500 0.00023 0.00017
P1 -0.00264 0.00129 0.00016
P2 0.00027 -0.00078 0.00018
S1 -0.00025 0.00051 -0.00190
S2 -0.00234 -0.00123 0.00137
S3 -0.00100 0.00002 -0.00066
S4 0.00168 -0.00024 0.00040
S5 0.00035 0.00001 0.00083
S6 0.00189 -0.00011 -0.00037
S7 0.00107 0.00189 0.00049
S8 0.00009 -0.00155 0.00041
S9 0.00038 0.00044 0.00019
S10 -0.00148 -0.00010 0.00109
S11 0.00155 0.00163 0.00178
S12 -0.00097 0.00163 0.00237
S13 0.00171 0.00093 0.00049
S14 0.00001 -0.00030 -0.00081
S15 -0.00178 -0.00304 -0.00088
S16 -0.00121 -0.00122 -0.00123
S17 0.00028 0.00046 0.00056
S18 -0.00142 0.00093 0.00084
S19 0.00232 0.00218 0.00140
S20 -0.00014 -0.00011 -0.00060
S21 0.00104 0.00064 -0.00006
S22 -0.00041 -0.00029 -0.00219
S23 -0.00181 -0.00414 -0.00525
S24 -0.00175 0.00049 0.00045
S25 -0.00114 -0.00096 -0.00034
S26 -0.00447 0.00418 0.00377
S27 -0.00043 0.00060 -0.00033
S28 -0.00066 0.00102 0.00106
S29 0.00174 -0.00004 0.00122
S30 0.00186 -0.00320 -0.00401
S31 0.11007 0.02696 0.02268
S32 -0.00050 0.00152 -0.00099
Cl1 0.00143 0.00114 -0.00291
Cl2 -0.00729 -0.00017 0.00776
Cl3 -0.00085 -0.00249 0.00007
Cl4 0.00194 -0.00022 0.00097
Cl5 0.00256 -0.00125 0.00145
Cl6 0.00205 0.00110 0.00145
Cl7 -0.00196 -0.00235 -0.00116
Cl8 -0.00728 0.00661 -0.00163
Ti1 -0.00230 0.00011 0.00038
Ti2 0.00009 -0.00070 -0.00110
Ti3 0.00041 0.00101 -0.00364
Ti4 -0.02782 0.00194 -0.03954
Ti5 -0.00082 0.00040 0.00004
Ti6 -0.02934 -0.04133 0.00664
Ti7 0.00146 -0.00087 -0.00152
Ti8 -0.00060 -0.00068 0.00185
V1 -0.03219 0.01228 0.01012
V2 -0.00144 -0.00104 -0.00053
Nb1 -0.00162 -0.00093 -0.00409
Nb2 0.00123 -0.00392 0.00113
Ta1 0.00084 0.00150 0.00072
Ta2 -0.00038 -0.00018 0.00144

S31 moved by 0.00504 0.01413 -0.00017
P1 -0.00125 0.00320 0.00265
P2 0.00143 -0.00150 -0.00003
S1 0.00286 0.00129 0.00062
S2 -0.00227 -0.00118 0.00124
S3 -0.00054 0.00000 -0.00052
S4 0.00177 -0.00069 0.00024
S5 -0.00140 -0.00003 0.00091
S6 0.00104 -0.00038 0.00000
S7 0.00036 0.00254 -0.00063
S8 -0.00101 -0.00173 0.00061
S9 -0.00019 -0.00006 -0.00012
S10 -0.00128 -0.00006 0.00084
S11 0.00040 -0.00297 0.00021
S12 -0.00224 -0.00011 0.00167
S13 0.00136 0.00050 0.00149
S14 -0.00017 -0.00058 -0.00089
S15 -0.00233 -0.00204 -0.00214
S16 -0.00138 -0.00171 -0.00245
S17 -0.00007 -0.00013 -0.00005
S18 -0.00189 0.00117 0.00114
S19 -0.00272 0.00684 0.00268
S20 -0.00080 0.00051 -0.00014
S21 0.00103 0.00175 -0.00022
S22 -0.00019 -0.00008 -0.00228
S23 0.00679 0.00666 0.00628
S24 -0.00186 0.00036 0.00055
S25 0.00351 0.00361 0.00030
S26 -0.00129 -0.00106 0.00005
S27 -0.00027 0.00140 -0.00014
S28 -0.00051 -0.00001 0.00064
S29 -0.00058 0.00000 0.00098
S30 -0.00170 0.00115 -0.00144
S31 -0.06622 -0.12397 -0.00685
S32 -0.00309 0.00344 0.00028
Cl1 0.00102 -0.00063 -0.00158
Cl2 0.01038 -0.00567 -0.00387
Cl3 -0.00233 0.00273 -0.00731
Cl4 0.00165 -0.00004 0.00035
Cl5 0.00352 0.00945 -0.00189
Cl6 0.00161 0.00146 0.00138
Cl7 -0.00239 0.00425 -0.00611
Cl8 -0.00296 0.00050 0.00099
Ti1 -0.00145 0.00164 -0.00007
Ti2 0.00005 -0.00059 -0.00021
Ti3 0.00332 -0.00039 0.00105
Ti4 0.01587 0.01772 0.02325
Ti5 0.00053 -0.00218 0.00151
Ti6 0.03766 0.07421 -0.00999
Ti7 0.00243 -0.00113 -0.00192
Ti8 0.00134 -0.00257 0.00373
V1 0.00354 0.00819 -0.00230
V2 -0.00134 -0.00130 -0.00017
Nb1 -0.00199 -0.00019 -0.00103
Nb2 0.00352 -0.00147 0.00008
Ta1 -0.00170 0.00081 0.00024
Ta2 0.00240 -0.00094 -0.00157

S31 moved by -0.00504 -0.01413 0.00017
P1 -0.00264 -0.00192 0.00068
P2 -0.00008 0.00264 -0.00103
S1 0.00045 0.00098 -0.00132
S2 -0.00246 -0.00072 0.00125
S3 -0.00062 0.00030 -0.00056
S4 0.00138 0.00052 0.00051
S5 -0.00018 0.00007 0.00071
S6 0.00252 -0.00004 -0.00083
S7 0.00101 0.00102 0.00162
S8 0.00077 -0.00052 -0.00212
S9 0.00083 0.00012 -0.00031
S10 -0.00143 -0.00002 0.00145
S11 -0.00081 0.00242 -0.00099
S12 0.00096 0.00029 0.00046
S13 0.00154 0.00115 -0.00013
S14 0.00015 -0.00054 -0.00119
S15 -0.00177 -0.00449 0.00071
S16 -0.00108 -0.00068 -0.00225
S17 0.00042 0.00024 0.00054
S18 -0.00095 0.00056 0.00112
S19 0.00362 -0.00733 -0.00441
S20 0.00055 -0.00091 -0.00083
S21 0.00072 -0.00002 -0.00024
S22 -0.00102 -0.00063 -0.00226
S23 -0.00413 -0.00391 -0.00888
S24 -0.00170 -0.00147 0.00072
S25 -0.00186 -0.00215 -0.00024
S26 -0.00070 0.00089 0.00046
S27 0.00020 0.00004 -0.00020
S28 -0.00030 0.00115 0.00053
S29 0.00168 -0.00020 0.00140
S30 0.00018 -0.00176 -0.00181
S31 0.06739 0.12562 0.00159
S32 0.00160 -0.00256 -0.00104
Cl1 0.00218 0.00180 0.00126
Cl2 -0.00768 0.00636 0.00649
Cl3 0.00001 -0.00623 0.00813
Cl4 0.00195 -0.00007 0.00116
Cl5 0.00125 -0.00759 0.00231
Cl6 0.00195 0.00063 0.00159
Cl7 -0.00133 -0.00609 0.00710
Cl8 0.00655 0.00140 0.00021
Ti1 -0.00199 -0.00118 0.00086
Ti2 -0.00034 -0.00085 -0.00043
Ti3 -0.00022 0.00171 -0.00742
Ti4 -0.01237 -0.01316 -0.01947
Ti5 -0.00105 0.00299 -0.00084
Ti6 -0.04580 -0.08099 0.01331
Ti7 -0.00004 0.00088 -0.00134
Ti8 -0.00016 0.00304 -0.00139
V1 -0.00182 -0.00889 0.00188
V2 -0.00144 -0.00060 -0.00081
Nb1 -0.00191 -0.00202 -0.00175
Nb2 -0.00140 -0.00115 0.00096
Ta1 -0.00023 0.00114 0.00042
Ta2 -0.00029 0.00072 0.00472

S31 moved by 0.00508 0.00207 0.01396
P1 -0.00101 0.00048 -0.00053
P2 0.00142 0.00184 0.00169
S1 0.00435 0.00180 0.00256
S2 -0.00286 -0.00086 0.00147
S3 -0.00073 0.00026 0.00007
S4 0.00076 0.00055 0.00112
S5 -0.00184 -0.00009 0.00094
S6 0.00219 -0.00013 -0.00014
S7 0.00061 0.00094 0.00151
S8 -0.00251 0.00009 0.00209
S9 0.00012 -0.00031 -0.00042
S10 -0.00130 -0.00043 0.00112
S11 -0.00349 0.00477 0.00631
S12 -0.00215 0.00064 0.00073
S13 0.00160 0.00104 0.00158
S14 -0.00027 -0.00043 -0.00112
S15 -0.00188 -0.00431 0.00089
S16 -0.00127 -0.00114 -0.00149
S17 -0.00033 0.00012 0.00016
S18 -0.00131 0.00080 0.00090
S19 0.00088 -0.00083 -0.00430
S20 0.00010 -0.00039 -0.00098
S21 0.00080 0.00169 -0.00074
S22 -0.00142 0.00004 -0.00245
S23 0.00669 0.00912 0.00238
S24 -0.00192 -0.00075 0.00015
S25 0.00197 0.00163 -0.00003
S26 -0.00121 -0.00042 -0.00062
S27 0.00000 0.00059 -0.00026
S28 -0.00042 0.00055 -0.00005
S29 -0.00008 0.00000 0.00119
S30 -0.00165 0.00013 -0.00020
S31 -0.06585 -0.02675 -0.12134
S32 -0.00159 0.00157 -0.00114
Cl1 0.00265 -0.00001 0.00883
Cl2 -0.00393 0.00072 0.00057
Cl3 -0.00122 -0.00699 0.00714
Cl4 0.00171 -0.00014 0.00108
Cl5 0.00157 -0.00098 -0.00105
Cl6 0.00172 0.00063 0.00159
Cl7 -0.00222 -0.00723 0.00745
Cl8 0.01093 -0.00515 -0.00461
Ti1 -0.00088 0.00093 -0.00230
Ti2 0.00118 -0.00112 -0.00127
Ti3 0.00157 0.00263 -0.00675
Ti4 0.04262 0.00490 0.07725
Ti5 0.00009 0.00027 0.00180
Ti6 0.01025 0.02299 0.01269
Ti7 0.00144 0.00000 -0.00144
Ti8 0.00180 0.00418 -0.00062
V1 0.00347 -0.00129 0.00852
V2 -0.00129 -0.00072 -0.00094
Nb1 0.00053 -0.00169 -0.00159
Nb2 0.00099 -0.00091 0.00129
Ta1 -0.00159 0.00077 0.00004
Ta2 0.00223 -0.00361 0.00132

S31 moved by -0.00508 -0.00207 -0.01396
P1 -0.00300 0.00091 0.00383
P2 -0.00001 -0.00064 -0.00270
S1 -0.00095 0.00050 -0.00312
S2 -0.00185 -0.00105 0.00101
S3 -0.00053 0.00002 -0.00127
S4 0.00240 -0.00074 -0.00041
S5 0.00027 0.00013 0.00066
S6 0.00136 -0.00031 -0.00069
S7 0.00097 0.00261 -0.00084
S8 0.00223 -0.00232 -0.00355
S9 0.00052 0.00040 0.00001
S10 -0.00141 0.00038 0.00120
S11 0.00308 -0.00531 -0.00705
S12 0.00089 -0.00048 0.00139
S13 0.00133 0.00059 -0.00019
S14 0.00027 -0.00064 -0.00091
S15 -0.00196 -0.00182 -0.00246
S16 -0.00121 -0.00127 -0.00317
S17 0.00068 -0.00003 0.00033
S18 -0.00155 0.00095 0.00135
S19 0.00010 0.00030 0.00300
S20 -0.00035 0.00000 -0.00001
S21 0.00090 0.00005 0.00028
S22 0.00027 -0.00075 -0.00211
S23 -0.00397 -0.00697 -0.00375
S24 -0.00164 -0.00039 0.00111
S25 -0.00043 -0.00029 0.00004
S26 -0.00079 0.00026 0.00110
S27 -0.00019 0.00066 -0.00012
S28 -0.00046 0.00059 0.00125
S29 0.00120 -0.00017 0.00123
S30 0.00008 -0.00075 -0.00304
S31 0.06655 0.02175 0.12372
S32 0.00016 -0.00072 0.00034
Cl1 0.00022 0.00119 -0.00947
Cl2 0.00673 0.00071 0.00221
Cl3 -0.00104 0.00372 -0.00587
Cl4 0.00179 -0.00008 0.00060
Cl5 0.00337 0.00292 0.00169
Cl6 0.00191 0.00142 0.00148
Cl7 -0.00186 0.00452 -0.00690
Cl8 -0.00719 0.00685 0.00512
Ti1 -0.00262 -0.00041 0.00312
Ti2 -0.00147 -0.00038 0.00061
Ti3 0.00132 -0.00134 0.00066
Ti4 -0.04343 0.00095 -0.07989
Ti5 -0.00061 0.00060 -0.00123
Ti6 -0.01342 -0.02415 -0.01174
Ti7 0.00101 -0.00025 -0.00191
Ti8 -0.00083 -0.00390 0.00331
V1 -0.00173 0.00088 -0.00914
V2 -0.00154 -0.00118 -0.00003
Nb1 -0.00438 -0.00051 -0.00114
Nb2 0.00104 -0.00164 -0.00025
Ta1 -0.00017 0.00112 0.00055
Ta2 -0.00003 0.00351 0.00180

S32 moved by 0.01500 -0.00023 -0.00017
P1 -0.00140 0.00156 0.00195
P2 0.04080 -0.00766 0.04642
S1 0.00164 0.00131 -0.00040
S2 -0.00235 -0.00045 0.00138
S3 -0.00041 0.00011 -0.00064
S4 0.00154 -0.00020 0.00052
S5 -0.00084 -0.00007 0.00081
S6 0.00220 0.00032 -0.00019
S7 0.00109 0.00172 0.00129
S8 -0.00089 -0.00248 -0.00046
S9 0.00023 0.00014 -0.00019
S10 -0.00357 0.00234 0.00329
S11 0.00001 -0.00047 -0.00041
S12 0.01123 0.00323 -0.00505
S13 0.00156 0.00077 0.00054
S14 0.00241 0.00070 0.00198
S15 -0.00172 -0.00343 -0.00062
S16 -0.00153 -0.00149 -0.00216
S17 0.00001 0.00021 0.00034
S18 -0.00166 -0.00121 0.00043
S19 0.00106 -0.00062 -0.00160
S20 0.01381 -0.00555 0.01208
S21 0.00095 0.00048 -0.00063
S22 -0.00058 -0.00029 -0.00198
S23 0.00130 0.00103 -0.00137
S24 -0.00320 -0.00219 -0.00318
S25 0.00104 -0.00014 -0.00184
S26 -0.00034 0.00063 -0.00066
S27 -0.00049 0.00140 0.00142
S28 -0.00080 0.00043 0.00079
S29 0.00362 -0.00013 0.00224
S30 -0.00102 -0.00047 -0.00112
S31 -0.00114 -0.00470 -0.00212
S32 -0.09849 0.00893 -0.04608
Cl1 0.00158 0.00052 -0.00033
Cl2 -0.00007 0.00110 0.00135
Cl3 -0.00244 -0.00009 0.00133
Cl4 0.00166 -0.00014 0.00070
Cl5 0.00401 0.00250 0.00032
Cl6 0.00125 0.00080 0.00123
Cl7 -0.00178 -0.00099 0.00079
Cl8 0.00233 0.00155 0.00081
Ti1 -0.00168 0.00011 0.00043
Ti2 0.00001 -0.00431 0.00004
Ti3 0.00165 0.00063 -0.00318
Ti4 0.00155 0.00259 0.00288
Ti5 -0.00230 -0.00072 0.00177
Ti6 -0.00203 -0.00035 0.00071
Ti7 0.01985 -0.00724 -0.01158
Ti8 0.00015 0.00032 0.00035
V1 0.01438 0.01276 -0.00073
V2 -0.00116 -0.00022 0.00004
Nb1 -0.00173 -0.00184 -0.00159
Nb2 0.00162 -0.00260 0.00051
Ta1 -0.00164 0.00152 -0.00229
Ta2 0.00076 0.00032 0.00173

S32 moved by -0.01500 0.00023 0.00017
P1 -0.00251 -0.00032 0.00134
P2 -0.03891 0.00915 -0.04828
S1 0.00167 0.00103 -0.00030
S2 -0.00239 -0.00145 0.00108
S3 -0.00071 0.00017 -0.00036
S4 0.00160 0.00006 0.00023
S5 -0.00072 0.00006 0.00083
S6 0.00136 -0.00074 -0.00066
S7 0.00020 0.00190 -0.00012
S8 0.00062 0.00026 -0.00105
S9 0.00044 -0.00008 -0.00018
S10 0.00093 -0.00257 -0.00110
S11 -0.00046 -0.00012 -0.00035
S12 -0.01268 -0.00320 0.00742
S13 0.00133 0.00091 0.00074
S14 -0.00245 -0.00192 -0.00390
S15 -0.00241 -0.00332 -0.00073
S16 -0.00093 -0.00090 -0.00251
S17 0.00035 -0.00008 0.00017
S18 -0.00110 0.00287 0.00179
S19 -0.00017 0.00010 -0.00022
S20 -0.01434 0.00543 -0.01341
S21 0.00078 0.00122 0.00019
S22 -0.00062 -0.00039 -0.00261
S23 0.00146 0.00138 -0.00066
S24 -0.00043 0.00098 0.00446
S25 0.00052 0.00150 0.00186
S26 -0.00166 -0.00083 0.00117
S27 0.00040 0.00017 -0.00172
S28 0.00002 0.00070 0.00036
S29 -0.00235 -0.00006 0.00012
S30 -0.00046 -0.00015 -0.00212
S31 -0.00065 0.00027 -0.00115
S32 0.09813 -0.00905 0.04557
Cl1 0.00167 0.00054 0.00010
Cl2 0.00256 -0.00009 0.00135
Cl3 0.00022 -0.00339 -0.00030
Cl4 0.00206 0.00002 0.00065
Cl5 0.00089 -0.00027 -0.00001
Cl6 0.00228 0.00132 0.00178
Cl7 -0.00202 -0.00091 0.00024
Cl8 0.00122 0.00033 0.00013
Ti1 -0.00171 0.00033 0.00034
Ti2 -0.00030 0.00298 -0.00068
Ti3 0.00170 0.00064 -0.00334
Ti4 0.00124 0.00227 0.00035
Ti5 0.00183 0.00147 -0.00116
Ti6 -0.00248 -0.00058 0.00074
Ti7 -0.01891 0.00797 0.00894
Ti8 0.00095 0.00018 0.00206
V1 -0.01259 -0.01377 0.00025
V2 -0.00157 -0.00164 -0.00107
Nb1 -0.00216 -0.00036 -0.00120
Nb2 0.00038 0.00009 0.00055
Ta1 -0.00042 0.00042 0.00299
Ta2 0.00132 -0.00050 0.00140

S32 moved by 0.00504 0.01413 -0.00017
P1 -0.00164 0.00040 0.00250
P2 0.01269 0.02175 0.01042
S1 0.00176 0.00119 -0.00042
S2 -0.00256 -0.00095 0.00097
S3 -0.00055 0.00008 -0.00098
S4 0.00146 0.00000 0.00051
S5 -0.00099 -0.00009 0.00083
S6 0.00186 -0.00039 -0.00044
S7 0.00045 0.00141 0.00054
S8 -0.00027 -0.00053 -0.00240
S9 0.00032 0.00003 -0.00027
S10 -0.00129 -0.00092 0.00150
S11 -0.00046 0.00007 -0.00026
S12 0.00867 0.00132 -0.00376
S13 0.00135 0.00095 0.00068
S14 -0.00122 -0.00123 -0.00225
S15 -0.00212 -0.00385 -0.00082
S16 -0.00156 -0.00111 -0.00330
S17 -0.00015 0.00002 0.00039
S18 -0.00776 0.00632 0.00382
S19 0.00037 0.00019 -0.00060
S20 -0.00600 -0.00155 -0.00109
S21 0.00079 0.00110 -0.00010
S22 -0.00396 0.00216 -0.00261
S23 0.00129 0.00163 -0.00077
S24 -0.00691 0.00272 -0.01829
S25 0.00122 0.00076 -0.00008
S26 -0.00119 -0.00044 -0.00153
S27 -0.00111 0.00002 -0.00030
S28 -0.00130 -0.00016 0.00111
S29 0.00009 -0.00032 0.00133
S30 -0.00072 -0.00028 -0.00081
S31 -0.00194 0.00032 -0.00077
S32 -0.02550 -0.08598 0.00730
Cl1 0.00157 0.00061 0.00020
Cl2 0.00109 0.00286 0.00097
Cl3 -0.00100 -0.00178 0.00036
Cl4 0.00172 -0.00028 0.00042
Cl5 0.00428 0.00319 0.00009
Cl6 0.00231 0.00113 0.00359
Cl7 -0.00243 -0.00081 0.00047
Cl8 0.00266 0.00237 0.00307
Ti1 -0.00158 -0.00004 0.00046
Ti2 0.00128 0.00064 0.00006
Ti3 0.00209 0.00099 -0.00365
Ti4 0.00222 0.00154 0.00008
Ti5 0.00023 0.00066 0.00001
Ti6 -0.00186 -0.00304 0.00094
Ti7 0.00585 0.01683 -0.00128
Ti8 0.00059 0.00046 0.00086
V1 0.01667 0.02890 0.00033
V2 -0.00028 0.00120 0.00070
Nb1 -0.00141 -0.00116 -0.00115
Nb2 0.00329 -0.00040 0.00245
Ta1 -0.00184 0.00203 -0.00046
Ta2 0.00143 -0.00054 0.00147

S32 moved by -0.00504 -0.01413 0.00017
P1 -0.00230 0.00082 0.00078
P2 -0.01112 -0.02073 -0.01074
S1 0.00155 0.00116 -0.00027
S2 -0.00217 -0.00094 0.00153
S3 -0.00060 0.00023 -0.00002
S4 0.00167 -0.00019 0.00024
S5 -0.00058 0.00006 0.00082
S6 0.00173 -0.00003 -0.00038
S7 0.00080 0.00223 0.00065
S8 0.00007 -0.00166 0.00085
S9 0.00035 0.00003 -0.00010
S10 -0.00139 0.00086 0.00084
S11 0.00001 -0.00067 -0.00049
S12 -0.01003 -0.00121 0.00592
S13 0.00154 0.00072 0.00059
S14 0.00126 0.00014 0.00026
S15 -0.00201 -0.00292 -0.00052
S16 -0.00090 -0.00128 -0.00137
S17 0.00050 0.00011 0.00012
S18 0.00475 -0.00442 -0.00154
S19 0.00051 -0.00071 -0.00124
S20 0.00591 0.00107 0.00013
S21 0.00093 0.00058 -0.00035
S22 0.00263 -0.00269 -0.00193
S23 0.00147 0.00077 -0.00126
S24 0.00334 -0.00380 0.01935
S25 0.00031 0.00059 0.00018
S26 -0.00079 0.00028 0.00201
S27 0.00100 0.00155 0.00002
S28 0.00052 0.00128 0.00003
S29 0.00104 0.00016 0.00100
S30 -0.00077 -0.00033 -0.00241
S31 0.00015 -0.00477 -0.00250
S32 0.02512 0.08926 -0.00905
Cl1 0.00169 0.00045 -0.00042
Cl2 0.00138 -0.00190 0.00175
Cl3 -0.00122 -0.00168 0.00070
Cl4 0.00200 0.00017 0.00091
Cl5 0.00067 -0.00093 0.00021
Cl6 0.00120 0.00098 -0.00064
Cl7 -0.00139 -0.00109 0.00056
Cl8 0.00086 -0.00051 -0.00215
Ti1 -0.00179 0.00048 0.00030
Ti2 -0.00163 -0.00214 -0.00067
Ti3 0.00124 0.00029 -0.00290
Ti4 0.00056 0.00331 0.00317
Ti5 -0.00066 0.00010 0.00060
Ti6 -0.00265 0.00213 0.00052
Ti7 -0.00354 -0.01695 -0.00211
Ti8 0.00053 0.00003 0.00156
V1 -0.01608 -0.03224 -0.00062
V2 -0.00245 -0.00307 -0.00172
Nb1 -0.00248 -0.00106 -0.00166
Nb2 -0.00118 -0.00221 -0.00136
Ta1 -0.00021 -0.00009 0.00118
Ta2 0.00066 0.00037 0.00167

S32 moved by 0.00508 0.00207 0.01396
P1 -0.00126 0.00275 0.00123
P2 0.05573 -0.00233 0.12460
S1 0.00137 0.00103 -0.00037
S2 -0.00235 -0.00116 0.00156
S3 -0.00079 0.00018 -0.00007
S4 0.00144 -0.00052 0.00097
S5 -0.00089 0.00007 0.00095
S6 0.00184 -0.00068 0.00022
S7 0.00174 0.00226 0.00309
S8 -0.00173 -0.00578 0.00099
S9 0.00039 -0.00011 -0.00004
S10 -0.00679 0.00308 0.00725
S11 -0.00034 -0.00047 0.00004
S12 -0.00541 -0.00027 0.00037
S13 0.00134 0.00071 0.00080
S14 -0.00115 -0.00095 0.00213
S15 -0.00284 -0.00297 0.00050
S16 -0.00112 -0.00215 -0.00088
S17 0.00092 0.00011 -0.00003
S18 -0.00219 0.00354 -0.00162
S19 0.00218 -0.00159 -0.00076
S20 0.01880 -0.01064 0.00219
S21 0.00050 0.00084 -0.00014
S22 -0.00344 0.00175 -0.00472
S23 0.00113 0.00103 -0.00132
S24 -0.00325 -0.01586 0.00456
S25 -0.00072 0.00130 0.00008
S26 -0.00114 -0.00048 -0.00038
S27 -0.00255 0.00042 -0.00123
S28 0.00021 -0.00050 0.00113
S29 0.00111 -0.00008 0.00065
S30 -0.00036 -0.00141 -0.00112
S31 -0.00064 -0.00208 -0.00266
S32 -0.07508 0.01044 -0.16874
Cl1 0.00154 0.00067 0.00020
Cl2 0.00106 0.00019 -0.00013
Cl3 -0.00160 -0.00056 0.00126
Cl4 0.00176 -0.00018 0.00143
Cl5 0.00319 0.00209 -0.00022
Cl6 0.00224 0.00231 0.00839
Cl7 -0.00206 -0.00091 0.00049
Cl8 0.00234 0.00387 0.00089
Ti1 -0.00134 0.00043 -0.00028
Ti2 0.00023 0.00109 -0.00192
Ti3 0.00396 -0.00094 -0.00685
Ti4 0.00243 0.00146 0.00193
Ti5 -0.00447 -0.00096 0.00254
Ti6 -0.00294 -0.00058 0.00222
Ti7 0.01326 -0.00539 0.01027
Ti8 0.00062 -0.00062 -0.00025
V1 0.00758 0.01037 0.00960
V2 -0.00159 -0.00031 -0.00326
Nb1 -0.00163 0.00009 -0.00295
Nb2 0.00069 0.00676 0.00597
Ta1 -0.00059 0.00148 0.00120
Ta2 0.00066 0.00018 0.00025

S32 moved by -0.00508 -0.00207 -0.01396
P1 -0.00266 -0.00152 0.00209
P2 -0.05821 0.00576 -0.13575
S1 0.00194 0.00131 -0.00031
S2 -0.00238 -0.00073 0.00091
S3 -0.00035 0.00010 -0.00096
S4 0.00170 0.00036 -0.00024
S5 -0.00067 -0.00008 0.00071
S6 0.00173 0.00028 -0.00106
S7 -0.00041 0.00135 -0.00193
S8 0.00148 0.00352 -0.00252
S9 0.00027 0.00018 -0.00034
S10 0.00400 -0.00304 -0.00471
S11 -0.00011 -0.00011 -0.00080
S12 0.00433 0.00046 0.00165
S13 0.00155 0.00098 0.00047
S14 0.00112 -0.00016 -0.00405
S15 -0.00129 -0.00375 -0.00189
S16 -0.00135 -0.00024 -0.00380
S17 -0.00058 0.00002 0.00055
S18 -0.00065 -0.00180 0.00380
S19 -0.00135 0.00112 -0.00107
S20 -0.01955 0.01045 -0.00343
S21 0.00123 0.00086 -0.00029
S22 0.00222 -0.00239 0.00020
S23 0.00164 0.00140 -0.00071
S24 -0.00040 0.01484 -0.00342
S25 0.00229 0.00009 0.00002
S26 -0.00084 0.00032 0.00089
S27 0.00242 0.00112 0.00091
S28 -0.00099 0.00164 0.00000
S29 -0.00001 -0.00009 0.00169
S30 -0.00113 0.00081 -0.00212
S31 -0.00120 -0.00232 -0.00060
S32 0.07809 -0.01236 0.17774
Cl1 0.00171 0.00039 -0.00044
Cl2 0.00141 0.00084 0.00285
Cl3 -0.00065 -0.00290 -0.00023
Cl4 0.00194 0.00006 -0.00006
Cl5 0.00168 0.00008 0.00052
Cl6 0.00127 -0.00024 -0.00550
Cl7 -0.00174 -0.00100 0.00052
Cl8 0.00119 -0.00199 0.00002
Ti1 -0.00203 -0.00001 0.00104
Ti2 -0.00055 -0.00258 0.00135
Ti3 -0.00067 0.00223 0.00039
Ti4 0.00036 0.00339 0.00129
Ti5 0.00417 0.00177 -0.00197
Ti6 -0.00154 -0.00037 -0.00079
Ti7 -0.01105 0.00539 -0.01311
Ti8 0.00053 0.00111 0.00270
V1 -0.00588 -0.01125 -0.01007
V2 -0.00115 -0.00155 0.00227
Nb1 -0.00226 -0.00234 0.00018
Nb2 0.00142 -0.00952 -0.00496
Ta1 -0.00143 0.00047 -0.00053
Ta2 0.00143 -0.00037 0.00291

Cl1 moved by 0.01500 -0.00023 -0.00017
P1 -0.00262 0.00037 0.00143
P2 0.00098 0.00072 -0.00051
S1 0.00098 0.00127 -0.00132
S2 -0.00029 -0.00341 -0.00088
S3 0.01018 0.00386 -0.00505
S4 0.00158 0.00000 0.00047
S5 -0.00050 -0.00006 0.00098
S6 0.00260 0.00096 0.00036
S7 -0.00151 0.00091 0.00196
S8 0.00146 -0.00089 0.00062
S9 -0.00021 -0.00117 -0.00015
S10 -0.00140 0.00005 0.00093
S11 0.01119 -0.00500 0.00296
S12 -0.00025 -0.00011 0.00078
S13 0.00155 0.00089 0.00037
S14 -0.00009 -0.00094 -0.00108
S15 -0.00357 -0.00203 -0.00018
S16 0.00082 0.00045 -0.00251
S17 0.00020 -0.00002 0.00036
S18 -0.00147 0.00085 0.00116
S19 0.00036 -0.00043 -0.00066
S20 -0.00016 -0.00016 -0.00041
S21 0.00077 0.00076 -0.00003
S22 -0.00054 -0.00043 -0.00230
S23 0.00015 0.00221 -0.00276
S24 -0.00182 -0.00072 0.00062
S25 0.00083 0.00080 0.00006
S26 -0.00096 -0.00036 0.00035
S27 -0.00012 0.00104 -0.00014
S28 -0.00023 0.00040 0.00042
S29 0.00052 0.00012 0.00104
S30 -0.00094 -0.00037 -0.00184
S31 -0.00075 -0.00279 -0.00037
S32 -0.00076 0.00037 -0.00046
Cl1 -0.06681 -0.01378 -0.01494
Cl2 0.00130 0.00048 0.00132
Cl3 0.00290 0.00245 0.00337
Cl4 0.00202 -0.00001 0.00058
Cl5 0.00234 0.00122 0.00013
Cl6 0.00090 -0.00177 0.00096
Cl7 -0.00208 -0.00095 0.00040
Cl8 0.00117 0.00025 -0.00333
Ti1 0.00735 -0.00240 -0.00066
Ti2 -0.00247 0.00028 -0.00129
Ti3 0.01962 0.01718 -0.00867
Ti4 0.01749 0.00230 0.02403
Ti5 -0.00024 0.00028 0.00021
Ti6 -0.00179 0.00000 0.00124
Ti7 0.00116 -0.00008 -0.00149
Ti8 0.00106 0.00040 0.00152
V1 0.00151 -0.00038 -0.00006
V2 -0.00082 -0.00056 -0.00035
Nb1 -0.00352 -0.00222 0.00029
Nb2 0.00096 -0.00104 0.00047
Ta1 -0.00033 0.00015 0.00145
Ta2 0.00231 0.00108 0.00066

Cl1 moved by -0.01500 0.00023 0.00017
P1 -0.00131 0.00088 0.00186
P2 0.00037 0.00041 -0.00058
S1 0.00231 0.00111 0.00069
S2 -0.00453 0.00159 0.00344
S3 -0.01116 -0.00345 0.00383
S4 0.00155 -0.00018 0.00028
S5 -0.00106 0.00004 0.00067
S6 0.00087 -0.00140 -0.00119
S7 0.00285 0.00260 -0.00085
S8 -0.00174 -0.00134 -0.00220
S9 0.00084 0.00133 -0.00021
S10 -0.00131 -0.00009 0.00138
S11 -0.01140 0.00423 -0.00359
S12 -0.00104 0.00031 0.00133
S13 0.00133 0.00078 0.00091
S14 0.00010 -0.00016 -0.00099
S15 -0.00050 -0.00469 -0.00117
S16 -0.00334 -0.00290 -0.00216
S17 0.00015 0.00015 0.00016
S18 -0.00138 0.00089 0.00109
S19 0.00051 -0.00010 -0.00115
S20 -0.00010 -0.00024 -0.00057
S21 0.00096 0.00093 -0.00040
S22 -0.00067 -0.00026 -0.00224
S23 0.00262 0.00023 0.00068
S24 -0.00175 -0.00040 0.00065
S25 0.00073 0.00058 0.00002
S26 -0.00103 0.00018 0.00015
S27 0.00004 0.00049 -0.00019
S28 -0.00057 0.00072 0.00074
S29 0.00061 -0.00027 0.00131
S30 -0.00055 -0.00025 -0.00139
S31 -0.00103 -0.00162 -0.00294
S32 -0.00067 0.00046 -0.00031
Cl1 0.06922 0.01476 0.01455
Cl2 0.00117 0.00055 0.00140
Cl3 -0.00508 -0.00577 -0.00214
Cl4 0.00165 -0.00011 0.00084
Cl5 0.00254 0.00092 0.00017
Cl6 0.00267 0.00384 0.00197
Cl7 -0.00170 -0.00102 0.00059
Cl8 0.00242 0.00163 0.00425
Ti1 -0.01003 0.00234 0.00101
Ti2 0.00219 -0.00178 0.00070
Ti3 -0.01654 -0.01538 0.00210
Ti4 -0.01489 0.00259 -0.02020
Ti5 -0.00015 0.00047 0.00036
Ti6 -0.00265 -0.00090 0.00020
Ti7 0.00120 -0.00015 -0.00181
Ti8 0.00012 0.00011 0.00095
V1 0.00015 -0.00034 -0.00048
V2 -0.00195 -0.00130 -0.00063
Nb1 -0.00031 0.00004 -0.00310
Nb2 0.00113 -0.00157 0.00058
Ta1 -0.00164 0.00177 -0.00079
Ta2 -0.00020 -0.00126 0.00246

Cl1 moved by 0.00504 0.01413 -0.00017
P1 -0.00199 0.00045 0.00094
P2 0.00103 -0.00014 -0.00135
S1 0.00047 0.00060 0.00132
S2 -0.00260 -0.00159 0.00117
S3 0.00660 0.00088 -0.00407
S4 0.00120 -0.00020 0.00052
S5 -0.00171 -0.00027 0.00159
S6 0.00151 -0.00005 -0.00010
S7 0.00002 0.00465 -0.00567
S8 0.00071 -0.00141 -0.00013
S9 -0.00413 0.00641 0.00066
S10 -0.00086 -0.00018 0.00092
S11 -0.00287 0.00041 -0.00065
S12 -0.00031 -0.00006 0.00089
S13 0.00003 0.00239 0.00145
S14 -0.00063 -0.00066 -0.00086
S15 -0.00076 0.00328 -0.00369
S16 0.00114 0.00106 -0.00227
S17 0.00022 0.00039 -0.00031
S18 -0.00133 0.00092 0.00097
S19 0.00001 0.00007 -0.00127
S20 -0.00029 0.00024 -0.00042
S21 0.00099 0.00113 -0.00032
S22 -0.00080 -0.00020 -0.00219
S23 -0.00020 0.00545 -0.00764
S24 -0.00192 -0.00034 0.00086
S25 0.00080 0.00043 0.00025
S26 -0.00138 0.00001 0.00033
S27 0.00018 0.00024 -0.00061
S28 -0.00058 0.00100 0.00050
S29 0.00059 -0.00029 0.00089
S30 -0.00072 -0.00018 -0.00162
S31 -0.00130 -0.00344 -0.00160
S32 -0.00075 0.00049 -0.00027
Cl1 -0.03641 -0.07607 0.00342
Cl2 0.00136 0.00023 0.00132
Cl3 0.00581 0.00315 0.00686
Cl4 0.00094 0.00053 0.00117
Cl5 0.00248 0.00139 -0.00064
Cl6 0.00027 0.00479 0.00227
Cl7 -0.00200 -0.00017 -0.00082
Cl8 0.00221 0.00076 0.00120
Ti1 0.00663 0.00412 -0.00387
Ti2 -0.00194 0.00017 -0.00077
Ti3 0.01971 0.03496 -0.00744
Ti4 0.00746 0.00964 0.00857
Ti5 -0.00009 0.00027 0.00084
Ti6 -0.00184 -0.00011 0.00304
Ti7 0.00119 -0.00037 -0.00152
Ti8 0.00241 -0.00172 0.00455
V1 0.00082 -0.00007 -0.00041
V2 -0.00124 -0.00236 -0.00050
Nb1 -0.00197 -0.00042 -0.00155
Nb2 0.00141 -0.00213 0.00074
Ta1 -0.00028 0.00389 0.00163
Ta2 0.00272 -0.00199 0.00372

Cl1 moved by -0.00504 -0.01413 0.00017
P1 -0.00191 0.00078 0.00237
P2 0.00034 0.00128 0.00025
S1 0.00284 0.00174 -0.00200
S2 -0.00212 -0.00032 0.00128
S3 -0.00768 -0.00060 0.00304
S4 0.00196 0.00006 0.00022
S5 0.00014 0.00028 0.00003
S6 0.00205 -0.00036 -0.00075
S7 0.00126 -0.00100 0.00668
S8 -0.00098 -0.00080 -0.00137
S9 0.00494 -0.00656 -0.00111
S10 -0.00185 0.00003 0.00130
S11 0.00233 -0.00091 -0.00013
S12 -0.00097 0.00028 0.00127
S13 0.00288 -0.00078 -0.00014
S14 0.00054 -0.00050 -0.00126
S15 -0.00326 -0.00985 0.00227
S16 -0.00370 -0.00352 -0.00242
S17 0.00014 -0.00027 0.00082
S18 -0.00153 0.00078 0.00128
S19 0.00087 -0.00056 -0.00054
S20 0.00005 -0.00063 -0.00053
S21 0.00073 0.00058 -0.00013
S22 -0.00042 -0.00053 -0.00235
S23 0.00304 -0.00302 0.00578
S24 -0.00165 -0.00078 0.00041
S25 0.00077 0.00093 -0.00017
S26 -0.00061 -0.00019 0.00016
S27 -0.00021 0.00127 0.00031
S28 -0.00022 0.00014 0.00066
S29 0.00053 0.00011 0.00146
S30 -0.00079 -0.00044 -0.00160
S31 -0.00043 -0.00102 -0.00174
S32 -0.00073 0.00037 -0.00048
Cl1 0.03812 0.07434 -0.00281
Cl2 0.00115 0.00072 0.00137
Cl3 -0.00786 -0.00651 -0.00559
Cl4 0.00277 -0.00067 0.00018
Cl5 0.00238 0.00077 0.00096
Cl6 0.00322 -0.00263 0.00066
Cl7 -0.00180 -0.00173 0.00185
Cl8 0.00141 0.00108 -0.00035
Ti1 -0.01004 -0.00385 0.00462
Ti2 0.00168 -0.00151 0.00011
Ti3 -0.01505 -0.03051 0.00022
Ti4 -0.00488 -0.00484 -0.00544
Ti5 -0.00036 0.00051 -0.00025
Ti6 -0.00273 -0.00084 -0.00158
Ti7 0.00124 0.00013 -0.00162
Ti8 -0.00135 0.00219 -0.00207
V1 0.00089 -0.00068 -0.00015
V2 -0.00148 0.00046 -0.00051
Nb1 -0.00189 -0.00178 -0.00125
Nb2 0.00069 -0.00047 0.00032
Ta1 -0.00175 -0.00194 -0.00094
Ta2 -0.00068 0.00178 -0.00059

Cl1 moved by 0.00508 0.00207 0.01396
P1 -0.00219 -0.00009 0.00121
P2 0.00085 -0.00056 -0.00117
S1 -0.00269 0.00277 0.00528
S2 -0.00300 -0.00124 0.00088
S3 -0.00391 -0.00032 0.00015
S4 0.00119 0.00002 0.00005
S5 -0.00213 0.00098 0.00229
S6 0.00155 0.00036 -0.00036
S7 -0.00111 -0.00372 0.00558
S8 0.00179 -0.00059 0.00135
S9 -0.00127 0.00190 -0.00140
S10 -0.00165 -0.00002 0.00104
S11 0.00750 -0.00439 0.00013
S12 -0.00098 0.00019 0.00162
S13 0.00030 0.00173 0.00021
S14 -0.00013 -0.00054 -0.00094
S15 -0.00229 -0.00439 -0.00125
S16 -0.00008 -0.00050 -0.00269
S17 0.00015 0.00021 -0.00007
S18 -0.00144 0.00067 0.00119
S19 0.00073 -0.00091 -0.00146
S20 -0.00021 -0.00006 -0.00021
S21 0.00086 0.00050 -0.00030
S22 -0.00079 -0.00031 -0.00211
S23 0.00117 -0.00496 0.00196
S24 -0.00183 -0.00038 0.00066
S25 0.00081 0.00023 0.00048
S26 -0.00021 -0.00045 -0.00010
S27 -0.00043 0.00055 0.00039
S28 -0.00021 0.00051 0.00043
S29 0.00073 -0.00020 0.00141
S30 -0.00187 0.00002 -0.00165
S31 0.00176 -0.00481 0.00740
S32 -0.00094 0.00080 -0.00004
Cl1 -0.03907 -0.00742 -0.08072
Cl2 0.00015 0.00101 0.00206
Cl3 0.00547 0.00511 0.00290
Cl4 0.00210 -0.00013 0.00029
Cl5 0.00241 0.00043 0.00059
Cl6 0.00194 0.00133 0.00085
Cl7 -0.00208 -0.00218 0.00192
Cl8 -0.00053 0.00365 0.00673
Ti1 0.00897 -0.00476 0.00461
Ti2 0.00030 -0.00079 0.00015
Ti3 0.00773 0.00910 0.00247
Ti4 0.01982 0.00471 0.04010
Ti5 -0.00002 0.00088 0.00006
Ti6 -0.00005 0.00353 -0.00182
Ti7 0.00180 -0.00004 -0.00213
Ti8 0.00067 0.00269 0.00074
V1 0.00074 -0.00078 -0.00196
V2 -0.00121 -0.00102 -0.00016
Nb1 -0.00304 -0.00162 0.00025
Nb2 0.00103 -0.00131 0.00029
Ta1 0.00052 0.00296 -0.00184
Ta2 0.00232 0.00168 0.00473

Cl1 moved by -0.00508 -0.00207 -0.01396
P1 -0.00174 0.00135 0.00205
P2 0.00051 0.00168 0.00008
S1 0.00614 -0.00052 -0.00616
S2 -0.00173 -0.00068 0.00159
S3 0.00261 0.00058 -0.00122
S4 0.00198 -0.00018 0.00069
S5 0.00058 -0.00099 -0.00071
S6 0.00202 -0.00076 -0.00046
S7 0.00250 0.00734 -0.00462
S8 -0.00213 -0.00163 -0.00292
S9 0.00192 -0.00181 0.00103
S10 -0.00107 -0.00008 0.00122
S11 -0.00787 0.00372 -0.00087
S12 -0.00030 0.00002 0.00052
S13 0.00258 -0.00007 0.00109
S14 0.00008 -0.00059 -0.00115
S15 -0.00179 -0.00232 -0.00009
S16 -0.00237 -0.00190 -0.00196
S17 0.00021 -0.00009 0.00057
S18 -0.00143 0.00105 0.00107
S19 0.00015 0.00041 -0.00035
S20 -0.00002 -0.00034 -0.00075
S21 0.00085 0.00120 -0.00015
S22 -0.00041 -0.00040 -0.00242
S23 0.00157 0.00733 -0.00401
S24 -0.00173 -0.00073 0.00061
S25 0.00075 0.00113 -0.00041
S26 -0.00177 0.00027 0.00059
S27 0.00034 0.00092 -0.00071
S28 -0.00058 0.00062 0.00073
S29 0.00038 0.00002 0.00095
S30 0.00035 -0.00063 -0.00158
S31 -0.00342 0.00037 -0.01049
S32 -0.00051 0.00005 -0.00071
Cl1 0.04044 0.00883 0.07704
Cl2 0.00234 -0.00001 0.00066
Cl3 -0.00749 -0.00831 -0.00168
Cl4 0.00155 0.00002 0.00119
Cl5 0.00246 0.00170 -0.00024
Cl6 0.00161 0.00073 0.00208
Cl7 -0.00169 0.00019 -0.00092
Cl8 0.00403 -0.00171 -0.00567
Ti1 -0.01229 0.00511 -0.00405
Ti2 -0.00053 -0.00064 -0.00081
Ti3 -0.00470 -0.00778 -0.00885
Ti4 -0.01557 0.00004 -0.03332
Ti5 -0.00040 -0.00011 0.00051
Ti6 -0.00442 -0.00438 0.00326
Ti7 0.00061 -0.00021 -0.00109
Ti8 0.00052 -0.00220 0.00169
V1 0.00094 0.00004 0.00138
V2 -0.00156 -0.00085 -0.00081
Nb1 -0.00084 -0.00060 -0.00304
Nb2 0.00106 -0.00131 0.00075
Ta1 -0.00248 -0.00104 0.00248
Ta2 -0.00023 -0.00185 -0.00157

Cl2 moved by 0.01500 -0.00023 -0.00017
P1 0.00311 0.00061 0.00888
P2 0.00070 0.00056 -0.00039
S1 0.00217 -0.00028 -0.00163
S2 -0.00258 -0.00100 0.00120
S3 -0.00054 -0.00011 -0.00068
S4 0.00058 0.00081 -0.00002
S5 0.00149 0.00002 0.00065
S6 0.00168 -0.00011 -0.00044
S7 0.00055 0.00134 0.00033
S8 0.00048 -0.00076 -0.00012
S9 0.00046 0.00017 -0.00058
S10 -0.00132 0.00000 0.00110
S11 0.00031 -0.00094 -0.00127
S12 -0.00159 -0.00212 0.00081
S13 0.00128 0.00094 0.00042
S14 -0.00001 -0.00067 -0.00107
S15 -0.00231 -0.00320 -0.00085
S16 -0.00130 -0.00069 -0.00162
S17 0.00049 0.00014 0.00019
S18 0.00078 0.00294 0.00138
S19 0.00380 -0.00302 -0.00270
S20 0.00015 0.00002 -0.00032
S21 0.00087 0.00037 -0.00041
S22 -0.00152 -0.00036 -0.00227
S23 0.00115 0.00274 -0.00526
S24 -0.00183 -0.00066 0.00047
S25 0.00090 0.00064 0.00033
S26 0.00171 0.00032 0.00201
S27 0.00015 0.00029 0.00000
S28 0.00006 0.00078 0.00052
S29 0.00048 -0.00013 0.00111
S30 -0.00303 0.00037 -0.00156
S31 0.00807 0.00440 -0.01146
S32 -0.00203 0.00069 -0.00011
Cl1 0.00165 0.00064 -0.00137
Cl2 -0.08657 0.00212 0.02174
Cl3 -0.00130 -0.00089 -0.00071
Cl4 0.00091 0.00058 0.00008
Cl5 0.00196 -0.00123 0.00143
Cl6 0.00171 0.00112 0.00136
Cl7 0.00049 -0.00168 0.00254
Cl8 -0.00094 0.00052 0.00295
Ti1 -0.00185 -0.00009 0.00217
Ti2 0.00025 -0.00093 0.00063
Ti3 0.00184 0.00049 -0.00211
Ti4 0.00527 0.00041 0.00685
Ti5 -0.00058 0.00137 -0.00003
Ti6 0.04555 -0.02196 -0.01654
Ti7 0.00150 -0.00034 -0.00206
Ti8 0.00169 0.00054 0.00002
V1 0.01982 0.01680 -0.00519
V2 -0.00118 -0.00064 0.00001
Nb1 -0.00181 -0.00184 -0.00177
Nb2 -0.00124 -0.00187 -0.00026
Ta1 -0.00111 0.00261 -0.00016
Ta2 0.00065 0.00020 0.00378

Cl2 moved by -0.01500 0.00023 0.00017
P1 -0.00702 0.00073 -0.00539
P2 0.00065 0.00057 -0.00072
S1 0.00110 0.00268 0.00098
S2 -0.00215 -0.00092 0.00127
S3 -0.00058 0.00040 -0.00034
S4 0.00258 -0.00098 0.00076
S5 -0.00315 -0.00001 0.00101
S6 0.00187 -0.00031 -0.00041
S7 0.00075 0.00228 0.00080
S8 -0.00073 -0.00148 -0.00140
S9 0.00020 -0.00011 0.00021
S10 -0.00138 -0.00011 0.00114
S11 -0.00073 0.00030 0.00052
S12 0.00031 0.00229 0.00132
S13 0.00161 0.00072 0.00087
S14 -0.00005 -0.00048 -0.00104
S15 -0.00178 -0.00349 -0.00053
S16 -0.00116 -0.00172 -0.00315
S17 -0.00012 0.00000 0.00031
S18 -0.00370 -0.00129 0.00086
S19 -0.00289 0.00252 0.00096
S20 -0.00041 -0.00042 -0.00064
S21 0.00086 0.00132 -0.00003
S22 0.00035 -0.00036 -0.00226
S23 0.00157 -0.00010 0.00310
S24 -0.00174 -0.00045 0.00080
S25 0.00067 0.00074 -0.00024
S26 -0.00372 -0.00055 -0.00157
S27 -0.00019 0.00125 -0.00031
S28 -0.00086 0.00035 0.00063
S29 0.00065 -0.00004 0.00123
S30 0.00153 -0.00096 -0.00167
S31 -0.00966 -0.00848 0.00778
S32 0.00056 0.00014 -0.00064
Cl1 0.00159 0.00043 0.00109
Cl2 0.08630 -0.00028 -0.01758
Cl3 -0.00092 -0.00253 0.00170
Cl4 0.00280 -0.00068 0.00126
Cl5 0.00286 0.00340 -0.00100
Cl6 0.00182 0.00100 0.00155
Cl7 -0.00420 -0.00018 -0.00159
Cl8 0.00442 0.00135 -0.00183
Ti1 -0.00156 0.00054 -0.00144
Ti2 -0.00057 -0.00042 -0.00125
Ti3 0.00144 0.00081 -0.00433
Ti4 -0.00227 0.00434 -0.00336
Ti5 0.00011 -0.00060 0.00062
Ti6 -0.04761 0.01910 0.01662
Ti7 0.00090 0.00012 -0.00113
Ti8 -0.00062 -0.00013 0.00238
V1 -0.01791 -0.01687 0.00451
V2 -0.00155 -0.00126 -0.00099
Nb1 -0.00212 -0.00032 -0.00098
Nb2 0.00338 -0.00072 0.00129
Ta1 -0.00092 -0.00073 0.00087
Ta2 0.00140 -0.00040 -0.00062

Cl2 moved by 0.00504 0.01413 -0.00017
P1 -0.00078 0.00188 0.00294
P2 0.00112 -0.00031 0.00077
S1 0.00123 0.00105 -0.00020
S2 -0.00267 -0.00108 0.00129
S3 -0.00079 0.00013 -0.00048
S4 0.00141 0.00004 0.00035
S5 -0.00055 -0.00022 0.00070
S6 0.00170 -0.00016 -0.00018
S7 0.00061 0.00232 0.00017
S8 0.00060 -0.00019 0.00212
S9 0.00016 -0.00004 -0.00024
S10 -0.00154 -0.00029 0.00087
S11 -0.00047 -0.00041 -0.00034
S12 -0.00109 0.00393 0.00221
S13 0.00135 0.00083 0.00087
S14 -0.00010 -0.00045 -0.00109
S15 -0.00216 -0.00307 -0.00114
S16 -0.00149 -0.00086 -0.00098
S17 -0.00006 -0.00019 0.00021
S18 0.00124 0.00413 0.00108
S19 -0.00071 -0.00001 -0.00092
S20 0.00003 0.00006 -0.00045
S21 0.00064 0.00104 -0.00015
S22 -0.00122 0.00011 -0.00260
S23 -0.00021 -0.00026 0.00241
S24 -0.00187 0.00003 0.00025
S25 0.00038 0.00073 -0.00013
S26 -0.00015 0.00021 0.00122
S27 -0.00067 0.00124 -0.00020
S28 -0.00051 0.00032 0.00086
S29 0.00061 0.00005 0.00131
S30 -0.00149 -0.00013 -0.00118
S31 0.00289 -0.00620 -0.00425
S32 -0.00059 0.00273 -0.00117
Cl1 0.00159 0.00033 -0.00001
Cl2 -0.02831 -0.06168 0.01014
Cl3 -0.00101 -0.00187 0.00110
Cl4 0.00106 0.00110 -0.00229
Cl5 -0.00112 0.00774 0.00098
Cl6 0.00179 0.00132 0.00118
Cl7 -0.00345 -0.00266 -0.00034
Cl8 0.00291 0.00400 -0.00730
Ti1 -0.00170 0.00056 0.00038
Ti2 0.00081 -0.00125 -0.00137
Ti3 0.00160 0.00015 -0.00296
Ti4 -0.00046 0.00569 0.00131
Ti5 0.00171 -0.00055 -0.00072
Ti6 0.00522 0.00814 -0.00073
Ti7 0.00123 -0.00263 -0.00075
Ti8 0.00185 -0.00088 0.00374
V1 0.02045 0.03753 -0.00592
V2 -0.00103 -0.00048 0.00000
Nb1 -0.00063 -0.00100 -0.00244
Nb2 0.00031 -0.00148 0.00025
Ta1 0.00011 0.00066 0.00069
Ta2 0.00226 0.00029 0.00117

Cl2 moved by -0.00504 -0.01413 0.00017
P1 -0.00315 -0.00059 0.00036
P2 0.00027 0.00144 -0.00183
S1 0.00209 0.00128 -0.00049
S2 -0.00206 -0.00083 0.00118
S3 -0.00034 0.00015 -0.00053
S4 0.00173 -0.00020 0.00040
S5 -0.00100 0.00020 0.00094
S6 0.00185 -0.00027 -0.00065
S7 0.00070 0.00130 0.00096
S8 -0.00083 -0.00201 -0.00358
S9 0.00051 0.00011 -0.00013
S10 -0.00117 0.00019 0.00140
S11 0.00004 -0.00018 -0.00039
S12 -0.00021 -0.00369 -0.00005
S13 0.00154 0.00085 0.00043
S14 0.00007 -0.00068 -0.00100
S15 -0.00189 -0.00364 -0.00021
S16 -0.00098 -0.00154 -0.00377
S17 0.00042 0.00032 0.00031
S18 -0.00422 -0.00254 0.00116
S19 0.00153 -0.00044 -0.00078
S20 -0.00031 -0.00045 -0.00051
S21 0.00110 0.00067 -0.00029
S22 0.00002 -0.00083 -0.00194
S23 0.00300 0.00277 -0.00447
S24 -0.00170 -0.00114 0.00102
S25 0.00119 0.00065 0.00021
S26 -0.00183 -0.00040 -0.00073
S27 0.00062 0.00030 -0.00011
S28 -0.00029 0.00081 0.00029
S29 0.00052 -0.00022 0.00104
S30 -0.00003 -0.00047 -0.00205
S31 -0.00452 0.00184 0.00084
S32 -0.00086 -0.00184 0.00038
Cl1 0.00163 0.00074 -0.00029
Cl2 0.02966 0.05938 -0.00707
Cl3 -0.00119 -0.00156 0.00000
Cl4 0.00266 -0.00128 0.00370
Cl5 0.00609 -0.00581 -0.00065
Cl6 0.00173 0.00078 0.00174
Cl7 -0.00039 0.00077 0.00130
Cl8 0.00066 -0.00213 0.00808
Ti1 -0.00171 -0.00009 0.00040
Ti2 -0.00111 -0.00015 0.00073
Ti3 0.00168 0.00115 -0.00352
Ti4 0.00315 -0.00081 0.00204
Ti5 -0.00219 0.00132 0.00135
Ti6 -0.01019 -0.00904 0.00240
Ti7 0.00117 0.00240 -0.00248
Ti8 -0.00084 0.00132 -0.00135
V1 -0.01708 -0.03497 0.00484
V2 -0.00170 -0.00142 -0.00100
Nb1 -0.00328 -0.00116 -0.00034
Nb2 0.00182 -0.00114 0.00081
Ta1 -0.00212 0.00127 0.00001
Ta2 -0.00025 -0.00049 0.00192

Cl2 moved by 0.00508 0.00207 0.01396
P1 0.00343 -0.00262 0.00951
P2 0.00118 0.00133 0.00016
S1 0.00135 0.00121 -0.00039
S2 -0.00281 -0.00104 0.00150
S3 -0.00083 0.00015 -0.00061
S4 0.00136 0.00003 -0.00046
S5 -0.00061 -0.00014 0.00067
S6 0.00180 0.00028 -0.00018
S7 0.00073 0.00191 0.00029
S8 0.00079 0.00173 0.00016
S9 -0.00010 0.00009 -0.00015
S10 -0.00141 -0.00016 0.00127
S11 -0.00078 -0.00050 -0.00027
S12 -0.00061 0.00146 0.00111
S13 0.00148 0.00081 0.00094
S14 -0.00004 -0.00030 -0.00111
S15 -0.00197 -0.00324 -0.00086
S16 -0.00140 0.00131 0.00483
S17 0.00012 -0.00012 0.00020
S18 -0.00056 0.00199 0.00090
S19 -0.00173 0.00019 -0.00123
S20 -0.00022 -0.00010 -0.00043
S21 0.00070 0.00110 -0.00026
S22 -0.00076 -0.00023 -0.00235
S23 -0.00204 0.00351 0.00260
S24 -0.00189 -0.00070 0.00040
S25 0.00062 0.00062 -0.00012
S26 0.00095 0.00160 0.00387
S27 -0.00032 0.00083 -0.00028
S28 -0.00054 0.00000 0.00140
S29 0.00043 0.00009 0.00127
S30 -0.00108 -0.00087 -0.00075
S31 -0.00379 -0.00401 -0.00305
S32 -0.00108 0.00043 -0.00186
Cl1 0.00152 0.00056 0.00024
Cl2 -0.01007 -0.00670 -0.03680
Cl3 -0.00127 -0.00184 0.00087
Cl4 0.00207 -0.00090 0.00181
Cl5 0.00177 0.00286 0.00018
Cl6 0.00170 0.00082 0.00160
Cl7 -0.00105 -0.00289 -0.00033
Cl8 0.00051 -0.00529 0.00548
Ti1 -0.00134 0.00036 0.00021
Ti2 0.00101 -0.00183 -0.00087
Ti3 0.00159 0.00065 -0.00334
Ti4 0.00212 0.00297 0.00035
Ti5 0.00027 0.00007 0.00002
Ti6 0.00067 0.00274 0.01021
Ti7 0.00094 -0.00101 -0.00125
Ti8 0.00077 0.00027 0.00250
V1 0.00521 0.00613 0.00465
V2 -0.00125 -0.00008 -0.00075
Nb1 0.00200 -0.00267 -0.00405
Nb2 0.00039 -0.00139 0.00041
Ta1 -0.00053 0.00083 0.00073
Ta2 0.00263 -0.00030 0.00145

Cl2 moved by -0.00508 -0.00207 -0.01396
P1 -0.00720 0.00385 -0.00589
P2 0.00018 -0.00017 -0.00124
S1 0.00195 0.00111 -0.00030
S2 -0.00193 -0.00087 0.00099
S3 -0.00038 0.00015 -0.00046
S4 0.00181 -0.00022 0.00116
S5 -0.00092 0.00013 0.00096
S6 0.00176 -0.00068 -0.00064
S7 0.00063 0.00169 0.00070
S8 -0.00099 -0.00388 -0.00168
S9 0.00075 -0.00001 -0.00023
S10 -0.00130 0.00012 0.00105
S11 0.00032 -0.00010 -0.00045
S12 -0.00067 -0.00129 0.00100
S13 0.00142 0.00085 0.00035
S14 0.00005 -0.00079 -0.00095
S15 -0.00213 -0.00331 -0.00062
S16 -0.00106 -0.00365 -0.00926
S17 0.00022 0.00024 0.00031
S18 -0.00230 -0.00025 0.00136
S19 0.00257 -0.00067 -0.00039
S20 -0.00002 -0.00031 -0.00056
S21 0.00101 0.00060 -0.00018
S22 -0.00043 -0.00048 -0.00219
S23 0.00491 -0.00104 -0.00464
S24 -0.00168 -0.00041 0.00087
S25 0.00092 0.00074 0.00019
S26 -0.00309 -0.00178 -0.00352
S27 0.00020 0.00063 -0.00005
S28 -0.00028 0.00111 -0.00019
S29 0.00069 -0.00026 0.00109
S30 -0.00042 0.00023 -0.00246
S31 0.00169 -0.00044 -0.00038
S32 -0.00034 0.00038 0.00109
Cl1 0.00164 0.00055 -0.00051
Cl2 0.01261 0.00765 0.03917
Cl3 -0.00097 -0.00158 0.00023
Cl4 0.00156 0.00076 -0.00032
Cl5 0.00313 -0.00070 0.00024
Cl6 0.00187 0.00126 0.00135
Cl7 -0.00281 0.00076 0.00119
Cl8 0.00308 0.00729 -0.00470
Ti1 -0.00205 0.00008 0.00056
Ti2 -0.00132 0.00030 0.00025
Ti3 0.00159 0.00064 -0.00300
Ti4 0.00066 0.00196 0.00284
Ti5 -0.00068 0.00071 0.00053
Ti6 -0.00500 -0.00375 -0.00870
Ti7 0.00143 0.00078 -0.00207
Ti8 0.00044 0.00012 0.00007
V1 -0.00360 -0.00681 -0.00520
V2 -0.00151 -0.00176 -0.00021
Nb1 -0.00577 0.00042 0.00125
Nb2 0.00170 -0.00119 0.00060
Ta1 -0.00139 0.00109 -0.00004
Ta2 -0.00053 0.00018 0.00165

Cl3 moved by 0.01500 -0.00023 -0.00017
P1 -0.00188 0.00070 0.00167
P2 0.01168 -0.00429 -0.00416
S1 0.00143 0.00090 -0.00041
S2 0.00028 -0.00413 -0.00096
S3 -0.00228 -0.00015 -0.00339
S4 0.00136 -0.00028 0.00021
S5 -0.00089 0.00013 0.00085
S6 0.00698 0.00027 -0.00063
S7 0.00061 0.00146 0.00526
S8 -0.00001 -0.00129 -0.00124
S9 0.00014 -0.00007 -0.00043
S10 -0.00160 0.00009 0.00114
S11 -0.00122 -0.00286 -0.00030
S12 -0.00075 0.00006 0.00041
S13 0.00131 0.00089 0.00070
S14 0.00008 -0.00049 -0.00087
S15 -0.00338 -0.00410 -0.00081
S16 -0.00118 -0.00186 -0.00235
S17 0.00094 0.00116 0.00006
S18 -0.00125 0.00082 0.00091
S19 0.00060 -0.00053 -0.00069
S20 0.00145 -0.00310 -0.00285
S21 0.00005 0.00101 -0.00007
S22 -0.00084 -0.00048 -0.00266
S23 0.00120 0.00388 -0.00098
S24 -0.00320 -0.00091 0.00122
S25 0.00131 0.00064 0.00093
S26 -0.00132 -0.00065 0.00017
S27 -0.00023 0.00097 -0.00021
S28 -0.00042 -0.00030 0.00090
S29 -0.00019 0.00008 0.00138
S30 -0.00085 -0.00026 -0.00145
S31 -0.00145 -0.00326 -0.00147
S32 -0.00206 0.00102 -0.00054
Cl1 0.00557 0.00623 0.00431
Cl2 0.00109 0.00065 0.00126
Cl3 -0.06455 -0.01397 -0.01435
Cl4 0.00195 -0.00022 0.00062
Cl5 0.00224 0.00081 0.00026
Cl6 0.00476 -0.00153 0.00178
Cl7 -0.00192 -0.00122 0.00057
Cl8 0.00447 0.00127 -0.00222
Ti1 -0.00031 -0.00006 0.00022
Ti2 0.00017 -0.00077 0.00182
Ti3 0.02140 0.00037 0.01757
Ti4 0.01692 0.02019 -0.00200
Ti5 -0.00089 0.00004 -0.00002
Ti6 -0.00181 0.00024 0.00133
Ti7 0.00168 -0.00055 -0.00059
Ti8 0.00103 0.00148 0.00091
V1 0.00138 -0.00033 0.00008
V2 -0.00071 -0.00020 -0.00055
Nb1 -0.00160 0.00110 -0.00177
Nb2 0.00186 0.00137 0.00034
Ta1 0.00057 0.00019 0.00035
Ta2 0.00231 -0.00014 0.00080

Cl3 moved by -0.01500 0.00023 0.00017
P1 -0.00204 0.00055 0.00162
P2 -0.01047 0.00568 0.00330
S1 0.00188 0.00140 -0.00028
S2 -0.00487 0.00210 0.00336
S3 0.00107 0.00047 0.00237
S4 0.00178 0.00011 0.00053
S5 -0.00067 -0.00011 0.00078
S6 -0.00321 -0.00070 -0.00023
S7 0.00069 0.00212 -0.00424
S8 -0.00023 -0.00094 -0.00029
S9 0.00052 0.00013 0.00002
S10 -0.00110 -0.00016 0.00115
S11 0.00078 0.00232 -0.00043
S12 -0.00053 0.00013 0.00170
S13 0.00158 0.00077 0.00063
S14 -0.00011 -0.00062 -0.00121
S15 -0.00071 -0.00259 -0.00052
S16 -0.00128 -0.00056 -0.00233
S17 -0.00057 -0.00101 0.00044
S18 -0.00161 0.00092 0.00134
S19 0.00029 0.00004 -0.00109
S20 -0.00169 0.00270 0.00187
S21 0.00166 0.00070 -0.00037
S22 -0.00035 -0.00022 -0.00188
S23 0.00161 -0.00136 -0.00107
S24 -0.00035 -0.00022 0.00004
S25 0.00027 0.00072 -0.00083
S26 -0.00068 0.00048 0.00033
S27 0.00013 0.00051 -0.00011
S28 -0.00038 0.00143 0.00027
S29 0.00130 -0.00025 0.00099
S30 -0.00065 -0.00036 -0.00178
S31 -0.00037 -0.00116 -0.00189
S32 0.00064 -0.00020 -0.00026
Cl1 -0.00242 -0.00522 -0.00466
Cl2 0.00142 0.00033 0.00145
Cl3 0.06259 0.01101 0.01604
Cl4 0.00171 0.00009 0.00082
Cl5 0.00262 0.00134 0.00008
Cl6 -0.00135 0.00372 0.00111
Cl7 -0.00187 -0.00075 0.00043
Cl8 -0.00098 0.00057 0.00320
Ti1 -0.00311 0.00049 0.00055
Ti2 -0.00044 -0.00068 -0.00240
Ti3 -0.01825 0.00106 -0.02489
Ti4 -0.01430 -0.01602 0.00549
Ti5 0.00044 0.00072 0.00059
Ti6 -0.00267 -0.00119 0.00015
Ti7 0.00070 0.00031 -0.00264
Ti8 0.00010 -0.00100 0.00154
V1 0.00031 -0.00039 -0.00061
V2 -0.00206 -0.00167 -0.00044
Nb1 -0.00226 -0.00325 -0.00104
Nb2 0.00023 -0.00398 0.00070
Ta1 -0.00252 0.00174 0.00032
Ta2 -0.00021 -0.00005 0.00233

Cl3 moved by 0.00504 0.01413 -0.00017
P1 -0.00196 0.00046 0.00183
P2 -0.00185 -0.00103 -0.00269
S1 0.00145 0.00085 -0.00033
S2 -0.00235 -0.00210 0.00121
S3 -0.00069 -0.00037 0.00079
S4 0.00162 -0.00015 0.00027
S5 -0.00087 -0.00004 0.00102
S6 0.00119 0.00045 -0.00026
S7 -0.00013 0.00066 -0.00093
S8 0.00016 -0.00126 -0.00099
S9 0.00013 -0.00007 -0.00039
S10 -0.00114 0.00000 0.00099
S11 -0.00115 0.00607 0.00098
S12 -0.00050 -0.00019 0.00103
S13 0.00136 0.00105 0.00111
S14 -0.00052 -0.00054 -0.00083
S15 -0.00348 0.00157 -0.00812
S16 -0.00116 -0.00130 -0.00239
S17 0.00165 0.00253 -0.00025
S18 -0.00163 0.00097 0.00134
S19 -0.00016 0.00062 -0.00074
S20 -0.00228 0.00382 0.00233
S21 0.00022 0.00138 -0.00025
S22 -0.00031 -0.00007 -0.00187
S23 0.00405 0.00859 -0.00389
S24 -0.00091 -0.00104 0.00007
S25 0.00126 0.00050 0.00072
S26 -0.00135 0.00068 0.00058
S27 -0.00010 0.00032 -0.00019
S28 -0.00078 0.00128 0.00009
S29 0.00026 0.00004 0.00117
S30 -0.00007 -0.00021 -0.00199
S31 -0.00051 0.00169 -0.00792
S32 0.00036 0.00005 0.00029
Cl1 0.00677 0.00586 0.00610
Cl2 0.00199 0.00008 0.00095
Cl3 -0.03427 -0.07042 0.00328
Cl4 0.00121 0.00028 0.00107
Cl5 0.00222 0.00195 -0.00108
Cl6 0.00048 0.00125 0.00136
Cl7 -0.00191 -0.00018 -0.00077
Cl8 0.00465 -0.00045 -0.00187
Ti1 -0.00037 -0.00019 -0.00091
Ti2 -0.00011 -0.00038 -0.00001
Ti3 0.00956 0.00882 0.00693
Ti4 0.01972 0.04050 -0.00279
Ti5 0.00040 0.00018 0.00056
Ti6 -0.00282 -0.00326 0.00373
Ti7 0.00104 -0.00019 -0.00285
Ti8 0.00195 -0.00040 0.00423
V1 0.00087 0.00041 0.00037
V2 -0.00077 -0.00210 -0.00075
Nb1 -0.00057 -0.00086 -0.00184
Nb2 0.00004 -0.00520 0.00093
Ta1 -0.00110 0.00198 -0.00007
Ta2 0.00123 -0.00289 0.00167

Cl3 moved by -0.00504 -0.01413 0.00017
P1 -0.00197 0.00079 0.00145
P2 0.00334 0.00210 0.00154
S1 0.00185 0.00143 -0.00035
S2 -0.00240 0.00021 0.00129
S3 -0.00056 0.00072 -0.00187
S4 0.00152 -0.00002 0.00047
S5 -0.00068 0.00010 0.00060
S6 0.00236 -0.00086 -0.00056
S7 0.00158 0.00285 0.00193
S8 -0.00039 -0.00096 -0.00052
S9 0.00051 0.00016 -0.00004
S10 -0.00157 -0.00005 0.00132
S11 0.00074 -0.00677 -0.00176
S12 -0.00077 0.00038 0.00110
S13 0.00154 0.00061 0.00022
S14 0.00052 -0.00055 -0.00123
S15 -0.00063 -0.00805 0.00652
S16 -0.00130 -0.00109 -0.00229
S17 -0.00124 -0.00234 0.00075
S18 -0.00123 0.00076 0.00091
S19 0.00106 -0.00110 -0.00101
S20 0.00203 -0.00420 -0.00330
S21 0.00150 0.00034 -0.00019
S22 -0.00089 -0.00063 -0.00265
S23 -0.00131 -0.00621 0.00191
S24 -0.00268 -0.00009 0.00120
S25 0.00028 0.00086 -0.00067
S26 -0.00062 -0.00085 -0.00009
S27 -0.00003 0.00109 -0.00016
S28 -0.00002 -0.00014 0.00108
S29 0.00087 -0.00021 0.00123
S30 -0.00143 -0.00042 -0.00124
S31 -0.00147 -0.00620 0.00463
S32 -0.00179 0.00079 -0.00105
Cl1 -0.00383 -0.00481 -0.00658
Cl2 0.00053 0.00091 0.00178
Cl3 0.03373 0.07042 -0.00325
Cl4 0.00237 -0.00040 0.00049
Cl5 0.00266 0.00016 0.00145
Cl6 0.00310 0.00078 0.00164
Cl7 -0.00186 -0.00187 0.00174
Cl8 -0.00108 0.00239 0.00282
Ti1 -0.00304 0.00057 0.00170
Ti2 -0.00016 -0.00113 -0.00065
Ti3 -0.00638 -0.00728 -0.01312
Ti4 -0.01855 -0.03886 0.00707
Ti5 -0.00084 0.00060 -0.00001
Ti6 -0.00160 0.00226 -0.00227
Ti7 0.00136 -0.00005 -0.00048
Ti8 -0.00069 0.00090 -0.00173
V1 0.00081 -0.00111 -0.00090
V2 -0.00204 0.00022 -0.00021
Nb1 -0.00334 -0.00138 -0.00094
Nb2 0.00203 0.00257 0.00011
Ta1 -0.00076 -0.00006 0.00067
Ta2 0.00089 0.00272 0.00151

Cl3 moved by 0.00508 0.00207 0.01396
P1 -0.00198 0.00057 0.00129
P2 -0.00154 -0.00168 -0.00260
S1 0.00150 0.00097 -0.00041
S2 -0.00201 -0.00160 -0.00032
S3 -0.00212 0.00354 0.00825
S4 0.00145 -0.00009 0.00014
S5 -0.00082 0.00068 0.00104
S6 0.00079 0.00052 0.00069
S7 0.00252 0.00092 0.01084
S8 -0.00010 -0.00105 -0.00086
S9 0.00027 0.00005 -0.00056
S10 -0.00184 0.00011 0.00107
S11 -0.00027 0.00037 -0.00074
S12 -0.00134 0.00000 0.00147
S13 0.00132 0.00102 0.00047
S14 0.00019 -0.00049 -0.00111
S15 -0.00169 -0.00936 0.00435
S16 -0.00104 -0.00151 -0.00237
S17 0.00086 0.00067 -0.00005
S18 -0.00179 0.00077 0.00146
S19 0.00043 -0.00037 -0.00145
S20 -0.00254 0.00397 0.00305
S21 0.00042 0.00093 0.00000
S22 -0.00032 -0.00011 -0.00169
S23 0.00183 -0.00073 -0.00105
S24 -0.00035 -0.00026 0.00001
S25 0.00193 0.00060 0.00276
S26 -0.00055 0.00032 0.00034
S27 -0.00063 0.00089 0.00074
S28 -0.00019 0.00087 -0.00010
S29 -0.00017 -0.00001 0.00190
S30 -0.00138 0.00017 -0.00185
S31 -0.00073 -0.00966 0.00504
S32 -0.00020 0.00010 0.00021
Cl1 0.00601 0.00813 0.00255
Cl2 0.00018 0.00149 0.00186
Cl3 -0.03839 -0.00851 -0.07343
Cl4 0.00245 -0.00049 0.00044
Cl5 0.00228 -0.00052 0.00154
Cl6 0.00529 -0.00154 0.00086
Cl7 -0.00200 -0.00249 0.00201
Cl8 0.00175 -0.00034 -0.00129
Ti1 -0.00071 -0.00142 0.00070
Ti2 0.00211 -0.00122 0.00036
Ti3 0.02575 -0.00100 0.03710
Ti4 0.00416 0.01438 0.00724
Ti5 0.00057 0.00085 -0.00034
Ti6 0.00017 0.00401 -0.00150
Ti7 0.00177 0.00011 -0.00388
Ti8 0.00034 0.00379 -0.00191
V1 0.00191 -0.00111 -0.00153
V2 -0.00158 -0.00004 0.00014
Nb1 -0.00197 -0.00056 -0.00051
Nb2 -0.00023 -0.00476 0.00035
Ta1 -0.00056 0.00036 -0.00312
Ta2 0.00079 -0.00021 0.00241

Cl3 moved by -0.00508 -0.00207 -0.01396
P1 -0.00196 0.00066 0.00197
P2 0.00306 0.00273 0.00148
S1 0.00179 0.00132 -0.00025
S2 -0.00274 -0.00029 0.00277
S3 0.00096 -0.00333 -0.00967
S4 0.00169 -0.00004 0.00060
S5 -0.00072 -0.00066 0.00059
S6 0.00275 -0.00095 -0.00151
S7 -0.00112 0.00251 -0.01020
S8 -0.00018 -0.00115 -0.00063
S9 0.00038 0.00004 0.00013
S10 -0.00088 -0.00025 0.00116
S11 -0.00018 -0.00088 0.00000
S12 0.00012 0.00023 0.00067
S13 0.00159 0.00064 0.00087
S14 -0.00027 -0.00067 -0.00100
S15 -0.00235 0.00295 -0.00579
S16 -0.00142 -0.00088 -0.00229
S17 -0.00052 -0.00056 0.00056
S18 -0.00107 0.00092 0.00079
S19 0.00046 -0.00013 -0.00030
S20 0.00229 -0.00438 -0.00398
S21 0.00132 0.00080 -0.00044
S22 -0.00090 -0.00062 -0.00284
S23 0.00099 0.00328 -0.00110
S24 -0.00322 -0.00086 0.00126
S25 -0.00033 0.00079 -0.00265
S26 -0.00144 -0.00049 0.00016
S27 0.00055 0.00052 -0.00113
S28 -0.00061 0.00027 0.00126
S29 0.00129 -0.00015 0.00047
S30 -0.00012 -0.00078 -0.00139
S31 -0.00126 0.00509 -0.00830
S32 -0.00132 0.00078 -0.00096
Cl1 -0.00311 -0.00722 -0.00300
Cl2 0.00232 -0.00046 0.00087
Cl3 0.03830 0.00458 0.07871
Cl4 0.00111 0.00038 0.00116
Cl5 0.00262 0.00262 -0.00121
Cl6 -0.00177 0.00366 0.00216
Cl7 -0.00177 0.00043 -0.00107
Cl8 0.00191 0.00220 0.00216
Ti1 -0.00270 0.00185 0.00007
Ti2 -0.00234 -0.00017 -0.00106
Ti3 -0.02495 0.00303 -0.04710
Ti4 -0.00132 -0.00925 -0.00388
Ti5 -0.00100 -0.00010 0.00091
Ti6 -0.00451 -0.00494 0.00304
Ti7 0.00069 -0.00036 0.00068
Ti8 0.00094 -0.00335 0.00447
V1 -0.00022 0.00041 0.00102
V2 -0.00125 -0.00186 -0.00111
Nb1 -0.00189 -0.00165 -0.00227
Nb2 0.00232 0.00216 0.00072
Ta1 -0.00133 0.00155 0.00375
Ta2 0.00134 0.00000 0.00071

Cl4 moved by 0.01500 -0.00023 -0.00017
P1 0.00297 0.00701 0.00022
P2 0.00086 0.00076 -0.00068
S1 0.00183 0.00087 -0.00017
S2 -0.00269 -0.00110 0.00079
S3 0.00030 -0.00070 -0.00055
S4 0.00051 0.00010 0.00072
S5 -0.00093 -0.00025 0.00098
S6 0.00163 -0.00018 -0.00065
S7 0.00077 -0.00154 0.00203
S8 -0.00041 -0.00001 -0.00021
S9 0.00118 -0.00157 -0.00139
S10 0.00160 0.00131 0.00023
S11 -0.00015 -0.00047 -0.00055
S12 -0.00003 -0.00011 0.00154
S13 0.00326 0.00088 0.00073
S14 -0.00282 -0.00065 -0.00062
S15 0.00854 -0.01048 0.00729
S16 -0.00072 -0.00049 -0.00218
S17 0.00031 0.00040 0.00009
S18 0.00030 0.00090 0.00278
S19 0.00053 -0.00024 -0.00135
S20 0.00006 0.00017 -0.00040
S21 0.00078 0.00074 -0.00022
S22 -0.00185 -0.00013 -0.00228
S23 0.00124 0.00098 -0.00147
S24 -0.00315 -0.00033 0.00089
S25 0.00101 0.00065 0.00015
S26 -0.00087 -0.00010 0.00021
S27 0.00396 -0.00227 -0.00272
S28 -0.00130 -0.00006 -0.00112
S29 0.00054 -0.00037 0.00073
S30 -0.00091 -0.00041 -0.00184
S31 -0.00101 -0.00227 -0.00156
S32 -0.00091 0.00034 -0.00040
Cl1 0.00178 -0.00050 0.00023
Cl2 0.00035 -0.00004 0.00206
Cl3 -0.00096 -0.00242 0.00133
Cl4 -0.08333 0.01937 -0.00402
Cl5 0.00188 0.00150 -0.00221
Cl6 -0.00058 0.00235 0.00047
Cl7 0.00048 0.00194 -0.00071
Cl8 0.00172 0.00085 0.00055
Ti1 -0.00192 0.00187 -0.00003
Ti2 0.00010 0.00008 -0.00049
Ti3 0.00322 0.00457 -0.00597
Ti4 0.00142 0.00317 0.00126
Ti5 -0.00030 0.00017 0.00140
Ti6 -0.00091 -0.00137 0.00143
Ti7 -0.00074 -0.00077 -0.00113
Ti8 0.04443 -0.01920 -0.01298
V1 0.00106 0.00008 -0.00007
V2 0.01827 -0.00336 0.01724
Nb1 -0.00142 -0.00025 -0.00117
Nb2 0.00174 -0.00212 0.00050
Ta1 -0.00147 0.00300 0.00001
Ta2 0.00078 -0.00029 0.00331

Cl4 moved by -0.01500 0.00023 0.00017
P1 -0.00690 -0.00559 0.00312
P2 0.00050 0.00037 -0.00040
S1 0.00149 0.00148 -0.00052
S2 -0.00203 -0.00081 0.00170
S3 -0.00145 0.00101 -0.00044
S4 0.00262 -0.00027 0.00003
S5 -0.00064 0.00023 0.00067
S6 0.00192 -0.00024 -0.00017
S7 0.00048 0.00521 -0.00087
S8 0.00019 -0.00229 -0.00134
S9 -0.00057 0.00172 0.00108
S10 -0.00434 -0.00139 0.00207
S11 -0.00028 -0.00011 -0.00021
S12 -0.00127 0.00031 0.00059
S13 -0.00044 0.00081 0.00054
S14 0.00286 -0.00043 -0.00145
S15 -0.01240 0.00366 -0.00843
S16 -0.00173 -0.00192 -0.00251
S17 0.00005 -0.00027 0.00044
S18 -0.00319 0.00082 -0.00059
S19 0.00035 -0.00028 -0.00046
S20 -0.00033 -0.00057 -0.00058
S21 0.00095 0.00095 -0.00021
S22 0.00067 -0.00057 -0.00225
S23 0.00155 0.00145 -0.00054
S24 -0.00045 -0.00078 0.00037
S25 0.00056 0.00073 -0.00006
S26 -0.00112 -0.00008 0.00029
S27 -0.00398 0.00379 0.00240
S28 0.00051 0.00117 0.00222
S29 0.00059 0.00021 0.00161
S30 -0.00059 -0.00021 -0.00139
S31 -0.00069 -0.00217 -0.00168
S32 -0.00053 0.00048 -0.00036
Cl1 0.00148 0.00155 -0.00047
Cl2 0.00214 0.00100 0.00064
Cl3 -0.00126 -0.00107 -0.00025
Cl4 0.08421 -0.01790 0.00592
Cl5 0.00292 0.00069 0.00250
Cl6 0.00410 -0.00018 0.00236
Cl7 -0.00415 -0.00380 0.00178
Cl8 0.00185 0.00103 0.00038
Ti1 -0.00147 -0.00146 0.00082
Ti2 -0.00049 -0.00158 -0.00009
Ti3 0.00016 -0.00320 -0.00057
Ti4 0.00130 0.00168 0.00201
Ti5 -0.00012 0.00060 -0.00081
Ti6 -0.00366 0.00046 -0.00002
Ti7 0.00310 0.00056 -0.00218
Ti8 -0.04085 0.01796 0.01404
V1 0.00063 -0.00081 -0.00050
V2 -0.02075 0.00146 -0.01755
Nb1 -0.00249 -0.00192 -0.00162
Nb2 0.00035 -0.00049 0.00058
Ta1 -0.00056 -0.00108 0.00067
Ta2 0.00124 0.00009 -0.00024

Cl4 moved by 0.00504 0.01413 -0.00017
P1 0.00411 0.00773 -0.00280
P2 0.00108 0.00124 0.00004
S1 0.00129 0.00135 -0.00028
S2 -0.00286 -0.00063 0.00084
S3 -0.00069 0.00018 -0.00057
S4 0.00135 0.00038 0.00028
S5 -0.00073 0.00019 0.00080
S6 0.00178 0.00018 -0.00046
S7 -0.00256 0.00495 0.00254
S8 -0.00027 0.00664 0.00052
S9 0.00004 -0.00003 -0.00012
S10 0.00107 0.00277 0.00102
S11 -0.00040 -0.00037 -0.00032
S12 -0.00086 0.00044 0.00108
S13 0.00167 0.00079 0.00056
S14 -0.00120 -0.00023 -0.00121
S15 -0.00427 -0.00555 -0.00217
S16 -0.00045 0.00018 0.00009
S17 0.00004 -0.00011 0.00031
S18 -0.00088 0.00074 0.00201
S19 0.00023 -0.00034 -0.00081
S20 -0.00029 -0.00025 -0.00030
S21 0.00072 0.00092 -0.00005
S22 -0.00085 -0.00030 -0.00212
S23 0.00140 0.00112 -0.00090
S24 -0.00217 -0.00197 0.00096
S25 0.00077 0.00064 -0.00004
S26 -0.00102 0.00014 0.00040
S27 -0.00172 0.00067 0.00086
S28 -0.00044 0.00081 0.00198
S29 0.00047 0.00002 0.00136
S30 -0.00070 -0.00042 -0.00131
S31 -0.00076 -0.00230 -0.00167
S32 -0.00087 0.00020 -0.00046
Cl1 0.00177 0.00073 -0.00016
Cl2 0.00152 0.00134 0.00038
Cl3 -0.00118 -0.00158 0.00035
Cl4 -0.00932 -0.03983 -0.00062
Cl5 0.00156 0.00125 0.00230
Cl6 0.00020 0.00553 -0.00565
Cl7 -0.00065 -0.00140 -0.00086
Cl8 0.00169 0.00101 0.00024
Ti1 -0.00139 -0.00001 0.00057
Ti2 0.00315 -0.00187 -0.00080
Ti3 0.00264 -0.00058 -0.00304
Ti4 0.00134 0.00221 0.00172
Ti5 0.00025 0.00002 -0.00012
Ti6 -0.00198 0.00085 0.00073
Ti7 0.00143 -0.00009 -0.00136
Ti8 0.00155 0.01043 0.00216
V1 0.00109 -0.00058 0.00048
V2 0.00324 0.00517 0.00539
Nb1 -0.00123 -0.00253 -0.00272
Nb2 0.00093 -0.00083 -0.00043
Ta1 -0.00004 0.00068 0.00012
Ta2 0.00141 0.00032 0.00133

Cl4 moved by -0.00504 -0.01413 0.00017
P1 -0.00781 -0.00614 0.00601
P2 0.00027 -0.00011 -0.00112
S1 0.00202 0.00101 -0.00041
S2 -0.00187 -0.00126 0.00165
S3 -0.00048 0.00012 -0.00041
S4 0.00180 -0.00054 0.00046
S5 -0.00083 -0.00021 0.00085
S6 0.00179 -0.00059 -0.00034
S7 0.00388 -0.00132 -0.00147
S8 0.00006 -0.00862 -0.00205
S9 0.00063 0.00010 -0.00023
S10 -0.00392 -0.00297 0.00129
S11 -0.00004 -0.00023 -0.00044
S12 -0.00044 -0.00023 0.00103
S13 0.00124 0.00088 0.00069
S14 0.00121 -0.00084 -0.00088
S15 0.00011 -0.00112 0.00079
S16 -0.00197 -0.00255 -0.00470
S17 0.00031 0.00024 0.00021
S18 -0.00197 0.00100 0.00024
S19 0.00064 -0.00019 -0.00103
S20 0.00003 -0.00015 -0.00068
S21 0.00100 0.00077 -0.00038
S22 -0.00036 -0.00040 -0.00242
S23 0.00136 0.00128 -0.00112
S24 -0.00141 0.00085 0.00030
S25 0.00078 0.00074 0.00013
S26 -0.00097 -0.00030 0.00011
S27 0.00160 0.00091 -0.00115
S28 -0.00035 0.00030 -0.00083
S29 0.00065 -0.00018 0.00098
S30 -0.00079 -0.00021 -0.00191
S31 -0.00101 -0.00216 -0.00157
S32 -0.00056 0.00063 -0.00030
Cl1 0.00150 0.00033 -0.00007
Cl2 0.00094 -0.00032 0.00231
Cl3 -0.00102 -0.00189 0.00070
Cl4 0.01298 0.03922 0.00195
Cl5 0.00328 0.00094 -0.00201
Cl6 0.00334 -0.00350 0.00869
Cl7 -0.00311 -0.00053 0.00191
Cl8 0.00187 0.00089 0.00070
Ti1 -0.00197 0.00045 0.00019
Ti2 -0.00342 0.00035 0.00016
Ti3 0.00071 0.00183 -0.00342
Ti4 0.00141 0.00266 0.00154
Ti5 -0.00066 0.00074 0.00071
Ti6 -0.00254 -0.00174 0.00068
Ti7 0.00094 -0.00015 -0.00192
Ti8 -0.00059 -0.00984 0.00031
V1 0.00058 -0.00013 -0.00101
V2 -0.00602 -0.00706 -0.00641
Nb1 -0.00265 0.00031 -0.00012
Nb2 0.00116 -0.00178 0.00148
Ta1 -0.00198 0.00122 0.00061
Ta2 0.00066 -0.00049 0.00180

Cl4 moved by 0.00508 0.00207 0.01396
P1 -0.00056 0.00219 0.00266
P2 0.00094 0.00174 -0.00178
S1 0.00144 0.00110 -0.00039
S2 -0.00277 -0.00070 0.00105
S3 -0.00052 0.00000 -0.00077
S4 0.00144 0.00036 0.00018
S5 -0.00088 0.00023 0.00077
S6 0.00183 0.00015 -0.00083
S7 -0.00116 0.00435 -0.00167
S8 -0.00048 0.00052 -0.00056
S9 -0.00014 0.00007 -0.00040
S10 -0.00021 0.00064 0.00062
S11 -0.00046 -0.00028 -0.00036
S12 -0.00076 0.00021 0.00112
S13 0.00165 0.00084 0.00064
S14 -0.00122 -0.00039 -0.00072
S15 0.00154 -0.00613 -0.00388
S16 -0.00069 0.00156 -0.00229
S17 -0.00018 -0.00009 0.00038
S18 0.00051 0.00116 0.00421
S19 -0.00018 -0.00019 -0.00056
S20 0.00002 -0.00015 -0.00017
S21 0.00093 0.00097 -0.00015
S22 -0.00122 -0.00023 -0.00182
S23 0.00137 0.00110 -0.00049
S24 -0.00163 -0.00103 0.00304
S25 0.00058 0.00057 -0.00011
S26 -0.00120 -0.00013 0.00029
S27 -0.00123 0.00060 -0.00007
S28 -0.00097 0.00242 0.00412
S29 0.00041 0.00005 0.00134
S30 -0.00050 -0.00017 -0.00140
S31 -0.00097 -0.00264 -0.00131
S32 -0.00080 0.00013 0.00039
Cl1 0.00160 0.00076 -0.00046
Cl2 0.00040 -0.00223 0.00303
Cl3 -0.00119 -0.00159 0.00038
Cl4 -0.02992 -0.00082 -0.06339
Cl5 -0.00151 0.00295 0.00668
Cl6 0.00259 -0.00572 0.00635
Cl7 -0.00266 -0.00221 -0.00039
Cl8 0.00187 0.00065 0.00069
Ti1 -0.00158 0.00014 0.00066
Ti2 0.00085 -0.00102 0.00002
Ti3 0.00114 0.00072 -0.00008
Ti4 0.00120 0.00259 0.00126
Ti5 0.00161 -0.00064 -0.00056
Ti6 -0.00092 0.00151 -0.00064
Ti7 0.00154 -0.00064 -0.00157
Ti8 0.00814 -0.00012 0.00930
V1 0.00126 0.00019 0.00003
V2 0.01946 -0.00020 0.03965
Nb1 -0.00133 -0.00281 -0.00178
Nb2 0.00121 -0.00143 -0.00206
Ta1 0.00016 0.00096 0.00055
Ta2 0.00220 0.00015 0.00131

Cl4 moved by -0.00508 -0.00207 -0.01396
P1 -0.00337 -0.00095 0.00069
P2 0.00043 -0.00057 0.00068
S1 0.00189 0.00125 -0.00031
S2 -0.00197 -0.00121 0.00142
S3 -0.00058 0.00029 -0.00022
S4 0.00170 -0.00050 0.00055
S5 -0.00070 -0.00023 0.00087
S6 0.00172 -0.00056 -0.00001
S7 0.00239 -0.00067 0.00283
S8 0.00022 -0.00279 -0.00097
S9 0.00082 0.00000 0.00003
S10 -0.00250 -0.00074 0.00165
S11 0.00002 -0.00029 -0.00039
S12 -0.00054 -0.00001 0.00103
S13 0.00126 0.00083 0.00063
S14 0.00118 -0.00075 -0.00136
S15 -0.00553 -0.00065 0.00264
S16 -0.00175 -0.00390 -0.00240
S17 0.00054 0.00023 0.00013
S18 -0.00347 0.00054 -0.00209
S19 0.00107 -0.00032 -0.00129
S20 -0.00028 -0.00025 -0.00078
S21 0.00080 0.00072 -0.00030
S22 0.00002 -0.00049 -0.00272
S23 0.00143 0.00133 -0.00150
S24 -0.00195 -0.00010 -0.00172
S25 0.00100 0.00080 0.00021
S26 -0.00079 -0.00006 0.00019
S27 0.00113 0.00101 -0.00017
S28 0.00017 -0.00126 -0.00293
S29 0.00072 -0.00022 0.00101
S30 -0.00100 -0.00044 -0.00182
S31 -0.00059 -0.00180 -0.00190
S32 -0.00066 0.00070 -0.00113
Cl1 0.00166 0.00030 0.00019
Cl2 0.00210 0.00324 -0.00041
Cl3 -0.00100 -0.00189 0.00072
Cl4 0.03236 0.00054 0.06138
Cl5 0.00646 -0.00087 -0.00660
Cl6 0.00091 0.00774 -0.00342
Cl7 -0.00111 0.00032 0.00156
Cl8 0.00173 0.00121 0.00018
Ti1 -0.00183 0.00030 0.00012
Ti2 -0.00118 -0.00039 -0.00062
Ti3 0.00226 0.00065 -0.00646
Ti4 0.00141 0.00228 0.00201
Ti5 -0.00209 0.00145 0.00116
Ti6 -0.00377 -0.00242 0.00205
Ti7 0.00088 0.00043 -0.00169
Ti8 -0.00762 0.00075 -0.00695
V1 0.00045 -0.00095 -0.00063
V2 -0.02039 -0.00165 -0.03723
Nb1 -0.00254 0.00062 -0.00098
Nb2 0.00090 -0.00118 0.00311
Ta1 -0.00222 0.00096 0.00016
Ta2 -0.00017 -0.00036 0.00183

Cl5 moved by 0.01500 -0.00023 -0.00017
P1 -0.00157 0.00082 0.00176
P2 0.00002 0.00038 -0.00075
S1 0.00169 0.00105 -0.00024
S2 -0.00240 -0.00095 0.00123
S3 -0.00066 -0.00002 -0.00022
S4 0.00156 -0.00001 0.00040
S5 -0.00089 -0.00003 0.00101
S6 0.00183 -0.00026 -0.00049
S7 -0.00060 0.00278 -0.00129
S8 -0.00014 -0.00126 -0.00079
S9 0.00036 0.00009 -0.00031
S10 -0.00133 -0.00032 0.00125
S11 -0.00033 -0.00007 -0.00053
S12 -0.00018 -0.00024 0.00089
S13 0.00129 0.00098 0.00061
S14 -0.00022 -0.00062 -0.00147
S15 -0.00201 -0.00381 0.00068
S16 -0.00121 -0.00130 -0.00249
S17 -0.00041 0.00000 -0.00090
S18 0.00085 -0.00152 -0.00098
S19 0.01196 0.00241 -0.00632
S20 -0.00009 -0.00011 -0.00041
S21 0.00088 0.00065 -0.00004
S22 -0.00002 0.00054 -0.00122
S23 0.00015 -0.00039 0.00051
S24 -0.00018 -0.00050 0.00180
S25 0.00013 -0.00015 0.00022
S26 -0.00098 -0.00004 -0.00003
S27 0.01200 -0.00503 0.00409
S28 -0.00021 0.00040 0.00035
S29 0.00071 0.00002 0.00101
S30 -0.00095 -0.00053 -0.00167
S31 -0.00086 -0.00114 -0.00259
S32 0.00081 0.00172 -0.00034
Cl1 0.00151 0.00063 -0.00012
Cl2 0.00080 -0.00329 0.00131
Cl3 -0.00130 -0.00188 0.00047
Cl4 0.00133 -0.00087 -0.00341
Cl5 -0.06571 -0.01431 -0.01235
Cl6 0.00175 0.00118 0.00146
Cl7 0.00150 0.00288 0.00359
Cl8 0.00188 0.00086 0.00041
Ti1 -0.00170 0.00018 0.00030
Ti2 -0.00020 -0.00050 -0.00036
Ti3 0.00245 0.00085 -0.00266
Ti4 0.00186 0.00314 0.00206
Ti5 0.00832 -0.00103 -0.00124
Ti6 0.01323 0.02001 -0.00288
Ti7 -0.00129 -0.00096 -0.00026
Ti8 0.01560 0.00014 0.02132
V1 0.00152 -0.00009 -0.00031
V2 -0.00070 -0.00095 -0.00028
Nb1 -0.00205 -0.00105 -0.00112
Nb2 -0.00036 0.00003 -0.00075
Ta1 0.00026 0.00225 -0.00064
Ta2 0.00233 -0.00076 0.00275

Cl5 moved by -0.01500 0.00023 0.00017
P1 -0.00235 0.00044 0.00155
P2 0.00135 0.00077 -0.00033
S1 0.00163 0.00129 -0.00046
S2 -0.00233 -0.00096 0.00124
S3 -0.00049 0.00032 -0.00080
S4 0.00160 -0.00016 0.00034
S5 -0.00069 0.00002 0.00063
S6 0.00173 -0.00016 -0.00034
S7 0.00191 0.00089 0.00240
S8 -0.00010 -0.00096 -0.00073
S9 0.00031 -0.00003 -0.00006
S10 -0.00139 0.00024 0.00103
S11 -0.00012 -0.00053 -0.00021
S12 -0.00112 0.00043 0.00124
S13 0.00159 0.00068 0.00067
S14 0.00021 -0.00050 -0.00062
S15 -0.00202 -0.00291 -0.00206
S16 -0.00125 -0.00110 -0.00220
S17 0.00074 0.00017 0.00147
S18 -0.00381 0.00333 0.00330
S19 -0.01083 -0.00280 0.00435
S20 -0.00015 -0.00029 -0.00056
S21 0.00082 0.00104 -0.00041
S22 -0.00127 -0.00127 -0.00334
S23 0.00265 0.00283 -0.00248
S24 -0.00344 -0.00063 -0.00058
S25 0.00141 0.00156 -0.00011
S26 -0.00101 -0.00014 0.00052
S27 -0.01182 0.00642 -0.00424
S28 -0.00059 0.00073 0.00080
S29 0.00040 -0.00019 0.00133
S30 -0.00055 -0.00009 -0.00156
S31 -0.00089 -0.00334 -0.00071
S32 -0.00230 -0.00093 -0.00042
Cl1 0.00173 0.00044 -0.00012
Cl2 0.00175 0.00426 0.00139
Cl3 -0.00090 -0.00158 0.00061
Cl4 0.00243 0.00073 0.00473
Cl5 0.06986 0.01635 0.01255
Cl6 0.00177 0.00093 0.00144
Cl7 -0.00533 -0.00472 -0.00249
Cl8 0.00170 0.00101 0.00050
Ti1 -0.00169 0.00026 0.00047
Ti2 -0.00012 -0.00094 -0.00026
Ti3 0.00084 0.00046 -0.00383
Ti4 0.00085 0.00175 0.00118
Ti5 -0.00815 0.00135 0.00144
Ti6 -0.01786 -0.02043 0.00418
Ti7 0.00369 0.00075 -0.00300
Ti8 -0.01469 0.00030 -0.01831
V1 0.00017 -0.00062 -0.00026
V2 -0.00202 -0.00093 -0.00071
Nb1 -0.00183 -0.00114 -0.00167
Nb2 0.00250 -0.00265 0.00182
Ta1 -0.00227 -0.00034 0.00136
Ta2 -0.00026 0.00060 0.00037

Cl5 moved by 0.00504 0.01413 -0.00017
P1 -0.00163 -0.00020 0.00055
P2 0.00042 0.00021 -0.00118
S1 0.00171 0.00151 -0.00086
S2 -0.00240 -0.00090 0.00106
S3 -0.00101 0.00058 -0.00083
S4 0.00144 0.00027 0.00050
S5 -0.00066 0.00024 0.00069
S6 0.00163 -0.00003 -0.00039
S7 -0.00114 0.00585 -0.00592
S8 -0.00032 -0.00076 -0.00046
S9 0.00030 -0.00026 -0.00001
S10 -0.00166 -0.00009 0.00119
S11 0.00006 -0.00094 -0.00085
S12 -0.00095 0.00062 0.00109
S13 0.00144 0.00073 0.00037
S14 -0.00008 -0.00043 -0.00096
S15 -0.00217 -0.00407 -0.00111
S16 -0.00124 -0.00117 -0.00218
S17 -0.00127 -0.00074 0.00225
S18 -0.00192 0.00041 0.00089
S19 0.00817 -0.00042 -0.00505
S20 -0.00042 -0.00049 -0.00036
S21 -0.00022 0.00058 0.00067
S22 -0.00091 -0.00017 -0.00168
S23 0.00102 0.00295 -0.00725
S24 -0.00091 -0.00080 0.00117
S25 -0.00327 0.00602 0.00092
S26 -0.00026 -0.00044 -0.00002
S27 -0.00370 0.00162 -0.00065
S28 -0.00022 0.00041 0.00053
S29 -0.00065 0.00149 0.00193
S30 -0.00182 -0.00028 -0.00131
S31 0.00130 0.00600 -0.00590
S32 0.00112 0.00243 -0.00007
Cl1 0.00171 0.00082 -0.00088
Cl2 -0.00099 0.00689 0.00282
Cl3 -0.00143 -0.00077 -0.00117
Cl4 0.00207 -0.00034 0.00104
Cl5 -0.03656 -0.07537 0.00453
Cl6 0.00183 0.00099 0.00136
Cl7 0.00472 0.00353 0.00696
Cl8 0.00075 0.00171 0.00085
Ti1 -0.00151 0.00004 0.00084
Ti2 0.00044 -0.00133 -0.00015
Ti3 0.00261 0.00052 -0.00068
Ti4 0.00358 0.00083 0.00594
Ti5 0.01002 0.00330 -0.00550
Ti6 0.01483 0.03402 -0.00265
Ti7 0.00176 0.00036 -0.00198
Ti8 0.00640 0.00703 0.00962
V1 0.00074 -0.00198 -0.00040
V2 -0.00140 -0.00061 -0.00071
Nb1 -0.00200 -0.00138 -0.00141
Nb2 0.00008 0.00009 -0.00033
Ta1 0.00026 -0.00125 0.00251
Ta2 0.00231 0.00317 0.00263

Cl5 moved by -0.00504 -0.01413 0.00017
P1 -0.00230 0.00143 0.00272
P2 0.00093 0.00091 0.00011
S1 0.00160 0.00085 0.00018
S2 -0.00234 -0.00101 0.00142
S3 -0.00016 -0.00030 -0.00019
S4 0.00168 -0.00043 0.00024
S5 -0.00090 -0.00027 0.00097
S6 0.00193 -0.00039 -0.00044
S7 0.00249 -0.00228 0.00709
S8 0.00007 -0.00146 -0.00105
S9 0.00036 0.00035 -0.00036
S10 -0.00106 0.00001 0.00109
S11 -0.00051 0.00034 0.00008
S12 -0.00035 -0.00040 0.00105
S13 0.00145 0.00096 0.00089
S14 0.00005 -0.00070 -0.00113
S15 -0.00207 -0.00254 -0.00044
S16 -0.00122 -0.00122 -0.00250
S17 0.00159 0.00088 -0.00171
S18 -0.00093 0.00130 0.00134
S19 -0.00723 -0.00011 0.00322
S20 0.00019 0.00009 -0.00062
S21 0.00196 0.00112 -0.00111
S22 -0.00029 -0.00053 -0.00285
S23 0.00172 -0.00055 0.00513
S24 -0.00266 -0.00030 0.00010
S25 0.00494 -0.00482 -0.00090
S26 -0.00172 0.00026 0.00051
S27 0.00348 -0.00002 0.00026
S28 -0.00057 0.00072 0.00062
S29 0.00180 -0.00170 0.00042
S30 0.00031 -0.00033 -0.00192
S31 -0.00309 -0.01022 0.00250
S32 -0.00264 -0.00164 -0.00069
Cl1 0.00152 0.00024 0.00061
Cl2 0.00342 -0.00573 -0.00008
Cl3 -0.00080 -0.00266 0.00219
Cl4 0.00158 0.00021 0.00038
Cl5 0.03982 0.07447 -0.00337
Cl6 0.00172 0.00110 0.00158
Cl7 -0.00834 -0.00541 -0.00585
Cl8 0.00278 0.00021 0.00011
Ti1 -0.00185 0.00038 -0.00008
Ti2 -0.00074 -0.00010 -0.00048
Ti3 0.00061 0.00071 -0.00570
Ti4 -0.00069 0.00403 -0.00259
Ti5 -0.01038 -0.00277 0.00602
Ti6 -0.01790 -0.03174 0.00341
Ti7 0.00067 -0.00059 -0.00127
Ti8 -0.00515 -0.00662 -0.00712
V1 0.00092 0.00126 -0.00016
V2 -0.00136 -0.00125 -0.00025
Nb1 -0.00188 -0.00082 -0.00138
Nb2 0.00203 -0.00271 0.00136
Ta1 -0.00226 0.00311 -0.00182
Ta2 -0.00022 -0.00333 0.00048

Cl5 moved by 0.00508 0.00207 0.01396
P1 -0.00154 -0.00038 0.00115
P2 0.00066 -0.00004 -0.00071
S1 0.00166 0.00128 -0.00063
S2 -0.00225 -0.00110 0.00134
S3 -0.00034 -0.00035 -0.00100
S4 0.00140 0.00003 0.00081
S5 -0.00076 -0.00027 0.00065
S6 0.00156 -0.00009 -0.00024
S7 0.00075 -0.00361 0.00348
S8 -0.00013 -0.00096 -0.00076
S9 0.00036 -0.00051 0.00026
S10 -0.00081 -0.00026 0.00107
S11 -0.00068 -0.00061 0.00004
S12 -0.00028 -0.00010 0.00086
S13 0.00161 0.00074 0.00099
S14 -0.00070 -0.00025 -0.00112
S15 0.00074 -0.00559 0.00799
S16 -0.00140 -0.00091 -0.00220
S17 -0.00395 0.00181 0.00597
S18 -0.00162 0.00061 0.00046
S19 -0.00265 -0.00030 0.00033
S20 -0.00045 -0.00006 -0.00060
S21 -0.00061 0.00194 0.00115
S22 -0.00083 0.00009 -0.00206
S23 -0.00010 -0.00445 0.00458
S24 0.00005 -0.00021 0.00256
S25 -0.00048 0.00212 -0.00076
S26 -0.00141 0.00003 0.00034
S27 0.00829 -0.00380 0.00073
S28 -0.00064 0.00059 0.00112
S29 -0.00044 0.00064 0.00082
S30 -0.00071 -0.00029 -0.00147
S31 -0.00168 -0.00243 -0.00324
S32 0.00018 0.00098 -0.00074
Cl1 0.00152 -0.00015 0.00028
Cl2 0.00200 0.00073 0.00105
Cl3 -0.00116 -0.00286 0.00182
Cl4 -0.00042 0.00266 0.00668
Cl5 -0.03600 -0.00705 -0.07523
Cl6 0.00101 0.00114 0.00199
Cl7 0.00419 0.00607 0.00306
Cl8 0.00186 0.00084 0.00023
Ti1 -0.00159 0.00076 0.00028
Ti2 -0.00018 -0.00074 -0.00055
Ti3 0.00244 0.00399 -0.00545
Ti4 0.00213 0.00498 0.00149
Ti5 0.00928 -0.00410 0.00430
Ti6 0.00418 0.00732 0.00692
Ti7 -0.00074 -0.00056 -0.00062
Ti8 0.01694 0.00237 0.03383
V1 0.00093 -0.00027 0.00002
V2 -0.00136 -0.00138 -0.00213
Nb1 -0.00159 -0.00103 -0.00234
Nb2 0.00112 -0.00149 0.00113
Ta1 -0.00002 0.00269 0.00304
Ta2 0.00268 0.00180 -0.00091

Cl5 moved by -0.00508 -0.00207 -0.01396
P1 -0.00240 0.00166 0.00215
P2 0.00069 0.00119 -0.00037
S1 0.00164 0.00102 -0.00007
S2 -0.00247 -0.00080 0.00117
S3 -0.00088 0.00065 -0.00010
S4 0.00175 -0.00023 -0.00007
S5 -0.00080 0.00030 0.00098
S6 0.00201 -0.00032 -0.00056
S7 0.00061 0.00710 -0.00247
S8 -0.00008 -0.00127 -0.00078
S9 0.00029 0.00057 -0.00066
S10 -0.00188 0.00026 0.00127
S11 0.00024 0.00002 -0.00076
S12 -0.00101 0.00027 0.00124
S13 0.00129 0.00091 0.00034
S14 0.00074 -0.00081 -0.00091
S15 -0.00468 -0.00101 -0.00917
S16 -0.00106 -0.00148 -0.00247
S17 0.00442 -0.00179 -0.00567
S18 -0.00121 0.00114 0.00178
S19 0.00344 -0.00021 -0.00192
S20 0.00022 -0.00033 -0.00040
S21 0.00236 -0.00024 -0.00166
S22 -0.00035 -0.00076 -0.00247
S23 0.00292 0.00712 -0.00665
S24 -0.00370 -0.00091 -0.00135
S25 0.00201 -0.00076 0.00082
S26 -0.00058 -0.00021 0.00016
S27 -0.00835 0.00523 -0.00105
S28 -0.00018 0.00055 0.00006
S29 0.00157 -0.00082 0.00157
S30 -0.00080 -0.00033 -0.00177
S31 -0.00035 -0.00204 -0.00025
S32 -0.00158 -0.00017 -0.00003
Cl1 0.00164 0.00124 -0.00055
Cl2 0.00059 0.00023 0.00168
Cl3 -0.00108 -0.00055 -0.00072
Cl4 0.00400 -0.00274 -0.00508
Cl5 0.03930 0.00953 0.07266
Cl6 0.00254 0.00095 0.00097
Cl7 -0.00790 -0.00797 -0.00210
Cl8 0.00169 0.00105 0.00069
Ti1 -0.00181 -0.00032 0.00051
Ti2 -0.00017 -0.00082 -0.00006
Ti3 0.00074 -0.00258 -0.00091
Ti4 0.00073 -0.00006 0.00173
Ti5 -0.00968 0.00480 -0.00392
Ti6 -0.00860 -0.00853 -0.00551
Ti7 0.00309 0.00031 -0.00276
Ti8 -0.01444 -0.00211 -0.02822
V1 0.00075 -0.00038 -0.00058
V2 -0.00140 -0.00052 0.00114
Nb1 -0.00230 -0.00117 -0.00046
Nb2 0.00098 -0.00116 -0.00009
Ta1 -0.00188 -0.00077 -0.00234
Ta2 -0.00059 -0.00195 0.00402

Cl6 moved by 0.01500 -0.00023 -0.00017
P1 -0.00182 0.00062 0.00195
P2 0.00559 0.00015 0.00583
S1 0.00180 0.00120 -0.00033
S2 -0.00082 0.00034 0.00095
S3 0.00377 -0.00350 -0.00279
S4 0.00192 0.00000 0.00066
S5 -0.00087 -0.00056 0.00054
S6 0.00054 -0.00012 -0.00024
S7 0.00082 0.00143 -0.00407
S8 -0.00035 -0.00119 -0.00081
S9 0.00040 -0.00012 0.00016
S10 0.00178 -0.00066 0.00281
S11 -0.00013 -0.00073 -0.00027
S12 0.00002 0.00066 0.00082
S13 0.00138 0.00079 0.00057
S14 -0.00273 -0.00035 -0.00150
S15 0.00537 0.00098 -0.00858
S16 -0.00235 -0.00070 -0.00228
S17 0.00082 -0.00126 -0.00107
S18 -0.00172 0.00038 0.00101
S19 0.00052 -0.00043 -0.00103
S20 -0.00104 0.00003 -0.00041
S21 0.00255 0.00102 -0.00016
S22 -0.00079 -0.00069 -0.00227
S23 0.00121 0.00070 -0.00114
S24 -0.00124 -0.00020 0.00135
S25 0.00104 0.00080 -0.00031
S26 -0.00089 -0.00021 0.00020
S27 0.00082 0.00049 -0.00113
S28 -0.00105 -0.00126 0.00029
S29 0.00040 0.00002 0.00078
S30 -0.00093 -0.00060 -0.00161
S31 -0.00116 -0.00234 -0.00163
S32 -0.00123 0.00116 0.00007
Cl1 0.00077 -0.00079 0.00058
Cl2 0.00116 0.00056 0.00127
Cl3 0.00205 -0.00421 0.00367
Cl4 -0.00048 -0.00086 0.00265
Cl5 0.00241 0.00115 -0.00068
Cl6 -0.07887 0.00484 0.02099
Cl7 -0.00192 -0.00051 -0.00020
Cl8 0.00094 0.00156 -0.00008
Ti1 -0.00160 0.00130 -0.00011
Ti2 -0.00215 -0.00047 -0.00081
Ti3 0.04526 -0.01739 -0.02041
Ti4 0.00281 0.00343 0.00070
Ti5 -0.00041 0.00010 0.00190
Ti6 -0.00209 -0.00052 0.00136
Ti7 0.00124 -0.00012 -0.00053
Ti8 0.00306 -0.00081 0.00471
V1 0.00103 -0.00014 0.00011
V2 0.01497 0.01575 -0.00429
Nb1 -0.00118 -0.00101 -0.00236
Nb2 0.00164 -0.00060 0.00141
Ta1 -0.00109 0.00133 0.00272
Ta2 0.00081 0.00155 0.00107

Cl6 moved by -0.01500 0.00023 0.00017
P1 -0.00211 0.00062 0.00132
P2 -0.00428 0.00104 -0.00678
S1 0.00151 0.00113 -0.00036
S2 -0.00395 -0.00229 0.00153
S3 -0.00492 0.00373 0.00173
S4 0.00122 -0.00017 0.00008
S5 -0.00070 0.00054 0.00110
S6 0.00305 -0.00030 -0.00060
S7 0.00044 0.00217 0.00515
S8 0.00011 -0.00104 -0.00070
S9 0.00026 0.00019 -0.00054
S10 -0.00452 0.00056 -0.00058
S11 -0.00031 0.00014 -0.00049
S12 -0.00131 -0.00046 0.00131
S13 0.00150 0.00088 0.00071
S14 0.00274 -0.00078 -0.00059
S15 -0.00936 -0.00760 0.00707
S16 -0.00013 -0.00171 -0.00239
S17 -0.00052 0.00144 0.00163
S18 -0.00114 0.00135 0.00124
S19 0.00037 -0.00009 -0.00077
S20 0.00081 -0.00043 -0.00057
S21 -0.00090 0.00068 -0.00027
S22 -0.00042 -0.00001 -0.00227
S23 0.00155 0.00172 -0.00090
S24 -0.00231 -0.00092 -0.00009
S25 0.00051 0.00057 0.00039
S26 -0.00109 0.00003 0.00030
S27 -0.00089 0.00104 0.00081
S28 0.00027 0.00234 0.00087
S29 0.00073 -0.00019 0.00156
S30 -0.00056 -0.00003 -0.00162
S31 -0.00071 -0.00211 -0.00167
S32 -0.00020 -0.00035 -0.00091
Cl1 0.00241 0.00188 -0.00081
Cl2 0.00131 0.00046 0.00145
Cl3 -0.00414 0.00068 -0.00253
Cl4 0.00416 0.00069 -0.00115
Cl5 0.00246 0.00102 0.00100
Cl6 0.07981 -0.00167 -0.01658
Cl7 -0.00187 -0.00144 0.00119
Cl8 0.00260 0.00037 0.00102
Ti1 -0.00176 -0.00087 0.00087
Ti2 0.00185 -0.00096 0.00018
Ti3 -0.03963 0.01719 0.01254
Ti4 0.00004 0.00143 0.00256
Ti5 -0.00001 0.00067 -0.00136
Ti6 -0.00237 -0.00040 0.00008
Ti7 0.00110 -0.00010 -0.00269
Ti8 -0.00184 0.00129 -0.00229
V1 0.00063 -0.00058 -0.00065
V2 -0.01757 -0.01706 0.00323
Nb1 -0.00271 -0.00116 -0.00044
Nb2 0.00043 -0.00200 -0.00035
Ta1 -0.00087 0.00059 -0.00201
Ta2 0.00128 -0.00177 0.00208

Cl6 moved by 0.00504 0.01413 -0.00017
P1 -0.00164 -0.00048 0.00299
P2 0.00226 0.00179 0.00093
S1 0.00163 0.00107 -0.00047
S2 -0.00062 0.00186 0.00103
S3 -0.00376 0.00000 0.00030
S4 0.00165 0.00024 0.00040
S5 -0.00089 0.00015 0.00087
S6 0.00130 0.00023 -0.00034
S7 -0.00074 0.00185 0.00387
S8 -0.00021 -0.00036 -0.00120
S9 0.00010 0.00016 -0.00029
S10 -0.00036 -0.00034 0.00204
S11 -0.00069 0.00000 -0.00041
S12 -0.00091 0.00012 0.00131
S13 0.00148 0.00092 0.00067
S14 -0.00112 -0.00005 -0.00099
S15 0.00387 -0.00563 -0.00500
S16 -0.00103 0.00127 -0.00325
S17 -0.00017 -0.00003 0.00038
S18 -0.00181 0.00069 0.00140
S19 0.00027 -0.00029 -0.00091
S20 -0.00026 -0.00035 0.00002
S21 0.00105 0.00075 -0.00018
S22 -0.00057 -0.00075 -0.00184
S23 0.00137 0.00164 -0.00124
S24 -0.00121 0.00003 0.00332
S25 0.00062 0.00065 0.00012
S26 -0.00113 -0.00007 0.00019
S27 0.00019 0.00043 -0.00031
S28 -0.00077 0.00415 0.00175
S29 0.00049 -0.00012 0.00142
S30 -0.00055 -0.00011 -0.00153
S31 -0.00106 -0.00182 -0.00206
S32 -0.00111 0.00082 0.00106
Cl1 -0.00120 0.00467 0.00065
Cl2 0.00128 0.00076 0.00105
Cl3 -0.00257 -0.00144 -0.00034
Cl4 0.00224 0.00376 -0.00665
Cl5 0.00254 0.00102 -0.00006
Cl6 -0.02381 -0.06643 0.00826
Cl7 -0.00196 -0.00074 0.00041
Cl8 0.00088 0.00224 -0.00224
Ti1 -0.00046 -0.00064 -0.00009
Ti2 0.00060 -0.00087 -0.00070
Ti3 0.00357 0.01270 -0.00341
Ti4 0.00269 0.00106 0.00305
Ti5 -0.00017 0.00075 0.00015
Ti6 -0.00238 -0.00098 0.00110
Ti7 0.00197 0.00032 -0.00199
Ti8 0.00015 0.00240 0.00308
V1 0.00124 -0.00005 0.00022
V2 0.01829 0.03809 -0.00623
Nb1 -0.00174 -0.00367 -0.00113
Nb2 0.00167 -0.00182 -0.00097
Ta1 -0.00042 0.00070 0.00006
Ta2 0.00194 -0.00028 0.00178

Cl6 moved by -0.00504 -0.01413 0.00017
P1 -0.00227 0.00171 0.00033
P2 -0.00095 -0.00064 -0.00204
S1 0.00168 0.00128 -0.00024
S2 -0.00421 -0.00388 0.00147
S3 0.00260 0.00032 -0.00128
S4 0.00149 -0.00041 0.00034
S5 -0.00068 -0.00017 0.00078
S6 0.00228 -0.00066 -0.00049
S7 0.00199 0.00181 -0.00267
S8 -0.00002 -0.00186 -0.00034
S9 0.00057 -0.00010 -0.00007
S10 -0.00234 0.00029 0.00027
S11 0.00024 -0.00061 -0.00034
S12 -0.00040 0.00008 0.00082
S13 0.00140 0.00074 0.00059
S14 0.00112 -0.00106 -0.00109
S15 -0.00797 -0.00115 0.00364
S16 -0.00143 -0.00362 -0.00144
S17 0.00051 0.00016 0.00013
S18 -0.00104 0.00105 0.00085
S19 0.00061 -0.00023 -0.00093
S20 0.00002 -0.00005 -0.00100
S21 0.00070 0.00093 -0.00027
S22 -0.00063 0.00005 -0.00269
S23 0.00140 0.00076 -0.00080
S24 -0.00234 -0.00112 -0.00201
S25 0.00093 0.00071 -0.00003
S26 -0.00085 -0.00011 0.00030
S27 -0.00025 0.00115 0.00002
S28 -0.00003 -0.00298 -0.00058
S29 0.00063 -0.00005 0.00092
S30 -0.00094 -0.00051 -0.00170
S31 -0.00074 -0.00262 -0.00120
S32 -0.00031 -0.00001 -0.00186
Cl1 0.00454 -0.00374 -0.00091
Cl2 0.00119 0.00024 0.00166
Cl3 0.00036 -0.00201 0.00138
Cl4 0.00148 -0.00385 0.00789
Cl5 0.00232 0.00117 0.00037
Cl6 0.02576 0.06524 -0.00482
Cl7 -0.00184 -0.00117 0.00062
Cl8 0.00268 -0.00038 0.00326
Ti1 -0.00292 0.00108 0.00088
Ti2 -0.00092 -0.00062 0.00010
Ti3 -0.00038 -0.01135 -0.00304
Ti4 0.00008 0.00379 0.00019
Ti5 -0.00023 0.00001 0.00043
Ti6 -0.00212 0.00008 0.00034
Ti7 0.00037 -0.00053 -0.00130
Ti8 0.00095 -0.00189 -0.00068
V1 0.00043 -0.00067 -0.00078
V2 -0.01929 -0.03663 0.00469
Nb1 -0.00215 0.00148 -0.00168
Nb2 0.00043 -0.00080 0.00200
Ta1 -0.00160 0.00123 0.00066
Ta2 0.00016 0.00012 0.00136

Cl6 moved by 0.00508 0.00207 0.01396
P1 -0.00150 0.00121 0.00226
P2 0.00732 -0.00283 0.00698
S1 0.00166 0.00103 -0.00041
S2 -0.00186 -0.00021 0.00098
S3 -0.00234 0.00094 -0.00007
S4 0.00144 0.00007 0.00031
S5 -0.00088 0.00029 0.00080
S6 0.00154 -0.00005 -0.00037
S7 -0.00209 0.00436 0.00521
S8 -0.00031 -0.00114 -0.00099
S9 0.00023 0.00008 -0.00037
S10 0.00092 0.00037 0.00398
S11 -0.00033 -0.00021 -0.00049
S12 -0.00101 0.00011 0.00138
S13 0.00128 0.00099 0.00067
S14 -0.00130 -0.00059 -0.00073
S15 -0.00331 -0.00412 -0.00333
S16 -0.00169 -0.00109 -0.00385
S17 -0.00008 0.00011 0.00016
S18 -0.00188 0.00052 0.00144
S19 0.00026 -0.00022 -0.00096
S20 -0.00034 -0.00030 -0.00018
S21 0.00113 0.00077 -0.00009
S22 -0.00068 -0.00043 -0.00190
S23 0.00138 0.00126 -0.00108
S24 -0.00097 0.00212 0.00188
S25 0.00043 0.00074 0.00016
S26 -0.00102 -0.00005 0.00030
S27 -0.00016 0.00047 -0.00021
S28 -0.00041 0.00190 0.00069
S29 0.00060 -0.00010 0.00149
S30 -0.00078 -0.00007 -0.00169
S31 -0.00092 -0.00233 -0.00165
S32 -0.00107 0.00296 0.00681
Cl1 0.00051 0.00173 -0.00036
Cl2 0.00111 0.00031 0.00146
Cl3 -0.00011 -0.00267 0.00057
Cl4 0.00035 -0.00633 0.00630
Cl5 0.00246 0.00099 0.00039
Cl6 -0.00782 -0.00818 -0.03759
Cl7 -0.00199 -0.00112 0.00053
Cl8 0.00201 0.00021 0.00144
Ti1 -0.00133 -0.00021 0.00044
Ti2 0.00030 -0.00052 -0.00029
Ti3 -0.00093 0.00421 0.00396
Ti4 0.00184 0.00273 0.00238
Ti5 0.00015 0.00056 -0.00011
Ti6 -0.00215 -0.00033 0.00050
Ti7 0.00434 -0.00067 -0.00243
Ti8 0.00192 0.00106 0.00113
V1 0.00107 0.00030 -0.00062
V2 0.00303 0.00563 0.00464
Nb1 -0.00200 -0.00187 -0.00082
Nb2 0.00187 -0.00253 -0.00049
Ta1 0.00070 0.00037 -0.00009
Ta2 0.00141 -0.00021 0.00198

Cl6 moved by -0.00508 -0.00207 -0.01396
P1 -0.00241 0.00004 0.00102
P2 -0.00574 0.00392 -0.00772
S1 0.00166 0.00133 -0.00028
S2 -0.00288 -0.00169 0.00152
S3 0.00113 -0.00063 -0.00087
S4 0.00169 -0.00024 0.00044
S5 -0.00069 -0.00032 0.00086
S6 0.00203 -0.00037 -0.00045
S7 0.00345 -0.00076 -0.00414
S8 0.00008 -0.00109 -0.00053
S9 0.00043 -0.00001 0.00001
S10 -0.00377 -0.00046 -0.00186
S11 -0.00012 -0.00039 -0.00027
S12 -0.00029 0.00008 0.00077
S13 0.00161 0.00069 0.00060
S14 0.00129 -0.00053 -0.00134
S15 -0.00088 -0.00270 0.00203
S16 -0.00078 -0.00132 -0.00083
S17 0.00043 0.00002 0.00035
S18 -0.00099 0.00121 0.00081
S19 0.00062 -0.00030 -0.00089
S20 0.00009 -0.00010 -0.00078
S21 0.00062 0.00092 -0.00034
S22 -0.00053 -0.00026 -0.00264
S23 0.00138 0.00115 -0.00095
S24 -0.00258 -0.00316 -0.00060
S25 0.00113 0.00065 -0.00007
S26 -0.00096 -0.00012 0.00020
S27 0.00010 0.00113 -0.00007
S28 -0.00038 -0.00078 0.00044
S29 0.00053 -0.00007 0.00084
S30 -0.00072 -0.00055 -0.00155
S31 -0.00083 -0.00212 -0.00160
S32 -0.00035 -0.00208 -0.00734
Cl1 0.00276 -0.00067 0.00015
Cl2 0.00136 0.00068 0.00124
Cl3 -0.00205 -0.00085 0.00050
Cl4 0.00341 0.00635 -0.00509
Cl5 0.00241 0.00119 -0.00009
Cl6 0.01124 0.01015 0.04001
Cl7 -0.00181 -0.00076 0.00051
Cl8 0.00154 0.00167 -0.00049
Ti1 -0.00204 0.00064 0.00032
Ti2 -0.00061 -0.00090 -0.00035
Ti3 0.00418 -0.00279 -0.01030
Ti4 0.00093 0.00212 0.00090
Ti5 -0.00056 0.00020 0.00071
Ti6 -0.00239 -0.00055 0.00094
Ti7 -0.00191 0.00040 -0.00083
Ti8 -0.00086 -0.00060 0.00124
V1 0.00061 -0.00100 0.00006
V2 -0.00579 -0.00754 -0.00565
Nb1 -0.00189 -0.00032 -0.00197
Nb2 0.00024 -0.00011 0.00155
Ta1 -0.00278 0.00158 0.00076
Ta2 0.00066 0.00002 0.00116

Cl7 moved by 0.01500 -0.00023 -0.00017
P1 0.01029 -0.00386 -0.00212
P2 0.00075 0.00066 -0.00044
S1 0.00266 0.00259 -0.00055
S2 -0.00201 -0.00134 0.00127
S3 -0.00062 -0.00001 -0.00035
S4 0.00404 -0.00423 -0.00332
S5 -0.00163 0.00010 0.00093
S6 0.00136 -0.00085 -0.00056
S7 0.00006 0.00447 0.00014
S8 -0.00183 -0.00130 0.00007
S9 0.00124 0.00003 0.00116
S10 -0.00153 0.00005 0.00127
S11 0.00000 -0.00003 -0.00076
S12 -0.00070 -0.00068 0.00117
S13 0.00061 0.00098 0.00078
S14 0.00013 -0.00035 -0.00091
S15 -0.00366 -0.00402 -0.00098
S16 -0.00307 -0.00035 -0.00280
S17 -0.00003 -0.00014 0.00021
S18 0.00145 -0.00210 -0.00170
S19 -0.00070 -0.00069 -0.00352
S20 -0.00030 -0.00035 -0.00074
S21 0.00075 0.00091 -0.00021
S22 0.00414 -0.00021 -0.00166
S23 0.00119 0.00159 0.00187
S24 -0.00176 -0.00066 -0.00001
S25 0.00053 0.00063 -0.00017
S26 -0.00146 -0.00049 -0.00053
S27 -0.00163 -0.00150 -0.00028
S28 -0.00042 0.00099 -0.00062
S29 0.00044 -0.00009 0.00117
S30 -0.00085 0.00003 -0.00170
S31 -0.00130 -0.00268 -0.00198
S32 -0.00060 -0.00020 -0.00051
Cl1 0.00141 0.00050 -0.00025
Cl2 0.00348 -0.00186 0.00185
Cl3 -0.00115 -0.00173 0.00041
Cl4 0.00404 0.00043 -0.00090
Cl5 0.00588 0.00663 0.00440
Cl6 0.00176 0.00097 0.00140
Cl7 -0.06339 -0.01361 -0.01189
Cl8 0.00173 0.00083 0.00060
Ti1 -0.00266 -0.00018 -0.00009
Ti2 0.00022 0.00082 -0.00108
Ti3 0.00183 0.00087 -0.00196
Ti4 0.00152 0.00331 0.00175
Ti5 0.00121 0.00007 0.00010
Ti6 0.01431 -0.00093 0.02012
Ti7 0.00147 0.00212 -0.00218
Ti8 0.01887 0.01797 -0.00291
V1 0.00127 0.00005 -0.00027
V2 -0.00091 -0.00091 0.00015
Nb1 -0.00065 -0.00053 0.00264
Nb2 0.00151 -0.00156 0.00314
Ta1 0.00039 0.00090 -0.00016
Ta2 0.00232 -0.00106 0.00152

Cl7 moved by -0.01500 0.00023 0.00017
P1 -0.01444 0.00541 0.00564
P2 0.00062 0.00049 -0.00064
S1 0.00067 -0.00026 -0.00014
S2 -0.00273 -0.00057 0.00119
S3 -0.00056 0.00031 -0.00075
S4 -0.00091 0.00410 0.00407
S5 0.00005 -0.00007 0.00069
S6 0.00219 0.00043 -0.00028
S7 0.00135 -0.00086 0.00081
S8 0.00160 -0.00095 -0.00160
S9 -0.00055 0.00005 -0.00153
S10 -0.00119 -0.00014 0.00100
S11 -0.00043 -0.00056 0.00004
S12 -0.00058 0.00087 0.00097
S13 0.00227 0.00067 0.00055
S14 -0.00017 -0.00078 -0.00117
S15 -0.00037 -0.00246 -0.00051
S16 0.00063 -0.00207 -0.00190
S17 0.00038 0.00025 0.00029
S18 -0.00417 0.00370 0.00384
S19 0.00160 0.00024 0.00192
S20 0.00005 -0.00006 -0.00022
S21 0.00097 0.00081 -0.00024
S22 -0.00516 -0.00053 -0.00289
S23 0.00164 0.00094 -0.00379
S24 -0.00181 -0.00046 0.00126
S25 0.00102 0.00072 0.00023
S26 -0.00053 0.00032 0.00102
S27 0.00153 0.00298 -0.00004
S28 -0.00040 0.00014 0.00178
S29 0.00069 -0.00009 0.00122
S30 -0.00067 -0.00065 -0.00154
S31 -0.00063 -0.00174 -0.00151
S32 -0.00086 0.00103 -0.00026
Cl1 0.00173 0.00062 -0.00004
Cl2 -0.00096 0.00291 0.00083
Cl3 -0.00110 -0.00166 0.00068
Cl4 -0.00048 -0.00063 0.00243
Cl5 -0.00102 -0.00459 -0.00405
Cl6 0.00181 0.00111 0.00156
Cl7 0.05982 0.01198 0.01321
Cl8 0.00185 0.00103 0.00027
Ti1 -0.00076 0.00061 0.00088
Ti2 -0.00052 -0.00225 0.00045
Ti3 0.00131 0.00046 -0.00436
Ti4 0.00127 0.00163 0.00153
Ti5 -0.00167 0.00073 0.00046
Ti6 -0.01884 -0.00010 -0.01948
Ti7 0.00096 -0.00231 -0.00110
Ti8 -0.01789 -0.01828 0.00566
V1 0.00043 -0.00071 -0.00031
V2 -0.00187 -0.00098 -0.00110
Nb1 -0.00325 -0.00166 -0.00542
Nb2 0.00060 -0.00104 -0.00202
Ta1 -0.00229 0.00102 0.00082
Ta2 -0.00022 0.00090 0.00161

Cl7 moved by 0.00504 0.01413 -0.00017
P1 -0.00309 -0.00190 -0.00028
P2 0.00061 0.00023 -0.00049
S1 0.00349 0.00421 -0.00086
S2 -0.00271 -0.00068 0.00109
S3 -0.00099 0.00093 -0.00052
S4 -0.00080 0.00398 0.00389
S5 -0.00162 0.00051 0.00079
S6 0.00206 0.00033 -0.00034
S7 0.00310 0.00835 -0.00101
S8 -0.00004 -0.00078 -0.00098
S9 0.00103 -0.00020 0.00059
S10 -0.00171 -0.00018 0.00111
S11 -0.00023 -0.00091 -0.00027
S12 -0.00120 0.00067 0.00093
S13 0.00105 0.00100 0.00076
S14 0.00005 -0.00081 -0.00117
S15 -0.00276 -0.00034 -0.00725
S16 0.00006 -0.00170 -0.00217
S17 0.00008 -0.00021 0.00028
S18 -0.00144 -0.00054 0.00105
S19 0.00032 -0.00040 0.00012
S20 -0.00015 -0.00038 -0.00037
S21 0.00082 0.00075 -0.00004
S22 -0.00104 0.00077 -0.00214
S23 0.00195 0.00060 -0.00253
S24 -0.00157 -0.00060 0.00041
S25 0.00072 0.00066 -0.00010
S26 -0.00058 0.00007 0.00072
S27 -0.00078 0.00759 0.00133
S28 -0.00018 -0.00011 0.00102
S29 0.00045 0.00019 0.00155
S30 -0.00127 -0.00049 -0.00111
S31 -0.00034 0.00255 -0.00930
S32 -0.00074 0.00039 -0.00038
Cl1 0.00152 0.00132 -0.00154
Cl2 0.00133 -0.00180 0.00023
Cl3 -0.00134 -0.00079 -0.00101
Cl4 0.00522 -0.00131 -0.00183
Cl5 0.00719 0.00607 0.00690
Cl6 0.00221 0.00108 0.00113
Cl7 -0.03474 -0.06819 0.00432
Cl8 0.00088 0.00155 0.00131
Ti1 -0.00109 -0.00005 0.00066
Ti2 0.00039 -0.00267 0.00021
Ti3 0.00210 -0.00185 -0.00013
Ti4 0.00334 0.00120 0.00573
Ti5 0.00067 -0.00007 -0.00092
Ti6 -0.00044 0.00783 0.01067
Ti7 0.00272 0.00011 -0.00179
Ti8 0.01988 0.03924 -0.00535
V1 0.00190 -0.00167 -0.00078
V2 -0.00159 -0.00005 0.00039
Nb1 -0.00324 -0.00158 -0.00478
Nb2 0.00111 -0.00047 0.00062
Ta1 -0.00112 -0.00214 0.00064
Ta2 0.00057 0.00070 0.00102

Cl7 moved by -0.00504 -0.01413 0.00017
P1 -0.00071 0.00318 0.00347
P2 0.00078 0.00094 -0.00056
S1 -0.00012 -0.00184 0.00017
S2 -0.00202 -0.00123 0.00140
S3 -0.00025 -0.00064 -0.00062
S4 0.00395 -0.00416 -0.00317
S5 0.00005 -0.00047 0.00083
S6 0.00150 -0.00076 -0.00048
S7 -0.00170 -0.00492 0.00183
S8 -0.00026 -0.00144 -0.00049
S9 -0.00038 0.00028 -0.00101
S10 -0.00099 0.00011 0.00118
S11 -0.00020 0.00033 -0.00043
S12 -0.00006 -0.00048 0.00119
S13 0.00186 0.00064 0.00061
S14 -0.00007 -0.00028 -0.00089
S15 -0.00124 -0.00601 0.00582
S16 -0.00254 -0.00069 -0.00250
S17 0.00027 0.00031 0.00021
S18 -0.00144 0.00229 0.00123
S19 0.00060 -0.00004 -0.00150
S20 -0.00009 -0.00001 -0.00061
S21 0.00090 0.00098 -0.00041
S22 -0.00013 -0.00148 -0.00241
S23 0.00094 0.00193 0.00075
S24 -0.00199 -0.00052 0.00086
S25 0.00081 0.00069 0.00013
S26 -0.00140 -0.00025 -0.00023
S27 0.00065 -0.00637 -0.00173
S28 -0.00067 0.00124 0.00019
S29 0.00067 -0.00037 0.00085
S30 -0.00026 -0.00012 -0.00213
S31 -0.00199 -0.00686 0.00538
S32 -0.00070 0.00046 -0.00041
Cl1 0.00154 -0.00018 0.00120
Cl2 0.00143 0.00289 0.00260
Cl3 -0.00092 -0.00255 0.00218
Cl4 -0.00169 0.00116 0.00344
Cl5 -0.00242 -0.00414 -0.00654
Cl6 0.00138 0.00099 0.00188
Cl7 0.03249 0.06933 -0.00479
Cl8 0.00272 0.00025 -0.00055
Ti1 -0.00235 0.00052 0.00012
Ti2 -0.00067 0.00119 -0.00088
Ti3 0.00095 0.00319 -0.00612
Ti4 -0.00057 0.00393 -0.00247
Ti5 -0.00115 0.00087 0.00148
Ti6 -0.00338 -0.00904 -0.00904
Ti7 -0.00030 -0.00038 -0.00150
Ti8 -0.02061 -0.04228 0.00909
V1 -0.00018 0.00110 0.00022
V2 -0.00120 -0.00184 -0.00135
Nb1 -0.00063 -0.00061 0.00203
Nb2 0.00095 -0.00211 0.00042
Ta1 -0.00070 0.00406 0.00003
Ta2 0.00157 -0.00079 0.00208

Cl7 moved by 0.00508 0.00207 0.01396
P1 -0.00298 -0.00243 0.00012
P2 0.00076 0.00077 -0.00075
S1 0.00234 0.00203 -0.00063
S2 -0.00264 -0.00064 0.00133
S3 -0.00058 0.00022 -0.00092
S4 -0.00101 0.00384 0.00441
S5 -0.00117 0.00010 0.00096
S6 0.00218 0.00031 -0.00021
S7 0.00117 0.00070 -0.00005
S8 0.00097 -0.00053 -0.00132
S9 0.00207 -0.00013 0.00265
S10 -0.00116 -0.00023 0.00115
S11 -0.00092 -0.00003 0.00048
S12 -0.00049 0.00007 0.00068
S13 0.00063 0.00094 0.00121
S14 -0.00066 -0.00024 -0.00099
S15 -0.00183 -0.01082 0.00620
S16 -0.00050 -0.00183 -0.00303
S17 0.00006 -0.00011 0.00023
S18 -0.00132 0.00066 -0.00008
S19 -0.00059 0.00213 0.00499
S20 -0.00013 -0.00030 -0.00044
S21 0.00073 0.00134 -0.00007
S22 -0.00115 0.00001 -0.00148
S23 0.00413 -0.00041 0.00710
S24 -0.00176 -0.00067 0.00055
S25 0.00064 0.00060 -0.00023
S26 -0.00131 0.00054 0.00111
S27 -0.00014 0.00170 -0.00065
S28 -0.00072 0.00007 0.00147
S29 0.00046 0.00010 0.00106
S30 0.00014 -0.00081 -0.00140
S31 -0.00003 -0.00839 0.00451
S32 -0.00043 0.00011 -0.00050
Cl1 0.00140 -0.00060 0.00123
Cl2 0.00383 -0.00200 0.00017
Cl3 -0.00110 -0.00282 0.00196
Cl4 0.00179 -0.00110 -0.00053
Cl5 0.00702 0.00868 0.00317
Cl6 0.00119 0.00116 0.00166
Cl7 -0.03629 -0.00741 -0.06916
Cl8 0.00259 0.00044 0.00012
Ti1 -0.00104 0.00043 0.00014
Ti2 -0.00033 -0.00218 -0.00012
Ti3 0.00259 0.00489 -0.00469
Ti4 0.00052 0.00499 -0.00223
Ti5 0.00090 -0.00094 0.00030
Ti6 0.01755 0.00152 0.04157
Ti7 0.00100 0.00019 -0.00121
Ti8 0.00394 0.01049 0.00708
V1 0.00070 0.00042 0.00045
V2 -0.00025 -0.00168 -0.00168
Nb1 -0.00323 -0.00145 -0.00591
Nb2 0.00246 -0.00171 0.00061
Ta1 -0.00120 0.00051 0.00117
Ta2 0.00123 -0.00048 -0.00150

Cl7 moved by -0.00508 -0.00207 -0.01396
P1 -0.00079 0.00368 0.00314
P2 0.00063 0.00038 -0.00032
S1 0.00094 0.00024 -0.00003
S2 -0.00210 -0.00127 0.00116
S3 -0.00066 0.00006 -0.00020
S4 0.00415 -0.00403 -0.00370
S5 -0.00037 -0.00005 0.00067
S6 0.00139 -0.00074 -0.00063
S7 0.00037 0.00296 0.00083
S8 -0.00124 -0.00172 -0.00016
S9 -0.00136 0.00024 -0.00298
S10 -0.00156 0.00016 0.00113
S11 0.00051 -0.00057 -0.00122
S12 -0.00079 0.00012 0.00145
S13 0.00228 0.00074 0.00013
S14 0.00062 -0.00086 -0.00107
S15 -0.00219 0.00433 -0.00766
S16 -0.00202 -0.00055 -0.00167
S17 0.00029 0.00019 0.00028
S18 -0.00158 0.00109 0.00236
S19 0.00156 -0.00263 -0.00646
S20 -0.00015 -0.00010 -0.00052
S21 0.00099 0.00038 -0.00035
S22 0.00001 -0.00074 -0.00306
S23 -0.00136 0.00316 -0.00920
S24 -0.00179 -0.00045 0.00073
S25 0.00089 0.00077 0.00025
S26 -0.00067 -0.00072 -0.00062
S27 -0.00002 -0.00026 0.00031
S28 -0.00012 0.00107 -0.00025
S29 0.00069 -0.00026 0.00135
S30 -0.00168 0.00020 -0.00186
S31 -0.00240 0.00421 -0.00852
S32 -0.00102 0.00076 -0.00028
Cl1 0.00168 0.00172 -0.00158
Cl2 -0.00109 0.00313 0.00271
Cl3 -0.00119 -0.00051 -0.00087
Cl4 0.00185 0.00090 0.00204
Cl5 -0.00222 -0.00677 -0.00271
Cl6 0.00241 0.00091 0.00136
Cl7 0.03407 0.00452 0.07360
Cl8 0.00094 0.00142 0.00072
Ti1 -0.00238 0.00000 0.00067
Ti2 0.00005 0.00074 -0.00053
Ti3 0.00049 -0.00352 -0.00146
Ti4 0.00241 -0.00001 0.00560
Ti5 -0.00139 0.00177 0.00021
Ti6 -0.02334 -0.00261 -0.04374
Ti7 0.00146 -0.00046 -0.00206
Ti8 -0.00284 -0.01000 -0.00430
V1 0.00100 -0.00098 -0.00103
V2 -0.00254 -0.00022 0.00074
Nb1 -0.00066 -0.00074 0.00319
Nb2 -0.00043 -0.00084 0.00038
Ta1 -0.00062 0.00135 -0.00056
Ta2 0.00091 0.00039 0.00462

Cl8 moved by 0.01500 -0.00023 -0.00017
P1 -0.00193 0.00073 0.00159
P2 0.00539 0.00729 -0.00164
S1 0.00178 0.00149 -0.00046
S2 0.00005 -0.00031 0.00347
S3 -0.00036 0.00028 -0.00095
S4 0.00186 0.00014 0.00059
S5 -0.00086 -0.00013 0.00081
S6 0.00081 -0.00021 -0.00039
S7 0.00045 0.00177 0.00002
S8 -0.00144 -0.00076 -0.00052
S9 0.00064 0.00002 -0.00005
S10 -0.00133 -0.00006 0.00121
S11 0.00318 -0.00279 -0.00284
S12 -0.00161 -0.00050 -0.00108
S13 0.00147 0.00057 0.00016
S14 0.00002 -0.00061 -0.00114
S15 -0.00228 -0.00342 -0.00069
S16 -0.00130 -0.00139 -0.00241
S17 0.00032 -0.00029 0.00046
S18 -0.00160 0.00081 0.00108
S19 0.00094 -0.00129 -0.00137
S20 -0.00109 -0.00038 0.00041
S21 0.00070 0.00061 -0.00007
S22 -0.00074 -0.00035 -0.00219
S23 0.00118 -0.00265 0.00102
S24 -0.00185 0.00013 0.00101
S25 0.00127 -0.00075 -0.00116
S26 0.00168 0.00166 0.00031
S27 0.00004 0.00061 -0.00042
S28 0.00009 0.00045 0.00086
S29 0.00276 -0.00027 0.00122
S30 -0.00302 -0.00015 -0.00095
S31 0.00837 -0.01047 0.00621
S32 -0.00014 0.00109 -0.00013
Cl1 0.00099 0.00118 -0.00259
Cl2 -0.00146 0.00276 0.00062
Cl3 0.00173 0.00038 -0.00083
Cl4 0.00176 -0.00012 0.00083
Cl5 0.00251 -0.00006 0.00039
Cl6 0.00093 0.00040 0.00212
Cl7 -0.00194 -0.00193 0.00155
Cl8 -0.08572 0.02250 -0.00183
Ti1 -0.00200 0.00007 0.00141
Ti2 0.00010 -0.00121 -0.00050
Ti3 0.00278 -0.00049 -0.00245
Ti4 0.04843 -0.01876 -0.01616
Ti5 -0.00031 0.00205 -0.00028
Ti6 0.00132 0.00439 -0.00219
Ti7 0.00155 0.00079 -0.00201
Ti8 0.00084 0.00100 0.00103
V1 0.01994 -0.00255 0.01771
V2 -0.00113 -0.00041 -0.00029
Nb1 -0.00422 -0.00199 -0.00187
Nb2 0.00111 -0.00170 -0.00009
Ta1 -0.00124 0.00072 0.00207
Ta2 0.00059 0.00210 0.00144

Cl8 moved by -0.01500 0.00023 0.00017
P1 -0.00198 0.00048 0.00170
P2 -0.00404 -0.00597 0.00060
S1 0.00155 0.00086 -0.00022
S2 -0.00483 -0.00162 -0.00107
S3 -0.00075 0.00001 -0.00004
S4 0.00126 -0.00030 0.00016
S5 -0.00071 0.00011 0.00084
S6 0.00278 -0.00021 -0.00045
S7 0.00083 0.00187 0.00114
S8 0.00117 -0.00145 -0.00102
S9 0.00004 0.00005 -0.00030
S10 -0.00138 -0.00002 0.00107
S11 -0.00359 0.00223 0.00208
S12 0.00032 0.00070 0.00318
S13 0.00143 0.00111 0.00111
S14 -0.00004 -0.00052 -0.00097
S15 -0.00183 -0.00335 -0.00064
S16 -0.00117 -0.00100 -0.00227
S17 0.00003 0.00043 0.00005
S18 -0.00125 0.00091 0.00116
S19 -0.00005 0.00076 -0.00048
S20 0.00084 -0.00001 -0.00137
S21 0.00103 0.00109 -0.00037
S22 -0.00049 -0.00036 -0.00234
S23 0.00156 0.00499 -0.00287
S24 -0.00172 -0.00132 0.00024
S25 0.00026 0.00219 0.00130
S26 -0.00370 -0.00190 0.00015
S27 -0.00006 0.00097 0.00012
S28 -0.00089 0.00067 0.00029
S29 -0.00172 0.00013 0.00113
S30 0.00152 -0.00046 -0.00226
S31 -0.00983 0.00579 -0.00914
S32 -0.00131 -0.00027 -0.00064
Cl1 0.00220 -0.00005 0.00232
Cl2 0.00389 -0.00162 0.00201
Cl3 -0.00380 -0.00384 0.00197
Cl4 0.00197 0.00000 0.00050
Cl5 0.00236 0.00219 -0.00006
Cl6 0.00258 0.00168 0.00080
Cl7 -0.00186 -0.00001 -0.00047
Cl8 0.08657 -0.01899 0.00333
Ti1 -0.00141 0.00038 -0.00063
Ti2 -0.00042 -0.00023 -0.00010
Ti3 0.00053 0.00174 -0.00412
Ti4 -0.04337 0.02190 0.01788
Ti5 -0.00013 -0.00132 0.00088
Ti6 -0.00569 -0.00511 0.00348
Ti7 0.00079 -0.00099 -0.00122
Ti8 0.00023 -0.00049 0.00139
V1 -0.01803 0.00179 -0.01760
V2 -0.00159 -0.00146 -0.00072
Nb1 0.00038 -0.00021 -0.00091
Nb2 0.00095 -0.00088 0.00117
Ta1 -0.00084 0.00120 -0.00141
Ta2 0.00143 -0.00227 0.00165

Cl8 moved by 0.00504 0.01413 -0.00017
P1 -0.00143 0.00143 0.00227
P2 0.00603 0.00698 -0.00503
S1 0.00152 0.00102 -0.00034
S2 -0.00145 -0.00101 0.00247
S3 -0.00074 0.00004 -0.00034
S4 0.00147 -0.00001 0.00050
S5 -0.00092 0.00008 0.00099
S6 0.00160 -0.00028 -0.00027
S7 0.00064 0.00168 0.00073
S8 -0.00052 -0.00258 -0.00046
S9 0.00028 -0.00003 -0.00033
S10 -0.00143 -0.00003 0.00093
S11 -0.00240 -0.00090 0.00018
S12 -0.00062 0.00043 0.00251
S13 0.00132 0.00087 0.00088
S14 -0.00012 -0.00067 -0.00083
S15 -0.00201 -0.00344 -0.00075
S16 -0.00135 -0.00144 -0.00244
S17 -0.00023 0.00016 0.00030
S18 -0.00183 0.00107 0.00098
S19 -0.00012 -0.00017 -0.00111
S20 -0.00041 -0.00084 -0.00027
S21 0.00092 0.00111 -0.00026
S22 -0.00063 -0.00008 -0.00192
S23 -0.00179 0.00474 0.00024
S24 -0.00205 0.00648 0.00204
S25 0.00046 0.00070 0.00017
S26 0.00091 0.00361 0.00111
S27 -0.00021 0.00075 -0.00014
S28 -0.00049 0.00117 -0.00001
S29 0.00077 -0.00028 0.00100
S30 -0.00111 0.00037 -0.00219
S31 -0.00318 -0.00354 -0.00337
S32 0.00009 0.00191 0.00231
Cl1 0.00083 0.00081 0.00195
Cl2 -0.00010 0.00443 -0.00555
Cl3 0.00016 -0.00256 -0.00105
Cl4 0.00176 0.00001 0.00043
Cl5 0.00240 0.00148 0.00005
Cl6 0.00205 0.00198 0.00053
Cl7 -0.00203 -0.00063 0.00029
Cl8 -0.00826 -0.03751 -0.00143
Ti1 -0.00114 -0.00008 -0.00001
Ti2 -0.00041 -0.00027 -0.00133
Ti3 0.00188 0.00177 -0.00319
Ti4 0.00241 0.01326 0.00402
Ti5 0.00016 0.00014 0.00048
Ti6 -0.00166 -0.00163 0.00141
Ti7 0.00237 -0.00088 -0.00239
Ti8 0.00059 0.00002 0.00127
V1 0.00516 0.00560 0.00522
V2 -0.00122 -0.00114 0.00033
Nb1 -0.00246 -0.00108 -0.00157
Nb2 0.00468 -0.00399 -0.00037
Ta1 -0.00063 0.00137 0.00010
Ta2 0.00249 -0.00037 0.00129

Cl8 moved by -0.00504 -0.01413 0.00017
P1 -0.00249 -0.00022 0.00102
P2 -0.00448 -0.00555 0.00383
S1 0.00179 0.00132 -0.00035
S2 -0.00330 -0.00089 -0.00002
S3 -0.00040 0.00023 -0.00069
S4 0.00167 -0.00012 0.00023
S5 -0.00064 -0.00009 0.00066
S6 0.00195 -0.00014 -0.00059
S7 0.00068 0.00192 0.00036
S8 0.00025 0.00037 -0.00106
S9 0.00039 0.00011 -0.00006
S10 -0.00130 -0.00011 0.00129
S11 0.00192 0.00034 -0.00093
S12 -0.00065 -0.00022 -0.00036
S13 0.00158 0.00081 0.00040
S14 0.00003 -0.00051 -0.00129
S15 -0.00213 -0.00323 -0.00066
S16 -0.00112 -0.00094 -0.00224
S17 0.00057 -0.00003 0.00022
S18 -0.00105 0.00063 0.00127
S19 0.00098 -0.00034 -0.00070
S20 0.00018 0.00041 -0.00068
S21 0.00082 0.00059 -0.00017
S22 -0.00059 -0.00065 -0.00259
S23 0.00464 -0.00236 -0.00231
S24 -0.00151 -0.00736 -0.00075
S25 0.00109 0.00068 -0.00009
S26 -0.00304 -0.00394 -0.00060
S27 0.00017 0.00076 -0.00019
S28 -0.00031 -0.00001 0.00114
S29 0.00039 0.00011 0.00134
S30 -0.00039 -0.00098 -0.00106
S31 0.00129 -0.00084 0.00005
S32 -0.00153 -0.00104 -0.00298
Cl1 0.00238 0.00027 -0.00219
Cl2 0.00259 -0.00348 0.00841
Cl3 -0.00236 -0.00091 0.00212
Cl4 0.00192 -0.00012 0.00098
Cl5 0.00247 0.00068 0.00027
Cl6 0.00149 0.00013 0.00238
Cl7 -0.00176 -0.00131 0.00071
Cl8 0.01178 0.03901 0.00234
Ti1 -0.00225 0.00050 0.00077
Ti2 0.00014 -0.00106 0.00067
Ti3 0.00138 -0.00047 -0.00328
Ti4 0.00026 -0.00827 -0.00073
Ti5 -0.00058 0.00062 0.00009
Ti6 -0.00282 0.00066 0.00005
Ti7 0.00008 0.00065 -0.00076
Ti8 0.00058 0.00048 0.00121
V1 -0.00355 -0.00633 -0.00580
V2 -0.00152 -0.00072 -0.00129
Nb1 -0.00141 -0.00115 -0.00119
Nb2 -0.00248 0.00136 0.00138
Ta1 -0.00136 0.00056 0.00060
Ta2 -0.00040 0.00016 0.00185

Cl8 moved by 0.00508 0.00207 0.01396
P1 -0.00155 0.00178 0.00055
P2 0.00195 0.00186 0.00041
S1 0.00127 0.00102 -0.00022
S2 0.00055 -0.00039 0.00473
S3 -0.00107 0.00016 -0.00001
S4 0.00175 0.00002 0.00062
S5 -0.00074 0.00012 0.00094
S6 0.00111 -0.00047 0.00011
S7 0.00060 0.00157 0.00123
S8 0.00001 -0.00147 0.00170
S9 0.00009 -0.00004 -0.00043
S10 -0.00155 -0.00039 0.00091
S11 -0.00134 -0.00056 -0.00006
S12 -0.00109 0.00187 0.00475
S13 0.00123 0.00098 0.00080
S14 -0.00013 -0.00063 -0.00095
S15 -0.00211 -0.00370 -0.00036
S16 -0.00131 -0.00148 -0.00169
S17 0.00001 0.00004 0.00019
S18 -0.00171 0.00088 0.00099
S19 0.00019 -0.00027 -0.00106
S20 -0.00032 -0.00015 -0.00036
S21 0.00079 0.00102 -0.00022
S22 -0.00070 -0.00014 -0.00227
S23 -0.00015 0.00407 -0.00329
S24 -0.00206 0.00078 0.00076
S25 0.00036 0.00081 -0.00002
S26 -0.00016 0.00086 0.00034
S27 -0.00021 0.00081 -0.00015
S28 -0.00049 0.00077 0.00032
S29 0.00081 -0.00023 0.00094
S30 -0.00150 0.00014 -0.00150
S31 0.00318 -0.00517 -0.00512
S32 -0.00010 0.00336 0.00005
Cl1 -0.00204 0.00277 0.00656
Cl2 0.00242 -0.00663 0.00572
Cl3 -0.00267 -0.00269 -0.00061
Cl4 0.00191 -0.00032 0.00092
Cl5 0.00243 0.00119 -0.00006
Cl6 0.00103 -0.00149 0.00302
Cl7 -0.00182 -0.00039 0.00028
Cl8 -0.02834 -0.00043 -0.06336
Ti1 0.00037 -0.00094 -0.00048
Ti2 -0.00011 -0.00016 -0.00301
Ti3 0.00290 0.00260 -0.00481
Ti4 0.00824 0.00249 0.01050
Ti5 -0.00016 0.00039 0.00061
Ti6 -0.00406 -0.00023 0.00384
Ti7 0.00213 -0.00123 -0.00192
Ti8 0.00037 0.00040 0.00063
V1 0.02091 0.00011 0.03849
V2 -0.00101 -0.00040 -0.00015
Nb1 -0.00266 -0.00142 -0.00154
Nb2 0.00226 -0.00229 0.00082
Ta1 0.00006 0.00129 -0.00006
Ta2 0.00223 -0.00041 0.00200

Cl8 moved by -0.00508 -0.00207 -0.01396
P1 -0.00235 -0.00053 0.00271
P2 -0.00061 -0.00072 -0.00146
S1 0.00204 0.00132 -0.00046
S2 -0.00542 -0.00156 -0.00241
S3 -0.00005 0.00012 -0.00101
S4 0.00137 -0.00015 0.00013
S5 -0.00081 -0.00014 0.00071
S6 0.00245 0.00006 -0.00096
S7 0.00071 0.00205 -0.00014
S8 -0.00028 -0.00075 -0.00314
S9 0.00058 0.00011 0.00005
S10 -0.00117 0.00025 0.00131
S11 0.00084 0.00004 -0.00067
S12 -0.00020 -0.00161 -0.00256
S13 0.00167 0.00070 0.00049
S14 0.00005 -0.00053 -0.00118
S15 -0.00203 -0.00299 -0.00104
S16 -0.00115 -0.00090 -0.00297
S17 0.00034 0.00009 0.00033
S18 -0.00115 0.00082 0.00124
S19 0.00069 -0.00026 -0.00077
S20 0.00008 -0.00024 -0.00060
S21 0.00094 0.00068 -0.00021
S22 -0.00053 -0.00059 -0.00227
S23 0.00290 -0.00170 0.00130
S24 -0.00151 -0.00195 0.00050
S25 0.00119 0.00058 0.00010
S26 -0.00182 -0.00104 0.00015
S27 0.00018 0.00073 -0.00018
S28 -0.00031 0.00036 0.00083
S29 0.00035 0.00006 0.00140
S30 -0.00001 -0.00077 -0.00173
S31 -0.00491 0.00066 0.00193
S32 -0.00135 -0.00245 -0.00079
Cl1 0.00538 -0.00178 -0.00703
Cl2 0.00003 0.00758 -0.00296
Cl3 0.00046 -0.00080 0.00175
Cl4 0.00177 0.00020 0.00047
Cl5 0.00245 0.00095 0.00037
Cl6 0.00251 0.00364 -0.00014
Cl7 -0.00198 -0.00155 0.00074
Cl8 0.03068 0.00217 0.06099
Ti1 -0.00381 0.00140 0.00124
Ti2 -0.00015 -0.00118 0.00236
Ti3 0.00033 -0.00136 -0.00166
Ti4 -0.00596 0.00262 -0.00724
Ti5 -0.00026 0.00037 -0.00003
Ti6 -0.00037 -0.00059 -0.00244
Ti7 0.00029 0.00099 -0.00121
Ti8 0.00079 0.00011 0.00185
V1 -0.01754 -0.00080 -0.03569
V2 -0.00175 -0.00148 -0.00085
Nb1 -0.00117 -0.00076 -0.00127
Nb2 -0.00018 -0.00030 0.00027
Ta1 -0.00207 0.00062 0.00076
Ta2 -0.00017 0.00022 0.00112

Ti1 moved by 0.01500 -0.00023 -0.00017
P1 0.00772 -0.00572 -0.00643
P2 0.00045 -0.00005 -0.00109
S1 0.03351 0.00107 0.02998
S2 -0.00116 -0.00231 0.00074
S3 0.01073 0.01268 0.00047
S4 0.00232 0.00494 0.00431
S5 0.00612 -0.00242 -0.01132
S6 0.00047 -0.00096 -0.00047
S7 0.00132 0.00250 -0.00013
S8 -0.00205 -0.00479 0.00088
S9 0.03029 0.02743 -0.00348
S10 -0.00154 0.00058 0.00163
S11 0.01063 0.00159 0.00962
S12 -0.00035 -0.00058 0.00153
S13 0.00827 -0.01058 -0.00043
S14 0.00115 0.00004 -0.00089
S15 -0.00135 -0.00241 -0.00100
S16 -0.00407 0.00072 -0.00511
S17 0.00092 -0.00068 0.00253
S18 -0.00140 0.00097 0.00122
S19 0.00111 0.00085 -0.00066
S20 0.00013 -0.00005 -0.00058
S21 0.00046 0.00116 -0.00096
S22 -0.00036 -0.00030 -0.00231
S23 0.00186 0.00072 -0.00054
S24 -0.00177 -0.00022 0.00074
S25 0.00139 0.00252 -0.00085
S26 -0.00097 0.00035 -0.00076
S27 0.00043 0.00093 0.00119
S28 -0.00021 0.00181 -0.00096
S29 0.00010 -0.00092 0.00181
S30 -0.00059 -0.00004 -0.00207
S31 -0.00035 -0.00219 -0.00087
S32 -0.00071 0.00054 -0.00003
Cl1 0.01016 0.00643 0.00740
Cl2 0.00108 0.00062 0.00180
Cl3 0.00032 -0.00081 0.00096
Cl4 0.00161 0.00035 0.00087
Cl5 0.00246 0.00128 0.00023
Cl6 0.00186 0.00233 0.00162
Cl7 -0.00285 0.00004 0.00139
Cl8 0.00148 0.00169 0.00275
Ti1 -0.08923 -0.02605 -0.02249
Ti2 -0.00004 0.00567 -0.00111
Ti3 -0.00489 -0.00667 0.00048
Ti4 -0.00599 0.00516 -0.00817
Ti5 -0.00152 -0.00024 -0.00062
Ti6 -0.00233 -0.00075 0.00011
Ti7 0.00104 0.00045 -0.00264
Ti8 0.00063 -0.00039 0.00123
V1 0.00024 -0.00038 -0.00126
V2 -0.00177 -0.00202 -0.00035
Nb1 0.00021 -0.00051 0.01123
Nb2 0.00106 -0.00207 0.00131
Ta1 -0.00849 -0.00539 -0.00571
Ta2 -0.00755 -0.00591 -0.00472

Ti1 moved by -0.01500 0.00023 0.00017
P1 -0.01150 0.00691 0.00967
P2 0.00090 0.00118 0.00000
S1 -0.03082 0.00174 -0.03211
S2 -0.00356 0.00039 0.00172
S3 -0.01184 -0.01215 -0.00145
S4 0.00200 -0.00520 -0.00360
S5 -0.00769 0.00238 0.01301
S6 0.00307 0.00053 -0.00035
S7 -0.00006 0.00113 0.00132
S8 0.00182 0.00254 -0.00240
S9 -0.03021 -0.02860 0.00377
S10 -0.00117 -0.00064 0.00064
S11 -0.01104 -0.00212 -0.01017
S12 -0.00093 0.00078 0.00060
S13 -0.00538 0.01229 0.00169
S14 -0.00116 -0.00116 -0.00119
S15 -0.00277 -0.00437 -0.00034
S16 0.00161 -0.00310 0.00040
S17 -0.00055 0.00081 -0.00199
S18 -0.00146 0.00075 0.00103
S19 -0.00023 -0.00135 -0.00119
S20 -0.00036 -0.00035 -0.00039
S21 0.00125 0.00052 0.00053
S22 -0.00085 -0.00041 -0.00223
S23 0.00091 0.00170 -0.00149
S24 -0.00180 -0.00089 0.00052
S25 0.00018 -0.00114 0.00094
S26 -0.00102 -0.00052 0.00124
S27 -0.00046 0.00064 -0.00147
S28 -0.00057 -0.00067 0.00210
S29 0.00102 0.00077 0.00052
S30 -0.00091 -0.00059 -0.00116
S31 -0.00143 -0.00225 -0.00239
S32 -0.00074 0.00030 -0.00073
Cl1 -0.00766 -0.00503 -0.00732
Cl2 0.00139 0.00038 0.00091
Cl3 -0.00252 -0.00268 0.00010
Cl4 0.00212 -0.00046 0.00045
Cl5 0.00240 0.00091 0.00008
Cl6 0.00166 -0.00024 0.00127
Cl7 -0.00096 -0.00192 -0.00034
Cl8 0.00209 0.00020 -0.00183
Ti1 0.08647 0.02671 0.02354
Ti2 -0.00032 -0.00703 0.00049
Ti3 0.00824 0.00802 -0.00701
Ti4 0.00877 -0.00028 0.01149
Ti5 0.00110 0.00098 0.00118
Ti6 -0.00220 -0.00014 0.00132
Ti7 0.00134 -0.00067 -0.00062
Ti8 0.00046 0.00087 0.00119
V1 0.00143 -0.00035 0.00070
V2 -0.00096 0.00014 -0.00064
Nb1 -0.00409 -0.00166 -0.01387
Nb2 0.00105 -0.00053 -0.00026
Ta1 0.00637 0.00726 0.00639
Ta2 0.00954 0.00570 0.00780

Ti1 moved by 0.00504 0.01413 -0.00017
P1 0.00084 -0.00109 -0.00029
P2 0.00044 0.00158 -0.00072
S1 0.01004 0.00985 0.00345
S2 -0.00320 0.00033 0.00118
S3 0.01484 0.04739 -0.00072
S4 0.00460 0.00177 0.00415
S5 0.00010 0.01126 0.00750
S6 0.00288 0.00025 -0.00009
S7 0.00113 0.00021 0.00156
S8 0.00041 -0.00082 -0.00108
S9 0.03192 0.04152 -0.00505
S10 -0.00279 0.00047 0.00239
S11 0.00514 0.01054 0.00173
S12 -0.00140 -0.00102 0.00164
S13 0.00273 0.04032 0.00268
S14 0.00126 0.00076 -0.00088
S15 -0.00195 -0.00545 -0.00090
S16 -0.00296 -0.00016 -0.00418
S17 0.00128 -0.00155 0.00269
S18 -0.00191 0.00075 0.00186
S19 0.00150 0.00188 0.00015
S20 0.00038 -0.00075 -0.00022
S21 0.00045 0.00017 0.00154
S22 0.00020 -0.00092 -0.00216
S23 0.00154 0.00336 0.00016
S24 -0.00166 -0.00106 0.00069
S25 0.00180 0.00124 0.00043
S26 -0.00030 0.00000 0.00023
S27 0.00031 -0.00051 0.00267
S28 0.00055 0.00171 0.00088
S29 0.00040 0.00034 0.00183
S30 -0.00029 0.00000 -0.00185
S31 -0.00066 -0.00083 -0.00094
S32 -0.00081 0.00023 0.00003
Cl1 0.00238 0.00724 -0.00259
Cl2 0.00088 0.00098 0.00170
Cl3 -0.00092 -0.00170 -0.00089
Cl4 0.00328 -0.00070 0.00028
Cl5 0.00243 0.00098 0.00076
Cl6 0.00283 0.00024 0.00091
Cl7 -0.00257 -0.00079 0.00115
Cl8 0.00149 0.00096 0.00018
Ti1 -0.05796 -0.16305 0.02083
Ti2 0.00918 -0.00263 0.00078
Ti3 -0.00417 0.00748 0.00029
Ti4 0.00255 -0.00003 0.00526
Ti5 -0.00169 -0.00003 -0.00277
Ti6 -0.00260 -0.00122 -0.00040
Ti7 0.00147 0.00165 -0.00326
Ti8 -0.00003 0.00225 0.00102
V1 0.00115 -0.00089 -0.00070
V2 -0.00193 -0.00035 -0.00034
Nb1 -0.00347 -0.00235 0.00110
Nb2 0.00056 -0.00105 -0.00057
Ta1 -0.00920 -0.00060 -0.02242
Ta2 -0.01044 -0.00820 -0.02064

Ti1 moved by -0.00504 -0.01413 0.00017
P1 -0.00475 0.00239 0.00357
P2 0.00090 -0.00045 -0.00035
S1 -0.00670 -0.00743 -0.00382
S2 -0.00153 -0.00220 0.00133
S3 -0.01468 -0.04351 -0.00071
S4 -0.00151 -0.00215 -0.00335
S5 -0.00148 -0.01126 -0.00561
S6 0.00071 -0.00066 -0.00071
S7 0.00017 0.00342 -0.00040
S8 -0.00060 -0.00140 -0.00047
S9 -0.03317 -0.04431 0.00597
S10 0.00010 -0.00046 -0.00005
S11 -0.00567 -0.01113 -0.00280
S12 0.00008 0.00121 0.00051
S13 0.00046 -0.04162 -0.00109
S14 -0.00120 -0.00184 -0.00117
S15 -0.00220 -0.00129 -0.00049
S16 0.00052 -0.00225 -0.00051
S17 -0.00091 0.00167 -0.00217
S18 -0.00094 0.00101 0.00039
S19 -0.00063 -0.00241 -0.00198
S20 -0.00062 0.00034 -0.00077
S21 0.00125 0.00153 -0.00198
S22 -0.00140 0.00024 -0.00236
S23 0.00122 -0.00097 -0.00223
S24 -0.00192 -0.00004 0.00058
S25 -0.00022 0.00019 -0.00036
S26 -0.00170 -0.00018 0.00029
S27 -0.00039 0.00208 -0.00296
S28 -0.00135 -0.00059 0.00027
S29 0.00073 -0.00047 0.00050
S30 -0.00119 -0.00062 -0.00137
S31 -0.00117 -0.00361 -0.00234
S32 -0.00061 0.00059 -0.00080
Cl1 0.00085 -0.00618 0.00239
Cl2 0.00160 0.00002 0.00101
Cl3 -0.00128 -0.00176 0.00192
Cl4 0.00040 0.00061 0.00110
Cl5 0.00245 0.00119 -0.00045
Cl6 0.00072 0.00185 0.00199
Cl7 -0.00122 -0.00113 -0.00015
Cl8 0.00206 0.00094 0.00078
Ti1 0.05479 0.16563 -0.02167
Ti2 -0.00944 0.00111 -0.00135
Ti3 0.00735 -0.00611 -0.00671
Ti4 0.00023 0.00489 -0.00200
Ti5 0.00128 0.00074 0.00337
Ti6 -0.00188 0.00032 0.00186
Ti7 0.00085 -0.00187 -0.00010
Ti8 0.00122 -0.00177 0.00142
V1 0.00051 0.00018 0.00016
V2 -0.00081 -0.00152 -0.00064
Nb1 -0.00041 0.00016 -0.00392
Nb2 0.00154 -0.00155 0.00158
Ta1 0.00706 0.00236 0.02298
Ta2 0.01253 0.00808 0.02392

Ti1 moved by 0.00508 0.00207 0.01396
P1 0.00163 -0.00103 -0.00082
P2 0.00062 0.00053 0.00023
S1 0.03482 0.00115 0.04397
S2 -0.00275 -0.00162 0.00210
S3 0.00635 0.00598 0.01057
S4 0.00455 0.00420 0.00380
S5 -0.00132 0.00815 0.04295
S6 0.00218 0.00001 -0.00018
S7 0.00107 0.00277 0.00271
S8 -0.00176 -0.00329 0.00058
S9 0.00857 0.00379 0.00745
S10 -0.00058 -0.00003 0.00119
S11 0.01396 0.00508 0.04309
S12 0.00028 0.00089 0.00187
S13 0.00158 0.00844 0.01033
S14 0.00034 -0.00049 -0.00117
S15 -0.00162 -0.00242 0.00062
S16 -0.00110 -0.00074 -0.00169
S17 0.00106 0.00043 0.00059
S18 -0.00167 0.00131 0.00092
S19 0.00084 0.00179 -0.00197
S20 0.00010 0.00000 -0.00111
S21 0.00077 0.00147 0.00002
S22 -0.00004 -0.00034 -0.00311
S23 0.00156 0.00181 -0.00244
S24 -0.00189 -0.00020 0.00046
S25 0.00179 0.00201 -0.00140
S26 -0.00246 0.00086 0.00028
S27 0.00118 0.00191 0.00197
S28 -0.00026 0.00102 -0.00095
S29 -0.00018 0.00129 0.00060
S30 0.00007 -0.00004 -0.00072
S31 -0.00073 -0.00248 -0.00398
S32 -0.00068 0.00047 -0.00091
Cl1 0.00349 -0.00064 0.00687
Cl2 0.00281 -0.00002 0.00085
Cl3 -0.00085 -0.00269 0.00100
Cl4 0.00159 0.00029 0.00106
Cl5 0.00237 0.00160 0.00011
Cl6 0.00150 0.00098 0.00171
Cl7 -0.00270 -0.00024 0.00069
Cl8 0.00259 0.00043 -0.00001
Ti1 -0.05834 -0.00548 -0.16640
Ti2 -0.00209 0.00173 -0.00201
Ti3 0.00205 0.00375 -0.00651
Ti4 -0.00389 0.00674 0.00798
Ti5 -0.00129 -0.00186 0.00013
Ti6 -0.00304 -0.00062 0.00252
Ti7 0.00054 -0.00056 -0.00134
Ti8 0.00010 -0.00060 0.00056
V1 0.00013 -0.00014 0.00024
V2 -0.00125 -0.00154 -0.00085
Nb1 0.00628 -0.00131 -0.00217
Nb2 0.00160 -0.00225 0.00293
Ta1 -0.01092 -0.02068 -0.00541
Ta2 -0.00694 -0.01959 0.00230

Ti1 moved by -0.00508 -0.00207 -0.01396
P1 -0.00552 0.00226 0.00418
P2 0.00074 0.00061 -0.00132
S1 -0.03350 0.00199 -0.04786
S2 -0.00199 -0.00027 0.00041
S3 -0.00760 -0.00597 -0.01159
S4 -0.00137 -0.00435 -0.00321
S5 0.00003 -0.00831 -0.04448
S6 0.00141 -0.00042 -0.00065
S7 0.00023 0.00080 -0.00160
S8 0.00156 0.00104 -0.00212
S9 -0.00788 -0.00348 -0.00779
S10 -0.00213 -0.00003 0.00109
S11 -0.01317 -0.00558 -0.04042
S12 -0.00158 -0.00071 0.00025
S13 0.00147 -0.00660 -0.00906
S14 -0.00035 -0.00062 -0.00092
S15 -0.00251 -0.00431 -0.00201
S16 -0.00133 -0.00165 -0.00298
S17 -0.00070 -0.00035 -0.00002
S18 -0.00119 0.00043 0.00134
S19 0.00005 -0.00230 0.00017
S20 -0.00035 -0.00040 0.00014
S21 0.00095 0.00022 -0.00042
S22 -0.00116 -0.00035 -0.00143
S23 0.00122 0.00062 0.00043
S24 -0.00167 -0.00092 0.00081
S25 -0.00022 -0.00066 0.00147
S26 0.00048 -0.00103 0.00023
S27 -0.00125 -0.00037 -0.00229
S28 -0.00052 0.00013 0.00210
S29 0.00128 -0.00147 0.00177
S30 -0.00154 -0.00059 -0.00251
S31 -0.00109 -0.00196 0.00071
S32 -0.00076 0.00036 0.00015
Cl1 -0.00028 0.00176 -0.00704
Cl2 -0.00036 0.00103 0.00188
Cl3 -0.00135 -0.00076 0.00007
Cl4 0.00211 -0.00041 0.00030
Cl5 0.00250 0.00057 0.00021
Cl6 0.00203 0.00112 0.00120
Cl7 -0.00109 -0.00168 0.00033
Cl8 0.00097 0.00146 0.00096
Ti1 0.05534 0.00477 0.17013
Ti2 0.00177 -0.00318 0.00140
Ti3 0.00119 -0.00244 0.00007
Ti4 0.00661 -0.00183 -0.00469
Ti5 0.00088 0.00267 0.00041
Ti6 -0.00144 -0.00030 -0.00110
Ti7 0.00184 0.00033 -0.00191
Ti8 0.00104 0.00110 0.00190
V1 0.00154 -0.00058 -0.00080
V2 -0.00151 -0.00033 -0.00014
Nb1 -0.01012 -0.00090 -0.00058
Nb2 0.00048 -0.00034 -0.00191
Ta1 0.00896 0.02284 0.00616
Ta2 0.00890 0.01935 0.00065

Ti2 moved by 0.01500 -0.00023 -0.00017
P1 -0.00898 -0.01338 0.01292
P2 0.00045 -0.00022 -0.00101
S1 0.00300 -0.00060 -0.00141
S2 0.02646 0.00199 0.01839
S3 0.01945 -0.00146 -0.00383
S4 0.01646 0.01462 -0.00164
S5 -0.00279 -0.00123 0.00012
S6 0.00814 -0.00273 -0.00698
S7 -0.00193 0.00309 -0.00170
S8 0.02108 0.00395 -0.00417
S9 0.00064 -0.00049 0.00036
S10 0.03813 0.02026 -0.00808
S11 0.00141 -0.00059 -0.00133
S12 0.01552 0.00395 0.00677
S13 0.00224 0.00109 0.00087
S14 0.00221 -0.01656 -0.00278
S15 -0.00243 -0.00094 -0.00098
S16 -0.00082 -0.00027 -0.00655
S17 0.00045 0.00013 0.00008
S18 -0.00114 -0.00007 0.00207
S19 0.00060 0.00015 -0.00089
S20 -0.00035 0.00029 0.00051
S21 0.00091 0.00106 -0.00012
S22 -0.00101 -0.00121 -0.00307
S23 0.00140 0.00142 -0.00080
S24 -0.00148 -0.00023 0.00072
S25 0.00003 0.00150 -0.00188
S26 -0.00041 0.00323 -0.00045
S27 0.00231 0.00176 -0.00243
S28 -0.00028 0.00104 0.00199
S29 0.00155 0.00020 0.00108
S30 0.00003 -0.00152 -0.00169
S31 -0.00117 -0.00189 -0.00020
S32 -0.00054 0.00191 -0.00026
Cl1 -0.00073 -0.00053 0.00133
Cl2 0.00169 0.00139 0.00236
Cl3 -0.00082 -0.00184 0.00284
Cl4 0.00219 0.00336 0.00116
Cl5 0.00240 0.00175 0.00008
Cl6 -0.00021 0.00257 0.00243
Cl7 -0.00151 -0.00057 0.00011
Cl8 0.00208 0.00056 0.00047
Ti1 -0.00157 0.00996 -0.00319
Ti2 -0.13449 -0.00850 -0.00811
Ti3 0.00838 -0.00664 -0.00822
Ti4 0.00125 0.00373 -0.00007
Ti5 -0.00035 -0.00028 0.00068
Ti6 -0.00180 -0.00186 0.00008
Ti7 -0.00658 -0.00795 0.00088
Ti8 0.00151 -0.00185 0.00202
V1 -0.00374 0.00270 -0.00629
V2 -0.00159 -0.00259 -0.00053
Nb1 -0.01125 -0.00804 -0.00398
Nb2 -0.00018 -0.00200 0.00080
Ta1 0.00565 -0.00043 0.02082
Ta2 0.00057 -0.00117 0.00077

Ti2 moved by -0.01500 0.00023 0.00017
P1 0.00501 0.01469 -0.00943
P2 0.00092 0.00133 -0.00014
S1 0.00026 0.00294 0.00072
S2 -0.03048 -0.00431 -0.01484
S3 -0.02392 0.00185 0.00301
S4 -0.01349 -0.01523 0.00261
S5 0.00126 0.00123 0.00154
S6 -0.00480 0.00222 0.00631
S7 0.00322 0.00049 0.00284
S8 -0.01978 -0.00676 0.00214
S9 0.00004 0.00056 -0.00075
S10 -0.03980 -0.01942 0.00968
S11 -0.00187 0.00003 0.00059
S12 -0.01695 -0.00363 -0.00504
S13 0.00063 0.00064 0.00042
S14 -0.00238 0.01559 0.00037
S15 -0.00169 -0.00581 -0.00039
S16 -0.00160 -0.00212 0.00174
S17 -0.00009 -0.00001 0.00043
S18 -0.00178 0.00167 0.00024
S19 0.00027 -0.00066 -0.00091
S20 0.00010 -0.00073 -0.00135
S21 0.00081 0.00064 -0.00028
S22 -0.00020 0.00040 -0.00150
S23 0.00136 0.00099 -0.00122
S24 -0.00208 -0.00089 0.00056
S25 0.00153 -0.00012 0.00199
S26 -0.00161 -0.00351 0.00096
S27 -0.00225 -0.00023 0.00211
S28 -0.00051 0.00007 -0.00082
S29 -0.00041 -0.00035 0.00129
S30 -0.00150 0.00090 -0.00154
S31 -0.00068 -0.00254 -0.00304
S32 -0.00103 -0.00098 -0.00044
Cl1 0.00395 0.00158 -0.00157
Cl2 0.00078 -0.00035 0.00037
Cl3 -0.00138 -0.00162 -0.00178
Cl4 0.00155 -0.00341 0.00021
Cl5 0.00248 0.00042 0.00024
Cl6 0.00375 -0.00046 0.00048
Cl7 -0.00230 -0.00136 0.00091
Cl8 0.00149 0.00134 0.00052
Ti1 -0.00185 -0.00963 0.00397
Ti2 0.13537 0.00724 0.00729
Ti3 -0.00521 0.00796 0.00176
Ti4 0.00155 0.00114 0.00329
Ti5 -0.00008 0.00102 -0.00014
Ti6 -0.00266 0.00094 0.00133
Ti7 0.00890 0.00770 -0.00372
Ti8 -0.00035 0.00235 0.00045
V1 0.00535 -0.00340 0.00561
V2 -0.00117 0.00068 -0.00046
Nb1 0.00730 0.00605 0.00112
Nb2 0.00231 -0.00049 0.00022
Ta1 -0.00779 0.00234 -0.02027
Ta2 0.00153 0.00098 0.00234

Ti2 moved by 0.00504 0.01413 -0.00017
P1 -0.01120 0.00989 0.00505
P2 0.00089 0.00088 -0.00302
S1 0.00093 0.00215 -0.00008
S2 0.00354 0.01084 0.00108
S3 0.01449 0.01109 0.00119
S4 0.01950 0.04025 0.00442
S5 0.00006 0.00041 0.00060
S6 0.00483 0.01178 0.00118
S7 -0.00027 0.00266 -0.00061
S8 -0.00324 0.01565 0.00233
S9 -0.00049 -0.00018 -0.00012
S10 0.04412 0.02047 -0.01816
S11 -0.00086 -0.00061 -0.00016
S12 0.00782 0.01439 0.01374
S13 0.00168 0.00140 0.00092
S14 -0.02741 0.04123 0.00168
S15 -0.00096 -0.00421 -0.00109
S16 -0.00129 -0.00115 0.00000
S17 0.00023 -0.00020 0.00037
S18 -0.00250 -0.00358 0.00296
S19 0.00057 -0.00074 -0.00066
S20 0.00030 -0.00222 0.00514
S21 0.00122 0.00048 0.00019
S22 -0.00125 -0.00451 -0.00055
S23 0.00147 0.00114 -0.00078
S24 -0.00195 -0.00110 0.00082
S25 0.00140 0.00064 0.00011
S26 -0.00048 -0.00071 0.00178
S27 0.00512 0.00133 -0.00102
S28 0.00033 -0.00292 0.00623
S29 0.00123 0.00038 0.00104
S30 -0.00040 -0.00038 0.00044
S31 -0.00096 -0.00192 -0.00155
S32 -0.00415 0.00372 0.00245
Cl1 0.00182 0.00066 -0.00015
Cl2 0.00117 0.00019 0.00079
Cl3 -0.00110 -0.00142 0.00085
Cl4 0.00270 -0.00046 0.00029
Cl5 0.00260 0.00067 0.00025
Cl6 0.00124 0.00141 0.00191
Cl7 -0.00029 -0.00342 -0.00123
Cl8 0.00156 0.00136 0.00103
Ti1 0.00436 -0.00041 0.00016
Ti2 -0.05580 -0.17119 0.01601
Ti3 0.00370 -0.00148 -0.00500
Ti4 0.00183 0.00164 0.00124
Ti5 -0.00110 0.00065 -0.00079
Ti6 -0.00231 0.00014 0.00136
Ti7 -0.00115 0.00049 -0.00970
Ti8 -0.00050 0.00238 0.00151
V1 0.00179 -0.00154 0.00117
V2 -0.00180 0.00042 -0.00080
Nb1 -0.01065 -0.00145 -0.03325
Nb2 0.00024 0.00381 -0.00510
Ta1 -0.00235 -0.00056 0.00335
Ta2 0.00173 0.00172 0.00023

Ti2 moved by -0.00504 -0.01413 0.00017
P1 0.00731 -0.00790 -0.00167
P2 0.00052 0.00026 0.00172
S1 0.00230 0.00018 -0.00064
S2 -0.00782 -0.01296 0.00158
S3 -0.01681 -0.01026 -0.00235
S4 -0.01755 -0.04498 -0.00280
S5 -0.00156 -0.00041 0.00105
S6 -0.00175 -0.01214 -0.00145
S7 0.00141 0.00112 0.00167
S8 0.00398 -0.01842 -0.00468
S9 0.00103 0.00027 -0.00021
S10 -0.04486 -0.01619 0.01923
S11 0.00034 -0.00009 -0.00055
S12 -0.00902 -0.01336 -0.01198
S13 0.00122 0.00017 0.00031
S14 0.02796 -0.03791 -0.00469
S15 -0.00297 -0.00254 -0.00032
S16 -0.00113 -0.00138 -0.00467
S17 0.00012 0.00030 0.00016
S18 -0.00047 0.00496 -0.00040
S19 0.00034 0.00018 -0.00116
S20 -0.00051 0.00167 -0.00558
S21 0.00053 0.00119 -0.00060
S22 0.00010 0.00346 -0.00370
S23 0.00129 0.00121 -0.00120
S24 -0.00165 -0.00007 0.00046
S25 0.00024 0.00074 -0.00003
S26 -0.00151 0.00038 -0.00114
S27 -0.00469 0.00037 0.00067
S28 -0.00112 0.00378 -0.00483
S29 -0.00016 -0.00049 0.00132
S30 -0.00112 -0.00038 -0.00355
S31 -0.00080 -0.00257 -0.00168
S32 0.00241 -0.00255 -0.00297
Cl1 0.00143 0.00038 -0.00009
Cl2 0.00127 0.00074 0.00191
Cl3 -0.00118 -0.00197 0.00024
Cl4 0.00090 0.00016 0.00096
Cl5 0.00227 0.00146 0.00009
Cl6 0.00225 0.00079 0.00103
Cl7 -0.00348 0.00143 0.00227
Cl8 0.00206 0.00057 -0.00002
Ti1 -0.00761 0.00100 0.00063
Ti2 0.05438 0.16472 -0.01461
Ti3 -0.00024 0.00239 -0.00154
Ti4 0.00089 0.00325 0.00192
Ti5 0.00060 0.00004 0.00129
Ti6 -0.00220 -0.00087 0.00002
Ti7 0.00322 -0.00089 0.00557
Ti8 0.00156 -0.00180 0.00090
V1 -0.00006 0.00068 -0.00172
V2 -0.00094 -0.00218 -0.00015
Nb1 0.00685 -0.00010 0.02992
Nb2 0.00181 -0.00596 0.00557
Ta1 0.00025 0.00221 -0.00234
Ta2 0.00037 -0.00168 0.00287

Ti2 moved by 0.00508 0.00207 0.01396
P1 0.00013 0.00545 -0.00205
P2 0.00096 0.00013 0.00185
S1 0.00097 0.00051 0.00066
S2 0.02944 -0.00011 0.02845
S3 0.00669 0.00232 0.01048
S4 0.00630 0.00712 0.00975
S5 -0.00041 0.00004 0.00108
S6 -0.00613 0.01146 0.02930
S7 0.00062 0.00222 0.00196
S8 -0.00028 -0.00194 0.01832
S9 0.00113 -0.00002 0.00050
S10 0.00877 0.00815 0.00812
S11 0.00101 0.00026 -0.00019
S12 0.01459 0.01180 0.04190
S13 0.00202 0.00066 0.00057
S14 0.00172 0.00832 0.00881
S15 -0.00217 -0.00281 0.00007
S16 -0.00167 -0.00062 0.00068
S17 -0.00030 0.00060 0.00011
S18 0.00004 0.00240 -0.00053
S19 0.00064 -0.00017 -0.00126
S20 -0.00041 0.00197 -0.00258
S21 0.00162 0.00072 -0.00033
S22 -0.00137 0.00104 -0.00248
S23 0.00167 0.00149 -0.00169
S24 -0.00200 0.00022 0.00033
S25 -0.00138 0.00174 -0.00133
S26 -0.00030 0.00283 -0.00136
S27 -0.00023 0.00207 -0.00077
S28 0.00023 0.00331 -0.00013
S29 0.00103 0.00035 0.00185
S30 -0.00025 0.00196 -0.00241
S31 -0.00029 -0.00224 -0.00235
S32 -0.00080 0.00150 -0.00173
Cl1 0.00006 0.00015 0.00112
Cl2 0.00219 -0.00060 0.00088
Cl3 0.00098 -0.00210 0.00128
Cl4 0.00191 0.00047 0.00122
Cl5 0.00241 0.00139 -0.00013
Cl6 0.00066 0.00130 0.00203
Cl7 -0.00226 -0.00041 0.00047
Cl8 0.00158 -0.00003 -0.00189
Ti1 -0.00146 0.00423 -0.00232
Ti2 -0.05625 -0.01163 -0.16053
Ti3 0.00293 -0.00187 -0.00635
Ti4 0.00074 0.00253 0.00291
Ti5 0.00033 -0.00043 0.00208
Ti6 -0.00312 -0.00085 0.00199
Ti7 -0.00904 -0.03038 0.00615
Ti8 0.00117 -0.00051 0.00019
V1 -0.00596 0.00464 0.00402
V2 -0.00131 -0.00160 -0.00054
Nb1 -0.01106 -0.02859 -0.00276
Nb2 0.00088 -0.00573 0.00419
Ta1 0.01281 -0.00099 0.00101
Ta2 0.00023 -0.00175 0.00140

Ti2 moved by -0.00508 -0.00207 -0.01396
P1 -0.00406 -0.00421 0.00529
P2 0.00038 0.00102 -0.00294
S1 0.00233 0.00185 -0.00139
S2 -0.03202 -0.00258 -0.02299
S3 -0.00808 -0.00202 -0.01131
S4 -0.00304 -0.00697 -0.00896
S5 -0.00115 -0.00007 0.00056
S6 0.00913 -0.01176 -0.02732
S7 0.00063 0.00138 -0.00080
S8 0.00025 -0.00046 -0.01970
S9 -0.00047 0.00008 -0.00087
S10 -0.01166 -0.00838 -0.00557
S11 -0.00148 -0.00085 -0.00054
S12 -0.01730 -0.01197 -0.04377
S13 0.00086 0.00102 0.00070
S14 -0.00158 -0.00962 -0.01070
S15 -0.00195 -0.00397 -0.00141
S16 -0.00076 -0.00173 -0.00534
S17 0.00064 -0.00047 0.00040
S18 -0.00291 -0.00063 0.00283
S19 0.00022 -0.00035 -0.00057
S20 0.00015 -0.00240 0.00156
S21 0.00010 0.00095 -0.00011
S22 0.00020 -0.00170 -0.00205
S23 0.00110 0.00091 -0.00034
S24 -0.00157 -0.00134 0.00094
S25 0.00294 -0.00038 0.00146
S26 -0.00172 -0.00307 0.00190
S27 0.00014 -0.00055 0.00048
S28 -0.00102 -0.00217 0.00127
S29 0.00008 -0.00053 0.00049
S30 -0.00123 -0.00259 -0.00079
S31 -0.00153 -0.00217 -0.00088
S32 -0.00058 -0.00074 0.00096
Cl1 0.00320 0.00091 -0.00135
Cl2 0.00026 0.00164 0.00183
Cl3 -0.00316 -0.00138 -0.00023
Cl4 0.00183 -0.00060 0.00010
Cl5 0.00246 0.00080 0.00044
Cl6 0.00285 0.00079 0.00086
Cl7 -0.00154 -0.00152 0.00054
Cl8 0.00198 0.00194 0.00288
Ti1 -0.00188 -0.00380 0.00310
Ti2 0.05567 0.01086 0.15783
Ti3 0.00037 0.00316 -0.00016
Ti4 0.00204 0.00232 0.00032
Ti5 -0.00073 0.00119 -0.00151
Ti6 -0.00137 -0.00005 -0.00056
Ti7 0.01147 0.03066 -0.00984
Ti8 -0.00008 0.00101 0.00226
V1 0.00774 -0.00542 -0.00466
V2 -0.00142 -0.00026 -0.00046
Nb1 0.00725 0.02653 -0.00014
Nb2 0.00123 0.00313 -0.00317
Ta1 -0.01505 0.00297 -0.00027
Ta2 0.00187 0.00161 0.00173

Ti3 moved by 0.01500 -0.00023 -0.00017
P1 -0.00191 0.00104 0.00113
P2 -0.00232 0.00082 -0.00365
S1 0.00175 0.00247 0.00030
S2 -0.00267 0.00037 0.00109
S3 0.03762 -0.01925 -0.01012
S4 0.00099 -0.00009 0.00046
S5 0.00071 0.00070 0.00206
S6 0.00451 -0.00098 -0.00024
S7 0.02227 0.00642 0.02665
S8 -0.00046 -0.00090 -0.00053
S9 0.00116 0.00017 -0.00047
S10 -0.00145 -0.00003 0.00275
S11 0.00055 0.00026 -0.00039
S12 -0.00094 -0.00044 0.00261
S13 0.00172 0.00078 0.00069
S14 0.00198 -0.00002 -0.00152
S15 0.02477 0.02526 -0.00338
S16 -0.00138 -0.00090 -0.00263
S17 -0.00070 0.00038 0.00088
S18 -0.00136 0.00092 0.00134
S19 0.00036 -0.00018 -0.00070
S20 0.00091 -0.00135 -0.00173
S21 0.00271 0.00035 -0.00087
S22 -0.00057 -0.00018 -0.00219
S23 0.00211 0.00183 -0.00030
S24 -0.00200 0.00023 0.00144
S25 0.00209 0.00060 0.00199
S26 -0.00111 -0.00002 0.00012
S27 0.00127 0.00061 0.00080
S28 -0.00058 0.00164 0.00095
S29 0.00172 -0.00070 0.00092
S30 -0.00054 0.00008 -0.00158
S31 0.00007 -0.00076 -0.00217
S32 -0.00070 0.00090 0.00209
Cl1 0.01949 0.01193 -0.00194
Cl2 0.00151 0.00039 0.00136
Cl3 0.01872 -0.00035 0.02026
Cl4 0.00321 0.00039 -0.00035
Cl5 0.00328 0.00183 0.00070
Cl6 0.04308 -0.01161 -0.01402
Cl7 -0.00166 -0.00052 0.00132
Cl8 0.00294 0.00076 0.00139
Ti1 -0.00824 -0.00367 0.00379
Ti2 0.00679 -0.00110 -0.00136
Ti3 -0.14184 0.00372 -0.00308
Ti4 -0.00826 -0.00446 -0.00271
Ti5 -0.00040 0.00021 -0.00020
Ti6 -0.00314 -0.00162 0.00039
Ti7 0.00193 0.00042 -0.00237
Ti8 -0.00728 -0.00719 -0.00696
V1 0.00046 -0.00041 -0.00054
V2 -0.00645 -0.00967 0.00064
Nb1 -0.00224 -0.00255 -0.00014
Nb2 0.00147 -0.00178 -0.00034
Ta1 -0.01487 0.00606 -0.01330
Ta2 0.00103 -0.00084 0.00167

Ti3 moved by -0.01500 0.00023 0.00017
P1 -0.00204 0.00021 0.00214
P2 0.00370 0.00032 0.00258
S1 0.00155 -0.00020 -0.00097
S2 -0.00204 -0.00227 0.00141
S3 -0.03709 0.01821 0.00807
S4 0.00213 -0.00008 0.00029
S5 -0.00226 -0.00065 -0.00044
S6 -0.00095 0.00058 -0.00056
S7 -0.02050 -0.00292 -0.02637
S8 0.00024 -0.00133 -0.00100
S9 -0.00053 -0.00009 0.00001
S10 -0.00125 0.00004 -0.00041
S11 -0.00097 -0.00081 -0.00035
S12 -0.00032 0.00061 -0.00052
S13 0.00119 0.00087 0.00066
S14 -0.00193 -0.00105 -0.00052
S15 -0.02893 -0.03076 0.00142
S16 -0.00108 -0.00151 -0.00204
S17 0.00103 -0.00027 -0.00039
S18 -0.00150 0.00083 0.00092
S19 0.00054 -0.00028 -0.00101
S20 -0.00114 0.00094 0.00073
S21 -0.00096 0.00137 0.00042
S22 -0.00063 -0.00051 -0.00235
S23 0.00068 0.00069 -0.00169
S24 -0.00156 -0.00135 -0.00019
S25 -0.00053 0.00075 -0.00194
S26 -0.00088 -0.00015 0.00037
S27 -0.00145 0.00071 -0.00117
S28 -0.00020 -0.00051 0.00023
S29 -0.00059 0.00051 0.00149
S30 -0.00096 -0.00070 -0.00165
S31 -0.00202 -0.00374 -0.00127
S32 -0.00070 -0.00009 -0.00289
Cl1 -0.01669 -0.01116 0.00161
Cl2 0.00104 0.00059 0.00137
Cl3 -0.02096 -0.00305 -0.01837
Cl4 0.00025 -0.00051 0.00213
Cl5 0.00163 0.00025 -0.00036
Cl6 -0.04190 0.01529 0.01874
Cl7 -0.00209 -0.00152 -0.00046
Cl8 0.00063 0.00114 -0.00051
Ti1 0.00483 0.00406 -0.00300
Ti2 -0.00713 -0.00052 0.00070
Ti3 0.14554 -0.00273 -0.00382
Ti4 0.01123 0.00939 0.00590
Ti5 -0.00004 0.00058 0.00078
Ti6 -0.00129 0.00059 0.00114
Ti7 0.00046 -0.00066 -0.00103
Ti8 0.00873 0.00739 0.00977
V1 0.00123 -0.00029 0.00000
V2 0.00360 0.00775 -0.00155
Nb1 -0.00166 0.00031 -0.00267
Nb2 0.00060 -0.00083 0.00138
Ta1 0.01293 -0.00413 0.01376
Ta2 0.00108 0.00066 0.00149

Ti3 moved by 0.00504 0.01413 -0.00017
P1 -0.00172 0.00323 0.00161
P2 0.00031 -0.00052 0.00212
S1 0.00175 0.00241 0.00057
S2 -0.00025 -0.00146 0.00076
S3 -0.00113 0.01357 0.00307
S4 0.00162 -0.00007 0.00033
S5 0.00011 0.00044 0.00041
S6 0.00105 -0.00108 -0.00104
S7 0.01251 0.01471 0.01455
S8 -0.00108 -0.00227 -0.00063
S9 0.00069 0.00046 0.00025
S10 -0.00139 -0.00008 0.00078
S11 0.00175 -0.00160 -0.00026
S12 0.00052 0.00091 -0.00051
S13 0.00239 -0.00001 0.00046
S14 0.00165 -0.00239 -0.00216
S15 0.03861 0.06273 0.00055
S16 -0.00143 -0.00290 -0.00229
S17 -0.00028 -0.00073 0.00064
S18 -0.00155 0.00079 0.00116
S19 0.00065 -0.00057 -0.00059
S20 -0.00024 -0.00022 -0.00031
S21 0.00083 0.00093 -0.00003
S22 -0.00016 -0.00048 -0.00271
S23 0.00210 -0.00087 0.00120
S24 -0.00085 -0.00049 -0.00062
S25 0.00076 0.00155 -0.00072
S26 -0.00068 -0.00027 0.00034
S27 -0.00052 0.00346 0.00118
S28 -0.00002 -0.00034 0.00063
S29 0.00047 0.00019 0.00116
S30 -0.00090 -0.00065 -0.00160
S31 -0.00085 -0.00271 0.00043
S32 -0.00075 0.00094 -0.00117
Cl1 0.02276 0.03006 -0.00179
Cl2 0.00122 -0.00007 0.00147
Cl3 0.00511 0.00695 0.00353
Cl4 0.00607 -0.00252 -0.00072
Cl5 0.00289 0.00114 0.00372
Cl6 0.00006 0.01434 0.00252
Cl7 -0.00159 -0.00345 0.00547
Cl8 0.00123 0.00236 0.00289
Ti1 -0.01067 0.00817 0.00586
Ti2 -0.00458 -0.00030 -0.00079
Ti3 -0.04687 -0.16365 0.00885
Ti4 -0.00598 0.00387 -0.01811
Ti5 -0.00052 -0.00021 0.00033
Ti6 -0.00277 0.00024 -0.00241
Ti7 0.00202 -0.00130 -0.00077
Ti8 -0.01446 0.00475 -0.03227
V1 0.00021 -0.00024 -0.00040
V2 -0.00692 0.01183 0.00304
Nb1 -0.00249 0.00019 -0.00113
Nb2 0.00032 0.00000 0.00011
Ta1 -0.00026 -0.00156 0.00269
Ta2 0.00126 0.00280 0.00039

Ti3 moved by -0.00504 -0.01413 0.00017
P1 -0.00218 -0.00192 0.00172
P2 0.00106 0.00156 -0.00321
S1 0.00155 -0.00014 -0.00127
S2 -0.00447 -0.00045 0.00172
S3 -0.00012 -0.01324 -0.00443
S4 0.00155 -0.00011 0.00040
S5 -0.00168 -0.00038 0.00118
S6 0.00246 0.00069 0.00022
S7 -0.01088 -0.01120 -0.01298
S8 0.00086 0.00001 -0.00089
S9 -0.00001 -0.00041 -0.00068
S10 -0.00129 0.00004 0.00150
S11 -0.00220 0.00106 -0.00047
S12 -0.00176 -0.00070 0.00262
S13 0.00050 0.00166 0.00090
S14 -0.00165 0.00131 0.00013
S15 -0.03942 -0.06470 -0.00214
S16 -0.00102 0.00047 -0.00240
S17 0.00063 0.00085 -0.00014
S18 -0.00131 0.00095 0.00110
S19 0.00025 0.00012 -0.00118
S20 -0.00003 -0.00014 -0.00062
S21 0.00091 0.00079 -0.00045
S22 -0.00102 -0.00021 -0.00183
S23 0.00070 0.00339 -0.00318
S24 -0.00269 -0.00061 0.00185
S25 0.00082 -0.00021 0.00076
S26 -0.00130 0.00010 0.00017
S27 0.00037 -0.00189 -0.00136
S28 -0.00077 0.00147 0.00051
S29 0.00065 -0.00036 0.00123
S30 -0.00060 0.00005 -0.00163
S31 -0.00090 -0.00180 -0.00376
S32 -0.00068 -0.00011 0.00041
Cl1 -0.02099 -0.03229 0.00211
Cl2 0.00132 0.00099 0.00123
Cl3 -0.00743 -0.01024 -0.00262
Cl4 -0.00214 0.00222 0.00193
Cl5 0.00192 0.00100 -0.00330
Cl6 0.00330 -0.01230 0.00023
Cl7 -0.00221 0.00145 -0.00427
Cl8 0.00239 -0.00051 -0.00204
Ti1 0.00730 -0.00778 -0.00505
Ti2 0.00428 -0.00125 0.00017
Ti3 0.04858 0.16375 -0.01504
Ti4 0.00882 0.00118 0.02145
Ti5 0.00001 0.00101 0.00025
Ti6 -0.00178 -0.00127 0.00382
Ti7 0.00042 0.00103 -0.00255
Ti8 0.01479 -0.00420 0.03412
V1 0.00151 -0.00048 -0.00019
V2 0.00416 -0.01364 -0.00401
Nb1 -0.00141 -0.00239 -0.00164
Nb2 0.00175 -0.00266 0.00089
Ta1 -0.00173 0.00342 -0.00199
Ta2 0.00079 -0.00299 0.00276

Ti3 moved by 0.00508 0.00207 0.01396
P1 -0.00264 0.00135 0.00082
P2 -0.00210 0.00705 0.00837
S1 0.00202 0.00207 0.00042
S2 -0.00285 -0.00024 0.00239
S3 -0.00319 0.00722 0.00657
S4 0.00219 -0.00039 0.00115
S5 -0.00001 -0.00190 0.00157
S6 0.00565 -0.00216 -0.00104
S7 0.03913 0.00774 0.07293
S8 0.00002 -0.00209 -0.00036
S9 -0.00011 -0.00010 0.00021
S10 0.00182 -0.00063 0.00109
S11 -0.00060 0.00062 0.00069
S12 0.00127 0.00052 0.00147
S13 0.00182 0.00063 0.00134
S14 -0.00052 -0.00105 -0.00190
S15 0.00699 0.00999 0.01337
S16 -0.00102 -0.00106 -0.00144
S17 -0.00037 0.00011 0.00005
S18 -0.00077 0.00110 0.00061
S19 0.00052 0.00007 -0.00076
S20 0.00170 -0.00303 -0.00324
S21 0.00127 0.00115 -0.00042
S22 -0.00080 -0.00066 -0.00319
S23 0.00209 0.00427 -0.00204
S24 -0.00182 -0.00120 0.00023
S25 0.00106 0.00152 -0.00019
S26 -0.00160 -0.00002 0.00039
S27 0.00252 0.00067 -0.00175
S28 -0.00043 0.00002 0.00095
S29 0.00139 -0.00001 -0.00113
S30 0.00012 -0.00081 -0.00130
S31 -0.00017 0.00213 -0.00595
S32 -0.00067 0.00018 -0.00337
Cl1 0.00526 0.00675 0.00688
Cl2 0.00231 0.00029 0.00080
Cl3 0.02696 0.00284 0.04297
Cl4 0.00042 0.00084 0.00412
Cl5 0.00329 0.00357 -0.00205
Cl6 -0.00131 0.00450 0.00876
Cl7 -0.00063 0.00133 -0.00090
Cl8 0.00273 0.00091 -0.00066
Ti1 -0.00147 0.00248 -0.00271
Ti2 -0.00362 -0.00089 -0.00206
Ti3 -0.04834 -0.01260 -0.16703
Ti4 -0.00776 -0.02037 0.00811
Ti5 -0.00100 -0.00084 0.00294
Ti6 -0.00431 -0.00479 0.00329
Ti7 -0.00104 -0.00013 0.00069
Ti8 -0.00768 -0.02806 0.00499
V1 0.00031 0.00042 0.00189
V2 -0.00248 0.00421 -0.00185
Nb1 -0.00139 -0.00198 -0.00331
Nb2 0.00121 0.00110 0.00178
Ta1 -0.01421 0.00798 0.00631
Ta2 0.00080 -0.00062 0.00052

Ti3 moved by -0.00508 -0.00207 -0.01396
P1 -0.00129 -0.00009 0.00253
P2 0.00344 -0.00585 -0.00942
S1 0.00127 0.00024 -0.00114
S2 -0.00185 -0.00165 0.00013
S3 0.00184 -0.00673 -0.00738
S4 0.00095 0.00020 -0.00041
S5 -0.00158 0.00191 0.00006
S6 -0.00210 0.00174 0.00022
S7 -0.04026 -0.00412 -0.07807
S8 -0.00022 -0.00014 -0.00121
S9 0.00077 0.00017 -0.00057
S10 -0.00453 0.00064 0.00126
S11 0.00017 -0.00125 -0.00144
S12 -0.00261 -0.00038 0.00064
S13 0.00107 0.00103 -0.00006
S14 0.00056 0.00000 -0.00010
S15 -0.01131 -0.01686 -0.01495
S16 -0.00145 -0.00132 -0.00325
S17 0.00071 0.00002 0.00047
S18 -0.00208 0.00067 0.00164
S19 0.00036 -0.00057 -0.00101
S20 -0.00194 0.00261 0.00222
S21 0.00046 0.00053 -0.00003
S22 -0.00040 -0.00002 -0.00134
S23 0.00068 -0.00175 -0.00007
S24 -0.00177 0.00008 0.00106
S25 0.00050 -0.00016 0.00028
S26 -0.00039 -0.00015 0.00011
S27 -0.00274 0.00076 0.00145
S28 -0.00037 0.00111 0.00022
S29 -0.00025 -0.00017 0.00345
S30 -0.00160 0.00020 -0.00193
S31 -0.00157 -0.00643 0.00257
S32 -0.00073 0.00062 0.00262
Cl1 -0.00185 -0.00541 -0.00715
Cl2 0.00023 0.00066 0.00190
Cl3 -0.02695 -0.00675 -0.03799
Cl4 0.00326 -0.00103 -0.00271
Cl5 0.00157 -0.00142 0.00230
Cl6 0.00504 -0.00251 -0.00597
Cl7 -0.00314 -0.00334 0.00191
Cl8 0.00081 0.00099 0.00164
Ti1 -0.00192 -0.00198 0.00351
Ti2 0.00318 -0.00069 0.00146
Ti3 0.05177 0.01444 0.16287
Ti4 0.01040 0.02499 -0.00476
Ti5 0.00059 0.00164 -0.00237
Ti6 -0.00029 0.00375 -0.00178
Ti7 0.00342 -0.00009 -0.00410
Ti8 0.00890 0.02882 -0.00242
V1 0.00136 -0.00114 -0.00245
V2 -0.00026 -0.00616 0.00087
Nb1 -0.00249 -0.00025 0.00050
Nb2 0.00088 -0.00373 -0.00076
Ta1 0.01249 -0.00613 -0.00562
Ta2 0.00127 0.00043 0.00260

Ti4 moved by 0.01500 -0.00023 -0.00017
P1 -0.00145 0.00069 0.00229
P2 -0.00254 -0.00388 -0.00078
S1 0.00250 0.00082 0.00002
S2 -0.00214 -0.00161 0.00248
S3 0.00031 0.00020 -0.00012
S4 0.00086 0.00013 0.00010
S5 -0.00044 0.00000 0.00067
S6 0.00362 -0.00042 -0.00104
S7 0.00187 0.00248 0.00069
S8 0.00012 -0.00199 -0.00030
S9 0.00008 0.00106 0.00118
S10 -0.00140 0.00009 0.00117
S11 0.03209 -0.01355 -0.01405
S12 -0.00060 0.00060 0.00232
S13 0.00297 0.00186 0.00122
S14 0.00014 -0.00031 -0.00072
S15 -0.00104 -0.00298 -0.00005
S16 -0.00164 -0.00087 -0.00234
S17 0.00159 0.00130 -0.00008
S18 -0.00153 0.00109 0.00095
S19 0.00087 0.00175 -0.00027
S20 0.00047 -0.00090 -0.00131
S21 0.00188 0.00030 -0.00062
S22 -0.00039 -0.00010 -0.00217
S23 0.02185 0.02448 -0.00742
S24 -0.00201 0.00223 0.00101
S25 -0.00010 0.00133 0.00027
S26 -0.00112 0.00188 0.00016
S27 -0.00029 0.00088 -0.00012
S28 -0.00060 0.00215 -0.00050
S29 0.00245 -0.00079 0.00071
S30 0.00197 -0.00130 -0.00254
S31 0.02890 0.00167 0.03312
S32 -0.00054 0.00127 0.00049
Cl1 0.01763 0.00134 0.01211
Cl2 0.00493 -0.00277 0.00127
Cl3 0.01451 0.01247 -0.00445
Cl4 0.00189 -0.00008 0.00060
Cl5 0.00299 0.00302 0.00043
Cl6 0.00317 0.00193 0.00132
Cl7 -0.00182 0.00091 -0.00081
Cl8 0.04686 -0.01381 -0.00611
Ti1 -0.00913 0.00400 -0.00332
Ti2 -0.00034 -0.00021 -0.00108
Ti3 -0.00817 -0.00376 -0.00858
Ti4 -0.13294 0.00807 -0.00379
Ti5 -0.00040 -0.00047 0.00003
Ti6 -0.01315 -0.01466 0.00032
Ti7 0.00159 -0.00124 -0.00183
Ti8 -0.00023 -0.00106 0.00106
V1 -0.00881 0.00248 -0.00901
V2 -0.00190 -0.00149 -0.00043
Nb1 0.00491 0.00021 -0.00186
Nb2 0.00279 -0.00234 0.00159
Ta1 -0.00060 0.00109 -0.00045
Ta2 -0.01049 -0.01317 0.00859

Ti4 moved by -0.01500 0.00023 0.00017
P1 -0.00246 0.00055 0.00098
P2 0.00396 0.00518 -0.00015
S1 0.00084 0.00148 -0.00068
S2 -0.00255 -0.00027 0.00002
S3 -0.00151 0.00009 -0.00098
S4 0.00225 -0.00029 0.00068
S5 -0.00113 0.00001 0.00095
S6 -0.00003 0.00000 0.00023
S7 -0.00047 0.00110 0.00022
S8 -0.00038 -0.00024 -0.00124
S9 0.00064 -0.00098 -0.00155
S10 -0.00128 -0.00011 0.00117
S11 -0.03085 0.01230 0.01232
S12 -0.00067 -0.00045 -0.00026
S13 -0.00002 -0.00022 0.00010
S14 -0.00012 -0.00075 -0.00132
S15 -0.00303 -0.00352 -0.00138
S16 -0.00085 -0.00153 -0.00235
S17 -0.00123 -0.00118 0.00058
S18 -0.00131 0.00067 0.00129
S19 0.00006 -0.00225 -0.00156
S20 -0.00069 0.00049 0.00028
S21 -0.00013 0.00146 0.00013
S22 -0.00082 -0.00058 -0.00239
S23 -0.01853 -0.02241 0.00577
S24 -0.00157 -0.00343 0.00024
S25 0.00166 0.00004 -0.00022
S26 -0.00085 -0.00208 0.00033
S27 0.00018 0.00055 -0.00025
S28 -0.00026 -0.00100 0.00170
S29 -0.00134 0.00063 0.00166
S30 -0.00356 0.00070 -0.00061
S31 -0.03063 -0.00676 -0.03467
S32 -0.00088 -0.00047 -0.00134
Cl1 -0.01467 -0.00011 -0.01305
Cl2 -0.00251 0.00389 0.00140
Cl3 -0.01648 -0.01581 0.00549
Cl4 0.00170 -0.00004 0.00094
Cl5 0.00190 -0.00107 0.00001
Cl6 0.00037 0.00016 0.00169
Cl7 -0.00197 -0.00306 0.00191
Cl8 -0.04513 0.01720 0.00762
Ti1 0.00550 -0.00346 0.00407
Ti2 0.00003 -0.00134 0.00042
Ti3 0.01114 0.00476 0.00219
Ti4 0.13507 -0.00337 0.00623
Ti5 -0.00009 0.00126 0.00058
Ti6 0.00903 0.01435 0.00076
Ti7 0.00075 0.00102 -0.00149
Ti8 0.00147 0.00159 0.00139
V1 0.01076 -0.00330 0.00867
V2 -0.00088 -0.00038 -0.00059
Nb1 -0.00875 -0.00247 -0.00102
Nb2 -0.00074 -0.00021 -0.00053
Ta1 -0.00132 0.00082 0.00115
Ta2 0.01233 0.01287 -0.00552

Ti4 moved by 0.00504 0.01413 -0.00017
P1 -0.00305 -0.00018 0.00237
P2 -0.00187 0.00770 0.00357
S1 0.00124 0.00154 -0.00056
S2 -0.00269 0.00014 0.00136
S3 -0.00080 0.00153 0.00033
S4 0.00237 -0.00004 -0.00014
S5 -0.00035 0.00061 0.00066
S6 0.00443 -0.00111 -0.00145
S7 0.00158 0.00154 0.00364
S8 0.00002 0.00003 -0.00110
S9 0.00075 0.00084 0.00023
S10 -0.00165 0.00001 0.00146
S11 -0.00202 0.01224 0.00562
S12 -0.00063 -0.00012 0.00077
S13 0.00215 0.00115 -0.00094
S14 0.00055 -0.00036 -0.00128
S15 -0.00093 -0.00603 0.00321
S16 -0.00108 -0.00115 -0.00325
S17 0.00062 0.00079 0.00086
S18 -0.00120 0.00058 0.00134
S19 0.00243 -0.00086 -0.00031
S20 0.00123 -0.00296 -0.00212
S21 0.00197 -0.00154 0.00028
S22 -0.00056 -0.00112 -0.00253
S23 0.02783 0.06299 -0.00437
S24 -0.00188 -0.00252 0.00070
S25 0.00026 0.00057 -0.00006
S26 0.00201 -0.00120 -0.00020
S27 -0.00013 0.00067 0.00011
S28 -0.00037 0.00110 0.00105
S29 0.00103 0.00007 0.00152
S30 -0.00138 -0.00142 -0.00158
S31 0.00933 0.01423 0.00842
S32 -0.00051 -0.00024 -0.00099
Cl1 0.00688 0.00812 0.00528
Cl2 0.00069 0.00334 0.00195
Cl3 0.02276 0.03834 -0.00115
Cl4 0.00251 -0.00055 0.00071
Cl5 0.00330 -0.00013 0.00286
Cl6 0.00318 -0.00038 0.00165
Cl7 -0.00108 -0.00203 0.00253
Cl8 -0.00144 0.01322 0.00220
Ti1 -0.00153 -0.00190 0.00303
Ti2 0.00099 -0.00190 -0.00072
Ti3 -0.00849 0.00290 -0.02629
Ti4 -0.04062 -0.15795 0.01012
Ti5 -0.00075 0.00213 -0.00122
Ti6 -0.00865 -0.00266 -0.02426
Ti7 0.00065 0.00104 -0.00120
Ti8 -0.00086 0.00134 -0.00172
V1 -0.00009 -0.00014 0.00405
V2 -0.00162 0.00094 -0.00038
Nb1 -0.00389 -0.00232 -0.00206
Nb2 0.00065 0.00214 0.00051
Ta1 -0.00127 -0.00033 0.00008
Ta2 -0.01000 0.00929 0.00746

Ti4 moved by -0.00504 -0.01413 0.00017
P1 -0.00089 0.00147 0.00090
P2 0.00323 -0.00653 -0.00460
S1 0.00206 0.00079 -0.00012
S2 -0.00201 -0.00204 0.00116
S3 -0.00044 -0.00122 -0.00144
S4 0.00076 -0.00017 0.00090
S5 -0.00120 -0.00061 0.00099
S6 -0.00088 0.00071 0.00066
S7 -0.00022 0.00194 -0.00259
S8 -0.00022 -0.00227 -0.00043
S9 -0.00012 -0.00076 -0.00061
S10 -0.00106 0.00003 0.00092
S11 0.00162 -0.01262 -0.00638
S12 -0.00065 0.00030 0.00134
S13 0.00075 0.00052 0.00223
S14 -0.00046 -0.00069 -0.00074
S15 -0.00314 -0.00059 -0.00456
S16 -0.00139 -0.00125 -0.00141
S17 -0.00027 -0.00069 -0.00035
S18 -0.00164 0.00119 0.00090
S19 -0.00161 0.00035 -0.00137
S20 -0.00149 0.00255 0.00110
S21 -0.00021 0.00322 -0.00071
S22 -0.00064 0.00044 -0.00200
S23 -0.02675 -0.06571 0.00292
S24 -0.00168 0.00139 0.00056
S25 0.00127 0.00082 0.00011
S26 -0.00401 0.00100 0.00071
S27 -0.00001 0.00084 -0.00045
S28 -0.00042 0.00001 0.00014
S29 0.00012 -0.00023 0.00084
S30 -0.00015 0.00082 -0.00163
S31 -0.01173 -0.01888 -0.01234
S32 -0.00089 0.00105 0.00019
Cl1 -0.00352 -0.00700 -0.00525
Cl2 0.00186 -0.00237 0.00078
Cl3 -0.02308 -0.03843 0.00117
Cl4 0.00111 0.00044 0.00078
Cl5 0.00161 0.00224 -0.00248
Cl6 0.00037 0.00247 0.00131
Cl7 -0.00278 -0.00006 -0.00165
Cl8 0.00516 -0.01143 -0.00130
Ti1 -0.00186 0.00237 -0.00220
Ti2 -0.00133 0.00027 0.00012
Ti3 0.01148 -0.00152 0.01970
Ti4 0.04338 0.16503 -0.00626
Ti5 0.00034 -0.00138 0.00178
Ti6 0.00439 0.00170 0.02599
Ti7 0.00167 -0.00127 -0.00224
Ti8 0.00210 -0.00088 0.00422
V1 0.00177 -0.00057 -0.00461
V2 -0.00117 -0.00281 -0.00058
Nb1 -0.00001 0.00007 -0.00075
Nb2 0.00144 -0.00475 0.00051
Ta1 -0.00065 0.00221 0.00059
Ta2 0.01214 -0.00954 -0.00439

Ti4 moved by 0.00508 0.00207 0.01396
P1 -0.00204 0.00140 0.00484
P2 0.00001 0.00175 -0.00251
S1 0.00206 0.00193 -0.00053
S2 0.00025 -0.00103 0.00098
S3 0.00187 0.00037 -0.00225
S4 0.00207 -0.00044 0.00005
S5 0.00052 -0.00051 -0.00022
S6 0.00084 -0.00059 -0.00121
S7 0.00147 0.00456 -0.00275
S8 -0.00001 -0.00159 -0.00321
S9 0.00076 0.00104 0.00094
S10 -0.00114 0.00019 0.00119
S11 -0.00312 0.00633 0.00708
S12 0.00076 -0.00066 -0.00001
S13 0.00221 -0.00008 0.00092
S14 0.00015 -0.00071 -0.00125
S15 -0.00158 -0.00073 -0.00249
S16 -0.00179 -0.00179 -0.00373
S17 0.00043 0.00002 0.00134
S18 -0.00139 0.00119 0.00126
S19 -0.00061 0.00208 0.00273
S20 -0.00026 -0.00008 -0.00013
S21 0.00087 0.00063 0.00016
S22 0.00010 -0.00068 -0.00228
S23 0.00918 0.01659 0.01022
S24 -0.00154 -0.00090 0.00118
S25 0.00023 0.00114 -0.00073
S26 -0.00233 0.00128 0.00203
S27 0.00018 0.00094 -0.00076
S28 -0.00038 -0.00077 0.00191
S29 0.00091 0.00005 0.00098
S30 0.00486 -0.00292 -0.00389
S31 0.04964 0.00968 0.07649
S32 0.00050 -0.00137 0.00001
Cl1 0.02724 0.00179 0.03170
Cl2 0.00707 -0.00226 -0.00130
Cl3 0.00325 0.00430 0.00625
Cl4 0.00162 0.00007 0.00038
Cl5 0.00317 0.00556 -0.00026
Cl6 0.00156 0.00282 0.00223
Cl7 -0.00161 0.00347 -0.00414
Cl8 -0.00104 0.00639 0.01219
Ti1 -0.01273 0.00786 0.00832
Ti2 -0.00156 -0.00042 0.00124
Ti3 -0.00682 -0.01819 0.00250
Ti4 -0.05077 -0.01175 -0.16360
Ti5 -0.00066 -0.00005 -0.00035
Ti6 -0.01935 -0.03767 0.00988
Ti7 0.00004 -0.00043 -0.00073
Ti8 0.00031 -0.00371 0.00352
V1 -0.00888 0.00776 0.00820
V2 -0.00183 -0.00135 -0.00045
Nb1 -0.00447 -0.00143 -0.00277
Nb2 0.00139 -0.00195 -0.00073
Ta1 -0.00139 -0.00034 0.00400
Ta2 0.00184 0.00321 -0.00241

Ti4 moved by -0.00508 -0.00207 -0.01396
P1 -0.00185 -0.00013 -0.00150
P2 0.00133 -0.00069 0.00135
S1 0.00127 0.00042 -0.00016
S2 -0.00498 -0.00088 0.00149
S3 -0.00304 -0.00010 0.00125
S4 0.00108 0.00026 0.00069
S5 -0.00211 0.00048 0.00186
S6 0.00269 0.00017 0.00038
S7 -0.00017 -0.00093 0.00384
S8 -0.00024 -0.00064 0.00169
S9 -0.00011 -0.00097 -0.00129
S10 -0.00156 -0.00029 0.00108
S11 0.00253 -0.00686 -0.00771
S12 -0.00204 0.00084 0.00216
S13 0.00068 0.00174 0.00034
S14 -0.00019 -0.00043 -0.00084
S15 -0.00257 -0.00594 0.00104
S16 -0.00067 -0.00060 -0.00098
S17 -0.00004 0.00011 -0.00084
S18 -0.00147 0.00054 0.00099
S19 0.00141 -0.00247 -0.00444
S20 0.00000 -0.00030 -0.00083
S21 0.00088 0.00106 -0.00060
S22 -0.00129 -0.00003 -0.00226
S23 -0.00607 -0.01369 -0.01263
S24 -0.00203 -0.00018 0.00011
S25 0.00133 0.00023 0.00083
S26 0.00038 -0.00147 -0.00153
S27 -0.00024 0.00059 0.00045
S28 -0.00042 0.00191 -0.00074
S29 0.00022 -0.00024 0.00135
S30 -0.00641 0.00232 0.00064
S31 -0.04811 -0.01400 -0.07393
S32 -0.00194 0.00220 -0.00075
Cl1 -0.02570 -0.00053 -0.03571
Cl2 -0.00430 0.00298 0.00388
Cl3 -0.00567 -0.00829 -0.00542
Cl4 0.00207 -0.00018 0.00101
Cl5 0.00169 -0.00338 0.00061
Cl6 0.00199 -0.00072 0.00069
Cl7 -0.00216 -0.00531 0.00502
Cl8 0.00477 -0.00461 -0.01118
Ti1 0.00944 -0.00747 -0.00757
Ti2 0.00125 -0.00098 -0.00186
Ti3 0.01020 0.01959 -0.00883
Ti4 0.05218 0.01685 0.16481
Ti5 0.00019 0.00080 0.00095
Ti6 0.01436 0.03620 -0.00811
Ti7 0.00234 0.00019 -0.00250
Ti8 0.00082 0.00417 -0.00111
V1 0.01042 -0.00829 -0.00870
V2 -0.00091 -0.00055 -0.00053
Nb1 0.00059 -0.00074 -0.00003
Nb2 0.00078 -0.00066 0.00176
Ta1 -0.00062 0.00229 -0.00330
Ta2 0.00010 -0.00340 0.00562

Ti5 moved by 0.01500 -0.00023 -0.00017
P1 -0.00222 -0.00011 0.00112
P2 0.01028 -0.00823 -0.00520
S1 0.00221 0.00052 0.00160
S2 -0.00233 -0.00082 0.00134
S3 -0.00009 0.00151 -0.00044
S4 0.00180 -0.00013 0.00054
S5 -0.00116 0.00049 -0.00003
S6 0.00204 -0.00026 -0.00035
S7 0.00121 0.00157 0.00118
S8 -0.00010 -0.00072 -0.00073
S9 0.00101 0.00219 -0.00135
S10 -0.00155 0.00059 0.00151
S11 0.00047 0.00012 0.00073
S12 -0.00029 0.00054 0.00031
S13 0.00113 0.00023 0.00104
S14 0.00113 -0.00032 -0.00064
S15 -0.00161 -0.00354 0.00011
S16 -0.00122 -0.00102 -0.00204
S17 0.03093 0.00092 0.02859
S18 -0.00034 0.00005 -0.00001
S19 0.01092 0.00962 -0.00062
S20 0.00191 0.00464 0.00387
S21 0.00763 -0.00178 -0.01097
S22 -0.00191 -0.00051 -0.00302
S23 0.00183 0.00152 -0.00149
S24 -0.00468 -0.00314 0.00296
S25 0.03362 0.03131 -0.00503
S26 -0.00097 -0.00097 0.00090
S27 0.01140 0.00314 0.01180
S28 -0.00014 -0.00080 0.00212
S29 0.00722 -0.01222 0.00070
S30 -0.00057 -0.00078 -0.00125
S31 -0.00037 -0.00157 -0.00161
S32 -0.00278 0.00157 -0.00447
Cl1 0.00159 0.00066 0.00009
Cl2 0.00092 0.00274 0.00167
Cl3 -0.00174 -0.00083 0.00146
Cl4 0.00179 0.00049 0.00265
Cl5 0.01058 0.00914 0.00624
Cl6 0.00155 0.00116 0.00190
Cl7 -0.00048 -0.00050 0.00112
Cl8 0.00164 0.00141 0.00052
Ti1 -0.00300 -0.00088 -0.00011
Ti2 -0.00033 -0.00163 0.00042
Ti3 0.00149 0.00042 -0.00402
Ti4 0.00127 0.00190 0.00133
Ti5 -0.08946 -0.02753 -0.02410
Ti6 -0.00913 -0.00871 0.00485
Ti7 0.00142 -0.00014 0.00518
Ti8 -0.00623 0.00323 -0.00747
V1 0.00027 -0.00139 -0.00013
V2 -0.00189 -0.00092 -0.00153
Nb1 -0.00197 -0.00048 -0.00235
Nb2 0.00303 0.01128 -0.00096
Ta1 -0.00824 -0.00566 -0.00476
Ta2 -0.00746 -0.00739 -0.00315

Ti5 moved by -0.01500 0.00023 0.00017
P1 -0.00170 0.00136 0.00218
P2 -0.00878 0.00931 0.00409
S1 0.00111 0.00181 -0.00228
S2 -0.00240 -0.00108 0.00117
S3 -0.00105 -0.00119 -0.00057
S4 0.00135 -0.00005 0.00021
S5 -0.00041 -0.00051 0.00169
S6 0.00154 -0.00016 -0.00047
S7 0.00006 0.00207 -0.00001
S8 -0.00011 -0.00151 -0.00081
S9 -0.00033 -0.00211 0.00096
S10 -0.00115 -0.00061 0.00083
S11 -0.00090 -0.00072 -0.00147
S12 -0.00099 -0.00036 0.00181
S13 0.00176 0.00145 0.00024
S14 -0.00109 -0.00076 -0.00143
S15 -0.00249 -0.00323 -0.00146
S16 -0.00124 -0.00136 -0.00264
S17 -0.03124 -0.00035 -0.02947
S18 -0.00250 0.00169 0.00225
S19 -0.01002 -0.00995 -0.00118
S20 -0.00088 -0.00509 -0.00497
S21 -0.00589 0.00348 0.01059
S22 0.00069 -0.00017 -0.00152
S23 0.00094 0.00090 -0.00053
S24 0.00111 0.00199 -0.00168
S25 -0.03274 -0.03132 0.00577
S26 -0.00101 0.00077 -0.00039
S27 -0.01147 -0.00149 -0.01184
S28 -0.00063 0.00192 -0.00096
S29 -0.00607 0.01210 0.00164
S30 -0.00092 0.00016 -0.00198
S31 -0.00139 -0.00288 -0.00166
S32 0.00137 -0.00075 0.00366
Cl1 0.00167 0.00040 -0.00032
Cl2 0.00157 -0.00177 0.00102
Cl3 -0.00046 -0.00262 -0.00038
Cl4 0.00195 -0.00062 -0.00134
Cl5 -0.00640 -0.00665 -0.00568
Cl6 0.00196 0.00095 0.00100
Cl7 -0.00334 -0.00140 -0.00009
Cl8 0.00192 0.00049 0.00042
Ti1 -0.00039 0.00129 0.00086
Ti2 -0.00003 0.00010 -0.00103
Ti3 0.00182 0.00087 -0.00250
Ti4 0.00147 0.00296 0.00193
Ti5 0.08963 0.02874 0.02493
Ti6 0.00463 0.00787 -0.00342
Ti7 0.00087 -0.00009 -0.00842
Ti8 0.00733 -0.00274 0.00995
V1 0.00141 0.00066 -0.00042
V2 -0.00084 -0.00096 0.00052
Nb1 -0.00191 -0.00172 -0.00045
Nb2 -0.00094 -0.01375 0.00198
Ta1 0.00614 0.00753 0.00543
Ta2 0.00944 0.00715 0.00624

Ti5 moved by 0.00504 0.01413 -0.00017
P1 -0.00207 0.00146 0.00157
P2 0.00419 -0.00201 -0.00162
S1 0.00268 0.00001 0.00103
S2 -0.00260 -0.00110 0.00168
S3 0.00065 0.00244 0.00049
S4 0.00179 -0.00070 0.00065
S5 -0.00148 -0.00046 0.00236
S6 0.00234 -0.00104 -0.00024
S7 0.00088 0.00380 0.00149
S8 -0.00007 -0.00165 -0.00065
S9 0.00125 0.00045 0.00008
S10 -0.00063 0.00004 0.00108
S11 0.00019 -0.00100 0.00179
S12 0.00021 0.00105 0.00176
S13 0.00133 0.00117 0.00115
S14 0.00041 -0.00059 -0.00079
S15 -0.00190 -0.00200 0.00019
S16 -0.00134 -0.00130 -0.00198
S17 0.00871 0.00839 0.00271
S18 -0.00176 0.00161 0.00034
S19 0.01458 0.04394 -0.00274
S20 0.00334 0.00396 0.00317
S21 0.00094 0.01139 0.00536
S22 -0.00023 -0.00007 -0.00211
S23 0.00155 -0.00020 -0.00013
S24 -0.00167 0.00015 0.00097
S25 0.03471 0.04503 -0.00727
S26 -0.00245 0.00006 0.00116
S27 0.00587 0.01275 0.00393
S28 -0.00026 -0.00089 0.00126
S29 0.00000 0.04232 0.00304
S30 0.00002 0.00058 -0.00143
S31 -0.00075 -0.00459 -0.00140
S32 -0.00243 0.00142 -0.00287
Cl1 0.00152 0.00051 0.00050
Cl2 0.00204 -0.00001 0.00099
Cl3 -0.00164 -0.00152 0.00146
Cl4 0.00159 -0.00015 0.00044
Cl5 0.00415 0.00724 -0.00248
Cl6 0.00143 0.00155 0.00183
Cl7 -0.00172 -0.00117 -0.00049
Cl8 0.00331 0.00029 0.00004
Ti1 -0.00272 -0.00034 -0.00182
Ti2 -0.00084 -0.00054 -0.00075
Ti3 0.00137 0.00001 -0.00460
Ti4 0.00058 0.00429 0.00107
Ti5 -0.05858 -0.16525 0.02185
Ti6 -0.00740 0.00655 0.00366
Ti7 -0.00060 -0.00150 0.00100
Ti8 0.00220 -0.00208 0.00452
V1 0.00014 0.00019 -0.00014
V2 -0.00114 -0.00140 -0.00094
Nb1 -0.00134 0.00117 -0.00276
Nb2 0.00923 -0.00217 0.00042
Ta1 -0.01057 -0.00756 -0.02032
Ta2 -0.00695 -0.00252 -0.01751

Ti5 moved by -0.00504 -0.01413 0.00017
P1 -0.00187 -0.00023 0.00172
P2 -0.00283 0.00322 0.00052
S1 0.00064 0.00233 -0.00175
S2 -0.00212 -0.00080 0.00083
S3 -0.00184 -0.00215 -0.00152
S4 0.00135 0.00051 0.00010
S5 -0.00011 0.00045 -0.00073
S6 0.00123 0.00063 -0.00055
S7 0.00039 -0.00019 -0.00039
S8 -0.00013 -0.00057 -0.00090
S9 -0.00056 -0.00034 -0.00049
S10 -0.00208 -0.00005 0.00126
S11 -0.00063 0.00041 -0.00256
S12 -0.00152 -0.00088 0.00034
S13 0.00155 0.00054 0.00010
S14 -0.00037 -0.00048 -0.00125
S15 -0.00227 -0.00472 -0.00160
S16 -0.00112 -0.00109 -0.00269
S17 -0.00834 -0.00819 -0.00197
S18 -0.00108 0.00016 0.00192
S19 -0.01249 -0.04105 0.00045
S20 -0.00352 -0.00453 -0.00413
S21 0.00095 -0.00969 -0.00565
S22 -0.00096 -0.00061 -0.00241
S23 0.00121 0.00262 -0.00191
S24 -0.00188 -0.00126 0.00029
S25 -0.03521 -0.04671 0.00861
S26 0.00048 -0.00023 -0.00066
S27 -0.00605 -0.01122 -0.00450
S28 -0.00053 0.00202 -0.00009
S29 0.00135 -0.04566 -0.00034
S30 -0.00149 -0.00120 -0.00181
S31 -0.00111 0.00016 -0.00187
S32 0.00105 -0.00063 0.00209
Cl1 0.00173 0.00056 -0.00073
Cl2 0.00044 0.00103 0.00173
Cl3 -0.00058 -0.00194 -0.00041
Cl4 0.00210 0.00005 0.00095
Cl5 0.00070 -0.00497 0.00284
Cl6 0.00211 0.00054 0.00108
Cl7 -0.00206 -0.00077 0.00147
Cl8 0.00021 0.00163 0.00093
Ti1 -0.00063 0.00073 0.00262
Ti2 0.00049 -0.00101 0.00015
Ti3 0.00191 0.00127 -0.00184
Ti4 0.00226 0.00055 0.00217
Ti5 0.05868 0.16874 -0.02278
Ti6 0.00286 -0.00741 -0.00219
Ti7 0.00291 0.00131 -0.00436
Ti8 -0.00101 0.00258 -0.00207
V1 0.00152 -0.00091 -0.00040
V2 -0.00161 -0.00047 -0.00004
Nb1 -0.00256 -0.00340 -0.00003
Nb2 -0.00709 -0.00042 0.00061
Ta1 0.00864 0.00957 0.02127
Ta2 0.00892 0.00216 0.02063

Ti5 moved by 0.00508 0.00207 0.01396
P1 -0.00222 0.00057 0.00261
P2 0.00336 -0.00135 -0.00157
S1 0.00271 0.00159 0.00002
S2 -0.00279 -0.00025 0.00099
S3 -0.00023 0.00277 -0.00213
S4 0.00205 0.00012 -0.00018
S5 -0.00094 0.00060 0.00121
S6 0.00254 -0.00023 -0.00100
S7 0.00078 0.00233 -0.00097
S8 -0.00023 -0.00070 -0.00100
S9 0.00141 0.00205 -0.00213
S10 -0.00284 0.00132 0.00132
S11 0.00092 0.00109 0.00145
S12 -0.00134 0.00056 -0.00006
S13 0.00105 0.00261 -0.00036
S14 0.00133 -0.00016 0.00038
S15 -0.00200 -0.00392 -0.00338
S16 -0.00110 -0.00123 -0.00282
S17 0.03234 0.00130 0.04249
S18 -0.00224 0.00096 0.00243
S19 0.00578 0.00383 0.00913
S20 0.00359 0.00390 0.00070
S21 0.00228 0.00931 0.03798
S22 0.00047 0.00009 -0.00181
S23 0.00153 0.00270 0.00079
S24 -0.00353 -0.00227 0.00185
S25 0.00974 0.00601 0.00783
S26 -0.00030 -0.00010 0.00034
S27 0.01483 0.00729 0.04608
S28 0.00056 0.00106 0.00164
S29 0.00132 0.00819 0.01127
S30 -0.00029 -0.00048 -0.00130
S31 -0.00052 -0.00129 -0.00039
S32 -0.00020 0.00014 -0.00004
Cl1 0.00155 0.00112 -0.00025
Cl2 0.00095 0.00015 0.00139
Cl3 -0.00164 -0.00106 0.00036
Cl4 0.00281 -0.00070 0.00009
Cl5 0.00387 -0.00089 0.00686
Cl6 0.00315 0.00047 0.00079
Cl7 -0.00166 -0.00200 0.00079
Cl8 0.00144 0.00136 0.00088
Ti1 -0.00308 -0.00290 0.00047
Ti2 0.00007 -0.00211 0.00168
Ti3 0.00116 0.00071 -0.00090
Ti4 0.00094 0.00119 0.00112
Ti5 -0.05905 -0.00466 -0.16330
Ti6 -0.00112 0.00276 -0.00214
Ti7 0.01083 0.00046 -0.00384
Ti8 -0.00489 0.00508 0.00775
V1 0.00117 -0.00094 -0.00075
V2 -0.00206 -0.00063 0.00009
Nb1 -0.00247 -0.00210 -0.00096
Nb2 -0.00052 0.00075 -0.00118
Ta1 -0.00924 -0.02116 0.00212
Ta2 -0.01002 -0.02332 -0.00246

Ti5 moved by -0.00508 -0.00207 -0.01396
P1 -0.00171 0.00066 0.00067
P2 -0.00198 0.00249 0.00053
S1 0.00063 0.00075 -0.00067
S2 -0.00195 -0.00166 0.00148
S3 -0.00091 -0.00248 0.00113
S4 0.00109 -0.00027 0.00092
S5 -0.00062 -0.00064 0.00049
S6 0.00102 -0.00018 0.00017
S7 0.00052 0.00130 0.00211
S8 -0.00002 -0.00151 -0.00051
S9 -0.00073 -0.00197 0.00175
S10 0.00013 -0.00140 0.00095
S11 -0.00137 -0.00169 -0.00222
S12 0.00004 -0.00031 0.00221
S13 0.00182 -0.00093 0.00164
S14 -0.00136 -0.00098 -0.00249
S15 -0.00215 -0.00280 0.00197
S16 -0.00136 -0.00116 -0.00185
S17 -0.03395 -0.00039 -0.04499
S18 -0.00062 0.00076 -0.00016
S19 -0.00499 -0.00463 -0.01089
S20 -0.00387 -0.00429 -0.00187
S21 -0.00028 -0.00774 -0.04142
S22 -0.00167 -0.00080 -0.00272
S23 0.00123 -0.00031 -0.00283
S24 -0.00002 0.00114 -0.00060
S25 -0.00815 -0.00430 -0.00774
S26 -0.00170 -0.00007 0.00015
S27 -0.01362 -0.00560 -0.04277
S28 -0.00136 0.00007 -0.00050
S29 0.00000 -0.00815 -0.00893
S30 -0.00119 -0.00013 -0.00194
S31 -0.00133 -0.00315 -0.00292
S32 -0.00124 0.00070 -0.00071
Cl1 0.00170 -0.00006 0.00002
Cl2 0.00154 0.00086 0.00132
Cl3 -0.00057 -0.00239 0.00071
Cl4 0.00091 0.00058 0.00128
Cl5 0.00100 0.00309 -0.00651
Cl6 0.00037 0.00164 0.00214
Cl7 -0.00214 0.00006 0.00020
Cl8 0.00211 0.00054 0.00007
Ti1 -0.00030 0.00334 0.00026
Ti2 -0.00038 0.00070 -0.00231
Ti3 0.00213 0.00057 -0.00558
Ti4 0.00186 0.00369 0.00214
Ti5 0.05893 0.00423 0.16621
Ti6 -0.00336 -0.00368 0.00359
Ti7 -0.00832 -0.00068 0.00065
Ti8 0.00596 -0.00452 -0.00521
V1 0.00049 0.00022 0.00019
V2 -0.00068 -0.00125 -0.00109
Nb1 -0.00141 -0.00012 -0.00181
Nb2 0.00263 -0.00337 0.00223
Ta1 0.00710 0.02291 -0.00156
Ta2 0.01211 0.02330 0.00561

Ti6 moved by 0.01500 -0.00023 -0.00017
P1 -0.00610 0.00012 -0.00280
P2 0.00126 0.00112 -0.00060
S1 0.00073 0.00155 0.00031
S2 -0.00244 -0.00114 0.00147
S3 -0.00081 0.00018 -0.00042
S4 0.00239 -0.00124 -0.00048
S5 0.00121 -0.00068 0.00018
S6 0.00189 -0.00007 -0.00018
S7 0.00162 0.00189 0.00166
S8 0.00003 -0.00012 -0.00001
S9 0.00172 -0.00012 0.00118
S10 -0.00141 -0.00004 0.00119
S11 0.00021 0.00046 0.00129
S12 -0.00066 0.00148 0.00142
S13 0.00251 0.00031 0.00009
S14 0.00010 -0.00027 -0.00089
S15 -0.00089 -0.00257 -0.00054
S16 -0.00144 -0.00041 0.00052
S17 -0.00004 0.00154 0.00100
S18 -0.00136 0.00193 0.00037
S19 0.03243 -0.01576 -0.01014
S20 -0.00092 -0.00042 -0.00014
S21 0.00224 0.00149 0.00070
S22 0.00146 -0.00110 -0.00240
S23 0.02243 -0.00098 0.02313
S24 -0.00217 -0.00053 0.00091
S25 0.00156 0.00089 -0.00033
S26 -0.00114 0.00017 0.00213
S27 0.00111 0.00124 -0.00014
S28 -0.00070 -0.00022 0.00237
S29 0.00089 -0.00017 0.00118
S30 0.00189 -0.00128 -0.00245
S31 0.02647 0.03195 -0.00515
S32 -0.00052 0.00081 -0.00132
Cl1 0.00195 0.00089 0.00177
Cl2 0.04739 -0.00761 -0.01067
Cl3 -0.00071 -0.00227 0.00292
Cl4 0.00318 -0.00030 0.00179
Cl5 0.01799 0.01206 -0.00012
Cl6 0.00194 0.00086 0.00160
Cl7 0.01438 -0.00571 0.01629
Cl8 0.00519 0.00018 -0.00290
Ti1 -0.00183 -0.00009 -0.00039
Ti2 0.00025 -0.00093 -0.00140
Ti3 0.00057 0.00044 -0.00481
Ti4 -0.00953 -0.00031 -0.01111
Ti5 -0.00719 -0.00267 0.00439
Ti6 -0.13491 -0.00306 0.00309
Ti7 0.00098 -0.00085 -0.00091
Ti8 -0.00902 -0.00526 -0.00304
V1 -0.00863 -0.00819 0.00376
V2 -0.00180 -0.00100 -0.00103
Nb1 -0.00003 -0.00019 -0.00239
Nb2 0.00778 -0.00150 0.00179
Ta1 -0.00075 0.00044 0.00059
Ta2 -0.01056 0.00504 -0.01229

Ti6 moved by -0.01500 0.00023 0.00017
P1 0.00222 0.00141 0.00626
P2 0.00015 0.00000 -0.00047
S1 0.00258 0.00072 -0.00096
S2 -0.00227 -0.00078 0.00102
S3 -0.00043 0.00006 -0.00075
S4 0.00077 0.00100 0.00117
S5 -0.00278 0.00071 0.00146
S6 0.00163 -0.00038 -0.00065
S7 -0.00006 0.00161 -0.00090
S8 -0.00029 -0.00220 -0.00150
S9 -0.00106 0.00021 -0.00158
S10 -0.00129 -0.00002 0.00110
S11 -0.00058 -0.00111 -0.00203
S12 -0.00060 -0.00137 0.00070
S13 0.00043 0.00132 0.00131
S14 -0.00012 -0.00082 -0.00113
S15 -0.00290 -0.00361 -0.00095
S16 -0.00105 -0.00204 -0.00529
S17 0.00047 -0.00141 -0.00049
S18 -0.00146 -0.00020 0.00190
S19 -0.02987 0.01430 0.00833
S20 0.00059 0.00006 -0.00082
S21 -0.00047 0.00024 -0.00116
S22 -0.00261 0.00039 -0.00214
S23 -0.01904 0.00393 -0.02559
S24 -0.00142 -0.00061 0.00035
S25 0.00002 0.00051 0.00035
S26 -0.00083 -0.00037 -0.00170
S27 -0.00126 0.00005 -0.00024
S28 -0.00021 0.00139 -0.00116
S29 0.00025 0.00000 0.00122
S30 -0.00354 0.00077 -0.00078
S31 -0.02848 -0.03451 0.00033
S32 -0.00096 0.00003 0.00055
Cl1 0.00106 0.00030 -0.00236
Cl2 -0.04648 0.00949 0.01481
Cl3 -0.00160 -0.00089 -0.00194
Cl4 0.00032 0.00009 -0.00017
Cl5 -0.01326 -0.01067 0.00082
Cl6 0.00167 0.00122 0.00145
Cl7 -0.01805 0.00334 -0.01550
Cl8 -0.00173 0.00161 0.00382
Ti1 -0.00163 0.00058 0.00120
Ti2 -0.00057 -0.00049 0.00077
Ti3 0.00239 0.00100 -0.00125
Ti4 0.01274 0.00506 0.01533
Ti5 0.00646 0.00351 -0.00371
Ti6 0.13048 0.00048 -0.00162
Ti7 0.00148 0.00056 -0.00241
Ti8 0.00986 0.00552 0.00531
V1 0.01067 0.00778 -0.00454
V2 -0.00099 -0.00095 0.00008
Nb1 -0.00388 -0.00195 -0.00026
Nb2 -0.00565 -0.00112 -0.00078
Ta1 -0.00108 0.00147 -0.00007
Ta2 0.01237 -0.00528 0.01528

Ti6 moved by 0.00504 0.01413 -0.00017
P1 -0.00275 -0.00134 0.00326
P2 0.00063 0.00352 -0.00040
S1 0.00110 0.00050 0.00019
S2 -0.00231 -0.00078 0.00153
S3 -0.00036 -0.00034 -0.00018
S4 0.00141 0.00026 0.00047
S5 -0.00044 -0.00019 0.00100
S6 0.00244 -0.00021 -0.00071
S7 0.00162 -0.00062 0.00363
S8 0.00113 -0.00089 -0.00263
S9 0.00055 0.00115 -0.00044
S10 -0.00113 0.00007 0.00139
S11 -0.00133 0.00370 0.00105
S12 0.00073 -0.00109 0.00047
S13 0.00155 0.00120 0.00034
S14 0.00017 -0.00082 -0.00121
S15 -0.00171 -0.00436 0.00209
S16 -0.00100 -0.00067 -0.00278
S17 0.00052 0.00121 0.00103
S18 0.00096 0.00061 0.00121
S19 -0.00311 0.00843 0.00447
S20 0.00034 -0.00050 -0.00076
S21 0.00155 0.00095 -0.00107
S22 -0.00143 -0.00118 -0.00253
S23 0.00966 0.01441 0.01311
S24 -0.00225 -0.00196 0.00028
S25 0.00107 0.00066 0.00075
S26 -0.00224 0.00196 0.00125
S27 0.00289 -0.00109 0.00026
S28 -0.00029 0.00170 -0.00096
S29 0.00183 -0.00110 0.00083
S30 0.00483 -0.00301 -0.00370
S31 0.04856 0.07635 -0.00337
S32 -0.00056 -0.00209 -0.00046
Cl1 0.00223 0.00085 0.00445
Cl2 -0.00187 0.01312 0.00480
Cl3 -0.00026 -0.00498 0.00603
Cl4 0.00149 0.00148 0.00313
Cl5 0.02645 0.02926 -0.00255
Cl6 0.00174 0.00048 0.00171
Cl7 0.00305 0.00590 0.00610
Cl8 0.00747 -0.00207 -0.00170
Ti1 -0.00201 -0.00056 0.00014
Ti2 -0.00133 0.00014 -0.00077
Ti3 0.00030 0.00167 -0.00796
Ti4 -0.01639 0.00418 -0.03592
Ti5 -0.01015 0.00912 0.00628
Ti6 -0.05148 -0.16096 0.01192
Ti7 -0.00031 0.00146 -0.00156
Ti8 -0.00809 0.00287 -0.01951
V1 -0.00901 0.00920 0.00623
V2 -0.00188 -0.00091 -0.00090
Nb1 -0.00154 -0.00253 -0.00192
Nb2 -0.00163 -0.00295 0.00039
Ta1 -0.00122 0.00433 -0.00133
Ta2 0.00184 -0.00348 0.00555

Ti6 moved by -0.00504 -0.01413 0.00017
P1 -0.00118 0.00254 -0.00002
P2 0.00076 -0.00233 -0.00066
S1 0.00221 0.00181 -0.00088
S2 -0.00243 -0.00112 0.00096
S3 -0.00081 0.00063 -0.00085
S4 0.00171 -0.00041 0.00030
S5 -0.00112 0.00020 0.00062
S6 0.00113 -0.00021 -0.00011
S7 -0.00029 0.00426 -0.00260
S8 -0.00137 -0.00132 0.00109
S9 0.00014 -0.00108 0.00004
S10 -0.00157 -0.00014 0.00090
S11 0.00082 -0.00421 -0.00169
S12 -0.00201 0.00128 0.00164
S13 0.00137 0.00046 0.00099
S14 -0.00019 -0.00029 -0.00085
S15 -0.00234 -0.00227 -0.00346
S16 -0.00146 -0.00171 -0.00188
S17 -0.00018 -0.00108 -0.00052
S18 -0.00382 0.00112 0.00103
S19 0.00383 -0.00881 -0.00610
S20 -0.00058 0.00011 -0.00023
S21 0.00018 0.00076 0.00061
S22 0.00022 0.00050 -0.00200
S23 -0.00656 -0.01211 -0.01467
S24 -0.00132 0.00083 0.00099
S25 0.00050 0.00071 -0.00069
S26 0.00029 -0.00214 -0.00077
S27 -0.00302 0.00257 -0.00058
S28 -0.00052 -0.00055 0.00214
S29 -0.00072 0.00092 0.00155
S30 -0.00638 0.00239 0.00048
S31 -0.04720 -0.07484 -0.00116
S32 -0.00087 0.00292 -0.00033
Cl1 0.00094 0.00025 -0.00469
Cl2 0.00463 -0.01215 -0.00229
Cl3 -0.00193 0.00148 -0.00488
Cl4 0.00219 -0.00164 -0.00174
Cl5 -0.02311 -0.03057 0.00376
Cl6 0.00180 0.00162 0.00124
Cl7 -0.00706 -0.00821 -0.00565
Cl8 -0.00369 0.00381 0.00241
Ti1 -0.00145 0.00101 0.00061
Ti2 0.00101 -0.00159 0.00012
Ti3 0.00294 -0.00040 0.00154
Ti4 0.01878 0.00090 0.03878
Ti5 0.00974 -0.00835 -0.00574
Ti6 0.04559 0.15767 -0.00973
Ti7 0.00270 -0.00169 -0.00171
Ti8 0.00919 -0.00232 0.02208
V1 0.01058 -0.00981 -0.00663
V2 -0.00086 -0.00098 -0.00010
Nb1 -0.00229 0.00031 -0.00086
Nb2 0.00373 0.00035 0.00067
Ta1 -0.00074 -0.00241 0.00203
Ta2 0.00012 0.00336 -0.00244

Ti6 moved by 0.00508 0.00207 0.01396
P1 -0.00553 0.00662 0.00878
P2 -0.00034 0.00111 -0.00149
S1 0.00116 0.00104 -0.00039
S2 -0.00207 -0.00087 0.00092
S3 -0.00059 0.00033 -0.00063
S4 0.00327 -0.00260 -0.00244
S5 -0.00020 0.00021 0.00083
S6 0.00172 -0.00071 -0.00118
S7 0.00122 0.00394 0.00019
S8 0.00006 -0.00181 -0.00115
S9 0.00083 0.00085 0.00044
S10 -0.00164 0.00022 0.00103
S11 0.00179 -0.00007 -0.00100
S12 -0.00068 -0.00013 0.00101
S13 0.00265 0.00093 -0.00176
S14 0.00049 -0.00091 -0.00090
S15 -0.00204 -0.00017 -0.00453
S16 -0.00137 -0.00135 -0.00415
S17 0.00052 0.00065 0.00083
S18 -0.00199 0.00126 0.00226
S19 -0.00090 0.00807 0.01027
S20 0.00067 -0.00059 -0.00038
S21 0.00165 -0.00065 0.00041
S22 0.00244 -0.00184 -0.00310
S23 0.02805 0.00817 0.05816
S24 -0.00165 -0.00144 0.00084
S25 0.00040 0.00057 0.00045
S26 0.00197 -0.00093 -0.00095
S27 -0.00032 0.00176 0.00097
S28 -0.00023 0.00117 0.00086
S29 0.00089 -0.00019 0.00172
S30 -0.00159 -0.00022 -0.00276
S31 0.00895 0.00898 0.01310
S32 -0.00065 0.00039 0.00081
Cl1 0.00234 0.00274 -0.00187
Cl2 -0.00096 0.00390 0.01257
Cl3 -0.00030 0.00030 -0.00077
Cl4 0.00290 -0.00012 -0.00025
Cl5 0.00748 0.00727 0.00718
Cl6 0.00239 0.00108 0.00105
Cl7 0.02365 0.00209 0.04340
Cl8 0.00103 0.00194 0.00303
Ti1 -0.00237 -0.00090 0.00227
Ti2 -0.00076 0.00031 0.00062
Ti3 0.00082 -0.00217 -0.00138
Ti4 -0.00500 -0.02259 0.00506
Ti5 0.00010 0.00233 -0.00208
Ti6 -0.04758 -0.01596 -0.16126
Ti7 0.00224 -0.00074 -0.00249
Ti8 -0.00672 -0.01962 0.00633
V1 0.00004 0.00360 -0.00100
V2 -0.00180 -0.00040 0.00144
Nb1 -0.00220 -0.00036 0.00256
Nb2 -0.00069 -0.00239 -0.00054
Ta1 -0.00130 0.00087 -0.00070
Ta2 -0.01020 0.00697 0.00976

Ti6 moved by -0.00508 -0.00207 -0.01396
P1 0.00164 -0.00533 -0.00544
P2 0.00172 0.00000 0.00043
S1 0.00214 0.00130 -0.00028
S2 -0.00267 -0.00104 0.00156
S3 -0.00054 -0.00005 -0.00036
S4 -0.00014 0.00242 0.00317
S5 -0.00134 -0.00023 0.00082
S6 0.00185 0.00029 0.00035
S7 0.00008 -0.00028 0.00097
S8 -0.00031 -0.00045 -0.00036
S9 -0.00014 -0.00080 -0.00082
S10 -0.00107 -0.00030 0.00125
S11 -0.00229 -0.00048 0.00023
S12 -0.00062 0.00034 0.00113
S13 0.00027 0.00075 0.00303
S14 -0.00052 -0.00022 -0.00120
S15 -0.00205 -0.00657 0.00316
S16 -0.00109 -0.00104 -0.00055
S17 -0.00018 -0.00053 -0.00031
S18 -0.00086 0.00046 -0.00001
S19 0.00182 -0.00858 -0.01189
S20 -0.00094 0.00021 -0.00059
S21 0.00007 0.00235 -0.00084
S22 -0.00365 0.00113 -0.00143
S23 -0.02699 -0.00610 -0.06530
S24 -0.00193 0.00034 0.00042
S25 0.00117 0.00082 -0.00037
S26 -0.00398 0.00075 0.00141
S27 0.00028 -0.00016 -0.00126
S28 -0.00055 -0.00002 0.00026
S29 0.00025 0.00004 0.00063
S30 0.00005 -0.00037 -0.00045
S31 -0.01105 -0.01398 -0.01646
S32 -0.00081 0.00046 -0.00159
Cl1 0.00092 -0.00167 0.00160
Cl2 0.00365 -0.00301 -0.01000
Cl3 -0.00193 -0.00381 0.00185
Cl4 0.00085 -0.00001 0.00157
Cl5 -0.00241 -0.00478 -0.00686
Cl6 0.00113 0.00103 0.00185
Cl7 -0.02539 -0.00448 -0.03867
Cl8 0.00257 -0.00009 -0.00218
Ti1 -0.00103 0.00134 -0.00151
Ti2 0.00042 -0.00173 -0.00126
Ti3 0.00248 0.00346 -0.00513
Ti4 0.00777 0.02779 -0.00180
Ti5 -0.00057 -0.00151 0.00270
Ti6 0.04282 0.01605 0.16438
Ti7 0.00014 0.00050 -0.00074
Ti8 0.00766 0.01989 -0.00389
V1 0.00167 -0.00436 0.00040
V2 -0.00093 -0.00148 -0.00244
Nb1 -0.00168 -0.00185 -0.00532
Nb2 0.00277 -0.00022 0.00154
Ta1 -0.00074 0.00104 0.00138
Ta2 0.01227 -0.00723 -0.00672

Ti7 moved by 0.01500 -0.00023 -0.00017
P1 -0.00216 0.00006 0.00102
P2 -0.00631 0.00955 -0.01626
S1 0.00084 -0.00050 0.00080
S2 -0.00202 -0.00022 0.00022
S3 0.00164 -0.00201 0.00100
S4 0.00136 0.00090 0.00066
S5 0.00018 0.00007 0.00105
S6 0.00131 -0.00110 -0.00101
S7 -0.00187 0.00058 0.00256
S8 0.00010 -0.00078 0.00061
S9 0.00064 -0.00013 -0.00009
S10 0.03775 -0.00570 0.02254
S11 -0.00007 -0.00026 -0.00002
S12 0.01539 0.00590 0.00415
S13 0.00143 0.00087 0.00079
S14 0.00242 -0.00442 -0.01683
S15 -0.00217 -0.00296 0.00252
S16 -0.00095 -0.00103 -0.00205
S17 0.00045 0.00057 -0.00039
S18 0.02780 0.01862 0.00144
S19 0.00208 -0.00123 -0.00113
S20 0.01514 -0.00035 0.01450
S21 0.00174 0.00111 0.00007
S22 0.00581 -0.00669 -0.00379
S23 0.00140 0.00144 -0.00084
S24 -0.00147 -0.00446 0.00229
S25 0.00203 -0.00067 -0.00149
S26 -0.00037 -0.00022 0.00368
S27 0.02127 -0.00177 -0.00212
S28 -0.00030 0.00215 0.00076
S29 -0.00141 -0.00089 0.00007
S30 -0.00002 -0.00056 -0.00290
S31 -0.00111 -0.00076 -0.00153
S32 0.01971 -0.00211 0.00551
Cl1 0.00161 0.00053 0.00054
Cl2 0.00157 0.00042 0.00099
Cl3 -0.00063 -0.00209 0.00104
Cl4 -0.00001 0.00087 0.00155
Cl5 -0.00008 0.00257 -0.00122
Cl6 0.00186 0.00190 0.00468
Cl7 -0.00161 0.00053 -0.00004
Cl8 0.00221 0.00206 0.00115
Ti1 -0.00188 0.00057 -0.00030
Ti2 -0.00791 -0.00008 -0.00824
Ti3 0.00235 0.00119 -0.00602
Ti4 0.00182 0.00169 0.00031
Ti5 0.00007 -0.00147 0.01075
Ti6 -0.00253 -0.00195 0.00216
Ti7 -0.13443 -0.00916 -0.00835
Ti8 0.00744 -0.00684 -0.00516
V1 -0.00367 -0.00573 0.00360
V2 -0.00136 -0.00132 -0.00207
Nb1 -0.00314 -0.00086 -0.00209
Nb2 -0.00825 -0.00515 -0.00557
Ta1 0.00579 0.02036 -0.00422
Ta2 0.00055 -0.00104 0.00075

Ti7 moved by -0.01500 0.00023 0.00017
P1 -0.00175 0.00112 0.00227
P2 0.00763 -0.00821 0.01523
S1 0.00249 0.00289 -0.00150
S2 -0.00277 -0.00166 0.00214
S3 -0.00266 0.00229 -0.00201
S4 0.00177 -0.00095 0.00003
S5 -0.00174 -0.00006 0.00058
S6 0.00226 0.00063 0.00010
S7 0.00312 0.00305 -0.00136
S8 -0.00045 -0.00138 -0.00206
S9 0.00005 0.00018 -0.00028
S10 -0.03939 0.00509 -0.01927
S11 -0.00038 -0.00032 -0.00073
S12 -0.01682 -0.00606 -0.00186
S13 0.00144 0.00082 0.00049
S14 -0.00260 0.00304 0.01487
S15 -0.00194 -0.00384 -0.00387
S16 -0.00150 -0.00135 -0.00264
S17 -0.00009 -0.00046 0.00089
S18 -0.02996 -0.01588 0.00026
S19 -0.00123 0.00073 -0.00068
S20 -0.01556 0.00011 -0.01594
S21 -0.00003 0.00062 -0.00044
S22 -0.00721 0.00611 -0.00085
S23 0.00136 0.00098 -0.00119
S24 -0.00206 0.00321 -0.00100
S25 -0.00053 0.00203 0.00158
S26 -0.00165 0.00004 -0.00327
S27 -0.02472 0.00357 0.00189
S28 -0.00049 -0.00100 0.00037
S29 0.00258 0.00075 0.00229
S30 -0.00145 -0.00005 -0.00032
S31 -0.00066 -0.00364 -0.00171
S32 -0.01963 0.00236 -0.00679
Cl1 0.00165 0.00053 -0.00076
Cl2 0.00092 0.00060 0.00170
Cl3 -0.00158 -0.00137 0.00002
Cl4 0.00377 -0.00099 -0.00023
Cl5 0.00492 -0.00038 0.00152
Cl6 0.00168 0.00022 -0.00173
Cl7 -0.00217 -0.00243 0.00108
Cl8 0.00135 -0.00014 -0.00019
Ti1 -0.00153 -0.00017 0.00106
Ti2 0.00756 -0.00095 0.00753
Ti3 0.00100 0.00012 -0.00052
Ti4 0.00095 0.00315 0.00292
Ti5 -0.00053 0.00223 -0.01025
Ti6 -0.00200 0.00105 -0.00073
Ti7 0.13799 0.00874 0.00542
Ti8 -0.00646 0.00735 0.00758
V1 0.00529 0.00488 -0.00413
V2 -0.00138 -0.00056 0.00103
Nb1 -0.00072 -0.00135 -0.00058
Nb2 0.01028 0.00249 0.00678
Ta1 -0.00794 -0.01858 0.00496
Ta2 0.00154 0.00083 0.00237

Ti7 moved by 0.00504 0.01413 -0.00017
P1 -0.00176 0.00302 0.00095
P2 0.00305 -0.00250 0.00489
S1 -0.00047 0.00017 0.00090
S2 -0.00084 -0.00239 0.00300
S3 -0.00081 -0.00037 0.00106
S4 0.00134 -0.00198 0.00277
S5 -0.00028 0.00070 0.00111
S6 0.00093 -0.00026 0.00108
S7 0.00045 0.00310 0.00086
S8 -0.00018 -0.00229 0.00053
S9 -0.00013 -0.00005 0.00039
S10 0.00836 0.00827 0.00787
S11 -0.00004 -0.00064 -0.00023
S12 0.01443 0.04187 0.00647
S13 0.00220 0.00067 0.00048
S14 0.00181 0.01049 0.00636
S15 -0.00240 -0.00254 -0.00004
S16 -0.00143 -0.00135 -0.00151
S17 0.00097 0.00070 0.00012
S18 0.03095 0.02841 -0.00274
S19 0.00171 0.00002 -0.00037
S20 0.00429 0.01016 0.00497
S21 0.00145 0.00080 -0.00038
S22 -0.00878 0.03037 0.00509
S23 0.00168 0.00056 -0.00060
S24 -0.00230 0.00253 0.00084
S25 0.00008 0.00156 -0.00077
S26 -0.00035 -0.00132 0.00330
S27 0.00717 0.01356 0.00046
S28 0.00026 0.00039 0.00333
S29 0.00094 0.00018 0.00126
S30 -0.00028 -0.00079 0.00087
S31 -0.00028 -0.00298 -0.00152
S32 -0.00090 0.01910 -0.00434
Cl1 0.00166 0.00027 0.00022
Cl2 0.00109 -0.00195 0.00077
Cl3 -0.00134 -0.00176 0.00108
Cl4 0.00059 0.00051 0.00061
Cl5 0.00078 0.00235 -0.00059
Cl6 0.00178 0.00176 0.00193
Cl7 0.00029 -0.00096 -0.00003
Cl8 0.00272 0.00026 -0.00054
Ti1 -0.00119 0.00191 -0.00072
Ti2 -0.01041 0.00246 -0.03147
Ti3 0.00238 -0.00051 -0.00419
Ti4 0.00050 0.00372 0.00101
Ti5 -0.00018 -0.00163 0.00465
Ti6 -0.00302 0.00085 0.00057
Ti7 -0.05537 -0.15978 0.01286
Ti8 0.00326 -0.00353 -0.00093
V1 -0.00598 0.00458 0.00394
V2 -0.00132 -0.00107 -0.00112
Nb1 -0.00205 0.00196 -0.00631
Nb2 -0.00792 -0.00698 -0.02641
Ta1 0.01271 0.00086 -0.00172
Ta2 0.00020 -0.00050 -0.00004

Ti7 moved by -0.00504 -0.01413 0.00017
P1 -0.00217 -0.00178 0.00237
P2 -0.00170 0.00359 -0.00596
S1 0.00378 0.00220 -0.00160
S2 -0.00392 0.00054 -0.00047
S3 -0.00039 0.00064 -0.00212
S4 0.00179 0.00177 -0.00205
S5 -0.00129 -0.00071 0.00054
S6 0.00270 -0.00014 -0.00187
S7 0.00081 0.00050 0.00029
S8 0.00000 0.00004 -0.00212
S9 0.00079 0.00012 -0.00077
S10 -0.01124 -0.00813 -0.00579
S11 -0.00043 0.00005 -0.00053
S12 -0.01713 -0.04568 -0.00411
S13 0.00069 0.00102 0.00078
S14 -0.00168 -0.01147 -0.00866
S15 -0.00170 -0.00423 -0.00131
S16 -0.00103 -0.00104 -0.00319
S17 -0.00063 -0.00058 0.00040
S18 -0.03162 -0.02384 0.00373
S19 -0.00086 -0.00052 -0.00146
S20 -0.00442 -0.01045 -0.00563
S21 0.00027 0.00090 -0.00005
S22 0.00701 -0.02829 -0.00996
S23 0.00108 0.00186 -0.00143
S24 -0.00124 -0.00363 0.00046
S25 0.00146 -0.00021 0.00086
S26 -0.00166 0.00118 -0.00287
S27 -0.00749 -0.01179 -0.00079
S28 -0.00104 0.00074 -0.00217
S29 0.00020 -0.00035 0.00108
S30 -0.00120 0.00020 -0.00412
S31 -0.00152 -0.00144 -0.00172
S32 -0.00032 -0.01815 0.00338
Cl1 0.00160 0.00079 -0.00045
Cl2 0.00139 0.00298 0.00193
Cl3 -0.00085 -0.00173 -0.00004
Cl4 0.00313 -0.00062 0.00070
Cl5 0.00407 -0.00017 0.00089
Cl6 0.00175 0.00035 0.00095
Cl7 -0.00407 -0.00095 0.00106
Cl8 0.00082 0.00165 0.00151
Ti1 -0.00218 -0.00149 0.00150
Ti2 0.01015 -0.00421 0.03140
Ti3 0.00093 0.00182 -0.00229
Ti4 0.00228 0.00115 0.00223
Ti5 -0.00021 0.00240 -0.00407
Ti6 -0.00150 -0.00177 0.00086
Ti7 0.05744 0.15765 -0.01507
Ti8 -0.00219 0.00400 0.00336
V1 0.00776 -0.00541 -0.00454
V2 -0.00141 -0.00081 0.00013
Nb1 -0.00183 -0.00421 0.00354
Nb2 0.01008 0.00428 0.02761
Ta1 -0.01493 0.00106 0.00249
Ta2 0.00189 0.00031 0.00320

Ti7 moved by 0.00508 0.00207 0.01396
P1 -0.00168 -0.00175 0.00226
P2 -0.00808 0.00519 0.00802
S1 0.00230 0.00126 -0.00024
S2 -0.00344 0.00002 -0.00334
S3 0.00434 -0.00064 0.00044
S4 0.00195 0.00508 -0.00242
S5 -0.00013 0.00001 0.00118
S6 0.00116 0.00067 -0.00457
S7 -0.00036 0.00103 0.00157
S8 -0.00351 0.00219 0.00210
S9 0.00048 0.00017 -0.00049
S10 0.04352 -0.01559 0.02310
S11 -0.00012 -0.00006 -0.00090
S12 0.00796 0.01523 0.01329
S13 0.00160 0.00092 0.00024
S14 -0.02804 0.00899 0.04050
S15 -0.00100 -0.00423 -0.00081
S16 -0.00136 -0.00110 -0.00285
S17 -0.00076 0.00022 -0.00007
S18 0.00450 0.00277 0.01305
S19 -0.00016 -0.00012 -0.00126
S20 0.01766 0.00982 0.03921
S21 0.00147 0.00137 0.00077
S22 0.00279 0.00303 0.00956
S23 0.00147 0.00145 -0.00107
S24 -0.00195 0.00161 0.00031
S25 -0.00002 0.00100 0.00097
S26 -0.00050 0.00121 -0.00045
S27 0.01616 0.00385 0.00991
S28 0.00031 0.00573 -0.00378
S29 0.00142 -0.00003 0.00158
S30 -0.00039 0.00168 -0.00202
S31 -0.00100 -0.00208 -0.00136
S32 -0.00391 0.00605 0.01514
Cl1 0.00177 0.00050 -0.00048
Cl2 0.00100 0.00106 0.00162
Cl3 -0.00009 -0.00346 -0.00159
Cl4 0.00162 0.00037 0.00075
Cl5 0.00272 0.00098 0.00041
Cl6 0.00264 0.00063 0.00131
Cl7 -0.00198 -0.00057 0.00090
Cl8 0.00174 0.00044 0.00029
Ti1 -0.00270 -0.00069 0.00085
Ti2 -0.00195 -0.00883 0.00111
Ti3 0.00131 0.00173 -0.00167
Ti4 0.00127 0.00301 0.00205
Ti5 0.00632 -0.00008 -0.00049
Ti6 -0.00176 -0.00090 -0.00005
Ti7 -0.05526 -0.01136 -0.17211
Ti8 0.00124 -0.00130 -0.00057
V1 0.00173 0.00086 -0.00155
V2 -0.00173 -0.00109 0.00087
Nb1 -0.00276 -0.00561 0.00442
Nb2 -0.00752 -0.03277 0.00463
Ta1 -0.00198 0.00351 -0.00188
Ta2 0.00174 -0.00136 0.00362

Ti7 moved by -0.00508 -0.00207 -0.01396
P1 -0.00217 0.00276 0.00105
P2 0.00946 -0.00386 -0.00842
S1 0.00110 0.00109 -0.00041
S2 -0.00141 -0.00168 0.00541
S3 -0.00497 0.00087 -0.00126
S4 0.00122 -0.00472 0.00293
S5 -0.00148 0.00000 0.00050
S6 0.00246 -0.00087 0.00335
S7 0.00148 0.00257 -0.00018
S8 0.00294 -0.00410 -0.00332
S9 0.00021 -0.00008 0.00009
S10 -0.04436 0.01493 -0.01646
S11 -0.00028 -0.00052 0.00009
S12 -0.00917 -0.01526 -0.01026
S13 0.00130 0.00077 0.00100
S14 0.02855 -0.01038 -0.03795
S15 -0.00293 -0.00265 -0.00042
S16 -0.00113 -0.00129 -0.00188
S17 0.00098 -0.00006 0.00061
S18 -0.00691 -0.00091 -0.01105
S19 0.00095 -0.00039 -0.00069
S20 -0.01910 -0.01006 -0.04480
S21 0.00027 0.00026 -0.00130
S22 -0.00448 -0.00320 -0.01415
S23 0.00129 0.00099 -0.00102
S24 -0.00158 -0.00273 0.00082
S25 0.00149 0.00035 -0.00088
S26 -0.00150 -0.00127 0.00077
S27 -0.01741 -0.00235 -0.00965
S28 -0.00111 -0.00440 0.00463
S29 -0.00021 -0.00011 0.00077
S30 -0.00113 -0.00220 -0.00136
S31 -0.00076 -0.00235 -0.00194
S32 0.00343 -0.00610 -0.01626
Cl1 0.00151 0.00057 0.00021
Cl2 0.00153 0.00001 0.00110
Cl3 -0.00209 -0.00003 0.00257
Cl4 0.00212 -0.00044 0.00063
Cl5 0.00214 0.00121 -0.00011
Cl6 0.00074 0.00137 0.00144
Cl7 -0.00192 -0.00127 0.00021
Cl8 0.00179 0.00145 0.00060
Ti1 -0.00079 0.00102 -0.00013
Ti2 0.00139 0.00656 -0.00182
Ti3 0.00201 -0.00036 -0.00484
Ti4 0.00149 0.00183 0.00136
Ti5 -0.00656 0.00089 0.00127
Ti6 -0.00279 -0.00007 0.00151
Ti7 0.05664 0.01235 0.16351
Ti8 -0.00008 0.00168 0.00258
V1 0.00000 -0.00160 0.00086
V2 -0.00100 -0.00075 -0.00176
Nb1 -0.00116 0.00294 -0.00666
Nb2 0.00973 0.02973 -0.00285
Ta1 -0.00011 -0.00135 0.00223
Ta2 0.00036 0.00117 -0.00028

Ti8 moved by 0.01500 -0.00023 -0.00017
P1 -0.00555 -0.00341 0.00160
P2 0.00072 0.00054 -0.00010
S1 0.00289 0.00204 -0.00063
S2 -0.00237 -0.00068 0.00125
S3 0.00009 0.00138 -0.00047
S4 0.00237 -0.00093 -0.00013
S5 0.00002 -0.00031 0.00041
S6 0.00193 -0.00002 -0.00013
S7 0.02000 0.02229 -0.00351
S8 0.00000 0.00161 -0.00067
S9 -0.00073 0.00080 0.00002
S10 -0.00204 0.00198 0.00157
S11 -0.00039 -0.00009 -0.00032
S12 -0.00123 0.00147 0.00052
S13 0.00359 0.00005 0.00013
S14 0.00309 -0.00129 -0.00104
S15 0.02778 0.00013 0.03837
S16 -0.00115 -0.00040 -0.00137
S17 0.00095 -0.00037 0.00065
S18 -0.00128 0.00058 0.00226
S19 0.00143 -0.00026 -0.00080
S20 -0.00029 -0.00031 -0.00081
S21 0.00126 0.00081 -0.00029
S22 0.00131 -0.00018 -0.00277
S23 0.00208 0.00221 -0.00107
S24 -0.00162 -0.00105 0.00103
S25 0.00054 0.00176 0.00115
S26 -0.00100 -0.00012 0.00033
S27 0.03368 -0.01429 -0.01660
S28 -0.00031 0.00095 0.00157
S29 0.00203 0.00110 0.00207
S30 -0.00066 -0.00029 -0.00125
S31 0.00033 -0.00190 -0.00084
S32 -0.00113 0.00060 -0.00018
Cl1 0.00217 0.00217 -0.00038
Cl2 0.00231 0.00159 0.00096
Cl3 -0.00066 -0.00056 -0.00006
Cl4 0.04377 -0.01379 -0.00419
Cl5 0.01743 0.00185 0.01071
Cl6 0.00416 -0.00023 0.00222
Cl7 0.01652 0.01359 -0.00484
Cl8 0.00196 0.00095 0.00023
Ti1 -0.00169 -0.00058 -0.00002
Ti2 0.00072 -0.00205 0.00025
Ti3 -0.00634 -0.01127 -0.00735
Ti4 0.00055 0.00120 0.00184
Ti5 -0.00707 0.00452 -0.00384
Ti6 -0.01166 -0.00635 -0.00241
Ti7 0.00835 0.00028 -0.00351
Ti8 -0.13500 0.00792 -0.00606
V1 0.00053 -0.00098 -0.00030
V2 -0.01146 0.00210 -0.00896
Nb1 -0.00169 -0.00235 -0.00205
Nb2 0.00075 -0.00032 -0.00049
Ta1 -0.01135 -0.01212 0.00724
Ta2 0.00133 0.00006 0.00113

Ti8 moved by -0.01500 0.00023 0.00017
P1 0.00173 0.00479 0.00178
P2 0.00067 0.00059 -0.00101
S1 0.00044 0.00025 -0.00008
S2 -0.00236 -0.00123 0.00122
S3 -0.00121 -0.00108 -0.00068
S4 0.00079 0.00077 0.00086
S5 -0.00159 0.00040 0.00117
S6 0.00162 -0.00041 -0.00072
S7 -0.01813 -0.01921 0.00498
S8 -0.00027 -0.00391 -0.00085
S9 0.00143 -0.00074 -0.00042
S10 -0.00064 -0.00211 0.00066
S11 -0.00001 -0.00048 -0.00041
S12 -0.00006 -0.00127 0.00163
S13 -0.00070 0.00161 0.00120
S14 -0.00320 0.00018 -0.00100
S15 -0.03140 -0.00717 -0.03789
S16 -0.00133 -0.00202 -0.00336
S17 -0.00055 0.00049 -0.00014
S18 -0.00157 0.00114 -0.00001
S19 -0.00050 -0.00022 -0.00101
S20 0.00004 -0.00006 -0.00014
S21 0.00047 0.00090 -0.00017
S22 -0.00251 -0.00052 -0.00177
S23 0.00073 0.00030 -0.00093
S24 -0.00198 -0.00006 0.00022
S25 0.00109 -0.00040 -0.00106
S26 -0.00097 -0.00008 0.00015
S27 -0.03218 0.01481 0.01522
S28 -0.00046 0.00018 -0.00045
S29 -0.00087 -0.00129 0.00031
S30 -0.00087 -0.00031 -0.00197
S31 -0.00189 -0.00253 -0.00242
S32 -0.00034 0.00024 -0.00059
Cl1 0.00103 -0.00117 0.00018
Cl2 0.00019 -0.00067 0.00175
Cl3 -0.00153 -0.00299 0.00134
Cl4 -0.04207 0.01498 0.00609
Cl5 -0.01275 0.00039 -0.01085
Cl6 -0.00071 0.00244 0.00068
Cl7 -0.01989 -0.01503 0.00589
Cl8 0.00164 0.00090 0.00062
Ti1 -0.00183 0.00104 0.00083
Ti2 -0.00105 0.00069 -0.00088
Ti3 0.00965 0.01339 0.00033
Ti4 0.00206 0.00374 0.00136
Ti5 0.00642 -0.00364 0.00441
Ti6 0.00696 0.00514 0.00389
Ti7 -0.00589 -0.00056 0.00026
Ti8 0.13512 -0.00786 0.00786
V1 0.00121 0.00023 -0.00032
V2 0.00902 -0.00411 0.00805
Nb1 -0.00220 0.00018 -0.00066
Nb2 0.00136 -0.00230 0.00149
Ta1 0.00918 0.01390 -0.00660
Ta2 0.00063 -0.00026 0.00201

Ti8 moved by 0.00504 0.01413 -0.00017
P1 -0.00516 0.00841 0.00538
P2 0.00026 -0.00015 0.00004
S1 0.00211 0.00189 0.00018
S2 -0.00177 -0.00146 0.00141
S3 0.00170 -0.00106 -0.00033
S4 0.00301 -0.00277 -0.00152
S5 0.00033 -0.00223 0.00114
S6 0.00151 -0.00106 -0.00057
S7 0.02677 0.05409 0.00056
S8 -0.00009 -0.00327 -0.00054
S9 -0.00005 0.00001 -0.00022
S10 0.00085 -0.00050 0.00066
S11 -0.00018 -0.00014 -0.00019
S12 -0.00015 0.00077 0.00126
S13 0.00189 0.00091 0.00080
S14 -0.00026 -0.00159 -0.00190
S15 0.00887 0.01243 0.00860
S16 -0.00119 -0.00165 -0.00243
S17 -0.00020 0.00049 -0.00003
S18 -0.00158 0.00160 0.00133
S19 0.00016 0.00065 -0.00064
S20 0.00058 0.00038 -0.00083
S21 0.00123 0.00142 -0.00038
S22 0.00203 -0.00115 -0.00366
S23 0.00203 0.00082 0.00142
S24 -0.00149 0.00024 0.00040
S25 0.00110 0.00129 0.00024
S26 -0.00148 -0.00013 0.00011
S27 -0.00060 0.01392 0.00424
S28 -0.00019 0.00064 -0.00013
S29 0.00100 0.00010 -0.00007
S30 -0.00018 -0.00012 -0.00210
S31 0.00009 -0.00512 0.00272
S32 -0.00079 0.00066 -0.00124
Cl1 0.00197 -0.00092 0.00251
Cl2 0.00192 -0.00035 0.00138
Cl3 0.00025 -0.00239 0.00364
Cl4 -0.00082 0.01141 0.00225
Cl5 0.00749 0.00820 0.00501
Cl6 0.00160 0.00308 0.00252
Cl7 0.02291 0.04020 -0.00314
Cl8 0.00253 0.00047 0.00036
Ti1 -0.00225 0.00215 -0.00074
Ti2 -0.00179 0.00164 -0.00061
Ti3 -0.00798 0.00344 -0.03176
Ti4 -0.00014 0.00358 -0.00210
Ti5 0.00040 -0.00158 0.00318
Ti6 -0.01044 0.00193 -0.01938
Ti7 -0.00309 -0.00138 -0.00108
Ti8 -0.03987 -0.15405 0.01233
V1 0.00047 0.00118 -0.00007
V2 -0.00313 -0.00096 0.00366
Nb1 -0.00168 0.00050 0.00048
Nb2 0.00164 -0.00305 0.00065
Ta1 -0.01085 0.00979 0.00563
Ta2 0.00070 -0.00125 0.00159

Ti8 moved by -0.00504 -0.01413 0.00017
P1 0.00124 -0.00709 -0.00206
P2 0.00110 0.00131 -0.00114
S1 0.00120 0.00042 -0.00088
S2 -0.00298 -0.00044 0.00108
S3 -0.00293 0.00135 -0.00065
S4 0.00014 0.00258 0.00224
S5 -0.00186 0.00223 0.00050
S6 0.00207 0.00064 -0.00026
S7 -0.02712 -0.05507 0.00075
S8 -0.00014 0.00102 -0.00098
S9 0.00069 0.00008 -0.00017
S10 -0.00355 0.00042 0.00164
S11 -0.00026 -0.00046 -0.00057
S12 -0.00111 -0.00063 0.00088
S13 0.00103 0.00076 0.00049
S14 0.00021 0.00050 -0.00016
S15 -0.01334 -0.01913 -0.01051
S16 -0.00127 -0.00073 -0.00226
S17 0.00056 -0.00037 0.00054
S18 -0.00127 0.00015 0.00092
S19 0.00073 -0.00115 -0.00105
S20 -0.00085 -0.00077 -0.00015
S21 0.00049 0.00028 -0.00005
S22 -0.00322 0.00046 -0.00088
S23 0.00074 0.00168 -0.00344
S24 -0.00209 -0.00136 0.00089
S25 0.00043 0.00006 -0.00016
S26 -0.00050 -0.00004 0.00039
S27 0.00051 -0.01231 -0.00454
S28 -0.00063 0.00051 0.00131
S29 0.00014 -0.00028 0.00243
S30 -0.00131 -0.00050 -0.00114
S31 -0.00213 0.00073 -0.00617
S32 -0.00064 0.00016 0.00048
Cl1 0.00128 0.00199 -0.00275
Cl2 0.00063 0.00139 0.00138
Cl3 -0.00249 -0.00106 -0.00266
Cl4 0.00466 -0.01169 -0.00086
Cl5 -0.00243 -0.00600 -0.00436
Cl6 0.00195 -0.00103 0.00036
Cl7 -0.02476 -0.03881 0.00300
Cl8 0.00099 0.00145 0.00060
Ti1 -0.00114 -0.00174 0.00150
Ti2 0.00149 -0.00307 -0.00004
Ti3 0.01138 -0.00207 0.02577
Ti4 0.00304 0.00131 0.00537
Ti5 -0.00086 0.00240 -0.00259
Ti6 0.00601 -0.00308 0.02066
Ti7 0.00547 0.00109 -0.00217
Ti8 0.04051 0.15582 -0.00899
V1 0.00118 -0.00184 -0.00048
V2 0.00043 -0.00095 -0.00466
Nb1 -0.00221 -0.00273 -0.00325
Nb2 0.00045 0.00044 0.00037
Ta1 0.00890 -0.00793 -0.00503
Ta2 0.00142 0.00107 0.00156

Ti8 moved by 0.00508 0.00207 0.01396
P1 -0.00267 0.00173 -0.00090
P2 0.00059 0.00043 0.00213
S1 0.00163 0.00089 0.00086
S2 -0.00244 -0.00101 0.00111
S3 -0.00144 0.00111 0.00225
S4 0.00158 0.00002 0.00048
S5 -0.00083 -0.00019 0.00111
S6 0.00217 -0.00067 -0.00039
S7 0.00914 0.01456 0.01448
S8 -0.00012 -0.00139 0.00004
S9 -0.00037 0.00062 -0.00119
S10 -0.00221 0.00051 0.00230
S11 0.00001 -0.00005 -0.00075
S12 0.00003 -0.00110 0.00220
S13 0.00177 0.00090 0.00059
S14 0.00394 -0.00303 -0.00376
S15 0.05046 0.00325 0.09108
S16 -0.00018 -0.00282 -0.00152
S17 0.00047 0.00079 0.00027
S18 0.00099 0.00029 0.00077
S19 0.00278 -0.00039 -0.00257
S20 0.00031 -0.00030 -0.00081
S21 0.00214 0.00043 -0.00110
S22 -0.00149 -0.00106 -0.00314
S23 0.00213 0.00317 -0.00380
S24 -0.00146 -0.00065 -0.00174
S25 0.00120 0.00169 0.00089
S26 -0.00054 -0.00010 -0.00002
S27 -0.00327 0.00770 0.00833
S28 0.00097 -0.00014 -0.00076
S29 0.00127 -0.00096 0.00131
S30 -0.00113 -0.00051 -0.00209
S31 -0.00074 0.00009 -0.00289
S32 -0.00167 0.00044 -0.00164
Cl1 0.00213 0.00398 -0.00086
Cl2 0.00063 0.00357 0.00238
Cl3 -0.00109 0.00155 -0.00269
Cl4 0.00157 0.00296 0.01126
Cl5 0.02562 0.00431 0.02640
Cl6 0.00576 0.00166 0.00051
Cl7 0.00287 0.00331 0.00654
Cl8 0.00176 0.00097 -0.00020
Ti1 -0.00180 0.00005 -0.00057
Ti2 0.00056 -0.00068 -0.00152
Ti3 -0.01037 -0.03254 0.00245
Ti4 0.00074 -0.00064 0.00398
Ti5 -0.01002 0.00746 0.00803
Ti6 -0.01040 -0.02075 0.00633
Ti7 -0.00335 -0.00019 -0.00147
Ti8 -0.05405 -0.00917 -0.17447
V1 0.00019 -0.00067 -0.00023
V2 -0.01332 0.00779 0.00893
Nb1 -0.00266 -0.00074 -0.00004
Nb2 0.00031 -0.00076 0.00256
Ta1 0.00073 0.00548 -0.00361
Ta2 0.00119 -0.00124 0.00520

Ti8 moved by -0.00508 -0.00207 -0.01396
P1 -0.00123 -0.00053 0.00415
P2 0.00078 0.00070 -0.00323
S1 0.00171 0.00145 -0.00154
S2 -0.00229 -0.00090 0.00136
S3 0.00027 -0.00078 -0.00325
S4 0.00155 -0.00018 0.00028
S5 -0.00073 0.00018 0.00053
S6 0.00139 0.00025 -0.00044
S7 -0.00744 -0.01071 -0.01331
S8 -0.00013 -0.00082 -0.00155
S9 0.00104 -0.00055 0.00083
S10 -0.00046 -0.00061 -0.00004
S11 -0.00045 -0.00055 0.00002
S12 -0.00132 0.00132 -0.00006
S13 0.00113 0.00077 0.00070
S14 -0.00403 0.00192 0.00166
S15 -0.05080 -0.01038 -0.08549
S16 -0.00227 0.00039 -0.00316
S17 -0.00011 -0.00065 0.00026
S18 -0.00383 0.00142 0.00147
S19 -0.00194 -0.00011 0.00082
S20 -0.00058 -0.00010 -0.00014
S21 -0.00042 0.00125 0.00067
S22 0.00026 0.00035 -0.00139
S23 0.00066 -0.00068 0.00181
S24 -0.00210 -0.00048 0.00299
S25 0.00037 -0.00031 -0.00078
S26 -0.00145 -0.00008 0.00052
S27 0.00319 -0.00599 -0.00842
S28 -0.00174 0.00124 0.00191
S29 -0.00014 0.00080 0.00101
S30 -0.00038 -0.00009 -0.00113
S31 -0.00090 -0.00451 -0.00045
S32 0.00021 0.00040 0.00088
Cl1 0.00108 -0.00287 0.00059
Cl2 0.00192 -0.00266 0.00031
Cl3 -0.00113 -0.00504 0.00386
Cl4 0.00254 -0.00329 -0.01007
Cl5 -0.02232 -0.00200 -0.02931
Cl6 -0.00216 0.00047 0.00242
Cl7 -0.00685 -0.00567 -0.00552
Cl8 0.00184 0.00087 0.00104
Ti1 -0.00162 0.00040 0.00132
Ti2 -0.00087 -0.00074 0.00089
Ti3 0.01352 0.03360 -0.00893
Ti4 0.00187 0.00554 -0.00068
Ti5 0.00965 -0.00674 -0.00747
Ti6 0.00595 0.01995 -0.00486
Ti7 0.00573 -0.00004 -0.00176
Ti8 0.05253 0.01021 0.17293
V1 0.00154 -0.00007 -0.00036
V2 0.01040 -0.00954 -0.00983
Nb1 -0.00122 -0.00145 -0.00275
Nb2 0.00179 -0.00183 -0.00150
Ta1 -0.00286 -0.00360 0.00433
Ta2 0.00081 0.00106 -0.00211

V1 moved by 0.01500 -0.00023 -0.00017
P1 -0.00447 -0.00338 0.00078
P2 -0.00175 -0.00090 -0.00431
S1 0.00162 0.00087 0.00045
S2 -0.00161 -0.00115 0.00165
S3 -0.00054 -0.00007 0.00013
S4 0.00225 -0.00041 0.00019
S5 -0.00026 0.00002 0.00043
S6 0.00197 -0.00050 -0.00036
S7 0.00049 0.00190 0.00067
S8 0.01360 0.00095 0.01174
S9 0.00041 0.00005 0.00007
S10 -0.00160 0.00028 0.00140
S11 -0.00015 0.00032 0.00036
S12 0.02870 -0.01397 -0.01100
S13 0.00155 0.00084 0.00084
S14 0.00043 -0.00015 -0.00072
S15 -0.00211 -0.00326 -0.00055
S16 -0.00099 -0.00010 -0.00284
S17 0.00025 0.00029 0.00023
S18 -0.00070 0.00125 0.00089
S19 0.00049 0.00059 -0.00044
S20 0.00056 -0.00040 -0.00077
S21 0.00096 0.00107 -0.00023
S22 -0.00039 -0.00034 -0.00257
S23 0.00256 0.00218 -0.00029
S24 -0.00155 -0.00092 0.00180
S25 0.00074 0.00144 -0.00040
S26 -0.00162 0.00053 0.00078
S27 -0.00002 0.00133 -0.00042
S28 -0.00042 0.00057 0.00056
S29 0.00111 -0.00048 0.00130
S30 0.00150 -0.00107 -0.00225
S31 0.03229 -0.01171 -0.00986
S32 0.01276 0.01259 -0.00016
Cl1 0.00230 0.00026 -0.00042
Cl2 0.01999 0.01283 -0.00278
Cl3 -0.00056 -0.00192 0.00153
Cl4 0.00206 0.00014 0.00100
Cl5 0.00309 0.00078 0.00005
Cl6 0.00197 0.00140 0.00157
Cl7 -0.00145 0.00003 0.00004
Cl8 0.02067 -0.00121 0.01379
Ti1 -0.00225 0.00078 -0.00024
Ti2 -0.00473 0.00178 -0.00651
Ti3 0.00125 0.00006 -0.00362
Ti4 -0.00840 0.00478 -0.00580
Ti5 -0.00074 -0.00016 0.00096
Ti6 -0.01194 -0.00758 0.00435
Ti7 -0.00333 -0.00589 0.00177
Ti8 0.00027 -0.00006 0.00067
V1 -0.10453 0.00836 0.00618
V2 -0.00167 -0.00145 -0.00093
Nb1 -0.00182 -0.00039 -0.00140
Nb2 0.00115 -0.00123 0.00121
Ta1 0.00242 0.00145 0.00072
Ta2 0.00024 -0.00107 0.00077

V1 moved by -0.01500 0.00023 0.00017
P1 0.00055 0.00463 0.00248
P2 0.00311 0.00200 0.00325
S1 0.00170 0.00149 -0.00115
S2 -0.00312 -0.00076 0.00083
S3 -0.00060 0.00036 -0.00113
S4 0.00091 0.00025 0.00055
S5 -0.00131 -0.00007 0.00122
S6 0.00159 0.00008 -0.00047
S7 0.00078 0.00174 0.00049
S8 -0.01383 -0.00319 -0.01301
S9 0.00027 0.00002 -0.00043
S10 -0.00110 -0.00035 0.00089
S11 -0.00029 -0.00092 -0.00111
S12 -0.03147 0.01528 0.01407
S13 0.00133 0.00083 0.00041
S14 -0.00045 -0.00098 -0.00138
S15 -0.00202 -0.00350 -0.00082
S16 -0.00148 -0.00230 -0.00182
S17 0.00011 -0.00015 0.00028
S18 -0.00215 0.00048 0.00135
S19 0.00038 -0.00111 -0.00139
S20 -0.00079 -0.00001 -0.00020
S21 0.00076 0.00061 -0.00020
S22 -0.00082 -0.00037 -0.00197
S23 0.00022 0.00025 -0.00173
S24 -0.00203 -0.00017 -0.00054
S25 0.00083 -0.00006 0.00048
S26 -0.00034 -0.00074 -0.00030
S27 -0.00002 0.00025 0.00011
S28 -0.00037 0.00055 0.00058
S29 0.00002 0.00031 0.00102
S30 -0.00304 0.00047 -0.00096
S31 -0.03261 0.00619 0.00568
S32 -0.01419 -0.01153 -0.00065
Cl1 0.00095 0.00081 0.00018
Cl2 -0.01763 -0.01236 0.00554
Cl3 -0.00164 -0.00155 -0.00046
Cl4 0.00166 -0.00025 0.00034
Cl5 0.00178 0.00140 0.00027
Cl6 0.00156 0.00070 0.00133
Cl7 -0.00235 -0.00192 0.00097
Cl8 -0.01725 0.00307 -0.01339
Ti1 -0.00112 -0.00035 0.00102
Ti2 0.00438 -0.00323 0.00589
Ti3 0.00205 0.00121 -0.00289
Ti4 0.01114 0.00007 0.00900
Ti5 0.00033 0.00092 -0.00038
Ti6 0.00740 0.00662 -0.00291
Ti7 0.00566 0.00566 -0.00502
Ti8 0.00085 0.00054 0.00176
V1 0.10646 -0.00881 -0.00649
V2 -0.00107 -0.00042 -0.00006
Nb1 -0.00205 -0.00180 -0.00139
Nb2 0.00097 -0.00137 -0.00015
Ta1 -0.00444 0.00055 0.00006
Ta2 0.00184 0.00091 0.00237

V1 moved by 0.00504 0.01413 -0.00017
P1 -0.00663 -0.00454 -0.00663
P2 -0.00334 0.00520 -0.01341
S1 0.00198 0.00174 -0.00022
S2 -0.00289 -0.00046 0.00109
S3 -0.00020 0.00030 -0.00154
S4 0.00222 0.00011 0.00003
S5 -0.00019 -0.00016 0.00025
S6 0.00205 0.00001 -0.00041
S7 0.00067 0.00126 0.00008
S8 0.00602 0.01042 0.00633
S9 0.00042 -0.00004 -0.00015
S10 -0.00121 -0.00002 0.00211
S11 0.00024 -0.00082 -0.00093
S12 -0.00295 0.01031 0.00700
S13 0.00154 0.00074 0.00035
S14 0.00034 0.00009 -0.00106
S15 -0.00184 -0.00361 -0.00040
S16 -0.00055 0.00118 -0.00237
S17 0.00046 -0.00002 0.00034
S18 -0.00119 0.00172 0.00118
S19 0.00174 -0.00101 -0.00091
S20 0.00075 -0.00187 -0.00057
S21 0.00080 0.00039 -0.00014
S22 0.00033 -0.00155 -0.00227
S23 0.00203 0.00054 -0.00250
S24 -0.00106 -0.00356 0.00286
S25 0.00191 0.00060 0.00024
S26 0.00013 -0.00075 0.00027
S27 0.00021 0.00091 -0.00010
S28 -0.00013 0.00000 0.00118
S29 0.00008 -0.00048 0.00125
S30 -0.00198 0.00002 -0.00096
S31 -0.00095 0.00731 -0.00315
S32 0.01726 0.03204 0.00188
Cl1 0.00182 0.00075 -0.00067
Cl2 0.02316 0.03364 -0.00378
Cl3 -0.00091 -0.00103 -0.00001
Cl4 0.00233 -0.00037 0.00128
Cl5 0.00289 -0.00074 0.00034
Cl6 0.00206 0.00140 0.00206
Cl7 -0.00140 -0.00209 0.00118
Cl8 0.00609 0.00693 0.00503
Ti1 -0.00193 -0.00014 0.00048
Ti2 0.00132 -0.00188 0.00189
Ti3 0.00143 0.00062 -0.00258
Ti4 0.00096 0.00247 0.00631
Ti5 -0.00138 0.00111 0.00014
Ti6 -0.01295 0.00929 0.00691
Ti7 -0.00520 0.00475 0.00167
Ti8 -0.00012 0.00188 0.00068
V1 -0.02812 -0.11336 -0.00771
V2 -0.00187 -0.00128 -0.00162
Nb1 -0.00213 -0.00114 -0.00110
Nb2 0.00041 0.00223 0.00009
Ta1 -0.00290 -0.00031 -0.00068
Ta2 0.00037 0.00127 0.00138

V1 moved by -0.00504 -0.01413 0.00017
P1 0.00272 0.00580 0.00989
P2 0.00471 -0.00394 0.01226
S1 0.00134 0.00060 -0.00048
S2 -0.00186 -0.00145 0.00134
S3 -0.00090 -0.00003 0.00052
S4 0.00092 -0.00025 0.00070
S5 -0.00138 0.00013 0.00139
S6 0.00150 -0.00044 -0.00044
S7 0.00061 0.00235 0.00108
S8 -0.00633 -0.01263 -0.00783
S9 0.00025 0.00011 -0.00022
S10 -0.00151 -0.00015 0.00011
S11 -0.00068 0.00024 0.00018
S12 0.00166 -0.01024 -0.00481
S13 0.00134 0.00094 0.00093
S14 -0.00045 -0.00127 -0.00104
S15 -0.00224 -0.00314 -0.00094
S16 -0.00191 -0.00357 -0.00229
S17 -0.00011 0.00015 0.00017
S18 -0.00168 -0.00002 0.00107
S19 -0.00086 0.00050 -0.00088
S20 -0.00097 0.00145 -0.00039
S21 0.00093 0.00130 -0.00029
S22 -0.00156 0.00083 -0.00228
S23 0.00074 0.00192 0.00050
S24 -0.00252 0.00246 -0.00163
S25 -0.00034 0.00079 -0.00015
S26 -0.00210 0.00056 0.00022
S27 -0.00025 0.00065 -0.00021
S28 -0.00067 0.00113 -0.00004
S29 0.00105 0.00031 0.00108
S30 0.00044 -0.00063 -0.00227
S31 -0.00094 -0.01171 -0.00013
S32 -0.01777 -0.02835 -0.00292
Cl1 0.00144 0.00031 0.00042
Cl2 -0.02233 -0.03603 0.00695
Cl3 -0.00130 -0.00243 0.00107
Cl4 0.00141 0.00024 0.00004
Cl5 0.00199 0.00293 -0.00001
Cl6 0.00147 0.00071 0.00085
Cl7 -0.00244 0.00018 -0.00017
Cl8 -0.00245 -0.00504 -0.00395
Ti1 -0.00147 0.00056 0.00030
Ti2 -0.00156 0.00058 -0.00255
Ti3 0.00186 0.00070 -0.00393
Ti4 0.00181 0.00242 -0.00306
Ti5 0.00095 -0.00033 0.00044
Ti6 0.00852 -0.01035 -0.00550
Ti7 0.00763 -0.00490 -0.00479
Ti8 0.00116 -0.00139 0.00175
V1 0.03049 0.11311 0.00688
V2 -0.00085 -0.00061 0.00062
Nb1 -0.00175 -0.00104 -0.00167
Nb2 0.00170 -0.00481 0.00097
Ta1 0.00086 0.00228 0.00139
Ta2 0.00170 -0.00145 0.00176

V1 moved by 0.00508 0.00207 0.01396
P1 -0.00588 -0.01151 0.00808
P2 -0.00384 -0.00814 -0.00445
S1 0.00276 0.00139 -0.00046
S2 -0.00211 -0.00078 0.00211
S3 -0.00045 0.00023 -0.00041
S4 0.00232 -0.00045 -0.00121
S5 -0.00126 0.00002 0.00043
S6 0.00274 -0.00041 -0.00160
S7 0.00059 0.00134 -0.00012
S8 0.01837 0.00599 0.03131
S9 0.00059 0.00012 -0.00026
S10 -0.00117 0.00106 0.00110
S11 0.00108 -0.00059 -0.00108
S12 -0.00288 0.00753 0.01014
S13 0.00141 0.00085 0.00020
S14 0.00046 -0.00042 -0.00033
S15 -0.00203 -0.00316 -0.00105
S16 -0.00054 0.00053 -0.00552
S17 0.00026 0.00008 0.00018
S18 -0.00192 0.00084 0.00161
S19 0.00090 -0.00091 -0.00127
S20 0.00052 -0.00046 -0.00034
S21 0.00096 0.00054 -0.00026
S22 -0.00033 -0.00029 -0.00206
S23 0.00203 -0.00038 -0.00154
S24 -0.00114 -0.00030 0.00303
S25 0.00111 0.00092 0.00057
S26 0.00012 -0.00027 -0.00047
S27 0.00035 -0.00013 0.00011
S28 -0.00012 0.00107 -0.00008
S29 0.00115 -0.00068 0.00107
S30 -0.00202 0.00045 -0.00141
S31 -0.00067 -0.00203 0.00788
S32 0.00548 0.00915 0.00995
Cl1 0.00202 0.00026 -0.00199
Cl2 0.00561 0.00585 0.00647
Cl3 -0.00061 -0.00116 -0.00073
Cl4 0.00219 0.00063 0.00103
Cl5 0.00268 0.00061 0.00048
Cl6 0.00222 0.00157 0.00106
Cl7 -0.00168 -0.00135 0.00127
Cl8 0.02391 0.00103 0.03453
Ti1 -0.00280 0.00023 0.00108
Ti2 -0.00675 0.00320 0.00412
Ti3 0.00127 0.00047 -0.00098
Ti4 -0.00951 0.01039 0.01049
Ti5 -0.00042 0.00041 -0.00007
Ti6 -0.00271 0.00392 -0.00015
Ti7 0.00252 0.00183 -0.00319
Ti8 0.00040 0.00061 0.00102
V1 -0.02919 -0.02531 -0.11255
V2 -0.00189 -0.00209 -0.00063
Nb1 -0.00253 -0.00089 0.00216
Nb2 0.00088 -0.00100 0.00050
Ta1 -0.00278 -0.00035 -0.00061
Ta2 0.00037 -0.00007 0.00287

V1 moved by -0.00508 -0.00207 -0.01396
P1 0.00196 0.01272 -0.00467
P2 0.00520 0.00924 0.00341
S1 0.00055 0.00095 -0.00021
S2 -0.00263 -0.00112 0.00039
S3 -0.00074 0.00005 -0.00057
S4 0.00083 0.00025 0.00196
S5 -0.00029 -0.00005 0.00123
S6 0.00083 -0.00001 0.00081
S7 0.00069 0.00228 0.00124
S8 -0.01758 -0.00809 -0.02994
S9 0.00007 -0.00004 -0.00012
S10 -0.00152 -0.00107 0.00121
S11 -0.00152 0.00000 0.00031
S12 0.00159 -0.00733 -0.00819
S13 0.00149 0.00084 0.00108
S14 -0.00045 -0.00063 -0.00175
S15 -0.00213 -0.00356 -0.00036
S16 -0.00193 -0.00295 0.00086
S17 0.00008 0.00004 0.00035
S18 -0.00094 0.00089 0.00064
S19 -0.00002 0.00038 -0.00054
S20 -0.00078 0.00006 -0.00065
S21 0.00077 0.00115 -0.00016
S22 -0.00087 -0.00040 -0.00248
S23 0.00073 0.00280 -0.00049
S24 -0.00243 -0.00080 -0.00177
S25 0.00043 0.00047 -0.00050
S26 -0.00209 0.00009 0.00096
S27 -0.00043 0.00168 -0.00044
S28 -0.00067 0.00006 0.00123
S29 -0.00001 0.00052 0.00126
S30 0.00049 -0.00106 -0.00181
S31 -0.00128 -0.00237 -0.01114
S32 -0.00693 -0.00832 -0.01073
Cl1 0.00123 0.00079 0.00176
Cl2 -0.00306 -0.00467 -0.00378
Cl3 -0.00161 -0.00231 0.00179
Cl4 0.00151 -0.00073 0.00035
Cl5 0.00221 0.00156 -0.00018
Cl6 0.00131 0.00053 0.00186
Cl7 -0.00212 -0.00059 -0.00027
Cl8 -0.02207 0.00078 -0.03701
Ti1 -0.00056 0.00021 -0.00031
Ti2 0.00640 -0.00470 -0.00465
Ti3 0.00201 0.00080 -0.00549
Ti4 0.01239 -0.00557 -0.00735
Ti5 0.00001 0.00035 0.00065
Ti6 -0.00176 -0.00483 0.00160
Ti7 -0.00017 -0.00207 -0.00011
Ti8 0.00078 -0.00012 0.00145
V1 0.03153 0.02443 0.11246
V2 -0.00086 0.00022 -0.00035
Nb1 -0.00135 -0.00131 -0.00495
Nb2 0.00122 -0.00161 0.00055
Ta1 0.00078 0.00227 0.00136
Ta2 0.00173 -0.00011 0.00026

V2 moved by 0.01500 -0.00023 -0.00017
P1 -0.00408 -0.00058 -0.00182
P2 -0.00137 -0.00313 -0.00131
S1 0.00167 0.00134 -0.00037
S2 -0.00153 -0.00036 0.00094
S3 -0.00067 0.00067 -0.00005
S4 0.00231 -0.00004 -0.00020
S5 -0.00070 0.00020 0.00090
S6 0.00231 -0.00038 -0.00059
S7 0.00140 0.00267 0.00122
S8 0.00014 -0.00140 0.00028
S9 0.00024 0.00085 -0.00065
S10 -0.00207 0.00065 0.00172
S11 -0.00007 0.00012 -0.00077
S12 -0.00069 0.00012 0.00109
S13 0.00194 0.00047 0.00077
S14 0.00224 -0.00096 -0.00130
S15 0.03792 -0.02095 -0.01026
S16 0.01210 0.01058 -0.00252
S17 0.00003 -0.00030 0.00110
S18 -0.00058 0.00070 0.00183
S19 0.00060 -0.00057 -0.00044
S20 0.00057 -0.00069 -0.00030
S21 0.00136 0.00091 -0.00060
S22 -0.00003 -0.00052 -0.00242
S23 0.00126 0.00122 -0.00097
S24 0.01141 0.00107 0.01179
S25 0.00083 0.00074 0.00023
S26 -0.00161 0.00039 0.00067
S27 -0.00006 0.00159 0.00084
S28 0.02783 -0.01228 -0.01083
S29 0.00070 0.00004 0.00137
S30 -0.00003 0.00070 -0.00077
S31 -0.00086 -0.00216 -0.00149
S32 -0.00051 0.00143 -0.00081
Cl1 0.00218 0.00048 -0.00015
Cl2 0.00143 0.00077 0.00138
Cl3 -0.00041 -0.00127 0.00003
Cl4 0.02127 -0.00212 0.01448
Cl5 0.00308 0.00083 0.00001
Cl6 0.01788 0.01434 -0.00186
Cl7 -0.00142 -0.00134 0.00167
Cl8 0.00202 0.00101 0.00075
Ti1 -0.00206 -0.00022 0.00076
Ti2 -0.00036 -0.00120 -0.00010
Ti3 -0.00335 -0.00361 -0.00207
Ti4 0.00087 0.00236 0.00134
Ti5 -0.00070 0.00081 -0.00033
Ti6 -0.00268 -0.00083 0.00042
Ti7 0.00119 -0.00007 -0.00211
Ti8 -0.00979 0.00185 -0.00831
V1 0.00054 -0.00077 -0.00064
V2 -0.11321 0.01333 0.01112
Nb1 -0.00724 -0.00812 0.00241
Nb2 -0.00421 0.00122 -0.00702
Ta1 -0.00163 -0.00002 -0.00008
Ta2 0.00461 0.00042 0.00205

V2 moved by -0.01500 0.00023 0.00017
P1 0.00017 0.00179 0.00513
P2 0.00273 0.00427 0.00020
S1 0.00165 0.00102 -0.00033
S2 -0.00320 -0.00155 0.00154
S3 -0.00047 -0.00038 -0.00094
S4 0.00084 -0.00012 0.00094
S5 -0.00087 -0.00023 0.00075
S6 0.00125 -0.00004 -0.00025
S7 -0.00012 0.00095 -0.00002
S8 -0.00039 -0.00081 -0.00181
S9 0.00044 -0.00078 0.00028
S10 -0.00062 -0.00075 0.00054
S11 -0.00037 -0.00071 0.00001
S12 -0.00061 0.00008 0.00105
S13 0.00094 0.00120 0.00049
S14 -0.00231 -0.00015 -0.00078
S15 -0.04024 0.01282 0.00782
S16 -0.01458 -0.01277 -0.00221
S17 0.00033 0.00043 -0.00058
S18 -0.00228 0.00103 0.00041
S19 0.00028 0.00005 -0.00138
S20 -0.00081 0.00030 -0.00066
S21 0.00037 0.00076 0.00016
S22 -0.00119 -0.00019 -0.00212
S23 0.00151 0.00119 -0.00106
S24 -0.01498 -0.00219 -0.01030
S25 0.00074 0.00064 -0.00013
S26 -0.00038 -0.00056 -0.00017
S27 0.00002 -0.00002 -0.00113
S28 -0.03011 0.01447 0.01290
S29 0.00043 -0.00020 0.00096
S30 -0.00147 -0.00132 -0.00246
S31 -0.00090 -0.00228 -0.00177
S32 -0.00094 -0.00060 0.00007
Cl1 0.00109 0.00057 -0.00008
Cl2 0.00104 0.00022 0.00132
Cl3 -0.00177 -0.00219 0.00103
Cl4 -0.01767 0.00198 -0.01374
Cl5 0.00178 0.00136 0.00029
Cl6 -0.01456 -0.01279 0.00483
Cl7 -0.00238 -0.00055 -0.00061
Cl8 0.00154 0.00089 0.00018
Ti1 -0.00132 0.00066 0.00001
Ti2 0.00005 -0.00023 -0.00053
Ti3 0.00662 0.00498 -0.00445
Ti4 0.00187 0.00251 0.00191
Ti5 0.00029 -0.00005 0.00093
Ti6 -0.00185 -0.00006 0.00101
Ti7 0.00118 -0.00016 -0.00112
Ti8 0.01082 -0.00137 0.01066
V1 0.00114 0.00004 0.00008
V2 0.11058 -0.01466 -0.01162
Nb1 0.00335 0.00590 -0.00520
Nb2 0.00630 -0.00383 0.00803
Ta1 -0.00042 0.00195 0.00080
Ta2 -0.00250 -0.00053 0.00114

V2 moved by 0.00504 0.01413 -0.00017
P1 -0.00504 0.00506 -0.01078
P2 -0.00337 -0.00443 -0.00838
S1 0.00197 0.00108 -0.00027
S2 -0.00143 -0.00043 0.00148
S3 0.00047 -0.00077 -0.00049
S4 0.00215 -0.00157 0.00038
S5 -0.00083 -0.00043 0.00092
S6 0.00265 -0.00180 0.00004
S7 0.00096 0.00118 -0.00139
S8 0.00059 -0.00405 0.00131
S9 0.00136 -0.00005 0.00008
S10 -0.00070 0.00031 0.00145
S11 0.00040 0.00004 -0.00043
S12 -0.00031 -0.00041 0.00122
S13 0.00103 0.00037 0.00066
S14 0.00000 -0.00007 -0.00039
S15 -0.00458 0.00700 0.00016
S16 0.01606 0.02962 -0.00064
S17 0.00044 0.00068 0.00035
S18 -0.00167 0.00151 0.00097
S19 0.00098 -0.00023 -0.00188
S20 0.00049 0.00034 -0.00089
S21 0.00159 0.00068 -0.00086
S22 -0.00056 0.00004 -0.00219
S23 0.00129 0.00058 -0.00140
S24 0.00364 0.01047 0.00642
S25 0.00089 0.00062 0.00011
S26 -0.00127 0.00045 0.00083
S27 0.00020 0.00039 -0.00062
S28 -0.00240 0.00936 0.00614
S29 0.00065 -0.00017 0.00085
S30 -0.00038 0.00056 -0.00194
S31 -0.00080 -0.00260 -0.00133
S32 0.00007 0.00264 -0.00041
Cl1 0.00215 -0.00102 -0.00011
Cl2 0.00160 0.00098 0.00206
Cl3 -0.00018 -0.00296 0.00124
Cl4 0.00614 0.00619 0.00573
Cl5 0.00265 0.00133 -0.00036
Cl6 0.02237 0.03572 -0.00333
Cl7 -0.00172 -0.00022 0.00001
Cl8 0.00233 0.00059 0.00100
Ti1 -0.00283 0.00100 0.00012
Ti2 -0.00177 0.00094 -0.00063
Ti3 -0.00799 0.01480 0.00299
Ti4 0.00073 0.00448 0.00099
Ti5 -0.00036 0.00005 0.00045
Ti6 -0.00240 -0.00054 0.00117
Ti7 0.00082 -0.00010 -0.00189
Ti8 0.00019 -0.00025 0.00579
V1 0.00023 -0.00065 -0.00136
V2 -0.02750 -0.11708 -0.00871
Nb1 -0.00841 0.00337 0.00289
Nb2 0.00228 -0.00337 0.00209
Ta1 -0.00183 0.00222 0.00034
Ta2 -0.00102 -0.00146 0.00048

V2 moved by -0.00504 -0.01413 0.00017
P1 0.00113 -0.00371 0.01403
P2 0.00471 0.00558 0.00727
S1 0.00133 0.00127 -0.00040
S2 -0.00331 -0.00148 0.00103
S3 -0.00165 0.00107 -0.00053
S4 0.00099 0.00140 0.00035
S5 -0.00072 0.00040 0.00074
S6 0.00091 0.00140 -0.00086
S7 0.00034 0.00241 0.00254
S8 -0.00082 0.00183 -0.00287
S9 -0.00070 0.00014 -0.00046
S10 -0.00198 -0.00035 0.00085
S11 -0.00086 -0.00063 -0.00035
S12 -0.00098 0.00060 0.00090
S13 0.00187 0.00131 0.00060
S14 -0.00002 -0.00102 -0.00167
S15 0.00042 -0.01358 -0.00155
S16 -0.01762 -0.02918 -0.00431
S17 -0.00010 -0.00055 0.00018
S18 -0.00119 0.00024 0.00127
S19 -0.00010 -0.00031 0.00005
S20 -0.00074 -0.00076 -0.00008
S21 0.00014 0.00101 0.00044
S22 -0.00064 -0.00074 -0.00233
S23 0.00147 0.00183 -0.00065
S24 -0.00723 -0.01155 -0.00514
S25 0.00066 0.00077 -0.00004
S26 -0.00073 -0.00062 -0.00032
S27 -0.00028 0.00117 0.00029
S28 0.00163 -0.00836 -0.00494
S29 0.00049 0.00002 0.00149
S30 -0.00110 -0.00117 -0.00127
S31 -0.00107 -0.00184 -0.00196
S32 -0.00149 -0.00182 -0.00035
Cl1 0.00110 0.00208 -0.00014
Cl2 0.00088 0.00003 0.00066
Cl3 -0.00204 -0.00049 -0.00020
Cl4 -0.00239 -0.00629 -0.00419
Cl5 0.00223 0.00084 0.00067
Cl6 -0.02056 -0.03712 0.00671
Cl7 -0.00207 -0.00172 0.00098
Cl8 0.00120 0.00132 -0.00004
Ti1 -0.00053 -0.00058 0.00064
Ti2 0.00144 -0.00243 0.00002
Ti3 0.01124 -0.01372 -0.00945
Ti4 0.00211 0.00039 0.00226
Ti5 -0.00004 0.00069 0.00013
Ti6 -0.00206 -0.00037 0.00028
Ti7 0.00152 -0.00012 -0.00142
Ti8 0.00100 0.00077 -0.00332
V1 0.00143 -0.00006 0.00082
V2 0.02545 0.11577 0.00745
Nb1 0.00456 -0.00553 -0.00572
Nb2 -0.00017 0.00075 -0.00107
Ta1 -0.00016 -0.00031 0.00034
Ta2 0.00312 0.00133 0.00265

V2 moved by 0.00508 0.00207 0.01396
P1 -0.00617 -0.00782 -0.00204
P2 -0.00230 -0.01062 0.00555
S1 0.00175 0.00117 -0.00045
S2 -0.00264 -0.00098 0.00184
S3 -0.00031 -0.00021 -0.00059
S4 0.00216 -0.00029 0.00093
S5 -0.00070 -0.00026 0.00080
S6 0.00186 -0.00007 -0.00004
S7 0.00094 0.00083 -0.00043
S8 0.00068 -0.00081 0.00142
S9 0.00062 0.00019 0.00038
S10 -0.00063 0.00012 0.00131
S11 0.00027 -0.00120 -0.00016
S12 -0.00032 0.00014 0.00060
S13 0.00218 0.00019 0.00059
S14 -0.00026 0.00024 -0.00066
S15 -0.00218 -0.00041 0.01044
S16 0.00437 0.00663 0.00746
S17 0.00117 0.00028 0.00012
S18 -0.00049 0.00120 0.00166
S19 0.00105 -0.00024 -0.00060
S20 0.00050 -0.00048 -0.00189
S21 0.00044 0.00081 -0.00067
S22 0.00022 -0.00019 -0.00382
S23 0.00127 0.00073 -0.00154
S24 0.01457 0.00569 0.02864
S25 0.00107 0.00074 -0.00004
S26 -0.00125 0.00065 0.00073
S27 0.00115 0.00012 -0.00106
S28 -0.00287 0.00766 0.00855
S29 0.00050 -0.00006 0.00078
S30 -0.00035 -0.00050 -0.00073
S31 -0.00078 -0.00199 -0.00205
S32 -0.00007 0.00204 -0.00361
Cl1 0.00200 0.00024 0.00017
Cl2 0.00181 0.00098 0.00097
Cl3 -0.00081 -0.00203 0.00120
Cl4 0.02391 0.00058 0.03627
Cl5 0.00284 0.00074 -0.00162
Cl6 0.00620 0.00645 0.00678
Cl7 -0.00118 -0.00029 -0.00074
Cl8 0.00214 0.00165 0.00079
Ti1 -0.00186 0.00030 0.00004
Ti2 -0.00046 -0.00080 -0.00031
Ti3 -0.00019 0.00469 -0.00418
Ti4 0.00119 0.00280 0.00144
Ti5 -0.00134 0.00036 0.00109
Ti6 -0.00292 -0.00078 0.00287
Ti7 -0.00025 -0.00020 0.00015
Ti8 -0.01019 0.00765 0.01031
V1 0.00025 -0.00149 -0.00040
V2 -0.02796 -0.02730 -0.10867
Nb1 -0.00084 -0.00002 -0.00363
Nb2 -0.00516 0.00346 0.00404
Ta1 -0.00157 0.00104 0.00164
Ta2 -0.00097 -0.00133 0.00039

V2 moved by -0.00508 -0.00207 -0.01396
P1 0.00225 0.00903 0.00535
P2 0.00367 0.01173 -0.00653
S1 0.00158 0.00118 -0.00025
S2 -0.00210 -0.00094 0.00062
S3 -0.00081 0.00050 -0.00041
S4 0.00099 0.00016 -0.00020
S5 -0.00087 0.00024 0.00084
S6 0.00169 -0.00034 -0.00081
S7 0.00033 0.00281 0.00161
S8 -0.00094 -0.00140 -0.00293
S9 0.00006 -0.00012 -0.00075
S10 -0.00207 -0.00025 0.00093
S11 -0.00071 0.00059 -0.00060
S12 -0.00097 0.00007 0.00155
S13 0.00070 0.00148 0.00067
S14 0.00017 -0.00139 -0.00146
S15 -0.00204 -0.00628 -0.01171
S16 -0.00686 -0.00901 -0.01211
S17 -0.00081 -0.00014 0.00040
S18 -0.00238 0.00052 0.00059
S19 -0.00019 -0.00029 -0.00123
S20 -0.00073 0.00006 0.00094
S21 0.00129 0.00087 0.00023
S22 -0.00144 -0.00053 -0.00071
S23 0.00149 0.00168 -0.00049
S24 -0.01728 -0.00666 -0.02470
S25 0.00050 0.00063 0.00014
S26 -0.00074 -0.00083 -0.00024
S27 -0.00118 0.00144 0.00076
S28 0.00208 -0.00650 -0.00754
S29 0.00062 -0.00010 0.00155
S30 -0.00114 -0.00010 -0.00248
S31 -0.00097 -0.00245 -0.00121
S32 -0.00140 -0.00122 0.00287
Cl1 0.00126 0.00082 -0.00040
Cl2 0.00067 0.00001 0.00173
Cl3 -0.00139 -0.00145 -0.00013
Cl4 -0.02196 -0.00078 -0.03844
Cl5 0.00204 0.00144 0.00194
Cl6 -0.00263 -0.00419 -0.00389
Cl7 -0.00264 -0.00160 0.00178
Cl8 0.00142 0.00025 0.00014
Ti1 -0.00153 0.00014 0.00073
Ti2 0.00017 -0.00057 -0.00032
Ti3 0.00352 -0.00337 -0.00231
Ti4 0.00156 0.00207 0.00181
Ti5 0.00092 0.00040 -0.00050
Ti6 -0.00161 -0.00013 -0.00143
Ti7 0.00265 -0.00003 -0.00333
Ti8 0.01132 -0.00720 -0.00798
V1 0.00143 0.00077 -0.00016
V2 0.02617 0.02516 0.10836
Nb1 -0.00302 -0.00219 0.00084
Nb2 0.00730 -0.00607 -0.00294
Ta1 -0.00047 0.00090 -0.00093
Ta2 0.00304 0.00116 0.00279

Nb1 moved by 0.01500 -0.00023 -0.00017
P1 -0.00495 0.00507 -0.01071
P2 -0.00001 0.00019 -0.00019
S1 0.00125 0.00162 -0.00081
S2 0.05392 0.03188 -0.00918
S3 0.00041 -0.00028 -0.00159
S4 0.02602 0.00167 0.02376
S5 0.00022 -0.00014 0.00072
S6 0.01073 -0.02090 -0.00247
S7 0.00068 0.00195 0.00068
S8 0.00062 -0.00199 0.00143
S9 0.00186 -0.00095 -0.00158
S10 -0.00107 -0.00049 0.00187
S11 0.05262 -0.00421 0.00069
S12 -0.00030 0.00041 0.00230
S13 -0.00069 0.00014 -0.00007
S14 -0.00016 -0.00080 -0.00164
S15 -0.00205 -0.00224 -0.00048
S16 0.04720 -0.01394 -0.01225
S17 -0.00073 -0.00160 0.00155
S18 -0.00075 0.00103 0.00116
S19 0.00069 -0.00205 0.00000
S20 -0.00012 -0.00087 0.00161
S21 0.00179 0.00075 0.00005
S22 -0.00109 -0.00066 -0.00166
S23 -0.00080 0.00057 0.00000
S24 -0.00012 -0.00002 0.00061
S25 0.00102 0.00048 0.00001
S26 0.05336 -0.01005 0.03598
S27 0.00037 0.00060 0.00013
S28 0.01793 0.00235 0.00491
S29 0.00087 0.00031 0.00152
S30 0.00856 -0.00133 -0.02692
S31 -0.00122 -0.00214 0.00111
S32 -0.00046 0.00090 -0.00021
Cl1 -0.00001 0.00105 -0.00080
Cl2 0.00150 0.00190 0.00535
Cl3 -0.00077 -0.00039 0.00014
Cl4 0.00240 0.00058 0.00109
Cl5 0.00233 0.00108 0.00059
Cl6 0.00254 0.00102 0.00112
Cl7 -0.00071 -0.00272 -0.00098
Cl8 -0.00050 0.00121 0.00047
Ti1 0.00042 -0.00209 0.00867
Ti2 -0.00974 -0.00646 -0.00563
Ti3 0.00135 0.00016 -0.00243
Ti4 0.00805 -0.00205 -0.00285
Ti5 -0.00022 0.00100 -0.00038
Ti6 -0.00034 -0.00073 -0.00029
Ti7 -0.00005 0.00023 -0.00215
Ti8 0.00087 0.00034 0.00031
V1 0.00092 -0.00059 -0.00097
V2 -0.00668 -0.00610 0.00341
Nb1 -0.26703 0.01788 0.00037
Nb2 -0.00726 -0.00652 -0.01246
Ta1 -0.00171 0.00092 0.00045
Ta2 0.00906 0.01501 -0.00333

Nb1 moved by -0.01500 0.00023 0.00017
P1 0.00081 -0.00333 0.01411
P2 0.00132 0.00097 -0.00087
S1 0.00207 0.00072 0.00010
S2 -0.05779 -0.03261 0.01125
S3 -0.00152 0.00057 0.00060
S4 -0.02325 -0.00159 -0.02413
S5 -0.00184 0.00017 0.00102
S6 -0.00733 0.02119 0.00160
S7 0.00058 0.00168 0.00047
S8 -0.00079 -0.00051 -0.00284
S9 -0.00129 0.00103 0.00121
S10 -0.00164 0.00037 0.00038
S11 -0.05774 0.00401 -0.00113
S12 -0.00095 -0.00014 -0.00012
S13 0.00361 0.00160 0.00141
S14 0.00013 -0.00039 -0.00049
S15 -0.00212 -0.00448 -0.00090
S16 -0.04727 0.01050 0.00665
S17 0.00108 0.00176 -0.00106
S18 -0.00214 0.00065 0.00113
S19 0.00014 0.00159 -0.00187
S20 -0.00013 0.00040 -0.00246
S21 -0.00009 0.00099 -0.00047
S22 -0.00009 -0.00014 -0.00286
S23 0.00353 0.00186 -0.00203
S24 -0.00346 -0.00106 0.00065
S25 0.00055 0.00089 0.00008
S26 -0.05414 0.00923 -0.03395
S27 -0.00041 0.00099 -0.00044
S28 -0.01917 -0.00207 -0.00331
S29 0.00026 -0.00045 0.00083
S30 -0.01017 0.00080 0.02433
S31 -0.00058 -0.00230 -0.00440
S32 -0.00097 -0.00005 -0.00057
Cl1 0.00321 0.00000 0.00057
Cl2 0.00101 -0.00086 -0.00253
Cl3 -0.00140 -0.00310 0.00091
Cl4 0.00135 -0.00063 0.00028
Cl5 0.00254 0.00111 -0.00029
Cl6 0.00101 0.00108 0.00178
Cl7 -0.00314 0.00085 0.00200
Cl8 0.00404 0.00070 0.00048
Ti1 -0.00370 0.00245 -0.00817
Ti2 0.00889 0.00496 0.00465
Ti3 0.00195 0.00113 -0.00406
Ti4 -0.00541 0.00692 0.00612
Ti5 -0.00018 -0.00025 0.00091
Ti6 -0.00409 -0.00023 0.00169
Ti7 0.00240 -0.00042 -0.00108
Ti8 0.00030 0.00011 0.00213
V1 0.00073 -0.00011 0.00037
V2 0.00385 0.00406 -0.00431
Nb1 0.26572 -0.01982 -0.00337
Nb2 0.00914 0.00388 0.01321
Ta1 -0.00034 0.00095 0.00025
Ta2 -0.00703 -0.01563 0.00654

Nb1 moved by 0.00504 0.01413 -0.00017
P1 0.00141 -0.00762 0.00124
P2 0.00043 0.00293 -0.00118
S1 0.00211 0.00177 -0.00034
S2 0.06273 0.03674 -0.01667
S3 0.00162 0.00176 0.00047
S4 0.00538 0.00678 0.01576
S5 -0.00057 0.00025 0.00026
S6 -0.03112 0.06903 0.00895
S7 0.00113 0.00089 0.00106
S8 0.00005 0.00581 0.00132
S9 -0.00061 0.00118 -0.00085
S10 -0.00083 -0.00200 0.00184
S11 0.01712 0.02082 0.00132
S12 -0.00021 -0.00204 0.00706
S13 0.00095 0.00147 0.00078
S14 -0.00068 -0.00223 0.00004
S15 -0.00089 -0.00429 -0.00108
S16 -0.00295 0.03186 0.00166
S17 -0.00142 -0.00063 0.00126
S18 -0.00133 -0.00146 0.00484
S19 -0.00165 -0.00002 0.00032
S20 0.00134 -0.00453 0.00719
S21 0.00167 0.00149 0.00020
S22 0.00039 -0.00158 -0.00015
S23 0.00185 0.00260 -0.00130
S24 -0.00127 -0.00172 -0.00013
S25 0.00018 0.00063 0.00073
S26 0.01010 0.00399 0.00454
S27 0.00106 -0.00021 0.00001
S28 0.01971 0.04545 0.01155
S29 0.00178 -0.00010 0.00043
S30 -0.00143 0.01345 0.00482
S31 -0.00116 -0.00123 -0.00136
S32 -0.00131 0.00077 0.00112
Cl1 -0.00002 0.00178 -0.00066
Cl2 0.00061 0.00131 0.00134
Cl3 0.00109 -0.00174 0.00029
Cl4 0.00278 -0.00153 -0.00091
Cl5 0.00244 0.00078 0.00039
Cl6 0.00205 -0.00155 0.00094
Cl7 -0.00100 -0.00221 -0.00039
Cl8 0.00017 0.00140 0.00039
Ti1 -0.00055 -0.00202 0.00315
Ti2 -0.01030 -0.00087 -0.02824
Ti3 0.00020 0.00223 -0.00361
Ti4 0.00492 -0.00079 -0.00043
Ti5 0.00041 0.00266 -0.00145
Ti6 -0.00082 -0.00222 0.00108
Ti7 0.00104 0.00299 -0.00670
Ti8 -0.00047 0.00231 0.00138
V1 0.00151 -0.00073 -0.00051
V2 -0.00962 0.00413 0.00328
Nb1 -0.07729 -0.22831 0.01697
Nb2 -0.01450 0.00302 -0.04119
Ta1 -0.00261 0.00077 -0.00054
Ta2 0.01639 -0.00143 -0.00026

Nb1 moved by -0.00504 -0.01413 0.00017
P1 -0.00530 0.00901 0.00233
P2 0.00086 -0.00168 0.00015
S1 0.00121 0.00057 -0.00036
S2 -0.06443 -0.03475 0.01788
S3 -0.00283 -0.00143 -0.00139
S4 -0.00178 -0.00645 -0.01418
S5 -0.00095 -0.00025 0.00140
S6 0.03393 -0.06502 -0.01015
S7 0.00014 0.00274 0.00011
S8 -0.00008 -0.00814 -0.00272
S9 0.00122 -0.00115 0.00045
S10 -0.00183 0.00200 0.00042
S11 -0.01828 -0.02120 -0.00207
S12 -0.00108 0.00224 -0.00493
S13 0.00191 0.00020 0.00052
S14 0.00066 0.00121 -0.00213
S15 -0.00327 -0.00245 -0.00023
S16 0.00087 -0.03424 -0.00704
S17 0.00178 0.00079 -0.00075
S18 -0.00155 0.00324 -0.00260
S19 0.00257 -0.00057 -0.00223
S20 -0.00158 0.00406 -0.00813
S21 0.00006 0.00015 -0.00064
S22 -0.00159 0.00087 -0.00439
S23 0.00088 -0.00025 -0.00074
S24 -0.00234 0.00053 0.00140
S25 0.00136 0.00075 -0.00065
S26 -0.01241 -0.00389 -0.00443
S27 -0.00112 0.00181 -0.00032
S28 -0.02202 -0.04865 -0.00982
S29 -0.00064 -0.00003 0.00191
S30 0.00011 -0.01400 -0.00841
S31 -0.00067 -0.00319 -0.00190
S32 -0.00012 0.00002 -0.00192
Cl1 0.00322 -0.00070 0.00042
Cl2 0.00188 -0.00030 0.00136
Cl3 -0.00323 -0.00170 0.00079
Cl4 0.00097 0.00146 0.00229
Cl5 0.00243 0.00139 -0.00009
Cl6 0.00146 0.00369 0.00198
Cl7 -0.00282 0.00029 0.00142
Cl8 0.00337 0.00055 0.00054
Ti1 -0.00277 0.00238 -0.00224
Ti2 0.00973 -0.00058 0.02678
Ti3 0.00312 -0.00097 -0.00294
Ti4 -0.00211 0.00550 0.00367
Ti5 -0.00082 -0.00190 0.00208
Ti6 -0.00370 0.00136 0.00033
Ti7 0.00136 -0.00320 0.00341
Ti8 0.00159 -0.00182 0.00100
V1 0.00014 0.00000 -0.00005
V2 0.00701 -0.00607 -0.00432
Nb1 0.07290 0.22117 -0.01797
Nb2 0.01661 -0.00596 0.04250
Ta1 0.00060 0.00111 0.00127
Ta2 -0.01460 0.00140 0.00340

Nb1 moved by 0.00508 0.00207 0.01396
P1 -0.01617 0.00102 0.01037
P2 0.00141 -0.00134 0.00105
S1 -0.00038 0.00150 -0.00055
S2 0.01052 0.00207 0.00756
S3 -0.00212 0.00153 -0.00154
S4 0.03077 0.01750 0.07037
S5 -0.00036 0.00043 0.00014
S6 -0.00071 0.00633 0.01218
S7 0.00089 0.00178 0.00032
S8 -0.00101 0.00744 0.00018
S9 -0.00083 0.00087 0.00135
S10 -0.00072 -0.00019 -0.00070
S11 0.02242 0.00453 0.01881
S12 -0.00017 0.00422 -0.00172
S13 0.00160 0.00107 0.00220
S14 -0.00126 0.00017 -0.00148
S15 -0.00198 -0.00359 -0.00006
S16 0.00070 0.00371 0.02424
S17 0.00100 0.00022 0.00036
S18 0.00060 0.00212 -0.00140
S19 0.00279 -0.00054 0.00046
S20 -0.00057 0.00381 -0.00282
S21 0.00135 0.00017 0.00069
S22 -0.00247 0.00237 -0.00420
S23 -0.00094 0.00087 0.00067
S24 -0.00161 0.00137 0.00062
S25 0.00059 0.00099 -0.00020
S26 0.05844 -0.01341 0.03450
S27 0.00065 0.00088 -0.00129
S28 0.00589 0.01460 0.00387
S29 0.00092 -0.00063 -0.00006
S30 -0.02868 0.01959 0.06163
S31 0.00163 -0.00264 -0.00184
S32 -0.00093 0.00092 -0.00166
Cl1 0.00249 0.00018 0.00078
Cl2 0.00083 0.00008 0.00012
Cl3 -0.00103 -0.00167 0.00145
Cl4 0.00234 -0.00145 0.00027
Cl5 0.00265 0.00093 -0.00071
Cl6 0.00115 0.00125 0.00209
Cl7 0.00219 -0.00634 -0.00521
Cl8 0.00044 0.00106 0.00050
Ti1 0.01062 -0.00251 -0.00151
Ti2 -0.00723 -0.03246 -0.00189
Ti3 0.00248 0.00054 -0.00533
Ti4 0.00345 0.00012 -0.00119
Ti5 -0.00100 -0.00013 0.00074
Ti6 -0.00248 -0.00092 0.00479
Ti7 0.00011 -0.00412 0.00403
Ti8 -0.00009 0.00265 0.00228
V1 0.00099 -0.00016 0.00299
V2 -0.00058 0.00135 -0.00280
Nb1 -0.09091 -0.01416 -0.24221
Nb2 -0.00681 -0.02513 0.00644
Ta1 -0.00064 -0.00018 0.00514
Ta2 -0.00020 0.00134 -0.00277

Nb1 moved by -0.00508 -0.00207 -0.01396
P1 0.01292 0.00058 -0.00673
P2 -0.00004 0.00245 -0.00213
S1 0.00372 0.00085 -0.00016
S2 -0.01551 -0.00455 -0.00496
S3 0.00100 -0.00131 0.00048
S4 -0.02953 -0.01792 -0.07552
S5 -0.00119 -0.00045 0.00149
S6 0.00426 -0.00721 -0.01295
S7 0.00037 0.00185 0.00085
S8 0.00080 -0.01012 -0.00167
S9 0.00142 -0.00083 -0.00177
S10 -0.00194 0.00020 0.00299
S11 -0.02354 -0.00511 -0.01918
S12 -0.00113 -0.00406 0.00382
S13 0.00127 0.00063 -0.00090
S14 0.00127 -0.00124 -0.00057
S15 -0.00215 -0.00319 -0.00132
S16 -0.00278 -0.00660 -0.02937
S17 -0.00065 -0.00011 0.00016
S18 -0.00351 -0.00040 0.00368
S19 -0.00193 0.00007 -0.00228
S20 0.00031 -0.00415 0.00175
S21 0.00040 0.00150 -0.00112
S22 0.00132 -0.00312 -0.00030
S23 0.00363 0.00153 -0.00263
S24 -0.00195 -0.00243 0.00063
S25 0.00097 0.00038 0.00028
S26 -0.05737 0.01186 -0.03054
S27 -0.00071 0.00071 0.00099
S28 -0.00625 -0.01276 -0.00249
S29 0.00020 0.00046 0.00242
S30 0.02609 -0.02000 -0.06024
S31 -0.00335 -0.00182 -0.00139
S32 -0.00049 -0.00009 0.00088
Cl1 0.00074 0.00089 -0.00101
Cl2 0.00167 0.00092 0.00262
Cl3 -0.00117 -0.00180 -0.00039
Cl4 0.00142 0.00138 0.00102
Cl5 0.00222 0.00126 0.00102
Cl6 0.00238 0.00087 0.00080
Cl7 -0.00611 0.00456 0.00630
Cl8 0.00311 0.00084 0.00047
Ti1 -0.01422 0.00292 0.00240
Ti2 0.00669 0.03141 0.00102
Ti3 0.00083 0.00072 -0.00115
Ti4 -0.00068 0.00468 0.00430
Ti5 0.00060 0.00088 -0.00016
Ti6 -0.00203 -0.00001 -0.00344
Ti7 0.00222 0.00391 -0.00726
Ti8 0.00119 -0.00221 0.00017
V1 0.00066 -0.00052 -0.00359
V2 -0.00215 -0.00319 0.00180
Nb1 0.08681 0.01357 0.23653
Nb2 0.00905 0.02247 -0.00498
Ta1 -0.00141 0.00215 -0.00443
Ta2 0.00229 -0.00130 0.00577

Nb2 moved by 0.01500 -0.00023 -0.00017
P1 -0.00254 0.00069 0.00096
P2 -0.00179 -0.01053 0.00577
S1 0.00189 0.00108 -0.00058
S2 -0.00165 -0.00094 0.00143
S3 -0.00023 0.00040 -0.00067
S4 0.00146 0.00173 -0.00043
S5 -0.00046 0.00042 0.00121
S6 0.00130 0.00030 -0.00075
S7 0.00065 0.00201 0.00065
S8 0.00015 -0.00071 -0.00025
S9 -0.00062 0.00105 -0.00206
S10 -0.00110 0.00065 0.00052
S11 -0.00004 0.00034 -0.00227
S12 -0.00033 0.00132 0.00122
S13 0.00238 0.00109 0.00054
S14 -0.00015 -0.00121 -0.00116
S15 -0.00206 -0.00307 0.00051
S16 0.00042 -0.00110 -0.00167
S17 0.00169 -0.00151 -0.00049
S18 0.05508 -0.00490 0.03540
S19 0.05454 0.00010 -0.00520
S20 0.02412 0.02294 -0.00249
S21 -0.00127 0.00006 -0.00075
S22 0.00844 -0.00538 -0.02220
S23 -0.00081 0.00206 -0.00178
S24 0.04617 -0.01257 -0.01048
S25 0.00037 0.00037 0.00055
S26 0.05362 0.03370 -0.01560
S27 0.00092 -0.00049 -0.00037
S28 0.01818 0.00545 0.00190
S29 0.00160 -0.00018 0.00108
S30 0.00843 -0.02551 0.00141
S31 -0.00113 0.00046 -0.00204
S32 -0.00001 0.00253 -0.00167
Cl1 0.00155 0.00094 -0.00016
Cl2 -0.00106 0.00053 0.00150
Cl3 -0.00038 -0.00301 -0.00083
Cl4 0.00256 -0.00042 0.00068
Cl5 0.00098 0.00056 0.00082
Cl6 0.00237 0.00154 0.00209
Cl7 -0.00144 -0.00106 0.00189
Cl8 0.00195 0.00482 0.00118
Ti1 -0.00166 -0.00031 0.00105
Ti2 -0.00143 -0.00116 0.00006
Ti3 0.00209 -0.00030 -0.00316
Ti4 0.00318 0.00133 0.00148
Ti5 0.00174 0.00820 -0.00330
Ti6 0.00433 -0.00567 -0.00274
Ti7 -0.00837 -0.00618 -0.00621
Ti8 0.00029 0.00099 0.00040
V1 0.00088 -0.00114 -0.00035
V2 -0.00664 0.00221 -0.00595
Nb1 -0.01027 -0.01444 -0.00466
Nb2 -0.26542 0.00351 0.01848
Ta1 -0.00172 0.00097 0.00041
Ta2 0.00927 -0.00256 0.01709

Nb2 moved by -0.01500 0.00023 0.00017
P1 -0.00143 0.00060 0.00235
P2 0.00292 0.01185 -0.00639
S1 0.00144 0.00127 -0.00013
S2 -0.00310 -0.00093 0.00104
S3 -0.00094 -0.00009 -0.00031
S4 0.00167 -0.00182 0.00110
S5 -0.00111 -0.00043 0.00046
S6 0.00231 -0.00071 -0.00015
S7 0.00061 0.00162 0.00050
S8 -0.00034 -0.00154 -0.00128
S9 0.00129 -0.00100 0.00173
S10 -0.00160 -0.00068 0.00178
S11 -0.00046 -0.00098 0.00158
S12 -0.00094 -0.00109 0.00094
S13 0.00049 0.00060 0.00078
S14 0.00019 0.00008 -0.00094
S15 -0.00210 -0.00365 -0.00188
S16 -0.00288 -0.00130 -0.00296
S17 -0.00145 0.00163 0.00102
S18 -0.05708 0.00644 -0.03189
S19 -0.05837 -0.00026 0.00372
S20 -0.02473 -0.02437 0.00190
S21 0.00304 0.00171 0.00035
S22 -0.00977 0.00477 0.01836
S23 0.00353 0.00036 -0.00024
S24 -0.04737 0.01038 0.01084
S25 0.00119 0.00099 -0.00047
S26 -0.05440 -0.03246 0.01524
S27 -0.00099 0.00207 0.00007
S28 -0.01942 -0.00400 -0.00167
S29 -0.00052 0.00010 0.00131
S30 -0.01002 0.02554 -0.00465
S31 -0.00069 -0.00492 -0.00122
S32 -0.00132 -0.00165 0.00061
Cl1 0.00170 0.00012 -0.00005
Cl2 0.00352 0.00049 0.00122
Cl3 -0.00187 -0.00044 0.00192
Cl4 0.00115 0.00032 0.00069
Cl5 0.00385 0.00162 -0.00053
Cl6 0.00118 0.00059 0.00086
Cl7 -0.00232 -0.00088 -0.00090
Cl8 0.00164 -0.00280 -0.00022
Ti1 -0.00169 0.00070 -0.00029
Ti2 0.00103 -0.00038 -0.00064
Ti3 0.00122 0.00155 -0.00336
Ti4 -0.00032 0.00350 0.00171
Ti5 -0.00205 -0.00771 0.00386
Ti6 -0.00897 0.00481 0.00419
Ti7 0.01016 0.00559 0.00284
Ti8 0.00090 -0.00051 0.00206
V1 0.00075 0.00038 -0.00016
V2 0.00380 -0.00402 0.00480
Nb1 0.00615 0.01194 0.00185
Nb2 0.27008 -0.00629 -0.01717
Ta1 -0.00030 0.00094 0.00027
Ta2 -0.00724 0.00239 -0.01441

Nb2 moved by 0.00504 0.01413 -0.00017
P1 -0.00128 0.00181 -0.00046
P2 -0.01246 0.00962 -0.00145
S1 0.00145 0.00096 0.00007
S2 -0.00053 -0.00310 0.00295
S3 0.00004 -0.00097 -0.00032
S4 0.00109 -0.00183 0.00480
S5 -0.00045 -0.00125 0.00041
S6 0.00021 -0.00173 0.00239
S7 0.00081 0.00146 0.00058
S8 -0.00028 -0.00225 -0.00011
S9 0.00115 0.00012 -0.00008
S10 -0.00072 -0.00174 0.00119
S11 0.00204 0.00100 -0.00088
S12 -0.00015 -0.00212 0.00573
S13 0.00193 0.00165 -0.00021
S14 -0.00125 -0.00101 -0.00020
S15 -0.00228 -0.00274 -0.00113
S16 -0.00100 -0.00088 -0.00046
S17 -0.00107 0.00171 0.00083
S18 0.01090 0.00762 0.00261
S19 0.02315 0.02017 0.00086
S20 0.02874 0.07029 0.00653
S21 0.00105 0.00257 -0.00013
S22 -0.00296 0.01306 0.00200
S23 -0.00095 0.00297 -0.00167
S24 0.00003 0.02550 0.00114
S25 -0.00123 0.00057 0.00039
S26 0.05949 0.03319 -0.01883
S27 -0.00132 -0.00011 0.00133
S28 0.00627 0.00605 0.01453
S29 0.00101 -0.00061 0.00171
S30 -0.02907 0.06570 0.00780
S31 0.00160 -0.00237 -0.00217
S32 -0.00162 0.00248 0.00742
Cl1 0.00183 -0.00024 -0.00008
Cl2 -0.00007 0.00055 0.00149
Cl3 0.00151 -0.00694 -0.00355
Cl4 0.00130 0.00058 0.00079
Cl5 0.00323 0.00185 -0.00040
Cl6 0.00260 0.00045 0.00037
Cl7 -0.00199 -0.00010 0.00048
Cl8 0.00142 -0.00027 0.00023
Ti1 -0.00241 0.00055 -0.00020
Ti2 -0.00131 0.00423 -0.00522
Ti3 0.00136 0.00182 -0.00084
Ti4 0.00105 0.00582 0.00072
Ti5 0.01210 -0.00198 -0.00234
Ti6 -0.00026 -0.00386 -0.00122
Ti7 -0.00602 -0.00656 -0.03269
Ti8 0.00146 -0.00156 0.00147
V1 0.00094 0.00286 -0.00051
V2 -0.00068 -0.00278 0.00207
Nb1 -0.00964 0.00098 -0.02595
Nb2 -0.08816 -0.24233 0.02604
Ta1 -0.00045 0.00545 -0.00161
Ta2 -0.00013 -0.00429 0.00379

Nb2 moved by -0.00504 -0.01413 0.00017
P1 -0.00263 -0.00057 0.00371
P2 0.01440 -0.00798 0.00073
S1 0.00186 0.00138 -0.00075
S2 -0.00425 0.00123 -0.00046
S3 -0.00123 0.00127 -0.00065
S4 0.00202 0.00157 -0.00398
S5 -0.00111 0.00126 0.00125
S6 0.00342 0.00134 -0.00326
S7 0.00045 0.00216 0.00058
S8 0.00010 0.00000 -0.00143
S9 -0.00049 -0.00005 -0.00030
S10 -0.00193 0.00174 0.00119
S11 -0.00251 -0.00158 0.00016
S12 -0.00116 0.00227 -0.00366
S13 0.00099 0.00003 0.00146
S14 0.00128 -0.00003 -0.00183
S15 -0.00189 -0.00401 -0.00029
S16 -0.00144 -0.00151 -0.00417
S17 0.00134 -0.00165 -0.00032
S18 -0.01405 -0.00581 -0.00091
S19 -0.02296 -0.02035 -0.00273
S20 -0.03083 -0.07646 -0.00687
S21 0.00067 -0.00086 -0.00028
S22 0.00179 -0.01376 -0.00698
S23 0.00364 -0.00050 -0.00040
S24 -0.00319 -0.02719 -0.00031
S25 0.00279 0.00081 -0.00032
S26 -0.05841 -0.03005 0.01749
S27 0.00126 0.00160 -0.00171
S28 -0.00662 -0.00449 -0.01276
S29 0.00014 0.00044 0.00063
S30 0.02654 -0.06170 -0.01160
S31 -0.00340 -0.00204 -0.00113
S32 0.00023 -0.00173 -0.00869
Cl1 0.00143 0.00130 -0.00014
Cl2 0.00253 0.00050 0.00121
Cl3 -0.00382 0.00356 0.00472
Cl4 0.00240 -0.00069 0.00060
Cl5 0.00162 0.00032 0.00072
Cl6 0.00095 0.00164 0.00261
Cl7 -0.00181 -0.00183 0.00051
Cl8 0.00216 0.00223 0.00073
Ti1 -0.00094 -0.00013 0.00094
Ti2 0.00093 -0.00572 0.00463
Ti3 0.00193 -0.00055 -0.00573
Ti4 0.00178 -0.00105 0.00251
Ti5 -0.01273 0.00286 0.00289
Ti6 -0.00421 0.00281 0.00263
Ti7 0.00818 0.00617 0.02985
Ti8 -0.00027 0.00209 0.00098
V1 0.00068 -0.00363 0.00003
V2 -0.00207 0.00092 -0.00303
Nb1 0.00586 -0.00283 0.02303
Nb2 0.08990 0.23676 -0.02299
Ta1 -0.00157 -0.00354 0.00236
Ta2 0.00225 0.00402 -0.00043

Nb2 moved by 0.00508 0.00207 0.01396
P1 -0.00211 0.00023 0.00373
P2 0.00408 -0.00015 -0.00801
S1 0.00106 0.00188 -0.00057
S2 -0.00210 0.00228 -0.00152
S3 0.00035 0.00031 -0.00142
S4 0.00295 0.00658 -0.00503
S5 0.00048 -0.00059 0.00099
S6 0.00273 0.00161 -0.00192
S7 0.00094 0.00191 -0.00033
S8 -0.00063 0.00059 -0.00049
S9 -0.00128 0.00093 -0.00105
S10 -0.00093 0.00056 -0.00086
S11 -0.00246 0.00102 -0.00026
S12 -0.00022 0.00549 -0.00178
S13 0.00227 0.00134 0.00123
S14 -0.00047 0.00038 -0.00260
S15 -0.00115 -0.00384 -0.00186
S16 -0.00069 -0.00212 -0.00309
S17 -0.00081 -0.00039 0.00143
S18 0.06425 -0.01138 0.04178
S19 0.01834 0.00489 0.01966
S20 0.00420 0.01641 0.00390
S21 0.00032 0.00106 0.00040
S22 -0.03396 0.01991 0.06552
S23 0.00186 0.00113 0.00039
S24 -0.00364 0.00762 0.03261
S25 0.00123 0.00079 0.00063
S26 0.01010 0.00416 0.00409
S27 0.00208 0.00216 0.00130
S28 0.02018 0.01952 0.04295
S29 0.00080 -0.00062 0.00151
S30 -0.00152 0.00858 0.01041
S31 -0.00110 -0.00170 -0.00077
S32 -0.00047 0.00330 0.00563
Cl1 0.00159 0.00075 -0.00038
Cl2 -0.00034 0.00049 0.00161
Cl3 -0.00064 -0.00244 -0.00068
Cl4 0.00192 -0.00100 -0.00175
Cl5 0.00091 0.00066 0.00138
Cl6 0.00283 -0.00064 0.00042
Cl7 0.00064 -0.00158 0.00031
Cl8 0.00119 0.00120 0.00122
Ti1 -0.00106 -0.00115 0.00284
Ti2 -0.00047 -0.00549 0.00346
Ti3 0.00097 0.00046 -0.00128
Ti4 0.00278 0.00228 -0.00008
Ti5 0.00085 0.00276 -0.00244
Ti6 0.00111 -0.00304 -0.00202
Ti7 -0.00873 -0.02774 0.00192
Ti8 -0.00032 0.00063 0.00327
V1 0.00148 -0.00075 -0.00050
V2 -0.00961 0.00375 0.00374
Nb1 -0.01787 -0.04147 0.00951
Nb2 -0.07555 -0.01924 -0.22811
Ta1 -0.00273 -0.00007 0.00046
Ta2 0.01637 -0.00224 0.00053

Nb2 moved by -0.00508 -0.00207 -0.01396
P1 -0.00187 0.00114 -0.00028
P2 -0.00272 0.00159 0.00703
S1 0.00225 0.00046 -0.00014
S2 -0.00265 -0.00418 0.00408
S3 -0.00152 -0.00002 0.00044
S4 0.00022 -0.00675 0.00569
S5 -0.00205 0.00060 0.00069
S6 0.00086 -0.00203 0.00111
S7 0.00031 0.00172 0.00152
S8 0.00043 -0.00290 -0.00111
S9 0.00196 -0.00088 0.00070
S10 -0.00171 -0.00060 0.00326
S11 0.00207 -0.00172 -0.00053
S12 -0.00107 -0.00532 0.00390
S13 0.00061 0.00031 0.00001
S14 0.00048 -0.00146 0.00064
S15 -0.00296 -0.00290 0.00057
S16 -0.00180 -0.00029 -0.00170
S17 0.00111 0.00049 -0.00097
S18 -0.06408 0.01246 -0.03544
S19 -0.01819 -0.00537 -0.02131
S20 -0.00398 -0.01591 -0.00447
S21 0.00138 0.00065 -0.00086
S22 0.03202 -0.02030 -0.06556
S23 0.00087 0.00126 -0.00247
S24 0.00046 -0.00941 -0.03124
S25 0.00034 0.00056 -0.00055
S26 -0.01240 -0.00462 -0.00326
S27 -0.00223 -0.00050 -0.00155
S28 -0.02249 -0.01851 -0.04616
S29 0.00036 0.00046 0.00086
S30 0.00022 -0.00955 -0.01352
S31 -0.00067 -0.00274 -0.00245
S32 -0.00074 -0.00239 -0.00651
Cl1 0.00166 0.00031 0.00014
Cl2 0.00281 0.00049 0.00115
Cl3 -0.00156 -0.00104 0.00174
Cl4 0.00182 0.00091 0.00310
Cl5 0.00388 0.00153 -0.00103
Cl6 0.00068 0.00280 0.00251
Cl7 -0.00439 -0.00027 0.00079
Cl8 0.00239 0.00068 -0.00029
Ti1 -0.00233 0.00164 -0.00209
Ti2 0.00013 0.00395 -0.00407
Ti3 0.00238 0.00081 -0.00523
Ti4 -0.00007 0.00259 0.00337
Ti5 -0.00123 -0.00186 0.00295
Ti6 -0.00562 0.00211 0.00329
Ti7 0.01084 0.02672 -0.00514
Ti8 0.00137 -0.00021 -0.00092
V1 0.00018 0.00002 -0.00007
V2 0.00701 -0.00570 -0.00478
Nb1 0.01400 0.03947 -0.01268
Nb2 0.07710 0.01758 0.22387
Ta1 0.00073 0.00201 0.00023
Ta2 -0.01459 0.00211 0.00277

Ta1 moved by 0.01500 -0.00023 -0.00017
P1 -0.00262 0.00016 0.00186
P2 0.00002 0.00076 -0.00111
S1 0.05680 0.03563 -0.01220
S2 -0.00358 0.00041 0.00001
S3 0.03049 -0.00046 0.01404
S4 0.00172 0.00003 -0.00022
S5 0.00844 -0.02120 0.00030
S6 0.00355 -0.00019 -0.00022
S7 0.04454 -0.00561 -0.00309
S8 -0.00073 -0.00061 -0.00153
S9 0.00043 -0.00029 -0.00003
S10 0.00050 -0.00032 0.00100
S11 0.00067 0.00060 0.00011
S12 0.05643 -0.00513 -0.00302
S13 0.00166 0.00004 0.00175
S14 -0.00071 -0.00022 -0.00069
S15 0.00020 -0.00126 -0.00100
S16 -0.00144 -0.00078 -0.00264
S17 0.00034 0.00022 -0.00015
S18 -0.00275 -0.00006 0.00262
S19 0.00129 0.00040 -0.00006
S20 0.00014 -0.00086 -0.00034
S21 0.00100 0.00182 -0.00117
S22 0.00113 -0.00008 -0.00220
S23 0.00128 0.00106 -0.00109
S24 -0.00196 -0.00080 0.00115
S25 0.05467 -0.00643 0.03463
S26 -0.00063 0.00018 0.00044
S27 0.02871 0.01403 -0.00332
S28 -0.00025 0.00084 0.00095
S29 0.01002 -0.00372 -0.02012
S30 -0.00063 0.00007 -0.00119
S31 -0.00261 -0.00238 -0.00176
S32 -0.00131 -0.00026 0.00037
Cl1 0.00231 0.00102 0.00118
Cl2 0.00109 0.00173 0.00164
Cl3 0.00038 -0.00245 0.00050
Cl4 0.00142 0.00117 0.00196
Cl5 0.00369 0.00195 0.00047
Cl6 0.00170 0.00171 0.00327
Cl7 -0.00056 -0.00161 -0.00017
Cl8 0.00155 0.00145 0.00165
Ti1 -0.00903 -0.00557 -0.00629
Ti2 0.00642 -0.00422 0.01294
Ti3 -0.01210 0.00618 -0.01342
Ti4 0.00176 0.00194 0.00113
Ti5 -0.00732 -0.00688 -0.00443
Ti6 -0.00206 -0.00081 0.00040
Ti7 0.00792 0.01227 -0.00689
Ti8 -0.00945 -0.00659 0.00777
V1 0.00424 -0.00358 -0.00292
V2 -0.00197 -0.00160 -0.00076
Nb1 -0.00264 -0.00253 -0.00056
Nb2 0.00034 -0.00054 -0.00116
Ta1 -0.27288 0.00268 0.00107
Ta2 0.00041 -0.00131 0.00058

Ta1 moved by -0.01500 0.00023 0.00017
P1 -0.00129 0.00107 0.00147
P2 0.00135 0.00040 -0.00001
S1 -0.05468 -0.03486 0.01212
S2 -0.00113 -0.00231 0.00247
S3 -0.03133 0.00058 -0.01402
S4 0.00141 -0.00018 0.00094
S5 -0.00994 0.02054 0.00131
S6 0.00003 -0.00027 -0.00065
S7 -0.04547 0.01027 0.00494
S8 0.00054 -0.00164 -0.00004
S9 0.00023 0.00037 -0.00033
S10 -0.00314 0.00029 0.00133
S11 -0.00114 -0.00119 -0.00089
S12 -0.05297 0.00489 0.00475
S13 0.00123 0.00166 -0.00047
S14 0.00073 -0.00091 -0.00141
S15 -0.00433 -0.00552 -0.00035
S16 -0.00101 -0.00162 -0.00204
S17 0.00000 -0.00009 0.00068
S18 -0.00009 0.00180 -0.00036
S19 -0.00044 -0.00094 -0.00178
S20 -0.00040 0.00044 -0.00062
S21 0.00073 -0.00011 0.00075
S22 -0.00231 -0.00067 -0.00237
S23 0.00150 0.00136 -0.00092
S24 -0.00161 -0.00032 0.00012
S25 -0.05432 0.00819 -0.03615
S26 -0.00138 -0.00033 0.00008
S27 -0.02845 -0.01156 0.00274
S28 -0.00054 0.00028 0.00019
S29 -0.00883 0.00341 0.02187
S30 -0.00084 -0.00070 -0.00205
S31 0.00095 -0.00203 -0.00145
S32 -0.00008 0.00104 -0.00115
Cl1 0.00094 0.00006 -0.00149
Cl2 0.00137 -0.00074 0.00106
Cl3 -0.00262 -0.00099 0.00053
Cl4 0.00234 -0.00136 -0.00064
Cl5 0.00115 0.00016 -0.00018
Cl6 0.00185 0.00035 -0.00040
Cl7 -0.00323 -0.00031 0.00127
Cl8 0.00201 0.00044 -0.00072
Ti1 0.00586 0.00602 0.00717
Ti2 -0.00679 0.00277 -0.01326
Ti3 0.01567 -0.00493 0.00720
Ti4 0.00096 0.00292 0.00213
Ti5 0.00709 0.00775 0.00503
Ti6 -0.00252 -0.00010 0.00102
Ti7 -0.00560 -0.01218 0.00357
Ti8 0.01064 0.00728 -0.00550
V1 -0.00244 0.00285 0.00235
V2 -0.00074 -0.00025 -0.00020
Nb1 -0.00124 0.00036 -0.00222
Nb2 0.00175 -0.00206 0.00223
Ta1 0.26893 -0.00048 -0.00016
Ta2 0.00166 0.00110 0.00253

Ta1 moved by 0.00504 0.01413 -0.00017
P1 -0.00382 0.00177 0.00309
P2 0.00129 -0.00022 -0.00020
S1 0.05990 0.04073 -0.01239
S2 -0.00231 -0.00030 0.00084
S3 0.00624 0.00589 0.01068
S4 0.00464 -0.00023 0.00080
S5 -0.02193 0.06376 0.00936
S6 0.00217 0.00044 -0.00122
S7 0.00197 0.02970 0.00299
S8 -0.00269 0.00089 -0.00108
S9 -0.00019 -0.00319 0.00307
S10 -0.00265 0.00201 0.00067
S11 0.00115 -0.00078 0.00364
S12 0.01614 0.01959 0.00196
S13 0.00238 -0.00300 0.00315
S14 0.00058 0.00004 0.00081
S15 -0.00093 -0.00361 -0.00490
S16 -0.00091 -0.00162 -0.00219
S17 0.00165 -0.00079 0.00163
S18 -0.00353 0.00112 0.00229
S19 0.00147 -0.00178 0.00266
S20 -0.00184 -0.00082 -0.00025
S21 0.00005 0.00116 0.00108
S22 0.00134 0.00023 -0.00165
S23 0.00125 0.00084 -0.00049
S24 -0.00216 -0.00135 0.00091
S25 0.01334 0.00445 0.00385
S26 -0.00125 -0.00045 0.00074
S27 0.02937 0.08363 0.00369
S28 0.00002 -0.00048 0.00128
S29 -0.00276 0.01128 0.00763
S30 -0.00039 -0.00145 -0.00072
S31 -0.00197 -0.00227 -0.00167
S32 -0.00035 0.00107 0.00004
Cl1 0.00115 0.00387 0.00214
Cl2 0.00275 0.00003 0.00086
Cl3 -0.00130 -0.00068 0.00004
Cl4 0.00366 -0.00061 0.00052
Cl5 0.00410 -0.00124 0.00197
Cl6 0.00204 0.00091 0.00141
Cl7 -0.00155 -0.00427 0.00034
Cl8 0.00148 0.00159 0.00121
Ti1 -0.01025 -0.00106 -0.02151
Ti2 0.00051 -0.00280 0.00272
Ti3 0.00185 -0.00162 -0.00080
Ti4 0.00158 0.00096 0.00024
Ti5 -0.00921 -0.00845 -0.02062
Ti6 -0.00264 0.00298 0.00015
Ti7 0.02200 -0.00272 -0.00667
Ti8 -0.01511 0.01125 0.01062
V1 0.00236 -0.00286 -0.00240
V2 -0.00247 0.00042 -0.00044
Nb1 -0.00220 -0.00175 -0.00229
Nb2 0.00089 0.00345 -0.00178
Ta1 -0.09438 -0.24723 0.00100
Ta2 -0.00048 0.00360 -0.00677

Ta1 moved by -0.00504 -0.01413 0.00017
P1 -0.00008 -0.00053 0.00021
P2 0.00009 0.00134 -0.00085
S1 -0.06006 -0.04233 0.01289
S2 -0.00241 -0.00161 0.00166
S3 -0.00778 -0.00597 -0.01258
S4 -0.00150 0.00006 -0.00011
S5 0.02105 -0.06859 -0.00771
S6 0.00136 -0.00085 0.00038
S7 -0.00104 -0.02605 -0.00151
S8 0.00251 -0.00315 -0.00045
S9 0.00085 0.00322 -0.00347
S10 0.00000 -0.00201 0.00167
S11 -0.00161 0.00018 -0.00441
S12 -0.01687 -0.01969 0.00022
S13 0.00048 0.00466 -0.00187
S14 -0.00055 -0.00115 -0.00284
S15 -0.00316 -0.00305 0.00349
S16 -0.00155 -0.00077 -0.00249
S17 -0.00130 0.00094 -0.00116
S18 0.00069 0.00064 -0.00005
S19 -0.00058 0.00128 -0.00444
S20 0.00153 0.00045 -0.00070
S21 0.00166 0.00054 -0.00155
S22 -0.00255 -0.00089 -0.00291
S23 0.00153 0.00159 -0.00153
S24 -0.00142 0.00023 0.00036
S25 -0.01139 -0.00306 -0.00317
S26 -0.00074 0.00027 -0.00024
S27 -0.02727 -0.07575 -0.00484
S28 -0.00081 0.00161 -0.00013
S29 0.00392 -0.01139 -0.00471
S30 -0.00110 0.00084 -0.00251
S31 0.00023 -0.00218 -0.00158
S32 -0.00106 -0.00023 -0.00082
Cl1 0.00208 -0.00282 -0.00241
Cl2 -0.00029 0.00096 0.00184
Cl3 -0.00090 -0.00279 0.00102
Cl4 0.00010 0.00046 0.00081
Cl5 0.00082 0.00340 -0.00162
Cl6 0.00147 0.00121 0.00153
Cl7 -0.00224 0.00234 0.00070
Cl8 0.00209 0.00028 -0.00029
Ti1 0.00706 0.00151 0.02289
Ti2 -0.00091 0.00139 -0.00344
Ti3 0.00138 0.00299 -0.00576
Ti4 0.00115 0.00391 0.00302
Ti5 0.00865 0.00916 0.02078
Ti6 -0.00190 -0.00389 0.00127
Ti7 -0.01919 0.00239 0.00331
Ti8 0.01586 -0.01064 -0.00797
V1 -0.00067 0.00220 0.00188
V2 -0.00027 -0.00230 -0.00055
Nb1 -0.00167 -0.00046 -0.00048
Nb2 0.00122 -0.00604 0.00284
Ta1 0.09253 0.25194 -0.00150
Ta2 0.00256 -0.00379 0.00992

Ta1 moved by 0.00508 0.00207 0.01396
P1 -0.00123 0.00062 0.00055
P2 -0.00117 0.00235 0.00043
S1 0.01537 0.00593 0.00297
S2 -0.00448 0.00024 0.00134
S3 0.03008 0.01784 0.08226
S4 -0.00044 0.00005 -0.00011
S5 -0.00439 0.00850 0.01075
S6 0.00384 0.00037 0.00003
S7 0.00256 0.00842 0.02957
S8 0.00032 -0.00056 -0.00022
S9 0.00174 0.00135 -0.00136
S10 -0.00271 -0.00005 0.00325
S11 0.00079 0.00314 -0.00253
S12 0.01648 0.00390 0.01996
S13 0.00063 0.00230 0.00078
S14 0.00055 0.00132 -0.00069
S15 -0.00165 -0.00565 -0.00052
S16 -0.00164 -0.00098 -0.00311
S17 -0.00045 0.00287 -0.00354
S18 -0.00141 0.00062 0.00176
S19 0.00178 0.00365 -0.00198
S20 0.00319 0.00017 -0.00093
S21 0.00175 0.00279 -0.00445
S22 -0.00021 -0.00100 -0.00143
S23 0.00125 0.00166 -0.00143
S24 -0.00149 -0.00045 0.00022
S25 0.05696 -0.00589 0.03851
S26 -0.00125 0.00031 -0.00023
S27 0.00699 0.01322 0.00366
S28 -0.00007 0.00113 -0.00051
S29 -0.02041 0.01897 0.06435
S30 -0.00043 0.00037 -0.00283
S31 -0.00190 -0.00223 -0.00178
S32 -0.00326 0.00040 0.00164
Cl1 0.00281 0.00206 -0.00207
Cl2 0.00097 0.00129 0.00184
Cl3 -0.00071 -0.00218 -0.00293
Cl4 0.00173 0.00009 0.00130
Cl5 0.00217 0.00348 0.00317
Cl6 0.00397 0.00014 0.00089
Cl7 -0.00191 -0.00116 0.00125
Cl8 0.00326 0.00035 0.00005
Ti1 -0.01118 -0.02227 -0.00550
Ti2 0.02116 -0.00618 -0.00182
Ti3 -0.01494 0.00894 0.00362
Ti4 0.00081 0.00213 0.00518
Ti5 -0.00850 -0.02157 0.00221
Ti6 -0.00204 -0.00180 -0.00033
Ti7 0.00189 0.00242 -0.00428
Ti8 0.00171 0.00276 -0.00226
V1 0.00231 -0.00278 -0.00226
V2 -0.00208 -0.00079 0.00083
Nb1 -0.00204 -0.00248 0.00362
Nb2 0.00088 -0.00234 0.00006
Ta1 -0.09547 -0.03765 -0.24356
Ta2 -0.00041 -0.00808 0.00665

Ta1 moved by -0.00508 -0.00207 -0.01396
P1 -0.00266 0.00064 0.00272
P2 0.00254 -0.00122 -0.00154
S1 -0.01167 -0.00298 -0.00371
S2 -0.00025 -0.00214 0.00116
S3 -0.02904 -0.01747 -0.07673
S4 0.00350 -0.00017 0.00087
S5 0.00287 -0.00794 -0.00915
S6 -0.00027 -0.00081 -0.00082
S7 -0.00160 -0.00446 -0.02834
S8 -0.00053 -0.00166 -0.00128
S9 -0.00107 -0.00132 0.00102
S10 0.00006 0.00000 -0.00094
S11 -0.00123 -0.00369 0.00177
S12 -0.01723 -0.00369 -0.01813
S13 0.00224 -0.00065 0.00050
S14 -0.00056 -0.00241 -0.00142
S15 -0.00246 -0.00112 -0.00077
S16 -0.00082 -0.00141 -0.00157
S17 0.00080 -0.00275 0.00402
S18 -0.00145 0.00111 0.00048
S19 -0.00093 -0.00419 0.00015
S20 -0.00344 -0.00063 -0.00003
S21 -0.00005 -0.00113 0.00401
S22 -0.00103 0.00028 -0.00310
S23 0.00151 0.00075 -0.00061
S24 -0.00209 -0.00066 0.00105
S25 -0.05876 0.00788 -0.04232
S26 -0.00073 -0.00048 0.00073
S27 -0.00746 -0.01252 -0.00419
S28 -0.00072 -0.00001 0.00165
S29 0.02226 -0.01986 -0.06697
S30 -0.00106 -0.00099 -0.00039
S31 0.00011 -0.00219 -0.00149
S32 0.00186 0.00043 -0.00242
Cl1 0.00048 -0.00097 0.00184
Cl2 0.00151 -0.00029 0.00087
Cl3 -0.00150 -0.00129 0.00395
Cl4 0.00200 -0.00019 0.00004
Cl5 0.00268 -0.00133 -0.00288
Cl6 -0.00040 0.00194 0.00201
Cl7 -0.00188 -0.00075 -0.00023
Cl8 0.00026 0.00157 0.00091
Ti1 0.00767 0.02228 0.00628
Ti2 -0.02101 0.00470 0.00109
Ti3 0.01792 -0.00743 -0.01016
Ti4 0.00199 0.00272 -0.00193
Ti5 0.00829 0.02292 -0.00171
Ti6 -0.00247 0.00090 0.00178
Ti7 0.00044 -0.00275 0.00116
Ti8 -0.00061 -0.00236 0.00472
V1 -0.00065 0.00210 0.00176
V2 -0.00064 -0.00110 -0.00183
Nb1 -0.00182 0.00030 -0.00639
Nb2 0.00124 -0.00025 0.00096
Ta1 0.09339 0.03882 0.24709
Ta2 0.00249 0.00793 -0.00353

Ta2 moved by 0.01500 -0.00023 -0.00017
P1 -0.00238 0.00038 0.00091
P2 0.00032 -0.00015 -0.00070
S1 0.00193 0.00135 -0.00077
S2 -0.00324 -0.00245 0.00241
S3 0.00048 0.00102 0.00041
S4 0.00140 -0.00100 0.00149
S5 -0.00058 0.00098 -0.00044
S6 0.00254 -0.00024 -0.00001
S7 0.00053 0.00172 0.00040
S8 -0.00044 -0.00140 -0.00021
S9 0.05791 -0.00785 0.03702
S10 -0.00103 -0.00012 0.00108
S11 0.02696 0.00994 -0.00240
S12 -0.00046 0.00034 0.00126
S13 0.01011 -0.00190 -0.01737
S14 0.00002 -0.00002 -0.00061
S15 -0.00402 -0.00378 -0.00114
S16 -0.00222 -0.00140 -0.00129
S17 0.05657 0.03494 -0.01389
S18 -0.00230 0.00181 -0.00056
S19 0.02693 -0.00062 0.00897
S20 -0.00029 0.00076 -0.00160
S21 0.00986 -0.01799 0.00006
S22 0.00015 0.00006 -0.00232
S23 0.04716 -0.00525 -0.00663
S24 -0.00281 0.00045 0.00032
S25 0.00108 0.00031 0.00025
S26 0.00105 -0.00111 -0.00059
S27 0.00097 0.00186 0.00051
S28 0.05572 -0.00436 -0.00356
S29 0.00069 -0.00104 0.00233
S30 -0.00265 -0.00051 -0.00175
S31 0.00072 -0.00134 -0.00107
S32 -0.00103 0.00094 -0.00075
Cl1 0.00292 0.00185 0.00054
Cl2 0.00090 0.00193 0.00293
Cl3 0.00014 -0.00198 -0.00016
Cl4 0.00169 0.00043 0.00188
Cl5 0.00373 0.00191 0.00130
Cl6 0.00152 0.00210 0.00176
Cl7 -0.00067 -0.00188 0.00043
Cl8 0.00140 0.00262 0.00160
Ti1 -0.01019 -0.00849 -0.00341
Ti2 -0.00059 0.00022 -0.00111
Ti3 0.00166 0.00088 -0.00357
Ti4 -0.00993 -0.00526 0.00776
Ti5 -0.00859 -0.00485 -0.00723
Ti6 -0.01361 0.00437 -0.00798
Ti7 0.00074 -0.00078 -0.00054
Ti8 0.00078 -0.00023 0.00129
V1 0.00008 -0.00083 -0.00069
V2 0.00215 -0.00436 -0.00337
Nb1 0.00609 0.01256 -0.00762
Nb2 0.00929 -0.00526 0.01489
Ta1 -0.00170 -0.00039 -0.00068
Ta2 -0.26739 0.00107 0.00226

Ta2 moved by -0.01500 0.00023 0.00017
P1 -0.00153 0.00087 0.00240
P2 0.00105 0.00129 -0.00038
S1 0.00140 0.00101 0.00008
S2 -0.00149 0.00053 0.00007
S3 -0.00163 -0.00074 -0.00142
S4 0.00175 0.00081 -0.00073
S5 -0.00100 -0.00100 0.00210
S6 0.00103 -0.00022 -0.00084
S7 0.00074 0.00192 0.00077
S8 0.00020 -0.00081 -0.00132
S9 -0.05828 0.00829 -0.03913
S10 -0.00171 0.00006 0.00121
S11 -0.02699 -0.00967 0.00137
S12 -0.00083 -0.00014 0.00087
S13 -0.00714 0.00344 0.01800
S14 -0.00001 -0.00112 -0.00150
S15 -0.00009 -0.00294 -0.00019
S16 -0.00020 -0.00103 -0.00343
S17 -0.05722 -0.03643 0.01508
S18 -0.00056 -0.00009 0.00279
S19 -0.02562 -0.00003 -0.00989
S20 0.00005 -0.00114 0.00060
S21 -0.00806 0.01904 -0.00054
S22 -0.00135 -0.00080 -0.00225
S23 -0.04637 0.00850 0.00532
S24 -0.00072 -0.00161 0.00092
S25 0.00049 0.00107 -0.00016
S26 -0.00299 0.00097 0.00112
S27 -0.00102 -0.00030 -0.00082
S28 -0.05152 0.00518 0.00444
S29 0.00043 0.00090 0.00002
S30 0.00115 -0.00017 -0.00153
S31 -0.00248 -0.00319 -0.00226
S32 -0.00042 -0.00011 -0.00001
Cl1 0.00033 -0.00083 -0.00077
Cl2 0.00165 -0.00103 -0.00028
Cl3 -0.00239 -0.00152 0.00127
Cl4 0.00202 -0.00054 -0.00053
Cl5 0.00112 0.00026 -0.00102
Cl6 0.00200 0.00001 0.00115
Cl7 -0.00318 0.00003 0.00054
Cl8 0.00223 -0.00079 -0.00074
Ti1 0.00701 0.00908 0.00415
Ti2 0.00028 -0.00166 0.00055
Ti3 0.00165 0.00039 -0.00294
Ti4 0.01285 0.01046 -0.00466
Ti5 0.00836 0.00560 0.00796
Ti6 0.00925 -0.00536 0.00978
Ti7 0.00164 0.00062 -0.00271
Ti8 0.00033 0.00070 0.00114
V1 0.00162 0.00012 0.00014
V2 -0.00481 0.00252 0.00240
Nb1 -0.00992 -0.01457 0.00485
Nb2 -0.00715 0.00271 -0.01366
Ta1 -0.00034 0.00231 0.00140
Ta2 0.26638 -0.00082 0.00129

Ta2 moved by 0.00504 0.01413 -0.00017
P1 -0.00062 -0.00022 0.00146
P2 -0.00090 0.00209 0.00042
S1 0.00330 0.00051 0.00101
S2 -0.00406 -0.00156 0.00324
S3 0.00047 -0.00177 0.00352
S4 -0.00073 0.00080 0.00070
S5 -0.00160 0.00046 0.00227
S6 0.00353 0.00106 0.00006
S7 0.00058 0.00134 0.00117
S8 0.00001 -0.00255 -0.00063
S9 0.01271 0.00367 0.00271
S10 -0.00195 0.00045 0.00209
S11 0.02933 0.07866 0.00506
S12 -0.00030 -0.00060 0.00158
S13 -0.00189 0.01252 0.00611
S14 0.00136 -0.00082 -0.00120
S15 -0.00323 -0.00327 -0.00094
S16 -0.00121 -0.00003 -0.00162
S17 0.06247 0.04197 -0.01424
S18 -0.00114 0.00130 0.00105
S19 0.00779 0.00518 0.01077
S20 0.00281 0.00098 -0.00128
S21 -0.02085 0.06856 0.00889
S22 -0.00002 0.00078 -0.00285
S23 0.00338 0.03146 0.00033
S24 -0.00384 0.00118 -0.00002
S25 0.00016 -0.00237 0.00320
S26 -0.00296 0.00271 0.00023
S27 0.00146 0.00038 0.00435
S28 0.01524 0.01712 0.00127
S29 0.00155 -0.00401 0.00366
S30 0.00081 0.00096 -0.00142
S31 -0.00025 -0.00279 -0.00492
S32 -0.00044 0.00001 -0.00026
Cl1 0.00317 -0.00130 0.00182
Cl2 0.00140 0.00132 0.00151
Cl3 -0.00077 -0.00459 0.00060
Cl4 0.00160 0.00059 0.00136
Cl5 0.00230 0.00481 0.00215
Cl6 0.00324 0.00064 0.00100
Cl7 -0.00238 -0.00021 0.00023
Cl8 0.00369 0.00052 -0.00007
Ti1 -0.01042 -0.00898 -0.01787
Ti2 -0.00132 0.00165 -0.00225
Ti3 0.00093 0.00387 -0.00406
Ti4 -0.01467 0.01365 0.00956
Ti5 -0.01006 -0.00131 -0.02308
Ti6 -0.00121 -0.00399 0.00384
Ti7 0.00015 -0.00044 -0.00225
Ti8 0.00081 -0.00113 0.00022
V1 -0.00033 0.00120 -0.00033
V2 0.00020 -0.00362 -0.00262
Nb1 0.01531 -0.00317 -0.00643
Nb2 0.00130 -0.00588 0.00437
Ta1 -0.00238 0.00461 -0.00837
Ta2 -0.09149 -0.25242 0.00495

Ta2 moved by -0.00504 -0.01413 0.00017
P1 -0.00326 0.00143 0.00185
P2 0.00226 -0.00096 -0.00151
S1 0.00002 0.00185 -0.00172
S2 -0.00067 -0.00036 -0.00072
S3 -0.00164 0.00206 -0.00449
S4 0.00381 -0.00094 0.00010
S5 0.00003 -0.00046 -0.00065
S6 0.00007 -0.00146 -0.00086
S7 0.00072 0.00227 -0.00007
S8 -0.00024 0.00031 -0.00090
S9 -0.01159 -0.00360 -0.00253
S10 -0.00074 -0.00048 0.00023
S11 -0.02758 -0.07326 -0.00656
S12 -0.00099 0.00078 0.00054
S13 0.00479 -0.01083 -0.00435
S14 -0.00135 -0.00027 -0.00085
S15 -0.00091 -0.00343 -0.00046
S16 -0.00124 -0.00231 -0.00307
S17 -0.06571 -0.04602 0.01617
S18 -0.00174 0.00044 0.00122
S19 -0.00741 -0.00615 -0.01336
S20 -0.00307 -0.00141 0.00026
S21 0.02325 -0.07180 -0.00920
S22 -0.00120 -0.00149 -0.00167
S23 -0.00099 -0.02896 -0.00200
S24 0.00033 -0.00234 0.00129
S25 0.00139 0.00370 -0.00314
S26 0.00103 -0.00279 0.00029
S27 -0.00156 0.00115 -0.00469
S28 -0.01540 -0.01628 0.00004
S29 -0.00045 0.00384 -0.00132
S30 -0.00228 -0.00159 -0.00181
S31 -0.00160 -0.00159 0.00156
S32 -0.00099 0.00082 -0.00050
Cl1 0.00011 0.00237 -0.00203
Cl2 0.00110 -0.00030 0.00123
Cl3 -0.00145 0.00112 0.00046
Cl4 0.00208 -0.00070 0.00003
Cl5 0.00257 -0.00268 -0.00186
Cl6 0.00027 0.00147 0.00194
Cl7 -0.00143 -0.00176 0.00074
Cl8 -0.00010 0.00138 0.00098
Ti1 0.00685 0.00923 0.01829
Ti2 0.00097 -0.00314 0.00162
Ti3 0.00232 -0.00259 -0.00239
Ti4 0.01717 -0.00867 -0.00612
Ti5 0.00982 0.00206 0.02425
Ti6 -0.00328 0.00304 -0.00250
Ti7 0.00221 0.00022 -0.00107
Ti8 0.00037 0.00162 0.00227
V1 0.00200 -0.00190 -0.00022
V2 -0.00295 0.00181 0.00167
Nb1 -0.01887 0.00088 0.00352
Nb2 0.00081 0.00340 -0.00363
Ta1 0.00040 -0.00269 0.00908
Ta2 0.09393 0.25598 -0.00337

Ta2 moved by 0.00508 0.00207 0.01396
P1 -0.00362 0.00184 0.00303
P2 0.00194 0.00034 -0.00120
S1 0.00110 0.00372 -0.00387
S2 -0.00202 -0.00096 0.00160
S3 0.00107 0.00433 -0.00173
S4 0.00440 -0.00064 0.00160
S5 0.00022 0.00180 -0.00353
S6 0.00230 -0.00067 0.00075
S7 0.00046 0.00231 0.00010
S8 0.00008 -0.00108 -0.00114
S9 0.06389 -0.00702 0.04451
S10 -0.00191 0.00088 0.00142
S11 0.00738 0.01211 0.00306
S12 -0.00025 0.00047 0.00036
S13 -0.02029 0.02025 0.06588
S14 0.00116 -0.00093 -0.00129
S15 -0.00323 -0.00371 -0.00096
S16 -0.00324 -0.00159 -0.00060
S17 0.01201 0.00318 0.00332
S18 -0.00313 0.00271 0.00022
S19 0.02930 0.01740 0.07429
S20 -0.00231 0.00015 0.00039
S21 -0.00232 0.00816 0.01037
S22 0.00114 0.00031 -0.00102
S23 0.00364 0.00727 0.02858
S24 -0.00176 0.00035 0.00162
S25 0.00243 0.00178 -0.00079
S26 -0.00304 0.00029 0.00296
S27 0.00093 0.00427 -0.00263
S28 0.01511 0.00380 0.01685
S29 -0.00029 0.00132 0.00137
S30 0.00082 0.00015 -0.00034
S31 -0.00019 -0.00522 -0.00172
S32 -0.00064 0.00035 -0.00184
Cl1 0.00145 0.00306 0.00343
Cl2 0.00321 -0.00006 0.00116
Cl3 -0.00137 -0.00187 0.00142
Cl4 0.00341 -0.00063 0.00037
Cl5 0.00391 0.00254 -0.00218
Cl6 0.00146 0.00167 0.00199
Cl7 -0.00169 -0.00166 -0.00253
Cl8 0.00186 0.00115 0.00124
Ti1 -0.01148 -0.02328 0.00250
Ti2 -0.00119 -0.00111 -0.00058
Ti3 0.00159 0.00000 -0.00436
Ti4 0.00221 0.00528 -0.00234
Ti5 -0.00890 -0.01885 -0.00533
Ti6 -0.01815 0.00913 0.01028
Ti7 0.00016 -0.00169 0.00106
Ti8 0.00028 0.00010 0.00486
V1 -0.00028 -0.00018 0.00116
V2 0.00027 -0.00356 -0.00279
Nb1 -0.00170 0.00218 -0.00642
Nb2 0.01824 -0.00641 -0.00077
Ta1 -0.00238 -0.00674 0.00537
Ta2 -0.09199 -0.03680 -0.24713

Ta2 moved by -0.00508 -0.00207 -0.01396
P1 -0.00029 -0.00062 0.00026
P2 -0.00054 0.00081 0.00008
S1 0.00221 -0.00141 0.00314
S2 -0.00274 -0.00092 0.00087
S3 -0.00224 -0.00407 0.00072
S4 -0.00127 0.00043 -0.00088
S5 -0.00181 -0.00184 0.00517
S6 0.00125 0.00026 -0.00160
S7 0.00082 0.00132 0.00104
S8 -0.00033 -0.00113 -0.00038
S9 -0.06688 0.00782 -0.04930
S10 -0.00079 -0.00096 0.00086
S11 -0.00832 -0.01356 -0.00417
S12 -0.00105 -0.00027 0.00176
S13 0.02384 -0.01922 -0.06944
S14 -0.00119 -0.00018 -0.00081
S15 -0.00091 -0.00301 -0.00044
S16 0.00083 -0.00080 -0.00412
S17 -0.01122 -0.00251 -0.00293
S18 0.00027 -0.00097 0.00201
S19 -0.02626 -0.01769 -0.07020
S20 0.00200 -0.00049 -0.00132
S21 0.00405 -0.00601 -0.01087
S22 -0.00230 -0.00100 -0.00349
S23 -0.00124 -0.00449 -0.03060
S24 -0.00180 -0.00147 -0.00030
S25 -0.00087 -0.00042 0.00089
S26 0.00112 -0.00043 -0.00238
S27 -0.00098 -0.00266 0.00230
S28 -0.01526 -0.00256 -0.01601
S29 0.00142 -0.00151 0.00099
S30 -0.00229 -0.00076 -0.00291
S31 -0.00162 0.00075 -0.00148
S32 -0.00081 0.00049 0.00106
Cl1 0.00177 -0.00205 -0.00369
Cl2 -0.00069 0.00105 0.00156
Cl3 -0.00084 -0.00161 -0.00036
Cl4 0.00026 0.00054 0.00100
Cl5 0.00102 -0.00035 0.00249
Cl6 0.00208 0.00043 0.00092
Cl7 -0.00211 -0.00027 0.00351
Cl8 0.00171 0.00078 -0.00029
Ti1 0.00828 0.02432 -0.00184
Ti2 0.00089 -0.00032 -0.00005
Ti3 0.00169 0.00128 -0.00212
Ti4 0.00052 -0.00051 0.00561
Ti5 0.00830 0.01925 0.00579
Ti6 0.01336 -0.00983 -0.00876
Ti7 0.00221 0.00145 -0.00427
Ti8 0.00087 0.00038 -0.00240
V1 0.00196 -0.00055 -0.00171
V2 -0.00301 0.00173 0.00185
Nb1 -0.00217 -0.00465 0.00380
Nb2 -0.01582 0.00368 0.00174
Ta1 0.00037 0.00867 -0.00466
Ta2 0.09457 0.03567 0.25442
```

### The modes' shifts

Each relaxed mode's eigenvector was applied to the two cells' dynamical matrices, which gives its frequency in each to first order and keeps the modes paired. The bulk modulus from the two cells is 0.6772/0.02400 = 28.2 GPa. For the highest mode the slope is (552.76 − 552.25)/0.6772 = 0.75 cm⁻¹ per GPa, and its Grüneisen parameter, the modulus times the slope over the frequency, is 28.2 × 0.75/552.5 = 0.04. An error bar is half the difference between the slopes from squeezing and from stretching, so it holds both the noise and the curvature.

| cm⁻¹ | Symmetry | Squeezed | Stretched | Slope (cm⁻¹ per GPa) | Grüneisen parameter | Kinetic energy and motion |
| --- | --- | --- | --- | --- | --- | --- |
| 58.27 | A | 59.74 | 56.97 | 4.08 ± 0.10 | 1.98 | S 54% |
| 64.48 | A | 65.12 | 63.86 | 1.86 ± 0.02 | 0.82 | S 42%, Cl 15% |
| 65.10 | A | 65.67 | 64.37 | 1.92 ± 0.31 | 0.83 | S 45%, Ta 33% |
| 67.22 | A | 68.15 | 66.25 | 2.81 ± 0.15 | 1.18 | Ta 40%, S 35% |
| 70.61 | A | 72.12 | 69.21 | 4.30 ± 0.01 | 1.72 | S 39%, Ti 36% |
| 74.27 | A | 74.87 | 73.70 | 1.73 ± 0.02 | 0.66 | S 40%, Ti 18%, Ta 16% |
| 74.77 | A | 76.98 | 72.67 | 6.36 ± 0.07 | 2.40 | S 41%, Cl 19% |
| 76.74 | A | 78.12 | 75.69 | 3.59 ± 0.34 | 1.32 | S 38%, Ti 36% |
| 77.71 | A | 79.03 | 76.58 | 3.61 ± 0.18 | 1.31 | S 42%, Ti 19%, Cl 16% |
| 82.71 | A | 83.66 | 82.02 | 2.42 ± 0.32 | 0.83 | S 32%, Cl 25%, Ti 23% |
| 84.16 | A | 85.73 | 82.43 | 4.87 ± 0.40 | 1.63 | S 46%, Cl 17% |
| 92.19 | A | 92.96 | 91.35 | 2.38 ± 0.19 | 0.73 | S 49%, Ti 19% |
| 93.20 | A | 94.65 | 91.69 | 4.38 ± 0.24 | 1.32 | S 43% |
| 94.09 | A | 95.11 | 93.20 | 2.83 ± 0.09 | 0.85 | S 45%, Ti 18%, Cl 17% |
| 97.39 | A | 99.35 | 95.73 | 5.34 ± 0.26 | 1.55 | S 33%, Ti 33%, Cl 18% |
| 100.64 | A | 101.74 | 99.36 | 3.51 ± 0.38 | 0.98 | S 50%, Cl 27% |
| 102.82 | A | 103.52 | 102.01 | 2.23 ± 0.26 | 0.61 | S 41%, Cl 22% |
| 105.86 | A | 106.74 | 104.81 | 2.85 ± 0.35 | 0.76 | Ti 36%, S 33%, Cl 15% |
| 107.95 | A | 109.15 | 106.86 | 3.37 ± 0.05 | 0.88 | S 53%, Cl 20% |
| 108.27 | A | 109.54 | 107.02 | 3.72 ± 0.09 | 0.97 | S 54%, Cl 20% |
| 109.40 | A | 110.78 | 108.14 | 3.90 ± 0.04 | 1.01 | S 41%, Cl 25%, Ti 18% |
| 112.11 | A | 113.12 | 110.83 | 3.37 ± 0.52 | 0.85 | S 47%, Ti 20% |
| 113.12 | A | 114.21 | 111.93 | 3.37 ± 0.27 | 0.84 | S 47%, Ti 17% |
| 116.49 | A | 117.62 | 115.53 | 3.08 ± 0.14 | 0.75 | S 37%, Ta 21% |
| 117.00 | A | 118.54 | 115.32 | 4.76 ± 0.38 | 1.15 | S 44%, Ti 24%, Cl 18% |
| 118.45 | A | 119.54 | 117.42 | 3.13 ± 0.02 | 0.75 | S 47%, Ti 26% |
| 120.55 | A | 121.66 | 119.52 | 3.16 ± 0.01 | 0.74 | S 46%, Ti 16%, Ta 15% |
| 122.11 | A | 123.89 | 120.35 | 5.22 ± 0.15 | 1.21 | S 45%, Cl 32% |
| 124.16 | A | 125.38 | 122.62 | 4.07 ± 0.63 | 0.93 | Cl 33%, S 28%, Ti 16% |
| 125.76 | A | 126.92 | 124.64 | 3.37 ± 0.05 | 0.76 | S 35%, Ta 22%, Cl 19% |
| 125.95 | A | 127.28 | 124.70 | 3.81 ± 0.02 | 0.85 | S 46%, Ta 25% |
| 128.74 | A | 131.33 | 126.14 | 7.66 ± 0.27 | 1.68 | S 60%, Cl 25% |
| 132.24 | A | 134.19 | 130.57 | 5.35 ± 0.23 | 1.14 | S 64% |
| 133.38 | A | 135.18 | 131.57 | 5.34 ± 0.19 | 1.13 | S 57% |
| 136.53 | A | 138.65 | 134.53 | 6.09 ± 0.04 | 1.26 | S 63% |
| 138.24 | A | 140.45 | 136.23 | 6.23 ± 0.09 | 1.27 | Cl 35%, S 34% |
| 141.27 | A | 142.96 | 139.58 | 5.00 ± 0.20 | 1.00 | S 40%, Cl 30%, Ti 16% |
| 141.72 | A | 143.37 | 139.95 | 5.05 ± 0.35 | 1.00 | S 47%, Cl 25%, Ti 19% |
| 143.28 | A | 145.25 | 141.34 | 5.78 ± 0.15 | 1.14 | S 52%, Ti 18%, Cl 16% |
| 143.63 | A | 145.25 | 141.90 | 4.94 ± 0.32 | 0.97 | S 43%, Cl 21% |
| 147.95 | A | 150.10 | 145.88 | 6.22 ± 0.11 | 1.19 | S 55% |
| 149.36 | A | 150.79 | 147.82 | 4.38 ± 0.33 | 0.83 | Cl 47%, S 27%, Ti 18% |
| 150.61 | A | 152.38 | 148.77 | 5.33 ± 0.31 | 1.00 | Cl 37%, S 30%, Ti 20% |
| 151.20 | A | 152.50 | 149.50 | 4.43 ± 0.75 | 0.83 | Cl 56%, S 22% |
| 154.31 | A | 155.80 | 152.87 | 4.33 ± 0.07 | 0.79 | Cl 71%, S 17% |
| 157.37 | A | 158.79 | 155.87 | 4.30 ± 0.27 | 0.77 | S 45%, Ti 17%, Cl 16% |
| 159.62 | A | 161.34 | 157.80 | 5.24 ± 0.33 | 0.93 | S 45%, Cl 22% |
| 163.54 | A | 164.46 | 162.33 | 3.14 ± 0.54 | 0.54 | Cl 44%, S 28% |
| 164.22 | A | 165.66 | 162.76 | 4.27 ± 0.19 | 0.73 | Cl 61%, S 22% |
| 165.62 | A | 167.01 | 164.23 | 4.10 ± 0.14 | 0.70 | S 42%, Cl 22%, Ti 20% |
| 166.16 | A | 167.71 | 164.71 | 4.44 ± 0.01 | 0.75 | S 41%, Cl 30% |
| 167.63 | A | 169.04 | 166.31 | 4.03 ± 0.01 | 0.68 | S 38%, Cl 33% |
| 168.98 | A | 170.56 | 167.14 | 5.06 ± 0.57 | 0.84 | Cl 51%, S 29% |
| 170.29 | A | 171.81 | 168.87 | 4.34 ± 0.01 | 0.72 | S 55% |
| 170.61 | A | 173.13 | 168.14 | 7.37 ± 0.20 | 1.22 | S 84% |
| 172.37 | A | 173.72 | 171.09 | 3.88 ± 0.04 | 0.63 | S 44%, Cl 24%, Ti 16% |
| 173.68 | A | 175.01 | 172.27 | 4.06 ± 0.26 | 0.66 | S 51%, Ti 26%, Cl 18% |
| 183.12 | A | 184.74 | 181.48 | 4.81 ± 0.18 | 0.74 | S 37%, Cl 31% |
| 186.63 | A | 188.23 | 185.03 | 4.72 ± 0.17 | 0.71 | S 62%, Cl 17% |
| 188.58 | A | 190.82 | 186.69 | 6.10 ± 0.29 | 0.91 | S 58%, Cl 20% |
| 189.44 | A | 192.06 | 187.23 | 7.13 ± 0.37 | 1.06 | S 70% |
| 191.03 | A | 192.73 | 189.40 | 4.91 ± 0.07 | 0.72 | S 54%, Cl 25% |
| 193.16 | A | 195.39 | 191.27 | 6.08 ± 0.27 | 0.89 | S 82% |
| 195.73 | A | 198.79 | 193.47 | 7.86 ± 0.90 | 1.13 | S 78% |
| 198.28 | A | 199.68 | 196.93 | 4.06 ± 0.07 | 0.58 | Cl 40%, S 35% |
| 200.42 | A | 202.41 | 198.80 | 5.33 ± 0.36 | 0.75 | S 60% |
| 202.21 | A | 203.87 | 200.69 | 4.70 ± 0.04 | 0.66 | Cl 55%, S 32% |
| 205.45 | A | 207.20 | 203.82 | 4.99 ± 0.02 | 0.69 | S 83% |
| 206.63 | A | 209.04 | 204.35 | 6.94 ± 0.06 | 0.95 | S 63%, Cl 22% |
| 207.66 | A | 209.22 | 205.91 | 4.89 ± 0.48 | 0.66 | S 57%, Cl 25% |
| 212.27 | A | 214.05 | 210.58 | 5.13 ± 0.04 | 0.68 | S 44%, Cl 41% |
| 213.92 | A | 215.48 | 212.03 | 5.08 ± 0.67 | 0.67 | S 87% |
| 215.39 | A | 217.16 | 213.71 | 5.09 ± 0.06 | 0.67 | S 47%, Cl 44% |
| 216.29 | A | 218.21 | 214.47 | 5.52 ± 0.05 | 0.72 | S 49%, Cl 40% |
| 219.23 | A | 220.92 | 217.07 | 5.69 ± 0.90 | 0.73 | S 47%, Cl 23% |
| 222.34 | A | 224.50 | 220.09 | 6.52 ± 0.36 | 0.83 | S 65%, Cl 23% |
| 223.59 | A | 225.66 | 221.59 | 6.02 ± 0.12 | 0.76 | S 51%, Cl 36% |
| 226.22 | A | 227.83 | 224.52 | 4.88 ± 0.30 | 0.61 | S 70%, Cl 20% |
| 228.26 | A | 230.33 | 226.20 | 6.10 ± 0.21 | 0.75 | S 71% |
| 230.88 | A | 233.04 | 228.93 | 6.08 ± 0.11 | 0.74 | S 59%, Cl 25% |
| 233.39 | A | 235.26 | 231.57 | 5.45 ± 0.11 | 0.66 | S 69%, Cl 16% |
| 235.25 | A | 237.27 | 233.41 | 5.69 ± 0.07 | 0.68 | S 72% |
| 236.52 | A | 238.29 | 234.87 | 5.04 ± 0.02 | 0.60 | S 66%, Cl 16% |
| 236.96 | A | 238.84 | 235.19 | 5.39 ± 0.03 | 0.64 | S 56%, Cl 26% |
| 237.42 | A | 239.57 | 235.38 | 6.19 ± 0.06 | 0.74 | S 64%, Cl 22% |
| 238.60 | A | 240.70 | 236.48 | 6.23 ± 0.24 | 0.74 | S 43%, Cl 36% |
| 239.63 | A | 241.92 | 237.47 | 6.57 ± 0.05 | 0.77 | S 66% |
| 239.82 | A | 241.87 | 237.77 | 6.05 ± 0.21 | 0.71 | S 58%, Cl 22% |
| 240.28 | A | 242.79 | 237.94 | 7.17 ± 0.02 | 0.84 | S 59%, V 18% |
| 242.38 | A | 244.39 | 240.45 | 5.82 ± 0.07 | 0.68 | S 71% |
| 245.54 | A | 247.73 | 243.46 | 6.31 ± 0.07 | 0.72 | S 70% |
| 247.65 | A | 249.59 | 245.72 | 5.72 ± 0.21 | 0.65 | S 69% |
| 248.59 | A | 250.61 | 246.57 | 5.97 ± 0.20 | 0.68 | S 66% |
| 248.77 | A | 250.54 | 247.03 | 5.18 ± 0.14 | 0.59 | S 76% |
| 250.24 | A | 252.27 | 248.27 | 5.90 ± 0.10 | 0.67 | S 69% |
| 251.35 | A | 253.64 | 249.17 | 6.60 ± 0.07 | 0.74 | S 67% |
| 252.69 | A | 254.85 | 250.49 | 6.44 ± 0.29 | 0.72 | S 69% |
| 253.95 | A | 256.01 | 251.87 | 6.11 ± 0.24 | 0.68 | S 77% |
| 255.99 | A | 258.02 | 254.03 | 5.89 ± 0.09 | 0.65 | S 69% |
| 257.73 | A | 259.86 | 255.83 | 5.95 ± 0.12 | 0.65 | S 74% |
| 259.09 | A | 261.28 | 257.11 | 6.15 ± 0.12 | 0.67 | S 70% |
| 260.29 | A | 262.35 | 258.36 | 5.90 ± 0.02 | 0.64 | S 70% |
| 261.41 | A | 263.41 | 259.42 | 5.89 ± 0.19 | 0.64 | S 73% |
| 264.73 | A | 266.53 | 262.97 | 5.25 ± 0.14 | 0.56 | S 72% |
| 266.31 | A | 270.56 | 263.01 | 11.14 ± 1.01 | 1.18 | S 54%, Ti 24% |
| 268.38 | A | 270.55 | 266.31 | 6.26 ± 0.06 | 0.66 | S 61%, V 16% |
| 269.15 | A | 271.02 | 267.20 | 5.64 ± 0.34 | 0.59 | S 55%, Ti 20% |
| 270.30 | A | 272.64 | 268.08 | 6.74 ± 0.06 | 0.70 | S 70% |
| 270.58 | A | 272.65 | 268.54 | 6.07 ± 0.19 | 0.63 | S 63% |
| 272.72 | A | 274.51 | 270.84 | 5.42 ± 0.33 | 0.56 | S 75% |
| 273.78 | A | 275.94 | 271.69 | 6.28 ± 0.11 | 0.65 | S 51%, Ti 27% |
| 274.61 | A | 277.02 | 272.25 | 7.05 ± 0.19 | 0.72 | S 71%, Ti 19% |
| 276.93 | A | 278.48 | 275.35 | 4.63 ± 0.22 | 0.47 | S 59%, Cl 17% |
| 278.45 | A | 280.06 | 276.89 | 4.68 ± 0.09 | 0.47 | S 72% |
| 280.62 | A | 282.02 | 279.25 | 4.09 ± 0.08 | 0.41 | S 75% |
| 283.53 | A | 285.63 | 281.43 | 6.20 ± 0.22 | 0.62 | S 33%, Ti 32%, Cl 22% |
| 284.02 | A | 285.65 | 282.36 | 4.86 ± 0.24 | 0.48 | S 37%, Cl 32%, Ti 23% |
| 287.38 | A | 289.98 | 284.96 | 7.42 ± 0.01 | 0.73 | S 65%, Ti 19% |
| 289.23 | A | 290.96 | 287.46 | 5.17 ± 0.24 | 0.50 | S 57%, Ti 27% |
| 291.50 | A | 293.94 | 289.02 | 7.27 ± 0.32 | 0.70 | S 46%, Ti 37% |
| 295.00 | A | 296.78 | 293.30 | 5.15 ± 0.08 | 0.49 | S 49%, Ti 40% |
| 297.23 | A | 299.38 | 295.12 | 6.29 ± 0.17 | 0.60 | S 52%, Ti 44% |
| 300.95 | A | 302.95 | 299.23 | 5.49 ± 0.22 | 0.51 | S 58%, Ti 29% |
| 302.83 | A | 304.71 | 300.97 | 5.52 ± 0.17 | 0.51 | S 62%, Ti 15% |
| 305.21 | A | 306.78 | 303.53 | 4.80 ± 0.35 | 0.44 | S 56%, Ti 30% |
| 306.86 | A | 309.02 | 304.70 | 6.38 ± 0.23 | 0.59 | S 56%, Ti 34% |
| 307.02 | A | 308.86 | 304.88 | 5.88 ± 0.68 | 0.54 | S 56%, Ti 33% |
| 307.74 | A | 309.86 | 305.69 | 6.16 ± 0.12 | 0.56 | S 50%, Ti 40% |
| 312.05 | A | 314.38 | 309.76 | 6.81 ± 0.19 | 0.62 | S 60%, Ti 17% |
| 315.93 | A | 318.16 | 313.74 | 6.53 ± 0.18 | 0.58 | S 64%, Ti 29% |
| 318.25 | A | 320.54 | 316.08 | 6.59 ± 0.05 | 0.58 | S 60%, Nb 19%, Ti 19% |
| 320.37 | A | 322.40 | 318.17 | 6.25 ± 0.47 | 0.55 | S 81% |
| 325.29 | A | 327.75 | 322.74 | 7.40 ± 0.40 | 0.64 | S 60%, Ti 33% |
| 326.79 | A | 329.22 | 324.35 | 7.18 ± 0.26 | 0.62 | S 64%, Ti 29% |
| 328.59 | A | 330.49 | 326.52 | 5.87 ± 0.45 | 0.50 | S 67%, Ti 24% |
| 329.64 | A | 331.39 | 327.82 | 5.28 ± 0.29 | 0.45 | S 66%, Ti 27% |
| 330.46 | A | 332.01 | 328.84 | 4.68 ± 0.25 | 0.40 | S 71% |
| 334.80 | A | 336.89 | 332.61 | 6.33 ± 0.38 | 0.53 | S 64%, Ti 30% |
| 336.75 | A | 338.75 | 334.75 | 5.90 ± 0.20 | 0.49 | S 68%, Ti 24% |
| 337.99 | A | 339.70 | 336.28 | 5.05 ± 0.18 | 0.42 | S 80% |
| 338.32 | A | 340.26 | 336.36 | 5.76 ± 0.23 | 0.48 | S 64%, Ti 29% |
| 341.00 | A | 342.93 | 339.12 | 5.63 ± 0.13 | 0.47 | S 77% |
| 345.95 | A | 347.92 | 343.95 | 5.85 ± 0.27 | 0.48 | S 71%, Ti 17% |
| 349.69 | A | 351.51 | 347.94 | 5.26 ± 0.08 | 0.42 | S 73%, Ti 21% |
| 354.54 | A | 356.50 | 352.53 | 5.86 ± 0.26 | 0.47 | S 73%, Ti 21% |
| 356.78 | A | 358.50 | 355.09 | 5.03 ± 0.14 | 0.40 | S 79% |
| 358.56 | A | 360.71 | 356.52 | 6.19 ± 0.06 | 0.49 | S 71%, Ti 22% |
| 361.81 | A | 364.51 | 359.23 | 7.79 ± 0.11 | 0.61 | S 82% |
| 367.27 | A | 369.26 | 365.42 | 5.67 ± 0.01 | 0.44 | S 78%, Ti 18% |
| 368.64 | A | 369.99 | 367.28 | 4.01 ± 0.14 | 0.31 | S 58%, Ti 39% |
| 381.60 | A | 382.82 | 380.38 | 3.61 ± 0.13 | 0.27 | S 49%, Ti 46% |
| 409.83 | A | 411.45 | 408.32 | 4.61 ± 0.01 | 0.32 | P 50%, S 48%; stretches P–S |
| 411.08 | A | 412.68 | 409.50 | 4.70 ± 0.14 | 0.32 | P 50%, S 48%; stretches P–S |
| 421.27 | A | 422.37 | 420.18 | 3.22 ± 0.11 | 0.22 | P 50%, S 48%; stretches P–S |
| 430.53 | A | 431.52 | 429.51 | 2.97 ± 0.14 | 0.19 | S 50%, P 47%; stretches P–S |
| 445.36 | A | 446.31 | 444.38 | 2.85 ± 0.15 | 0.18 | P 50%, S 49%; stretches P–S |
| 455.52 | A | 456.49 | 454.50 | 2.93 ± 0.18 | 0.18 | P 49%, S 49%; stretches P–S |
| 524.10 | A | 522.63 | 525.55 | -4.32 ± 0.12 | -0.23 | S 97%; stretches S–S |
| 532.46 | A | 531.84 | 533.03 | -1.75 ± 0.04 | -0.09 | S 99%; stretches S–S |
| 537.89 | A | 537.04 | 538.69 | -2.43 ± 0.03 | -0.13 | S 98%; stretches S–S |
| 538.36 | A | 537.65 | 539.01 | -2.01 ± 0.01 | -0.11 | S 99%; stretches S–S |
| 539.87 | A | 538.94 | 540.75 | -2.67 ± 0.04 | -0.14 | S 98%; stretches S–S |
| 544.84 | A | 544.28 | 545.35 | -1.59 ± 0.02 | -0.08 | S 99%; stretches S–S |
| 547.72 | A | 548.20 | 547.21 | 1.46 ± 0.09 | 0.08 | S 98%; stretches S–S |
| 552.51 | A | 552.76 | 552.25 | 0.75 ± 0.05 | 0.04 | S 98%; stretches S–S |

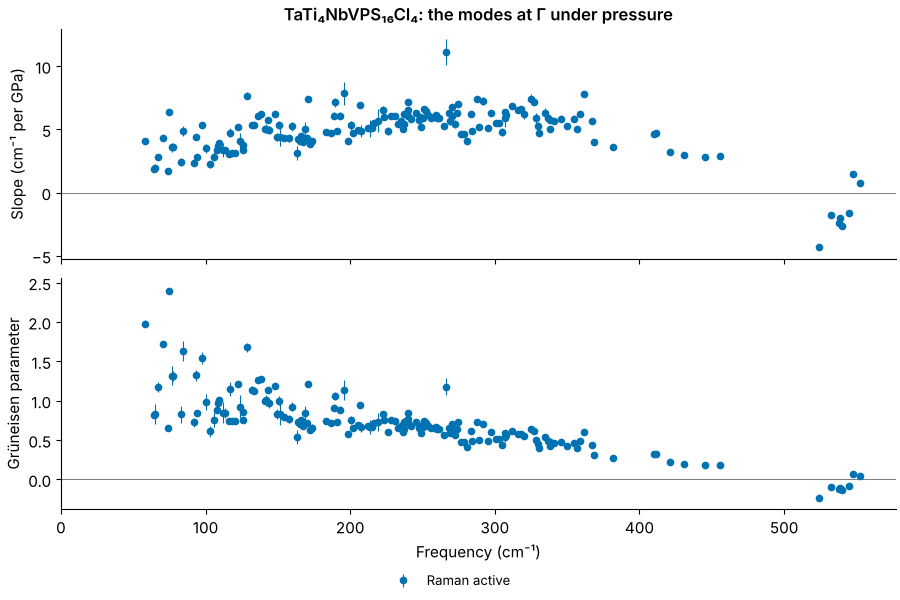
The slope with pressure (top) and the Grüneisen parameter (bottom) of each mode at Γ of ordering F1-1 (P1). An error bar is half the difference between the slopes from squeezing and from stretching.

The error bars are numerical, and rounded up. They leave out the functional's own error, which is usually the larger, and all effects of temperature.


```
Our DFT code, r²SCAN+rVV10+U with spin, the forces in the squeezed cell: 56 atoms (P1 at rest), 4×4×4 k-points, 500 eV, 85 s (median of 337 runs) on one NVIDIA GB200 GPU
Our DFT code, r²SCAN+rVV10+U with spin, the forces in the stretched cell: 56 atoms (P1 at rest), 4×4×4 k-points, 500 eV, 86 s (median of 337 runs) on one NVIDIA GB200 GPU
```

## Thermal expansion and heat capacity of polymorph F1

The phonons here are calculated in the learned interatomic potential that was used for the structure search.

A harmonic crystal doesn't expand. A real one does because its frequencies change with strain, so that straining it can lower the phonons' free energy at the cost of some elastic energy. Two routes are taken. The first expands to first order about the static structure, which gives every direction. The second finds the least of the free energy over several volumes, which also gives the bulk modulus against temperature, but it keeps the static shape of the cell at each volume. Neither includes the change of frequency that the phonons' own amplitudes bring.

Polymorph F1 is an ensemble of orderings. The values are for ordering F1-1 (Cm, 56 atoms) and ordering F1-9 (P1, 56 atoms), which stand for 92% and 8% of its weight at 300 K, each for itself and for any uncalculated orderings that are assigned to it. Its values are their averages with those weights, scaled to add up to one, at every temperature, and a spread is their weighted standard deviation. Each is a periodic ordering, so disorder within a crystal isn't included.

### Ordering F1-1

The ordering (Cm, 56 atoms) was taken from DFT and relaxed again in the learned potential, since phonons need a structure at rest in the forces that are used. Its volume went from 19.936 to 19.636 Å³ per atom, a change of −1.5%, and the furthest that an atom moved within the cell was 0.035 Å. The conventional cell is then a = 17.742, b = 13.560 and c = 10.190 Å, with α = 90.0°, β = 116.2° and γ = 90.0°.

The force constants come from moving each of the 56 atoms of the primitive cell by ±0.02 Å along three axes, in a supercell of 2184 atoms whose shortest repeat is 36.0 Å. On a mesh of 8×6×6 wave vectors, which avoids Γ, the frequencies reach 17.16 THz and average 7.60 THz. The lowest is 0.19 THz, so none is imaginary.

The mesh's modes are spread as follows, per atom of the crystal. Each mode is divided among the elements by their shares of its kinetic energy.

| Frequency (THz) | All | P | S | Cl | Ti | V | Nb | Ta |
| --- | --- | --- | --- | --- | --- | --- | --- | --- |
| 0.00 to 0.57 | 0.0021 | 0.0001 | 0.0009 | 0.0002 | 0.0003 | 0.0001 | 0.0002 | 0.0003 |
| 0.57 to 1.14 | 0.0198 | 0.0005 | 0.0085 | 0.0024 | 0.0030 | 0.0009 | 0.0014 | 0.0030 |
| 1.14 to 1.72 | 0.0464 | 0.0012 | 0.0202 | 0.0051 | 0.0068 | 0.0017 | 0.0032 | 0.0083 |
| 1.72 to 2.29 | 0.0595 | 0.0019 | 0.0257 | 0.0063 | 0.0075 | 0.0023 | 0.0037 | 0.0121 |
| 2.29 to 2.86 | 0.0818 | 0.0037 | 0.0334 | 0.0124 | 0.0103 | 0.0035 | 0.0042 | 0.0144 |
| 2.86 to 3.43 | 0.1679 | 0.0042 | 0.0825 | 0.0221 | 0.0280 | 0.0058 | 0.0068 | 0.0185 |
| 3.43 to 4.01 | 0.1658 | 0.0029 | 0.0731 | 0.0278 | 0.0339 | 0.0079 | 0.0080 | 0.0122 |
| 4.01 to 4.58 | 0.1874 | 0.0044 | 0.0867 | 0.0303 | 0.0342 | 0.0099 | 0.0129 | 0.0090 |
| 4.58 to 5.15 | 0.1483 | 0.0030 | 0.0549 | 0.0434 | 0.0273 | 0.0084 | 0.0089 | 0.0023 |
| 5.15 to 5.72 | 0.1383 | 0.0058 | 0.0496 | 0.0455 | 0.0190 | 0.0109 | 0.0058 | 0.0018 |
| 5.72 to 6.29 | 0.1225 | 0.0073 | 0.0525 | 0.0462 | 0.0120 | 0.0027 | 0.0014 | 0.0004 |
| 6.29 to 6.87 | 0.1462 | 0.0044 | 0.0712 | 0.0610 | 0.0065 | 0.0019 | 0.0009 | 0.0004 |
| 6.87 to 7.44 | 0.1825 | 0.0045 | 0.1136 | 0.0452 | 0.0100 | 0.0069 | 0.0011 | 0.0012 |
| 7.44 to 8.01 | 0.2019 | 0.0017 | 0.1578 | 0.0155 | 0.0087 | 0.0102 | 0.0023 | 0.0058 |
| 8.01 to 8.58 | 0.2231 | 0.0021 | 0.1620 | 0.0149 | 0.0199 | 0.0160 | 0.0047 | 0.0034 |
| 8.58 to 9.15 | 0.1600 | 0.0009 | 0.1132 | 0.0119 | 0.0210 | 0.0053 | 0.0021 | 0.0056 |
| 9.15 to 9.73 | 0.1753 | 0.0018 | 0.1004 | 0.0172 | 0.0429 | 0.0048 | 0.0048 | 0.0035 |
| 9.73 to 10.30 | 0.1710 | 0.0026 | 0.0947 | 0.0144 | 0.0410 | 0.0038 | 0.0126 | 0.0019 |
| 10.30 to 10.87 | 0.1393 | 0.0006 | 0.0877 | 0.0035 | 0.0313 | 0.0015 | 0.0134 | 0.0012 |
| 10.87 to 11.44 | 0.1126 | 0.0006 | 0.0752 | 0.0020 | 0.0287 | 0.0010 | 0.0037 | 0.0014 |
| 11.44 to 12.02 | 0.0625 | 0.0002 | 0.0380 | 0.0006 | 0.0185 | 0.0005 | 0.0044 | 0.0002 |
| 12.02 to 12.59 | 0.0149 | 0.0003 | 0.0085 | 0.0001 | 0.0056 | 0.0003 | 0.0000 | 0.0000 |
| 12.59 to 13.16 | 0.0565 | 0.0159 | 0.0297 | 0.0004 | 0.0100 | 0.0004 | 0.0001 | 0.0000 |
| 13.16 to 13.73 | 0.0357 | 0.0180 | 0.0170 | 0.0002 | 0.0004 | 0.0002 | 0.0001 | 0.0000 |
| 13.73 to 14.30 | 0.0357 | 0.0187 | 0.0165 | 0.0001 | 0.0003 | 0.0001 | 0.0001 | 0.0000 |
| 16.02 to 16.59 | 0.0438 | 0.0000 | 0.0431 | 0.0000 | 0.0006 | 0.0000 | 0.0000 | 0.0001 |
| 16.59 to 17.17 | 0.0991 | 0.0000 | 0.0979 | 0.0000 | 0.0007 | 0.0000 | 0.0003 | 0.0002 |

#### Heat capacity and entropy

With x = hν/kT, a mode adds k·x²eˣ/(eˣ − 1)² to the heat capacity, k[x/(eˣ − 1) − ln(1 − e⁻ˣ)] to the entropy, and hν/2 + kT ln(1 − e⁻ˣ) to the free energy. These are averaged over the mesh, and given per atom. The mean square frequency is 70.78 THz², which corresponds to a Debye temperature of (h/k)·√(5⟨ν²⟩/3) = 521 K.

| T (K) | Free energy (meV) | Energy (meV) | Entropy (k) | Cv (k) | Cv (J/(g K)) |
| --- | --- | --- | --- | --- | --- |
| 0 | 47.12 | 47.12 | 0.0000 | 0.0000 | 0.0000 |
| 30 | 47.08 | 47.24 | 0.0647 | 0.1597 | 0.0309 |
| 40 | 46.99 | 47.44 | 0.1287 | 0.2971 | 0.0575 |
| 50 | 46.85 | 47.76 | 0.2118 | 0.4562 | 0.0884 |
| 75 | 46.12 | 49.21 | 0.4777 | 0.8865 | 0.1717 |
| 100 | 44.76 | 51.56 | 0.7894 | 1.2901 | 0.2499 |
| 125 | 42.71 | 54.71 | 1.1146 | 1.6251 | 0.3148 |
| 150 | 39.96 | 58.51 | 1.4352 | 1.8889 | 0.3659 |
| 200 | 32.46 | 67.50 | 2.0327 | 2.2512 | 0.4360 |
| 250 | 22.54 | 77.71 | 2.5606 | 2.4713 | 0.4786 |
| 300 | 10.49 | 88.68 | 3.0244 | 2.6107 | 0.5056 |
| 350 | −3.44 | 100.14 | 3.4343 | 2.7031 | 0.5235 |
| 400 | −19.04 | 111.93 | 3.7996 | 2.7668 | 0.5359 |
| 450 | −36.13 | 123.96 | 4.1283 | 2.8125 | 0.5447 |
| 500 | −54.57 | 136.15 | 4.4265 | 2.8461 | 0.5512 |
| 600 | −95.03 | 160.89 | 4.9497 | 2.8913 | 0.5600 |
| 700 | −139.66 | 185.93 | 5.3977 | 2.9193 | 0.5654 |
| 800 | −187.90 | 211.17 | 5.7888 | 2.9378 | 0.5690 |
| 900 | −239.30 | 236.55 | 6.1356 | 2.9506 | 0.5715 |
| 1000 | −293.54 | 262.01 | 6.4469 | 2.9598 | 0.5733 |

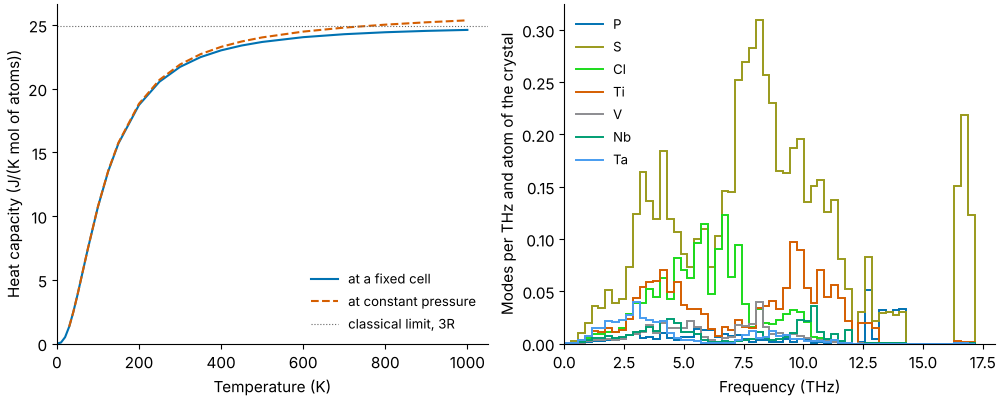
The lattice's heat capacity in ordering F1-1 (left), and the density of the phonons from which it comes, divided among the elements by their shares of each mode's kinetic energy (right).

#### Stiffness

The cell was strained by ±0.6% in each of the six Voigt directions, with shears as engineering strains, and its atoms were relaxed each time. x, y and z are the Cartesian axes in which the conventional cell's unit vectors are a = (−1.000, 0.000, 0.000), b = (0.000, 1.000, 0.000), c = (0.442, 0.000, −0.897). Stresses are in GPa, and positive in tension.

| Strain | xx | yy | zz | yz | xz | xy | Energy (meV/atom) | Largest shift (Å) |
| --- | --- | --- | --- | --- | --- | --- | --- | --- |
| +xx | 0.257 | 0.095 | 0.082 | 0.000 | 0.012 | 0.000 | 0.099 | 0.022 |
| −xx | −0.287 | −0.107 | −0.090 | 0.000 | −0.010 | 0.000 | 0.106 | 0.021 |
| +yy | 0.098 | 0.797 | 0.058 | 0.000 | 0.008 | 0.000 | 0.298 | 0.013 |
| −yy | −0.104 | −0.833 | −0.059 | 0.000 | −0.007 | 0.000 | 0.306 | 0.012 |
| +zz | 0.084 | 0.057 | 0.416 | 0.000 | 0.076 | 0.000 | 0.156 | 0.021 |
| −zz | −0.087 | −0.060 | −0.461 | 0.000 | −0.075 | 0.000 | 0.167 | 0.020 |
| +yz | −0.001 | 0.001 | 0.001 | 0.142 | 0.000 | 0.049 | 0.055 | 0.011 |
| −yz | −0.001 | 0.001 | 0.001 | −0.142 | 0.000 | −0.050 | 0.055 | 0.011 |
| +xz | 0.009 | 0.007 | 0.072 | 0.000 | 0.106 | 0.000 | 0.041 | 0.013 |
| −xz | −0.012 | −0.008 | −0.079 | 0.000 | −0.106 | 0.000 | 0.041 | 0.013 |
| +xy | −0.006 | −0.001 | −0.001 | 0.049 | 0.000 | 0.139 | 0.051 | 0.017 |
| −xy | −0.006 | −0.001 | −0.001 | −0.049 | 0.000 | −0.139 | 0.051 | 0.017 |

Each column of the stiffness is the difference between two such stresses over 0.012. So C₁₁ = (0.257 − (−0.287))/0.012 = 45.3 GPa. Making the matrix symmetric and giving it the relaxed structure's symmetry changes no entry by more than 0.1 GPa.

| C (GPa) | xx | yy | zz | yz | xz | xy |
| --- | --- | --- | --- | --- | --- | --- |
| xx | 45.3 | 16.8 | 14.3 | 0.0 | 1.8 | 0.0 |
| yy | 16.8 | 135.8 | 9.7 | 0.0 | 1.2 | 0.0 |
| zz | 14.3 | 9.7 | 73.1 | 0.0 | 12.6 | 0.0 |
| yz | 0.0 | 0.0 | 0.0 | 23.7 | 0.0 | 8.2 |
| xz | 1.8 | 1.2 | 12.6 | 0.0 | 17.6 | 0.0 |
| xy | 0.0 | 0.0 | 0.0 | 8.2 | 0.0 | 23.2 |

Its least eigenvalue is 14.8 GPa, so it resists every strain. Its inverse is the compliance S, and one over the sum of S's upper left nine entries is the static bulk modulus under even pressure, 30.2 GPa.

#### Grüneisen parameters

The force constants were calculated again in each of the twelve strained cells. A mode with eigenvector e and angular frequency ω then has γᵢ = −⟨e|∂D/∂εᵢ|e⟩/(2ω²) = −∂ln ω/∂εᵢ, where D is the dynamical matrix, and its volume parameter is the mean of γ along x, y and z. The optical modes at Γ are these. Each tensor is given the relaxed structure's symmetry, since a supercell can have less. Modes within 0.005 THz share their mean. No separate long-range electric term is added to the phonons, so the splitting of longitudinal from transverse optical modes is missing at Γ and rough near it.

| Mode | THz | Mostly | γ xx | γ yy | γ zz | γ volume |
| --- | --- | --- | --- | --- | --- | --- |
| 4 | 1.89 | S 56% | 1.59 | 1.03 | 2.22 | 1.61 |
| 5 | 2.14 | Ta 43% | 0.91 | 1.08 | 0.95 | 0.98 |
| 6 | 2.26 | S 44% | 1.04 | 0.87 | 0.94 | 0.95 |
| 7 | 2.32 | S 42% | 0.48 | 1.69 | 0.35 | 0.84 |
| 8 | 2.45 | S 45% | 1.02 | 0.41 | 0.42 | 0.62 |
| 9 | 2.45 | S 45% | 0.93 | 0.51 | 1.93 | 1.12 |
| 10 | 2.46 | S 38% | 0.93 | 0.51 | 1.93 | 1.12 |
| 11 | 2.51 | S 49% | 0.89 | 0.64 | 1.00 | 0.84 |
| 12 | 2.65 | S 29% | 0.84 | 0.93 | 0.07 | 0.61 |
| 13 | 2.76 | S 41% | 1.04 | 0.86 | 0.49 | 0.79 |
| 14 | 2.81 | S 49% | 0.44 | 0.33 | 1.06 | 0.61 |
| 15 | 3.03 | S 52% | 0.52 | 0.39 | 2.18 | 1.03 |
| 16 | 3.14 | S 49% | 0.38 | 0.54 | 1.54 | 0.82 |
| 17 | 3.15 | S 55% | 0.82 | −0.39 | 0.86 | 0.43 |
| 18 | 3.19 | S 38% | 0.36 | −0.11 | 1.59 | 0.61 |
| 19 | 3.21 | S 73% | 0.99 | −0.22 | 1.16 | 0.64 |
| 20 | 3.28 | S 39% | 0.49 | 0.10 | 2.37 | 0.98 |
| 21 | 3.33 | S 53% | 0.46 | −0.19 | 1.64 | 0.64 |
| 22 | 3.51 | S 47% | 0.76 | 0.16 | 1.22 | 0.71 |
| 23 | 3.57 | S 58% | 0.69 | 0.49 | 1.77 | 0.99 |
| 24 | 3.60 | S 47% | 0.68 | 0.64 | 1.11 | 0.81 |
| 25 | 3.66 | S 37% | 0.80 | 0.51 | 1.76 | 1.02 |
| 26 | 3.68 | Ta 34% | 0.67 | 0.61 | 1.30 | 0.86 |
| 27 | 3.75 | S 42% | 0.69 | 3.35 | 0.78 | 1.61 |
| 28 | 3.82 | S 28% | 0.35 | 0.50 | 1.65 | 0.84 |
| 29 | 3.93 | S 58% | 0.50 | 0.21 | 1.04 | 0.58 |
| 30 | 4.06 | S 50% | 0.62 | 0.75 | 1.23 | 0.87 |
| 31 | 4.06 | S 41% | 0.90 | −0.05 | 0.66 | 0.50 |
| 32 | 4.08 | S 40% | 1.04 | 0.24 | 0.73 | 0.67 |
| 33 | 4.15 | S 57% | 1.13 | 0.60 | 1.19 | 0.97 |
| 34 | 4.20 | Ti 33% | 0.47 | 0.35 | 1.28 | 0.70 |
| 35 | 4.25 | S 52% | 1.22 | 0.44 | 0.88 | 0.84 |
| 36 | 4.29 | S 59% | 0.61 | 0.64 | 1.53 | 0.93 |
| 37 | 4.30 | S 47% | 0.84 | 0.67 | 1.62 | 1.04 |
| 38 | 4.42 | S 50% | 0.71 | 0.94 | 0.57 | 0.74 |
| 39 | 4.42 | Cl 28% | 0.71 | 0.94 | 0.57 | 0.74 |
| 40 | 4.53 | S 44% | 0.84 | 0.31 | 0.62 | 0.59 |
| 41 | 4.60 | S 40% | 0.72 | 0.55 | 1.19 | 0.82 |
| 42 | 4.70 | S 35% | 0.55 | 0.86 | 1.56 | 0.99 |
| 43 | 4.78 | Ti 34% | 0.83 | 1.02 | 0.38 | 0.74 |
| 44 | 4.85 | S 46% | 0.94 | 1.03 | 0.91 | 0.96 |
| 45 | 4.88 | Cl 55% | 0.95 | 0.76 | 1.42 | 1.04 |
| 46 | 4.98 | S 35% | 0.96 | 0.67 | 0.47 | 0.70 |
| 47 | 4.99 | S 43% | 0.60 | 0.57 | 0.86 | 0.68 |
| 48 | 5.04 | S 40% | 0.75 | 0.24 | 0.52 | 0.50 |
| 49 | 5.13 | S 48% | 0.50 | 1.02 | 0.78 | 0.77 |
| 50 | 5.15 | S 36% | 0.87 | 0.59 | 1.25 | 0.90 |
| 51 | 5.34 | Cl 35% | 0.68 | 0.38 | 1.33 | 0.80 |
| 52 | 5.38 | Cl 32% | 0.27 | 1.19 | 0.46 | 0.64 |
| 53 | 5.44 | S 42% | 0.71 | 1.14 | 0.62 | 0.82 |
| 54 | 5.50 | Cl 38% | 0.26 | 1.36 | 0.26 | 0.63 |
| 55 | 5.62 | Cl 42% | 0.65 | 0.46 | 0.92 | 0.68 |
| 56 | 5.65 | S 52% | 0.71 | 0.77 | 0.92 | 0.80 |
| 57 | 5.65 | S 44% | 0.71 | 0.77 | 0.92 | 0.80 |
| 58 | 5.69 | Cl 56% | 0.56 | 0.79 | 0.76 | 0.70 |
| 59 | 5.72 | S 85% | 0.90 | 1.80 | 0.75 | 1.15 |
| 60 | 5.74 | Cl 69% | 0.34 | −0.01 | 1.79 | 0.71 |
| 61 | 5.80 | Cl 57% | 0.62 | 0.34 | 1.27 | 0.74 |
| 62 | 5.91 | S 91% | 0.95 | 1.73 | 0.76 | 1.15 |
| 63 | 6.14 | S 51% | 0.63 | 0.96 | 0.32 | 0.64 |
| 64 | 6.21 | Cl 50% | 0.43 | −0.13 | 0.13 | 0.15 |
| 65 | 6.34 | Cl 85% | 0.34 | 2.02 | −0.04 | 0.77 |
| 66 | 6.47 | S 82% | 0.37 | 0.56 | 1.03 | 0.66 |
| 67 | 6.53 | S 55% | 0.28 | 0.94 | 0.70 | 0.64 |
| 68 | 6.58 | Cl 51% | 0.37 | 1.57 | 0.50 | 0.81 |
| 69 | 6.63 | S 59% | 0.80 | 0.72 | 0.48 | 0.67 |
| 70 | 6.68 | Cl 84% | 0.30 | 2.75 | 0.06 | 1.04 |
| 71 | 6.69 | S 58% | 0.62 | 0.65 | 0.80 | 0.69 |
| 72 | 6.75 | S 65% | 0.58 | 1.11 | 0.61 | 0.77 |
| 73 | 6.85 | Cl 58% | 0.37 | 1.73 | 0.09 | 0.73 |
| 74 | 6.95 | S 75% | 0.30 | 1.04 | 0.96 | 0.77 |
| 75 | 7.04 | S 71% | 0.47 | 0.70 | 0.94 | 0.70 |
| 76 | 7.08 | S 76% | 0.47 | 1.26 | 0.26 | 0.66 |
| 77 | 7.24 | Cl 47% | 0.27 | 1.53 | 0.01 | 0.60 |
| 78 | 7.27 | S 60% | 0.51 | 1.25 | 0.67 | 0.81 |
| 79 | 7.28 | S 68% | 0.48 | 1.30 | 0.32 | 0.70 |
| 80 | 7.32 | S 55% | 0.38 | 1.42 | 0.56 | 0.79 |
| 81 | 7.38 | S 75% | 0.34 | 0.46 | 1.08 | 0.63 |
| 82 | 7.42 | S 55% | 0.44 | 1.52 | 0.45 | 0.80 |
| 83 | 7.50 | S 83% | 0.62 | 1.50 | 0.70 | 0.94 |
| 84 | 7.56 | S 85% | 0.50 | 1.42 | 0.64 | 0.85 |
| 85 | 7.60 | S 73% | 0.50 | 0.69 | 1.34 | 0.84 |
| 86 | 7.61 | S 80% | 0.36 | 1.37 | 0.41 | 0.72 |
| 87 | 7.62 | S 81% | 0.40 | 1.13 | 0.40 | 0.64 |
| 88 | 7.70 | S 75% | 0.57 | 0.80 | 1.13 | 0.83 |
| 89 | 7.74 | S 86% | 0.47 | 1.36 | 0.23 | 0.69 |
| 90 | 7.81 | S 89% | 0.49 | 2.03 | 0.46 | 1.00 |
| 91 | 7.84 | S 75% | 0.42 | 1.23 | 0.44 | 0.70 |
| 92 | 7.91 | S 75% | 0.61 | 1.01 | 1.26 | 0.96 |
| 93 | 7.94 | S 87% | 0.54 | 1.58 | 0.48 | 0.87 |
| 94 | 7.99 | S 74% | 0.83 | 1.43 | 0.38 | 0.88 |
| 95 | 8.02 | S 50% | 0.65 | 1.33 | 0.34 | 0.78 |
| 96 | 8.04 | S 67% | 0.48 | 1.30 | 0.54 | 0.78 |
| 97 | 8.09 | S 82% | 0.57 | 1.33 | 0.54 | 0.81 |
| 98 | 8.13 | S 81% | 0.38 | 1.41 | 0.27 | 0.69 |
| 99 | 8.23 | S 59% | 0.45 | 1.45 | 0.27 | 0.72 |
| 100 | 8.27 | S 75% | 0.39 | 1.40 | 0.17 | 0.65 |
| 101 | 8.27 | S 89% | 0.39 | 1.40 | 0.17 | 0.65 |
| 102 | 8.36 | S 61% | 0.17 | 1.01 | 0.23 | 0.47 |
| 103 | 8.44 | S 64% | 0.36 | 1.04 | 0.44 | 0.61 |
| 104 | 8.46 | S 64% | 0.48 | 1.13 | 0.42 | 0.68 |
| 105 | 8.47 | S 68% | 0.48 | 1.13 | 0.42 | 0.68 |
| 106 | 8.52 | S 72% | 0.46 | 1.58 | 0.36 | 0.80 |
| 107 | 8.56 | S 86% | 0.38 | 2.13 | 0.33 | 0.95 |
| 108 | 8.67 | S 75% | 0.44 | 0.97 | 0.52 | 0.64 |
| 109 | 8.72 | S 81% | 0.36 | 0.97 | 0.21 | 0.52 |
| 110 | 8.83 | S 72% | 0.40 | 1.20 | 0.33 | 0.64 |
| 111 | 8.84 | S 82% | 0.40 | 1.20 | 0.33 | 0.64 |
| 112 | 8.89 | S 73% | 0.49 | 1.38 | 0.28 | 0.71 |
| 113 | 8.92 | S 69% | 0.38 | 1.12 | 0.65 | 0.72 |
| 114 | 9.11 | S 75% | 0.34 | 1.47 | 0.28 | 0.70 |
| 115 | 9.13 | S 54% | 0.43 | 1.23 | 0.40 | 0.69 |
| 116 | 9.21 | S 69% | 0.45 | 0.94 | 0.28 | 0.56 |
| 117 | 9.31 | S 48% | 0.37 | 0.93 | 0.41 | 0.57 |
| 118 | 9.34 | S 62% | 0.36 | 0.68 | 0.45 | 0.50 |
| 119 | 9.39 | S 64% | 0.27 | 0.73 | 0.27 | 0.42 |
| 120 | 9.52 | S 55% | 0.37 | 1.54 | 0.25 | 0.72 |
| 121 | 9.54 | S 60% | 0.33 | 0.65 | 0.52 | 0.50 |
| 122 | 9.57 | S 51% | 0.42 | 1.46 | 0.26 | 0.71 |
| 123 | 9.63 | S 58% | 0.34 | 1.14 | 0.33 | 0.60 |
| 124 | 9.71 | S 61% | 0.23 | 0.94 | 0.28 | 0.48 |
| 125 | 9.75 | S 55% | 0.43 | 1.07 | 0.41 | 0.63 |
| 126 | 9.79 | S 45% | 0.37 | 0.91 | 0.46 | 0.58 |
| 127 | 9.84 | S 52% | 0.43 | 1.16 | 0.41 | 0.67 |
| 128 | 9.88 | S 67% | 0.28 | 0.87 | 0.73 | 0.63 |
| 129 | 9.95 | S 41% | 0.33 | 0.79 | 0.59 | 0.57 |
| 130 | 9.97 | S 45% | 0.32 | 0.71 | 0.43 | 0.49 |
| 131 | 10.01 | S 57% | 0.40 | 0.51 | 0.86 | 0.59 |
| 132 | 10.02 | S 49% | 0.35 | 0.82 | 0.45 | 0.54 |
| 133 | 10.11 | S 69% | 0.17 | 0.87 | 0.42 | 0.48 |
| 134 | 10.27 | S 59% | 0.48 | 0.95 | 0.53 | 0.65 |
| 135 | 10.31 | S 69% | 0.36 | 0.79 | 0.49 | 0.55 |
| 136 | 10.35 | S 56% | 0.34 | 1.21 | 0.25 | 0.60 |
| 137 | 10.40 | S 53% | 0.32 | 0.59 | 0.47 | 0.46 |
| 138 | 10.42 | S 68% | 0.47 | 1.22 | 0.36 | 0.68 |
| 139 | 10.63 | S 64% | 0.35 | 0.56 | 1.04 | 0.65 |
| 140 | 10.74 | S 62% | 0.37 | 1.19 | 0.53 | 0.70 |
| 141 | 10.76 | S 67% | 0.32 | 0.69 | 0.87 | 0.63 |
| 142 | 10.80 | S 67% | 0.38 | 0.18 | 1.55 | 0.70 |
| 143 | 10.85 | S 54% | 0.32 | 1.18 | 0.30 | 0.60 |
| 144 | 11.01 | S 77% | 0.21 | 0.34 | 1.51 | 0.69 |
| 145 | 11.12 | S 73% | 0.17 | 0.41 | 0.81 | 0.46 |
| 146 | 11.17 | S 63% | 0.21 | 0.57 | 0.63 | 0.47 |
| 147 | 11.20 | S 67% | 0.36 | 0.43 | 1.08 | 0.62 |
| 148 | 11.28 | S 67% | 0.24 | 0.49 | 0.91 | 0.55 |
| 149 | 11.42 | S 57% | 0.35 | 1.37 | 0.26 | 0.66 |
| 150 | 11.55 | S 70% | 0.25 | 0.51 | 0.91 | 0.56 |
| 151 | 11.68 | S 56% | 0.22 | 0.88 | 0.11 | 0.40 |
| 152 | 11.93 | S 58% | 0.24 | 0.79 | 0.19 | 0.40 |
| 153 | 12.43 | S 58% | 0.24 | 0.68 | 0.07 | 0.33 |
| 154 | 12.70 | S 53% | −0.02 | −0.25 | 1.37 | 0.36 |
| 155 | 12.72 | S 53% | 0.01 | −0.03 | 1.08 | 0.35 |
| 156 | 12.96 | S 51% | 0.12 | 0.63 | 0.27 | 0.34 |
| 157 | 13.39 | P 52% | 0.04 | 1.02 | −0.08 | 0.32 |
| 158 | 13.67 | P 49% | 0.04 | 1.14 | −0.09 | 0.36 |
| 159 | 13.98 | P 53% | 0.02 | 0.99 | −0.13 | 0.30 |
| 160 | 14.20 | P 51% | 0.03 | 1.08 | −0.16 | 0.31 |
| 161 | 16.53 | S 99% | 0.02 | −0.08 | 0.04 | −0.01 |
| 162 | 16.55 | S 97% | 0.08 | 0.08 | −0.12 | 0.02 |
| 163 | 16.63 | S 99% | 0.01 | −0.04 | 0.02 | 0.00 |
| 164 | 16.71 | S 99% | 0.00 | −0.03 | 0.04 | 0.01 |
| 165 | 16.75 | S 99% | 0.11 | −0.04 | −0.23 | −0.05 |
| 166 | 16.86 | S 98% | 0.00 | 0.01 | 0.04 | 0.02 |
| 167 | 17.06 | S 99% | 0.07 | −0.02 | 0.08 | 0.04 |
| 168 | 17.16 | S 98% | 0.07 | 0.02 | 0.04 | 0.04 |

Over the whole mesh, with the branches numbered by frequency at each wave vector:

| Branch | Range (THz) | Mean γ | Its standard deviation | Heat capacity at 300 K (k) | Mostly |
| --- | --- | --- | --- | --- | --- |
| 1 | 0.19 to 1.33 | 2.95 | 0.77 | 0.998 | S 43% |
| 2 | 0.22 to 1.47 | 2.37 | 0.94 | 0.997 | S 43% |
| 3 | 0.33 to 1.63 | 2.45 | 1.03 | 0.996 | S 43% |
| 4 | 1.44 to 1.90 | 1.61 | 0.41 | 0.994 | S 46% |
| 5 | 1.62 to 2.20 | 1.44 | 0.45 | 0.993 | S 43% |
| 6 | 1.74 to 2.33 | 1.22 | 0.29 | 0.992 | S 43% |
| 7 | 1.95 to 2.43 | 1.13 | 0.32 | 0.990 | S 43% |
| 8 | 2.16 to 2.50 | 1.01 | 0.23 | 0.988 | S 38% |
| 9 | 2.42 to 2.61 | 1.02 | 0.43 | 0.987 | S 39% |
| 10 | 2.47 to 2.80 | 0.99 | 0.33 | 0.985 | S 40% |
| 11 | 2.52 to 2.92 | 0.95 | 0.22 | 0.984 | S 46% |
| 12 | 2.63 to 2.97 | 0.87 | 0.20 | 0.983 | S 42% |
| 13 | 2.74 to 3.02 | 0.98 | 0.19 | 0.982 | S 42% |
| 14 | 2.82 to 3.06 | 0.98 | 0.20 | 0.981 | S 42% |
| 15 | 2.92 to 3.11 | 1.04 | 0.14 | 0.980 | S 48% |
| 16 | 3.02 to 3.17 | 0.94 | 0.14 | 0.980 | S 45% |
| 17 | 3.08 to 3.24 | 0.86 | 0.17 | 0.979 | S 49% |
| 18 | 3.14 to 3.29 | 0.89 | 0.24 | 0.978 | S 51% |
| 19 | 3.22 to 3.34 | 0.91 | 0.19 | 0.977 | S 55% |
| 20 | 3.28 to 3.41 | 0.88 | 0.12 | 0.977 | S 55% |
| 21 | 3.33 to 3.45 | 0.88 | 0.12 | 0.976 | S 54% |
| 22 | 3.40 to 3.53 | 0.86 | 0.17 | 0.975 | S 50% |
| 23 | 3.45 to 3.58 | 0.92 | 0.19 | 0.974 | S 46% |
| 24 | 3.53 to 3.65 | 0.99 | 0.13 | 0.973 | S 44% |
| 25 | 3.57 to 3.68 | 0.93 | 0.13 | 0.972 | S 40% |
| 26 | 3.63 to 3.71 | 0.95 | 0.18 | 0.972 | S 42% |
| 27 | 3.69 to 3.82 | 0.89 | 0.17 | 0.971 | S 44% |
| 28 | 3.75 to 3.87 | 0.86 | 0.14 | 0.970 | S 47% |
| 29 | 3.82 to 3.97 | 0.70 | 0.10 | 0.968 | S 44% |
| 30 | 3.91 to 4.06 | 0.75 | 0.10 | 0.967 | S 42% |
| 31 | 3.96 to 4.08 | 0.77 | 0.13 | 0.966 | S 46% |
| 32 | 4.00 to 4.12 | 0.75 | 0.08 | 0.965 | S 47% |
| 33 | 4.04 to 4.16 | 0.77 | 0.09 | 0.965 | S 49% |
| 34 | 4.06 to 4.21 | 0.77 | 0.07 | 0.964 | S 47% |
| 35 | 4.16 to 4.27 | 0.82 | 0.07 | 0.963 | S 49% |
| 36 | 4.18 to 4.34 | 0.80 | 0.08 | 0.963 | S 46% |
| 37 | 4.23 to 4.37 | 0.78 | 0.10 | 0.962 | S 44% |
| 38 | 4.26 to 4.46 | 0.81 | 0.08 | 0.961 | S 44% |
| 39 | 4.29 to 4.49 | 0.81 | 0.10 | 0.960 | S 44% |
| 40 | 4.38 to 4.58 | 0.79 | 0.09 | 0.958 | S 46% |
| 41 | 4.45 to 4.65 | 0.81 | 0.10 | 0.957 | S 44% |
| 42 | 4.51 to 4.75 | 0.81 | 0.12 | 0.956 | S 41% |
| 43 | 4.59 to 4.82 | 0.75 | 0.08 | 0.955 | S 40% |
| 44 | 4.62 to 4.87 | 0.80 | 0.12 | 0.953 | S 37% |
| 45 | 4.71 to 4.93 | 0.80 | 0.10 | 0.952 | S 34% |
| 46 | 4.78 to 5.00 | 0.68 | 0.09 | 0.951 | S 34% |
| 47 | 4.88 to 5.01 | 0.71 | 0.06 | 0.950 | S 38% |
| 48 | 4.90 to 5.06 | 0.70 | 0.06 | 0.949 | S 40% |
| 49 | 5.04 to 5.17 | 0.76 | 0.07 | 0.947 | S 37% |
| 50 | 5.10 to 5.24 | 0.83 | 0.08 | 0.945 | Cl 43% |
| 51 | 5.13 to 5.33 | 0.79 | 0.09 | 0.944 | S 35% |
| 52 | 5.30 to 5.41 | 0.67 | 0.08 | 0.941 | S 35% |
| 53 | 5.34 to 5.48 | 0.76 | 0.08 | 0.940 | S 42% |
| 54 | 5.46 to 5.54 | 0.85 | 0.16 | 0.938 | Cl 36% |
| 55 | 5.54 to 5.63 | 0.77 | 0.08 | 0.936 | Cl 43% |
| 56 | 5.61 to 5.69 | 0.77 | 0.09 | 0.934 | S 38% |
| 57 | 5.63 to 5.74 | 0.71 | 0.07 | 0.934 | Cl 38% |
| 58 | 5.69 to 5.79 | 0.74 | 0.07 | 0.933 | Cl 53% |
| 59 | 5.72 to 5.91 | 0.67 | 0.21 | 0.931 | Cl 44% |
| 60 | 5.73 to 5.93 | 0.67 | 0.20 | 0.931 | Cl 43% |
| 61 | 5.80 to 6.02 | 0.80 | 0.24 | 0.928 | S 48% |
| 62 | 5.91 to 6.10 | 0.79 | 0.26 | 0.926 | S 59% |
| 63 | 6.08 to 6.18 | 0.58 | 0.28 | 0.924 | S 47% |
| 64 | 6.14 to 6.34 | 0.70 | 0.29 | 0.922 | S 50% |
| 65 | 6.31 to 6.38 | 0.83 | 0.09 | 0.918 | Cl 75% |
| 66 | 6.43 to 6.49 | 0.72 | 0.06 | 0.916 | S 74% |
| 67 | 6.48 to 6.59 | 0.80 | 0.12 | 0.914 | S 46% |
| 68 | 6.55 to 6.64 | 0.80 | 0.06 | 0.912 | S 56% |
| 69 | 6.60 to 6.70 | 0.80 | 0.08 | 0.911 | S 47% |
| 70 | 6.68 to 6.77 | 0.85 | 0.11 | 0.909 | S 49% |
| 71 | 6.69 to 6.80 | 0.74 | 0.03 | 0.908 | S 49% |
| 72 | 6.73 to 6.86 | 0.80 | 0.05 | 0.907 | S 47% |
| 73 | 6.86 to 6.98 | 0.80 | 0.04 | 0.904 | S 50% |
| 74 | 6.95 to 7.03 | 0.84 | 0.04 | 0.902 | S 66% |
| 75 | 7.04 to 7.10 | 0.79 | 0.04 | 0.900 | S 64% |
| 76 | 7.06 to 7.16 | 0.72 | 0.03 | 0.898 | S 66% |
| 77 | 7.16 to 7.26 | 0.71 | 0.06 | 0.896 | S 59% |
| 78 | 7.22 to 7.29 | 0.77 | 0.05 | 0.895 | S 65% |
| 79 | 7.27 to 7.32 | 0.72 | 0.07 | 0.894 | S 62% |
| 80 | 7.29 to 7.36 | 0.71 | 0.04 | 0.893 | S 57% |
| 81 | 7.34 to 7.40 | 0.70 | 0.07 | 0.892 | S 69% |
| 82 | 7.37 to 7.45 | 0.73 | 0.06 | 0.891 | S 67% |
| 83 | 7.42 to 7.50 | 0.77 | 0.07 | 0.890 | S 62% |
| 84 | 7.48 to 7.56 | 0.79 | 0.05 | 0.887 | S 73% |
| 85 | 7.56 to 7.62 | 0.64 | 0.04 | 0.886 | S 81% |
| 86 | 7.60 to 7.65 | 0.69 | 0.04 | 0.885 | S 79% |
| 87 | 7.62 to 7.71 | 0.71 | 0.06 | 0.884 | S 78% |
| 88 | 7.68 to 7.73 | 0.78 | 0.03 | 0.882 | S 78% |
| 89 | 7.72 to 7.76 | 0.65 | 0.05 | 0.881 | S 84% |
| 90 | 7.77 to 7.85 | 0.79 | 0.08 | 0.879 | S 81% |
| 91 | 7.81 to 7.88 | 0.77 | 0.12 | 0.878 | S 81% |
| 92 | 7.88 to 7.95 | 0.87 | 0.06 | 0.876 | S 80% |
| 93 | 7.94 to 8.00 | 0.82 | 0.04 | 0.875 | S 82% |
| 94 | 7.97 to 8.05 | 0.81 | 0.03 | 0.874 | S 69% |
| 95 | 8.01 to 8.09 | 0.79 | 0.03 | 0.873 | S 66% |
| 96 | 8.01 to 8.13 | 0.82 | 0.05 | 0.872 | S 75% |
| 97 | 8.06 to 8.15 | 0.78 | 0.05 | 0.871 | S 76% |
| 98 | 8.12 to 8.17 | 0.77 | 0.05 | 0.870 | S 66% |
| 99 | 8.18 to 8.24 | 0.73 | 0.06 | 0.868 | S 71% |
| 100 | 8.24 to 8.29 | 0.65 | 0.07 | 0.866 | S 74% |
| 101 | 8.27 to 8.33 | 0.70 | 0.06 | 0.865 | S 74% |
| 102 | 8.29 to 8.37 | 0.71 | 0.07 | 0.864 | S 74% |
| 103 | 8.35 to 8.44 | 0.75 | 0.06 | 0.863 | S 72% |
| 104 | 8.37 to 8.48 | 0.77 | 0.05 | 0.861 | S 73% |
| 105 | 8.47 to 8.56 | 0.73 | 0.09 | 0.859 | S 80% |
| 106 | 8.52 to 8.58 | 0.71 | 0.05 | 0.858 | S 74% |
| 107 | 8.56 to 8.65 | 0.70 | 0.06 | 0.856 | S 75% |
| 108 | 8.65 to 8.72 | 0.69 | 0.04 | 0.854 | S 70% |
| 109 | 8.70 to 8.76 | 0.62 | 0.07 | 0.852 | S 74% |
| 110 | 8.76 to 8.85 | 0.67 | 0.04 | 0.850 | S 71% |
| 111 | 8.82 to 8.88 | 0.66 | 0.04 | 0.849 | S 76% |
| 112 | 8.86 to 8.90 | 0.69 | 0.05 | 0.848 | S 74% |
| 113 | 8.89 to 9.06 | 0.72 | 0.07 | 0.845 | S 75% |
| 114 | 8.94 to 9.12 | 0.66 | 0.03 | 0.843 | S 71% |
| 115 | 9.09 to 9.15 | 0.63 | 0.02 | 0.840 | S 52% |
| 116 | 9.19 to 9.25 | 0.58 | 0.01 | 0.837 | S 64% |
| 117 | 9.21 to 9.32 | 0.60 | 0.02 | 0.835 | S 57% |
| 118 | 9.32 to 9.39 | 0.50 | 0.06 | 0.833 | S 59% |
| 119 | 9.35 to 9.47 | 0.53 | 0.07 | 0.831 | S 60% |
| 120 | 9.40 to 9.52 | 0.62 | 0.08 | 0.829 | S 58% |
| 121 | 9.49 to 9.56 | 0.61 | 0.06 | 0.827 | S 53% |
| 122 | 9.55 to 9.62 | 0.61 | 0.06 | 0.825 | S 53% |
| 123 | 9.61 to 9.67 | 0.60 | 0.03 | 0.823 | S 56% |
| 124 | 9.66 to 9.71 | 0.60 | 0.04 | 0.822 | S 58% |
| 125 | 9.70 to 9.75 | 0.58 | 0.05 | 0.821 | S 55% |
| 126 | 9.75 to 9.80 | 0.55 | 0.03 | 0.819 | S 52% |
| 127 | 9.82 to 9.87 | 0.61 | 0.03 | 0.817 | S 60% |
| 128 | 9.86 to 9.90 | 0.60 | 0.03 | 0.815 | S 52% |
| 129 | 9.88 to 9.95 | 0.56 | 0.04 | 0.814 | S 55% |
| 130 | 9.94 to 10.00 | 0.54 | 0.04 | 0.812 | S 57% |
| 131 | 9.98 to 10.04 | 0.54 | 0.04 | 0.811 | S 58% |
| 132 | 10.02 to 10.10 | 0.52 | 0.02 | 0.809 | S 54% |
| 133 | 10.09 to 10.17 | 0.55 | 0.04 | 0.807 | S 52% |
| 134 | 10.23 to 10.29 | 0.62 | 0.04 | 0.803 | S 58% |
| 135 | 10.28 to 10.32 | 0.57 | 0.02 | 0.801 | S 62% |
| 136 | 10.32 to 10.36 | 0.58 | 0.02 | 0.800 | S 63% |
| 137 | 10.36 to 10.40 | 0.54 | 0.05 | 0.799 | S 63% |
| 138 | 10.40 to 10.43 | 0.58 | 0.08 | 0.798 | S 63% |
| 139 | 10.56 to 10.66 | 0.63 | 0.01 | 0.791 | S 63% |
| 140 | 10.67 to 10.75 | 0.67 | 0.04 | 0.787 | S 66% |
| 141 | 10.75 to 10.82 | 0.70 | 0.04 | 0.785 | S 68% |
| 142 | 10.80 to 10.86 | 0.64 | 0.03 | 0.783 | S 55% |
| 143 | 10.85 to 10.99 | 0.62 | 0.03 | 0.780 | S 59% |
| 144 | 11.00 to 11.05 | 0.56 | 0.09 | 0.777 | S 73% |
| 145 | 11.04 to 11.14 | 0.59 | 0.09 | 0.775 | S 72% |
| 146 | 11.14 to 11.20 | 0.63 | 0.06 | 0.771 | S 70% |
| 147 | 11.19 to 11.25 | 0.59 | 0.03 | 0.770 | S 68% |
| 148 | 11.23 to 11.33 | 0.55 | 0.07 | 0.767 | S 61% |
| 149 | 11.39 to 11.57 | 0.53 | 0.09 | 0.762 | S 57% |
| 150 | 11.49 to 11.64 | 0.50 | 0.03 | 0.758 | S 65% |
| 151 | 11.65 to 11.84 | 0.47 | 0.03 | 0.752 | S 60% |
| 152 | 11.76 to 11.95 | 0.39 | 0.01 | 0.747 | S 59% |
| 153 | 12.43 to 12.63 | 0.34 | 0.01 | 0.723 | S 57% |
| 154 | 12.65 to 12.71 | 0.35 | 0.01 | 0.717 | S 53% |
| 155 | 12.70 to 12.78 | 0.36 | 0.01 | 0.716 | S 53% |
| 156 | 12.79 to 13.06 | 0.34 | 0.01 | 0.709 | S 52% |
| 157 | 13.39 to 13.43 | 0.33 | 0.00 | 0.691 | P 52% |
| 158 | 13.65 to 13.68 | 0.35 | 0.01 | 0.681 | P 49% |
| 159 | 13.97 to 14.02 | 0.31 | 0.01 | 0.669 | P 53% |
| 160 | 14.18 to 14.21 | 0.31 | 0.00 | 0.662 | P 51% |
| 161 | 16.52 to 16.54 | −0.01 | 0.01 | 0.576 | S 99% |
| 162 | 16.54 to 16.55 | 0.01 | 0.01 | 0.575 | S 98% |
| 163 | 16.58 to 16.63 | 0.00 | 0.00 | 0.573 | S 99% |
| 164 | 16.70 to 16.75 | −0.02 | 0.02 | 0.568 | S 99% |
| 165 | 16.75 to 16.80 | −0.02 | 0.03 | 0.567 | S 99% |
| 166 | 16.81 to 16.88 | 0.01 | 0.00 | 0.564 | S 99% |
| 167 | 17.06 to 17.11 | 0.04 | 0.00 | 0.556 | S 99% |
| 168 | 17.12 to 17.16 | 0.04 | 0.00 | 0.553 | S 98% |

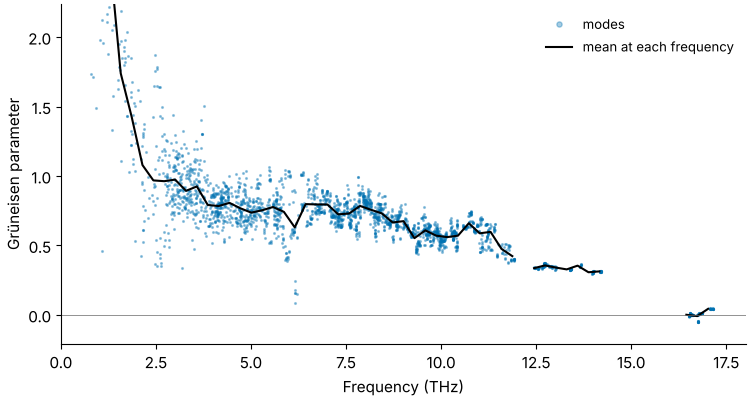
The volume Grüneisen parameters of 2,500 modes of ordering F1-1 picked at random from the mesh, of which 18 lie outside the plot. A positive one softens as the crystal swells. Modes with a negative one hold 1.1% of the heat capacity at 300 K.

#### Expansion to first order

Warming at a fixed cell builds up a thermal pressure, positive in compression, whose slope with temperature is Σ c·γᵢ/V over the modes, where c is a mode's heat capacity. Letting the cell yield turns that into α = S·Σ c·γ/V. At 300 K, Cv = 2.6107 k per atom and V = 19.636 Å³ per atom, so Cv/V = 1.8357 MPa/K.

| Direction | γ, weighted by heat capacity | Thermal pressure's slope (MPa/K) | α (10⁻⁶/K) |
| --- | --- | --- | --- |
| xx | 0.575 | 1.056 | 14.92 |
| yy | 0.928 | 1.703 | 9.60 |
| zz | 0.764 | 1.402 | 15.83 |
| yz | 0.000 | 0.000 | 0.00 |
| xz | 0.082 | 0.150 | −4.97 |
| xy | 0.000 | 0.000 | 0.00 |

The first three add up to a volume coefficient of 40.4×10⁻⁶/K, and the shears are engineering strains. The tensor's principal values are 9.6, 12.8, 17.9×10⁻⁶/K. Zero-point motion alone swells the static cell by 0.61% in volume. The heat capacity at constant pressure adds T·V·α·C·α, which is 0.0228 k per atom at 300 K.

| T (K) | γ = αBV/Cv | α along a (10⁻⁶/K) | along b | along c | α volume | Volume over the static one (%) | Cp (J/(K mol of atoms)) |
| --- | --- | --- | --- | --- | --- | --- | --- |
| 30 | 1.611 | 3.03 | 0.33 | 4.12 | 6.00 | 0.619 | 1.328 |
| 40 | 1.306 | 4.30 | 0.68 | 5.89 | 9.04 | 0.626 | 2.471 |
| 50 | 1.139 | 5.52 | 1.14 | 7.51 | 12.11 | 0.637 | 3.796 |
| 75 | 0.929 | 8.18 | 2.68 | 10.66 | 19.19 | 0.676 | 7.381 |
| 100 | 0.830 | 10.17 | 4.31 | 12.80 | 24.95 | 0.731 | 10.749 |
| 125 | 0.774 | 11.59 | 5.70 | 14.27 | 29.31 | 0.800 | 13.552 |
| 150 | 0.738 | 12.60 | 6.78 | 15.28 | 32.51 | 0.877 | 15.765 |
| 200 | 0.698 | 13.84 | 8.23 | 16.53 | 36.62 | 1.051 | 18.820 |
| 250 | 0.676 | 14.52 | 9.08 | 17.22 | 38.94 | 1.240 | 20.694 |
| 300 | 0.663 | 14.92 | 9.60 | 17.62 | 40.36 | 1.439 | 21.896 |
| 350 | 0.655 | 15.18 | 9.94 | 17.88 | 41.26 | 1.643 | 22.707 |
| 400 | 0.649 | 15.35 | 10.17 | 18.06 | 41.88 | 1.851 | 23.279 |
| 450 | 0.645 | 15.48 | 10.33 | 18.18 | 42.31 | 2.062 | 23.700 |
| 500 | 0.642 | 15.57 | 10.45 | 18.27 | 42.63 | 2.274 | 24.020 |
| 600 | 0.639 | 15.68 | 10.61 | 18.39 | 43.05 | 2.702 | 24.476 |
| 700 | 0.636 | 15.76 | 10.71 | 18.46 | 43.30 | 3.134 | 24.789 |
| 800 | 0.635 | 15.80 | 10.77 | 18.51 | 43.47 | 3.568 | 25.021 |
| 900 | 0.634 | 15.84 | 10.82 | 18.54 | 43.59 | 4.004 | 25.206 |
| 1000 | 0.633 | 15.86 | 10.85 | 18.56 | 43.67 | 4.440 | 25.361 |

Under 30 K the mesh is too coarse for the few modes that count.

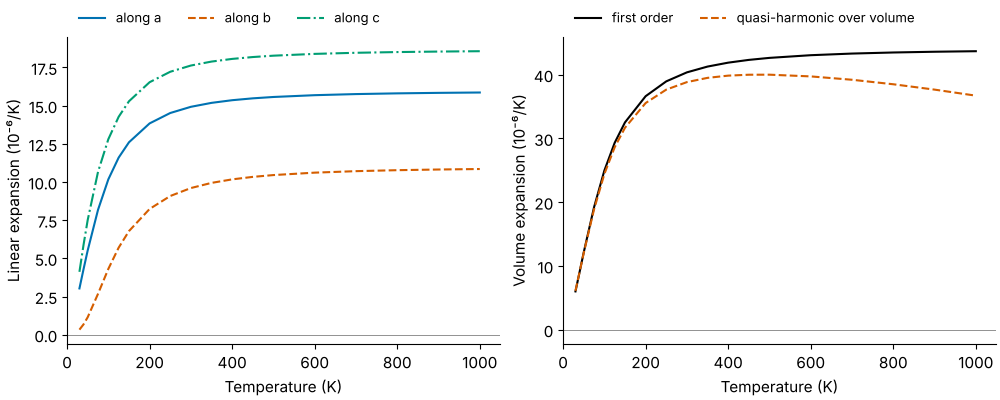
The coefficients of thermal expansion of ordering F1-1, along the conventional cell's axes to first order (left) and of its volume (right). The quasi-harmonic curve ends where its least free energy leaves the volumes in the fit, or at 1,000 K.

#### The quasi-harmonic approximation over volume

At each of these volumes the cell's shape and the atoms were relaxed in the static potential, and the phonons were calculated again. Energies are in meV per atom, the static one being measured from the static minimum.

| Change (%) | Volume (Å³/atom) | Static energy | Static pressure (GPa) | Lowest mode (THz) | Mean (THz) | Phonons' free energy at 0 K | 300 K | 600 K | 900 K | In the fit |
| --- | --- | --- | --- | --- | --- | --- | --- | --- | --- | --- |
| −3.5 | 18.948 | 2.60 | 1.293 | 0.22 | 7.741 | 48.02 | 12.53 | −91.22 | −233.65 | yes |
| −2.0 | 19.243 | 0.80 | 0.678 | 0.21 | 7.674 | 47.60 | 11.60 | −92.96 | −236.23 | yes |
| −1.0 | 19.439 | 0.19 | 0.320 | 0.20 | 7.634 | 47.36 | 11.03 | −94.02 | −237.80 | yes |
| 0.0 | 19.636 | 0.00 | 0.000 | 0.20 | 7.596 | 47.12 | 10.49 | −95.03 | −239.30 | yes |
| 1.0 | 19.832 | 0.18 | −0.284 | 0.18 | 7.561 | 46.90 | 9.97 | −96.01 | −240.74 | yes |
| 2.0 | 20.028 | 0.68 | −0.534 | 0.17 | 7.530 | 46.71 | 9.50 | −96.89 | −242.06 | yes |
| 3.5 | 20.323 | 1.96 | −0.849 | 0.16 | 7.489 | 46.46 | 8.87 | −98.10 | −243.84 | yes |
| 5.0 | 20.617 | 3.76 | −1.096 | 0.14 | 7.453 | 46.24 | 8.28 | −99.20 | −245.48 | yes |
| 7.0 | 21.010 | 6.75 | −1.327 | 0.12 | 7.416 | 46.00 | 7.63 | −100.44 | −247.33 | yes |
| 9.5 | 21.501 | 11.08 | −1.476 | 0.08 | 7.386 | 45.82 | 7.06 | −101.52 | −248.93 | yes |

The static energy is fitted by a third-order Birch–Murnaghan curve, which gives the calculated pressures within 0.03 GPa, and the phonons' free energy by a parabola, which misses it at 300 K by at most 0.020 meV per atom. Their sum F is least at the equilibrium volume. There B = V·∂²F/∂V², α = (∂s/∂V)/B with s the entropy, and Cp = Cv + T·V·B·α².

| T (K) | Volume (Å³/atom) | B (GPa) | α volume (10⁻⁶/K) | The same to first order | Cp (J/(K mol of atoms)) |
| --- | --- | --- | --- | --- | --- |
| 0 | 19.7493 | 29.7 | 0.0 | 0.0 | 0.000 |
| 50 | 19.7537 | 29.6 | 12.0 | 12.1 | 3.829 |
| 75 | 19.7614 | 29.5 | 18.9 | 19.2 | 7.424 |
| 100 | 19.7722 | 29.4 | 24.4 | 24.9 | 10.796 |
| 125 | 19.7857 | 29.2 | 28.6 | 29.3 | 13.597 |
| 150 | 19.8003 | 29.1 | 31.7 | 32.5 | 15.805 |
| 200 | 19.8342 | 28.8 | 35.5 | 36.6 | 18.846 |
| 250 | 19.8705 | 28.6 | 37.6 | 38.9 | 20.704 |
| 300 | 19.9082 | 28.3 | 38.8 | 40.4 | 21.891 |
| 350 | 19.9477 | 28.0 | 39.5 | 41.3 | 22.685 |
| 400 | 19.9873 | 27.8 | 39.8 | 41.9 | 23.241 |
| 450 | 20.0269 | 27.6 | 40.0 | 42.3 | 23.645 |
| 500 | 20.0671 | 27.3 | 40.0 | 42.6 | 23.947 |
| 600 | 20.1475 | 26.9 | 39.7 | 43.0 | 24.365 |
| 700 | 20.2273 | 26.6 | 39.2 | 43.3 | 24.634 |
| 800 | 20.3057 | 26.3 | 38.5 | 43.5 | 24.819 |
| 900 | 20.3830 | 26.1 | 37.6 | 43.6 | 24.951 |
| 1000 | 20.4589 | 25.9 | 36.7 | 43.7 | 25.048 |

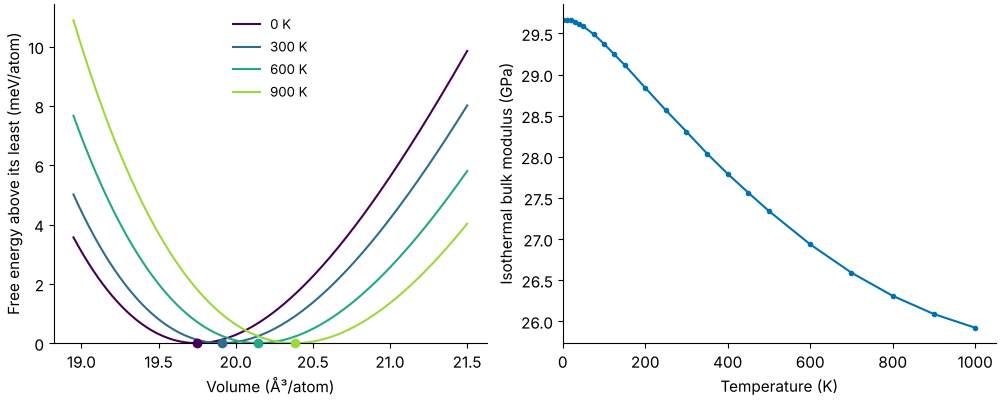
The fitted quasi-harmonic free energy of ordering F1-1 against volume, each curve measured from its own lowest value, with a dot on each minimum that lies inside the range (left). The bulk modulus is the curvature at the minimum (right).

#### Error bars

The first-order calculation was repeated with a supercell of 896 atoms, a mesh of 6×4×4 and strains of ±1.0%. Its lowest mode is 0.28 THz. At 300 K the two runs give the following.

| Run | α along a (10⁻⁶/K) | along b | along c | α volume | γ = αBV/Cv | Static B (GPa) | Cp (J/(K mol of atoms)) | Entropy (J/(K mol of atoms)) |
| --- | --- | --- | --- | --- | --- | --- | --- | --- |
| Main | 14.92 | 9.60 | 17.62 | 40.36 | 0.66 | 30.16 | 21.90 | 25.15 |
| Repeated | 14.57 | 9.43 | 17.94 | 39.80 | 0.66 | 30.23 | 21.89 | 25.15 |

The fit over volume was repeated without an outer volume.

| Fit | B (GPa) | α volume (10⁻⁶/K) |
| --- | --- | --- |
| All volumes | 28.30 | 38.83 |
| Without the smallest | 28.51 | 38.67 |
| Without the largest | 28.21 | 38.99 |

The potential was tested against r²SCAN+rVV10 (with 3 of the cell's spins up and 3 down, and U = 2.00 eV on V, from the calculation of U) in a cell of 56 atoms of ordering F1-1, at rest and with every atom moved at random by about 0.06 Å along each axis, one way and then the opposite way. The part of the forces that changes sign is harmonic, and the part that keeps its sign is anharmonic.

| Part | DFT's rms force (eV/Å) | The potential's over DFT's, by least squares | Rms miss |
| --- | --- | --- | --- |
| Harmonic | 0.8313 | 1.02 | 6% |
| Anharmonic | 0.1751 | 0.99 | 20% |

Scaling each set of constants to match DFT gives a further row. The expansion goes as the cubic constants over the square of the harmonic ones, γ as their plain ratio, B as the harmonic ones, and the entropy as −1.5R times their logarithm.

| Value | Source | Arithmetic | Change |
| --- | --- | --- | --- |
| Volume expansion, first order (10⁻⁶/K) | supercell, mesh and strain | 39.80 − 40.36 | −0.56 |
| Volume expansion, first order (10⁻⁶/K) | the two theories | 38.83 − 40.36 | −1.53 |
| Volume expansion, first order (10⁻⁶/K) | the overall force ratio to DFT | 40.36 × (1.02²/0.99 − 1) | 2.05 |
| Volume expansion, quasi-harmonic over volume (10⁻⁶/K) | the two theories | 40.36 − 38.83 | 1.53 |
| Volume expansion, quasi-harmonic over volume (10⁻⁶/K) | the fit's range | 38.99 − 38.83 | 0.16 |
| Volume expansion, quasi-harmonic over volume (10⁻⁶/K) | the overall force ratio to DFT | 38.83 × (1.02²/0.99 − 1) | 1.98 |
| Grüneisen parameter, αBV/Cv | supercell, mesh and strain | 0.66 − 0.66 | 0.00 |
| Grüneisen parameter, αBV/Cv | the two theories | −1.53 × 0.0164, which is BV/Cv in 10⁶ K | −0.03 |
| Grüneisen parameter, αBV/Cv | the overall force ratio to DFT | 0.66 × (1.02/0.99 − 1) | 0.02 |
| Cp (J/(K mol of atoms)) | supercell, mesh and strain | 21.89 − 21.90 | −0.01 |
| Cp (J/(K mol of atoms)) | the expansion's bar | 2 × 2.62/40.36 × 0.19, which is Cp − Cv | 0.02 |
| Vibrational entropy (J/(K mol of atoms)) | supercell, mesh and strain | 25.15 − 25.15 | 0.00 |
| Vibrational entropy (J/(K mol of atoms)) | the overall force ratio to DFT | 1.5R × ln 1.02 | 0.25 |
| Static bulk modulus (GPa) | supercell, mesh and strain | 30.23 − 30.16 | 0.07 |
| Static bulk modulus (GPa) | the overall force ratio to DFT | 30.16 × (1/1.02 − 1) | −0.59 |
| Bulk modulus, quasi-harmonic over volume (GPa) | the fit's range | 28.51 − 28.30 | 0.21 |
| Bulk modulus, quasi-harmonic over volume (GPa) | the overall force ratio to DFT | 28.30 × (1/1.02 − 1) | −0.55 |

A value's bar is the root of the sum of the squares of its changes, and at least one in the last place that is printed.

### Ordering F1-9

The ordering (P1, 56 atoms) was taken from DFT and relaxed again in the learned potential, since phonons need a structure at rest in the forces that are used. Its volume went from 20.025 to 19.604 Å³ per atom, a change of −2.1%, and the furthest that an atom moved within the cell was 0.043 Å. The conventional cell is then a = 10.196, b = 11.144 and c = 11.157 Å, with α = 74.9°, β = 69.4° and γ = 69.5°.

The force constants come from moving each of the 56 atoms of the primitive cell by ±0.02 Å along three axes, in a supercell of 2184 atoms whose shortest repeat is 36.3 Å. On a mesh of 8×6×6 wave vectors, which avoids Γ, the frequencies reach 17.12 THz and average 7.58 THz. The lowest is 0.19 THz, so none is imaginary.

The mesh's modes are spread as follows, per atom of the crystal. Each mode is divided among the elements by their shares of its kinetic energy.

| Frequency (THz) | All | P | S | Cl | Ti | V | Nb | Ta |
| --- | --- | --- | --- | --- | --- | --- | --- | --- |
| 0.00 to 0.57 | 0.0021 | 0.0001 | 0.0009 | 0.0002 | 0.0003 | 0.0001 | 0.0002 | 0.0003 |
| 0.57 to 1.14 | 0.0197 | 0.0005 | 0.0085 | 0.0024 | 0.0030 | 0.0009 | 0.0014 | 0.0030 |
| 1.14 to 1.71 | 0.0468 | 0.0012 | 0.0202 | 0.0052 | 0.0067 | 0.0019 | 0.0032 | 0.0083 |
| 1.71 to 2.28 | 0.0595 | 0.0020 | 0.0253 | 0.0066 | 0.0076 | 0.0022 | 0.0037 | 0.0121 |
| 2.28 to 2.85 | 0.0817 | 0.0037 | 0.0325 | 0.0128 | 0.0105 | 0.0034 | 0.0043 | 0.0146 |
| 2.85 to 3.42 | 0.1653 | 0.0043 | 0.0804 | 0.0225 | 0.0272 | 0.0064 | 0.0068 | 0.0177 |
| 3.42 to 4.00 | 0.1668 | 0.0029 | 0.0751 | 0.0267 | 0.0342 | 0.0078 | 0.0077 | 0.0125 |
| 4.00 to 4.57 | 0.1884 | 0.0041 | 0.0845 | 0.0315 | 0.0361 | 0.0102 | 0.0125 | 0.0094 |
| 4.57 to 5.14 | 0.1467 | 0.0029 | 0.0542 | 0.0416 | 0.0289 | 0.0071 | 0.0097 | 0.0024 |
| 5.14 to 5.71 | 0.1271 | 0.0045 | 0.0495 | 0.0357 | 0.0201 | 0.0098 | 0.0054 | 0.0020 |
| 5.71 to 6.28 | 0.1518 | 0.0088 | 0.0589 | 0.0669 | 0.0129 | 0.0024 | 0.0015 | 0.0005 |
| 6.28 to 6.85 | 0.1207 | 0.0042 | 0.0693 | 0.0386 | 0.0063 | 0.0011 | 0.0009 | 0.0003 |
| 6.85 to 7.42 | 0.1688 | 0.0046 | 0.1040 | 0.0448 | 0.0090 | 0.0042 | 0.0012 | 0.0009 |
| 7.42 to 7.99 | 0.2383 | 0.0020 | 0.1724 | 0.0279 | 0.0150 | 0.0127 | 0.0024 | 0.0060 |
| 7.99 to 8.56 | 0.2072 | 0.0018 | 0.1563 | 0.0135 | 0.0178 | 0.0099 | 0.0045 | 0.0034 |
| 8.56 to 9.13 | 0.1627 | 0.0009 | 0.1118 | 0.0141 | 0.0207 | 0.0076 | 0.0020 | 0.0055 |
| 9.13 to 9.70 | 0.1786 | 0.0018 | 0.0988 | 0.0185 | 0.0416 | 0.0096 | 0.0051 | 0.0032 |
| 9.70 to 10.27 | 0.1680 | 0.0027 | 0.0956 | 0.0128 | 0.0394 | 0.0039 | 0.0115 | 0.0020 |
| 10.27 to 10.84 | 0.1385 | 0.0005 | 0.0891 | 0.0027 | 0.0299 | 0.0012 | 0.0140 | 0.0012 |
| 10.84 to 11.41 | 0.1101 | 0.0006 | 0.0743 | 0.0017 | 0.0261 | 0.0021 | 0.0041 | 0.0012 |
| 11.41 to 11.99 | 0.0655 | 0.0003 | 0.0404 | 0.0007 | 0.0182 | 0.0010 | 0.0044 | 0.0003 |
| 11.99 to 12.56 | 0.0179 | 0.0005 | 0.0100 | 0.0003 | 0.0061 | 0.0009 | 0.0001 | 0.0000 |
| 12.56 to 13.13 | 0.0536 | 0.0156 | 0.0283 | 0.0004 | 0.0086 | 0.0005 | 0.0001 | 0.0000 |
| 13.13 to 13.70 | 0.0536 | 0.0275 | 0.0248 | 0.0002 | 0.0009 | 0.0001 | 0.0001 | 0.0000 |
| 13.70 to 14.27 | 0.0179 | 0.0093 | 0.0081 | 0.0001 | 0.0001 | 0.0001 | 0.0001 | 0.0000 |
| 15.98 to 16.55 | 0.0238 | 0.0000 | 0.0233 | 0.0000 | 0.0004 | 0.0000 | 0.0000 | 0.0000 |
| 16.55 to 17.12 | 0.1190 | 0.0000 | 0.1176 | 0.0000 | 0.0009 | 0.0000 | 0.0003 | 0.0002 |

#### Heat capacity and entropy

With x = hν/kT, a mode adds k·x²eˣ/(eˣ − 1)² to the heat capacity, k[x/(eˣ − 1) − ln(1 − e⁻ˣ)] to the entropy, and hν/2 + kT ln(1 − e⁻ˣ) to the free energy. These are averaged over the mesh, and given per atom. The mean square frequency is 70.43 THz², which corresponds to a Debye temperature of (h/k)·√(5⟨ν²⟩/3) = 520 K.

| T (K) | Free energy (meV) | Energy (meV) | Entropy (k) | Cv (k) | Cv (J/(g K)) |
| --- | --- | --- | --- | --- | --- |
| 0 | 47.02 | 47.02 | 0.0000 | 0.0000 | 0.0000 |
| 30 | 46.97 | 47.14 | 0.0648 | 0.1603 | 0.0310 |
| 40 | 46.89 | 47.34 | 0.1291 | 0.2980 | 0.0577 |
| 50 | 46.75 | 47.66 | 0.2125 | 0.4575 | 0.0886 |
| 75 | 46.01 | 49.11 | 0.4790 | 0.8884 | 0.1721 |
| 100 | 44.65 | 51.47 | 0.7913 | 1.2925 | 0.2503 |
| 125 | 42.59 | 54.63 | 1.1171 | 1.6279 | 0.3153 |
| 150 | 39.84 | 58.43 | 1.4383 | 1.8918 | 0.3664 |
| 200 | 32.33 | 67.43 | 2.0365 | 2.2537 | 0.4365 |
| 250 | 22.39 | 77.65 | 2.5649 | 2.4733 | 0.4790 |
| 300 | 10.32 | 88.63 | 3.0290 | 2.6123 | 0.5059 |
| 350 | −3.63 | 100.09 | 3.4391 | 2.7043 | 0.5238 |
| 400 | −19.25 | 111.89 | 3.8046 | 2.7679 | 0.5361 |
| 450 | −36.37 | 123.92 | 4.1334 | 2.8133 | 0.5449 |
| 500 | −54.83 | 136.12 | 4.4316 | 2.8468 | 0.5514 |
| 600 | −95.33 | 160.86 | 4.9550 | 2.8918 | 0.5601 |
| 700 | −140.01 | 185.91 | 5.4030 | 2.9197 | 0.5655 |
| 800 | −188.29 | 211.15 | 5.7942 | 2.9381 | 0.5691 |
| 900 | −239.74 | 236.53 | 6.1410 | 2.9508 | 0.5715 |
| 1000 | −294.03 | 262.00 | 6.4524 | 2.9600 | 0.5733 |

#### Stiffness

The cell was strained by ±0.6% in each of the six Voigt directions, with shears as engineering strains, and its atoms were relaxed each time. x, y and z are the Cartesian axes in which the conventional cell's unit vectors are a = (1.000, −0.003, −0.002), b = (0.353, 0.936, −0.001), c = (0.355, 0.145, 0.924). Stresses are in GPa, and positive in tension.

| Strain | xx | yy | zz | yz | xz | xy | Energy (meV/atom) | Largest shift (Å) |
| --- | --- | --- | --- | --- | --- | --- | --- | --- |
| +xx | 0.272 | 0.102 | 0.090 | 0.037 | −0.041 | −0.048 | 0.104 | 0.019 |
| −xx | −0.309 | −0.106 | −0.094 | −0.037 | 0.045 | 0.053 | 0.113 | 0.018 |
| +yy | 0.100 | 0.465 | 0.146 | −0.110 | 0.008 | −0.043 | 0.175 | 0.021 |
| −yy | −0.108 | −0.495 | −0.152 | 0.108 | −0.006 | 0.036 | 0.183 | 0.020 |
| +zz | 0.088 | 0.144 | 0.542 | −0.128 | −0.036 | 0.009 | 0.203 | 0.019 |
| −zz | −0.096 | −0.154 | −0.569 | 0.126 | 0.030 | −0.009 | 0.209 | 0.019 |
| +yz | 0.037 | −0.111 | −0.130 | 0.232 | −0.025 | −0.021 | 0.087 | 0.008 |
| −yz | −0.038 | 0.107 | 0.124 | −0.230 | 0.024 | 0.022 | 0.087 | 0.008 |
| +xz | −0.045 | 0.006 | −0.035 | −0.026 | 0.123 | 0.028 | 0.045 | 0.012 |
| −xz | 0.042 | −0.008 | 0.031 | 0.023 | −0.126 | −0.027 | 0.048 | 0.012 |
| +xy | −0.052 | −0.043 | 0.008 | −0.022 | 0.028 | 0.132 | 0.051 | 0.011 |
| −xy | 0.049 | 0.037 | −0.009 | 0.021 | −0.026 | −0.134 | 0.051 | 0.011 |

Each column of the stiffness is the difference between two such stresses over 0.012. So C₁₁ = (0.272 − (−0.309))/0.012 = 48.4 GPa. Making the matrix symmetric and giving it the relaxed structure's symmetry changes no entry by more than 0.1 GPa.

| C (GPa) | xx | yy | zz | yz | xz | xy |
| --- | --- | --- | --- | --- | --- | --- |
| xx | 48.4 | 17.4 | 15.4 | 6.2 | −7.2 | −8.4 |
| yy | 17.4 | 80.0 | 24.9 | −18.2 | 1.2 | −6.6 |
| zz | 15.4 | 24.9 | 92.6 | −21.2 | −5.5 | 1.5 |
| yz | 6.2 | −18.2 | −21.2 | 38.5 | −4.1 | −3.6 |
| xz | −7.2 | 1.2 | −5.5 | −4.1 | 20.8 | 4.5 |
| xy | −8.4 | −6.6 | 1.5 | −3.6 | 4.5 | 22.1 |

Its least eigenvalue is 15.6 GPa, so it resists every strain. Its inverse is the compliance S, and one over the sum of S's upper left nine entries is the static bulk modulus under even pressure, 30.3 GPa.

#### Grüneisen parameters

The force constants were calculated again in each of the twelve strained cells. A mode with eigenvector e and angular frequency ω then has γᵢ = −⟨e|∂D/∂εᵢ|e⟩/(2ω²) = −∂ln ω/∂εᵢ, where D is the dynamical matrix, and its volume parameter is the mean of γ along x, y and z. The optical modes at Γ are these. Modes within 0.005 THz share their mean. No separate long-range electric term is added to the phonons, so the splitting of longitudinal from transverse optical modes is missing at Γ and rough near it.

| Mode | THz | Mostly | γ xx | γ yy | γ zz | γ volume |
| --- | --- | --- | --- | --- | --- | --- |
| 4 | 1.88 | S 55% | 1.73 | 1.83 | 1.73 | 1.76 |
| 5 | 2.16 | Ta 43% | 0.74 | 1.15 | 1.11 | 1.00 |
| 6 | 2.26 | S 41% | 0.39 | 1.05 | 1.06 | 0.83 |
| 7 | 2.27 | S 43% | 0.39 | 1.05 | 1.06 | 0.83 |
| 8 | 2.42 | S 43% | 0.77 | 0.79 | 0.55 | 0.70 |
| 9 | 2.44 | S 37% | 0.49 | 0.40 | 0.13 | 0.34 |
| 10 | 2.46 | S 44% | 2.65 | 1.28 | 1.21 | 1.71 |
| 11 | 2.52 | S 45% | 1.11 | 0.79 | 0.93 | 0.94 |
| 12 | 2.67 | S 29% | 0.23 | 0.73 | 0.74 | 0.57 |
| 13 | 2.74 | S 40% | 0.59 | 0.74 | 0.79 | 0.70 |
| 14 | 2.78 | S 49% | 0.73 | 0.53 | 0.59 | 0.62 |
| 15 | 3.02 | S 53% | 1.78 | 0.55 | 0.30 | 0.88 |
| 16 | 3.11 | S 55% | 0.95 | 0.43 | −0.09 | 0.43 |
| 17 | 3.14 | S 52% | 1.50 | 0.43 | 0.41 | 0.78 |
| 18 | 3.17 | S 42% | 1.43 | −0.06 | −0.16 | 0.40 |
| 19 | 3.21 | S 63% | 1.14 | 0.41 | 0.66 | 0.74 |
| 20 | 3.28 | S 40% | 1.64 | 0.59 | 0.47 | 0.90 |
| 21 | 3.33 | S 54% | 1.66 | 0.48 | 0.10 | 0.75 |
| 22 | 3.47 | S 48% | 1.17 | 0.65 | 0.50 | 0.77 |
| 23 | 3.56 | S 55% | 1.61 | 0.69 | 0.47 | 0.92 |
| 24 | 3.62 | S 55% | 1.70 | 0.50 | 0.81 | 1.01 |
| 25 | 3.66 | S 33% | 0.98 | 1.00 | 0.93 | 0.97 |
| 26 | 3.68 | S 37% | 0.84 | 0.97 | 0.84 | 0.88 |
| 27 | 3.81 | S 32% | 1.05 | 0.88 | 1.75 | 1.23 |
| 28 | 3.88 | S 45% | 0.81 | 1.27 | 0.86 | 0.98 |
| 29 | 3.92 | S 48% | 0.89 | 0.70 | 0.73 | 0.77 |
| 30 | 4.03 | S 42% | 0.75 | 0.26 | 0.29 | 0.43 |
| 31 | 4.04 | S 43% | 0.92 | 0.91 | 0.30 | 0.71 |
| 32 | 4.13 | S 41% | 0.99 | 0.64 | 0.97 | 0.87 |
| 33 | 4.16 | S 42% | 1.03 | 0.62 | 1.06 | 0.90 |
| 34 | 4.19 | S 39% | 1.25 | 1.16 | 1.38 | 1.26 |
| 35 | 4.22 | S 47% | 1.09 | 0.65 | 0.54 | 0.76 |
| 36 | 4.27 | S 47% | 1.20 | 0.76 | 0.69 | 0.89 |
| 37 | 4.28 | S 55% | 1.01 | 0.73 | 0.56 | 0.77 |
| 38 | 4.37 | S 40% | 0.87 | 0.87 | 0.81 | 0.85 |
| 39 | 4.42 | S 35% | 0.61 | 0.45 | 0.69 | 0.58 |
| 40 | 4.51 | S 44% | 0.62 | 0.68 | 0.66 | 0.65 |
| 41 | 4.61 | S 44% | 1.09 | 0.74 | 0.66 | 0.83 |
| 42 | 4.69 | S 35% | 0.96 | 0.90 | 0.88 | 0.92 |
| 43 | 4.81 | S 36% | 1.09 | 0.96 | 0.91 | 0.99 |
| 44 | 4.84 | Cl 60% | 0.81 | 0.92 | 0.75 | 0.83 |
| 45 | 4.85 | S 39% | 0.81 | 0.92 | 0.75 | 0.83 |
| 46 | 4.92 | S 37% | 0.51 | 0.59 | 1.31 | 0.80 |
| 47 | 4.97 | S 43% | 0.92 | 0.61 | 0.70 | 0.74 |
| 48 | 5.02 | Cl 33% | 0.51 | 0.75 | 0.50 | 0.59 |
| 49 | 5.09 | S 39% | 0.55 | 0.39 | 0.32 | 0.42 |
| 50 | 5.13 | S 41% | 0.67 | 0.79 | 0.39 | 0.62 |
| 51 | 5.23 | S 37% | 0.69 | 0.53 | 0.79 | 0.67 |
| 52 | 5.33 | Cl 36% | 0.80 | 0.59 | 0.96 | 0.78 |
| 53 | 5.39 | S 36% | 0.53 | 0.91 | 0.71 | 0.72 |
| 54 | 5.46 | S 42% | 0.68 | 0.96 | 0.81 | 0.82 |
| 55 | 5.58 | S 46% | 0.70 | 0.97 | 1.02 | 0.89 |
| 56 | 5.65 | Cl 39% | 0.51 | 0.65 | 1.02 | 0.73 |
| 57 | 5.66 | S 91% | 0.72 | 1.39 | 1.64 | 1.25 |
| 58 | 5.78 | S 38% | 0.71 | 0.34 | 0.54 | 0.53 |
| 59 | 5.79 | Cl 66% | 0.88 | 0.54 | 0.65 | 0.69 |
| 60 | 5.82 | Cl 62% | 1.05 | 0.41 | 0.50 | 0.65 |
| 61 | 5.87 | Cl 53% | 0.79 | 0.87 | 0.63 | 0.76 |
| 62 | 5.91 | S 89% | 0.86 | 1.18 | 1.32 | 1.12 |
| 63 | 6.13 | Cl 45% | 0.13 | 0.11 | 0.28 | 0.17 |
| 64 | 6.20 | S 50% | 0.22 | 0.71 | 0.85 | 0.59 |
| 65 | 6.25 | Cl 77% | 0.21 | 0.79 | 1.46 | 0.82 |
| 66 | 6.39 | S 81% | 0.86 | 0.76 | 0.56 | 0.73 |
| 67 | 6.47 | S 54% | 0.62 | 0.68 | 0.72 | 0.68 |
| 68 | 6.57 | S 51% | 0.56 | 0.80 | 0.82 | 0.73 |
| 69 | 6.65 | S 48% | 0.31 | 0.74 | 1.28 | 0.77 |
| 70 | 6.70 | S 59% | 0.46 | 0.58 | 1.23 | 0.76 |
| 71 | 6.71 | S 54% | 0.31 | 0.63 | 0.99 | 0.64 |
| 72 | 6.77 | S 50% | 0.41 | 0.96 | 0.96 | 0.77 |
| 73 | 6.94 | Cl 53% | 0.20 | 1.25 | 0.70 | 0.71 |
| 74 | 6.97 | S 63% | 0.54 | 0.92 | 0.77 | 0.74 |
| 75 | 7.02 | S 58% | 0.42 | 0.99 | 0.81 | 0.74 |
| 76 | 7.07 | S 80% | 0.40 | 0.73 | 0.86 | 0.67 |
| 77 | 7.17 | S 51% | 0.22 | 0.75 | 1.11 | 0.70 |
| 78 | 7.25 | S 64% | 0.51 | 1.02 | 0.99 | 0.84 |
| 79 | 7.32 | S 70% | 0.36 | 0.77 | 0.90 | 0.68 |
| 80 | 7.35 | S 65% | 0.51 | 0.66 | 0.81 | 0.66 |
| 81 | 7.41 | S 77% | 0.58 | 0.94 | 1.28 | 0.94 |
| 82 | 7.51 | S 72% | 0.51 | 0.75 | 0.81 | 0.69 |
| 83 | 7.55 | S 76% | 0.54 | 0.92 | 1.02 | 0.82 |
| 84 | 7.57 | S 73% | 0.42 | 0.82 | 1.07 | 0.77 |
| 85 | 7.61 | S 77% | 0.57 | 0.65 | 0.71 | 0.64 |
| 86 | 7.62 | S 75% | 0.26 | 0.89 | 1.09 | 0.75 |
| 87 | 7.66 | S 79% | 0.46 | 0.75 | 0.86 | 0.69 |
| 88 | 7.70 | S 73% | 0.51 | 0.98 | 0.87 | 0.79 |
| 89 | 7.75 | S 72% | 0.37 | 0.57 | 0.95 | 0.63 |
| 90 | 7.78 | S 65% | 0.50 | 0.81 | 0.96 | 0.76 |
| 91 | 7.80 | S 86% | 0.48 | 1.11 | 1.28 | 0.96 |
| 92 | 7.90 | S 71% | 0.74 | 1.11 | 0.94 | 0.93 |
| 93 | 7.94 | S 79% | 0.38 | 0.87 | 1.06 | 0.77 |
| 94 | 7.95 | S 55% | 0.50 | 0.88 | 1.16 | 0.85 |
| 95 | 7.95 | S 77% | 0.38 | 0.90 | 1.01 | 0.76 |
| 96 | 8.03 | S 74% | 0.29 | 1.10 | 1.18 | 0.86 |
| 97 | 8.07 | S 85% | 0.64 | 0.86 | 0.99 | 0.83 |
| 98 | 8.12 | S 77% | 0.38 | 0.77 | 0.88 | 0.68 |
| 99 | 8.21 | S 67% | 0.34 | 0.89 | 1.05 | 0.76 |
| 100 | 8.28 | S 85% | 0.19 | 0.83 | 0.95 | 0.66 |
| 101 | 8.29 | S 80% | 0.19 | 0.83 | 0.95 | 0.66 |
| 102 | 8.33 | S 71% | 0.49 | 0.75 | 0.83 | 0.69 |
| 103 | 8.37 | S 72% | 0.25 | 0.63 | 0.73 | 0.54 |
| 104 | 8.40 | S 64% | 0.35 | 0.70 | 0.71 | 0.59 |
| 105 | 8.52 | S 75% | 0.32 | 0.89 | 1.14 | 0.78 |
| 106 | 8.54 | S 53% | 0.21 | 1.08 | 0.95 | 0.75 |
| 107 | 8.55 | S 70% | 0.34 | 0.94 | 1.34 | 0.87 |
| 108 | 8.62 | S 74% | 0.43 | 0.89 | 1.04 | 0.79 |
| 109 | 8.69 | S 77% | 0.23 | 0.61 | 0.68 | 0.51 |
| 110 | 8.81 | S 81% | 0.23 | 0.69 | 0.67 | 0.53 |
| 111 | 8.83 | S 71% | 0.24 | 0.91 | 0.95 | 0.70 |
| 112 | 8.86 | S 70% | 0.40 | 0.79 | 0.88 | 0.69 |
| 113 | 8.89 | S 69% | 0.25 | 0.88 | 0.95 | 0.69 |
| 114 | 9.08 | S 65% | 0.32 | 0.80 | 1.02 | 0.71 |
| 115 | 9.10 | S 61% | 0.32 | 0.86 | 0.86 | 0.68 |
| 116 | 9.20 | S 67% | 0.27 | 0.64 | 0.71 | 0.54 |
| 117 | 9.31 | S 57% | 0.37 | 0.76 | 0.47 | 0.53 |
| 118 | 9.35 | S 63% | 0.20 | 0.51 | 0.64 | 0.45 |
| 119 | 9.40 | S 50% | 0.28 | 0.61 | 0.71 | 0.53 |
| 120 | 9.49 | S 54% | 0.29 | 0.79 | 1.05 | 0.71 |
| 121 | 9.50 | S 49% | 0.24 | 0.76 | 0.54 | 0.51 |
| 122 | 9.54 | S 55% | 0.22 | 0.86 | 1.04 | 0.71 |
| 123 | 9.60 | S 53% | 0.29 | 0.80 | 0.95 | 0.68 |
| 124 | 9.63 | S 54% | 0.35 | 0.63 | 0.65 | 0.54 |
| 125 | 9.68 | S 50% | 0.40 | 0.76 | 0.77 | 0.64 |
| 126 | 9.76 | S 46% | 0.39 | 0.64 | 0.78 | 0.61 |
| 127 | 9.81 | S 58% | 0.31 | 0.75 | 0.99 | 0.69 |
| 128 | 9.85 | S 74% | 0.46 | 0.71 | 0.67 | 0.61 |
| 129 | 9.91 | S 45% | 0.34 | 0.60 | 0.66 | 0.53 |
| 130 | 9.93 | S 47% | 0.42 | 0.61 | 0.50 | 0.51 |
| 131 | 9.98 | S 53% | 0.54 | 0.51 | 0.65 | 0.57 |
| 132 | 10.00 | S 57% | 0.31 | 0.66 | 0.69 | 0.55 |
| 133 | 10.13 | S 60% | 0.33 | 0.54 | 0.60 | 0.49 |
| 134 | 10.24 | S 67% | 0.42 | 0.71 | 0.90 | 0.68 |
| 135 | 10.25 | S 65% | 0.46 | 0.58 | 0.74 | 0.60 |
| 136 | 10.33 | S 58% | 0.26 | 0.76 | 0.61 | 0.55 |
| 137 | 10.35 | S 55% | 0.34 | 0.45 | 0.73 | 0.50 |
| 138 | 10.46 | S 68% | 0.34 | 0.74 | 0.91 | 0.66 |
| 139 | 10.55 | S 68% | 0.47 | 0.64 | 0.70 | 0.60 |
| 140 | 10.76 | S 65% | 0.58 | 0.67 | 0.70 | 0.65 |
| 141 | 10.78 | S 67% | 0.53 | 0.76 | 0.79 | 0.69 |
| 142 | 10.80 | S 61% | 0.46 | 0.62 | 0.74 | 0.60 |
| 143 | 10.82 | S 65% | 0.80 | 0.68 | 0.51 | 0.66 |
| 144 | 10.95 | S 75% | 0.94 | 0.61 | 0.56 | 0.70 |
| 145 | 11.11 | S 69% | 0.52 | 0.41 | 0.45 | 0.46 |
| 146 | 11.19 | S 64% | 0.45 | 0.52 | 0.47 | 0.48 |
| 147 | 11.22 | S 67% | 0.68 | 0.55 | 0.49 | 0.57 |
| 148 | 11.29 | S 69% | 0.57 | 0.59 | 0.51 | 0.56 |
| 149 | 11.43 | S 61% | 0.26 | 0.75 | 0.88 | 0.63 |
| 150 | 11.56 | S 68% | 0.35 | 0.55 | 0.58 | 0.49 |
| 151 | 11.59 | S 62% | 0.22 | 0.56 | 0.59 | 0.46 |
| 152 | 11.94 | S 58% | 0.21 | 0.45 | 0.53 | 0.40 |
| 153 | 12.25 | S 56% | 0.20 | 0.48 | 0.66 | 0.45 |
| 154 | 12.58 | S 54% | 0.62 | 0.31 | 0.09 | 0.34 |
| 155 | 12.67 | S 53% | 0.42 | 0.26 | 0.29 | 0.32 |
| 156 | 12.86 | S 52% | 0.22 | 0.38 | 0.42 | 0.34 |
| 157 | 13.34 | P 50% | 0.01 | 0.21 | 0.36 | 0.19 |
| 158 | 13.60 | P 50% | −0.05 | 0.24 | 0.69 | 0.30 |
| 159 | 13.64 | P 55% | −0.07 | 0.53 | 0.63 | 0.36 |
| 160 | 13.94 | P 52% | −0.10 | 0.69 | 0.53 | 0.38 |
| 161 | 16.55 | S 99% | −0.01 | 0.02 | −0.01 | 0.00 |
| 162 | 16.55 | S 97% | −0.04 | 0.02 | 0.05 | 0.01 |
| 163 | 16.64 | S 99% | −0.02 | 0.01 | 0.00 | 0.00 |
| 164 | 16.70 | S 99% | −0.15 | −0.04 | −0.04 | −0.08 |
| 165 | 16.73 | S 99% | 0.01 | 0.03 | 0.00 | 0.01 |
| 166 | 16.88 | S 98% | 0.01 | 0.03 | 0.02 | 0.02 |
| 167 | 17.01 | S 99% | 0.14 | −0.02 | −0.02 | 0.03 |
| 168 | 17.12 | S 98% | 0.11 | −0.01 | 0.01 | 0.04 |

Over the whole mesh, with the branches numbered by frequency at each wave vector:

| Branch | Range (THz) | Mean γ | Its standard deviation | Heat capacity at 300 K (k) | Mostly |
| --- | --- | --- | --- | --- | --- |
| 1 | 0.19 to 1.34 | 2.87 | 0.75 | 0.998 | S 43% |
| 2 | 0.22 to 1.48 | 2.35 | 0.96 | 0.997 | S 43% |
| 3 | 0.34 to 1.63 | 2.46 | 1.04 | 0.996 | S 43% |
| 4 | 1.44 to 1.90 | 1.68 | 0.42 | 0.994 | S 46% |
| 5 | 1.62 to 2.21 | 1.47 | 0.46 | 0.993 | S 42% |
| 6 | 1.74 to 2.34 | 1.25 | 0.31 | 0.992 | S 43% |
| 7 | 1.94 to 2.42 | 1.14 | 0.32 | 0.990 | S 42% |
| 8 | 2.14 to 2.48 | 0.96 | 0.21 | 0.988 | S 37% |
| 9 | 2.42 to 2.60 | 1.00 | 0.45 | 0.987 | S 39% |
| 10 | 2.47 to 2.79 | 1.00 | 0.34 | 0.985 | S 38% |
| 11 | 2.53 to 2.90 | 0.95 | 0.25 | 0.984 | S 43% |
| 12 | 2.65 to 2.97 | 0.90 | 0.23 | 0.983 | S 40% |
| 13 | 2.75 to 3.03 | 0.94 | 0.17 | 0.982 | S 43% |
| 14 | 2.79 to 3.07 | 0.94 | 0.21 | 0.981 | S 42% |
| 15 | 2.95 to 3.15 | 0.95 | 0.13 | 0.980 | S 48% |
| 16 | 3.02 to 3.18 | 0.88 | 0.14 | 0.980 | S 46% |
| 17 | 3.08 to 3.24 | 0.84 | 0.19 | 0.979 | S 48% |
| 18 | 3.12 to 3.29 | 0.83 | 0.25 | 0.978 | S 49% |
| 19 | 3.21 to 3.36 | 0.89 | 0.16 | 0.977 | S 53% |
| 20 | 3.28 to 3.42 | 0.88 | 0.10 | 0.977 | S 55% |
| 21 | 3.34 to 3.45 | 0.89 | 0.12 | 0.976 | S 56% |
| 22 | 3.40 to 3.51 | 0.92 | 0.15 | 0.975 | S 53% |
| 23 | 3.44 to 3.57 | 0.91 | 0.14 | 0.974 | S 46% |
| 24 | 3.50 to 3.65 | 0.96 | 0.11 | 0.973 | S 45% |
| 25 | 3.58 to 3.68 | 0.93 | 0.13 | 0.972 | S 42% |
| 26 | 3.64 to 3.75 | 0.91 | 0.13 | 0.971 | S 43% |
| 27 | 3.69 to 3.82 | 0.89 | 0.10 | 0.970 | S 44% |
| 28 | 3.77 to 3.89 | 0.86 | 0.14 | 0.969 | S 47% |
| 29 | 3.83 to 3.95 | 0.80 | 0.16 | 0.968 | S 44% |
| 30 | 3.89 to 4.05 | 0.76 | 0.13 | 0.967 | S 42% |
| 31 | 3.94 to 4.08 | 0.83 | 0.16 | 0.967 | S 44% |
| 32 | 4.01 to 4.13 | 0.80 | 0.10 | 0.966 | S 43% |
| 33 | 4.05 to 4.17 | 0.81 | 0.08 | 0.965 | S 45% |
| 34 | 4.07 to 4.19 | 0.85 | 0.11 | 0.964 | S 44% |
| 35 | 4.14 to 4.24 | 0.82 | 0.08 | 0.963 | S 47% |
| 36 | 4.18 to 4.29 | 0.81 | 0.07 | 0.963 | S 49% |
| 37 | 4.19 to 4.35 | 0.84 | 0.09 | 0.962 | S 46% |
| 38 | 4.25 to 4.39 | 0.78 | 0.12 | 0.961 | S 42% |
| 39 | 4.31 to 4.44 | 0.81 | 0.12 | 0.960 | S 42% |
| 40 | 4.39 to 4.56 | 0.79 | 0.09 | 0.959 | S 46% |
| 41 | 4.45 to 4.64 | 0.76 | 0.10 | 0.957 | S 43% |
| 42 | 4.52 to 4.76 | 0.78 | 0.11 | 0.956 | S 41% |
| 43 | 4.56 to 4.81 | 0.78 | 0.08 | 0.955 | S 40% |
| 44 | 4.59 to 4.84 | 0.74 | 0.10 | 0.954 | S 36% |
| 45 | 4.67 to 4.89 | 0.74 | 0.07 | 0.953 | S 36% |
| 46 | 4.78 to 4.94 | 0.70 | 0.12 | 0.951 | S 36% |
| 47 | 4.83 to 5.01 | 0.77 | 0.12 | 0.950 | S 39% |
| 48 | 4.95 to 5.06 | 0.70 | 0.10 | 0.949 | S 36% |
| 49 | 4.98 to 5.11 | 0.59 | 0.08 | 0.947 | Cl 37% |
| 50 | 5.12 to 5.20 | 0.64 | 0.12 | 0.945 | Cl 38% |
| 51 | 5.15 to 5.28 | 0.71 | 0.10 | 0.944 | Cl 34% |
| 52 | 5.23 to 5.40 | 0.69 | 0.07 | 0.942 | S 36% |
| 53 | 5.32 to 5.47 | 0.67 | 0.10 | 0.940 | S 39% |
| 54 | 5.42 to 5.52 | 0.72 | 0.07 | 0.939 | S 40% |
| 55 | 5.53 to 5.62 | 0.84 | 0.08 | 0.937 | S 42% |
| 56 | 5.62 to 5.72 | 0.82 | 0.06 | 0.935 | S 40% |
| 57 | 5.66 to 5.77 | 0.85 | 0.22 | 0.933 | S 48% |
| 58 | 5.75 to 5.80 | 0.72 | 0.09 | 0.932 | Cl 53% |
| 59 | 5.77 to 5.85 | 0.75 | 0.05 | 0.931 | Cl 55% |
| 60 | 5.80 to 5.96 | 0.60 | 0.11 | 0.929 | Cl 41% |
| 61 | 5.87 to 6.01 | 0.71 | 0.15 | 0.928 | S 43% |
| 62 | 5.91 to 6.11 | 0.85 | 0.11 | 0.926 | S 62% |
| 63 | 6.08 to 6.17 | 0.48 | 0.29 | 0.924 | Cl 40% |
| 64 | 6.16 to 6.26 | 0.66 | 0.14 | 0.922 | Cl 43% |
| 65 | 6.24 to 6.34 | 0.82 | 0.05 | 0.920 | Cl 57% |
| 66 | 6.35 to 6.40 | 0.78 | 0.09 | 0.918 | S 75% |
| 67 | 6.43 to 6.53 | 0.80 | 0.11 | 0.915 | S 70% |
| 68 | 6.53 to 6.59 | 0.79 | 0.04 | 0.913 | S 50% |
| 69 | 6.59 to 6.71 | 0.83 | 0.04 | 0.910 | Cl 52% |
| 70 | 6.68 to 6.76 | 0.81 | 0.07 | 0.909 | S 54% |
| 71 | 6.71 to 6.82 | 0.76 | 0.05 | 0.908 | S 59% |
| 72 | 6.77 to 6.92 | 0.75 | 0.03 | 0.906 | S 55% |
| 73 | 6.93 to 6.98 | 0.76 | 0.04 | 0.903 | S 52% |
| 74 | 6.97 to 7.03 | 0.76 | 0.03 | 0.902 | S 54% |
| 75 | 7.01 to 7.08 | 0.72 | 0.04 | 0.901 | S 57% |
| 76 | 7.06 to 7.15 | 0.73 | 0.03 | 0.899 | S 75% |
| 77 | 7.14 to 7.19 | 0.76 | 0.03 | 0.897 | S 53% |
| 78 | 7.17 to 7.29 | 0.83 | 0.03 | 0.895 | S 67% |
| 79 | 7.27 to 7.33 | 0.78 | 0.08 | 0.894 | S 63% |
| 80 | 7.32 to 7.36 | 0.74 | 0.07 | 0.893 | S 71% |
| 81 | 7.38 to 7.43 | 0.75 | 0.09 | 0.891 | S 66% |
| 82 | 7.42 to 7.51 | 0.70 | 0.04 | 0.889 | S 71% |
| 83 | 7.46 to 7.56 | 0.66 | 0.06 | 0.888 | S 63% |
| 84 | 7.53 to 7.59 | 0.64 | 0.05 | 0.886 | S 75% |
| 85 | 7.57 to 7.63 | 0.63 | 0.05 | 0.885 | S 76% |
| 86 | 7.62 to 7.68 | 0.66 | 0.04 | 0.884 | S 75% |
| 87 | 7.67 to 7.70 | 0.69 | 0.05 | 0.883 | S 74% |
| 88 | 7.70 to 7.74 | 0.73 | 0.06 | 0.882 | S 73% |
| 89 | 7.72 to 7.77 | 0.65 | 0.04 | 0.881 | S 80% |
| 90 | 7.75 to 7.82 | 0.79 | 0.04 | 0.880 | S 75% |
| 91 | 7.80 to 7.88 | 0.77 | 0.10 | 0.879 | S 74% |
| 92 | 7.85 to 7.91 | 0.79 | 0.07 | 0.877 | S 70% |
| 93 | 7.90 to 7.94 | 0.76 | 0.04 | 0.876 | S 65% |
| 94 | 7.93 to 7.98 | 0.80 | 0.04 | 0.875 | S 69% |
| 95 | 7.95 to 8.03 | 0.81 | 0.03 | 0.874 | S 78% |
| 96 | 8.02 to 8.11 | 0.82 | 0.03 | 0.873 | S 79% |
| 97 | 8.04 to 8.14 | 0.82 | 0.04 | 0.872 | S 82% |
| 98 | 8.08 to 8.18 | 0.81 | 0.06 | 0.871 | S 81% |
| 99 | 8.17 to 8.22 | 0.76 | 0.06 | 0.868 | S 74% |
| 100 | 8.23 to 8.29 | 0.68 | 0.04 | 0.866 | S 78% |
| 101 | 8.26 to 8.32 | 0.72 | 0.06 | 0.865 | S 78% |
| 102 | 8.30 to 8.38 | 0.73 | 0.08 | 0.864 | S 79% |
| 103 | 8.37 to 8.43 | 0.71 | 0.08 | 0.862 | S 73% |
| 104 | 8.40 to 8.47 | 0.76 | 0.06 | 0.861 | S 64% |
| 105 | 8.47 to 8.55 | 0.76 | 0.05 | 0.859 | S 73% |
| 106 | 8.50 to 8.57 | 0.74 | 0.05 | 0.858 | S 65% |
| 107 | 8.55 to 8.64 | 0.75 | 0.06 | 0.856 | S 72% |
| 108 | 8.62 to 8.69 | 0.71 | 0.04 | 0.855 | S 67% |
| 109 | 8.69 to 8.74 | 0.62 | 0.06 | 0.853 | S 73% |
| 110 | 8.73 to 8.81 | 0.64 | 0.06 | 0.851 | S 72% |
| 111 | 8.76 to 8.86 | 0.66 | 0.04 | 0.850 | S 74% |
| 112 | 8.83 to 8.91 | 0.68 | 0.04 | 0.848 | S 67% |
| 113 | 8.87 to 9.00 | 0.65 | 0.06 | 0.847 | S 71% |
| 114 | 8.91 to 9.08 | 0.71 | 0.06 | 0.844 | S 72% |
| 115 | 9.07 to 9.11 | 0.62 | 0.02 | 0.841 | S 50% |
| 116 | 9.16 to 9.23 | 0.55 | 0.03 | 0.838 | S 65% |
| 117 | 9.19 to 9.33 | 0.56 | 0.04 | 0.835 | S 62% |
| 118 | 9.30 to 9.37 | 0.54 | 0.04 | 0.833 | S 54% |
| 119 | 9.34 to 9.44 | 0.57 | 0.04 | 0.831 | S 55% |
| 120 | 9.39 to 9.49 | 0.63 | 0.06 | 0.830 | S 54% |
| 121 | 9.47 to 9.52 | 0.60 | 0.03 | 0.828 | S 50% |
| 122 | 9.51 to 9.56 | 0.65 | 0.04 | 0.827 | S 53% |
| 123 | 9.56 to 9.62 | 0.63 | 0.04 | 0.825 | S 52% |
| 124 | 9.59 to 9.65 | 0.62 | 0.04 | 0.824 | S 53% |
| 125 | 9.64 to 9.70 | 0.65 | 0.06 | 0.822 | S 56% |
| 126 | 9.71 to 9.79 | 0.60 | 0.02 | 0.820 | S 55% |
| 127 | 9.78 to 9.83 | 0.61 | 0.03 | 0.818 | S 59% |
| 128 | 9.84 to 9.89 | 0.58 | 0.03 | 0.816 | S 54% |
| 129 | 9.85 to 9.95 | 0.56 | 0.03 | 0.814 | S 55% |
| 130 | 9.93 to 9.98 | 0.56 | 0.03 | 0.813 | S 60% |
| 131 | 9.95 to 10.02 | 0.56 | 0.03 | 0.812 | S 60% |
| 132 | 10.00 to 10.09 | 0.53 | 0.04 | 0.810 | S 56% |
| 133 | 10.08 to 10.16 | 0.54 | 0.03 | 0.808 | S 53% |
| 134 | 10.15 to 10.26 | 0.61 | 0.04 | 0.804 | S 56% |
| 135 | 10.24 to 10.29 | 0.57 | 0.01 | 0.802 | S 62% |
| 136 | 10.30 to 10.34 | 0.58 | 0.03 | 0.801 | S 64% |
| 137 | 10.34 to 10.40 | 0.51 | 0.02 | 0.799 | S 61% |
| 138 | 10.40 to 10.46 | 0.62 | 0.04 | 0.797 | S 68% |
| 139 | 10.51 to 10.59 | 0.59 | 0.01 | 0.793 | S 68% |
| 140 | 10.67 to 10.76 | 0.65 | 0.02 | 0.788 | S 67% |
| 141 | 10.74 to 10.79 | 0.68 | 0.03 | 0.785 | S 64% |
| 142 | 10.79 to 10.83 | 0.66 | 0.04 | 0.784 | S 61% |
| 143 | 10.82 to 10.97 | 0.65 | 0.02 | 0.781 | S 65% |
| 144 | 10.95 to 11.00 | 0.60 | 0.07 | 0.778 | S 71% |
| 145 | 11.02 to 11.13 | 0.54 | 0.07 | 0.775 | S 66% |
| 146 | 11.17 to 11.19 | 0.59 | 0.05 | 0.771 | S 68% |
| 147 | 11.21 to 11.27 | 0.57 | 0.02 | 0.769 | S 69% |
| 148 | 11.26 to 11.34 | 0.57 | 0.06 | 0.767 | S 66% |
| 149 | 11.40 to 11.57 | 0.53 | 0.08 | 0.761 | S 61% |
| 150 | 11.47 to 11.60 | 0.49 | 0.03 | 0.758 | S 65% |
| 151 | 11.59 to 11.76 | 0.50 | 0.03 | 0.754 | S 62% |
| 152 | 11.75 to 11.95 | 0.39 | 0.01 | 0.747 | S 60% |
| 153 | 12.25 to 12.34 | 0.44 | 0.01 | 0.732 | S 56% |
| 154 | 12.57 to 12.60 | 0.35 | 0.00 | 0.721 | S 54% |
| 155 | 12.67 to 12.72 | 0.33 | 0.01 | 0.717 | S 53% |
| 156 | 12.78 to 12.94 | 0.34 | 0.01 | 0.712 | S 52% |
| 157 | 13.34 to 13.39 | 0.20 | 0.01 | 0.693 | P 50% |
| 158 | 13.55 to 13.61 | 0.26 | 0.03 | 0.685 | P 49% |
| 159 | 13.64 to 13.65 | 0.39 | 0.02 | 0.682 | P 56% |
| 160 | 13.94 to 13.96 | 0.37 | 0.00 | 0.671 | P 52% |
| 161 | 16.54 to 16.55 | 0.00 | 0.00 | 0.575 | S 98% |
| 162 | 16.55 to 16.56 | 0.00 | 0.00 | 0.575 | S 98% |
| 163 | 16.60 to 16.64 | 0.00 | 0.00 | 0.572 | S 99% |
| 164 | 16.69 to 16.70 | −0.08 | 0.00 | 0.570 | S 99% |
| 165 | 16.73 to 16.81 | 0.01 | 0.00 | 0.567 | S 99% |
| 166 | 16.84 to 16.90 | 0.02 | 0.00 | 0.563 | S 99% |
| 167 | 17.01 to 17.06 | 0.03 | 0.00 | 0.557 | S 99% |
| 168 | 17.08 to 17.12 | 0.03 | 0.00 | 0.555 | S 98% |

#### Expansion to first order

Warming at a fixed cell builds up a thermal pressure, positive in compression, whose slope with temperature is Σ c·γᵢ/V over the modes, where c is a mode's heat capacity. Letting the cell yield turns that into α = S·Σ c·γ/V. At 300 K, Cv = 2.6123 k per atom and V = 19.604 Å³ per atom, so Cv/V = 1.8397 MPa/K.

| Direction | γ, weighted by heat capacity | Thermal pressure's slope (MPa/K) | α (10⁻⁶/K) |
| --- | --- | --- | --- |
| xx | 0.665 | 1.224 | 17.39 |
| yy | 0.765 | 1.408 | 11.42 |
| zz | 0.820 | 1.508 | 11.34 |
| yz | −0.097 | −0.178 | 4.40 |
| xz | −0.095 | −0.175 | 0.46 |
| xy | −0.100 | −0.183 | 1.58 |

The first three add up to a volume coefficient of 40.1×10⁻⁶/K, and the shears are engineering strains. The tensor's principal values are 9.2, 13.4, 17.5×10⁻⁶/K. Zero-point motion alone swells the static cell by 0.61% in volume. The heat capacity at constant pressure adds T·V·α·C·α, which is 0.0227 k per atom at 300 K.

| T (K) | γ = αBV/Cv | α along a (10⁻⁶/K) | along b | along c | α volume | Volume over the static one (%) | Cp (J/(K mol of atoms)) |
| --- | --- | --- | --- | --- | --- | --- | --- |
| 30 | 1.606 | 3.97 | 2.05 | 2.09 | 5.98 | 0.615 | 1.333 |
| 40 | 1.303 | 5.70 | 2.97 | 3.04 | 9.02 | 0.622 | 2.479 |
| 50 | 1.136 | 7.29 | 3.88 | 3.98 | 12.07 | 0.633 | 3.806 |
| 75 | 0.927 | 10.41 | 6.04 | 6.21 | 19.11 | 0.672 | 7.396 |
| 100 | 0.828 | 12.55 | 7.85 | 8.05 | 24.83 | 0.727 | 10.770 |
| 125 | 0.772 | 14.02 | 9.22 | 9.44 | 29.16 | 0.795 | 13.575 |
| 150 | 0.737 | 15.04 | 10.23 | 10.46 | 32.35 | 0.872 | 15.789 |
| 200 | 0.696 | 16.29 | 11.51 | 11.76 | 36.43 | 1.045 | 18.840 |
| 250 | 0.675 | 16.97 | 12.24 | 12.49 | 38.75 | 1.233 | 20.710 |
| 300 | 0.662 | 17.38 | 12.68 | 12.93 | 40.15 | 1.431 | 21.908 |
| 350 | 0.654 | 17.64 | 12.96 | 13.21 | 41.05 | 1.634 | 22.716 |
| 400 | 0.648 | 17.82 | 13.15 | 13.40 | 41.66 | 1.841 | 23.286 |
| 450 | 0.644 | 17.94 | 13.29 | 13.54 | 42.09 | 2.050 | 23.705 |
| 500 | 0.642 | 18.03 | 13.39 | 13.63 | 42.40 | 2.262 | 24.024 |
| 600 | 0.638 | 18.15 | 13.52 | 13.76 | 42.82 | 2.688 | 24.478 |
| 700 | 0.635 | 18.22 | 13.60 | 13.84 | 43.07 | 3.117 | 24.788 |
| 800 | 0.634 | 18.27 | 13.65 | 13.90 | 43.24 | 3.549 | 25.019 |
| 900 | 0.633 | 18.30 | 13.68 | 13.93 | 43.36 | 3.982 | 25.203 |
| 1000 | 0.632 | 18.32 | 13.71 | 13.96 | 43.44 | 4.416 | 25.357 |

Under 30 K the mesh is too coarse for the few modes that count.

#### The quasi-harmonic approximation over volume

At each of these volumes the cell's shape and the atoms were relaxed in the static potential, and the phonons were calculated again. Energies are in meV per atom, the static one being measured from the static minimum.

| Change (%) | Volume (Å³/atom) | Static energy | Static pressure (GPa) | Lowest mode (THz) | Mean (THz) | Phonons' free energy at 0 K | 300 K | 600 K | 900 K | In the fit |
| --- | --- | --- | --- | --- | --- | --- | --- | --- | --- | --- |
| −3.5 | 18.918 | 2.61 | 1.299 | 0.22 | 7.726 | 47.93 | 12.38 | −91.47 | −234.03 | yes |
| −2.0 | 19.212 | 0.80 | 0.682 | 0.21 | 7.659 | 47.51 | 11.45 | −93.21 | −236.59 | yes |
| −1.0 | 19.408 | 0.19 | 0.321 | 0.20 | 7.618 | 47.26 | 10.87 | −94.30 | −238.21 | yes |
| 0.0 | 19.604 | 0.00 | 0.000 | 0.19 | 7.580 | 47.02 | 10.32 | −95.33 | −239.74 | yes |
| 1.0 | 19.800 | 0.18 | −0.286 | 0.18 | 7.545 | 46.80 | 9.81 | −96.30 | −241.17 | yes |
| 2.0 | 19.996 | 0.69 | −0.536 | 0.17 | 7.513 | 46.61 | 9.32 | −97.21 | −242.52 | yes |
| 3.5 | 20.290 | 1.97 | −0.853 | 0.16 | 7.471 | 46.35 | 8.67 | −98.44 | −244.35 | yes |
| 5.0 | 20.584 | 3.77 | −1.101 | 0.14 | 7.435 | 46.12 | 8.08 | −99.56 | −246.01 | yes |
| 7.0 | 20.976 | 6.77 | −1.331 | 0.12 | 7.398 | 45.89 | 7.43 | −100.80 | −247.86 | yes |
| 9.5 | 21.467 | 11.10 | −1.476 | 0.09 | 7.369 | 45.71 | 6.85 | −101.92 | −249.52 | yes |

The static energy is fitted by a third-order Birch–Murnaghan curve, which gives the calculated pressures within 0.03 GPa, and the phonons' free energy by a parabola, which misses it at 300 K by at most 0.016 meV per atom. Their sum F is least at the equilibrium volume. There B = V·∂²F/∂V², α = (∂s/∂V)/B with s the entropy, and Cp = Cv + T·V·B·α².

| T (K) | Volume (Å³/atom) | B (GPa) | α volume (10⁻⁶/K) | The same to first order | Cp (J/(K mol of atoms)) |
| --- | --- | --- | --- | --- | --- |
| 0 | 19.7176 | 29.8 | 0.0 | 0.0 | 0.000 |
| 50 | 19.7227 | 29.7 | 12.2 | 12.1 | 3.840 |
| 75 | 19.7304 | 29.6 | 19.1 | 19.1 | 7.440 |
| 100 | 19.7418 | 29.5 | 24.7 | 24.8 | 10.818 |
| 125 | 19.7546 | 29.4 | 28.9 | 29.2 | 13.621 |
| 150 | 19.7699 | 29.2 | 32.0 | 32.4 | 15.830 |
| 200 | 19.8036 | 29.0 | 35.9 | 36.4 | 18.869 |
| 250 | 19.8406 | 28.7 | 38.1 | 38.7 | 20.724 |
| 300 | 19.8788 | 28.4 | 39.3 | 40.1 | 21.908 |
| 350 | 19.9183 | 28.1 | 40.0 | 41.0 | 22.701 |
| 400 | 19.9585 | 27.9 | 40.3 | 41.7 | 23.255 |
| 450 | 19.9986 | 27.6 | 40.5 | 42.1 | 23.658 |
| 500 | 20.0394 | 27.4 | 40.5 | 42.4 | 23.960 |
| 600 | 20.1203 | 27.0 | 40.3 | 42.8 | 24.377 |
| 700 | 20.2012 | 26.6 | 39.8 | 43.1 | 24.647 |
| 800 | 20.2808 | 26.3 | 39.1 | 43.2 | 24.832 |
| 900 | 20.3598 | 26.0 | 38.3 | 43.4 | 24.965 |
| 1000 | 20.4369 | 25.8 | 37.3 | 43.4 | 25.063 |

#### Error bars

The first-order calculation was repeated with a supercell of 896 atoms, a mesh of 6×4×4 and strains of ±1.0%. Its lowest mode is 0.29 THz. At 300 K the two runs give the following.

| Run | α along a (10⁻⁶/K) | along b | along c | α volume | γ = αBV/Cv | Static B (GPa) | Cp (J/(K mol of atoms)) | Entropy (J/(K mol of atoms)) |
| --- | --- | --- | --- | --- | --- | --- | --- | --- |
| Main | 17.38 | 12.68 | 12.93 | 40.15 | 0.66 | 30.34 | 21.91 | 25.18 |
| Repeated | 17.38 | 12.94 | 12.96 | 40.32 | 0.67 | 30.41 | 21.91 | 25.18 |

The fit over volume was repeated without an outer volume.

| Fit | B (GPa) | α volume (10⁻⁶/K) |
| --- | --- | --- |
| All volumes | 28.40 | 39.28 |
| Without the smallest | 28.64 | 39.14 |
| Without the largest | 28.30 | 39.44 |

The potential was tested against r²SCAN+rVV10 (with parallel spins, and U = 2.00 eV on V, from the calculation of U) in a cell of 56 atoms of ordering F1-9, at rest and with every atom moved at random by about 0.06 Å along each axis, one way and then the opposite way. The part of the forces that changes sign is harmonic, and the part that keeps its sign is anharmonic.

| Part | DFT's rms force (eV/Å) | The potential's over DFT's, by least squares | Rms miss |
| --- | --- | --- | --- |
| Harmonic | 0.9648 | 1.02 | 5% |
| Anharmonic | 0.2877 | 0.99 | 11% |

DFT's energies can be held against its forces F, which give the energy's slope −Σ F·u along the displacements u.

| Point | Free energy (eV) | Slope (eV) |
| --- | --- | --- |
| At rest | −682.9766 | 0.1016 |
| Moved one way | −679.4231 | 7.4131 |
| Moved the opposite way | −679.7745 | −6.4826 |

The two moved cells' energies differ by 0.351 eV. By Simpson's rule, which weighs the slopes by 4/3, 1/3 and 1/3, they should differ by 0.446 eV. So a run probably ended in another electronic state, or hadn't settled.

Scaling each set of constants to match DFT gives a further row. The expansion goes as the cubic constants over the square of the harmonic ones, γ as their plain ratio, B as the harmonic ones, and the entropy as −1.5R times their logarithm.

| Value | Source | Arithmetic | Change |
| --- | --- | --- | --- |
| Volume expansion, first order (10⁻⁶/K) | supercell, mesh and strain | 40.32 − 40.15 | 0.17 |
| Volume expansion, first order (10⁻⁶/K) | the two theories | 39.28 − 40.15 | −0.87 |
| Volume expansion, first order (10⁻⁶/K) | the overall force ratio to DFT | 40.15 × (1.02²/0.99 − 1) | 2.04 |
| Volume expansion, quasi-harmonic over volume (10⁻⁶/K) | the two theories | 40.15 − 39.28 | 0.87 |
| Volume expansion, quasi-harmonic over volume (10⁻⁶/K) | the fit's range | 39.44 − 39.28 | 0.16 |
| Volume expansion, quasi-harmonic over volume (10⁻⁶/K) | the overall force ratio to DFT | 39.28 × (1.02²/0.99 − 1) | 2.00 |
| Grüneisen parameter, αBV/Cv | supercell, mesh and strain | 0.67 − 0.66 | 0.01 |
| Grüneisen parameter, αBV/Cv | the two theories | −0.87 × 0.0165, which is BV/Cv in 10⁶ K | −0.01 |
| Grüneisen parameter, αBV/Cv | the overall force ratio to DFT | 0.66 × (1.02/0.99 − 1) | 0.02 |
| Cp (J/(K mol of atoms)) | supercell, mesh and strain | 21.91 − 21.91 | 0.00 |
| Cp (J/(K mol of atoms)) | the expansion's bar | 2 × 2.22/40.15 × 0.19, which is Cp − Cv | 0.02 |
| Vibrational entropy (J/(K mol of atoms)) | supercell, mesh and strain | 25.18 − 25.18 | 0.00 |
| Vibrational entropy (J/(K mol of atoms)) | the overall force ratio to DFT | 1.5R × ln 1.02 | 0.25 |
| Static bulk modulus (GPa) | supercell, mesh and strain | 30.41 − 30.34 | 0.07 |
| Static bulk modulus (GPa) | the overall force ratio to DFT | 30.34 × (1/1.02 − 1) | −0.59 |
| Bulk modulus, quasi-harmonic over volume (GPa) | the fit's range | 28.64 − 28.40 | 0.24 |
| Bulk modulus, quasi-harmonic over volume (GPa) | the overall force ratio to DFT | 28.40 × (1/1.02 − 1) | −0.56 |

A value's bar is the root of the sum of the squares of its changes, and at least one in the last place that is printed.

### The polymorph's values

| At 300 K | Value | Error bar | The bar covers | Spread among orderings |
| --- | --- | --- | --- | --- |
| Volume expansion, first order (10⁻⁶/K) | 40.3 | ±2.6 | supercell, mesh and strain; the two theories; the overall force ratio to DFT | 0.1 |
| Volume expansion, quasi-harmonic over volume (10⁻⁶/K) | 38.9 | ±2.5 | the two theories; the fit's range; the overall force ratio to DFT | 0.1 |
| Grüneisen parameter, αBV/Cv | 0.66 | ±0.04 | supercell, mesh and strain; the two theories; the overall force ratio to DFT | 0.00 |
| Cp (J/(K mol of atoms)) | 21.90 | ±0.02 | supercell, mesh and strain; the expansion's bar | 0.00 |
| Vibrational entropy (J/(K mol of atoms)) | 25.15 | ±0.25 | supercell, mesh and strain; the overall force ratio to DFT | 0.01 |
| Static bulk modulus (GPa) | 30.2 | ±0.6 | supercell, mesh and strain; the overall force ratio to DFT | 0.0 |
| Bulk modulus, quasi-harmonic over volume (GPa) | 28.3 | ±0.6 | the fit's range; the overall force ratio to DFT | 0.0 |
| Cp (J/(g K)) | 0.510 | ±0.001 | supercell, mesh and strain; the expansion's bar | 0.000 |
| Debye temperature of the hot limit, from the mean square frequency (K) | 521 | not calculated | nothing | 0 |

The linear expansion of ordering F1-1 at 300 K, to first order and in 10⁻⁶/K, is:

| Run | Along a | Along b | Along c | Least principal value | Middle | Greatest |
| --- | --- | --- | --- | --- | --- | --- |
| Main | 14.9 | 9.6 | 17.6 | 9.6 | 12.8 | 17.9 |
| Repeated with other settings | 14.6 | 9.4 | 17.9 | 9.4 | 12.1 | 18.3 |

Each error bar is the weighted mean of the orderings' own. No bar covers anharmonicity beyond the quasi-harmonic level or the functional's error. The test against DFT enters only as overall ratios of the forces in a fixed cell, and strains nothing, so the potential's error can be far over these bars, most of all in the bulk modulus. The potential has no spins, so magnetic order, its heat capacity and its coupling to the lattice are left out. No separate long-range electric term is added to the phonons, so the splitting of longitudinal from transverse optical modes is missing at Γ and rough near it. In the test of the potential in ordering F1-9, DFT's energies don't match its forces, so a run probably ended in another electronic state, or hadn't settled. The force ratios there, and the bars that use them, are rough. Values above room temperature assume that the phase survives.

## Thermal conductivity of the lattice of polymorph F1

The phonons here are calculated in the learned interatomic potential that was used for the structure search.

Phonons carry heat in two ways. Each mode travels as a particle until it is scattered, which gives κ = Σ c·v·v·τ/V from its heat capacity c, group velocity v and lifetime τ. Where branches lie closer together than their widths, heat also passes between them like a wave. That second part, the coherence, comes from the terms of the Green–Kubo formula that join two different branches at one wave vector, each weighted by a Lorentzian of their difference in frequency with the sum of their widths. It is negligible in simple crystals, but its share grows with temperature, and it can dominate in large or soft cells. Both need the modes' widths, and so the cubic part of the energy.

Polymorph F1 is an ensemble of orderings. The values are for ordering F1-1 (Cm, 56 atoms) and ordering F1-9 (P1, 56 atoms), which stand for 92% and 8% of its weight at 300 K, each for itself and for any uncalculated orderings that are assigned to it. Its values are their averages with those weights, scaled to add up to one, at every temperature, and a spread is their weighted standard deviation. Each is a periodic ordering, so disorder within a crystal isn't included.

### Ordering F1-1

The structure (56 atoms in the primitive cell) is at rest in the potential, and its harmonic constants come from a supercell of 2184 atoms.

#### How anharmonic it is

Six supercells were drawn at each temperature from the harmonic phonons' own distribution of displacements, with zero-point motion and without modes under 0.3 THz. The measure is the rms of the force that the harmonic constants miss, over the rms of the whole force. The test's supercell is smaller than the phonons', and has harmonic constants of its own. Perturbation theory is taken here to be rough where that passes 0.4.

| T (K) | All atoms | P | S | Cl | Ti | V | Nb | Ta |
| --- | --- | --- | --- | --- | --- | --- | --- | --- |
| 100 | 0.155 | 0.148 | 0.153 | 0.186 | 0.158 | 0.173 | 0.124 | 0.156 |
| 300 | 0.195 | 0.189 | 0.187 | 0.231 | 0.210 | 0.189 | 0.186 | 0.210 |
| 600 | 0.274 | 0.274 | 0.267 | 0.299 | 0.292 | 0.282 | 0.280 | 0.253 |

#### Third-order force constants

Each atom of the primitive cell was moved by ±0.03 Å along each axis, together with each atom within 5.88 Å of it, in a supercell of 168 atoms. That took 86,328 supercells. From the force F on a third atom, Φ = −[F(+,+) − F(+,−) − F(−,+) + F(−,−)]/(4h²), where h is the step. The constants were kept for the 51,248 ordered sets of three atoms, the first in the primitive cell, that all lie within that range of one another. They should not depend on the order of the three, and averaging over the orders changed them by 1.43%. They should also sum to zero over any one atom, since moving the whole crystal costs nothing. The cut-off breaks that rule slightly, and restoring it changed them by 1.77%.

#### Widths

A mode decays into two others, or merges with one, at a rate given by the golden rule, and its width is that rate over 2π. The sum runs over a mesh of 90 wave vectors, of which 32 are distinct, with tetrahedra for the conservation of energy. Natural isotopes add a width that doesn't depend on temperature. Widths here are full widths in THz, and a lifetime is τ = 1/(2π × width). These are the optical modes at Γ. The rule fails for a mode that is wider than its frequency, and overstates the isotopes' width in a flat branch. No separate long-range electric term is added to the phonons, so the splitting of longitudinal from transverse optical modes is missing at Γ and rough near it.

| Mode | THz | Width at 100 K | 300 K | 600 K | From isotopes | Lifetime at 300 K (ps) |
| --- | --- | --- | --- | --- | --- | --- |
| 4 | 1.89 | 0.0045 | 0.0183 | 0.0381 | 0.0001 | 8.66 |
| 5 | 2.14 | 0.0032 | 0.0162 | 0.0344 | 0.0001 | 9.80 |
| 6 | 2.26 | 0.0031 | 0.0154 | 0.0329 | 0.0000 | 10.3 |
| 7 | 2.32 | 0.0037 | 0.0161 | 0.0336 | 0.0001 | 9.88 |
| 8 | 2.45 | 0.0035 | 0.0150 | 0.0313 | 0.0001 | 10.5 |
| 9 | 2.45 | 0.0060 | 0.0239 | 0.0494 | 0.0001 | 6.63 |
| 10 | 2.46 | 0.0031 | 0.0149 | 0.0316 | 0.0001 | 10.6 |
| 11 | 2.51 | 0.0040 | 0.0193 | 0.0408 | 0.0002 | 8.16 |
| 12 | 2.65 | 0.0047 | 0.0231 | 0.0492 | 0.0000 | 6.87 |
| 13 | 2.76 | 0.0042 | 0.0218 | 0.0467 | 0.0003 | 7.21 |
| 14 | 2.81 | 0.0032 | 0.0147 | 0.0311 | 0.0003 | 10.6 |
| 15 | 3.03 | 0.0050 | 0.0218 | 0.0458 | 0.0010 | 6.98 |
| 16 | 3.14 | 0.0059 | 0.0270 | 0.0572 | 0.0005 | 5.79 |
| 17 | 3.15 | 0.0057 | 0.0265 | 0.0561 | 0.0005 | 5.88 |
| 18 | 3.19 | 0.0064 | 0.0310 | 0.0661 | 0.0005 | 5.05 |
| 19 | 3.21 | 0.0052 | 0.0238 | 0.0503 | 0.0009 | 6.45 |
| 20 | 3.28 | 0.0045 | 0.0221 | 0.0470 | 0.0009 | 6.93 |
| 21 | 3.33 | 0.0042 | 0.0195 | 0.0413 | 0.0008 | 7.81 |
| 22 | 3.51 | 0.0056 | 0.0260 | 0.0550 | 0.0007 | 5.96 |
| 23 | 3.57 | 0.0049 | 0.0221 | 0.0464 | 0.0008 | 6.97 |
| 24 | 3.60 | 0.0051 | 0.0244 | 0.0519 | 0.0005 | 6.40 |
| 25 | 3.66 | 0.0073 | 0.0355 | 0.0757 | 0.0008 | 4.38 |
| 26 | 3.68 | 0.0054 | 0.0260 | 0.0551 | 0.0014 | 5.80 |
| 27 | 3.75 | 0.0071 | 0.0356 | 0.0759 | 0.0018 | 4.26 |
| 28 | 3.82 | 0.0074 | 0.0343 | 0.0724 | 0.0011 | 4.49 |
| 29 | 3.93 | 0.0056 | 0.0252 | 0.0531 | 0.0011 | 6.04 |
| 30 | 4.06 | 0.0065 | 0.0302 | 0.0639 | 0.0013 | 5.06 |
| 31 | 4.06 | 0.0078 | 0.0386 | 0.0824 | 0.0014 | 3.98 |
| 32 | 4.08 | 0.0076 | 0.0383 | 0.0817 | 0.0022 | 3.93 |
| 33 | 4.15 | 0.0093 | 0.0480 | 0.1024 | 0.0018 | 3.20 |
| 34 | 4.20 | 0.0064 | 0.0335 | 0.0723 | 0.0017 | 4.52 |
| 35 | 4.25 | 0.0091 | 0.0423 | 0.0894 | 0.0018 | 3.61 |
| 36 | 4.29 | 0.0083 | 0.0366 | 0.0767 | 0.0010 | 4.24 |
| 37 | 4.30 | 0.0092 | 0.0386 | 0.0808 | 0.0021 | 3.91 |
| 38 | 4.42 | 0.0077 | 0.0321 | 0.0669 | 0.0007 | 4.86 |
| 39 | 4.42 | 0.0085 | 0.0399 | 0.0845 | 0.0016 | 3.84 |
| 40 | 4.53 | 0.0102 | 0.0414 | 0.0859 | 0.0010 | 3.75 |
| 41 | 4.60 | 0.0086 | 0.0369 | 0.0774 | 0.0020 | 4.09 |
| 42 | 4.70 | 0.0078 | 0.0345 | 0.0725 | 0.0042 | 4.12 |
| 43 | 4.78 | 0.0148 | 0.0681 | 0.1439 | 0.0048 | 2.18 |
| 44 | 4.85 | 0.0104 | 0.0425 | 0.0886 | 0.0022 | 3.56 |
| 45 | 4.88 | 0.0120 | 0.0476 | 0.0989 | 0.0018 | 3.22 |
| 46 | 4.98 | 0.0098 | 0.0394 | 0.0819 | 0.0058 | 3.52 |
| 47 | 4.99 | 0.0143 | 0.0559 | 0.1162 | 0.0052 | 2.60 |
| 48 | 5.04 | 0.0117 | 0.0457 | 0.0949 | 0.0000 | 3.48 |
| 49 | 5.13 | 0.0110 | 0.0489 | 0.1031 | 0.0014 | 3.16 |
| 50 | 5.15 | 0.0123 | 0.0542 | 0.1139 | 0.0019 | 2.83 |
| 51 | 5.34 | 0.0152 | 0.0585 | 0.1212 | 0.0016 | 2.65 |
| 52 | 5.38 | 0.0114 | 0.0449 | 0.0934 | 0.0052 | 3.17 |
| 53 | 5.44 | 0.0132 | 0.0578 | 0.1218 | 0.0015 | 2.68 |
| 54 | 5.50 | 0.0095 | 0.0380 | 0.0791 | 0.0064 | 3.58 |
| 55 | 5.62 | 0.0137 | 0.0570 | 0.1193 | 0.0000 | 2.79 |
| 56 | 5.65 | 0.0133 | 0.0598 | 0.1265 | 0.0041 | 2.49 |
| 57 | 5.65 | 0.0128 | 0.0530 | 0.1112 | 0.0053 | 2.73 |
| 58 | 5.69 | 0.0158 | 0.0617 | 0.1281 | 0.0065 | 2.33 |
| 59 | 5.72 | 0.0202 | 0.1045 | 0.2236 | 0.0029 | 1.48 |
| 60 | 5.74 | 0.0205 | 0.0807 | 0.1675 | 0.0665 | 1.08 |
| 61 | 5.80 | 0.0147 | 0.0592 | 0.1232 | 0.0179 | 2.07 |
| 62 | 5.91 | 0.0170 | 0.0856 | 0.1832 | 0.0004 | 1.85 |
| 63 | 6.14 | 0.0098 | 0.0357 | 0.0740 | 0.0065 | 3.77 |
| 64 | 6.21 | 0.0134 | 0.0488 | 0.1007 | 0.0014 | 3.17 |
| 65 | 6.34 | 0.0214 | 0.0831 | 0.1726 | 0.0963 | 0.887 |
| 66 | 6.47 | 0.0139 | 0.0540 | 0.1124 | 0.0273 | 1.96 |
| 67 | 6.53 | 0.0131 | 0.0475 | 0.0977 | 0.0081 | 2.86 |
| 68 | 6.58 | 0.0139 | 0.0503 | 0.1037 | 0.0061 | 2.82 |
| 69 | 6.63 | 0.0154 | 0.0613 | 0.1286 | 0.0028 | 2.48 |
| 70 | 6.68 | 0.0189 | 0.0677 | 0.1393 | 0.0230 | 1.75 |
| 71 | 6.69 | 0.0163 | 0.0553 | 0.1132 | 0.0117 | 2.37 |
| 72 | 6.75 | 0.0205 | 0.0840 | 0.1760 | 0.0044 | 1.80 |
| 73 | 6.85 | 0.0193 | 0.0673 | 0.1384 | 0.0002 | 2.36 |
| 74 | 6.95 | 0.0258 | 0.0879 | 0.1799 | 0.0003 | 1.80 |
| 75 | 7.04 | 0.0201 | 0.0701 | 0.1443 | 0.0015 | 2.22 |
| 76 | 7.08 | 0.0192 | 0.0736 | 0.1532 | 0.0053 | 2.02 |
| 77 | 7.24 | 0.0222 | 0.0793 | 0.1635 | 0.0127 | 1.73 |
| 78 | 7.27 | 0.0190 | 0.0620 | 0.1264 | 0.0086 | 2.25 |
| 79 | 7.28 | 0.0222 | 0.0824 | 0.1705 | 0.0095 | 1.73 |
| 80 | 7.32 | 0.0209 | 0.0766 | 0.1586 | 0.0189 | 1.67 |
| 81 | 7.38 | 0.0191 | 0.0646 | 0.1324 | 0.0134 | 2.04 |
| 82 | 7.42 | 0.0249 | 0.0948 | 0.1979 | 0.0101 | 1.52 |
| 83 | 7.50 | 0.0172 | 0.0591 | 0.1212 | 0.0000 | 2.69 |
| 84 | 7.56 | 0.0160 | 0.0521 | 0.1063 | 0.0016 | 2.96 |
| 85 | 7.60 | 0.0188 | 0.0610 | 0.1248 | 0.0169 | 2.04 |
| 86 | 7.61 | 0.0239 | 0.0779 | 0.1592 | 0.0125 | 1.76 |
| 87 | 7.62 | 0.0171 | 0.0572 | 0.1173 | 0.0130 | 2.27 |
| 88 | 7.70 | 0.0179 | 0.0591 | 0.1210 | 0.0185 | 2.05 |
| 89 | 7.74 | 0.0225 | 0.0718 | 0.1467 | 0.0256 | 1.63 |
| 90 | 7.81 | 0.0251 | 0.0765 | 0.1552 | 0.0237 | 1.59 |
| 91 | 7.84 | 0.0179 | 0.0589 | 0.1205 | 0.0049 | 2.50 |
| 92 | 7.91 | 0.0215 | 0.0679 | 0.1382 | 0.0063 | 2.14 |
| 93 | 7.94 | 0.0169 | 0.0532 | 0.1086 | 0.0120 | 2.44 |
| 94 | 7.99 | 0.0160 | 0.0516 | 0.1058 | 0.0061 | 2.76 |
| 95 | 8.02 | 0.0195 | 0.0638 | 0.1306 | 0.0123 | 2.09 |
| 96 | 8.04 | 0.0178 | 0.0575 | 0.1175 | 0.0142 | 2.22 |
| 97 | 8.09 | 0.0149 | 0.0472 | 0.0962 | 0.0230 | 2.27 |
| 98 | 8.13 | 0.0355 | 0.1431 | 0.3048 | 0.0001 | 1.11 |
| 99 | 8.23 | 0.0255 | 0.0824 | 0.1706 | 0.0026 | 1.87 |
| 100 | 8.27 | 0.0237 | 0.0841 | 0.1778 | 0.0064 | 1.76 |
| 101 | 8.27 | 0.0194 | 0.0715 | 0.1510 | 0.0075 | 2.01 |
| 102 | 8.36 | 0.0281 | 0.0803 | 0.1615 | 0.0061 | 1.84 |
| 103 | 8.44 | 0.0262 | 0.0750 | 0.1511 | 0.0045 | 2.00 |
| 104 | 8.46 | 0.0267 | 0.0767 | 0.1547 | 0.0027 | 2.00 |
| 105 | 8.47 | 0.0229 | 0.0696 | 0.1420 | 0.0017 | 2.23 |
| 106 | 8.52 | 0.0213 | 0.0755 | 0.1558 | 0.0021 | 2.05 |
| 107 | 8.56 | 0.0195 | 0.0654 | 0.1373 | 0.0023 | 2.35 |
| 108 | 8.67 | 0.0189 | 0.0542 | 0.1092 | 0.0186 | 2.19 |
| 109 | 8.72 | 0.0240 | 0.0775 | 0.1619 | 0.0095 | 1.83 |
| 110 | 8.83 | 0.0270 | 0.0740 | 0.1480 | 0.0228 | 1.64 |
| 111 | 8.84 | 0.0251 | 0.0730 | 0.1488 | 0.0240 | 1.64 |
| 112 | 8.89 | 0.0317 | 0.0857 | 0.1706 | 0.0100 | 1.66 |
| 113 | 8.92 | 0.0272 | 0.0729 | 0.1454 | 0.0103 | 1.91 |
| 114 | 9.11 | 0.0296 | 0.0767 | 0.1514 | 0.0031 | 2.00 |
| 115 | 9.13 | 0.0295 | 0.0814 | 0.1630 | 0.0424 | 1.29 |
| 116 | 9.21 | 0.0325 | 0.0910 | 0.1832 | 0.0211 | 1.42 |
| 117 | 9.31 | 0.0391 | 0.0981 | 0.1929 | 0.0016 | 1.60 |
| 118 | 9.34 | 0.0328 | 0.0834 | 0.1645 | 0.0214 | 1.52 |
| 119 | 9.39 | 0.0359 | 0.0957 | 0.1905 | 0.0205 | 1.37 |
| 120 | 9.52 | 0.0258 | 0.0701 | 0.1401 | 0.0041 | 2.15 |
| 121 | 9.54 | 0.0408 | 0.0979 | 0.1912 | 0.0406 | 1.15 |
| 122 | 9.57 | 0.0259 | 0.0687 | 0.1370 | 0.0218 | 1.76 |
| 123 | 9.63 | 0.0463 | 0.1153 | 0.2265 | 0.0016 | 1.36 |
| 124 | 9.71 | 0.0363 | 0.0896 | 0.1759 | 0.0554 | 1.10 |
| 125 | 9.75 | 0.0526 | 0.1281 | 0.2507 | 0.0000 | 1.24 |
| 126 | 9.79 | 0.0433 | 0.1035 | 0.2021 | 0.0580 | 0.985 |
| 127 | 9.84 | 0.0356 | 0.0864 | 0.1692 | 0.0259 | 1.42 |
| 128 | 9.88 | 0.0414 | 0.0991 | 0.1931 | 0.0135 | 1.41 |
| 129 | 9.95 | 0.0390 | 0.0944 | 0.1846 | 0.0004 | 1.68 |
| 130 | 9.97 | 0.0551 | 0.1287 | 0.2502 | 0.0214 | 1.06 |
| 131 | 10.01 | 0.0375 | 0.0889 | 0.1730 | 0.0141 | 1.54 |
| 132 | 10.02 | 0.0365 | 0.0872 | 0.1701 | 0.0217 | 1.46 |
| 133 | 10.11 | 0.0495 | 0.1149 | 0.2230 | 0.0230 | 1.15 |
| 134 | 10.27 | 0.0331 | 0.0770 | 0.1495 | 0.0098 | 1.83 |
| 135 | 10.31 | 0.0461 | 0.1048 | 0.2029 | 0.0364 | 1.13 |
| 136 | 10.35 | 0.0173 | 0.0400 | 0.0775 | 0.0000 | 3.98 |
| 137 | 10.40 | 0.0307 | 0.0717 | 0.1393 | 0.0032 | 2.13 |
| 138 | 10.42 | 0.0420 | 0.0978 | 0.1896 | 0.1515 | 0.638 |
| 139 | 10.63 | 0.0457 | 0.1033 | 0.1997 | 0.0310 | 1.18 |
| 140 | 10.74 | 0.0946 | 0.2124 | 0.4098 | 0.0000 | 0.749 |
| 141 | 10.76 | 0.0506 | 0.1142 | 0.2205 | 0.0042 | 1.34 |
| 142 | 10.80 | 0.0620 | 0.1387 | 0.2674 | 0.0087 | 1.08 |
| 143 | 10.85 | 0.0671 | 0.1486 | 0.2862 | 0.1052 | 0.627 |
| 144 | 11.01 | 0.0589 | 0.1308 | 0.2521 | 0.0560 | 0.852 |
| 145 | 11.12 | 0.0474 | 0.1044 | 0.2008 | 0.0383 | 1.12 |
| 146 | 11.17 | 0.0441 | 0.0979 | 0.1885 | 0.0608 | 1.00 |
| 147 | 11.20 | 0.0624 | 0.1378 | 0.2652 | 0.0329 | 0.932 |
| 148 | 11.28 | 0.0658 | 0.1446 | 0.2780 | 0.0254 | 0.936 |
| 149 | 11.42 | 0.1556 | 0.3344 | 0.6406 | 0.0227 | 0.446 |
| 150 | 11.55 | 0.0672 | 0.1466 | 0.2813 | 0.0378 | 0.863 |
| 151 | 11.68 | 0.0825 | 0.1776 | 0.3401 | 0.0579 | 0.676 |
| 152 | 11.93 | 0.0946 | 0.1990 | 0.3798 | 0.0213 | 0.723 |
| 153 | 12.43 | 0.0843 | 0.1754 | 0.3339 | 0.0000 | 0.907 |
| 154 | 12.70 | 0.0439 | 0.0919 | 0.1750 | 0.0193 | 1.43 |
| 155 | 12.72 | 0.0663 | 0.1372 | 0.2610 | 0.0772 | 0.742 |
| 156 | 12.96 | 0.1112 | 0.2249 | 0.4259 | 0.0214 | 0.646 |
| 157 | 13.39 | 0.0272 | 0.0537 | 0.1013 | 0.0177 | 2.23 |
| 158 | 13.67 | 0.0397 | 0.0771 | 0.1449 | 0.1505 | 0.699 |
| 159 | 13.98 | 0.0309 | 0.0589 | 0.1103 | 0.0861 | 1.10 |
| 160 | 14.20 | 0.0416 | 0.0776 | 0.1448 | 0.2885 | 0.435 |
| 161 | 16.53 | 0.0523 | 0.0873 | 0.1586 | the rule fails | none |
| 162 | 16.55 | 0.0724 | 0.1211 | 0.2200 | the rule fails | none |
| 163 | 16.63 | 0.0833 | 0.1384 | 0.2512 | 0.0245 | 0.977 |
| 164 | 16.71 | 0.0721 | 0.1194 | 0.2164 | 0.1463 | 0.599 |
| 165 | 16.75 | 0.0182 | 0.0305 | 0.0553 | the rule fails | none |
| 166 | 16.86 | 0.1209 | 0.1993 | 0.3608 | 0.1528 | 0.452 |
| 167 | 17.06 | 0.0438 | 0.0718 | 0.1297 | the rule fails | none |
| 168 | 17.16 | 0.0512 | 0.0837 | 0.1510 | the rule fails | none |

Over the whole mesh at 300 K, with the branches numbered by frequency and the means weighted by heat capacity:

| Branch | Mean THz | Heat capacity (kJ/(m³ K)) | Mean speed (km/s) | Mean width (THz) | Particle conductivity (mW/(m K)) |
| --- | --- | --- | --- | --- | --- |
| 1 | 0.96 | 12.4 | 1.854 | 0.0057 | 524.6 |
| 2 | 1.14 | 12.4 | 1.876 | 0.0070 | 481.9 |
| 3 | 1.41 | 12.4 | 2.110 | 0.0090 | 548.7 |
| 4 | 1.67 | 12.5 | 1.816 | 0.0122 | 254.9 |
| 5 | 1.83 | 12.5 | 1.271 | 0.0129 | 135.0 |
| 6 | 1.94 | 12.5 | 1.658 | 0.0135 | 208.8 |
| 7 | 2.13 | 12.4 | 1.493 | 0.0164 | 111.0 |
| 8 | 2.39 | 12.4 | 0.697 | 0.0169 | 25.7 |
| 9 | 2.50 | 12.4 | 0.683 | 0.0190 | 32.1 |
| 10 | 2.69 | 12.4 | 0.510 | 0.0206 | 11.4 |
| 11 | 2.76 | 12.4 | 0.663 | 0.0208 | 20.1 |
| 12 | 2.83 | 12.3 | 0.533 | 0.0212 | 11.2 |
| 13 | 2.92 | 12.3 | 0.381 | 0.0223 | 5.6 |
| 14 | 2.98 | 12.3 | 0.546 | 0.0235 | 11.4 |
| 15 | 3.05 | 12.3 | 0.689 | 0.0244 | 15.6 |
| 16 | 3.11 | 12.3 | 0.423 | 0.0243 | 6.7 |
| 17 | 3.16 | 12.3 | 0.297 | 0.0266 | 2.8 |
| 18 | 3.22 | 12.3 | 0.348 | 0.0282 | 4.6 |
| 19 | 3.28 | 12.3 | 0.321 | 0.0272 | 3.3 |
| 20 | 3.34 | 12.3 | 0.311 | 0.0270 | 2.9 |
| 21 | 3.40 | 12.3 | 0.310 | 0.0247 | 3.4 |
| 22 | 3.47 | 12.2 | 0.328 | 0.0259 | 3.7 |
| 23 | 3.52 | 12.2 | 0.405 | 0.0289 | 5.0 |
| 24 | 3.58 | 12.2 | 0.393 | 0.0305 | 4.4 |
| 25 | 3.62 | 12.2 | 0.317 | 0.0307 | 3.1 |
| 26 | 3.68 | 12.2 | 0.330 | 0.0296 | 3.7 |
| 27 | 3.74 | 12.2 | 0.282 | 0.0306 | 2.1 |
| 28 | 3.81 | 12.2 | 0.295 | 0.0317 | 2.3 |
| 29 | 3.91 | 12.2 | 0.426 | 0.0337 | 4.4 |
| 30 | 3.96 | 12.1 | 0.361 | 0.0353 | 4.1 |
| 31 | 4.00 | 12.1 | 0.333 | 0.0359 | 2.5 |
| 32 | 4.06 | 12.1 | 0.325 | 0.0364 | 2.3 |
| 33 | 4.10 | 12.1 | 0.281 | 0.0368 | 1.7 |
| 34 | 4.15 | 12.1 | 0.319 | 0.0383 | 2.4 |
| 35 | 4.20 | 12.1 | 0.294 | 0.0418 | 1.8 |
| 36 | 4.25 | 12.1 | 0.338 | 0.0405 | 2.2 |
| 37 | 4.29 | 12.1 | 0.287 | 0.0393 | 1.7 |
| 38 | 4.35 | 12.1 | 0.311 | 0.0412 | 2.1 |
| 39 | 4.39 | 12.1 | 0.399 | 0.0395 | 3.5 |
| 40 | 4.47 | 12.0 | 0.440 | 0.0422 | 3.5 |
| 41 | 4.55 | 12.0 | 0.573 | 0.0449 | 6.8 |
| 42 | 4.61 | 12.0 | 0.477 | 0.0450 | 4.3 |
| 43 | 4.68 | 12.0 | 0.529 | 0.0480 | 5.4 |
| 44 | 4.74 | 12.0 | 0.458 | 0.0486 | 3.6 |
| 45 | 4.79 | 12.0 | 0.359 | 0.0509 | 2.4 |
| 46 | 4.86 | 11.9 | 0.348 | 0.0493 | 2.0 |
| 47 | 4.93 | 11.9 | 0.184 | 0.0578 | 0.5 |
| 48 | 4.99 | 11.9 | 0.241 | 0.0500 | 0.9 |
| 49 | 5.08 | 11.9 | 0.181 | 0.0525 | 0.6 |
| 50 | 5.18 | 11.9 | 0.412 | 0.0605 | 2.1 |
| 51 | 5.24 | 11.8 | 0.408 | 0.0573 | 2.4 |
| 52 | 5.36 | 11.8 | 0.291 | 0.0531 | 1.4 |
| 53 | 5.42 | 11.8 | 0.315 | 0.0593 | 1.3 |
| 54 | 5.49 | 11.8 | 0.126 | 0.0665 | 0.2 |
| 55 | 5.59 | 11.8 | 0.197 | 0.0728 | 0.4 |
| 56 | 5.66 | 11.7 | 0.133 | 0.0805 | 0.2 |
| 57 | 5.70 | 11.7 | 0.123 | 0.0852 | 0.2 |
| 58 | 5.74 | 11.7 | 0.173 | 0.0991 | 0.3 |
| 59 | 5.79 | 11.7 | 0.514 | 0.0851 | 3.4 |
| 60 | 5.81 | 11.7 | 0.512 | 0.0763 | 3.4 |
| 61 | 5.96 | 11.6 | 0.266 | 0.0675 | 1.0 |
| 62 | 6.02 | 11.6 | 0.414 | 0.0631 | 3.2 |
| 63 | 6.12 | 11.6 | 0.182 | 0.0666 | 0.5 |
| 64 | 6.17 | 11.6 | 0.831 | 0.0780 | 6.7 |
| 65 | 6.36 | 11.5 | 0.350 | 0.1657 | 0.7 |
| 66 | 6.47 | 11.5 | 0.131 | 0.0715 | 0.3 |
| 67 | 6.53 | 11.5 | 0.548 | 0.1148 | 2.0 |
| 68 | 6.60 | 11.5 | 0.102 | 0.0783 | 0.1 |
| 69 | 6.67 | 11.4 | 0.396 | 0.0795 | 1.6 |
| 70 | 6.71 | 11.4 | 0.632 | 0.0895 | 4.9 |
| 71 | 6.77 | 11.4 | 0.195 | 0.0833 | 0.4 |
| 72 | 6.82 | 11.4 | 0.437 | 0.0812 | 2.1 |
| 73 | 6.90 | 11.4 | 0.142 | 0.0941 | 0.2 |
| 74 | 6.99 | 11.3 | 0.179 | 0.0848 | 0.3 |
| 75 | 7.06 | 11.3 | 0.183 | 0.0821 | 0.4 |
| 76 | 7.12 | 11.3 | 0.200 | 0.0800 | 0.4 |
| 77 | 7.20 | 11.3 | 0.340 | 0.0873 | 1.1 |
| 78 | 7.25 | 11.2 | 0.240 | 0.0889 | 0.5 |
| 79 | 7.29 | 11.2 | 0.193 | 0.0905 | 0.3 |
| 80 | 7.32 | 11.2 | 0.170 | 0.0907 | 0.3 |
| 81 | 7.36 | 11.2 | 0.157 | 0.0730 | 0.3 |
| 82 | 7.41 | 11.2 | 0.190 | 0.0942 | 0.3 |
| 83 | 7.45 | 11.2 | 0.273 | 0.0727 | 0.8 |
| 84 | 7.53 | 11.1 | 0.212 | 0.1050 | 0.3 |
| 85 | 7.59 | 11.1 | 0.124 | 0.0845 | 0.1 |
| 86 | 7.63 | 11.1 | 0.099 | 0.0781 | 0.1 |
| 87 | 7.66 | 11.1 | 0.145 | 0.0734 | 0.2 |
| 88 | 7.71 | 11.1 | 0.162 | 0.0753 | 0.3 |
| 89 | 7.75 | 11.1 | 0.062 | 0.0913 | 0.0 |
| 90 | 7.81 | 11.0 | 0.335 | 0.0787 | 1.2 |
| 91 | 7.85 | 11.0 | 0.257 | 0.0813 | 0.6 |
| 92 | 7.93 | 11.0 | 0.099 | 0.0691 | 0.1 |
| 93 | 7.97 | 11.0 | 0.150 | 0.0834 | 0.2 |
| 94 | 8.01 | 11.0 | 0.320 | 0.0677 | 1.3 |
| 95 | 8.04 | 11.0 | 0.312 | 0.0707 | 1.1 |
| 96 | 8.07 | 10.9 | 0.278 | 0.0728 | 0.8 |
| 97 | 8.10 | 10.9 | 0.250 | 0.0706 | 0.8 |
| 98 | 8.15 | 10.9 | 0.080 | 0.0862 | 0.1 |
| 99 | 8.21 | 10.9 | 0.142 | 0.0831 | 0.2 |
| 100 | 8.26 | 10.9 | 0.085 | 0.0857 | 0.1 |
| 101 | 8.30 | 10.9 | 0.191 | 0.0908 | 0.4 |
| 102 | 8.33 | 10.9 | 0.208 | 0.0753 | 0.4 |
| 103 | 8.39 | 10.8 | 0.162 | 0.0751 | 0.3 |
| 104 | 8.44 | 10.8 | 0.448 | 0.0858 | 1.9 |
| 105 | 8.48 | 10.8 | 0.428 | 0.0949 | 1.4 |
| 106 | 8.55 | 10.8 | 0.198 | 0.0865 | 0.4 |
| 107 | 8.62 | 10.7 | 0.216 | 0.0782 | 0.5 |
| 108 | 8.68 | 10.7 | 0.174 | 0.1000 | 0.2 |
| 109 | 8.73 | 10.7 | 0.120 | 0.0853 | 0.1 |
| 110 | 8.82 | 10.7 | 0.238 | 0.0934 | 0.5 |
| 111 | 8.84 | 10.7 | 0.121 | 0.0952 | 0.1 |
| 112 | 8.88 | 10.6 | 0.143 | 0.1074 | 0.1 |
| 113 | 8.94 | 10.6 | 0.355 | 0.0847 | 1.0 |
| 114 | 9.04 | 10.6 | 0.419 | 0.0843 | 1.5 |
| 115 | 9.13 | 10.5 | 0.107 | 0.1189 | 0.1 |
| 116 | 9.21 | 10.5 | 0.118 | 0.1039 | 0.1 |
| 117 | 9.26 | 10.5 | 0.215 | 0.1072 | 0.3 |
| 118 | 9.35 | 10.5 | 0.113 | 0.1079 | 0.1 |
| 119 | 9.40 | 10.4 | 0.297 | 0.1067 | 0.7 |
| 120 | 9.46 | 10.4 | 0.248 | 0.0919 | 0.5 |
| 121 | 9.54 | 10.4 | 0.150 | 0.1163 | 0.2 |
| 122 | 9.59 | 10.4 | 0.137 | 0.1021 | 0.1 |
| 123 | 9.65 | 10.3 | 0.150 | 0.1492 | 0.1 |
| 124 | 9.68 | 10.3 | 0.122 | 0.1239 | 0.1 |
| 125 | 9.72 | 10.3 | 0.119 | 0.1382 | 0.1 |
| 126 | 9.79 | 10.3 | 0.100 | 0.1583 | 0.0 |
| 127 | 9.84 | 10.3 | 0.057 | 0.1056 | 0.0 |
| 128 | 9.89 | 10.2 | 0.071 | 0.1547 | 0.0 |
| 129 | 9.93 | 10.2 | 0.102 | 0.1361 | 0.1 |
| 130 | 9.97 | 10.2 | 0.159 | 0.1219 | 0.2 |
| 131 | 10.01 | 10.2 | 0.095 | 0.1089 | 0.1 |
| 132 | 10.06 | 10.2 | 0.151 | 0.1337 | 0.1 |
| 133 | 10.12 | 10.1 | 0.186 | 0.1245 | 0.2 |
| 134 | 10.26 | 10.1 | 0.186 | 0.0934 | 0.2 |
| 135 | 10.30 | 10.1 | 0.123 | 0.1015 | 0.1 |
| 136 | 10.33 | 10.0 | 0.153 | 0.1245 | 0.1 |
| 137 | 10.38 | 10.0 | 0.111 | 0.1278 | 0.1 |
| 138 | 10.41 | 10.0 | 0.044 | 0.1207 | 0.0 |
| 139 | 10.61 | 9.9 | 0.263 | 0.1303 | 0.3 |
| 140 | 10.71 | 9.9 | 0.253 | 0.1575 | 0.3 |
| 141 | 10.78 | 9.9 | 0.109 | 0.2085 | 0.0 |
| 142 | 10.84 | 9.8 | 0.044 | 0.3005 | 0.0 |
| 143 | 10.92 | 9.8 | 0.461 | 0.2304 | 0.6 |
| 144 | 11.02 | 9.8 | 0.154 | 0.2623 | 0.1 |
| 145 | 11.08 | 9.7 | 0.135 | 0.1742 | 0.1 |
| 146 | 11.17 | 9.7 | 0.084 | 0.2017 | 0.0 |
| 147 | 11.22 | 9.7 | 0.049 | 0.2069 | 0.0 |
| 148 | 11.29 | 9.6 | 0.463 | 0.2559 | 0.5 |
| 149 | 11.46 | 9.6 | 0.703 | 0.3076 | 1.4 |
| 150 | 11.57 | 9.5 | 0.317 | 0.1901 | 0.3 |
| 151 | 11.72 | 9.4 | 0.394 | 0.1929 | 0.5 |
| 152 | 11.87 | 9.4 | 0.514 | 0.2262 | 0.9 |
| 153 | 12.52 | 9.1 | 0.503 | 0.2969 | 0.5 |
| 154 | 12.69 | 9.0 | 0.159 | 0.2542 | 0.1 |
| 155 | 12.72 | 9.0 | 0.202 | 0.2536 | 0.1 |
| 156 | 12.92 | 8.9 | 0.578 | 0.2239 | 0.9 |
| 157 | 13.41 | 8.7 | 0.075 | 0.3099 | 0.0 |
| 158 | 13.66 | 8.6 | 0.073 | 0.3345 | 0.0 |
| 159 | 14.00 | 8.4 | 0.106 | 0.2590 | 0.0 |
| 160 | 14.19 | 8.3 | 0.050 | 0.3881 | 0.0 |
| 161 | 16.53 | 7.2 | 0.036 | the rule fails | 0.0 |
| 162 | 16.55 | 7.2 | 0.016 | the rule fails | 0.0 |
| 163 | 16.60 | 7.2 | 0.102 | 0.5086 | 0.0 |
| 164 | 16.73 | 7.1 | 0.019 | 1.1506 | 0.0 |
| 165 | 16.76 | 7.1 | 0.181 | the rule fails | 0.0 |
| 166 | 16.85 | 7.1 | 0.160 | 0.3725 | 0.0 |
| 167 | 17.08 | 7.0 | 0.126 | the rule fails | 0.0 |
| 168 | 17.15 | 6.9 | 0.111 | the rule fails | 0.0 |

The heat capacity comes to 1.84 MJ/(m³ K), and the last column to 2.58 W/(m K). The mean mode moves at 0.34 km/s and has a width of 0.12 THz, against a mean spacing between branches of 17.16/168 = 0.10 THz. Weighted by the particle conductivity, the median speed is 2.43 km/s, the median lifetime 19 ps and the median mean free path 46 nm.

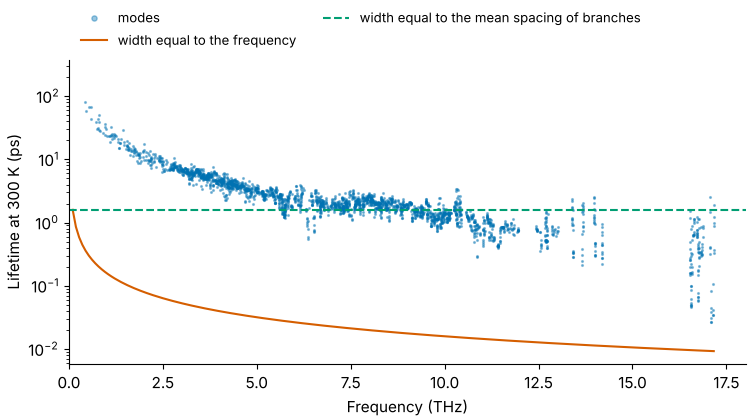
The lifetimes at 300 K of 2,500 modes of ordering F1-1, picked at random from the mesh's distinct wave vectors. Modes below the dashed line overlap their neighbours, as do some above it where branches crowd. Below the solid line a mode would hardly oscillate, and none of those drawn lies there. The short lifetimes in flat branches from 16.5 THz up are probably artefacts of the rule for isotopes, which fails there.

#### The conductivity

Conductivities are in W/(m K). x, y and z are the Cartesian axes in which the conventional cell's unit vectors are a = (−1.000, 0.000, 0.000), b = (0.000, 1.000, 0.000), c = (0.442, 0.000, −0.897).

| T (K) | xx | yy | zz | yz | xz | xy | Mean as particles | Mean between branches | Mean in total | Width ÷ frequency, capped at 100%, mean by heat capacity |
| --- | --- | --- | --- | --- | --- | --- | --- | --- | --- | --- |
| 50 | 15.059 | 59.352 | 22.728 | 0.000 | 7.956 | 0.000 | 32.358 | 0.022 | 32.380 | 0.1% |
| 100 | 4.898 | 19.253 | 7.051 | 0.000 | 2.240 | 0.000 | 10.294 | 0.107 | 10.401 | 0.2% |
| 150 | 2.842 | 11.168 | 4.027 | 0.000 | 1.227 | 0.000 | 5.832 | 0.180 | 6.012 | 0.4% |
| 200 | 2.024 | 8.041 | 2.859 | 0.000 | 0.854 | 0.000 | 4.079 | 0.230 | 4.308 | 0.6% |
| 300 | 1.323 | 5.393 | 1.876 | 0.000 | 0.551 | 0.000 | 2.575 | 0.289 | 2.864 | 0.9% |
| 400 | 1.009 | 4.203 | 1.441 | 0.000 | 0.420 | 0.000 | 1.894 | 0.323 | 2.218 | 1.2% |
| 500 | 0.831 | 3.517 | 1.194 | 0.000 | 0.346 | 0.000 | 1.502 | 0.345 | 1.847 | 1.5% |
| 600 | 0.718 | 3.067 | 1.035 | 0.000 | 0.299 | 0.000 | 1.246 | 0.361 | 1.607 | 1.9% |
| 750 | 0.608 | 2.618 | 0.882 | 0.000 | 0.252 | 0.000 | 0.993 | 0.376 | 1.369 | 2.3% |
| 900 | 0.538 | 2.315 | 0.782 | 0.000 | 0.222 | 0.000 | 0.826 | 0.386 | 1.212 | 2.8% |

At 300 K the principal values are 0.983, 2.22 and 5.39, and the terms between branches give 10% of the mean. From 300 to 600 K the mean goes as T to the power −0.83, where particles with a classical heat capacity would give −1. The value at 50 K hangs on few modes, and is the least sure.

With the heat capacity C, the mean conductivity gives the diffusivity κ/C, which sets how fast a change of temperature spreads, and the effusivity √(κC), which sets how much heat a surface takes up.

| T (K) | κ (W/(m K)) | C (MJ/(m³ K)) | Diffusivity (mm²/s) | Effusivity (W √s/(m² K)) |
| --- | --- | --- | --- | --- |
| 100 | 10.4 | 0.907 | 11.5 | 3070 |
| 300 | 2.86 | 1.84 | 1.56 | 2290 |
| 600 | 1.61 | 2.03 | 0.790 | 1810 |

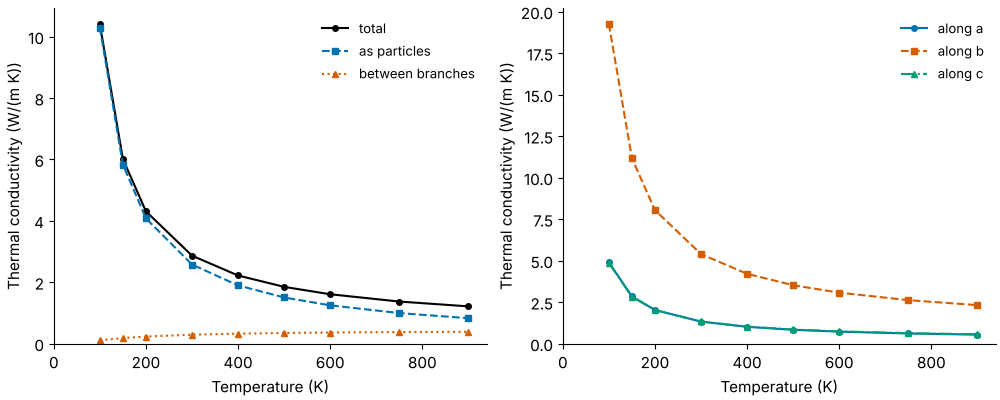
The lattice's thermal conductivity of ordering F1-1, from the first run (on a mesh, with Lorentzian lines), as the mean over directions with its two parts (left), and in total along the conventional cell's axes (right).

#### Which phonons carry it

| Frequency (THz) | Particle conductivity at 300 K (mW/(m K)) |
| --- | --- |
| 0.00 to 0.86 | 573.6 |
| 0.86 to 1.72 | 1257.8 |
| 1.72 to 2.57 | 493.1 |
| 2.57 to 3.43 | 97.1 |
| 3.43 to 4.29 | 46.6 |
| 4.29 to 5.15 | 36.5 |
| 5.15 to 6.01 | 15.5 |
| 6.01 to 6.87 | 22.6 |
| 6.87 to 7.72 | 6.1 |
| 7.72 to 8.58 | 11.5 |
| 8.58 to 9.44 | 5.8 |
| 9.44 to 10.30 | 1.7 |
| 10.30 to 11.16 | 1.7 |
| 11.16 to 12.02 | 3.6 |
| 12.02 to 12.87 | 1.2 |
| 12.87 to 13.73 | 0.5 |
| 13.73 to 14.59 | 0.0 |
| 14.59 to 15.45 | 0.0 |
| 15.45 to 16.31 | 0.0 |
| 16.31 to 17.17 | 0.1 |

| Mean free path up to (nm) | Share of the particle conductivity |
| --- | --- |
| 0.48 | 0.4% |
| 0.96 | 1.2% |
| 1.9 | 3.2% |
| 3.9 | 6.5% |
| 7.7 | 9.5% |
| 15 | 13.2% |
| 31 | 26.3% |
| 62 | 59.8% |
| 124 | 85.6% |

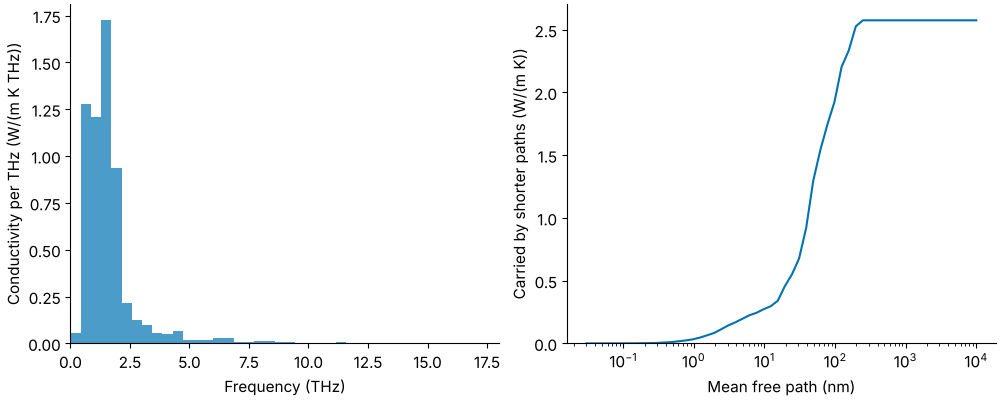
Which phonons of ordering F1-1 carry the particle part of the conductivity at 300 K, by frequency (left) and accumulated over mean free path (right). Half of it comes from under 1.4 THz, and half from paths shorter than 46 nm.

Walls a distance L apart add a rate of about v/L to each mode. This is the mean conductivity with them, taking the terms between branches as unchanged, beside that of an isotopically pure crystal.

| T (K) | Large crystal | L = 10 nm | L = 30 nm | L = 100 nm | L = 1,000 nm | No isotopes |
| --- | --- | --- | --- | --- | --- | --- |
| 100 | 10.4 | 0.891 | 1.83 | 3.69 | 8.28 | 10.6 |
| 300 | 2.86 | 0.884 | 1.36 | 1.98 | 2.71 | 2.89 |
| 600 | 1.61 | 0.798 | 1.07 | 1.34 | 1.57 | 1.62 |

#### Convergence

At 300 K, as means over directions in W/(m K):

| Run | Wave vectors | Range of the constants (Å) | As particles | Between branches | Total |
| --- | --- | --- | --- | --- | --- |
| Main | 90 | 5.88 | 2.575 | 0.289 | 2.864 |
| Coarser mesh | 32 | 5.88 | 1.717 | 0.340 | 2.058 |
| Coarser mesh and shorter range | 32 | 4.82 | 2.430 | 0.328 | 2.758 |

The bar below also uses the test against r²SCAN+rVV10 that was made for the thermal expansion, in which the potential's harmonic forces were 1.02 times DFT's, and its anharmonic ones 0.99 times.

The runs' differences give an error bar on the mean at 300 K. Where the finer mesh gives more, what a mesh misses is taken to go as its spacing. The particle part goes as the harmonic constants to the power 3.5, over the square of the cubic ones, and the coherence roughly as the root of the harmonic ones. Scaling each set to match DFT's forces gives the last two rows.

| Source | Arithmetic | Change (W/(m K)) |
| --- | --- | --- |
| Mesh, carried on to an endless one | (2.864 − 2.058)/(∛(90/32) − 1) | 1.958 |
| Range of the constants | 2.758 − 2.058 | 0.700 |
| The potential against DFT, in the particle part | 2.575 × (0.99²/1.02^3.5 − 1) | −0.220 |
| The potential against DFT, in the coherence | 0.289 × (1/√1.02 − 1) | −0.003 |

The root of the sum of their squares is 2.091 W/(m K).

A finite mesh misses the longest sound waves, and relaxation times treat collisions that keep the crystal momentum as if they resisted the flow. Both tend to make the value too low, and leaving out four-phonon scattering and defects makes it too high.

### Ordering F1-9

The structure (56 atoms in the primitive cell) is at rest in the potential, and its harmonic constants come from a supercell of 2184 atoms.

#### How anharmonic it is

Six supercells were drawn at each temperature from the harmonic phonons' own distribution of displacements, with zero-point motion and without modes under 0.3 THz. The measure is the rms of the force that the harmonic constants miss, over the rms of the whole force. The test's supercell is smaller than the phonons', and has harmonic constants of its own. Perturbation theory is taken here to be rough where that passes 0.4.

| T (K) | All atoms | P | S | Cl | Ti | V | Nb | Ta |
| --- | --- | --- | --- | --- | --- | --- | --- | --- |
| 100 | 0.162 | 0.189 | 0.159 | 0.176 | 0.172 | 0.148 | 0.146 | 0.150 |
| 300 | 0.204 | 0.191 | 0.199 | 0.230 | 0.233 | 0.194 | 0.171 | 0.182 |
| 600 | 0.277 | 0.243 | 0.255 | 0.346 | 0.330 | 0.329 | 0.208 | 0.258 |

#### Third-order force constants

Each atom of the primitive cell was moved by ±0.03 Å along each axis, together with each atom within 6.08 Å of it, in a supercell of 168 atoms. That took 97,848 supercells. From the force F on a third atom, Φ = −[F(+,+) − F(+,−) − F(−,+) + F(−,−)]/(4h²), where h is the step. The constants were kept for the 66,500 ordered sets of three atoms, the first in the primitive cell, that all lie within that range of one another. They should not depend on the order of the three, and averaging over the orders changed them by 1.56%. They should also sum to zero over any one atom, since moving the whole crystal costs nothing. The cut-off breaks that rule slightly, and restoring it changed them by 1.77%.

#### Widths

A mode decays into two others, or merges with one, at a rate given by the golden rule, and its width is that rate over 2π. The sum runs over a mesh of 80 wave vectors, of which 42 are distinct, with tetrahedra for the conservation of energy. Natural isotopes add a width that doesn't depend on temperature. Widths here are full widths in THz, and a lifetime is τ = 1/(2π × width). These are the optical modes at Γ. The rule fails for a mode that is wider than its frequency, and overstates the isotopes' width in a flat branch. No separate long-range electric term is added to the phonons, so the splitting of longitudinal from transverse optical modes is missing at Γ and rough near it.

| Mode | THz | Width at 100 K | 300 K | 600 K | From isotopes | Lifetime at 300 K (ps) |
| --- | --- | --- | --- | --- | --- | --- |
| 4 | 1.88 | 0.0056 | 0.0229 | 0.0476 | 0.0001 | 6.92 |
| 5 | 2.16 | 0.0039 | 0.0189 | 0.0400 | 0.0001 | 8.40 |
| 6 | 2.26 | 0.0033 | 0.0156 | 0.0331 | 0.0001 | 10.1 |
| 7 | 2.27 | 0.0034 | 0.0166 | 0.0352 | 0.0001 | 9.58 |
| 8 | 2.42 | 0.0042 | 0.0181 | 0.0379 | 0.0000 | 8.77 |
| 9 | 2.44 | 0.0040 | 0.0176 | 0.0369 | 0.0001 | 9.02 |
| 10 | 2.46 | 0.0062 | 0.0241 | 0.0499 | 0.0001 | 6.56 |
| 11 | 2.52 | 0.0046 | 0.0216 | 0.0457 | 0.0001 | 7.33 |
| 12 | 2.67 | 0.0042 | 0.0198 | 0.0419 | 0.0003 | 7.92 |
| 13 | 2.74 | 0.0045 | 0.0221 | 0.0470 | 0.0001 | 7.16 |
| 14 | 2.78 | 0.0033 | 0.0159 | 0.0337 | 0.0003 | 9.87 |
| 15 | 3.02 | 0.0052 | 0.0220 | 0.0461 | 0.0009 | 6.95 |
| 16 | 3.11 | 0.0073 | 0.0352 | 0.0747 | 0.0007 | 4.43 |
| 17 | 3.14 | 0.0060 | 0.0272 | 0.0573 | 0.0005 | 5.75 |
| 18 | 3.17 | 0.0062 | 0.0290 | 0.0614 | 0.0004 | 5.41 |
| 19 | 3.21 | 0.0056 | 0.0262 | 0.0553 | 0.0007 | 5.92 |
| 20 | 3.28 | 0.0056 | 0.0275 | 0.0585 | 0.0004 | 5.72 |
| 21 | 3.33 | 0.0044 | 0.0204 | 0.0431 | 0.0012 | 7.38 |
| 22 | 3.47 | 0.0065 | 0.0306 | 0.0649 | 0.0005 | 5.10 |
| 23 | 3.56 | 0.0063 | 0.0282 | 0.0594 | 0.0010 | 5.45 |
| 24 | 3.62 | 0.0058 | 0.0272 | 0.0574 | 0.0012 | 5.62 |
| 25 | 3.66 | 0.0083 | 0.0425 | 0.0910 | 0.0003 | 3.72 |
| 26 | 3.68 | 0.0065 | 0.0334 | 0.0714 | 0.0008 | 4.66 |
| 27 | 3.81 | 0.0077 | 0.0366 | 0.0774 | 0.0006 | 4.28 |
| 28 | 3.88 | 0.0070 | 0.0334 | 0.0707 | 0.0010 | 4.63 |
| 29 | 3.92 | 0.0072 | 0.0317 | 0.0665 | 0.0006 | 4.93 |
| 30 | 4.03 | 0.0073 | 0.0349 | 0.0740 | 0.0014 | 4.39 |
| 31 | 4.04 | 0.0104 | 0.0521 | 0.1115 | 0.0015 | 2.97 |
| 32 | 4.13 | 0.0080 | 0.0380 | 0.0805 | 0.0013 | 4.05 |
| 33 | 4.16 | 0.0092 | 0.0415 | 0.0874 | 0.0016 | 3.69 |
| 34 | 4.19 | 0.0140 | 0.0644 | 0.1361 | 0.0012 | 2.43 |
| 35 | 4.22 | 0.0106 | 0.0514 | 0.1090 | 0.0030 | 2.93 |
| 36 | 4.27 | 0.0091 | 0.0399 | 0.0839 | 0.0017 | 3.83 |
| 37 | 4.28 | 0.0082 | 0.0347 | 0.0725 | 0.0017 | 4.37 |
| 38 | 4.37 | 0.0091 | 0.0393 | 0.0823 | 0.0009 | 3.96 |
| 39 | 4.42 | 0.0079 | 0.0336 | 0.0702 | 0.0013 | 4.57 |
| 40 | 4.51 | 0.0116 | 0.0488 | 0.1019 | 0.0008 | 3.20 |
| 41 | 4.61 | 0.0087 | 0.0396 | 0.0835 | 0.0023 | 3.80 |
| 42 | 4.69 | 0.0096 | 0.0412 | 0.0865 | 0.0022 | 3.67 |
| 43 | 4.81 | 0.0118 | 0.0503 | 0.1053 | 0.0032 | 2.97 |
| 44 | 4.84 | 0.0125 | 0.0504 | 0.1049 | 0.0065 | 2.80 |
| 45 | 4.85 | 0.0123 | 0.0534 | 0.1120 | 0.0016 | 2.89 |
| 46 | 4.92 | 0.0142 | 0.0632 | 0.1333 | 0.0018 | 2.45 |
| 47 | 4.97 | 0.0124 | 0.0495 | 0.1032 | 0.0055 | 2.89 |
| 48 | 5.02 | 0.0110 | 0.0454 | 0.0947 | 0.0046 | 3.18 |
| 49 | 5.09 | 0.0112 | 0.0445 | 0.0926 | 0.0005 | 3.54 |
| 50 | 5.13 | 0.0117 | 0.0497 | 0.1042 | 0.0011 | 3.13 |
| 51 | 5.23 | 0.0127 | 0.0511 | 0.1065 | 0.0039 | 2.89 |
| 52 | 5.33 | 0.0206 | 0.0757 | 0.1561 | 0.0017 | 2.05 |
| 53 | 5.39 | 0.0117 | 0.0477 | 0.0997 | 0.0019 | 3.21 |
| 54 | 5.46 | 0.0149 | 0.0623 | 0.1305 | 0.0033 | 2.43 |
| 55 | 5.58 | 0.0140 | 0.0595 | 0.1247 | 0.0023 | 2.57 |
| 56 | 5.65 | 0.0170 | 0.0706 | 0.1480 | 0.0126 | 1.91 |
| 57 | 5.66 | 0.0169 | 0.0826 | 0.1755 | 0.0019 | 1.88 |
| 58 | 5.78 | 0.0151 | 0.0606 | 0.1267 | 0.0365 | 1.64 |
| 59 | 5.79 | 0.0173 | 0.0657 | 0.1363 | 0.0561 | 1.31 |
| 60 | 5.82 | 0.0167 | 0.0643 | 0.1332 | 0.0571 | 1.31 |
| 61 | 5.87 | 0.0203 | 0.0725 | 0.1490 | 0.0067 | 2.01 |
| 62 | 5.91 | 0.0184 | 0.0918 | 0.1964 | 0.0017 | 1.70 |
| 63 | 6.13 | 0.0155 | 0.0535 | 0.1094 | 0.0065 | 2.65 |
| 64 | 6.20 | 0.0120 | 0.0423 | 0.0870 | 0.0066 | 3.26 |
| 65 | 6.25 | 0.0193 | 0.0748 | 0.1552 | 0.1454 | 0.723 |
| 66 | 6.39 | 0.0160 | 0.0595 | 0.1229 | 0.0307 | 1.77 |
| 67 | 6.47 | 0.0167 | 0.0590 | 0.1213 | 0.0093 | 2.33 |
| 68 | 6.57 | 0.0156 | 0.0592 | 0.1230 | 0.0554 | 1.39 |
| 69 | 6.65 | 0.0191 | 0.0759 | 0.1585 | 0.0140 | 1.77 |
| 70 | 6.70 | 0.0196 | 0.0749 | 0.1555 | 0.0113 | 1.85 |
| 71 | 6.71 | 0.0160 | 0.0609 | 0.1264 | 0.0082 | 2.31 |
| 72 | 6.77 | 0.0205 | 0.0777 | 0.1616 | 0.0060 | 1.90 |
| 73 | 6.94 | 0.0180 | 0.0597 | 0.1220 | 0.0432 | 1.55 |
| 74 | 6.97 | 0.0224 | 0.0835 | 0.1736 | 0.0001 | 1.90 |
| 75 | 7.02 | 0.0223 | 0.0749 | 0.1531 | 0.0149 | 1.77 |
| 76 | 7.07 | 0.0199 | 0.0772 | 0.1613 | 0.0020 | 2.01 |
| 77 | 7.17 | 0.0199 | 0.0685 | 0.1410 | 0.0483 | 1.36 |
| 78 | 7.25 | 0.0228 | 0.0803 | 0.1650 | 0.0068 | 1.83 |
| 79 | 7.32 | 0.0202 | 0.0693 | 0.1423 | 0.0041 | 2.17 |
| 80 | 7.35 | 0.0229 | 0.0763 | 0.1562 | 0.0084 | 1.88 |
| 81 | 7.41 | 0.0190 | 0.0634 | 0.1298 | 0.0037 | 2.37 |
| 82 | 7.51 | 0.0230 | 0.0727 | 0.1477 | 0.0163 | 1.79 |
| 83 | 7.55 | 0.0203 | 0.0644 | 0.1308 | 0.0037 | 2.34 |
| 84 | 7.57 | 0.0197 | 0.0620 | 0.1257 | 0.0109 | 2.18 |
| 85 | 7.61 | 0.0174 | 0.0591 | 0.1216 | 0.0120 | 2.24 |
| 86 | 7.62 | 0.0271 | 0.0873 | 0.1779 | 0.0026 | 1.77 |
| 87 | 7.66 | 0.0271 | 0.0880 | 0.1798 | 0.0022 | 1.76 |
| 88 | 7.70 | 0.0211 | 0.0671 | 0.1367 | 0.0000 | 2.37 |
| 89 | 7.75 | 0.0259 | 0.1083 | 0.2350 | 0.0274 | 1.17 |
| 90 | 7.78 | 0.0226 | 0.0703 | 0.1428 | 0.0027 | 2.18 |
| 91 | 7.80 | 0.0245 | 0.0750 | 0.1518 | 0.0131 | 1.81 |
| 92 | 7.90 | 0.0229 | 0.0697 | 0.1410 | 0.0086 | 2.03 |
| 93 | 7.94 | 0.0179 | 0.0625 | 0.1295 | 0.0062 | 2.32 |
| 94 | 7.95 | 0.0225 | 0.0715 | 0.1462 | 0.0099 | 1.96 |
| 95 | 7.95 | 0.0206 | 0.0691 | 0.1425 | 0.0098 | 2.02 |
| 96 | 8.03 | 0.0179 | 0.0543 | 0.1105 | 0.0240 | 2.03 |
| 97 | 8.07 | 0.0170 | 0.0576 | 0.1184 | 0.0039 | 2.59 |
| 98 | 8.12 | 0.0299 | 0.1124 | 0.2365 | 0.0032 | 1.38 |
| 99 | 8.21 | 0.0247 | 0.0838 | 0.1752 | 0.0034 | 1.83 |
| 100 | 8.28 | 0.0201 | 0.0900 | 0.1982 | 0.0123 | 1.56 |
| 101 | 8.29 | 0.0222 | 0.0903 | 0.1956 | 0.0046 | 1.68 |
| 102 | 8.33 | 0.0252 | 0.0780 | 0.1589 | 0.0049 | 1.92 |
| 103 | 8.37 | 0.0198 | 0.0578 | 0.1163 | 0.0005 | 2.73 |
| 104 | 8.40 | 0.0370 | 0.1058 | 0.2124 | 0.0042 | 1.45 |
| 105 | 8.52 | 0.0237 | 0.0764 | 0.1575 | 0.0067 | 1.92 |
| 106 | 8.54 | 0.0276 | 0.0861 | 0.1757 | 0.0245 | 1.44 |
| 107 | 8.55 | 0.0278 | 0.0927 | 0.1912 | 0.0120 | 1.52 |
| 108 | 8.62 | 0.0263 | 0.0822 | 0.1689 | 0.0126 | 1.68 |
| 109 | 8.69 | 0.0227 | 0.0639 | 0.1289 | 0.0005 | 2.47 |
| 110 | 8.81 | 0.0295 | 0.1719 | 0.3923 | 0.0145 | 0.854 |
| 111 | 8.83 | 0.0292 | 0.0898 | 0.1841 | 0.0059 | 1.66 |
| 112 | 8.86 | 0.0278 | 0.0760 | 0.1523 | 0.0199 | 1.66 |
| 113 | 8.89 | 0.0304 | 0.0829 | 0.1653 | 0.0166 | 1.60 |
| 114 | 9.08 | 0.0273 | 0.0723 | 0.1436 | 0.0081 | 1.98 |
| 115 | 9.10 | 0.0307 | 0.0812 | 0.1611 | 0.0630 | 1.10 |
| 116 | 9.20 | 0.0338 | 0.0975 | 0.1976 | 0.0270 | 1.28 |
| 117 | 9.31 | 0.0329 | 0.0858 | 0.1701 | 0.0063 | 1.73 |
| 118 | 9.35 | 0.0439 | 0.1109 | 0.2189 | 0.0074 | 1.34 |
| 119 | 9.40 | 0.0423 | 0.1074 | 0.2118 | 0.0232 | 1.22 |
| 120 | 9.49 | 0.0286 | 0.0831 | 0.1693 | 0.0199 | 1.55 |
| 121 | 9.50 | 0.0359 | 0.0916 | 0.1807 | 0.0729 | 0.968 |
| 122 | 9.54 | 0.0245 | 0.0655 | 0.1307 | 0.0321 | 1.63 |
| 123 | 9.60 | 0.0406 | 0.0995 | 0.1953 | 0.0371 | 1.16 |
| 124 | 9.63 | 0.0425 | 0.1042 | 0.2041 | 0.0375 | 1.12 |
| 125 | 9.68 | 0.0458 | 0.1117 | 0.2186 | 0.0087 | 1.32 |
| 126 | 9.76 | 0.0450 | 0.1094 | 0.2139 | 0.0248 | 1.19 |
| 127 | 9.81 | 0.0353 | 0.0853 | 0.1668 | 0.0282 | 1.40 |
| 128 | 9.85 | 0.0346 | 0.0838 | 0.1637 | 0.0065 | 1.76 |
| 129 | 9.91 | 0.0391 | 0.0939 | 0.1833 | 0.0327 | 1.26 |
| 130 | 9.93 | 0.0543 | 0.1297 | 0.2529 | 0.0114 | 1.13 |
| 131 | 9.98 | 0.0538 | 0.1263 | 0.2456 | 0.0133 | 1.14 |
| 132 | 10.00 | 0.0374 | 0.0894 | 0.1746 | 0.0113 | 1.58 |
| 133 | 10.13 | 0.0476 | 0.1117 | 0.2170 | 0.0093 | 1.32 |
| 134 | 10.24 | 0.0306 | 0.0717 | 0.1395 | 0.0130 | 1.88 |
| 135 | 10.25 | 0.0421 | 0.0971 | 0.1881 | 0.0107 | 1.48 |
| 136 | 10.33 | 0.0224 | 0.0518 | 0.1005 | 0.0012 | 3.00 |
| 137 | 10.35 | 0.0296 | 0.0686 | 0.1331 | 0.0049 | 2.16 |
| 138 | 10.46 | 0.0386 | 0.0894 | 0.1733 | 0.0546 | 1.11 |
| 139 | 10.55 | 0.0467 | 0.1068 | 0.2068 | 0.0281 | 1.18 |
| 140 | 10.76 | 0.0568 | 0.1283 | 0.2479 | 0.0195 | 1.08 |
| 141 | 10.78 | 0.0563 | 0.1270 | 0.2453 | 0.0455 | 0.923 |
| 142 | 10.80 | 0.0718 | 0.1596 | 0.3076 | 0.0780 | 0.670 |
| 143 | 10.82 | 0.0656 | 0.1467 | 0.2829 | 0.0478 | 0.818 |
| 144 | 10.95 | 0.0592 | 0.1317 | 0.2538 | 0.0327 | 0.968 |
| 145 | 11.11 | 0.0589 | 0.1291 | 0.2482 | 0.0228 | 1.05 |
| 146 | 11.19 | 0.0502 | 0.1110 | 0.2137 | 0.0102 | 1.31 |
| 147 | 11.22 | 0.0613 | 0.1356 | 0.2611 | 0.0288 | 0.968 |
| 148 | 11.29 | 0.0757 | 0.1657 | 0.3183 | 0.0270 | 0.826 |
| 149 | 11.43 | 0.1900 | 0.4094 | 0.7845 | 0.1593 | 0.280 |
| 150 | 11.56 | 0.0933 | 0.2002 | 0.3835 | 0.0450 | 0.649 |
| 151 | 11.59 | 0.0749 | 0.1615 | 0.3096 | 0.0005 | 0.982 |
| 152 | 11.94 | 0.0987 | 0.2076 | 0.3962 | 0.0178 | 0.706 |
| 153 | 12.25 | 0.1458 | 0.3051 | 0.5813 | 0.0000 | 0.522 |
| 154 | 12.58 | 0.0474 | 0.1009 | 0.1927 | 0.2883 | 0.409 |
| 155 | 12.67 | 0.0632 | 0.1310 | 0.2492 | 0.0479 | 0.890 |
| 156 | 12.86 | 0.1045 | 0.2142 | 0.4064 | 0.0320 | 0.647 |
| 157 | 13.34 | 0.0504 | 0.0981 | 0.1847 | 0.0405 | 1.15 |
| 158 | 13.60 | 0.0764 | 0.1466 | 0.2750 | 0.0536 | 0.795 |
| 159 | 13.64 | 0.0366 | 0.0712 | 0.1339 | 0.4683 | 0.295 |
| 160 | 13.94 | 0.0296 | 0.0568 | 0.1066 | 0.0000 | 2.80 |
| 161 | 16.55 | 0.1435 | 0.2391 | 0.4341 | 0.4115 | 0.245 |
| 162 | 16.55 | 0.0591 | 0.0990 | 0.1800 | the rule fails | none |
| 163 | 16.64 | 0.0984 | 0.1633 | 0.2963 | 0.0000 | 0.974 |
| 164 | 16.70 | 0.0296 | 0.0496 | 0.0901 | the rule fails | none |
| 165 | 16.73 | 0.0665 | 0.1101 | 0.1996 | 0.1471 | 0.619 |
| 166 | 16.88 | 0.1342 | 0.2210 | 0.4000 | 0.2553 | 0.334 |
| 167 | 17.01 | 0.0440 | 0.0722 | 0.1305 | 0.2558 | 0.485 |
| 168 | 17.12 | 0.0420 | 0.0690 | 0.1246 | 0.3542 | 0.376 |

Over the whole mesh at 300 K, with the branches numbered by frequency and the means weighted by heat capacity:

| Branch | Mean THz | Heat capacity (kJ/(m³ K)) | Mean speed (km/s) | Mean width (THz) | Particle conductivity (mW/(m K)) |
| --- | --- | --- | --- | --- | --- |
| 1 | 0.97 | 12.4 | 1.780 | 0.0061 | 476.5 |
| 2 | 1.14 | 12.4 | 1.883 | 0.0076 | 482.4 |
| 3 | 1.37 | 12.4 | 2.483 | 0.0091 | 731.9 |
| 4 | 1.67 | 12.5 | 1.657 | 0.0150 | 173.6 |
| 5 | 1.84 | 12.5 | 1.289 | 0.0161 | 97.7 |
| 6 | 1.93 | 12.5 | 1.468 | 0.0168 | 103.6 |
| 7 | 2.19 | 12.4 | 1.670 | 0.0176 | 149.8 |
| 8 | 2.31 | 12.4 | 1.413 | 0.0170 | 119.5 |
| 9 | 2.50 | 12.4 | 0.381 | 0.0204 | 6.0 |
| 10 | 2.65 | 12.4 | 0.917 | 0.0211 | 35.7 |
| 11 | 2.77 | 12.4 | 0.627 | 0.0231 | 14.8 |
| 12 | 2.83 | 12.4 | 0.481 | 0.0241 | 9.6 |
| 13 | 2.92 | 12.4 | 0.701 | 0.0236 | 21.1 |
| 14 | 2.98 | 12.3 | 0.408 | 0.0243 | 6.2 |
| 15 | 3.05 | 12.3 | 0.450 | 0.0241 | 9.1 |
| 16 | 3.10 | 12.3 | 0.398 | 0.0261 | 5.5 |
| 17 | 3.16 | 12.3 | 0.317 | 0.0283 | 2.9 |
| 18 | 3.22 | 12.3 | 0.360 | 0.0300 | 3.9 |
| 19 | 3.28 | 12.3 | 0.338 | 0.0302 | 3.8 |
| 20 | 3.34 | 12.3 | 0.416 | 0.0286 | 5.0 |
| 21 | 3.40 | 12.3 | 0.338 | 0.0282 | 3.7 |
| 22 | 3.44 | 12.3 | 0.241 | 0.0290 | 1.7 |
| 23 | 3.52 | 12.2 | 0.310 | 0.0331 | 2.7 |
| 24 | 3.57 | 12.2 | 0.336 | 0.0333 | 2.9 |
| 25 | 3.63 | 12.2 | 0.332 | 0.0351 | 2.9 |
| 26 | 3.69 | 12.2 | 0.284 | 0.0346 | 2.0 |
| 27 | 3.76 | 12.2 | 0.312 | 0.0321 | 3.0 |
| 28 | 3.83 | 12.2 | 0.314 | 0.0384 | 2.3 |
| 29 | 3.89 | 12.2 | 0.333 | 0.0375 | 2.6 |
| 30 | 3.95 | 12.2 | 0.365 | 0.0380 | 2.8 |
| 31 | 4.00 | 12.2 | 0.287 | 0.0412 | 1.7 |
| 32 | 4.06 | 12.1 | 0.284 | 0.0386 | 1.8 |
| 33 | 4.10 | 12.1 | 0.307 | 0.0402 | 2.1 |
| 34 | 4.14 | 12.1 | 0.290 | 0.0439 | 1.5 |
| 35 | 4.19 | 12.1 | 0.195 | 0.0478 | 0.7 |
| 36 | 4.23 | 12.1 | 0.242 | 0.0430 | 1.1 |
| 37 | 4.27 | 12.1 | 0.263 | 0.0440 | 1.4 |
| 38 | 4.31 | 12.1 | 0.235 | 0.0430 | 1.0 |
| 39 | 4.38 | 12.1 | 0.289 | 0.0432 | 1.6 |
| 40 | 4.45 | 12.1 | 0.369 | 0.0440 | 2.5 |
| 41 | 4.55 | 12.0 | 0.492 | 0.0486 | 4.5 |
| 42 | 4.61 | 12.0 | 0.490 | 0.0483 | 4.0 |
| 43 | 4.66 | 12.0 | 0.377 | 0.0500 | 2.6 |
| 44 | 4.71 | 12.0 | 0.516 | 0.0533 | 4.8 |
| 45 | 4.77 | 12.0 | 0.456 | 0.0513 | 3.6 |
| 46 | 4.85 | 12.0 | 0.321 | 0.0521 | 1.6 |
| 47 | 4.91 | 12.0 | 0.355 | 0.0517 | 2.1 |
| 48 | 4.98 | 11.9 | 0.162 | 0.0596 | 0.4 |
| 49 | 5.05 | 11.9 | 0.230 | 0.0538 | 0.8 |
| 50 | 5.16 | 11.9 | 0.210 | 0.0601 | 0.6 |
| 51 | 5.22 | 11.9 | 0.347 | 0.0612 | 1.7 |
| 52 | 5.31 | 11.8 | 0.372 | 0.0592 | 2.1 |
| 53 | 5.40 | 11.8 | 0.329 | 0.0624 | 1.4 |
| 54 | 5.47 | 11.8 | 0.202 | 0.0660 | 0.5 |
| 55 | 5.56 | 11.8 | 0.154 | 0.0721 | 0.3 |
| 56 | 5.65 | 11.8 | 0.178 | 0.0787 | 0.3 |
| 57 | 5.73 | 11.7 | 0.169 | 0.0906 | 0.3 |
| 58 | 5.78 | 11.7 | 0.138 | 0.1191 | 0.1 |
| 59 | 5.82 | 11.7 | 0.155 | 0.1236 | 0.2 |
| 60 | 5.89 | 11.7 | 0.314 | 0.0792 | 1.4 |
| 61 | 5.95 | 11.7 | 0.487 | 0.0756 | 2.7 |
| 62 | 6.03 | 11.6 | 0.418 | 0.0787 | 2.2 |
| 63 | 6.11 | 11.6 | 0.115 | 0.0807 | 0.2 |
| 64 | 6.22 | 11.6 | 0.218 | 0.0819 | 0.6 |
| 65 | 6.28 | 11.6 | 0.142 | 0.1419 | 0.2 |
| 66 | 6.38 | 11.5 | 0.208 | 0.0865 | 0.8 |
| 67 | 6.49 | 11.5 | 0.210 | 0.0818 | 0.4 |
| 68 | 6.57 | 11.5 | 0.141 | 0.1109 | 0.2 |
| 69 | 6.66 | 11.5 | 0.169 | 0.1034 | 0.2 |
| 70 | 6.73 | 11.4 | 0.122 | 0.0842 | 0.2 |
| 71 | 6.79 | 11.4 | 0.206 | 0.0830 | 0.5 |
| 72 | 6.85 | 11.4 | 0.225 | 0.0801 | 0.6 |
| 73 | 6.95 | 11.4 | 0.125 | 0.0957 | 0.1 |
| 74 | 7.00 | 11.3 | 0.143 | 0.0970 | 0.2 |
| 75 | 7.04 | 11.3 | 0.122 | 0.0888 | 0.1 |
| 76 | 7.10 | 11.3 | 0.207 | 0.0855 | 0.4 |
| 77 | 7.17 | 11.3 | 0.093 | 0.1141 | 0.1 |
| 78 | 7.24 | 11.3 | 0.196 | 0.0820 | 0.5 |
| 79 | 7.30 | 11.2 | 0.158 | 0.0859 | 0.3 |
| 80 | 7.34 | 11.2 | 0.151 | 0.0956 | 0.2 |
| 81 | 7.40 | 11.2 | 0.147 | 0.0928 | 0.2 |
| 82 | 7.46 | 11.2 | 0.212 | 0.0871 | 0.4 |
| 83 | 7.51 | 11.2 | 0.152 | 0.0877 | 0.2 |
| 84 | 7.56 | 11.1 | 0.152 | 0.0819 | 0.2 |
| 85 | 7.60 | 11.1 | 0.199 | 0.0864 | 0.3 |
| 86 | 7.65 | 11.1 | 0.130 | 0.0814 | 0.2 |
| 87 | 7.69 | 11.1 | 0.109 | 0.1292 | 0.1 |
| 88 | 7.71 | 11.1 | 0.100 | 0.0960 | 0.1 |
| 89 | 7.75 | 11.1 | 0.088 | 0.1020 | 0.1 |
| 90 | 7.79 | 11.1 | 0.144 | 0.0745 | 0.2 |
| 91 | 7.84 | 11.1 | 0.197 | 0.0812 | 0.4 |
| 92 | 7.89 | 11.0 | 0.125 | 0.0742 | 0.2 |
| 93 | 7.92 | 11.0 | 0.126 | 0.0862 | 0.2 |
| 94 | 7.96 | 11.0 | 0.110 | 0.0767 | 0.1 |
| 95 | 8.00 | 11.0 | 0.147 | 0.0757 | 0.3 |
| 96 | 8.04 | 11.0 | 0.129 | 0.0782 | 0.2 |
| 97 | 8.08 | 11.0 | 0.217 | 0.0726 | 0.5 |
| 98 | 8.12 | 10.9 | 0.348 | 0.0789 | 1.7 |
| 99 | 8.19 | 10.9 | 0.234 | 0.0910 | 0.6 |
| 100 | 8.27 | 10.9 | 0.109 | 0.0860 | 0.1 |
| 101 | 8.29 | 10.9 | 0.144 | 0.0806 | 0.2 |
| 102 | 8.35 | 10.9 | 0.180 | 0.0804 | 0.3 |
| 103 | 8.41 | 10.8 | 0.229 | 0.0868 | 0.5 |
| 104 | 8.44 | 10.8 | 0.125 | 0.1266 | 0.1 |
| 105 | 8.51 | 10.8 | 0.263 | 0.0898 | 0.8 |
| 106 | 8.54 | 10.8 | 0.172 | 0.1007 | 0.2 |
| 107 | 8.60 | 10.8 | 0.130 | 0.0977 | 0.1 |
| 108 | 8.65 | 10.7 | 0.219 | 0.1053 | 0.3 |
| 109 | 8.71 | 10.7 | 0.147 | 0.0938 | 0.2 |
| 110 | 8.78 | 10.7 | 0.174 | 0.1182 | 0.3 |
| 111 | 8.81 | 10.7 | 0.192 | 0.0936 | 0.4 |
| 112 | 8.86 | 10.7 | 0.130 | 0.1005 | 0.1 |
| 113 | 8.91 | 10.6 | 0.222 | 0.0894 | 0.5 |
| 114 | 8.99 | 10.6 | 0.324 | 0.0813 | 1.1 |
| 115 | 9.10 | 10.6 | 0.088 | 0.1415 | 0.0 |
| 116 | 9.19 | 10.5 | 0.154 | 0.1066 | 0.2 |
| 117 | 9.26 | 10.5 | 0.250 | 0.0984 | 0.4 |
| 118 | 9.34 | 10.5 | 0.161 | 0.1088 | 0.2 |
| 119 | 9.39 | 10.5 | 0.157 | 0.1089 | 0.2 |
| 120 | 9.44 | 10.4 | 0.227 | 0.1016 | 0.4 |
| 121 | 9.49 | 10.4 | 0.119 | 0.1239 | 0.1 |
| 122 | 9.53 | 10.4 | 0.086 | 0.1105 | 0.1 |
| 123 | 9.59 | 10.4 | 0.139 | 0.1061 | 0.1 |
| 124 | 9.63 | 10.4 | 0.127 | 0.1232 | 0.1 |
| 125 | 9.67 | 10.3 | 0.124 | 0.1268 | 0.1 |
| 126 | 9.76 | 10.3 | 0.142 | 0.1176 | 0.1 |
| 127 | 9.80 | 10.3 | 0.066 | 0.1214 | 0.0 |
| 128 | 9.87 | 10.3 | 0.110 | 0.1325 | 0.1 |
| 129 | 9.91 | 10.2 | 0.154 | 0.1265 | 0.1 |
| 130 | 9.95 | 10.2 | 0.131 | 0.1144 | 0.1 |
| 131 | 9.99 | 10.2 | 0.132 | 0.1087 | 0.1 |
| 132 | 10.05 | 10.2 | 0.192 | 0.1364 | 0.2 |
| 133 | 10.11 | 10.2 | 0.168 | 0.1277 | 0.1 |
| 134 | 10.22 | 10.1 | 0.189 | 0.1017 | 0.2 |
| 135 | 10.28 | 10.1 | 0.109 | 0.0920 | 0.1 |
| 136 | 10.32 | 10.1 | 0.126 | 0.0918 | 0.1 |
| 137 | 10.37 | 10.0 | 0.121 | 0.0943 | 0.1 |
| 138 | 10.43 | 10.0 | 0.126 | 0.1273 | 0.1 |
| 139 | 10.56 | 10.0 | 0.149 | 0.1374 | 0.1 |
| 140 | 10.71 | 9.9 | 0.161 | 0.1462 | 0.1 |
| 141 | 10.77 | 9.9 | 0.092 | 0.1994 | 0.0 |
| 142 | 10.81 | 9.9 | 0.052 | 0.2729 | 0.0 |
| 143 | 10.90 | 9.8 | 0.326 | 0.1694 | 0.6 |
| 144 | 10.98 | 9.8 | 0.131 | 0.1953 | 0.1 |
| 145 | 11.07 | 9.7 | 0.218 | 0.1554 | 0.2 |
| 146 | 11.18 | 9.7 | 0.073 | 0.2765 | 0.0 |
| 147 | 11.24 | 9.7 | 0.072 | 0.2086 | 0.0 |
| 148 | 11.31 | 9.6 | 0.158 | 0.2334 | 0.1 |
| 149 | 11.45 | 9.6 | 0.475 | 0.3135 | 0.7 |
| 150 | 11.55 | 9.5 | 0.169 | 0.2121 | 0.1 |
| 151 | 11.67 | 9.5 | 0.284 | 0.1869 | 0.3 |
| 152 | 11.86 | 9.4 | 0.354 | 0.1821 | 0.6 |
| 153 | 12.29 | 9.2 | 0.155 | 0.4511 | 0.0 |
| 154 | 12.58 | 9.1 | 0.048 | 0.3921 | 0.0 |
| 155 | 12.68 | 9.0 | 0.062 | 0.3210 | 0.0 |
| 156 | 12.83 | 9.0 | 0.267 | 0.2323 | 0.2 |
| 157 | 13.37 | 8.7 | 0.102 | 0.1537 | 0.1 |
| 158 | 13.58 | 8.6 | 0.122 | 0.1803 | 0.1 |
| 159 | 13.64 | 8.6 | 0.022 | 0.4089 | 0.0 |
| 160 | 13.95 | 8.4 | 0.048 | 0.3063 | 0.0 |
| 161 | 16.54 | 7.2 | 0.011 | 2.2814 | 0.0 |
| 162 | 16.55 | 7.2 | 0.028 | the rule fails | 0.0 |
| 163 | 16.62 | 7.2 | 0.074 | 0.3115 | 0.0 |
| 164 | 16.69 | 7.2 | 0.028 | the rule fails | 0.0 |
| 165 | 16.77 | 7.1 | 0.151 | 0.2131 | 0.1 |
| 166 | 16.87 | 7.1 | 0.102 | 0.3171 | 0.0 |
| 167 | 17.03 | 7.0 | 0.079 | 0.4521 | 0.0 |
| 168 | 17.10 | 7.0 | 0.067 | 0.4745 | 0.0 |

The heat capacity comes to 1.84 MJ/(m³ K), and the last column to 2.56 W/(m K). The mean mode moves at 0.31 km/s and has a width of 0.11 THz, against a mean spacing between branches of 17.12/168 = 0.10 THz. Weighted by the particle conductivity, the median speed is 2.48 km/s, the median lifetime 20 ps and the median mean free path 51 nm.

#### The conductivity

Conductivities are in W/(m K). x, y and z are the Cartesian axes in which the conventional cell's unit vectors are a = (1.000, −0.003, −0.002), b = (0.353, 0.936, −0.001), c = (0.355, 0.145, 0.924).

| T (K) | xx | yy | zz | yz | xz | xy | Mean as particles | Mean between branches | Mean in total | Width ÷ frequency, capped at 100%, mean by heat capacity |
| --- | --- | --- | --- | --- | --- | --- | --- | --- | --- | --- |
| 50 | 13.808 | 40.746 | 46.773 | −23.849 | −4.216 | −5.706 | 33.760 | 0.016 | 33.776 | 0.1% |
| 100 | 4.332 | 12.634 | 14.583 | −7.536 | −1.163 | −1.592 | 10.424 | 0.092 | 10.516 | 0.3% |
| 150 | 2.497 | 7.218 | 8.344 | −4.302 | −0.640 | −0.879 | 5.855 | 0.165 | 6.020 | 0.5% |
| 200 | 1.783 | 5.140 | 5.952 | −3.067 | −0.451 | −0.618 | 4.077 | 0.215 | 4.291 | 0.6% |
| 300 | 1.178 | 3.390 | 3.939 | −2.028 | −0.300 | −0.407 | 2.563 | 0.273 | 2.836 | 1.0% |
| 400 | 0.910 | 2.610 | 3.040 | −1.561 | −0.235 | −0.315 | 1.881 | 0.306 | 2.186 | 1.3% |
| 500 | 0.759 | 2.163 | 2.525 | −1.292 | −0.198 | −0.262 | 1.490 | 0.326 | 1.816 | 1.7% |
| 600 | 0.662 | 1.873 | 2.190 | −1.115 | −0.175 | −0.228 | 1.235 | 0.340 | 1.575 | 2.0% |
| 750 | 0.570 | 1.587 | 1.859 | −0.937 | −0.151 | −0.195 | 0.983 | 0.355 | 1.339 | 2.5% |
| 900 | 0.511 | 1.399 | 1.640 | −0.817 | −0.136 | −0.173 | 0.818 | 0.365 | 1.183 | 3.0% |

At 300 K the principal values are 0.849, 1.95 and 5.71, and the terms between branches give 10% of the mean. From 300 to 600 K the mean goes as T to the power −0.85, where particles with a classical heat capacity would give −1. The value at 50 K hangs on few modes, and is the least sure.

With the heat capacity C, the mean conductivity gives the diffusivity κ/C, which sets how fast a change of temperature spreads, and the effusivity √(κC), which sets how much heat a surface takes up.

| T (K) | κ (W/(m K)) | C (MJ/(m³ K)) | Diffusivity (mm²/s) | Effusivity (W √s/(m² K)) |
| --- | --- | --- | --- | --- |
| 100 | 10.5 | 0.910 | 11.6 | 3090 |
| 300 | 2.84 | 1.84 | 1.54 | 2280 |
| 600 | 1.58 | 2.04 | 0.774 | 1790 |

#### Which phonons carry it

| Frequency (THz) | Particle conductivity at 300 K (mW/(m K)) |
| --- | --- |
| 0.00 to 0.86 | 455.4 |
| 0.86 to 1.71 | 1370.2 |
| 1.71 to 2.57 | 513.3 |
| 2.57 to 3.42 | 122.8 |
| 3.42 to 4.28 | 33.2 |
| 4.28 to 5.14 | 29.9 |
| 5.14 to 5.99 | 11.5 |
| 5.99 to 6.85 | 5.7 |
| 6.85 to 7.70 | 3.9 |
| 7.70 to 8.56 | 6.8 |
| 8.56 to 9.42 | 4.1 |
| 9.42 to 10.27 | 2.1 |
| 10.27 to 11.13 | 1.6 |
| 11.13 to 11.99 | 1.7 |
| 11.99 to 12.84 | 0.1 |
| 12.84 to 13.70 | 0.2 |
| 13.70 to 14.55 | 0.0 |
| 14.55 to 15.41 | 0.0 |
| 15.41 to 16.27 | 0.0 |
| 16.27 to 17.12 | 0.1 |

| Mean free path up to (nm) | Share of the particle conductivity |
| --- | --- |
| 0.48 | 0.4% |
| 0.96 | 1.1% |
| 1.9 | 2.6% |
| 3.9 | 4.9% |
| 7.7 | 7.4% |
| 15 | 12.4% |
| 31 | 32.0% |
| 62 | 60.6% |
| 124 | 77.6% |

Walls a distance L apart add a rate of about v/L to each mode. This is the mean conductivity with them, taking the terms between branches as unchanged, beside that of an isotopically pure crystal.

| T (K) | Large crystal | L = 10 nm | L = 30 nm | L = 100 nm | L = 1,000 nm | No isotopes |
| --- | --- | --- | --- | --- | --- | --- |
| 100 | 10.5 | 0.860 | 1.81 | 3.69 | 8.29 | 10.7 |
| 300 | 2.84 | 0.847 | 1.32 | 1.94 | 2.68 | 2.85 |
| 600 | 1.58 | 0.764 | 1.03 | 1.30 | 1.54 | 1.58 |

#### Convergence

At 300 K, as means over directions in W/(m K):

| Run | Wave vectors | Range of the constants (Å) | As particles | Between branches | Total |
| --- | --- | --- | --- | --- | --- |
| Main | 80 | 6.08 | 2.563 | 0.273 | 2.836 |
| Coarser mesh | 27 | 6.08 | 2.013 | 0.286 | 2.299 |
| Coarser mesh and shorter range | 27 | 4.99 | 2.525 | 0.278 | 2.803 |

The bar below also uses the test against r²SCAN+rVV10 that was made for the thermal expansion, in which the potential's harmonic forces were 1.02 times DFT's, and its anharmonic ones 0.99 times.

The runs' differences give an error bar on the mean at 300 K. Where the finer mesh gives more, what a mesh misses is taken to go as its spacing. The particle part goes as the harmonic constants to the power 3.5, over the square of the cubic ones, and the coherence roughly as the root of the harmonic ones. Scaling each set to match DFT's forces gives the last two rows.

| Source | Arithmetic | Change (W/(m K)) |
| --- | --- | --- |
| Mesh, carried on to an endless one | (2.836 − 2.299)/(∛(80/27) − 1) | 1.231 |
| Range of the constants | 2.803 − 2.299 | 0.504 |
| The potential against DFT, in the particle part | 2.563 × (0.99²/1.02^3.5 − 1) | −0.219 |
| The potential against DFT, in the coherence | 0.273 × (1/√1.02 − 1) | −0.003 |

The root of the sum of their squares is 1.348 W/(m K).

A finite mesh misses the longest sound waves, and relaxation times treat collisions that keep the crystal momentum as if they resisted the flow. Both tend to make the value too low, and leaving out four-phonon scattering and defects makes it too high.

### The polymorph's values

| T (K) | Mean over directions (W/(m K)) | Share from coherence between branches | Spread among orderings |
| --- | --- | --- | --- |
| 100 | 10.4 | 1% | 0.030 |
| 200 | 4.31 | 5% | 0.0044 |
| 300 | 2.86 | 10% | 0.0075 |
| 600 | 1.60 | 22% | 0.0083 |
| 900 | 1.21 | 32% | 0.0076 |

At 300 K the mean is 2.9 ± 2.0 W/(m K). That bar is the mean's alone, and covers the mesh and the range of the third-order constants, and the potential's difference from DFT. It doesn't cover the harmonic supercell's size, four-phonon scattering, the shift of frequencies with temperature or defects, which may matter more.

At 300 K ordering F1-1 conducts 1.32, 5.39 and 1.33 W/(m K) along its conventional axes a, b and c. Half of its particle part comes from mean free paths under 46 nm, and grains of 30 nm would bring the average over the orderings down to 1.35 W/(m K).

The error bar is the weighted mean of the orderings' own, which are 2.091 for ordering F1-1 and 1.348 for ordering F1-9. In ordering F1-1 a coarser mesh changes the value at 300 K by −28%, so it isn't converged to better than that. In ordering F1-1 a shorter range for the third-order constants changes the value by 34%, so it isn't converged in that range. In ordering F1-9 a coarser mesh changes the value at 300 K by −19%, so it isn't converged to better than that. In ordering F1-9 a shorter range for the third-order constants changes the value by 22%, so it isn't converged in that range. The potential has no spins, so magnetic order, its heat capacity and its coupling to the lattice are left out. No separate long-range electric term is added to the phonons, so the splitting of longitudinal from transverse optical modes is missing at Γ and rough near it. In the test of the potential in ordering F1-9, DFT's energies don't match its forces, so a run probably ended in another electronic state, or hadn't settled. The force ratios there, and the bars that use them, are rough. The values are for a perfect crystal, and assume that the phase survives at each temperature.



## Powder patterns and thermal motion of polymorph F1

DFT here is VASP in r²SCAN+rVV10.

The phonons here are calculated in the learned interatomic potential that was used for the structure search.

A powder pattern is how a laboratory would recognise the phase. The lines' places follow from the cell by Bragg's law, λ = 2d sin θ, and their strengths from the structure factor F = Σ f·exp(−2π² g·U·g)·exp(2πi g·r), summed over the atoms. Here g is the reciprocal vector of length 1/d, r an atom's place, U its tensor of mean square displacements, and f its scattering strength. For X-rays f starts at the atomic number and falls with sin θ/λ, and for neutrons it's a fixed length, which doesn't grow with the atomic number. Both come from standard tables for neutral, natural atoms. The wavelength is set to λ = 1.5406 Å (copper Kα₁) throughout.

Polymorph F1 is an ensemble of orderings. Patterns were simulated for ordering F1-1 (Cm, 56 atoms) and ordering F1-9 (P1, 56 atoms), which stand for 92% and 8% of its weight at 300 K, each for itself and for any uncalculated orderings that are assigned to it. The drawn pattern is their sum with those weights. Each is a periodic ordering, so disorder within a crystal isn't included.

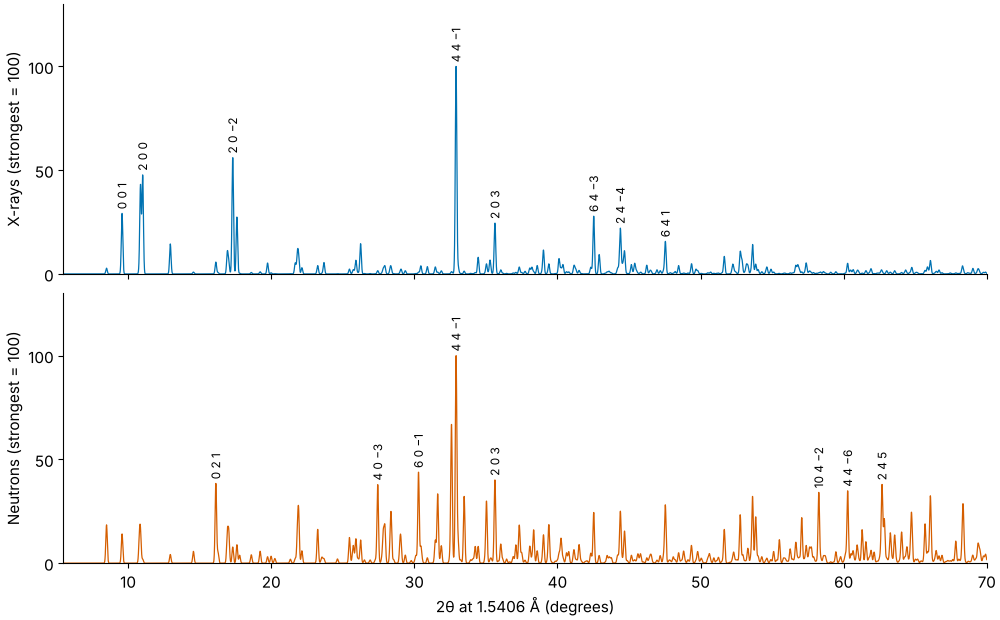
The calculated powder pattern of ordering F1-1 and ordering F1-9, added by their weights as separate crystallites, for X-rays (top) and neutrons (bottom). Lines are given a full width of 0.12°, and some strong peaks are labelled, in the conventional cell of ordering F1-1, by the reflection that adds the most at their top.

### Ordering F1-1

DFT's static cell, in Cm, has a = 17.882, b = 13.609 and c = 10.273 Å, with α = 90.0°, β = 116.7° and γ = 90.0°. The thermal strain comes from the learned potential's phonons in twelve strained cells. To first order it is the elastic compliance times Σ E·γ/V, where E is a mode's energy with its zero-point part, γ its Grüneisen tensor and V the volume. At 300 K that gives 0.51%, 0.37% and 0.59% along a, b and c. The cell then has a = 17.974, b = 13.660 and c = 10.334 Å, with α = 90.0°, β = 116.8° and γ = 90.0°, which is 1.4% larger in volume. The fractional coordinates are left as DFT's.

#### Thermal motion

An atom of mass m has U = Σ E·e·e*/(m·ω²), averaged over the mesh's wave vectors and summed over the branches, where E is a mode's energy with its zero-point part and e the atom's part of its eigenvector. These come from the learned potential's harmonic phonons, on a mesh of 8×6×6. A finite mesh misses a little of the longest waves' motion. At 300 K the distinct sites have the following, in Å², with B = 8π²U for the mean.

| Element and Wyckoff letter | x | y | z | Least U | Middle | Greatest | Mean U | B |
| --- | --- | --- | --- | --- | --- | --- | --- | --- |
| P b | 0.3712 | 0.7485 | 0.1278 | 0.0072 | 0.0079 | 0.0136 | 0.0096 | 0.76 |
| S b | 0.3830 | 0.8748 | 0.7236 | 0.0085 | 0.0091 | 0.0149 | 0.0108 | 0.85 |
| S b | 0.6049 | 0.7487 | 0.2694 | 0.0081 | 0.0090 | 0.0148 | 0.0107 | 0.84 |
| S b | 0.5501 | 0.8731 | 0.6289 | 0.0065 | 0.0067 | 0.0081 | 0.0071 | 0.56 |
| S b | 0.4449 | 0.7507 | 0.3651 | 0.0068 | 0.0078 | 0.0085 | 0.0077 | 0.61 |
| S b | 0.3352 | 0.8742 | 0.5021 | 0.0081 | 0.0091 | 0.0133 | 0.0102 | 0.80 |
| S b | 0.6560 | 0.7483 | 0.4902 | 0.0083 | 0.0088 | 0.0128 | 0.0100 | 0.79 |
| S a | 0.5546 | 0.0000 | 0.9001 | 0.0085 | 0.0086 | 0.0104 | 0.0092 | 0.72 |
| S b | 0.4311 | 0.8728 | 0.0932 | 0.0077 | 0.0095 | 0.0126 | 0.0099 | 0.78 |
| S b | 0.3830 | 0.6264 | 0.7283 | 0.0083 | 0.0094 | 0.0151 | 0.0109 | 0.86 |
| S a | 0.6032 | 0.0000 | 0.2663 | 0.0081 | 0.0096 | 0.0155 | 0.0111 | 0.87 |
| S b | 0.5499 | 0.6236 | 0.6304 | 0.0063 | 0.0066 | 0.0078 | 0.0069 | 0.55 |
| S a | 0.4401 | 0.0000 | 0.3631 | 0.0065 | 0.0072 | 0.0079 | 0.0072 | 0.57 |
| S b | 0.8330 | 0.1258 | 0.5065 | 0.0080 | 0.0093 | 0.0139 | 0.0104 | 0.82 |
| S a | 0.6546 | 0.0000 | 0.4890 | 0.0087 | 0.0097 | 0.0136 | 0.0106 | 0.84 |
| S a | 0.7374 | 0.0000 | 0.8396 | 0.0094 | 0.0095 | 0.0103 | 0.0097 | 0.77 |
| S b | 0.4307 | 0.6213 | 0.0945 | 0.0074 | 0.0087 | 0.0126 | 0.0096 | 0.75 |
| S a | 0.0563 | 0.0000 | 0.9029 | 0.0084 | 0.0085 | 0.0101 | 0.0090 | 0.71 |
| S a | 0.1152 | 0.0000 | 0.2710 | 0.0074 | 0.0086 | 0.0179 | 0.0113 | 0.89 |
| S a | 0.9322 | 0.0000 | 0.3642 | 0.0063 | 0.0070 | 0.0075 | 0.0069 | 0.55 |
| S a | 0.1647 | 0.0000 | 0.4914 | 0.0078 | 0.0085 | 0.0157 | 0.0107 | 0.84 |
| S a | 0.2389 | 0.0000 | 0.8407 | 0.0094 | 0.0095 | 0.0103 | 0.0097 | 0.77 |
| Cl b | 0.5622 | 0.7492 | 0.9075 | 0.0083 | 0.0102 | 0.0111 | 0.0099 | 0.78 |
| Cl b | 0.2398 | 0.8797 | 0.1443 | 0.0091 | 0.0106 | 0.0135 | 0.0111 | 0.87 |
| Cl b | 0.7255 | 0.7497 | 0.8366 | 0.0087 | 0.0111 | 0.0131 | 0.0110 | 0.87 |
| Cl b | 0.7355 | 0.1201 | 0.1427 | 0.0093 | 0.0105 | 0.0142 | 0.0113 | 0.89 |
| Ti b | 0.4467 | 0.7494 | 0.6263 | 0.0073 | 0.0076 | 0.0088 | 0.0079 | 0.62 |
| Ti b | 0.5446 | 0.8750 | 0.3687 | 0.0062 | 0.0077 | 0.0079 | 0.0073 | 0.58 |
| Ti b | 0.6529 | 0.8893 | 0.8882 | 0.0068 | 0.0081 | 0.0114 | 0.0088 | 0.69 |
| Ti b | 0.1552 | 0.1104 | 0.8912 | 0.0068 | 0.0078 | 0.0112 | 0.0086 | 0.68 |
| V a | 0.3313 | 0.0000 | 0.1047 | 0.0073 | 0.0073 | 0.0109 | 0.0085 | 0.67 |
| V a | 0.8267 | 0.0000 | 0.1033 | 0.0072 | 0.0074 | 0.0110 | 0.0085 | 0.67 |
| Nb b | 0.5433 | 0.6138 | 0.3697 | 0.0054 | 0.0064 | 0.0068 | 0.0062 | 0.49 |
| Ta a | 0.4492 | 0.0000 | 0.6240 | 0.0060 | 0.0067 | 0.0069 | 0.0065 | 0.52 |
| Ta a | 0.9466 | 0.0000 | 0.6277 | 0.0060 | 0.0067 | 0.0068 | 0.0065 | 0.51 |

| T (K) | Mean U of P | Mean U of S | Mean U of Cl | Mean U of Ti | Mean U of V | Mean U of Nb | Mean U of Ta |
| --- | --- | --- | --- | --- | --- | --- | --- |
| 0 | 0.0025 | 0.0026 | 0.0029 | 0.0020 | 0.0020 | 0.0012 | 0.0010 |
| 100 | 0.0041 | 0.0040 | 0.0045 | 0.0033 | 0.0034 | 0.0024 | 0.0024 |
| 200 | 0.0067 | 0.0066 | 0.0075 | 0.0056 | 0.0059 | 0.0042 | 0.0044 |
| 300 | 0.0096 | 0.0095 | 0.0108 | 0.0082 | 0.0085 | 0.0062 | 0.0065 |
| 400 | 0.0125 | 0.0124 | 0.0142 | 0.0107 | 0.0112 | 0.0082 | 0.0086 |
| 600 | 0.0185 | 0.0184 | 0.0211 | 0.0159 | 0.0166 | 0.0122 | 0.0129 |
| 900 | 0.0276 | 0.0274 | 0.0314 | 0.0237 | 0.0248 | 0.0182 | 0.0194 |

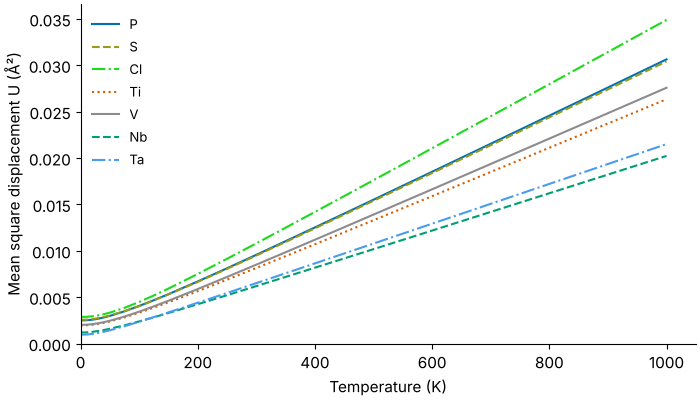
The harmonic mean square displacement along one direction in ordering F1-1, averaged over directions and over each element's atoms. What remains at 0 K is zero-point motion.

#### The strongest X-ray line, worked through

For 4 4 −1, d = 2.7188 Å, so 2θ = 32.92° and sin θ/λ = 0.1839 per Å. Each element's sum is over its atoms in the calculated cell of 56, and holds their phases and thermal factors.

| Element | f (electrons) | Sum, real part | Imaginary part |
| --- | --- | --- | --- |
| P | 10.71 | −1.217 | 1.524 |
| S | 11.56 | 5.021 | 23.179 |
| Cl | 12.49 | −0.623 | 6.017 |
| Ti | 16.54 | 0.860 | 7.104 |
| V | 17.52 | 0.462 | 1.898 |
| Nb | 33.09 | −0.625 | 1.785 |
| Ta | 62.77 | 0.992 | 1.696 |

Adding f times each sum gives |F| = 683.1 electrons. The line's strength is |F|² times the number of equivalent reflections, 4, times the Lorentz and polarisation factor (1 + cos²2θ)/(sin²θ·cos θ) = 22.1. Neutrons have the same form without the factor 1 + cos²2θ.

#### Lines

From 2θ = 3.1° to 70°, 295 distinct reflections reach 1% of the strongest for X-rays or for neutrons. These are the 150 strongest. Reflections that overlap are listed apart.

| h k l | d (Å) | 2θ (°) | Equivalents | X-ray F (electrons) | X-ray strength (strongest = 100) | Neutron F (fm) | Neutron strength (strongest = 100) |
| --- | --- | --- | --- | --- | --- | --- | --- |
| 1 1 0 | 10.4015 | 8.49 | 4 | 28.0 | 2.7 | 15.1 | 18.9 |
| 0 0 1 | 9.2255 | 9.58 | 2 | 146.1 | 29.3 | 21.6 | 15.1 |
| 1 1 −1 | 8.1908 | 10.79 | 4 | 27.1 | 1.6 | 15.0 | 11.6 |
| 2 0 −1 | 8.1349 | 10.87 | 2 | 198.7 | 42.0 | 23.4 | 13.8 |
| 2 0 0 | 8.0231 | 11.02 | 2 | 213.6 | 47.2 | 9.0 | 2.0 |
| 0 2 0 | 6.8301 | 12.95 | 2 | 139.6 | 14.5 | 15.5 | 4.3 |
| 1 1 1 | 6.0769 | 14.56 | 4 | 27.9 | 0.9 | 14.8 | 6.2 |
| 0 2 1 | 5.4894 | 16.13 | 4 | 77.8 | 5.8 | 41.8 | 40.5 |
| 3 1 −1 | 5.4391 | 16.28 | 4 | 26.9 | 0.7 | 15.3 | 5.3 |
| 2 2 −1 | 5.2309 | 16.94 | 4 | 109.7 | 10.4 | 26.7 | 15.0 |
| 2 2 0 | 5.2008 | 17.04 | 4 | 80.1 | 5.5 | 26.8 | 14.9 |
| 2 0 −2 | 5.1174 | 17.31 | 2 | 372.8 | 57.4 | 28.8 | 8.3 |
| 2 0 1 | 5.0342 | 17.60 | 2 | 262.2 | 27.4 | 31.1 | 9.4 |
| 3 1 0 | 4.9805 | 17.79 | 4 | 20.8 | 0.3 | 14.6 | 4.1 |
| 1 1 −2 | 4.7637 | 18.61 | 4 | 31.9 | 0.7 | 15.7 | 4.3 |
| 0 0 2 | 4.6128 | 19.23 | 2 | 56.6 | 1.1 | 27.7 | 6.3 |
| 4 0 −1 | 4.4927 | 19.74 | 2 | 129.1 | 5.3 | 20.5 | 3.3 |
| 3 1 −2 | 4.4372 | 19.99 | 4 | 29.8 | 0.5 | 15.2 | 3.5 |
| 2 2 −2 | 4.0954 | 21.68 | 4 | 102.0 | 5.4 | 13.4 | 2.3 |
| 4 0 −2 | 4.0675 | 21.83 | 2 | 191.3 | 9.4 | 46.4 | 13.8 |
| 2 2 1 | 4.0524 | 21.92 | 4 | 121.7 | 7.5 | 44.0 | 24.6 |
| 4 0 0 | 4.0116 | 22.14 | 2 | 110.2 | 3.0 | 31.8 | 6.3 |
| 0 2 2 | 3.8226 | 23.25 | 4 | 92.5 | 3.8 | 36.0 | 14.7 |
| 4 2 −1 | 3.7535 | 23.69 | 4 | 113.2 | 5.5 | 14.0 | 2.2 |
| 4 2 −2 | 3.4947 | 25.47 | 4 | 80.1 | 2.4 | 37.0 | 13.0 |
| 4 2 0 | 3.4591 | 25.73 | 4 | 68.4 | 1.7 | 26.2 | 6.4 |
| 2 0 −3 | 3.4348 | 25.92 | 2 | 196.5 | 6.9 | 53.0 | 12.9 |
| 2 0 2 | 3.3927 | 26.25 | 2 | 291.1 | 14.7 | 47.9 | 10.3 |
| 4 0 −3 | 3.2471 | 27.45 | 2 | 101.7 | 1.6 | 99.8 | 41.2 |
| 0 4 1 | 3.2026 | 27.83 | 4 | 92.0 | 2.6 | 44.5 | 15.9 |
| 4 0 1 | 3.1905 | 27.94 | 2 | 156.3 | 3.7 | 66.9 | 17.9 |
| 2 4 −1 | 3.1488 | 28.32 | 4 | 89.9 | 2.4 | 33.3 | 8.7 |
| 2 4 0 | 3.1422 | 28.38 | 4 | 91.5 | 2.5 | 52.9 | 21.7 |
| 0 0 3 | 3.0752 | 29.01 | 2 | 56.5 | 0.4 | 54.0 | 10.8 |
| 2 2 −3 | 3.0686 | 29.08 | 4 | 89.3 | 2.2 | 31.6 | 7.4 |
| 2 2 2 | 3.0385 | 29.37 | 4 | 76.4 | 1.6 | 23.7 | 4.1 |
| 6 0 −2 | 2.9647 | 30.12 | 2 | 36.4 | 0.2 | 31.8 | 3.5 |
| 6 0 −1 | 2.9483 | 30.29 | 2 | 79.1 | 0.8 | 115.7 | 45.9 |
| 4 2 −3 | 2.9326 | 30.46 | 4 | 126.3 | 4.0 | 34.9 | 8.3 |
| 4 2 1 | 2.8907 | 30.91 | 4 | 120.1 | 3.5 | 20.4 | 2.7 |
| 2 4 −2 | 2.8406 | 31.47 | 4 | 120.1 | 3.4 | 40.7 | 10.6 |
| 2 4 1 | 2.8261 | 31.63 | 4 | 61.5 | 0.9 | 75.4 | 35.9 |
| 0 2 3 | 2.8041 | 31.89 | 4 | 82.3 | 1.6 | 37.9 | 8.9 |
| 0 4 2 | 2.7447 | 32.60 | 4 | 68.6 | 1.0 | 110.1 | 72.3 |
| 6 2 −2 | 2.7196 | 32.91 | 4 | 99.4 | 2.1 | 29.9 | 5.3 |
| 4 4 −1 | 2.7188 | 32.92 | 4 | 683.1 | 100.0 | 130.6 | 100.0 |
| 6 0 −3 | 2.7116 | 33.01 | 2 | 66.9 | 0.5 | 50.7 | 7.5 |
| 6 2 −1 | 2.7069 | 33.07 | 4 | 121.3 | 3.1 | 37.2 | 8.1 |
| 6 0 0 | 2.6744 | 33.48 | 2 | 113.7 | 1.3 | 108.0 | 33.1 |
| 4 4 −2 | 2.6154 | 34.26 | 4 | 59.2 | 0.7 | 39.8 | 8.6 |
| 4 4 0 | 2.6004 | 34.46 | 4 | 205.1 | 8.2 | 40.0 | 8.6 |
| 4 0 −4 | 2.5587 | 35.04 | 2 | 235.4 | 5.2 | 113.0 | 33.4 |
| 2 0 −4 | 2.5414 | 35.29 | 2 | 277.5 | 7.1 | 22.1 | 1.3 |
| 2 0 3 | 2.5174 | 35.64 | 2 | 505.7 | 23.1 | 125.1 | 39.6 |
| 6 2 0 | 2.4903 | 36.04 | 4 | 105.2 | 1.9 | 43.8 | 9.5 |
| 2 4 −3 | 2.4218 | 37.09 | 4 | 69.9 | 0.8 | 45.5 | 9.7 |
| 2 4 2 | 2.4068 | 37.33 | 4 | 140.1 | 3.2 | 61.4 | 17.5 |
| 4 2 −4 | 2.3961 | 37.51 | 4 | 64.2 | 0.7 | 32.8 | 5.0 |
| 2 2 3 | 2.3620 | 38.07 | 4 | 107.9 | 1.8 | 28.1 | 3.6 |
| 4 2 2 | 2.3618 | 38.07 | 4 | 72.1 | 0.8 | 29.9 | 4.0 |
| 6 0 −4 | 2.3458 | 38.34 | 2 | 120.5 | 1.1 | 89.1 | 17.6 |
| 4 4 1 | 2.3314 | 38.59 | 4 | 165.3 | 4.1 | 38.4 | 6.5 |
| 0 0 4 | 2.3064 | 39.02 | 2 | 399.0 | 11.7 | 64.1 | 8.8 |
| 6 0 1 | 2.3058 | 39.03 | 2 | 80.7 | 0.5 | 51.2 | 5.6 |
| 0 4 3 | 2.2852 | 39.40 | 4 | 188.8 | 5.2 | 69.8 | 20.5 |
| 8 0 −2 | 2.2464 | 40.11 | 2 | 321.8 | 7.2 | 42.7 | 3.7 |
| 6 4 −2 | 2.2388 | 40.25 | 4 | 139.0 | 2.7 | 54.3 | 12.0 |
| 6 4 −1 | 2.2317 | 40.38 | 4 | 178.4 | 4.4 | 17.5 | 1.2 |
| 6 2 −4 | 2.2186 | 40.63 | 4 | 90.8 | 1.1 | 36.2 | 5.2 |
| 0 6 1 | 2.2104 | 40.79 | 4 | 89.7 | 1.1 | 39.2 | 6.1 |
| 2 6 −1 | 2.1924 | 41.14 | 4 | 95.5 | 1.2 | 29.6 | 3.4 |
| 8 0 −1 | 2.1738 | 41.51 | 2 | 159.8 | 1.6 | 66.1 | 8.4 |
| 8 2 −2 | 2.1339 | 42.32 | 4 | 155.5 | 3.0 | 32.9 | 4.0 |
| 6 4 −3 | 2.1236 | 42.54 | 4 | 486.5 | 28.8 | 83.6 | 25.8 |
| 6 4 0 | 2.1056 | 42.92 | 4 | 279.7 | 9.3 | 28.5 | 2.9 |
| 2 4 −4 | 2.0388 | 44.40 | 4 | 447.6 | 22.2 | 87.4 | 26.1 |
| 2 4 3 | 2.0263 | 44.69 | 4 | 310.0 | 10.5 | 39.4 | 5.2 |
| 4 4 2 | 2.0262 | 44.69 | 4 | 83.2 | 0.8 | 54.8 | 10.1 |
| 8 0 0 | 2.0058 | 45.17 | 2 | 220.2 | 2.6 | 45.6 | 3.5 |
| 6 0 −5 | 1.9962 | 45.40 | 2 | 318.4 | 5.3 | 31.7 | 1.6 |
| 4 6 −2 | 1.9867 | 45.63 | 4 | 48.2 | 0.2 | 35.4 | 4.1 |
| 4 6 0 | 1.9800 | 45.79 | 4 | 61.1 | 0.4 | 34.0 | 3.7 |
| 6 0 2 | 1.9617 | 46.24 | 2 | 289.2 | 4.2 | 41.0 | 2.7 |
| 8 2 −4 | 1.9492 | 46.56 | 4 | 102.5 | 1.0 | 33.6 | 3.5 |
| 2 2 4 | 1.9116 | 47.53 | 4 | 56.7 | 0.3 | 36.3 | 4.0 |
| 6 4 1 | 1.9110 | 47.54 | 4 | 398.9 | 15.1 | 89.2 | 24.2 |
| 2 6 2 | 1.8905 | 48.09 | 4 | 59.8 | 0.3 | 33.5 | 3.3 |
| 8 4 −2 | 1.8767 | 48.47 | 4 | 209.2 | 4.0 | 37.7 | 4.2 |
| 4 6 −3 | 1.8641 | 48.81 | 4 | 68.5 | 0.4 | 45.8 | 6.1 |
| 8 4 −3 | 1.8444 | 49.37 | 4 | 231.9 | 4.7 | 45.0 | 5.8 |
| 0 6 3 | 1.8298 | 49.79 | 4 | 72.5 | 0.4 | 39.9 | 4.5 |
| 6 6 −1 | 1.8020 | 50.62 | 4 | 46.4 | 0.2 | 40.5 | 4.5 |
| 4 4 −5 | 1.7681 | 51.66 | 4 | 334.0 | 8.7 | 76.7 | 15.5 |
| 4 4 3 | 1.7496 | 52.24 | 4 | 230.7 | 4.1 | 23.8 | 1.5 |
| 8 4 −4 | 1.7474 | 52.31 | 4 | 157.7 | 1.9 | 41.8 | 4.5 |
| 6 6 0 | 1.7336 | 52.76 | 4 | 109.9 | 0.9 | 60.3 | 9.3 |
| 10 0 −4 | 1.7332 | 52.78 | 2 | 499.0 | 9.3 | 106.3 | 14.4 |
| 8 4 0 | 1.7295 | 52.90 | 4 | 227.2 | 3.8 | 22.7 | 1.3 |
| 10 2 −2 | 1.7275 | 52.96 | 4 | 80.2 | 0.5 | 37.8 | 3.6 |
| 2 4 4 | 1.7201 | 53.21 | 4 | 245.2 | 4.4 | 12.8 | 0.4 |
| 4 0 −6 | 1.7174 | 53.30 | 2 | 214.7 | 1.7 | 64.6 | 5.2 |
| 0 8 0 | 1.7075 | 53.63 | 2 | 632.5 | 14.4 | 167.4 | 34.8 |
| 6 4 2 | 1.7010 | 53.85 | 4 | 248.3 | 4.4 | 89.5 | 19.8 |
| 4 6 −4 | 1.7009 | 53.86 | 4 | 70.4 | 0.4 | 40.6 | 4.1 |
| 2 0 −6 | 1.6541 | 55.51 | 2 | 29.1 | 0.0 | 98.5 | 11.4 |
| 6 6 −4 | 1.6338 | 56.26 | 4 | 92.7 | 0.6 | 56.8 | 7.4 |
| 0 4 5 | 1.6233 | 56.66 | 4 | 198.9 | 2.5 | 59.2 | 8.0 |
| 2 8 −2 | 1.6197 | 56.79 | 4 | 232.1 | 3.4 | 24.6 | 1.4 |
| 8 4 −5 | 1.6125 | 57.07 | 4 | 128.1 | 1.0 | 103.5 | 24.1 |
| 10 0 0 | 1.6046 | 57.38 | 2 | 411.3 | 5.2 | 85.0 | 8.1 |
| 8 6 −2 | 1.5990 | 57.60 | 4 | 110.9 | 0.8 | 40.5 | 3.6 |
| 2 2 5 | 1.5981 | 57.64 | 4 | 108.8 | 0.7 | 46.7 | 4.8 |
| 8 0 2 | 1.5953 | 57.75 | 2 | 61.7 | 0.1 | 79.3 | 6.9 |
| 10 2 −5 | 1.5827 | 58.25 | 4 | 78.8 | 0.4 | 48.3 | 5.1 |
| 10 4 −2 | 1.5824 | 58.26 | 4 | 55.6 | 0.2 | 120.3 | 31.5 |
| 8 2 2 | 1.5535 | 59.45 | 4 | 135.8 | 1.1 | 49.6 | 5.2 |
| 4 4 −6 | 1.5343 | 60.27 | 4 | 278.5 | 4.3 | 104.9 | 22.8 |
| 10 4 −1 | 1.5339 | 60.29 | 4 | 141.8 | 1.1 | 86.6 | 15.5 |
| 2 8 −3 | 1.5290 | 60.50 | 4 | 147.7 | 1.2 | 44.4 | 4.1 |
| 2 8 2 | 1.5252 | 60.67 | 4 | 191.1 | 2.0 | 43.4 | 3.9 |
| 4 4 4 | 1.5192 | 60.93 | 4 | 115.8 | 0.7 | 64.6 | 8.5 |
| 4 8 −3 | 1.5113 | 61.29 | 4 | 76.1 | 0.3 | 91.0 | 16.7 |
| 4 8 1 | 1.5055 | 61.55 | 4 | 110.0 | 0.6 | 60.5 | 7.3 |
| 0 8 3 | 1.4928 | 62.13 | 4 | 52.5 | 0.1 | 50.6 | 5.1 |
| 12 0 −4 | 1.4824 | 62.62 | 2 | 232.1 | 1.4 | 59.9 | 3.5 |
| 2 4 5 | 1.4811 | 62.68 | 4 | 138.4 | 1.0 | 139.3 | 37.9 |
| 6 8 −1 | 1.4776 | 62.84 | 4 | 54.9 | 0.2 | 107.4 | 22.4 |
| 10 4 −5 | 1.4688 | 63.26 | 4 | 131.4 | 0.9 | 89.4 | 15.4 |
| 12 2 −3 | 1.4628 | 63.55 | 4 | 117.3 | 0.7 | 53.9 | 5.6 |
| 4 0 −7 | 1.4627 | 63.56 | 2 | 140.4 | 0.5 | 69.2 | 4.6 |
| 10 2 −6 | 1.4624 | 63.57 | 4 | 93.5 | 0.4 | 46.9 | 4.2 |
| 6 0 4 | 1.4526 | 64.05 | 2 | 166.1 | 0.7 | 118.9 | 13.4 |
| 8 4 2 | 1.4453 | 64.41 | 4 | 15.5 | 0.0 | 46.9 | 4.1 |
| 6 8 −3 | 1.4449 | 64.43 | 4 | 70.1 | 0.2 | 45.5 | 3.9 |
| 6 8 0 | 1.4392 | 64.72 | 4 | 90.1 | 0.4 | 96.1 | 17.2 |
| 8 0 −7 | 1.4383 | 64.77 | 2 | 354.5 | 3.0 | 115.2 | 12.4 |
| 4 8 −4 | 1.4203 | 65.69 | 4 | 176.5 | 1.4 | 102.2 | 19.1 |
| 12 0 −1 | 1.4171 | 65.86 | 2 | 241.1 | 1.3 | 64.5 | 3.8 |
| 8 0 3 | 1.4137 | 66.04 | 2 | 212.3 | 1.0 | 104.5 | 9.9 |
| 2 8 3 | 1.4131 | 66.06 | 4 | 346.8 | 5.4 | 119.6 | 25.9 |
| 2 0 −7 | 1.4057 | 66.46 | 2 | 172.9 | 0.7 | 75.9 | 5.2 |
| 2 0 6 | 1.3981 | 66.86 | 2 | 167.1 | 0.6 | 62.8 | 3.5 |
| 6 8 −4 | 1.3805 | 67.83 | 4 | 97.2 | 0.4 | 78.1 | 10.7 |
| 0 8 4 | 1.3723 | 68.29 | 4 | 281.4 | 3.3 | 60.7 | 6.4 |
| 6 8 1 | 1.3722 | 68.30 | 4 | 77.1 | 0.3 | 45.1 | 3.5 |
| 12 4 −3 | 1.3715 | 68.34 | 4 | 28.9 | 0.0 | 78.1 | 10.6 |
| 10 4 −6 | 1.3712 | 68.36 | 4 | 140.0 | 0.8 | 77.1 | 10.3 |
| 12 4 −2 | 1.3534 | 69.38 | 4 | 55.8 | 0.1 | 63.6 | 6.9 |
| 0 10 1 | 1.3513 | 69.51 | 4 | 48.0 | 0.1 | 47.1 | 3.7 |
| 4 4 −7 | 1.3445 | 69.91 | 4 | 145.8 | 0.9 | 47.1 | 3.7 |

### Ordering F1-9

DFT's static cell, in P1, has a = 10.302, b = 11.236 and c = 11.253 Å, with α = 74.7°, β = 68.9° and γ = 69.1°. The thermal strain comes from the learned potential's phonons in twelve strained cells. To first order it is the elastic compliance times Σ E·γ/V, where E is a mode's energy with its zero-point part, γ its Grüneisen tensor and V the volume. At 300 K that gives 0.59%, 0.45% and 0.46% along a, b and c. The cell then has a = 10.363, b = 11.287 and c = 11.305 Å, with α = 74.6°, β = 68.9° and γ = 69.0°, which is 1.4% larger in volume. The fractional coordinates are left as DFT's.

#### Thermal motion

An atom of mass m has U = Σ E·e·e*/(m·ω²), averaged over the mesh's wave vectors and summed over the branches, where E is a mode's energy with its zero-point part and e the atom's part of its eigenvector. These come from the learned potential's harmonic phonons, on a mesh of 8×6×6. A finite mesh misses a little of the longest waves' motion. At 300 K the distinct sites have the following, in Å², with B = 8π²U for the mean.

| Element and Wyckoff letter | x | y | z | Least U | Middle | Greatest | Mean U | B |
| --- | --- | --- | --- | --- | --- | --- | --- | --- |
| P a | 0.1292 | 0.3791 | 0.8762 | 0.0073 | 0.0078 | 0.0135 | 0.0095 | 0.75 |
| P a | 0.1293 | 0.8692 | 0.3849 | 0.0073 | 0.0079 | 0.0138 | 0.0097 | 0.76 |
| S a | 0.7297 | 0.4850 | 0.7406 | 0.0083 | 0.0093 | 0.0151 | 0.0109 | 0.86 |
| S a | 0.2692 | 0.1414 | 0.6449 | 0.0081 | 0.0090 | 0.0150 | 0.0107 | 0.85 |
| S a | 0.6302 | 0.3213 | 0.5721 | 0.0062 | 0.0066 | 0.0078 | 0.0069 | 0.54 |
| S a | 0.3659 | 0.2998 | 0.8055 | 0.0068 | 0.0078 | 0.0085 | 0.0077 | 0.61 |
| S a | 0.5082 | 0.5357 | 0.7910 | 0.0081 | 0.0092 | 0.0139 | 0.0104 | 0.82 |
| S a | 0.4895 | 0.0901 | 0.5932 | 0.0083 | 0.0088 | 0.0129 | 0.0100 | 0.79 |
| S a | 0.9049 | 0.4382 | 0.4406 | 0.0083 | 0.0086 | 0.0100 | 0.0090 | 0.71 |
| S a | 0.0956 | 0.4424 | 0.6905 | 0.0074 | 0.0087 | 0.0126 | 0.0096 | 0.76 |
| S a | 0.7247 | 0.2366 | 0.9910 | 0.0084 | 0.0090 | 0.0148 | 0.0107 | 0.85 |
| S a | 0.2732 | 0.3779 | 0.3840 | 0.0074 | 0.0086 | 0.0173 | 0.0111 | 0.88 |
| S a | 0.6286 | 0.0702 | 0.8235 | 0.0065 | 0.0066 | 0.0081 | 0.0071 | 0.56 |
| S a | 0.3647 | 0.5624 | 0.5675 | 0.0063 | 0.0069 | 0.0075 | 0.0069 | 0.55 |
| S a | 0.5035 | 0.2860 | 0.0390 | 0.0080 | 0.0091 | 0.0131 | 0.0101 | 0.79 |
| S a | 0.4930 | 0.3294 | 0.3357 | 0.0078 | 0.0085 | 0.0151 | 0.0105 | 0.83 |
| S a | 0.8430 | 0.2530 | 0.2580 | 0.0089 | 0.0097 | 0.0105 | 0.0097 | 0.76 |
| S a | 0.0940 | 0.1934 | 0.9436 | 0.0077 | 0.0096 | 0.0123 | 0.0099 | 0.78 |
| S a | 0.7241 | 0.9859 | 0.2405 | 0.0084 | 0.0091 | 0.0150 | 0.0108 | 0.86 |
| S a | 0.2696 | 0.6389 | 0.1474 | 0.0082 | 0.0090 | 0.0148 | 0.0106 | 0.84 |
| S a | 0.6281 | 0.8188 | 0.0760 | 0.0064 | 0.0067 | 0.0081 | 0.0071 | 0.56 |
| S a | 0.3654 | 0.8001 | 0.3052 | 0.0068 | 0.0078 | 0.0086 | 0.0077 | 0.61 |
| S a | 0.5031 | 0.0332 | 0.2898 | 0.0081 | 0.0092 | 0.0132 | 0.0102 | 0.80 |
| S a | 0.4900 | 0.5878 | 0.0956 | 0.0083 | 0.0087 | 0.0128 | 0.0099 | 0.79 |
| S a | 0.8987 | 0.9403 | 0.9447 | 0.0084 | 0.0086 | 0.0104 | 0.0091 | 0.72 |
| S a | 0.0934 | 0.9378 | 0.1999 | 0.0077 | 0.0097 | 0.0124 | 0.0100 | 0.79 |
| S a | 0.7298 | 0.7367 | 0.4893 | 0.0083 | 0.0093 | 0.0152 | 0.0109 | 0.86 |
| S a | 0.2656 | 0.8925 | 0.8989 | 0.0081 | 0.0095 | 0.0156 | 0.0111 | 0.87 |
| S a | 0.6302 | 0.5665 | 0.3268 | 0.0063 | 0.0066 | 0.0078 | 0.0069 | 0.54 |
| S a | 0.3638 | 0.0555 | 0.0602 | 0.0065 | 0.0073 | 0.0079 | 0.0072 | 0.57 |
| S a | 0.5081 | 0.7867 | 0.5409 | 0.0080 | 0.0092 | 0.0139 | 0.0104 | 0.82 |
| S a | 0.4876 | 0.8409 | 0.8464 | 0.0086 | 0.0096 | 0.0137 | 0.0106 | 0.84 |
| S a | 0.8404 | 0.7582 | 0.7605 | 0.0094 | 0.0095 | 0.0102 | 0.0097 | 0.77 |
| S a | 0.0957 | 0.6838 | 0.4482 | 0.0075 | 0.0087 | 0.0127 | 0.0096 | 0.76 |
| Cl a | 0.9065 | 0.1839 | 0.6853 | 0.0083 | 0.0100 | 0.0111 | 0.0098 | 0.78 |
| Cl a | 0.1411 | 0.6412 | 0.8850 | 0.0094 | 0.0106 | 0.0139 | 0.0113 | 0.89 |
| Cl a | 0.8370 | 0.0206 | 0.5242 | 0.0086 | 0.0110 | 0.0131 | 0.0109 | 0.86 |
| Cl a | 0.1484 | 0.3681 | 0.1373 | 0.0094 | 0.0107 | 0.0136 | 0.0112 | 0.89 |
| Cl a | 0.9061 | 0.6803 | 0.1870 | 0.0084 | 0.0101 | 0.0112 | 0.0099 | 0.78 |
| Cl a | 0.1435 | 0.1307 | 0.3813 | 0.0090 | 0.0106 | 0.0139 | 0.0112 | 0.88 |
| Cl a | 0.8364 | 0.5207 | 0.0189 | 0.0090 | 0.0113 | 0.0133 | 0.0112 | 0.88 |
| Cl a | 0.1425 | 0.8800 | 0.6467 | 0.0094 | 0.0106 | 0.0140 | 0.0113 | 0.89 |
| Ti a | 0.6277 | 0.2979 | 0.8020 | 0.0073 | 0.0075 | 0.0087 | 0.0078 | 0.62 |
| Ti a | 0.8880 | 0.2346 | 0.4521 | 0.0064 | 0.0078 | 0.0112 | 0.0085 | 0.67 |
| Ti a | 0.3687 | 0.0762 | 0.8309 | 0.0063 | 0.0077 | 0.0079 | 0.0073 | 0.58 |
| Ti a | 0.8878 | 0.9535 | 0.7357 | 0.0068 | 0.0082 | 0.0115 | 0.0088 | 0.70 |
| Ti a | 0.6272 | 0.7954 | 0.3037 | 0.0074 | 0.0075 | 0.0088 | 0.0079 | 0.62 |
| Ti a | 0.3693 | 0.8254 | 0.0815 | 0.0063 | 0.0078 | 0.0078 | 0.0073 | 0.58 |
| Ti a | 0.8863 | 0.7306 | 0.9566 | 0.0069 | 0.0080 | 0.0112 | 0.0087 | 0.69 |
| Ti a | 0.0999 | 0.1678 | 0.1736 | 0.0074 | 0.0089 | 0.0117 | 0.0093 | 0.74 |
| V a | 0.1043 | 0.6682 | 0.6734 | 0.0072 | 0.0076 | 0.0109 | 0.0086 | 0.68 |
| V a | 0.8850 | 0.4569 | 0.2292 | 0.0071 | 0.0075 | 0.0107 | 0.0084 | 0.67 |
| Nb a | 0.3703 | 0.3375 | 0.5703 | 0.0054 | 0.0064 | 0.0068 | 0.0062 | 0.49 |
| Nb a | 0.3709 | 0.5644 | 0.3429 | 0.0054 | 0.0064 | 0.0068 | 0.0062 | 0.49 |
| Ta a | 0.6292 | 0.5477 | 0.5514 | 0.0058 | 0.0067 | 0.0068 | 0.0064 | 0.51 |
| Ta a | 0.6242 | 0.0467 | 0.0501 | 0.0061 | 0.0067 | 0.0069 | 0.0066 | 0.52 |

| T (K) | Mean U of P | Mean U of S | Mean U of Cl | Mean U of Ti | Mean U of V | Mean U of Nb | Mean U of Ta |
| --- | --- | --- | --- | --- | --- | --- | --- |
| 0 | 0.0025 | 0.0026 | 0.0029 | 0.0020 | 0.0020 | 0.0012 | 0.0010 |
| 100 | 0.0041 | 0.0040 | 0.0045 | 0.0034 | 0.0034 | 0.0024 | 0.0023 |
| 200 | 0.0067 | 0.0066 | 0.0075 | 0.0057 | 0.0059 | 0.0042 | 0.0044 |
| 300 | 0.0096 | 0.0095 | 0.0109 | 0.0082 | 0.0085 | 0.0062 | 0.0065 |
| 400 | 0.0126 | 0.0124 | 0.0143 | 0.0108 | 0.0112 | 0.0082 | 0.0086 |
| 600 | 0.0186 | 0.0183 | 0.0211 | 0.0160 | 0.0166 | 0.0122 | 0.0129 |
| 900 | 0.0277 | 0.0273 | 0.0316 | 0.0239 | 0.0248 | 0.0182 | 0.0193 |

#### The strongest X-ray line, worked through

For 2 1 1, d = 5.1310 Å, so 2θ = 17.27° and sin θ/λ = 0.0974 per Å. Each element's sum is over its atoms in the calculated cell of 56, and holds their phases and thermal factors.

| Element | f (electrons) | Sum, real part | Imaginary part |
| --- | --- | --- | --- |
| P | 13.21 | −1.974 | −0.165 |
| S | 14.26 | −4.989 | 3.587 |
| Cl | 15.31 | 0.940 | −3.592 |
| Ti | 19.50 | −6.283 | 0.444 |
| V | 20.57 | −1.898 | −0.037 |
| Nb | 37.77 | −1.183 | −1.600 |
| Ta | 68.97 | −1.181 | 1.599 |

Adding f times each sum gives |F| = 374.2 electrons. The line's strength is |F|² times the number of equivalent reflections, 2, times the Lorentz and polarisation factor (1 + cos²2θ)/(sin²θ·cos θ) = 85.8. Neutrons have the same form without the factor 1 + cos²2θ.

#### Lines

From 2θ = 3.1° to 70°, 543 distinct reflections reach 1% of the strongest for X-rays or for neutrons. These are the 150 strongest. Reflections that overlap are listed apart.

| h k l | d (Å) | 2θ (°) | Equivalents | X-ray F (electrons) | X-ray strength (strongest = 100) | Neutron F (fm) | Neutron strength (strongest = 100) |
| --- | --- | --- | --- | --- | --- | --- | --- |
| 0 0 1 | 10.4165 | 8.48 | 2 | 28.9 | 2.5 | 16.1 | 21.1 |
| 0 1 0 | 10.4070 | 8.49 | 2 | 30.9 | 2.9 | 18.5 | 28.1 |
| 1 0 0 | 9.2480 | 9.56 | 2 | 148.1 | 52.1 | 18.4 | 21.9 |
| 1 0 1 | 8.2180 | 10.76 | 2 | 30.0 | 1.7 | 17.3 | 15.3 |
| 1 1 0 | 8.2031 | 10.78 | 2 | 26.7 | 1.3 | 15.0 | 11.5 |
| 1 1 1 | 8.1452 | 10.85 | 2 | 203.1 | 75.7 | 25.5 | 32.6 |
| 0 1 1 | 8.0201 | 11.02 | 2 | 213.5 | 81.1 | 8.6 | 3.6 |
| 0 1 −1 | 6.8435 | 12.93 | 2 | 139.5 | 25.1 | 17.9 | 11.3 |
| 1 −1 1 | 5.5042 | 16.09 | 2 | 80.3 | 5.3 | 45.2 | 46.9 |
| 1 1 −1 | 5.4980 | 16.11 | 2 | 79.4 | 5.2 | 42.5 | 41.4 |
| 1 0 2 | 5.2447 | 16.89 | 2 | 110.0 | 9.1 | 26.4 | 14.6 |
| 1 2 0 | 5.2345 | 16.92 | 2 | 110.0 | 9.0 | 32.0 | 21.3 |
| 0 0 2 | 5.2083 | 17.01 | 2 | 78.8 | 4.6 | 25.2 | 13.1 |
| 0 2 0 | 5.2035 | 17.03 | 2 | 80.4 | 4.8 | 27.8 | 15.9 |
| 2 1 1 | 5.1310 | 17.27 | 2 | 374.2 | 100.0 | 28.4 | 16.2 |
| −1 1 1 | 5.0376 | 17.59 | 2 | 263.0 | 47.6 | 27.9 | 15.0 |
| 2 0 0 | 4.6240 | 19.18 | 2 | 52.7 | 1.6 | 22.5 | 8.3 |
| 1 2 2 | 4.4925 | 19.75 | 2 | 130.6 | 9.2 | 18.3 | 5.2 |
| 2 2 2 | 4.0726 | 21.81 | 2 | 189.1 | 15.8 | 45.3 | 26.1 |
| 1 −2 0 | 4.0571 | 21.89 | 2 | 124.6 | 6.8 | 42.0 | 22.2 |
| 1 0 −2 | 4.0569 | 21.89 | 2 | 123.9 | 6.7 | 44.4 | 24.9 |
| 0 2 2 | 4.0101 | 22.15 | 2 | 106.7 | 4.9 | 29.7 | 10.9 |
| 2 −1 1 | 3.8335 | 23.18 | 2 | 93.5 | 3.4 | 33.3 | 12.5 |
| 2 1 −1 | 3.8293 | 23.21 | 2 | 91.3 | 3.2 | 33.0 | 12.3 |
| 2 1 3 | 3.5028 | 25.41 | 2 | 79.3 | 2.0 | 36.7 | 12.7 |
| 2 3 1 | 3.4967 | 25.45 | 2 | 82.3 | 2.2 | 42.4 | 16.9 |
| 0 1 3 | 3.4612 | 25.72 | 2 | 70.3 | 1.5 | 32.3 | 9.6 |
| 0 3 1 | 3.4584 | 25.74 | 2 | 68.4 | 1.5 | 27.1 | 6.8 |
| 3 1 1 | 3.4446 | 25.84 | 2 | 198.4 | 12.2 | 50.2 | 23.0 |
| −2 1 1 | 3.3972 | 26.21 | 2 | 289.8 | 25.2 | 45.7 | 18.6 |
| 3 2 2 | 3.2544 | 27.38 | 2 | 102.4 | 2.9 | 99.5 | 81.1 |
| 1 −2 2 | 3.2104 | 27.77 | 2 | 89.5 | 2.1 | 44.9 | 16.1 |
| 1 2 −2 | 3.2079 | 27.79 | 2 | 93.3 | 2.3 | 40.8 | 13.3 |
| −1 2 2 | 3.1909 | 27.94 | 2 | 158.9 | 6.6 | 65.6 | 33.9 |
| 1 −1 3 | 3.1569 | 28.25 | 2 | 92.0 | 2.2 | 34.9 | 9.4 |
| 0 1 −3 | 3.1483 | 28.32 | 2 | 91.3 | 2.1 | 51.4 | 20.3 |
| 0 3 −1 | 3.1462 | 28.34 | 2 | 88.5 | 2.0 | 56.7 | 24.7 |
| 3 0 0 | 3.0827 | 28.94 | 2 | 52.9 | 0.7 | 53.4 | 21.0 |
| 3 0 2 | 3.0789 | 28.98 | 2 | 92.0 | 2.1 | 37.2 | 10.2 |
| 3 2 0 | 3.0747 | 29.02 | 2 | 88.1 | 1.9 | 30.5 | 6.8 |
| 2 3 3 | 2.9657 | 30.11 | 2 | 37.3 | 0.3 | 32.7 | 7.3 |
| 1 3 3 | 2.9474 | 30.30 | 2 | 75.9 | 1.3 | 114.8 | 89.2 |
| 3 3 1 | 2.9367 | 30.41 | 2 | 124.1 | 3.4 | 33.5 | 7.6 |
| 2 −1 3 | 2.8493 | 31.37 | 2 | 114.1 | 2.7 | 36.3 | 8.4 |
| 2 3 −1 | 2.8443 | 31.43 | 2 | 122.5 | 3.1 | 35.9 | 8.1 |
| 1 −3 1 | 2.8306 | 31.58 | 2 | 64.2 | 0.8 | 76.4 | 36.5 |
| 1 1 −3 | 2.8305 | 31.58 | 2 | 64.4 | 0.8 | 74.0 | 34.2 |
| 3 −1 1 | 2.8119 | 31.80 | 2 | 82.0 | 1.3 | 36.5 | 8.2 |
| 3 1 −1 | 2.8095 | 31.83 | 2 | 87.6 | 1.5 | 43.4 | 11.6 |
| 2 −2 2 | 2.7521 | 32.51 | 2 | 68.0 | 0.9 | 109.9 | 71.7 |
| 2 2 −2 | 2.7490 | 32.55 | 2 | 67.8 | 0.9 | 110.6 | 72.4 |
| 1 0 4 | 2.7242 | 32.85 | 2 | 684.7 | 86.8 | 131.1 | 100.0 |
| 2 2 4 | 2.7230 | 32.87 | 2 | 102.6 | 1.9 | 36.7 | 7.8 |
| 1 4 0 | 2.7200 | 32.90 | 2 | 680.9 | 85.6 | 128.8 | 96.2 |
| 3 3 3 | 2.7151 | 32.96 | 2 | 62.9 | 0.7 | 46.0 | 12.2 |
| 1 2 4 | 2.7084 | 33.05 | 2 | 116.2 | 2.5 | 35.1 | 7.1 |
| 1 4 2 | 2.7056 | 33.08 | 2 | 118.9 | 2.6 | 36.1 | 7.5 |
| 0 3 3 | 2.6734 | 33.49 | 2 | 117.0 | 2.4 | 108.3 | 65.8 |
| 2 0 4 | 2.6224 | 34.16 | 2 | 58.5 | 0.6 | 37.3 | 7.5 |
| 2 4 0 | 2.6173 | 34.23 | 2 | 59.3 | 0.6 | 37.7 | 7.7 |
| 0 4 0 | 2.6017 | 34.44 | 2 | 210.0 | 7.4 | 39.5 | 8.3 |
| 4 2 2 | 2.5655 | 34.95 | 2 | 234.3 | 8.9 | 110.9 | 63.7 |
| 4 1 1 | 2.5486 | 35.19 | 2 | 272.5 | 11.8 | 18.0 | 1.7 |
| −3 1 1 | 2.5216 | 35.57 | 2 | 506.4 | 39.9 | 124.1 | 77.3 |
| 0 2 4 | 2.4909 | 36.03 | 2 | 108.3 | 1.8 | 40.0 | 7.8 |
| 0 4 2 | 2.4893 | 36.05 | 2 | 108.6 | 1.8 | 45.4 | 10.1 |
| 3 −1 3 | 2.4297 | 36.97 | 2 | 70.3 | 0.7 | 41.0 | 7.9 |
| 3 3 −1 | 2.4255 | 37.03 | 2 | 70.0 | 0.7 | 44.8 | 9.3 |
| 2 −3 1 | 2.4114 | 37.26 | 2 | 139.5 | 2.7 | 56.5 | 14.7 |
| 2 1 −3 | 2.4103 | 37.28 | 2 | 140.9 | 2.8 | 60.2 | 16.7 |
| 4 1 3 | 2.4037 | 37.38 | 2 | 69.2 | 0.7 | 39.5 | 7.1 |
| 4 3 3 | 2.3505 | 38.26 | 2 | 120.6 | 1.9 | 88.6 | 34.5 |
| 4 0 0 | 2.3120 | 38.92 | 2 | 401.5 | 20.6 | 65.1 | 18.0 |
| −1 3 3 | 2.3056 | 39.03 | 2 | 83.2 | 0.9 | 49.6 | 10.4 |
| 3 −2 2 | 2.2916 | 39.28 | 2 | 191.4 | 4.6 | 66.9 | 18.7 |
| 3 2 −2 | 2.2890 | 39.33 | 2 | 188.5 | 4.4 | 71.9 | 21.6 |
| 2 4 4 | 2.2463 | 40.11 | 2 | 319.5 | 12.2 | 42.2 | 7.2 |
| 2 1 5 | 2.2431 | 40.17 | 2 | 151.4 | 2.7 | 57.6 | 13.4 |
| 2 5 1 | 2.2391 | 40.24 | 2 | 144.9 | 2.5 | 55.9 | 12.6 |
| 1 3 −3 | 2.2142 | 40.72 | 2 | 92.2 | 1.0 | 45.4 | 8.1 |
| 1 4 4 | 2.1730 | 41.52 | 2 | 159.6 | 2.8 | 63.8 | 15.4 |
| 3 1 5 | 2.1289 | 42.42 | 2 | 484.0 | 24.7 | 83.7 | 25.6 |
| 3 5 1 | 2.1248 | 42.51 | 2 | 489.8 | 25.2 | 85.9 | 26.9 |
| 0 1 5 | 2.1076 | 42.88 | 2 | 292.0 | 8.8 | 26.2 | 2.5 |
| 0 5 1 | 2.1057 | 42.92 | 2 | 276.5 | 7.9 | 24.3 | 2.1 |
| 4 −1 3 | 2.0455 | 44.24 | 2 | 445.0 | 19.0 | 86.0 | 25.1 |
| 4 3 −1 | 2.0424 | 44.32 | 2 | 446.9 | 19.1 | 85.2 | 24.5 |
| 3 −3 1 | 2.0306 | 44.59 | 2 | 307.8 | 8.9 | 40.8 | 5.6 |
| 3 1 −3 | 2.0293 | 44.62 | 2 | 309.6 | 9.0 | 34.5 | 4.0 |
| 2 −4 0 | 2.0285 | 44.63 | 2 | 84.7 | 0.7 | 51.9 | 9.0 |
| 2 0 −4 | 2.0284 | 44.64 | 2 | 78.2 | 0.6 | 56.2 | 10.5 |
| 5 3 3 | 2.0010 | 45.28 | 2 | 316.1 | 9.1 | 29.5 | 2.8 |
| −2 3 3 | 1.9623 | 46.23 | 2 | 288.6 | 7.2 | 40.7 | 5.2 |
| −1 1 5 | 1.9125 | 47.50 | 2 | 391.1 | 12.5 | 88.7 | 23.6 |
| −1 5 1 | 1.9116 | 47.53 | 2 | 398.9 | 13.0 | 88.3 | 23.4 |
| 5 0 4 | 1.7741 | 51.47 | 2 | 341.2 | 7.9 | 77.2 | 15.6 |
| 5 4 0 | 1.7712 | 51.56 | 2 | 335.2 | 7.6 | 77.2 | 15.6 |
| 0 0 6 | 1.7361 | 52.68 | 2 | 118.5 | 0.9 | 59.2 | 8.9 |
| 0 6 0 | 1.7345 | 52.73 | 2 | 110.2 | 0.8 | 57.7 | 8.4 |
| 4 5 5 | 1.7344 | 52.73 | 2 | 498.6 | 16.0 | 107.0 | 28.9 |
| 6 2 2 | 1.7223 | 53.13 | 2 | 211.3 | 2.8 | 63.6 | 10.1 |
| 0 4 −4 | 1.7109 | 53.52 | 2 | 632.0 | 24.9 | 166.3 | 68.1 |
| −2 1 5 | 1.7024 | 53.81 | 2 | 253.7 | 4.0 | 90.6 | 20.0 |
| −2 5 1 | 1.7021 | 53.81 | 2 | 248.3 | 3.8 | 86.9 | 18.4 |
| 6 1 1 | 1.6587 | 55.34 | 2 | 33.0 | 0.1 | 98.8 | 22.8 |
| 4 0 6 | 1.6386 | 56.08 | 2 | 99.4 | 0.6 | 57.1 | 7.5 |
| 4 6 0 | 1.6353 | 56.20 | 2 | 93.5 | 0.5 | 55.8 | 7.1 |
| 5 −2 2 | 1.6279 | 56.48 | 2 | 194.5 | 2.1 | 60.1 | 8.2 |
| 5 2 −2 | 1.6263 | 56.54 | 2 | 203.8 | 2.3 | 58.9 | 7.8 |
| 5 2 6 | 1.6169 | 56.90 | 2 | 128.8 | 0.9 | 98.5 | 21.7 |
| 5 6 2 | 1.6142 | 57.01 | 2 | 121.8 | 0.8 | 99.9 | 22.2 |
| 0 5 5 | 1.6040 | 57.40 | 2 | 406.7 | 8.8 | 84.3 | 15.7 |
| −2 4 4 | 1.5955 | 57.74 | 2 | 66.2 | 0.2 | 80.2 | 14.0 |
| 2 3 7 | 1.5837 | 58.21 | 2 | 56.5 | 0.2 | 115.5 | 28.8 |
| 2 7 3 | 1.5818 | 58.28 | 2 | 49.0 | 0.1 | 117.9 | 29.9 |
| 6 0 4 | 1.5395 | 60.05 | 2 | 271.8 | 3.5 | 102.1 | 21.4 |
| 6 4 0 | 1.5374 | 60.14 | 2 | 280.3 | 3.8 | 105.4 | 22.8 |
| 1 3 7 | 1.5348 | 60.25 | 2 | 142.6 | 1.0 | 88.1 | 15.9 |
| 1 7 3 | 1.5333 | 60.32 | 2 | 144.1 | 1.0 | 85.0 | 14.8 |
| 4 −4 0 | 1.5217 | 60.82 | 2 | 121.0 | 0.7 | 65.9 | 8.8 |
| 4 0 −4 | 1.5212 | 60.85 | 2 | 117.9 | 0.6 | 63.2 | 8.0 |
| 3 −2 6 | 1.5156 | 61.09 | 2 | 78.0 | 0.3 | 92.0 | 17.0 |
| 3 6 −2 | 1.5131 | 61.21 | 2 | 76.5 | 0.3 | 89.6 | 16.1 |
| 1 2 −6 | 1.5080 | 61.43 | 2 | 111.4 | 0.6 | 61.3 | 7.5 |
| 1 −6 2 | 1.5076 | 61.45 | 2 | 112.8 | 0.6 | 57.8 | 6.6 |
| 5 −3 1 | 1.4845 | 62.52 | 2 | 138.5 | 0.8 | 139.6 | 37.8 |
| 5 1 −3 | 1.4835 | 62.56 | 2 | 135.3 | 0.8 | 139.3 | 37.5 |
| 1 −1 7 | 1.4806 | 62.70 | 2 | 57.7 | 0.1 | 102.5 | 20.3 |
| 1 7 −1 | 1.4788 | 62.79 | 2 | 47.8 | 0.1 | 110.8 | 23.6 |
| 5 3 7 | 1.4720 | 63.11 | 2 | 129.0 | 0.7 | 89.8 | 15.4 |
| 5 7 3 | 1.4697 | 63.22 | 2 | 134.3 | 0.8 | 88.7 | 15.0 |
| 7 2 2 | 1.4668 | 63.36 | 2 | 142.2 | 0.9 | 68.2 | 8.8 |
| −4 3 3 | 1.4540 | 63.98 | 2 | 161.8 | 1.1 | 117.5 | 25.8 |
| 7 4 4 | 1.4418 | 64.59 | 2 | 350.0 | 5.0 | 114.2 | 24.1 |
| 0 1 −7 | 1.4417 | 64.60 | 2 | 89.4 | 0.3 | 97.1 | 17.4 |
| 0 7 −1 | 1.4404 | 64.66 | 2 | 95.2 | 0.4 | 95.5 | 16.8 |
| 4 −2 6 | 1.4246 | 65.46 | 2 | 177.7 | 1.3 | 96.8 | 17.0 |
| 4 6 −2 | 1.4222 | 65.59 | 2 | 172.5 | 1.2 | 104.0 | 19.6 |
| 1 6 6 | 1.4165 | 65.89 | 2 | 248.7 | 2.4 | 64.1 | 7.4 |
| 3 −5 3 | 1.4162 | 65.90 | 2 | 343.0 | 4.6 | 116.3 | 24.3 |
| 3 3 −5 | 1.4153 | 65.95 | 2 | 351.4 | 4.8 | 119.4 | 25.6 |
| −3 4 4 | 1.4143 | 66.00 | 2 | 220.1 | 1.9 | 105.6 | 20.0 |
| 7 1 1 | 1.4096 | 66.25 | 2 | 171.2 | 1.1 | 73.3 | 9.6 |
| 4 −1 7 | 1.3846 | 67.61 | 2 | 89.9 | 0.3 | 75.8 | 10.0 |
| 4 7 −1 | 1.3819 | 67.75 | 2 | 105.6 | 0.4 | 79.5 | 10.9 |
| 6 3 7 | 1.3746 | 68.16 | 2 | 139.2 | 0.7 | 74.3 | 9.5 |
| 4 4 −4 | 1.3745 | 68.17 | 2 | 281.3 | 2.9 | 63.4 | 6.9 |
| 3 4 8 | 1.3727 | 68.27 | 2 | 29.3 | 0.0 | 79.8 | 10.9 |
| 6 7 3 | 1.3726 | 68.28 | 2 | 137.5 | 0.7 | 77.7 | 10.3 |
| 3 8 4 | 1.3711 | 68.36 | 2 | 35.0 | 0.0 | 83.4 | 11.9 |

### Limits

Texture, absorption, anomalous scattering and diffuse scattering are left out. Each ordering is periodic, so lines that come only from its order would be weaker, broader or absent in a disordered sample. The neutron pattern is the nuclei's alone, with no magnetic lines. No separate long-range electric term is added to the phonons, so the splitting of longitudinal from transverse optical modes is missing at Γ and rough near it.

## Local structure and the atoms' vibrations of polymorph F1

The phonons here are calculated in the learned interatomic potential that was used for the structure search.

Total scattering and X-ray absorption fine structure see distances between atoms, blurred by vibration. Neighbours tend to move together, so the blur is less than their separate motions would give. For two atoms joined by the unit vector d, the mean square relative displacement is σ² = d·U₁·d + d·U₂·d − 2⟨(d·u₁)(d·u₂)⟩, where U is an atom's own mean square displacement and the last term is summed over all the phonons with their phases.

Polymorph F1 is an ensemble of orderings. This covers ordering F1-1 (Cm, 56 atoms) and ordering F1-9 (P1, 56 atoms), which stand for 92% and 8% of its weight at 300 K, each for itself and for any uncalculated orderings that are assigned to it.

### Ordering F1-1

The phonons are the learned potential's, from a supercell of 2184 atoms and a mesh of 8×6×6 wave vectors. Distances are those of its static structure, with no thermal expansion.

#### Near contacts

Each row is a set of contacts that symmetry makes equal, in the first shell of its two elements. Two elements are listed if their shortest distance is within 1.25 times the larger of their nearest-neighbour distances. A shell ends at the widest gap in their distances that begins within 1.35 times the shortest. σ² is in Å². The last column is the share of the two atoms' separate motion at 300 K that their moving together removes.

| Pair | Length (Å) | In the primitive cell | σ² at 20 K | σ² at 100 K | σ² at 200 K | σ² at 300 K | σ² at 450 K | σ² at 600 K | Correlation |
| --- | --- | --- | --- | --- | --- | --- | --- | --- | --- |
| P–S | 2.114 | 2 | 0.0023 | 0.0024 | 0.0026 | 0.0030 | 0.0038 | 0.0048 | 85% |
| P–S | 2.136 | 2 | 0.0024 | 0.0024 | 0.0027 | 0.0031 | 0.0041 | 0.0051 | 83% |
| P–S | 2.186 | 2 | 0.0026 | 0.0026 | 0.0029 | 0.0035 | 0.0046 | 0.0058 | 79% |
| S–S | 2.031 | 2 | 0.0019 | 0.0019 | 0.0019 | 0.0022 | 0.0026 | 0.0032 | 90% |
| S–S | 2.031 | 1 | 0.0019 | 0.0019 | 0.0020 | 0.0022 | 0.0027 | 0.0033 | 92% |
| S–S | 2.046 | 2 | 0.0019 | 0.0019 | 0.0020 | 0.0022 | 0.0028 | 0.0034 | 90% |
| S–S | 2.047 | 2 | 0.0019 | 0.0019 | 0.0020 | 0.0023 | 0.0028 | 0.0034 | 90% |
| S–S | 2.049 | 1 | 0.0020 | 0.0020 | 0.0021 | 0.0023 | 0.0029 | 0.0035 | 90% |
| Ti–S | 2.333 | 2 | 0.0026 | 0.0026 | 0.0031 | 0.0039 | 0.0053 | 0.0068 | 80% |
| Ti–S | 2.334 | 2 | 0.0025 | 0.0026 | 0.0031 | 0.0039 | 0.0053 | 0.0068 | 80% |
| Ti–S | 2.362 | 2 | 0.0026 | 0.0026 | 0.0032 | 0.0040 | 0.0054 | 0.0070 | 79% |
| Ti–S | 2.368 | 2 | 0.0026 | 0.0027 | 0.0032 | 0.0040 | 0.0055 | 0.0070 | 78% |
| Ti–S | 2.441 | 2 | 0.0025 | 0.0026 | 0.0031 | 0.0039 | 0.0053 | 0.0067 | 74% |
| Ti–S | 2.461 | 2 | 0.0029 | 0.0030 | 0.0039 | 0.0050 | 0.0070 | 0.0090 | 68% |
| Ti–S | 2.468 | 2 | 0.0028 | 0.0031 | 0.0039 | 0.0051 | 0.0071 | 0.0092 | 65% |
| Ti–S | 2.473 | 2 | 0.0028 | 0.0030 | 0.0037 | 0.0048 | 0.0067 | 0.0087 | 70% |
| Ti–S | 2.473 | 2 | 0.0029 | 0.0030 | 0.0039 | 0.0050 | 0.0070 | 0.0090 | 69% |
| Ti–S | 2.487 | 2 | 0.0028 | 0.0031 | 0.0039 | 0.0052 | 0.0072 | 0.0093 | 64% |
| Ti–S | 2.489 | 2 | 0.0029 | 0.0031 | 0.0039 | 0.0051 | 0.0072 | 0.0093 | 70% |
| Ti–S | 2.490 | 2 | 0.0029 | 0.0031 | 0.0039 | 0.0051 | 0.0070 | 0.0091 | 67% |
| Ti–S | 2.490 | 2 | 0.0030 | 0.0031 | 0.0040 | 0.0052 | 0.0072 | 0.0093 | 69% |
| Ti–S | 2.492 | 2 | 0.0029 | 0.0031 | 0.0039 | 0.0051 | 0.0071 | 0.0092 | 70% |
| Ti–S | 2.493 | 2 | 0.0029 | 0.0030 | 0.0038 | 0.0050 | 0.0069 | 0.0089 | 66% |
| Ti–S | 2.496 | 2 | 0.0030 | 0.0031 | 0.0040 | 0.0052 | 0.0072 | 0.0093 | 70% |
| Ti–S | 2.498 | 2 | 0.0029 | 0.0031 | 0.0039 | 0.0050 | 0.0070 | 0.0091 | 68% |
| Ti–S | 2.503 | 2 | 0.0030 | 0.0031 | 0.0040 | 0.0052 | 0.0073 | 0.0094 | 64% |
| Ti–S | 2.607 | 2 | 0.0030 | 0.0033 | 0.0043 | 0.0057 | 0.0080 | 0.0105 | 62% |
| Ti–S | 2.615 | 2 | 0.0034 | 0.0037 | 0.0050 | 0.0067 | 0.0094 | 0.0123 | 62% |
| Ti–S | 2.659 | 2 | 0.0034 | 0.0040 | 0.0057 | 0.0078 | 0.0112 | 0.0146 | 53% |
| V–S | 2.473 | 1 | 0.0032 | 0.0034 | 0.0045 | 0.0060 | 0.0084 | 0.0109 | 65% |
| V–S | 2.480 | 1 | 0.0028 | 0.0030 | 0.0039 | 0.0050 | 0.0070 | 0.0091 | 63% |
| V–S | 2.481 | 1 | 0.0028 | 0.0030 | 0.0039 | 0.0051 | 0.0071 | 0.0092 | 63% |
| V–S | 2.482 | 1 | 0.0033 | 0.0035 | 0.0047 | 0.0063 | 0.0088 | 0.0115 | 64% |
| V–S | 2.518 | 2 | 0.0032 | 0.0034 | 0.0044 | 0.0059 | 0.0083 | 0.0108 | 70% |
| V–S | 2.528 | 2 | 0.0033 | 0.0035 | 0.0047 | 0.0062 | 0.0088 | 0.0114 | 68% |
| Nb–S | 2.492 | 2 | 0.0021 | 0.0022 | 0.0026 | 0.0033 | 0.0046 | 0.0059 | 76% |
| Nb–S | 2.492 | 2 | 0.0021 | 0.0022 | 0.0026 | 0.0033 | 0.0045 | 0.0058 | 77% |
| Nb–S | 2.493 | 2 | 0.0021 | 0.0022 | 0.0026 | 0.0033 | 0.0044 | 0.0057 | 75% |
| Nb–S | 2.540 | 2 | 0.0023 | 0.0023 | 0.0029 | 0.0037 | 0.0051 | 0.0065 | 73% |
| Nb–S | 2.569 | 2 | 0.0025 | 0.0027 | 0.0034 | 0.0045 | 0.0063 | 0.0082 | 69% |
| Nb–S | 2.573 | 2 | 0.0025 | 0.0026 | 0.0034 | 0.0044 | 0.0062 | 0.0080 | 69% |
| Nb–S | 2.606 | 2 | 0.0023 | 0.0025 | 0.0032 | 0.0042 | 0.0058 | 0.0075 | 69% |
| Nb–S | 2.613 | 2 | 0.0026 | 0.0027 | 0.0035 | 0.0047 | 0.0066 | 0.0085 | 70% |
| Ta–S | 2.479 | 2 | 0.0020 | 0.0021 | 0.0026 | 0.0034 | 0.0047 | 0.0061 | 74% |
| Ta–S | 2.486 | 2 | 0.0020 | 0.0021 | 0.0026 | 0.0034 | 0.0046 | 0.0060 | 75% |
| Ta–S | 2.510 | 2 | 0.0022 | 0.0023 | 0.0029 | 0.0038 | 0.0054 | 0.0070 | 74% |
| Ta–S | 2.513 | 2 | 0.0022 | 0.0023 | 0.0030 | 0.0039 | 0.0055 | 0.0072 | 73% |
| Ta–S | 2.515 | 2 | 0.0022 | 0.0023 | 0.0030 | 0.0039 | 0.0055 | 0.0071 | 74% |
| Ta–S | 2.526 | 2 | 0.0022 | 0.0024 | 0.0031 | 0.0041 | 0.0058 | 0.0075 | 73% |
| Ta–S | 2.583 | 1 | 0.0020 | 0.0022 | 0.0029 | 0.0038 | 0.0054 | 0.0070 | 72% |
| Ta–S | 2.591 | 1 | 0.0021 | 0.0023 | 0.0030 | 0.0040 | 0.0056 | 0.0072 | 72% |
| Ta–S | 2.601 | 1 | 0.0024 | 0.0026 | 0.0035 | 0.0047 | 0.0066 | 0.0086 | 70% |
| Ta–S | 2.610 | 1 | 0.0025 | 0.0027 | 0.0036 | 0.0048 | 0.0068 | 0.0089 | 69% |
| Ti–Cl | 2.352 | 2 | 0.0026 | 0.0027 | 0.0033 | 0.0042 | 0.0058 | 0.0075 | 76% |
| Ti–Cl | 2.358 | 2 | 0.0027 | 0.0027 | 0.0034 | 0.0043 | 0.0059 | 0.0077 | 76% |
| Ti–Cl | 2.467 | 2 | 0.0032 | 0.0034 | 0.0045 | 0.0060 | 0.0085 | 0.0111 | 67% |
| Ti–Cl | 2.479 | 2 | 0.0032 | 0.0035 | 0.0047 | 0.0063 | 0.0090 | 0.0117 | 67% |
| Ti–Cl | 2.560 | 2 | 0.0034 | 0.0038 | 0.0053 | 0.0072 | 0.0102 | 0.0134 | 61% |
| Ti–Cl | 2.562 | 2 | 0.0035 | 0.0039 | 0.0054 | 0.0073 | 0.0104 | 0.0136 | 60% |
| Ti–Cl | 2.655 | 2 | 0.0041 | 0.0047 | 0.0070 | 0.0097 | 0.0140 | 0.0184 | 48% |
| V–Cl | 2.466 | 2 | 0.0031 | 0.0034 | 0.0045 | 0.0060 | 0.0085 | 0.0111 | 70% |
| V–Cl | 2.475 | 2 | 0.0032 | 0.0035 | 0.0047 | 0.0063 | 0.0089 | 0.0116 | 68% |
| Nb–Nb | 3.092 | 1 | 0.0019 | 0.0023 | 0.0035 | 0.0049 | 0.0072 | 0.0094 | 54% |

Where a shell is narrow, a measurement sees its thermal σ² and the static variance of its lengths added together. By kind, and split at any gap of over 0.2 Å, these are:

| Pair | Contacts in the primitive cell | Mean length (Å) | Static variance (Å²) | Thermal σ² at 20 K (Å²) | At 300 K | Range of lengths (Å) | Range of σ² at 300 K |
| --- | --- | --- | --- | --- | --- | --- | --- |
| P–S | 6 | 2.145 | 0.0009 | 0.0024 | 0.0032 | 2.114 to 2.186 | 0.0030 to 0.0035 |
| S–S | 8 | 2.041 | 0.0001 | 0.0019 | 0.0022 | 2.031 to 2.049 | 0.0022 to 0.0023 |
| Ti–S | 42 | 2.478 | 0.0066 | 0.0029 | 0.0050 | 2.333 to 2.659 | 0.0039 to 0.0078 |
| V–S | 8 | 2.501 | 0.0005 | 0.0031 | 0.0058 | 2.473 to 2.528 | 0.0050 to 0.0063 |
| Nb–S | 16 | 2.547 | 0.0023 | 0.0023 | 0.0039 | 2.492 to 2.613 | 0.0033 to 0.0047 |
| Ta–S | 16 | 2.528 | 0.0018 | 0.0022 | 0.0039 | 2.479 to 2.610 | 0.0034 to 0.0048 |
| Ti–Cl | 14 | 2.490 | 0.0106 | 0.0032 | 0.0064 | 2.352 to 2.655 | 0.0042 to 0.0097 |
| V–Cl | 4 | 2.471 | 0.0000 | 0.0032 | 0.0061 | 2.466 to 2.475 | 0.0060 to 0.0063 |
| Nb–Nb | 1 | 3.092 | 0.0000 | 0.0019 | 0.0049 | 3.092 to 3.092 | 0.0049 to 0.0049 |

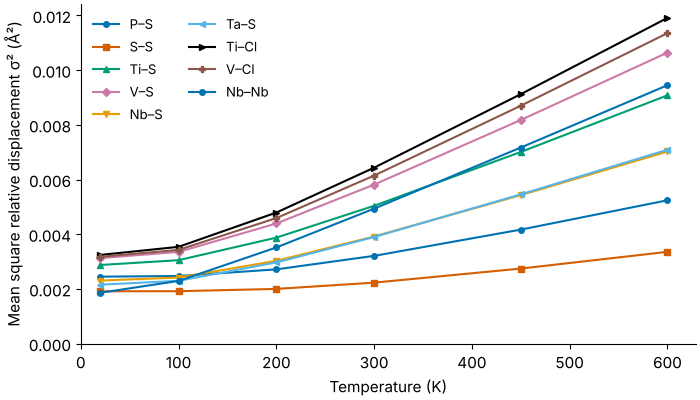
The mean σ² of each kind of near contact in ordering F1-1. A stiff bond has a small value that rises slowly.

#### Pair distribution

Every pair within 13.5 Å adds a Gaussian of variance σ² at its distance. With ρᵢⱼ(r) the pairs of two elements per Å and per atom, each counted from both of its atoms, ρ the atoms per Å³ and w an element's weight, G(r) = Σ wᵢ·wⱼ·ρᵢⱼ(r)/(⟨w⟩²·r) − 4πr·ρ. Here ρ = 1/19.636. For X-rays w is taken as the atomic number, and for neutrons it is the natural element's scattering length in pymatgen's table. That length is negative for Ti and V, whose pairs with the other elements give negative peaks. At 300 K, in 1/Å²:

| r (Å) | X-rays | neutrons |
| --- | --- | --- |
| 1.20 | −0.77 | −0.77 |
| 1.30 | −0.83 | −0.83 |
| 1.40 | −0.90 | −0.90 |
| 1.50 | −0.96 | −0.96 |
| 1.60 | −1.02 | −1.02 |
| 1.70 | −1.09 | −1.09 |
| 1.80 | −1.15 | −1.15 |
| 1.90 | −1.21 | −1.20 |
| 2.00 | −0.73 | −0.55 |
| 2.10 | −0.71 | −0.17 |
| 2.20 | −1.09 | −0.96 |
| 2.30 | −0.52 | −3.04 |
| 2.40 | 2.08 | −4.13 |
| 2.50 | 6.78 | −1.40 |
| 2.60 | 3.09 | −1.00 |
| 2.70 | −0.72 | −1.95 |
| 2.80 | −1.66 | −1.73 |
| 2.90 | −1.61 | −0.92 |
| 3.00 | −1.12 | 0.24 |
| 3.10 | −0.61 | 1.16 |
| 3.20 | 0.05 | 2.76 |
| 3.30 | 1.18 | 4.88 |
| 3.40 | 1.84 | 5.85 |
| 3.50 | 0.93 | 5.09 |
| 3.60 | −0.42 | 2.68 |
| 3.70 | −0.74 | 0.52 |
| 3.80 | −0.59 | −0.57 |
| 3.90 | −0.51 | −1.04 |
| 4.00 | −0.06 | −1.23 |
| 4.10 | −0.14 | −1.74 |
| 4.20 | −0.54 | −2.33 |
| 4.30 | −0.16 | −2.43 |
| 4.40 | −0.37 | −2.28 |
| 4.50 | −0.58 | −1.42 |
| 4.60 | −0.43 | −0.41 |
| 4.70 | −0.24 | 0.25 |
| 4.80 | −0.03 | 1.20 |
| 4.90 | −0.35 | 1.33 |
| 5.00 | −0.97 | −0.02 |
| 5.10 | −1.21 | −1.61 |
| 5.20 | −0.93 | −2.24 |
| 5.30 | −0.38 | −2.33 |
| 5.40 | 0.36 | −2.24 |
| 5.50 | 0.76 | −1.35 |
| 5.60 | 0.94 | −0.12 |
| 5.70 | 0.89 | 1.12 |
| 5.80 | 0.66 | 2.46 |
| 5.90 | 0.38 | 2.72 |
| 6.00 | 0.08 | 1.78 |
| 6.10 | −0.18 | 0.96 |
| 6.20 | 0.03 | 0.73 |
| 6.30 | 0.60 | 0.62 |
| 6.40 | 0.64 | 0.69 |
| 6.50 | 0.22 | 0.76 |
| 6.60 | 0.21 | 0.98 |
| 6.70 | 0.45 | 1.34 |
| 6.80 | 0.18 | 1.02 |
| 6.90 | −0.54 | −0.24 |
| 7.00 | −0.61 | −1.20 |
| 7.10 | 0.12 | −1.31 |
| 7.20 | 0.67 | −1.33 |
| 7.30 | 0.18 | −1.53 |
| 7.40 | −0.72 | −1.22 |
| 7.50 | −0.99 | −0.08 |
| 7.60 | −0.74 | 0.74 |
| 7.70 | −0.77 | 0.52 |
| 7.80 | −1.19 | −0.24 |
| 7.90 | −1.50 | −0.82 |
| 8.00 | −1.50 | −1.16 |

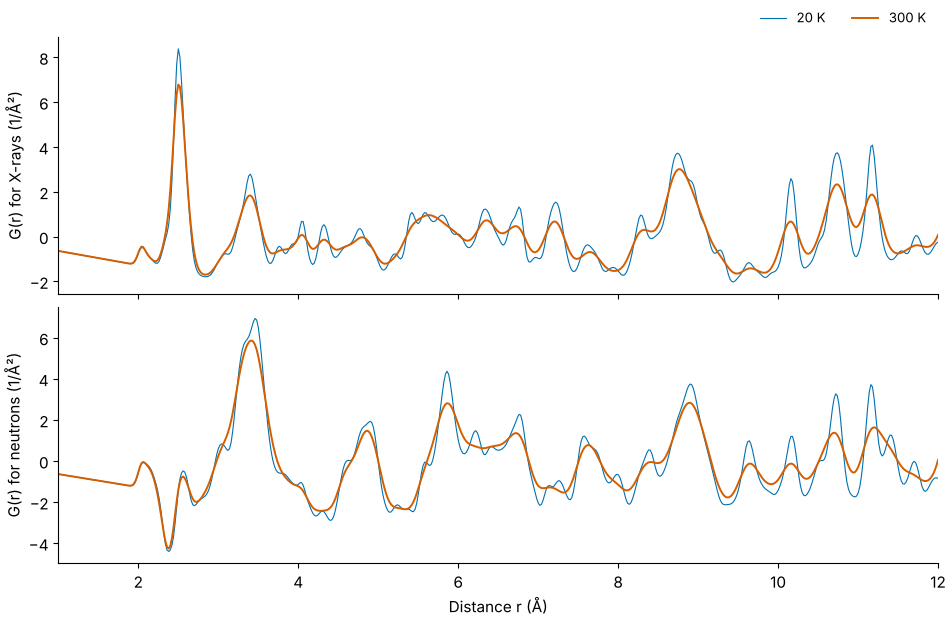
The reduced pair distribution function of ordering F1-1 at 20 and 300 K, weighted for X-rays and for neutrons. The peaks' widths come from harmonic vibration alone, with no instrument's blur.

#### Kinetic energies and isotopes

An atom's kinetic energy K is half of its share of every mode's energy, and its mean force constant is its mass times its mean square angular frequency. K exceeds the classical 3kT/2 by an amount that, when hot, goes as the force constant over the mass, so among one element's sites the stiffest draws the heavy isotopes most. Modes too soft to count elsewhere are given their classical energy here. For a nominal isotope one unit heavier than the element's mean mass m, whether or not it has one, ln β = (K/kT − 3/2)/(m + 1), to first order in the mass. For the first site below at 300 K that is (47.218/25.852 − 1.5)/(30.97 + 1) = 10.21×10⁻³. Between two phases at equilibrium the difference of their 1000 ln β is the vibrational part of the fractionation, per thousand. In the heaviest elements the nucleus's size matters more.

| Element | Atoms | Nearest neighbour (Å) | K at 20 K (meV) | K at 300 K | K at 600 K | Force constant (N/m) | 1000 ln β at 300 K | At 600 K |
| --- | --- | --- | --- | --- | --- | --- | --- | --- |
| P | 2 | 2.114 | 29.510 | 47.218 | 81.981 | 221 | 10.21 | 2.68 |
| S | 2 | 2.046 | 24.980 | 45.286 | 80.980 | 177 | 7.61 | 2.00 |
| S | 2 | 2.031 | 25.049 | 45.401 | 81.052 | 181 | 7.75 | 2.05 |
| S | 2 | 2.468 | 27.885 | 45.610 | 81.077 | 181 | 7.99 | 2.06 |
| S | 2 | 2.186 | 27.745 | 45.792 | 81.187 | 187 | 8.21 | 2.12 |
| S | 2 | 2.046 | 25.443 | 45.458 | 81.071 | 182 | 7.82 | 2.06 |
| S | 2 | 2.031 | 25.136 | 45.368 | 81.031 | 180 | 7.71 | 2.03 |
| S | 1 | 2.362 | 25.051 | 44.559 | 80.532 | 153 | 6.76 | 1.74 |
| S | 2 | 2.114 | 23.646 | 44.242 | 80.387 | 146 | 6.39 | 1.66 |
| S | 2 | 2.047 | 25.021 | 45.309 | 80.992 | 178 | 7.64 | 2.01 |
| S | 1 | 2.049 | 24.309 | 45.043 | 80.853 | 171 | 7.33 | 1.93 |
| S | 2 | 2.486 | 28.501 | 45.894 | 81.227 | 189 | 8.33 | 2.15 |
| S | 1 | 2.481 | 26.903 | 45.174 | 80.848 | 169 | 7.48 | 1.93 |
| S | 2 | 2.047 | 25.345 | 45.428 | 81.054 | 181 | 7.78 | 2.05 |
| S | 1 | 2.049 | 24.217 | 44.976 | 80.815 | 169 | 7.25 | 1.91 |
| S | 1 | 2.334 | 23.843 | 44.203 | 80.353 | 144 | 6.35 | 1.64 |
| S | 2 | 2.136 | 24.477 | 44.482 | 80.504 | 152 | 6.67 | 1.72 |
| S | 1 | 2.368 | 24.838 | 44.445 | 80.471 | 150 | 6.63 | 1.71 |
| S | 1 | 2.031 | 26.892 | 46.194 | 81.461 | 202 | 8.68 | 2.28 |
| S | 1 | 2.480 | 29.311 | 46.305 | 81.446 | 200 | 8.81 | 2.28 |
| S | 1 | 2.031 | 26.950 | 46.173 | 81.447 | 201 | 8.65 | 2.28 |
| S | 1 | 2.333 | 23.731 | 44.162 | 80.332 | 143 | 6.30 | 1.62 |
| Cl | 2 | 2.560 | 18.626 | 41.907 | 79.144 | 90 | 3.32 | 0.84 |
| Cl | 2 | 2.352 | 18.651 | 42.131 | 79.266 | 97 | 3.56 | 0.91 |
| Cl | 2 | 2.467 | 17.893 | 41.748 | 79.064 | 85 | 3.15 | 0.80 |
| Cl | 2 | 2.358 | 18.580 | 42.112 | 79.256 | 96 | 3.54 | 0.90 |
| Ti | 2 | 2.489 | 22.705 | 43.820 | 80.151 | 199 | 3.99 | 1.03 |
| Ti | 2 | 2.441 | 24.793 | 44.657 | 80.591 | 233 | 4.65 | 1.20 |
| Ti | 2 | 2.334 | 22.131 | 43.699 | 80.093 | 195 | 3.90 | 1.00 |
| Ti | 2 | 2.333 | 22.267 | 43.741 | 80.114 | 196 | 3.93 | 1.01 |
| V | 1 | 2.475 | 19.385 | 42.403 | 79.406 | 151 | 2.70 | 0.69 |
| V | 1 | 2.466 | 19.636 | 42.511 | 79.463 | 155 | 2.78 | 0.71 |
| Nb | 2 | 2.492 | 20.801 | 43.234 | 79.849 | 341 | 1.84 | 0.47 |
| Ta | 1 | 2.479 | 13.348 | 40.857 | 78.617 | 307 | 0.44 | 0.11 |
| Ta | 1 | 2.486 | 13.457 | 40.891 | 78.635 | 312 | 0.45 | 0.11 |

### Ordering F1-9

The phonons are the learned potential's, from a supercell of 2184 atoms and a mesh of 8×6×6 wave vectors. Distances are those of its static structure, with no thermal expansion.

#### Near contacts

Each row is a set of contacts that symmetry makes equal, in the first shell of its two elements. Two elements are listed if their shortest distance is within 1.25 times the larger of their nearest-neighbour distances. A shell ends at the widest gap in their distances that begins within 1.35 times the shortest. σ² is in Å². The last column is the share of the two atoms' separate motion at 300 K that their moving together removes.

| Pair | Length (Å) | In the primitive cell | σ² at 20 K | σ² at 100 K | σ² at 200 K | σ² at 300 K | σ² at 450 K | σ² at 600 K | Correlation |
| --- | --- | --- | --- | --- | --- | --- | --- | --- | --- |
| P–S | 2.124 | 1 | 0.0024 | 0.0024 | 0.0026 | 0.0030 | 0.0039 | 0.0049 | 84% |
| P–S | 2.130 | 1 | 0.0024 | 0.0024 | 0.0026 | 0.0031 | 0.0040 | 0.0050 | 84% |
| P–S | 2.133 | 1 | 0.0025 | 0.0025 | 0.0027 | 0.0032 | 0.0042 | 0.0053 | 83% |
| P–S | 2.135 | 1 | 0.0025 | 0.0025 | 0.0028 | 0.0033 | 0.0043 | 0.0054 | 83% |
| P–S | 2.183 | 1 | 0.0026 | 0.0026 | 0.0029 | 0.0035 | 0.0046 | 0.0058 | 80% |
| P–S | 2.189 | 1 | 0.0026 | 0.0026 | 0.0030 | 0.0035 | 0.0047 | 0.0059 | 79% |
| P–Cl | 2.947 | 1 | 0.0046 | 0.0056 | 0.0083 | 0.0115 | 0.0165 | 0.0217 | 42% |
| P–Cl | 2.966 | 1 | 0.0046 | 0.0055 | 0.0082 | 0.0113 | 0.0163 | 0.0214 | 42% |
| P–Cl | 2.970 | 1 | 0.0045 | 0.0053 | 0.0077 | 0.0107 | 0.0153 | 0.0202 | 55% |
| P–Cl | 2.980 | 1 | 0.0045 | 0.0053 | 0.0077 | 0.0107 | 0.0154 | 0.0202 | 56% |
| P–Cl | 3.014 | 1 | 0.0045 | 0.0053 | 0.0077 | 0.0106 | 0.0153 | 0.0201 | 56% |
| P–Cl | 3.022 | 1 | 0.0045 | 0.0053 | 0.0078 | 0.0107 | 0.0154 | 0.0203 | 56% |
| S–S | 2.031 | 1 | 0.0019 | 0.0019 | 0.0020 | 0.0022 | 0.0026 | 0.0032 | 90% |
| S–S | 2.032 | 1 | 0.0019 | 0.0019 | 0.0020 | 0.0022 | 0.0027 | 0.0034 | 92% |
| S–S | 2.032 | 1 | 0.0019 | 0.0019 | 0.0020 | 0.0022 | 0.0027 | 0.0032 | 90% |
| S–S | 2.045 | 1 | 0.0019 | 0.0019 | 0.0020 | 0.0022 | 0.0028 | 0.0034 | 90% |
| S–S | 2.045 | 1 | 0.0019 | 0.0019 | 0.0020 | 0.0022 | 0.0028 | 0.0034 | 90% |
| S–S | 2.046 | 1 | 0.0019 | 0.0019 | 0.0020 | 0.0022 | 0.0028 | 0.0034 | 90% |
| S–S | 2.047 | 1 | 0.0019 | 0.0019 | 0.0020 | 0.0023 | 0.0028 | 0.0034 | 90% |
| S–S | 2.049 | 1 | 0.0020 | 0.0020 | 0.0021 | 0.0023 | 0.0029 | 0.0035 | 90% |
| Ti–S | 2.322 | 1 | 0.0024 | 0.0025 | 0.0029 | 0.0035 | 0.0048 | 0.0061 | 81% |
| Ti–S | 2.331 | 1 | 0.0025 | 0.0026 | 0.0031 | 0.0038 | 0.0052 | 0.0067 | 80% |
| Ti–S | 2.332 | 1 | 0.0026 | 0.0027 | 0.0033 | 0.0043 | 0.0058 | 0.0075 | 78% |
| Ti–S | 2.334 | 1 | 0.0026 | 0.0026 | 0.0031 | 0.0039 | 0.0053 | 0.0068 | 80% |
| Ti–S | 2.360 | 1 | 0.0026 | 0.0026 | 0.0032 | 0.0040 | 0.0054 | 0.0069 | 79% |
| Ti–S | 2.373 | 1 | 0.0026 | 0.0027 | 0.0032 | 0.0041 | 0.0056 | 0.0072 | 78% |
| Ti–S | 2.380 | 1 | 0.0030 | 0.0032 | 0.0042 | 0.0055 | 0.0077 | 0.0099 | 70% |
| Ti–S | 2.438 | 1 | 0.0025 | 0.0026 | 0.0031 | 0.0038 | 0.0052 | 0.0067 | 74% |
| Ti–S | 2.440 | 1 | 0.0025 | 0.0026 | 0.0031 | 0.0039 | 0.0053 | 0.0067 | 74% |
| Ti–S | 2.462 | 1 | 0.0029 | 0.0030 | 0.0038 | 0.0050 | 0.0069 | 0.0090 | 68% |
| Ti–S | 2.464 | 1 | 0.0029 | 0.0030 | 0.0039 | 0.0050 | 0.0070 | 0.0091 | 68% |
| Ti–S | 2.468 | 1 | 0.0029 | 0.0031 | 0.0039 | 0.0051 | 0.0072 | 0.0093 | 65% |
| Ti–S | 2.470 | 1 | 0.0028 | 0.0031 | 0.0039 | 0.0051 | 0.0071 | 0.0092 | 65% |
| Ti–S | 2.470 | 1 | 0.0029 | 0.0030 | 0.0039 | 0.0050 | 0.0070 | 0.0090 | 69% |
| Ti–S | 2.472 | 1 | 0.0028 | 0.0030 | 0.0038 | 0.0049 | 0.0068 | 0.0089 | 65% |
| Ti–S | 2.472 | 1 | 0.0029 | 0.0030 | 0.0039 | 0.0050 | 0.0070 | 0.0091 | 69% |
| Ti–S | 2.476 | 1 | 0.0029 | 0.0030 | 0.0038 | 0.0049 | 0.0067 | 0.0087 | 70% |
| Ti–S | 2.477 | 1 | 0.0029 | 0.0030 | 0.0038 | 0.0049 | 0.0067 | 0.0087 | 70% |
| Ti–S | 2.484 | 1 | 0.0029 | 0.0031 | 0.0039 | 0.0050 | 0.0070 | 0.0091 | 70% |
| Ti–S | 2.485 | 1 | 0.0029 | 0.0031 | 0.0039 | 0.0051 | 0.0070 | 0.0091 | 70% |
| Ti–S | 2.488 | 1 | 0.0029 | 0.0030 | 0.0039 | 0.0050 | 0.0070 | 0.0090 | 66% |
| Ti–S | 2.490 | 1 | 0.0029 | 0.0031 | 0.0039 | 0.0051 | 0.0070 | 0.0091 | 71% |
| Ti–S | 2.491 | 1 | 0.0029 | 0.0031 | 0.0039 | 0.0051 | 0.0071 | 0.0092 | 70% |
| Ti–S | 2.492 | 1 | 0.0029 | 0.0031 | 0.0039 | 0.0050 | 0.0070 | 0.0091 | 66% |
| Ti–S | 2.493 | 1 | 0.0029 | 0.0031 | 0.0039 | 0.0051 | 0.0070 | 0.0091 | 66% |
| Ti–S | 2.493 | 1 | 0.0029 | 0.0030 | 0.0038 | 0.0050 | 0.0069 | 0.0090 | 68% |
| Ti–S | 2.494 | 1 | 0.0030 | 0.0031 | 0.0040 | 0.0052 | 0.0072 | 0.0093 | 69% |
| Ti–S | 2.495 | 1 | 0.0029 | 0.0031 | 0.0039 | 0.0050 | 0.0070 | 0.0090 | 68% |
| Ti–S | 2.495 | 1 | 0.0030 | 0.0032 | 0.0040 | 0.0053 | 0.0073 | 0.0095 | 68% |
| Ti–S | 2.496 | 1 | 0.0029 | 0.0031 | 0.0039 | 0.0051 | 0.0070 | 0.0091 | 66% |
| Ti–S | 2.499 | 1 | 0.0030 | 0.0032 | 0.0041 | 0.0053 | 0.0074 | 0.0097 | 68% |
| Ti–S | 2.500 | 1 | 0.0030 | 0.0032 | 0.0040 | 0.0053 | 0.0073 | 0.0095 | 69% |
| Ti–S | 2.505 | 1 | 0.0030 | 0.0032 | 0.0040 | 0.0053 | 0.0073 | 0.0095 | 64% |
| Ti–S | 2.505 | 1 | 0.0030 | 0.0031 | 0.0040 | 0.0052 | 0.0073 | 0.0095 | 64% |
| Ti–S | 2.549 | 1 | 0.0034 | 0.0038 | 0.0051 | 0.0069 | 0.0098 | 0.0127 | 66% |
| Ti–S | 2.555 | 1 | 0.0033 | 0.0037 | 0.0050 | 0.0067 | 0.0095 | 0.0124 | 56% |
| Ti–S | 2.556 | 1 | 0.0034 | 0.0037 | 0.0049 | 0.0065 | 0.0092 | 0.0120 | 66% |
| Ti–S | 2.598 | 1 | 0.0030 | 0.0032 | 0.0042 | 0.0056 | 0.0078 | 0.0101 | 63% |
| Ti–S | 2.602 | 1 | 0.0030 | 0.0033 | 0.0043 | 0.0056 | 0.0079 | 0.0103 | 63% |
| Ti–S | 2.622 | 1 | 0.0035 | 0.0038 | 0.0051 | 0.0069 | 0.0097 | 0.0127 | 61% |
| Ti–S | 2.629 | 1 | 0.0036 | 0.0039 | 0.0053 | 0.0071 | 0.0101 | 0.0132 | 60% |
| Ti–S | 2.662 | 1 | 0.0034 | 0.0040 | 0.0058 | 0.0079 | 0.0112 | 0.0147 | 52% |
| Ti–S | 2.662 | 1 | 0.0034 | 0.0041 | 0.0058 | 0.0080 | 0.0114 | 0.0149 | 52% |
| V–S | 2.408 | 1 | 0.0029 | 0.0030 | 0.0038 | 0.0049 | 0.0069 | 0.0089 | 74% |
| V–S | 2.412 | 1 | 0.0028 | 0.0029 | 0.0036 | 0.0047 | 0.0065 | 0.0084 | 74% |
| V–S | 2.440 | 1 | 0.0027 | 0.0028 | 0.0036 | 0.0046 | 0.0064 | 0.0082 | 67% |
| V–S | 2.473 | 1 | 0.0032 | 0.0034 | 0.0045 | 0.0059 | 0.0084 | 0.0109 | 65% |
| V–S | 2.479 | 1 | 0.0028 | 0.0030 | 0.0038 | 0.0050 | 0.0070 | 0.0090 | 64% |
| V–S | 2.523 | 1 | 0.0032 | 0.0034 | 0.0045 | 0.0060 | 0.0084 | 0.0110 | 69% |
| V–S | 2.523 | 1 | 0.0032 | 0.0034 | 0.0045 | 0.0060 | 0.0084 | 0.0110 | 69% |
| Nb–S | 2.490 | 1 | 0.0021 | 0.0022 | 0.0026 | 0.0033 | 0.0045 | 0.0058 | 77% |
| Nb–S | 2.491 | 1 | 0.0021 | 0.0022 | 0.0026 | 0.0033 | 0.0045 | 0.0057 | 77% |
| Nb–S | 2.493 | 1 | 0.0021 | 0.0022 | 0.0026 | 0.0032 | 0.0044 | 0.0057 | 75% |
| Nb–S | 2.493 | 1 | 0.0021 | 0.0022 | 0.0026 | 0.0033 | 0.0044 | 0.0057 | 75% |
| Nb–S | 2.496 | 1 | 0.0021 | 0.0022 | 0.0026 | 0.0034 | 0.0046 | 0.0059 | 76% |
| Nb–S | 2.496 | 1 | 0.0021 | 0.0022 | 0.0026 | 0.0034 | 0.0046 | 0.0059 | 76% |
| Nb–S | 2.539 | 1 | 0.0023 | 0.0023 | 0.0029 | 0.0037 | 0.0051 | 0.0065 | 73% |
| Nb–S | 2.541 | 1 | 0.0023 | 0.0023 | 0.0029 | 0.0037 | 0.0051 | 0.0066 | 73% |
| Nb–S | 2.569 | 1 | 0.0025 | 0.0026 | 0.0034 | 0.0045 | 0.0063 | 0.0082 | 69% |
| Nb–S | 2.571 | 1 | 0.0025 | 0.0027 | 0.0034 | 0.0045 | 0.0063 | 0.0082 | 69% |
| Nb–S | 2.573 | 1 | 0.0025 | 0.0026 | 0.0034 | 0.0044 | 0.0062 | 0.0080 | 69% |
| Nb–S | 2.573 | 1 | 0.0025 | 0.0026 | 0.0034 | 0.0044 | 0.0062 | 0.0080 | 69% |
| Nb–S | 2.599 | 1 | 0.0023 | 0.0024 | 0.0031 | 0.0041 | 0.0057 | 0.0073 | 70% |
| Nb–S | 2.603 | 1 | 0.0023 | 0.0025 | 0.0032 | 0.0041 | 0.0057 | 0.0074 | 70% |
| Nb–S | 2.615 | 1 | 0.0026 | 0.0027 | 0.0036 | 0.0047 | 0.0066 | 0.0086 | 70% |
| Nb–S | 2.618 | 1 | 0.0026 | 0.0027 | 0.0036 | 0.0047 | 0.0066 | 0.0086 | 69% |
| Ta–S | 2.480 | 1 | 0.0020 | 0.0021 | 0.0027 | 0.0034 | 0.0048 | 0.0062 | 74% |
| Ta–S | 2.480 | 1 | 0.0020 | 0.0021 | 0.0026 | 0.0034 | 0.0047 | 0.0061 | 74% |
| Ta–S | 2.480 | 1 | 0.0020 | 0.0021 | 0.0026 | 0.0033 | 0.0046 | 0.0059 | 75% |
| Ta–S | 2.486 | 1 | 0.0020 | 0.0021 | 0.0026 | 0.0034 | 0.0047 | 0.0060 | 75% |
| Ta–S | 2.510 | 1 | 0.0022 | 0.0023 | 0.0029 | 0.0038 | 0.0054 | 0.0070 | 73% |
| Ta–S | 2.512 | 1 | 0.0022 | 0.0023 | 0.0030 | 0.0039 | 0.0055 | 0.0072 | 73% |
| Ta–S | 2.512 | 1 | 0.0022 | 0.0023 | 0.0030 | 0.0039 | 0.0055 | 0.0071 | 74% |
| Ta–S | 2.513 | 1 | 0.0022 | 0.0023 | 0.0029 | 0.0039 | 0.0054 | 0.0070 | 73% |
| Ta–S | 2.513 | 1 | 0.0022 | 0.0023 | 0.0030 | 0.0039 | 0.0055 | 0.0071 | 73% |
| Ta–S | 2.516 | 1 | 0.0022 | 0.0023 | 0.0030 | 0.0040 | 0.0056 | 0.0072 | 73% |
| Ta–S | 2.523 | 1 | 0.0022 | 0.0024 | 0.0031 | 0.0041 | 0.0057 | 0.0075 | 73% |
| Ta–S | 2.523 | 1 | 0.0022 | 0.0024 | 0.0031 | 0.0041 | 0.0058 | 0.0075 | 73% |
| Ta–S | 2.591 | 1 | 0.0021 | 0.0023 | 0.0030 | 0.0040 | 0.0055 | 0.0072 | 71% |
| Ta–S | 2.595 | 1 | 0.0024 | 0.0026 | 0.0034 | 0.0046 | 0.0065 | 0.0084 | 70% |
| Ta–S | 2.595 | 1 | 0.0021 | 0.0023 | 0.0030 | 0.0040 | 0.0056 | 0.0073 | 71% |
| Ta–S | 2.617 | 1 | 0.0025 | 0.0027 | 0.0037 | 0.0049 | 0.0070 | 0.0092 | 68% |
| Ti–Cl | 2.361 | 1 | 0.0027 | 0.0028 | 0.0034 | 0.0044 | 0.0060 | 0.0078 | 76% |
| Ti–Cl | 2.362 | 1 | 0.0027 | 0.0028 | 0.0034 | 0.0044 | 0.0061 | 0.0079 | 76% |
| Ti–Cl | 2.378 | 1 | 0.0028 | 0.0029 | 0.0036 | 0.0046 | 0.0064 | 0.0082 | 78% |
| Ti–Cl | 2.384 | 1 | 0.0028 | 0.0029 | 0.0036 | 0.0046 | 0.0064 | 0.0083 | 74% |
| Ti–Cl | 2.426 | 1 | 0.0030 | 0.0032 | 0.0041 | 0.0054 | 0.0076 | 0.0099 | 72% |
| Ti–Cl | 2.455 | 1 | 0.0031 | 0.0033 | 0.0044 | 0.0058 | 0.0082 | 0.0106 | 69% |
| Ti–Cl | 2.477 | 1 | 0.0032 | 0.0035 | 0.0047 | 0.0063 | 0.0089 | 0.0117 | 66% |
| Ti–Cl | 2.496 | 1 | 0.0034 | 0.0037 | 0.0051 | 0.0069 | 0.0097 | 0.0127 | 63% |
| Ti–Cl | 2.556 | 1 | 0.0034 | 0.0038 | 0.0052 | 0.0071 | 0.0101 | 0.0132 | 61% |
| Ti–Cl | 2.562 | 1 | 0.0034 | 0.0038 | 0.0053 | 0.0071 | 0.0102 | 0.0133 | 61% |
| Ti–Cl | 2.585 | 1 | 0.0036 | 0.0040 | 0.0057 | 0.0078 | 0.0112 | 0.0146 | 56% |
| Ti–Cl | 2.642 | 1 | 0.0040 | 0.0046 | 0.0067 | 0.0092 | 0.0133 | 0.0175 | 50% |
| Ti–Cl | 2.648 | 1 | 0.0040 | 0.0046 | 0.0068 | 0.0094 | 0.0135 | 0.0178 | 50% |
| V–Cl | 2.449 | 1 | 0.0031 | 0.0033 | 0.0044 | 0.0059 | 0.0084 | 0.0109 | 67% |
| V–Cl | 2.454 | 1 | 0.0030 | 0.0032 | 0.0042 | 0.0056 | 0.0079 | 0.0103 | 71% |
| V–Cl | 2.464 | 1 | 0.0031 | 0.0034 | 0.0045 | 0.0059 | 0.0084 | 0.0110 | 70% |
| V–Cl | 2.468 | 1 | 0.0031 | 0.0034 | 0.0045 | 0.0060 | 0.0085 | 0.0111 | 70% |
| V–Cl | 2.491 | 1 | 0.0032 | 0.0034 | 0.0045 | 0.0061 | 0.0086 | 0.0112 | 67% |
| Nb–Nb | 3.092 | 1 | 0.0019 | 0.0023 | 0.0036 | 0.0050 | 0.0073 | 0.0096 | 54% |

Where a shell is narrow, a measurement sees its thermal σ² and the static variance of its lengths added together. By kind, and split at any gap of over 0.2 Å, these are:

| Pair | Contacts in the primitive cell | Mean length (Å) | Static variance (Å²) | Thermal σ² at 20 K (Å²) | At 300 K | Range of lengths (Å) | Range of σ² at 300 K |
| --- | --- | --- | --- | --- | --- | --- | --- |
| P–S | 6 | 2.149 | 0.0007 | 0.0025 | 0.0033 | 2.124 to 2.189 | 0.0030 to 0.0035 |
| P–Cl | 6 | 2.983 | 0.0007 | 0.0045 | 0.0109 | 2.947 to 3.022 | 0.0106 to 0.0115 |
| S–S | 8 | 2.041 | 0.0001 | 0.0019 | 0.0022 | 2.031 to 2.049 | 0.0022 to 0.0023 |
| Ti–S | 43 | 2.486 | 0.0067 | 0.0029 | 0.0052 | 2.322 to 2.662 | 0.0035 to 0.0080 |
| V–S | 7 | 2.465 | 0.0020 | 0.0030 | 0.0053 | 2.408 to 2.523 | 0.0046 to 0.0060 |
| Nb–S | 16 | 2.548 | 0.0022 | 0.0023 | 0.0039 | 2.490 to 2.618 | 0.0032 to 0.0047 |
| Ta–S | 16 | 2.528 | 0.0019 | 0.0022 | 0.0039 | 2.480 to 2.617 | 0.0033 to 0.0049 |
| Ti–Cl | 13 | 2.487 | 0.0099 | 0.0032 | 0.0064 | 2.361 to 2.648 | 0.0044 to 0.0094 |
| V–Cl | 5 | 2.465 | 0.0002 | 0.0031 | 0.0059 | 2.449 to 2.491 | 0.0056 to 0.0061 |
| Nb–Nb | 1 | 3.092 | 0.0000 | 0.0019 | 0.0050 | 3.092 to 3.092 | 0.0050 to 0.0050 |

#### Pair distribution

Every pair within 13.5 Å adds a Gaussian of variance σ² at its distance. With ρᵢⱼ(r) the pairs of two elements per Å and per atom, each counted from both of its atoms, ρ the atoms per Å³ and w an element's weight, G(r) = Σ wᵢ·wⱼ·ρᵢⱼ(r)/(⟨w⟩²·r) − 4πr·ρ. Here ρ = 1/19.604. For X-rays w is taken as the atomic number, and for neutrons it is the natural element's scattering length in pymatgen's table. That length is negative for Ti and V, whose pairs with the other elements give negative peaks. At 300 K, in 1/Å²:

| r (Å) | X-rays | neutrons |
| --- | --- | --- |
| 1.20 | −0.77 | −0.77 |
| 1.30 | −0.83 | −0.83 |
| 1.40 | −0.90 | −0.90 |
| 1.50 | −0.96 | −0.96 |
| 1.60 | −1.03 | −1.03 |
| 1.70 | −1.09 | −1.09 |
| 1.80 | −1.15 | −1.15 |
| 1.90 | −1.21 | −1.20 |
| 2.00 | −0.74 | −0.56 |
| 2.10 | −0.72 | −0.20 |
| 2.20 | −1.09 | −0.90 |
| 2.30 | −0.56 | −2.85 |
| 2.40 | 2.22 | −4.21 |
| 2.50 | 6.69 | −1.32 |
| 2.60 | 3.04 | −0.94 |
| 2.70 | −0.69 | −1.92 |
| 2.80 | −1.64 | −1.60 |
| 2.90 | −1.59 | −0.73 |
| 3.00 | −1.12 | 0.19 |
| 3.10 | −0.58 | 1.01 |
| 3.20 | 0.08 | 2.74 |
| 3.30 | 1.14 | 4.80 |
| 3.40 | 1.76 | 5.62 |
| 3.50 | 0.96 | 4.90 |
| 3.60 | −0.28 | 2.82 |
| 3.70 | −0.66 | 0.65 |
| 3.80 | −0.69 | −0.54 |
| 3.90 | −0.64 | −0.96 |
| 4.00 | −0.08 | −1.09 |
| 4.10 | −0.10 | −1.70 |
| 4.20 | −0.52 | −2.41 |
| 4.30 | −0.18 | −2.48 |
| 4.40 | −0.40 | −2.27 |
| 4.50 | −0.59 | −1.41 |
| 4.60 | −0.44 | −0.48 |
| 4.70 | −0.26 | 0.11 |
| 4.80 | 0.00 | 1.17 |
| 4.90 | −0.28 | 1.47 |
| 5.00 | −0.99 | 0.08 |
| 5.10 | −1.27 | −1.53 |
| 5.20 | −0.94 | −2.17 |
| 5.30 | −0.31 | −2.39 |
| 5.40 | 0.40 | −2.36 |
| 5.50 | 0.74 | −1.43 |
| 5.60 | 0.92 | −0.17 |
| 5.70 | 0.85 | 0.99 |
| 5.80 | 0.66 | 2.36 |
| 5.90 | 0.47 | 2.93 |
| 6.00 | 0.14 | 2.13 |
| 6.10 | −0.16 | 1.14 |
| 6.20 | 0.04 | 0.68 |
| 6.30 | 0.50 | 0.40 |
| 6.40 | 0.57 | 0.43 |
| 6.50 | 0.25 | 0.60 |
| 6.60 | 0.23 | 0.91 |
| 6.70 | 0.41 | 1.24 |
| 6.80 | 0.17 | 0.89 |
| 6.90 | −0.48 | −0.25 |
| 7.00 | −0.58 | −1.12 |
| 7.10 | 0.13 | −1.23 |
| 7.20 | 0.68 | −1.30 |
| 7.30 | 0.15 | −1.48 |
| 7.40 | −0.76 | −1.15 |
| 7.50 | −1.01 | −0.04 |
| 7.60 | −0.72 | 0.85 |
| 7.70 | −0.73 | 0.65 |
| 7.80 | −1.16 | −0.21 |
| 7.90 | −1.51 | −0.86 |
| 8.00 | −1.58 | −1.21 |

#### Kinetic energies and isotopes

An atom's kinetic energy K is half of its share of every mode's energy, and its mean force constant is its mass times its mean square angular frequency. K exceeds the classical 3kT/2 by an amount that, when hot, goes as the force constant over the mass, so among one element's sites the stiffest draws the heavy isotopes most. Modes too soft to count elsewhere are given their classical energy here. For a nominal isotope one unit heavier than the element's mean mass m, whether or not it has one, ln β = (K/kT − 3/2)/(m + 1), to first order in the mass. For the first site below at 300 K that is (47.025/25.852 − 1.5)/(30.97 + 1) = 9.98×10⁻³. Between two phases at equilibrium the difference of their 1000 ln β is the vibrational part of the fractionation, per thousand. In the heaviest elements the nucleus's size matters more.

| Element | Atoms | Nearest neighbour (Å) | K at 20 K (meV) | K at 300 K | K at 600 K | Force constant (N/m) | 1000 ln β at 300 K | At 600 K |
| --- | --- | --- | --- | --- | --- | --- | --- | --- |
| P | 1 | 2.130 | 29.208 | 47.025 | 81.874 | 216 | 9.98 | 2.61 |
| P | 1 | 2.124 | 29.371 | 47.137 | 81.936 | 219 | 10.11 | 2.65 |
| S | 1 | 2.046 | 25.040 | 45.320 | 80.998 | 178 | 7.65 | 2.01 |
| S | 1 | 2.031 | 25.009 | 45.381 | 81.040 | 181 | 7.73 | 2.04 |
| S | 1 | 2.472 | 28.504 | 45.906 | 81.234 | 189 | 8.34 | 2.15 |
| S | 1 | 2.189 | 27.726 | 45.776 | 81.177 | 186 | 8.19 | 2.12 |
| S | 1 | 2.046 | 25.353 | 45.432 | 81.056 | 181 | 7.79 | 2.05 |
| S | 1 | 2.031 | 25.159 | 45.376 | 81.034 | 180 | 7.72 | 2.03 |
| S | 1 | 2.322 | 24.706 | 44.381 | 80.438 | 148 | 6.56 | 1.69 |
| S | 1 | 2.130 | 24.529 | 44.517 | 80.524 | 153 | 6.71 | 1.74 |
| S | 1 | 2.045 | 25.020 | 45.306 | 80.991 | 178 | 7.64 | 2.01 |
| S | 1 | 2.032 | 26.773 | 46.117 | 81.418 | 200 | 8.59 | 2.26 |
| S | 1 | 2.468 | 27.889 | 45.612 | 81.078 | 181 | 8.00 | 2.06 |
| S | 1 | 2.479 | 29.254 | 46.276 | 81.431 | 199 | 8.77 | 2.27 |
| S | 1 | 2.045 | 25.453 | 45.459 | 81.071 | 182 | 7.82 | 2.06 |
| S | 1 | 2.032 | 27.039 | 46.200 | 81.460 | 202 | 8.68 | 2.28 |
| S | 1 | 2.332 | 23.531 | 44.047 | 80.269 | 139 | 6.16 | 1.59 |
| S | 1 | 2.133 | 23.151 | 43.957 | 80.231 | 138 | 6.06 | 1.56 |
| S | 1 | 2.045 | 24.927 | 45.274 | 80.975 | 177 | 7.60 | 2.00 |
| S | 1 | 2.032 | 24.986 | 45.361 | 81.028 | 180 | 7.70 | 2.03 |
| S | 1 | 2.470 | 27.931 | 45.632 | 81.089 | 181 | 8.02 | 2.07 |
| S | 1 | 2.183 | 27.748 | 45.802 | 81.192 | 187 | 8.22 | 2.13 |
| S | 1 | 2.045 | 25.396 | 45.443 | 81.064 | 182 | 7.80 | 2.05 |
| S | 1 | 2.032 | 25.170 | 45.370 | 81.030 | 180 | 7.71 | 2.03 |
| S | 1 | 2.360 | 25.064 | 44.554 | 80.529 | 153 | 6.76 | 1.74 |
| S | 1 | 2.135 | 23.021 | 43.908 | 80.205 | 136 | 6.00 | 1.55 |
| S | 1 | 2.047 | 25.076 | 45.338 | 81.007 | 179 | 7.68 | 2.02 |
| S | 1 | 2.049 | 24.307 | 45.041 | 80.852 | 171 | 7.33 | 1.93 |
| S | 1 | 2.440 | 28.703 | 46.002 | 81.285 | 192 | 8.45 | 2.18 |
| S | 1 | 2.505 | 26.566 | 45.005 | 80.758 | 164 | 7.29 | 1.87 |
| S | 1 | 2.047 | 25.380 | 45.438 | 81.059 | 181 | 7.79 | 2.05 |
| S | 1 | 2.049 | 24.255 | 44.994 | 80.825 | 169 | 7.27 | 1.91 |
| S | 1 | 2.331 | 23.926 | 44.239 | 80.372 | 145 | 6.39 | 1.65 |
| S | 1 | 2.124 | 24.549 | 44.550 | 80.543 | 154 | 6.75 | 1.75 |
| Cl | 1 | 2.556 | 18.617 | 41.899 | 79.139 | 89 | 3.31 | 0.84 |
| Cl | 1 | 2.361 | 18.631 | 42.124 | 79.262 | 97 | 3.55 | 0.91 |
| Cl | 1 | 2.477 | 17.753 | 41.687 | 79.033 | 83 | 3.09 | 0.78 |
| Cl | 1 | 2.378 | 18.576 | 42.095 | 79.246 | 96 | 3.52 | 0.90 |
| Cl | 1 | 2.491 | 18.883 | 42.008 | 79.196 | 93 | 3.43 | 0.87 |
| Cl | 1 | 2.384 | 18.871 | 42.233 | 79.320 | 100 | 3.67 | 0.94 |
| Cl | 1 | 2.454 | 17.924 | 41.788 | 79.085 | 86 | 3.19 | 0.81 |
| Cl | 1 | 2.362 | 18.589 | 42.105 | 79.252 | 96 | 3.53 | 0.90 |
| Ti | 1 | 2.484 | 22.719 | 43.822 | 80.152 | 199 | 3.99 | 1.03 |
| Ti | 1 | 2.322 | 22.361 | 43.770 | 80.129 | 197 | 3.95 | 1.02 |
| Ti | 1 | 2.438 | 24.747 | 44.644 | 80.584 | 232 | 4.64 | 1.20 |
| Ti | 1 | 2.331 | 22.128 | 43.701 | 80.094 | 195 | 3.90 | 1.00 |
| Ti | 1 | 2.485 | 22.643 | 43.787 | 80.133 | 198 | 3.96 | 1.02 |
| Ti | 1 | 2.440 | 24.732 | 44.636 | 80.580 | 232 | 4.64 | 1.20 |
| Ti | 1 | 2.334 | 22.131 | 43.682 | 80.083 | 194 | 3.88 | 1.00 |
| Ti | 1 | 2.378 | 19.758 | 42.714 | 79.575 | 155 | 3.12 | 0.80 |
| V | 1 | 2.464 | 19.587 | 42.496 | 79.455 | 155 | 2.77 | 0.71 |
| V | 1 | 2.408 | 20.669 | 42.967 | 79.702 | 175 | 3.12 | 0.80 |
| Nb | 1 | 2.491 | 20.769 | 43.224 | 79.843 | 340 | 1.83 | 0.47 |
| Nb | 1 | 2.490 | 20.829 | 43.247 | 79.856 | 342 | 1.84 | 0.47 |
| Ta | 1 | 2.480 | 13.434 | 40.872 | 78.625 | 309 | 0.45 | 0.11 |
| Ta | 1 | 2.480 | 13.311 | 40.853 | 78.615 | 306 | 0.44 | 0.11 |

### Limits

The motion is harmonic, so the peaks are symmetric. These values have no error bar of their own. The potential has no spins, so magnetic order, its heat capacity and its coupling to the lattice are left out. No separate long-range electric term is added to the phonons, so the splitting of longitudinal from transverse optical modes is missing at Γ and rough near it.
